# Simulated properties of KRbAgSn3F9, polymorph F1 (part 2 of 4)

The nominal charges in KRbAgSn3F9 are K +1, Rb +1, Ag +1, Sn +2 and F -1. A structure search gave the polymorphs and their orderings their names. “The learned potential” is the interatomic potential of that search. PET-MAD and PET-OMat are open learned potentials, and are named wherever they're used. Our DFT code, like VASP, is a plane-wave DFT code. These logs supplement a report on the compound, whose other calculations supply the inputs that aren't derived here.

F1-1, one ordering of polymorph F1, as relaxed in r²SCAN+rVV10 with no U, in fractional coordinates:
P1; a 7.438, b 7.440, c 11.196, α 71.9, β 84.2, γ 68.7
K 0.650 0.053 0.216
K 0.156 0.959 0.401
Rb 0.146 0.557 0.196
Rb 0.659 0.460 0.407
Ag 0.190 0.228 0.806
Ag 0.538 0.875 0.804
Sn 0.214 0.779 0.799
Sn 0.655 0.621 0.041
Sn 0.159 0.395 0.559
Sn 0.638 0.195 0.810
Sn 0.135 0.131 0.051
Sn 0.673 0.872 0.567
F 0.390 0.458 0.831
F 0.893 0.648 0.497
F 0.112 0.752 0.650
F 0.062 0.310 0.434
F 0.261 0.580 0.425
F 0.740 0.711 0.171
F 0.914 0.368 0.112
F 0.066 0.656 0.936
F 0.545 0.437 0.173
F 0.942 0.038 0.778
F 0.433 0.183 0.520
F 0.690 0.410 0.671
F 0.523 0.849 0.437
F 0.789 0.048 0.434
F 0.283 0.159 0.180
F 0.365 0.835 0.088
F 0.738 0.224 0.960
F 0.016 0.964 0.185
Rb has 9 F at 2.77–3.02 Å; K has 7 F at 2.57–2.86 Å; Ag has 0 or 2 F at 2.73–2.79 Å; Sn has 4 F at 1.98–2.29 Å; Ag–Sn contacts of 2.64 Å.
By those neighbours, the Rb polyhedra share edges with one another and form chains; the K polyhedra share edges with one another and form chains; no two Ag share an anion; the Sn polyhedra share corners with one another and form chains. All the bonds between cations and anions together form isolated groups and a three-dimensional network.

F1-3, an ordering of polymorph F1, as relaxed in r²SCAN+rVV10 with no U, in fractional coordinates:
P1; a 7.431, b 7.440, c 11.240, α 70.7, β 83.1, γ 69.0
K 0.850 0.236 0.205
K 0.847 0.637 0.403
Rb 0.344 0.134 0.404
Rb 0.346 0.731 0.206
Ag 0.844 0.985 0.804
Ag 0.475 0.324 0.804
Sn 0.791 0.432 0.804
Sn 0.333 0.327 0.040
Sn 0.848 0.051 0.557
Sn 0.372 0.004 0.804
Sn 0.853 0.805 0.051
Sn 0.330 0.566 0.569
F 0.617 0.723 0.825
F 0.109 0.853 0.494
F 0.896 0.600 0.656
F 0.942 0.256 0.426
F 0.741 0.996 0.424
F 0.217 0.142 0.172
F 0.111 0.541 0.114
F 0.926 0.419 0.951
F 0.483 0.351 0.168
F 0.063 0.199 0.784
F 0.575 0.301 0.521
F 0.305 0.933 0.664
F 0.481 0.715 0.440
F 0.214 0.511 0.439
F 0.743 0.616 0.182
F 0.578 0.016 0.088
F 0.268 0.826 0.946
F 0.943 0.876 0.184
Rb has 9 F at 2.76–3.07 Å; K has 7 F at 2.58–2.81 Å; Ag has 2 or 4 F at 2.61–3.57 Å (uncounted ones from 3.34); Sn has 4 F at 1.98–2.33 Å; Ag–Sn contacts of 2.65 Å.
By those neighbours, the Rb polyhedra share edges with one another and form chains; the K polyhedra share edges with one another and form chains; the Ag polyhedra share corners with one another and form chains; the Sn polyhedra share corners with one another and form chains. All the bonds between cations and anions together form a three-dimensional network.

F1-4, an ordering of polymorph F1, as relaxed in r²SCAN+rVV10 with no U, in fractional coordinates:
P1; a 7.439, b 7.464, c 11.252, α 82.5, β 70.8, γ 68.4
K 0.534 0.351 0.606
K 0.944 0.349 0.788
Rb 0.445 0.853 0.801
Rb 0.049 0.853 0.588
Ag 0.739 0.791 0.195
Ag 0.113 0.454 0.196
Sn 0.217 0.775 0.195
Sn 0.375 0.337 0.959
Sn 0.615 0.861 0.438
Sn 0.799 0.346 0.196
Sn 0.864 0.858 0.951
Sn 0.136 0.345 0.434
F 0.544 0.586 0.157
F 0.321 0.085 0.505
F 0.274 0.865 0.332
F 0.661 0.988 0.565
F 0.466 0.715 0.570
F 0.291 0.260 0.827
F 0.633 0.084 0.886
F 0.337 0.932 0.058
F 0.559 0.453 0.827
F 0.955 0.047 0.235
F 0.879 0.636 0.476
F 0.579 0.301 0.342
F 0.186 0.453 0.569
F 0.920 0.262 0.565
F 0.839 0.715 0.822
F 0.160 0.630 0.914
F 0.782 0.238 0.049
F 0.036 0.982 0.820
Rb has 9 F at 2.77–3.02 Å; K has 7 F at 2.57–2.94 Å; Ag has 2 or 4 F at 2.62–3.57 Å (uncounted ones from 3.16); Sn has 4 F at 1.98–2.29 Å; Ag–Sn contacts of 2.63–2.64 Å.
By those neighbours, the Rb polyhedra share edges with one another and form chains; the K polyhedra share edges with one another and form chains; the Ag polyhedra share corners with one another and form chains; the Sn polyhedra share corners with one another and form chains. All the bonds between cations and anions together form a three-dimensional network.

A calculation below may use another cell or other axes, or relax the structure again.

## Vibrations at the zone centre, in DFT: polymorph F1 of KRbAgSn3F9

Polymorph F1 of KRbAgSn3F9 has several orderings, and each that is calculated stands for those nearest to it. At 300 K, ordering F1-1 (P1) stands for 66%, ordering F1-3 (P1) stands for 20% and ordering F1-4 (P1) stands for 13% of the polymorph. Orderings that stand for the other 1% weren't taken further.

### Ordering F1-1 (P1)

#### The relaxed cell

Frequencies are curvatures of the energy at its minimum, and a low one moves a lot with a small error in the structure. So the cell and the atoms were relaxed again with the settings that give the forces: r²SCAN+rVV10 in our DFT code, with projector-augmented waves up to 500 eV and a mesh of 4×4×2 k-points through Γ. All the runs here are without spin polarisation or spin–orbit coupling. Our DFT code's steps follow, between which the energy can also shift slightly as the basis follows the cell. The aim was forces under 0.004 eV/Å and stresses under 0.01 GPa.

| Step | Energy above the lowest (meV/atom) | Largest force component (eV/Å) | Pressure (GPa) |
| --- | --- | --- | --- |
| 1 | 0.187 | 0.0760 | -0.243 |
| 2 | 0.095 | 0.0885 | 0.067 |
| 3 | 0.049 | 0.0451 | -0.004 |
| 4 | 0.016 | 0.0154 | -0.014 |
| 5 | 0.005 | 0.0109 | 0.010 |
| 6 | 0.000 | 0.0060 | -0.001 |
| 7 | 0.000 | 0.0018 | -0.001 |

The volume went from 18.293 to 18.200 Å³ per atom. The total energy at rest is -2521.7613 eV per atom, which compares only with runs of the same build and settings. The space group is P1 and the point group 1. The gap on this mesh is 2.62 eV. The primitive cell that it returned, averaged over that symmetry, has these vectors, as rows in Å. They fix the Cartesian axes x, y and z of every tensor below:

```
 7.4268   0.0103  -0.0127
 2.7054   6.9183  -0.0096
 1.1252   3.2714  10.6282
```

| Atom | Fractional coordinates in the primitive cell |
| --- | --- |
| F1 | 0.38677 0.46135 0.83922 |
| F2 | 0.89357 0.64641 0.49793 |
| F3 | 0.11226 0.74743 0.65077 |
| F4 | 0.06385 0.30904 0.43394 |
| F5 | 0.26129 0.57966 0.42564 |
| F6 | 0.74051 0.70909 0.17048 |
| F7 | 0.91608 0.36743 0.11154 |
| F8 | 0.05808 0.67011 0.93599 |
| F9 | 0.54745 0.43501 0.17319 |
| F10 | 0.93438 0.04456 0.76994 |
| F11 | 0.43528 0.18273 0.51922 |
| F12 | 0.67564 0.41842 0.67062 |
| F13 | 0.52474 0.84944 0.43648 |
| F14 | 0.79096 0.04617 0.43474 |
| F15 | 0.28405 0.15691 0.17885 |
| F16 | 0.36467 0.83163 0.08815 |
| F17 | 0.74187 0.22305 0.95853 |
| F18 | 0.01677 0.96304 0.18495 |
| K1 | 0.65108 0.05143 0.21599 |
| K2 | 0.15722 0.95826 0.40103 |
| Rb1 | 0.14770 0.55530 0.19593 |
| Rb2 | 0.66025 0.45850 0.40750 |
| Ag1 | 0.19713 0.22030 0.80537 |
| Ag2 | 0.54207 0.87087 0.80436 |
| Sn1 | 0.20996 0.78392 0.79825 |
| Sn2 | 0.65487 0.61921 0.04117 |
| Sn3 | 0.16043 0.39530 0.55989 |
| Sn4 | 0.63282 0.19920 0.81059 |
| Sn5 | 0.13508 0.12904 0.05012 |
| Sn6 | 0.67465 0.87162 0.56763 |

#### Displaced cells and force constants

Each atom that symmetry doesn't relate to an earlier one was moved by 0.015 Å, in as many directions as its site's symmetry needs, and in both senses unless symmetry turns one into the other. That takes 180 cells, where there would be 180 without symmetry. Our DFT code returned these energies in eV (at zero smearing) and forces along x, y and z in eV/Å, with the shifts in Å:

```
at rest; energy -75652.839531
F1 0.00027 -0.00040 0.00016
F2 -0.00004 0.00135 0.00048
F3 0.00008 0.00020 -0.00079
F4 -0.00025 -0.00019 -0.00027
F5 0.00020 0.00024 0.00014
F6 -0.00072 -0.00021 -0.00063
F7 -0.00098 0.00032 -0.00055
F8 0.00011 0.00001 0.00015
F9 0.00032 0.00020 -0.00055
F10 -0.00036 -0.00083 0.00004
F11 0.00088 -0.00157 -0.00006
F12 -0.00005 0.00026 -0.00055
F13 0.00030 0.00059 0.00024
F14 -0.00035 -0.00003 0.00067
F15 0.00023 -0.00004 0.00022
F16 0.00185 -0.00140 0.00017
F17 -0.00048 0.00027 0.00074
F18 -0.00040 -0.00025 0.00001
K1 -0.00002 0.00010 0.00009
K2 -0.00015 -0.00010 -0.00031
Rb1 -0.00007 -0.00002 -0.00029
Rb2 0.00015 0.00003 0.00002
Ag1 0.00011 -0.00014 0.00074
Ag2 -0.00036 -0.00001 0.00016
Sn1 -0.00048 0.00014 0.00033
Sn2 -0.00001 0.00022 0.00121
Sn3 0.00008 0.00020 -0.00116
Sn4 0.00034 0.00049 -0.00018
Sn5 -0.00066 0.00058 0.00058
Sn6 0.00049 -0.00004 -0.00082

F1 moved by 0.01500 0.00002 -0.00003; energy -75652.839197
F1 -0.04475 0.02645 0.00716
F2 0.00182 -0.00023 0.00048
F3 0.00215 -0.00557 0.00469
F4 0.00063 0.00028 0.00109
F5 -0.00049 0.00007 0.00083
F6 0.00003 0.00009 0.00040
F7 0.00085 -0.00170 -0.00055
F8 0.00668 -0.01248 -0.00470
F9 -0.00011 0.00032 0.00019
F10 0.00491 -0.00232 -0.00008
F11 -0.00093 -0.00011 -0.00020
F12 0.00760 -0.00781 -0.01119
F13 -0.00014 0.00071 -0.00047
F14 0.00018 -0.00004 0.00031
F15 -0.00048 -0.00014 -0.00021
F16 -0.00049 0.00083 0.00000
F17 0.00855 -0.00889 0.00651
F18 0.00087 0.00005 -0.00165
K1 0.00007 0.00025 -0.00064
K2 0.00004 -0.00006 -0.00064
Rb1 0.00012 0.00002 0.00037
Rb2 0.00020 0.00021 0.00078
Ag1 0.00148 -0.00112 0.00110
Ag2 0.00262 0.00309 0.00031
Sn1 0.00653 0.00768 -0.00187
Sn2 -0.00154 -0.00107 -0.00162
Sn3 0.00084 0.00059 -0.00257
Sn4 0.00456 0.00009 -0.00058
Sn5 -0.00065 0.00172 0.00185
Sn6 -0.00114 -0.00090 0.00087

F1 moved by -0.01500 -0.00002 0.00003; energy -75652.839191
F1 0.04504 -0.02622 -0.00671
F2 -0.00191 0.00295 0.00049
F3 -0.00203 0.00604 -0.00642
F4 -0.00114 -0.00066 -0.00165
F5 0.00088 0.00041 -0.00056
F6 -0.00146 -0.00052 -0.00166
F7 -0.00282 0.00235 -0.00056
F8 -0.00663 0.01282 0.00522
F9 0.00075 0.00008 -0.00129
F10 -0.00561 0.00062 0.00017
F11 0.00269 -0.00304 0.00009
F12 -0.00753 0.00817 0.00974
F13 0.00075 0.00047 0.00097
F14 -0.00089 -0.00003 0.00105
F15 0.00095 0.00007 0.00065
F16 0.00420 -0.00364 0.00032
F17 -0.00925 0.00918 -0.00479
F18 -0.00169 -0.00056 0.00170
K1 -0.00009 -0.00005 0.00082
K2 -0.00034 -0.00014 0.00001
Rb1 -0.00028 -0.00004 -0.00095
Rb2 0.00011 -0.00015 -0.00074
Ag1 -0.00135 0.00080 0.00035
Ag2 -0.00330 -0.00317 0.00002
Sn1 -0.00775 -0.00745 0.00256
Sn2 0.00155 0.00151 0.00406
Sn3 -0.00071 -0.00020 0.00021
Sn4 -0.00350 0.00017 0.00013
Sn5 -0.00075 -0.00059 -0.00066
Sn6 0.00213 0.00081 -0.00255

F1 moved by 0.00546 0.01397 -0.00002; energy -75652.839070
F1 0.00874 -0.06930 0.00367
F2 -0.00093 0.00158 0.00096
F3 -0.00147 0.00085 -0.00354
F4 -0.00001 0.00030 0.00052
F5 0.00014 -0.00005 -0.00009
F6 -0.00069 0.00021 0.00022
F7 -0.00171 -0.00031 -0.00060
F8 -0.00516 0.00564 0.00314
F9 0.00091 0.00023 -0.00137
F10 -0.02393 0.01411 0.00143
F11 0.00120 -0.00107 0.00030
F12 -0.00057 -0.00080 -0.00041
F13 0.00113 0.00062 0.00120
F14 -0.00065 -0.00003 0.00026
F15 0.00026 -0.00035 0.00039
F16 0.00136 0.00010 0.00049
F17 -0.00184 0.00062 0.00044
F18 -0.00008 0.00017 -0.00132
K1 -0.00009 0.00008 0.00052
K2 -0.00019 -0.00015 0.00059
Rb1 -0.00013 -0.00013 -0.00131
Rb2 0.00007 0.00002 -0.00030
Ag1 0.00225 -0.00270 0.00110
Ag2 -0.00582 -0.00150 -0.00141
Sn1 0.01135 0.02407 -0.00321
Sn2 0.00098 0.00138 0.00049
Sn3 0.00198 0.00218 -0.00031
Sn4 0.00942 0.02052 -0.00208
Sn5 0.00193 0.00249 0.00079
Sn6 0.00157 0.00118 -0.00055

F1 moved by -0.00546 -0.01397 0.00002; energy -75652.839085
F1 -0.00784 0.06699 -0.00231
F2 0.00083 0.00112 -0.00003
F3 0.00164 -0.00059 0.00197
F4 -0.00050 -0.00068 -0.00109
F5 0.00028 0.00053 0.00034
F6 -0.00074 -0.00063 -0.00148
F7 -0.00027 0.00097 -0.00048
F8 0.00528 -0.00571 -0.00276
F9 -0.00030 0.00015 0.00029
F10 0.02311 -0.01572 -0.00137
F11 0.00057 -0.00206 -0.00043
F12 0.00032 0.00150 -0.00055
F13 -0.00054 0.00055 -0.00073
F14 -0.00005 -0.00003 0.00108
F15 0.00023 0.00028 0.00005
F16 0.00234 -0.00291 -0.00014
F17 0.00078 0.00008 0.00101
F18 -0.00074 -0.00069 0.00137
K1 0.00006 0.00012 -0.00031
K2 -0.00012 -0.00005 -0.00121
Rb1 -0.00003 0.00011 0.00075
Rb2 0.00023 0.00004 0.00033
Ag1 -0.00236 0.00204 0.00030
Ag2 0.00521 0.00152 0.00171
Sn1 -0.01313 -0.01977 0.00305
Sn2 -0.00096 -0.00088 0.00193
Sn3 -0.00186 -0.00181 -0.00200
Sn4 -0.00753 -0.02189 0.00141
Sn5 -0.00331 -0.00137 0.00038
Sn6 -0.00059 -0.00123 -0.00108

F1 moved by 0.00151 0.00439 0.01426; energy -75652.839284
F1 0.00990 -0.02143 -0.02909
F2 0.00012 0.00057 0.00104
F3 0.00241 -0.00639 0.00111
F4 0.00013 0.00034 0.00136
F5 0.00010 0.00012 0.00101
F6 -0.00068 -0.00005 0.00032
F7 -0.00135 0.00030 -0.00078
F8 -0.00590 0.00953 -0.00008
F9 0.00162 0.00092 -0.00057
F10 -0.00648 0.00320 0.00049
F11 0.00036 -0.00100 0.00032
F12 -0.00825 0.00758 0.00395
F13 0.00043 0.00043 0.00106
F14 -0.00033 -0.00002 0.00106
F15 -0.00074 -0.00065 0.00063
F16 0.00193 -0.00136 0.00006
F17 0.00435 -0.00578 0.00018
F18 -0.00041 -0.00020 0.00064
K1 -0.00032 0.00061 -0.00121
K2 -0.00008 0.00004 -0.00118
Rb1 0.00029 -0.00075 -0.00232
Rb2 0.00006 -0.00018 -0.00132
Ag1 0.00226 0.00089 0.00025
Ag2 -0.00147 -0.00145 -0.00051
Sn1 0.00304 -0.00385 0.01353
Sn2 -0.00110 -0.00081 0.00063
Sn3 0.00106 0.00010 -0.00236
Sn4 -0.00221 0.01614 0.01304
Sn5 0.00056 0.00205 0.00025
Sn6 0.00073 0.00108 -0.00150

F1 moved by -0.00151 -0.00439 -0.01426; energy -75652.839282
F1 -0.00963 0.02119 0.02929
F2 -0.00021 0.00215 -0.00008
F3 -0.00236 0.00685 -0.00274
F4 -0.00063 -0.00072 -0.00192
F5 0.00029 0.00034 -0.00073
F6 -0.00075 -0.00037 -0.00157
F7 -0.00061 0.00032 -0.00034
F8 0.00593 -0.00937 0.00036
F9 -0.00095 -0.00051 -0.00053
F10 0.00579 -0.00489 -0.00041
F11 0.00140 -0.00214 -0.00043
F12 0.00847 -0.00716 -0.00518
F13 0.00019 0.00075 -0.00056
F14 -0.00038 -0.00005 0.00029
F15 0.00116 0.00056 -0.00020
F16 0.00175 -0.00143 0.00026
F17 -0.00524 0.00631 0.00128
F18 -0.00039 -0.00030 -0.00063
K1 0.00028 -0.00040 0.00138
K2 -0.00022 -0.00024 0.00056
Rb1 -0.00043 0.00070 0.00172
Rb2 0.00024 0.00024 0.00136
Ag1 -0.00207 -0.00116 0.00128
Ag2 0.00079 0.00137 0.00085
Sn1 -0.00402 0.00379 -0.01267
Sn2 0.00103 0.00123 0.00179
Sn3 -0.00092 0.00030 0.00001
Sn4 0.00310 -0.01537 -0.01324
Sn5 -0.00183 -0.00087 0.00093
Sn6 0.00025 -0.00117 -0.00017

F2 moved by 0.01500 0.00002 -0.00003; energy -75652.838944
F1 0.00214 -0.00207 0.00064
F2 -0.07837 0.05201 -0.00632
F3 0.00407 0.00331 0.00429
F4 -0.00336 -0.00381 -0.00148
F5 0.01937 -0.00798 -0.00340
F6 -0.00077 0.00033 0.00039
F7 -0.00119 0.00044 -0.00041
F8 0.00003 0.00029 0.00013
F9 0.00060 0.00002 0.00000
F10 -0.00115 -0.00176 0.00015
F11 0.01133 -0.01546 -0.00112
F12 0.00344 0.00325 -0.00560
F13 0.01723 -0.01217 0.00237
F14 -0.00427 0.00123 0.00094
F15 0.00081 -0.00017 0.00071
F16 0.00270 -0.00218 0.00009
F17 -0.00103 0.00035 0.00057
F18 -0.00070 0.00011 -0.00026
K1 0.00049 0.00084 -0.00155
K2 -0.00283 -0.00207 0.00074
Rb1 0.00034 0.00047 0.00104
Rb2 0.00090 -0.00006 0.00009
Ag1 -0.00061 0.00067 -0.00212
Ag2 -0.00161 0.00089 0.00329
Sn1 -0.00218 -0.00078 -0.00209
Sn2 0.00015 -0.00068 0.00142
Sn3 0.02044 -0.01190 0.01710
Sn4 0.00012 -0.00007 0.00160
Sn5 -0.00048 0.00018 -0.00081
Sn6 0.01440 -0.00324 -0.01042

F2 moved by -0.01500 -0.00002 0.00003; energy -75652.838949
F1 -0.00160 0.00127 -0.00033
F2 0.07750 -0.04828 0.00647
F3 -0.00380 -0.00283 -0.00573
F4 0.00277 0.00353 0.00092
F5 -0.01821 0.00815 0.00339
F6 -0.00066 -0.00076 -0.00166
F7 -0.00078 0.00020 -0.00070
F8 0.00020 -0.00026 0.00018
F9 0.00005 0.00038 -0.00112
F10 0.00043 0.00010 -0.00007
F11 -0.00956 0.01227 0.00106
F12 -0.00362 -0.00280 0.00463
F13 -0.01729 0.01385 -0.00212
F14 0.00357 -0.00148 0.00040
F15 -0.00037 0.00009 -0.00029
F16 0.00100 -0.00062 0.00023
F17 0.00007 0.00018 0.00091
F18 -0.00011 -0.00062 0.00027
K1 -0.00055 -0.00063 0.00174
K2 0.00257 0.00183 -0.00136
Rb1 -0.00047 -0.00051 -0.00160
Rb2 -0.00085 0.00000 -0.00015
Ag1 0.00082 -0.00095 0.00359
Ag2 0.00089 -0.00089 -0.00294
Sn1 0.00120 0.00104 0.00271
Sn2 -0.00018 0.00112 0.00104
Sn3 -0.01891 0.01038 -0.01859
Sn4 0.00058 0.00108 -0.00199
Sn5 -0.00082 0.00098 0.00200
Sn6 -0.01386 0.00415 0.00911

F2 moved by 0.00546 0.01397 -0.00002; energy -75652.838971
F1 -0.00054 -0.00020 -0.00053
F2 0.01877 -0.08899 -0.00737
F3 0.00433 0.00130 0.00377
F4 -0.00574 0.01976 0.00209
F5 -0.00036 -0.00355 0.00057
F6 -0.00031 -0.00039 0.00058
F7 -0.00093 0.00063 -0.00016
F8 -0.00056 -0.00045 0.00111
F9 0.00018 0.00051 0.00016
F10 -0.00116 0.00137 -0.00010
F11 -0.00803 0.01314 -0.00066
F12 0.00374 0.00192 -0.00551
F13 -0.00416 -0.00097 -0.00115
F14 -0.00130 0.02223 -0.00213
F15 0.00016 0.00029 0.00022
F16 0.00140 -0.00086 0.00070
F17 -0.00010 0.00025 0.00059
F18 -0.00004 -0.00049 -0.00057
K1 0.00067 0.00016 0.00151
K2 -0.00289 -0.00181 0.00076
Rb1 0.00057 0.00020 -0.00211
Rb2 0.00035 0.00076 0.00006
Ag1 0.00019 -0.00133 0.00290
Ag2 0.00066 -0.00160 -0.00391
Sn1 0.00019 0.00049 -0.00044
Sn2 -0.00044 0.00093 -0.00126
Sn3 0.00306 0.01130 -0.01064
Sn4 -0.00091 -0.00183 0.00236
Sn5 -0.00119 0.00053 0.00163
Sn6 -0.00559 0.02668 0.01756

F2 moved by -0.00546 -0.01397 0.00002; energy -75652.838938
F1 0.00107 -0.00060 0.00085
F2 -0.01810 0.09043 0.00758
F3 -0.00406 -0.00087 -0.00523
F4 0.00545 -0.02092 -0.00288
F5 0.00060 0.00410 -0.00030
F6 -0.00112 -0.00003 -0.00185
F7 -0.00104 0.00001 -0.00096
F8 0.00078 0.00048 -0.00080
F9 0.00046 -0.00010 -0.00128
F10 0.00044 -0.00301 0.00017
F11 0.00973 -0.01623 0.00060
F12 -0.00391 -0.00141 0.00449
F13 0.00482 0.00202 0.00163
F14 0.00058 -0.02138 0.00321
F15 0.00029 -0.00038 0.00021
F16 0.00229 -0.00194 -0.00037
F17 -0.00085 0.00028 0.00089
F18 -0.00077 -0.00002 0.00059
K1 -0.00070 0.00007 -0.00132
K2 0.00257 0.00166 -0.00137
Rb1 -0.00072 -0.00025 0.00154
Rb2 -0.00026 -0.00089 -0.00012
Ag1 0.00005 0.00105 -0.00141
Ag2 -0.00138 0.00159 0.00423
Sn1 -0.00115 -0.00022 0.00108
Sn2 0.00041 -0.00049 0.00371
Sn3 -0.00221 -0.01158 0.00855
Sn4 0.00161 0.00282 -0.00274
Sn5 -0.00013 0.00065 -0.00043
Sn6 0.00526 -0.02485 -0.01825

F2 moved by 0.00151 0.00439 0.01426; energy -75652.839106
F1 -0.00002 0.00020 0.00033
F2 0.00119 -0.03344 -0.05022
F3 0.00284 0.00132 0.00041
F4 -0.00529 0.01544 -0.00246
F5 -0.00868 0.00411 -0.00262
F6 0.00114 0.00120 0.00354
F7 -0.00066 0.00057 0.00140
F8 -0.00114 -0.00049 0.00212
F9 -0.00060 -0.00028 0.00198
F10 -0.00066 -0.00010 -0.00024
F11 -0.00089 0.00435 -0.00718
F12 -0.00073 -0.00011 -0.00173
F13 0.00591 -0.00619 -0.00375
F14 0.00098 -0.00267 -0.00363
F15 0.00109 0.00046 0.00221
F16 0.00144 -0.00133 0.00206
F17 0.00074 0.00095 0.00250
F18 -0.00201 -0.00154 0.00329
K1 -0.00096 0.00227 -0.00273
K2 0.00124 0.00086 0.00046
Rb1 0.00134 -0.00159 -0.00432
Rb2 -0.00162 -0.00093 0.00135
Ag1 0.00087 -0.00117 0.00061
Ag2 0.00059 -0.00093 -0.00369
Sn1 0.00141 0.00100 0.00038
Sn2 -0.00088 -0.00015 -0.00503
Sn3 0.02431 -0.02180 0.02810
Sn4 -0.00179 -0.00136 0.00041
Sn5 -0.00032 0.00102 -0.00406
Sn6 -0.01882 0.04030 0.04048

F2 moved by -0.00151 -0.00439 -0.01426; energy -75652.839082
F1 0.00055 -0.00099 -0.00003
F2 -0.00025 0.03492 0.05130
F3 -0.00254 -0.00086 -0.00191
F4 0.00480 -0.01611 0.00196
F5 0.00910 -0.00359 0.00296
F6 -0.00260 -0.00165 -0.00485
F7 -0.00131 0.00007 -0.00252
F8 0.00137 0.00051 -0.00183
F9 0.00124 0.00068 -0.00309
F10 -0.00006 -0.00154 0.00031
F11 0.00257 -0.00735 0.00708
F12 0.00061 0.00062 0.00063
F13 -0.00528 0.00733 0.00427
F14 -0.00168 0.00250 0.00500
F15 -0.00065 -0.00054 -0.00178
F16 0.00224 -0.00146 -0.00174
F17 -0.00170 -0.00042 -0.00103
F18 0.00123 0.00105 -0.00329
K1 0.00094 -0.00209 0.00294
K2 -0.00153 -0.00106 -0.00110
Rb1 -0.00152 0.00158 0.00379
Rb2 0.00186 0.00094 -0.00136
Ag1 -0.00065 0.00088 0.00090
Ag2 -0.00131 0.00092 0.00401
Sn1 -0.00236 -0.00073 0.00027
Sn2 0.00087 0.00061 0.00749
Sn3 -0.02415 0.02200 -0.03103
Sn4 0.00248 0.00234 -0.00076
Sn5 -0.00101 0.00014 0.00527
Sn6 0.01872 -0.03870 -0.04187

F3 moved by 0.01500 0.00002 -0.00003; energy -75652.839037
F1 0.00235 -0.00288 0.00323
F2 0.00382 0.00426 0.00192
F3 -0.06608 -0.03151 -0.07771
F4 0.00017 0.00013 0.00103
F5 -0.00044 0.00030 0.00004
F6 -0.00020 0.00047 0.00097
F7 -0.00083 0.00009 0.00056
F8 -0.00536 -0.00265 -0.00260
F9 -0.00004 -0.00013 0.00038
F10 -0.00059 -0.00623 -0.00411
F11 0.00092 -0.00284 0.00089
F12 0.00118 0.00061 -0.00138
F13 0.00243 0.00172 0.00288
F14 0.00156 -0.00036 0.00124
F15 0.00077 0.00009 0.00139
F16 0.00232 -0.00093 0.00101
F17 -0.00066 -0.00026 0.00021
F18 -0.00089 -0.00050 0.00097
K1 -0.00015 0.00012 -0.00096
K2 0.00197 0.00026 -0.00328
Rb1 0.00006 -0.00003 -0.00146
Rb2 -0.00027 0.00036 -0.00054
Ag1 0.00048 -0.00338 0.00091
Ag2 -0.00477 0.00154 0.00237
Sn1 0.07234 0.04075 0.07871
Sn2 0.00023 0.00043 -0.00039
Sn3 0.00204 -0.00570 -0.00264
Sn4 -0.00235 0.00297 0.00167
Sn5 -0.00034 0.00084 -0.00083
Sn6 -0.00965 0.00245 -0.00450

F3 moved by -0.01500 -0.00002 0.00003; energy -75652.839039
F1 -0.00182 0.00206 -0.00284
F2 -0.00403 -0.00167 -0.00108
F3 0.06546 0.03041 0.07278
F4 -0.00067 -0.00050 -0.00156
F5 0.00084 0.00020 0.00024
F6 -0.00123 -0.00090 -0.00225
F7 -0.00114 0.00056 -0.00167
F8 0.00553 0.00263 0.00291
F9 0.00069 0.00053 -0.00148
F10 -0.00010 0.00451 0.00413
F11 0.00080 -0.00022 -0.00103
F12 -0.00128 -0.00010 0.00030
F13 -0.00186 -0.00056 -0.00247
F14 -0.00228 0.00031 0.00007
F15 -0.00032 -0.00017 -0.00095
F16 0.00137 -0.00186 -0.00067
F17 -0.00028 0.00080 0.00129
F18 0.00009 -0.00001 -0.00095
K1 0.00012 0.00009 0.00116
K2 -0.00228 -0.00045 0.00264
Rb1 -0.00020 0.00000 0.00089
Rb2 0.00057 -0.00030 0.00058
Ag1 -0.00026 0.00310 0.00056
Ag2 0.00412 -0.00156 -0.00204
Sn1 -0.07240 -0.03884 -0.07464
Sn2 -0.00028 0.00002 0.00281
Sn3 -0.00193 0.00617 0.00031
Sn4 0.00301 -0.00197 -0.00203
Sn5 -0.00097 0.00032 0.00199
Sn6 0.01076 -0.00260 0.00303

F3 moved by 0.00546 0.01397 -0.00002; energy -75652.838959
F1 -0.00440 0.00155 -0.00552
F2 0.00418 0.00237 0.00175
F3 -0.05356 -0.06141 -0.08003
F4 0.00228 0.00188 0.00420
F5 0.00048 0.00237 0.00181
F6 -0.00013 0.00048 0.00123
F7 -0.00052 -0.00039 0.00060
F8 -0.00376 -0.00273 -0.00078
F9 -0.00027 -0.00016 0.00062
F10 -0.00168 0.00908 0.00564
F11 -0.00196 0.00091 0.00099
F12 0.00010 0.00147 -0.00179
F13 0.00048 0.00055 0.00072
F14 -0.00055 -0.00021 0.00004
F15 0.00070 0.00013 0.00106
F16 0.00195 -0.00045 0.00105
F17 -0.00136 0.00041 0.00039
F18 -0.00069 -0.00050 0.00064
K1 -0.00002 0.00011 -0.00064
K2 0.00081 0.00188 -0.00333
Rb1 -0.00010 -0.00002 -0.00191
Rb2 0.00029 -0.00040 -0.00073
Ag1 0.00015 -0.00388 0.00115
Ag2 -0.00516 0.00090 0.00143
Sn1 0.06298 0.05470 0.07969
Sn2 0.00076 0.00069 -0.00111
Sn3 -0.00103 -0.00900 -0.00833
Sn4 0.00396 -0.00484 0.00084
Sn5 -0.00079 0.00081 0.00018
Sn6 -0.00314 0.00370 0.00014

F3 moved by -0.00546 -0.01397 0.00002; energy -75652.838960
F1 0.00493 -0.00232 0.00582
F2 -0.00439 0.00029 -0.00089
F3 0.05191 0.06108 0.07453
F4 -0.00284 -0.00228 -0.00485
F5 -0.00006 -0.00193 -0.00160
F6 -0.00130 -0.00091 -0.00251
F7 -0.00145 0.00104 -0.00171
F8 0.00393 0.00275 0.00106
F9 0.00092 0.00056 -0.00172
F10 0.00083 -0.01049 -0.00534
F11 0.00380 -0.00411 -0.00113
F12 -0.00022 -0.00093 0.00070
F13 0.00012 0.00063 -0.00021
F14 -0.00013 0.00014 0.00131
F15 -0.00025 -0.00021 -0.00062
F16 0.00175 -0.00235 -0.00072
F17 0.00041 0.00014 0.00111
F18 -0.00012 0.00000 -0.00061
K1 -0.00002 0.00010 0.00082
K2 -0.00110 -0.00209 0.00265
Rb1 -0.00005 -0.00002 0.00135
Rb2 0.00001 0.00046 0.00078
Ag1 0.00005 0.00361 0.00031
Ag2 0.00449 -0.00092 -0.00108
Sn1 -0.06189 -0.05382 -0.07515
Sn2 -0.00081 -0.00024 0.00355
Sn3 0.00117 0.00951 0.00622
Sn4 -0.00323 0.00580 -0.00121
Sn5 -0.00052 0.00034 0.00097
Sn6 0.00409 -0.00382 -0.00182

F3 moved by 0.00151 0.00439 0.01426; energy -75652.838142
F1 0.00411 -0.00469 0.00121
F2 0.00590 0.00431 0.00065
F3 -0.09146 -0.07260 -0.16412
F4 0.00003 -0.00126 0.00148
F5 0.00188 0.00658 0.00187
F6 0.00003 0.00090 0.00239
F7 -0.00065 -0.00044 0.00162
F8 0.00028 0.00098 0.00596
F9 -0.00055 -0.00051 0.00187
F10 -0.00105 0.00820 0.00141
F11 -0.00061 -0.00077 -0.00085
F12 0.00055 0.00188 -0.00343
F13 -0.00209 0.00035 0.00002
F14 0.00416 -0.00045 -0.00002
F15 0.00088 0.00002 0.00368
F16 0.00207 -0.00049 0.00194
F17 -0.00103 -0.00013 0.00068
F18 -0.00089 -0.00055 0.00334
K1 -0.00008 0.00014 -0.00200
K2 0.00022 0.00080 -0.00134
Rb1 -0.00031 -0.00014 -0.00371
Rb2 0.00039 -0.00032 -0.00118
Ag1 0.00085 -0.00356 0.00175
Ag2 -0.00689 0.00164 0.00157
Sn1 0.09307 0.06987 0.14544
Sn2 0.00127 0.00048 -0.00346
Sn3 -0.00249 -0.01369 -0.00082
Sn4 0.00093 -0.00149 0.00299
Sn5 -0.00082 0.00120 -0.00404
Sn6 -0.00767 0.00373 0.00510

F3 moved by -0.00151 -0.00439 -0.01426; energy -75652.838225
F1 -0.00349 0.00379 -0.00087
F2 -0.00621 -0.00173 0.00023
F3 0.08353 0.06729 0.15220
F4 -0.00053 0.00089 -0.00199
F5 -0.00147 -0.00628 -0.00173
F6 -0.00147 -0.00134 -0.00368
F7 -0.00133 0.00109 -0.00274
F8 -0.00006 -0.00090 -0.00537
F9 0.00120 0.00091 -0.00298
F10 0.00026 -0.00962 -0.00132
F11 0.00237 -0.00238 0.00075
F12 -0.00066 -0.00134 0.00234
F13 0.00272 0.00085 0.00052
F14 -0.00492 0.00042 0.00135
F15 -0.00043 -0.00010 -0.00327
F16 0.00163 -0.00231 -0.00161
F17 0.00009 0.00067 0.00080
F18 0.00009 0.00006 -0.00335
K1 0.00005 0.00007 0.00219
K2 -0.00045 -0.00093 0.00032
Rb1 0.00016 0.00011 0.00314
Rb2 -0.00010 0.00038 0.00121
Ag1 -0.00064 0.00326 -0.00028
Ag2 0.00618 -0.00166 -0.00123
Sn1 -0.08594 -0.06415 -0.13404
Sn2 -0.00131 -0.00003 0.00593
Sn3 0.00273 0.01441 -0.00157
Sn4 -0.00022 0.00248 -0.00332
Sn5 -0.00049 -0.00005 0.00526
Sn6 0.00872 -0.00387 -0.00688

F4 moved by 0.01500 0.00002 -0.00003; energy -75652.838792
F1 0.00114 -0.00048 0.00048
F2 -0.00308 -0.00351 -0.00304
F3 0.00049 0.00277 -0.00134
F4 -0.09853 -0.04714 -0.07102
F5 0.00956 0.00838 -0.00009
F6 -0.00037 -0.00025 0.00167
F7 -0.00101 0.00078 0.00135
F8 -0.00021 0.00011 0.00033
F9 0.00078 0.00015 0.00094
F10 -0.00062 -0.00109 -0.00095
F11 0.01768 -0.00698 0.00818
F12 0.00067 0.00013 -0.00283
F13 -0.00002 -0.00106 -0.00080
F14 0.00400 0.00239 -0.00138
F15 0.00008 0.00003 0.00119
F16 0.00232 -0.00195 0.00086
F17 -0.00019 0.00057 0.00129
F18 -0.00079 0.00003 0.00126
K1 -0.00058 0.00040 -0.00043
K2 0.00086 -0.00126 0.00000
Rb1 0.00303 0.00158 -0.00389
Rb2 0.00692 -0.00261 0.00136
Ag1 -0.00023 0.00159 -0.00128
Ag2 -0.00041 0.00011 0.00003
Sn1 -0.00011 -0.00076 0.00064
Sn2 -0.00094 0.00030 -0.00185
Sn3 0.06482 0.04391 0.06776
Sn4 -0.00154 0.00024 0.00123
Sn5 0.00008 -0.00046 -0.00254
Sn6 -0.00380 0.00405 0.00287

F4 moved by -0.01500 -0.00002 0.00003; energy -75652.838805
F1 -0.00062 -0.00031 -0.00018
F2 0.00305 0.00606 0.00392
F3 -0.00034 -0.00240 -0.00024
F4 0.09684 0.04387 0.06708
F5 -0.00905 -0.00768 0.00042
F6 -0.00106 -0.00018 -0.00296
F7 -0.00095 -0.00014 -0.00248
F8 0.00043 -0.00009 -0.00002
F9 -0.00015 0.00025 -0.00207
F10 -0.00011 -0.00057 0.00104
F11 -0.01538 0.00365 -0.00799
F12 -0.00078 0.00039 0.00178
F13 0.00062 0.00226 0.00130
F14 -0.00477 -0.00254 0.00275
F15 0.00037 -0.00010 -0.00075
F16 0.00136 -0.00084 -0.00054
F17 -0.00076 -0.00004 0.00019
F18 0.00000 -0.00054 -0.00125
K1 0.00055 -0.00019 0.00064
K2 -0.00115 0.00116 -0.00060
Rb1 -0.00319 -0.00158 0.00324
Rb2 -0.00747 0.00300 -0.00143
Ag1 0.00045 -0.00187 0.00277
Ag2 -0.00030 -0.00014 0.00030
Sn1 -0.00084 0.00104 0.00003
Sn2 0.00091 0.00015 0.00431
Sn3 -0.06326 -0.04099 -0.06681
Sn4 0.00225 0.00076 -0.00162
Sn5 -0.00141 0.00163 0.00373
Sn6 0.00475 -0.00401 -0.00455

F4 moved by 0.00546 0.01397 -0.00002; energy -75652.838507
F1 0.00102 -0.00011 0.00065
F2 -0.00469 0.02163 0.00848
F3 0.00051 0.00307 -0.00266
F4 -0.08001 -0.11560 -0.08915
F5 0.01099 0.00977 -0.00041
F6 -0.00065 -0.00016 0.00031
F7 -0.00050 0.00013 0.00159
F8 -0.00018 0.00010 0.00032
F9 0.00034 -0.00029 0.00061
F10 -0.00029 -0.00149 -0.00108
F11 0.00070 -0.00589 -0.00173
F12 0.00021 0.00008 -0.00158
F13 -0.00238 0.00127 -0.00143
F14 0.00459 0.00316 -0.00175
F15 0.00043 0.00076 0.00400
F16 0.00200 -0.00140 0.00107
F17 0.00011 0.00064 0.00169
F18 -0.00027 0.00030 0.00226
K1 0.00016 -0.00043 -0.00072
K2 0.00176 0.01430 0.00261
Rb1 0.00270 0.00324 -0.00490
Rb2 -0.00245 0.00261 0.00028
Ag1 0.00008 0.00146 -0.00192
Ag2 -0.00010 -0.00009 -0.00015
Sn1 0.00016 -0.00104 0.00235
Sn2 -0.00060 0.00076 -0.00110
Sn3 0.06643 0.06964 0.08391
Sn4 -0.00135 0.00072 0.00047
Sn5 -0.00098 -0.00086 -0.00500
Sn6 0.00226 -0.00630 0.00301

F4 moved by -0.00546 -0.01397 0.00002; energy -75652.838530
F1 -0.00049 -0.00069 -0.00034
F2 0.00440 -0.01825 -0.00726
F3 -0.00036 -0.00273 0.00111
F4 0.07573 0.11352 0.08339
F5 -0.01029 -0.00916 0.00074
F6 -0.00077 -0.00028 -0.00156
F7 -0.00147 0.00052 -0.00271
F8 0.00040 -0.00007 0.00000
F9 0.00030 0.00070 -0.00170
F10 -0.00044 -0.00016 0.00117
F11 0.00093 0.00279 0.00154
F12 -0.00030 0.00044 0.00048
F13 0.00301 -0.00009 0.00193
F14 -0.00539 -0.00324 0.00312
F15 0.00003 -0.00083 -0.00360
F16 0.00169 -0.00141 -0.00074
F17 -0.00107 -0.00010 -0.00021
F18 -0.00053 -0.00081 -0.00228
K1 -0.00019 0.00063 0.00092
K2 -0.00220 -0.01605 -0.00349
Rb1 -0.00280 -0.00327 0.00419
Rb2 0.00280 -0.00259 -0.00023
Ag1 0.00015 -0.00175 0.00340
Ag2 -0.00061 0.00007 0.00047
Sn1 -0.00111 0.00131 -0.00172
Sn2 0.00057 -0.00032 0.00352
Sn3 -0.06243 -0.06665 -0.08084
Sn4 0.00204 0.00026 -0.00082
Sn5 -0.00034 0.00203 0.00623
Sn6 -0.00122 0.00615 -0.00472

F4 moved by 0.00151 0.00439 0.01426; energy -75652.838299
F1 0.00181 0.00001 0.00171
F2 -0.00259 0.01071 -0.00004
F3 0.00144 0.00523 -0.00105
F4 -0.09295 -0.10129 -0.13299
F5 0.00299 0.00262 -0.00998
F6 0.00140 -0.00003 0.00273
F7 0.00026 0.00105 0.00388
F8 -0.00079 -0.00005 0.00343
F9 -0.00137 -0.00040 0.00219
F10 0.00001 -0.00174 0.00010
F11 0.00454 -0.00541 -0.00351
F12 -0.00015 0.00034 -0.00153
F13 -0.00202 0.00036 -0.00259
F14 0.00313 0.00215 -0.00285
F15 0.00144 0.00289 0.00614
F16 0.00154 -0.00263 0.00260
F17 0.00072 0.00125 0.00310
F18 -0.00125 -0.00130 0.00331
K1 0.00031 -0.00022 -0.00079
K2 0.00024 0.00340 0.00299
Rb1 -0.00002 0.00058 0.00103
Rb2 -0.00271 0.00166 0.00248
Ag1 0.00073 0.00312 -0.00308
Ag2 -0.00049 0.00054 -0.00048
Sn1 -0.00041 -0.00036 -0.00267
Sn2 -0.00135 0.00045 -0.00559
Sn3 0.08689 0.08070 0.13777
Sn4 -0.00137 0.00019 -0.00136
Sn5 -0.00142 -0.00170 -0.00962
Sn6 0.00147 -0.00214 0.00466

F4 moved by -0.00151 -0.00439 -0.01426; energy -75652.838355
F1 -0.00126 -0.00080 -0.00140
F2 0.00248 -0.00791 0.00093
F3 -0.00128 -0.00480 -0.00054
F4 0.08497 0.09458 0.12545
F5 -0.00265 -0.00221 0.01012
F6 -0.00285 -0.00039 -0.00399
F7 -0.00224 -0.00041 -0.00503
F8 0.00102 0.00009 -0.00314
F9 0.00202 0.00080 -0.00327
F10 -0.00072 0.00009 -0.00005
F11 -0.00287 0.00227 0.00329
F12 0.00007 0.00019 0.00041
F13 0.00261 0.00082 0.00308
F14 -0.00383 -0.00220 0.00421
F15 -0.00097 -0.00301 -0.00575
F16 0.00216 -0.00018 -0.00228
F17 -0.00168 -0.00071 -0.00162
F18 0.00044 0.00079 -0.00328
K1 -0.00034 0.00044 0.00096
K2 -0.00056 -0.00382 -0.00360
Rb1 -0.00001 -0.00050 -0.00193
Rb2 0.00305 -0.00163 -0.00247
Ag1 -0.00046 -0.00335 0.00457
Ag2 -0.00022 -0.00055 0.00081
Sn1 -0.00054 0.00060 0.00337
Sn2 0.00134 -0.00002 0.00803
Sn3 -0.07930 -0.07391 -0.13248
Sn4 0.00202 0.00080 0.00104
Sn5 0.00011 0.00290 0.01084
Sn6 -0.00049 0.00205 -0.00627

F5 moved by 0.01500 0.00002 -0.00003; energy -75652.838738
F1 -0.00042 -0.00020 0.00007
F2 0.01841 -0.00638 -0.00826
F3 -0.00056 0.00073 0.00086
F4 0.00900 0.00750 -0.00063
F5 -0.10549 -0.03709 0.07645
F6 -0.00020 -0.00038 -0.00239
F7 -0.00069 0.00007 -0.00135
F8 0.00055 0.00005 -0.00002
F9 0.00083 0.00000 -0.00330
F10 0.00019 -0.00024 -0.00007
F11 -0.00293 -0.00650 0.00397
F12 0.00099 -0.00038 0.00178
F13 0.00484 0.00277 0.00237
F14 -0.00076 -0.00195 0.00181
F15 -0.00024 0.00032 -0.00108
F16 0.00149 -0.00071 -0.00164
F17 -0.00067 -0.00009 0.00015
F18 -0.00065 -0.00027 -0.00083
K1 -0.00060 0.00040 0.00071
K2 0.00083 -0.00166 -0.00050
Rb1 0.00348 0.00189 0.00420
Rb2 0.01004 -0.00372 -0.00150
Ag1 0.00093 -0.00090 0.00309
Ag2 -0.00045 0.00017 0.00052
Sn1 -0.00067 -0.00096 -0.00086
Sn2 -0.00109 0.00057 0.00470
Sn3 0.06808 0.03957 -0.07664
Sn4 0.00070 0.00174 -0.00197
Sn5 -0.00039 0.00015 0.00389
Sn6 -0.00452 0.00551 -0.00353

F5 moved by -0.01500 -0.00002 0.00003; energy -75652.838725
F1 0.00095 -0.00058 0.00024
F2 -0.01916 0.00939 0.00954
F3 0.00071 -0.00036 -0.00247
F4 -0.00962 -0.00810 0.00017
F5 0.10724 0.04028 -0.08014
F6 -0.00123 -0.00004 0.00109
F7 -0.00127 0.00057 0.00023
F8 -0.00032 -0.00002 0.00032
F9 -0.00020 0.00040 0.00217
F10 -0.00090 -0.00141 0.00014
F11 0.00461 0.00351 -0.00417
F12 -0.00109 0.00090 -0.00283
F13 -0.00419 -0.00152 -0.00186
F14 0.00005 0.00187 -0.00046
F15 0.00069 -0.00039 0.00151
F16 0.00219 -0.00208 0.00196
F17 -0.00028 0.00062 0.00133
F18 -0.00015 -0.00025 0.00086
K1 0.00056 -0.00020 -0.00051
K2 -0.00113 0.00135 -0.00010
Rb1 -0.00363 -0.00197 -0.00489
Rb2 -0.00876 0.00341 0.00144
Ag1 -0.00069 0.00061 -0.00160
Ag2 -0.00026 -0.00019 -0.00019
Sn1 -0.00027 0.00124 0.00152
Sn2 0.00106 -0.00012 -0.00223
Sn3 -0.06949 -0.04148 0.07822
Sn4 -0.00001 -0.00074 0.00159
Sn5 -0.00093 0.00103 -0.00271
Sn6 0.00551 -0.00572 0.00182

F5 moved by 0.00546 0.01397 -0.00002; energy -75652.838596
F1 -0.00014 -0.00055 0.00010
F2 -0.00063 -0.00243 0.00204
F3 -0.00010 0.00254 0.00548
F4 0.01045 0.00913 -0.00080
F5 -0.07284 -0.10526 0.08440
F6 -0.00054 -0.00076 -0.00164
F7 -0.00104 0.00065 -0.00131
F8 0.00038 0.00007 0.00035
F9 0.00030 0.00010 -0.00134
F10 0.00001 0.00031 -0.00009
F11 -0.00413 0.01705 -0.00899
F12 0.00086 -0.00035 0.00059
F13 0.00509 0.00321 0.00254
F14 -0.00270 0.00044 0.00222
F15 0.00026 0.00059 -0.00192
F16 0.00190 -0.00124 -0.00168
F17 -0.00080 -0.00001 -0.00004
F18 -0.00048 0.00060 -0.00368
K1 0.00006 -0.00049 0.00076
K2 0.00180 0.01805 -0.00269
Rb1 0.00300 0.00330 0.00446
Rb2 -0.00204 0.00222 -0.00040
Ag1 0.00129 -0.00122 0.00327
Ag2 -0.00055 0.00007 0.00035
Sn1 -0.00175 -0.00171 -0.00287
Sn2 -0.00034 0.00091 0.00312
Sn3 0.06151 0.05882 -0.08263
Sn4 0.00073 0.00133 -0.00045
Sn5 -0.00123 -0.00043 0.00589
Sn6 0.00171 -0.00496 -0.00504

F5 moved by -0.00546 -0.01397 0.00002; energy -75652.838581
F1 0.00068 -0.00024 0.00021
F2 0.00068 0.00508 -0.00116
F3 0.00026 -0.00212 -0.00699
F4 -0.01126 -0.00964 0.00036
F5 0.07631 0.10599 -0.08880
F6 -0.00089 0.00033 0.00038
F7 -0.00093 0.00000 0.00019
F8 -0.00015 -0.00004 -0.00004
F9 0.00033 0.00030 0.00025
F10 -0.00072 -0.00195 0.00016
F11 0.00608 -0.02073 0.00918
F12 -0.00096 0.00087 -0.00168
F13 -0.00439 -0.00202 -0.00202
F14 0.00196 -0.00051 -0.00086
F15 0.00019 -0.00067 0.00231
F16 0.00179 -0.00156 0.00200
F17 -0.00015 0.00055 0.00151
F18 -0.00033 -0.00111 0.00366
K1 -0.00010 0.00070 -0.00056
K2 -0.00200 -0.01661 0.00186
Rb1 -0.00321 -0.00334 -0.00518
Rb2 0.00227 -0.00211 0.00045
Ag1 -0.00106 0.00094 -0.00178
Ag2 -0.00016 -0.00010 -0.00002
Sn1 0.00078 0.00196 0.00349
Sn2 0.00032 -0.00045 -0.00070
Sn3 -0.06439 -0.05974 0.08497
Sn4 -0.00004 -0.00035 0.00010
Sn5 -0.00008 0.00159 -0.00465
Sn6 -0.00080 0.00497 0.00335

F5 moved by 0.00151 0.00439 0.01426; energy -75652.838941
F1 0.00081 -0.00093 0.00108
F2 -0.00371 0.00196 -0.00191
F3 -0.00007 0.00275 0.00247
F4 0.00278 0.00216 -0.01034
F5 0.05396 0.02806 -0.09725
F6 0.00070 0.00027 0.00145
F7 -0.00032 0.00094 0.00142
F8 -0.00106 -0.00032 0.00382
F9 -0.00236 0.00030 0.00302
F10 -0.00142 -0.00193 0.00109
F11 0.00152 -0.00198 -0.00484
F12 -0.00076 0.00011 -0.00071
F13 -0.00041 0.00028 -0.00190
F14 0.00031 0.00073 -0.00118
F15 0.00131 0.00121 0.00230
F16 0.00131 -0.00279 0.00339
F17 0.00016 0.00086 0.00252
F18 -0.00120 -0.00306 0.00390
K1 -0.00005 -0.00001 -0.00027
K2 0.00044 0.00709 0.00110
Rb1 0.00163 0.00174 0.00417
Rb2 0.00170 -0.00009 0.00235
Ag1 -0.00182 0.00029 -0.00262
Ag2 -0.00053 0.00029 -0.00038
Sn1 -0.00051 0.00032 -0.00344
Sn2 0.00123 -0.00018 -0.00467
Sn3 -0.05478 -0.03881 0.10174
Sn4 0.00029 0.00042 -0.00189
Sn5 -0.00009 0.00176 -0.00676
Sn6 0.00094 -0.00145 0.00235

F5 moved by -0.00151 -0.00439 -0.01426; energy -75652.838935
F1 -0.00028 0.00013 -0.00078
F2 0.00369 0.00069 0.00278
F3 0.00021 -0.00226 -0.00394
F4 -0.00327 -0.00252 0.00976
F5 -0.05046 -0.02514 0.09629
F6 -0.00215 -0.00069 -0.00271
F7 -0.00167 -0.00031 -0.00254
F8 0.00129 0.00035 -0.00356
F9 0.00303 0.00008 -0.00414
F10 0.00069 0.00028 -0.00101
F11 0.00021 -0.00098 0.00463
F12 0.00066 0.00042 -0.00039
F13 0.00100 0.00089 0.00239
F14 -0.00102 -0.00079 0.00252
F15 -0.00086 -0.00131 -0.00186
F16 0.00239 0.00000 -0.00309
F17 -0.00112 -0.00032 -0.00106
F18 0.00039 0.00259 -0.00390
K1 0.00001 0.00022 0.00044
K2 -0.00075 -0.00736 -0.00181
Rb1 -0.00208 -0.00201 -0.00538
Rb2 -0.00150 0.00018 -0.00233
Ag1 0.00203 -0.00060 0.00412
Ag2 -0.00019 -0.00030 0.00073
Sn1 -0.00046 -0.00006 0.00412
Sn2 -0.00127 0.00062 0.00714
Sn3 0.05227 0.03684 -0.10197
Sn4 0.00040 0.00057 0.00156
Sn5 -0.00123 -0.00060 0.00797
Sn6 0.00005 0.00137 -0.00396

F6 moved by 0.01500 0.00002 -0.00003; energy -75652.838873
F1 0.00102 -0.00066 0.00019
F2 -0.00009 0.00180 0.00231
F3 0.00060 0.00063 -0.00019
F4 0.00009 -0.00025 0.00196
F5 0.00072 0.00022 0.00160
F6 -0.08684 -0.04142 -0.06182
F7 -0.00395 -0.00474 -0.00408
F8 0.00162 -0.00053 -0.00362
F9 0.00872 0.00755 -0.00042
F10 -0.00005 -0.00102 -0.00019
F11 0.00132 -0.00207 0.00075
F12 -0.00029 0.00010 -0.00024
F13 0.00019 0.00065 0.00124
F14 -0.00075 0.00019 0.00194
F15 -0.00006 -0.00167 -0.00075
F16 0.01687 -0.00639 0.00677
F17 -0.00048 0.00232 -0.00046
F18 0.00379 0.00206 -0.00184
K1 0.00108 -0.00097 0.00040
K2 -0.00067 0.00017 -0.00089
Rb1 0.00606 -0.00260 0.00076
Rb2 0.00315 0.00161 -0.00354
Ag1 -0.00002 0.00011 0.00070
Ag2 -0.00123 0.00171 -0.00213
Sn1 -0.00327 -0.00035 0.00210
Sn2 0.05618 0.03927 0.06189
Sn3 -0.00094 0.00034 -0.00419
Sn4 0.00128 0.00021 0.00088
Sn5 -0.00529 0.00471 0.00439
Sn6 0.00125 -0.00098 -0.00352

F6 moved by -0.01500 -0.00002 0.00003; energy -75652.838891
F1 -0.00047 -0.00013 0.00012
F2 0.00000 0.00090 -0.00134
F3 -0.00043 -0.00022 -0.00138
F4 -0.00060 -0.00012 -0.00247
F5 -0.00032 0.00025 -0.00129
F6 0.08612 0.04348 0.06340
F7 0.00192 0.00552 0.00304
F8 -0.00137 0.00055 0.00386
F9 -0.00819 -0.00737 -0.00075
F10 -0.00066 -0.00064 0.00026
F11 0.00044 -0.00107 -0.00086
F12 0.00019 0.00043 -0.00085
F13 0.00042 0.00052 -0.00075
F14 0.00003 -0.00025 -0.00059
F15 0.00051 0.00157 0.00118
F16 -0.01368 0.00378 -0.00670
F17 -0.00048 -0.00177 0.00194
F18 -0.00454 -0.00249 0.00184
K1 -0.00112 0.00108 -0.00023
K2 0.00037 -0.00037 0.00025
Rb1 -0.00545 0.00227 -0.00125
Rb2 -0.00284 -0.00159 0.00365
Ag1 0.00024 -0.00037 0.00078
Ag2 0.00051 -0.00171 0.00243
Sn1 0.00227 0.00061 -0.00140
Sn2 -0.05710 -0.04095 -0.06216
Sn3 0.00110 0.00007 0.00183
Sn4 -0.00058 0.00079 -0.00124
Sn5 0.00399 -0.00366 -0.00318
Sn6 -0.00026 0.00089 0.00186

F6 moved by 0.00546 0.01397 -0.00002; energy -75652.838554
F1 0.00082 -0.00018 0.00020
F2 0.00045 0.00113 0.00260
F3 0.00091 0.00080 0.00032
F4 -0.00017 -0.00013 0.00069
F5 0.00023 -0.00025 0.00130
F6 -0.06998 -0.11151 -0.08312
F7 -0.00535 0.01965 0.00646
F8 0.00077 -0.00058 -0.00177
F9 0.00994 0.00919 -0.00094
F10 0.00051 -0.00157 -0.00015
F11 0.00100 -0.00158 0.00104
F12 -0.00032 0.00007 -0.00022
F13 0.00050 0.00124 0.00396
F14 -0.00028 0.00038 0.00308
F15 -0.00251 0.00071 -0.00141
F16 0.00189 -0.00504 -0.00166
F17 -0.00028 0.00265 -0.00187
F18 0.00446 0.00272 -0.00228
K1 0.00203 0.01476 0.00397
K2 0.00000 -0.00058 -0.00127
Rb1 -0.00271 0.00275 -0.00003
Rb2 0.00283 0.00344 -0.00467
Ag1 -0.00003 0.00031 0.00070
Ag2 -0.00146 0.00209 -0.00340
Sn1 -0.00275 -0.00034 0.00133
Sn2 0.05707 0.06605 0.07901
Sn3 -0.00052 0.00076 -0.00348
Sn4 0.00155 0.00019 0.00285
Sn5 0.00102 -0.00570 0.00494
Sn6 0.00039 -0.00143 -0.00616

F6 moved by -0.00546 -0.01397 0.00002; energy -75652.838553
F1 -0.00028 -0.00060 0.00011
F2 -0.00053 0.00156 -0.00164
F3 -0.00075 -0.00040 -0.00189
F4 -0.00034 -0.00023 -0.00124
F5 0.00016 0.00072 -0.00103
F6 0.07193 0.11297 0.08693
F7 0.00359 -0.01968 -0.00781
F8 -0.00056 0.00060 0.00210
F9 -0.00959 -0.00894 -0.00024
F10 -0.00122 -0.00009 0.00022
F11 0.00076 -0.00155 -0.00116
F12 0.00022 0.00046 -0.00088
F13 0.00009 -0.00007 -0.00344
F14 -0.00042 -0.00044 -0.00169
F15 0.00294 -0.00079 0.00183
F16 0.00192 0.00219 0.00205
F17 -0.00067 -0.00208 0.00331
F18 -0.00518 -0.00322 0.00228
K1 -0.00192 -0.01310 -0.00345
K2 -0.00031 0.00038 0.00063
Rb1 0.00252 -0.00274 -0.00054
Rb2 -0.00258 -0.00339 0.00486
Ag1 0.00025 -0.00058 0.00078
Ag2 0.00074 -0.00210 0.00372
Sn1 0.00179 0.00061 -0.00068
Sn2 -0.06057 -0.06824 -0.08191
Sn3 0.00069 -0.00036 0.00117
Sn4 -0.00085 0.00080 -0.00317
Sn5 -0.00241 0.00695 -0.00371
Sn6 0.00059 0.00135 0.00447

F6 moved by 0.00151 0.00439 0.01426; energy -75652.838343
F1 0.00140 0.00016 0.00086
F2 0.00110 0.00214 0.00496
F3 0.00187 0.00169 0.00202
F4 0.00199 -0.00008 0.00310
F5 -0.00145 -0.00030 0.00285
F6 -0.07804 -0.09533 -0.12645
F7 -0.00366 0.00901 -0.00181
F8 -0.00028 0.00017 -0.00101
F9 0.00335 0.00269 -0.01109
F10 0.00096 -0.00235 0.00049
F11 0.00045 -0.00262 0.00264
F12 -0.00079 -0.00041 0.00296
F13 0.00156 0.00337 0.00635
F14 -0.00134 -0.00138 0.00435
F15 -0.00225 -0.00014 -0.00264
F16 0.00497 -0.00466 -0.00354
F17 0.00004 0.00358 -0.00021
F18 0.00323 0.00191 -0.00352
K1 0.00049 0.00415 0.00377
K2 0.00014 -0.00041 -0.00149
Rb1 -0.00311 0.00174 0.00234
Rb2 0.00020 0.00038 0.00155
Ag1 -0.00034 0.00082 0.00047
Ag2 -0.00097 0.00345 -0.00451
Sn1 -0.00333 -0.00069 -0.00038
Sn2 0.07313 0.07513 0.13224
Sn3 -0.00131 0.00040 -0.00806
Sn4 0.00137 0.00149 -0.00222
Sn5 0.00046 -0.00167 0.00677
Sn6 0.00019 -0.00224 -0.01082

F6 moved by -0.00151 -0.00439 -0.01426; energy -75652.838318
F1 -0.00088 -0.00095 -0.00055
F2 -0.00117 0.00056 -0.00397
F3 -0.00171 -0.00130 -0.00360
F4 -0.00248 -0.00030 -0.00365
F5 0.00184 0.00077 -0.00259
F6 0.08359 0.10142 0.13248
F7 0.00172 -0.00846 0.00078
F8 0.00048 -0.00015 0.00134
F9 -0.00267 -0.00222 0.01013
F10 -0.00169 0.00071 -0.00041
F11 0.00129 -0.00050 -0.00276
F12 0.00068 0.00093 -0.00404
F13 -0.00096 -0.00216 -0.00582
F14 0.00064 0.00131 -0.00301
F15 0.00271 0.00007 0.00307
F16 -0.00119 0.00186 0.00396
F17 -0.00098 -0.00307 0.00172
F18 -0.00404 -0.00244 0.00352
K1 -0.00048 -0.00364 -0.00357
K2 -0.00044 0.00020 0.00089
Rb1 0.00294 -0.00176 -0.00288
Rb2 -0.00001 -0.00043 -0.00119
Ag1 0.00056 -0.00109 0.00099
Ag2 0.00023 -0.00351 0.00482
Sn1 0.00242 0.00096 0.00101
Sn2 -0.08014 -0.08133 -0.13774
Sn3 0.00145 0.00002 0.00572
Sn4 -0.00068 -0.00048 0.00181
Sn5 -0.00179 0.00286 -0.00562
Sn6 0.00078 0.00214 0.00914

F7 moved by 0.01500 0.00002 -0.00003; energy -75652.838940
F1 0.00210 -0.00189 0.00003
F2 -0.00025 0.00149 0.00080
F3 0.00024 0.00064 -0.00059
F4 -0.00028 0.00034 0.00088
F5 0.00049 0.00007 0.00088
F6 -0.00360 -0.00389 -0.00200
F7 -0.07774 0.04708 -0.00859
F8 0.00301 0.00293 -0.00480
F9 0.02026 -0.00821 -0.00297
F10 -0.00044 -0.00163 -0.00065
F11 0.00172 -0.00239 0.00038
F12 -0.00068 -0.00015 0.00002
F13 0.00086 0.00047 0.00082
F14 -0.00068 0.00028 0.00054
F15 0.01648 -0.01274 0.00280
F16 0.01250 -0.01509 -0.00058
F17 0.00191 0.00373 0.00515
F18 -0.00412 0.00098 0.00041
K1 -0.00257 -0.00175 0.00112
K2 0.00031 0.00056 -0.00207
Rb1 0.00199 0.00081 0.00033
Rb2 0.00054 0.00054 0.00118
Ag1 -0.00123 0.00021 0.00276
Ag2 -0.00150 0.00160 -0.00387
Sn1 -0.00327 -0.00025 0.00271
Sn2 0.02105 -0.01265 0.01857
Sn3 0.00000 -0.00027 -0.00127
Sn4 0.00087 0.00088 -0.00073
Sn5 0.01104 -0.00090 -0.00874
Sn6 0.00102 -0.00077 -0.00254

F7 moved by -0.01500 -0.00002 0.00003; energy -75652.838964
F1 -0.00157 0.00110 0.00028
F2 0.00017 0.00121 0.00017
F3 -0.00007 -0.00024 -0.00099
F4 -0.00023 -0.00071 -0.00142
F5 -0.00010 0.00041 -0.00058
F6 0.00226 0.00338 0.00076
F7 0.07674 -0.04768 0.00820
F8 -0.00275 -0.00285 0.00503
F9 -0.02049 0.00894 0.00213
F10 -0.00028 -0.00002 0.00072
F11 0.00003 -0.00074 -0.00048
F12 0.00058 0.00068 -0.00112
F13 -0.00026 0.00071 -0.00032
F14 -0.00002 -0.00034 0.00080
F15 -0.01542 0.01219 -0.00212
F16 -0.00883 0.01235 0.00085
F17 -0.00294 -0.00328 -0.00377
F18 0.00330 -0.00131 -0.00039
K1 0.00250 0.00199 -0.00094
K2 -0.00059 -0.00076 0.00144
Rb1 -0.00183 -0.00067 -0.00079
Rb2 -0.00026 -0.00048 -0.00114
Ag1 0.00144 -0.00050 -0.00131
Ag2 0.00079 -0.00161 0.00421
Sn1 0.00231 0.00052 -0.00203
Sn2 -0.02242 0.01501 -0.01711
Sn3 0.00017 0.00068 -0.00109
Sn4 -0.00017 0.00011 0.00040
Sn5 -0.01199 0.00123 0.00970
Sn6 -0.00005 0.00070 0.00089

F7 moved by 0.00546 0.01397 -0.00002; energy -75652.838950
F1 -0.00094 -0.00085 0.00026
F2 0.00000 0.00166 0.00075
F3 -0.00008 -0.00027 -0.00125
F4 0.00017 -0.00036 0.00093
F5 0.00007 0.00059 0.00092
F6 -0.00670 0.02038 0.00141
F7 0.01474 -0.08873 -0.00701
F8 0.00414 0.00211 -0.00490
F9 0.00063 -0.00410 -0.00035
F10 -0.00126 0.00143 0.00055
F11 0.00044 -0.00099 0.00006
F12 0.00012 0.00010 -0.00017
F13 0.00028 0.00089 0.00024
F14 0.00000 -0.00026 0.00006
F15 -0.00456 -0.00115 -0.00111
F16 -0.00712 0.01356 -0.00095
F17 0.00372 0.00281 0.00574
F18 -0.00098 0.01933 -0.00316
K1 -0.00268 -0.00164 0.00115
K2 0.00053 -0.00005 0.00122
Rb1 0.00140 0.00163 0.00022
Rb2 0.00084 0.00027 -0.00166
Ag1 0.00086 -0.00082 -0.00215
Ag2 -0.00004 -0.00145 0.00325
Sn1 -0.00106 0.00008 0.00222
Sn2 0.00229 0.01438 -0.00812
Sn3 -0.00022 0.00038 -0.00360
Sn4 -0.00099 -0.00056 -0.00273
Sn5 -0.00333 0.02135 0.01789
Sn6 -0.00023 0.00030 0.00030

F7 moved by -0.00546 -0.01397 0.00002; energy -75652.838948
F1 0.00149 0.00005 0.00004
F2 -0.00008 0.00104 0.00022
F3 0.00024 0.00067 -0.00033
F4 -0.00067 -0.00001 -0.00147
F5 0.00032 -0.00012 -0.00062
F6 0.00504 -0.02003 -0.00245
F7 -0.01750 0.09054 0.00670
F8 -0.00383 -0.00204 0.00509
F9 0.00018 0.00442 -0.00074
F10 0.00055 -0.00309 -0.00048
F11 0.00131 -0.00215 -0.00017
F12 -0.00023 0.00043 -0.00091
F13 0.00033 0.00029 0.00026
F14 -0.00071 0.00021 0.00129
F15 0.00499 0.00119 0.00157
F16 0.01085 -0.01640 0.00123
F17 -0.00480 -0.00235 -0.00440
F18 0.00018 -0.02064 0.00346
K1 0.00267 0.00180 -0.00097
K2 -0.00083 -0.00017 -0.00185
Rb1 -0.00129 -0.00145 -0.00068
Rb2 -0.00054 -0.00019 0.00170
Ag1 -0.00062 0.00055 0.00363
Ag2 -0.00069 0.00145 -0.00295
Sn1 0.00008 0.00018 -0.00153
Sn2 -0.00303 -0.01321 0.01023
Sn3 0.00039 0.00004 0.00126
Sn4 0.00170 0.00156 0.00242
Sn5 0.00330 -0.02219 -0.01757
Sn6 0.00121 -0.00039 -0.00197

F7 moved by 0.00151 0.00439 0.01426; energy -75652.839090
F1 -0.00013 -0.00058 -0.00001
F2 0.00012 0.00181 0.00240
F3 0.00109 0.00081 0.00090
F4 0.00172 0.00125 0.00392
F5 -0.00059 -0.00013 0.00258
F6 -0.00594 0.01494 -0.00362
F7 -0.00333 -0.03192 -0.05101
F8 -0.00013 -0.00072 -0.00101
F9 -0.00800 0.00371 -0.00405
F10 -0.00015 -0.00033 0.00062
F11 0.00061 -0.00158 0.00173
F12 -0.00069 -0.00060 0.00125
F13 0.00125 0.00111 0.00234
F14 -0.00198 -0.00138 0.00396
F15 0.00593 -0.00687 -0.00319
F16 0.00059 0.00437 -0.00702
F17 0.00201 0.00205 0.00210
F18 0.00092 -0.00353 -0.00404
K1 0.00129 0.00109 0.00068
K2 -0.00100 0.00196 -0.00313
Rb1 -0.00110 -0.00061 0.00141
Rb2 0.00175 -0.00170 -0.00400
Ag1 0.00008 0.00059 -0.00106
Ag2 -0.00043 0.00025 -0.00135
Sn1 -0.00231 -0.00105 0.00068
Sn2 0.02343 -0.02165 0.03364
Sn3 -0.00080 -0.00066 -0.00714
Sn4 0.00121 0.00140 -0.00075
Sn5 -0.01628 0.03762 0.03888
Sn6 0.00089 0.00036 -0.00572

F7 moved by -0.00151 -0.00439 -0.01426; energy -75652.839106
F1 0.00067 -0.00021 0.00032
F2 -0.00020 0.00089 -0.00143
F3 -0.00093 -0.00041 -0.00247
F4 -0.00220 -0.00160 -0.00441
F5 0.00098 0.00059 -0.00229
F6 0.00449 -0.01509 0.00231
F7 0.00052 0.03356 0.04968
F8 0.00036 0.00077 0.00132
F9 0.00864 -0.00337 0.00288
F10 -0.00056 -0.00134 -0.00055
F11 0.00114 -0.00156 -0.00183
F12 0.00059 0.00113 -0.00233
F13 -0.00064 0.00007 -0.00184
F14 0.00125 0.00130 -0.00259
F15 -0.00549 0.00682 0.00358
F16 0.00316 -0.00728 0.00733
F17 -0.00310 -0.00162 -0.00071
F18 -0.00174 0.00312 0.00403
K1 -0.00133 -0.00089 -0.00047
K2 0.00069 -0.00213 0.00249
Rb1 0.00102 0.00064 -0.00194
Rb2 -0.00142 0.00173 0.00401
Ag1 0.00016 -0.00088 0.00251
Ag2 -0.00029 -0.00025 0.00164
Sn1 0.00135 0.00131 -0.00003
Sn2 -0.02350 0.02235 -0.03069
Sn3 0.00094 0.00105 0.00478
Sn4 -0.00051 -0.00040 0.00042
Sn5 0.01583 -0.03788 -0.03774
Sn6 0.00010 -0.00044 0.00404

F8 moved by 0.01500 0.00002 -0.00003; energy -75652.838698
F1 0.00697 -0.00872 -0.00430
F2 -0.00013 0.00066 -0.00062
F3 -0.00540 -0.00183 0.00058
F4 -0.00057 -0.00037 -0.00114
F5 0.00063 0.00035 -0.00119
F6 0.00078 -0.00008 -0.00121
F7 0.00188 0.00343 -0.00205
F8 -0.11153 -0.01773 0.10493
F9 0.00162 0.00145 -0.00337
F10 -0.00157 -0.00527 0.00428
F11 0.00107 -0.00124 -0.00029
F12 0.00007 -0.00060 -0.00015
F13 0.00011 0.00040 -0.00056
F14 0.00025 0.00061 -0.00129
F15 0.00015 0.00016 0.00019
F16 0.00381 -0.00331 -0.00049
F17 0.00070 0.00062 0.00217
F18 -0.00060 -0.00042 -0.00043
K1 -0.00026 0.00034 0.00096
K2 -0.00003 -0.00012 0.00105
Rb1 0.00202 0.00009 0.00503
Rb2 0.00008 0.00006 0.00114
Ag1 0.00059 -0.00335 0.00035
Ag2 -0.00546 0.00120 -0.00185
Sn1 0.11569 0.02967 -0.10546
Sn2 -0.00927 0.00152 0.00500
Sn3 0.00013 0.00069 0.00037
Sn4 -0.00377 0.00431 -0.00249
Sn5 0.00078 -0.00264 -0.00021
Sn6 0.00125 0.00013 0.00105

F8 moved by -0.01500 -0.00002 0.00003; energy -75652.838715
F1 -0.00633 0.00771 0.00447
F2 0.00005 0.00204 0.00158
F3 0.00548 0.00217 -0.00215
F4 0.00007 0.00000 0.00060
F5 -0.00024 0.00013 0.00146
F6 -0.00222 -0.00033 -0.00002
F7 -0.00389 -0.00289 0.00102
F8 0.10772 0.01656 -0.09801
F9 -0.00103 -0.00108 0.00235
F10 0.00087 0.00350 -0.00410
F11 0.00068 -0.00188 0.00016
F12 -0.00015 0.00113 -0.00095
F13 0.00050 0.00078 0.00105
F14 -0.00096 -0.00067 0.00263
F15 0.00030 -0.00022 0.00024
F16 -0.00018 0.00059 0.00085
F17 -0.00164 -0.00010 -0.00069
F18 -0.00020 -0.00010 0.00045
K1 0.00022 -0.00013 -0.00078
K2 -0.00027 -0.00008 -0.00167
Rb1 -0.00221 -0.00012 -0.00558
Rb2 0.00022 0.00000 -0.00111
Ag1 -0.00037 0.00306 0.00112
Ag2 0.00481 -0.00124 0.00217
Sn1 -0.11261 -0.02778 0.09948
Sn2 0.00939 -0.00108 -0.00276
Sn3 0.00003 -0.00030 -0.00268
Sn4 0.00441 -0.00330 0.00216
Sn5 -0.00211 0.00383 0.00140
Sn6 -0.00030 -0.00020 -0.00268

F8 moved by 0.00546 0.01397 -0.00002; energy -75652.839102
F1 -0.00905 0.00691 0.00589
F2 0.00018 0.00054 -0.00027
F3 -0.00437 -0.00230 0.00143
F4 -0.00027 -0.00020 -0.00069
F5 0.00039 0.00032 -0.00070
F6 -0.00066 -0.00056 -0.00052
F7 0.00271 0.00247 -0.00239
F8 -0.05628 -0.03922 0.06875
F9 0.00047 0.00047 -0.00152
F10 -0.00080 0.00789 -0.00867
F11 0.00071 -0.00103 -0.00022
F12 -0.00085 0.00070 0.00007
F13 0.00003 0.00046 -0.00039
F14 0.00013 0.00038 -0.00081
F15 0.00042 0.00054 0.00003
F16 0.00224 -0.00093 -0.00042
F17 -0.00028 0.00152 0.00137
F18 0.00050 0.00042 -0.00108
K1 0.00013 -0.00026 0.00052
K2 -0.00011 -0.00009 0.00062
Rb1 0.00085 0.00111 0.00255
Rb2 0.00017 0.00004 0.00072
Ag1 -0.00041 -0.00360 0.00016
Ag2 -0.00414 0.00045 -0.00125
Sn1 0.06879 0.03200 -0.06527
Sn2 -0.00440 0.00325 0.00234
Sn3 -0.00020 0.00025 -0.00066
Sn4 0.00484 -0.00593 -0.00195
Sn5 -0.00192 -0.00595 0.00147
Sn6 0.00121 0.00036 0.00087

F8 moved by -0.00546 -0.01397 0.00002; energy -75652.839100
F1 0.00964 -0.00768 -0.00558
F2 -0.00027 0.00217 0.00123
F3 0.00449 0.00271 -0.00300
F4 -0.00023 -0.00017 0.00014
F5 0.00000 0.00015 0.00097
F6 -0.00076 0.00014 -0.00075
F7 -0.00477 -0.00188 0.00138
F8 0.05539 0.03977 -0.06635
F9 0.00016 -0.00007 0.00043
F10 -0.00001 -0.00935 0.00844
F11 0.00105 -0.00211 0.00010
F12 0.00075 -0.00017 -0.00117
F13 0.00058 0.00072 0.00089
F14 -0.00084 -0.00045 0.00216
F15 0.00005 -0.00061 0.00043
F16 0.00148 -0.00190 0.00077
F17 -0.00068 -0.00098 0.00011
F18 -0.00132 -0.00093 0.00113
K1 -0.00016 0.00047 -0.00034
K2 -0.00019 -0.00011 -0.00126
Rb1 -0.00102 -0.00116 -0.00318
Rb2 0.00013 0.00002 -0.00069
Ag1 0.00063 0.00339 0.00132
Ag2 0.00347 -0.00049 0.00158
Sn1 -0.06857 -0.03243 0.06412
Sn2 0.00443 -0.00284 0.00007
Sn3 0.00036 0.00014 -0.00165
Sn4 -0.00412 0.00692 0.00159
Sn5 0.00059 0.00717 -0.00038
Sn6 -0.00025 -0.00044 -0.00252

F8 moved by 0.00151 0.00439 0.01426; energy -75652.838796
F1 -0.00742 0.00681 0.00083
F2 0.00000 0.00210 0.00195
F3 -0.00379 -0.00047 0.00565
F4 -0.00008 -0.00009 0.00287
F5 0.00009 0.00053 0.00355
F6 -0.00432 -0.00091 -0.00120
F7 -0.00454 -0.00234 -0.00079
F8 0.07787 0.01824 -0.11680
F9 0.00209 0.00016 -0.00112
F10 -0.00048 -0.00870 0.00148
F11 0.00086 -0.00209 0.00098
F12 0.00029 0.00063 -0.00039
F13 0.00089 0.00095 0.00202
F14 -0.00086 -0.00061 0.00275
F15 -0.00065 -0.00170 -0.00046
F16 0.00323 0.00023 -0.00110
F17 -0.00162 0.00028 -0.00157
F18 0.00089 0.00185 -0.00070
K1 0.00013 -0.00025 -0.00087
K2 -0.00003 0.00007 -0.00263
Rb1 0.00136 0.00046 0.00676
Rb2 0.00021 0.00004 -0.00170
Ag1 -0.00029 0.00107 0.00125
Ag2 0.00307 -0.00114 0.00132
Sn1 -0.07148 -0.01552 0.09597
Sn2 0.00554 0.00095 0.00499
Sn3 0.00004 -0.00117 -0.00590
Sn4 0.00125 -0.00003 0.00300
Sn5 -0.00140 0.00058 0.00441
Sn6 -0.00083 0.00008 -0.00454

F8 moved by -0.00151 -0.00439 -0.01426; energy -75652.838783
F1 0.00809 -0.00771 -0.00048
F2 -0.00010 0.00061 -0.00096
F3 0.00407 0.00087 -0.00753
F4 -0.00042 -0.00028 -0.00337
F5 0.00030 -0.00006 -0.00322
F6 0.00281 0.00048 -0.00005
F7 0.00253 0.00293 -0.00033
F8 -0.08252 -0.01980 0.11979
F9 -0.00142 0.00024 -0.00001
F10 -0.00027 0.00714 -0.00136
F11 0.00090 -0.00105 -0.00109
F12 -0.00039 -0.00010 -0.00070
F13 -0.00028 0.00023 -0.00151
F14 0.00014 0.00053 -0.00138
F15 0.00109 0.00160 0.00088
F16 0.00049 -0.00302 0.00141
F17 0.00066 0.00026 0.00303
F18 -0.00167 -0.00232 0.00069
K1 -0.00016 0.00045 0.00106
K2 -0.00027 -0.00027 0.00200
Rb1 -0.00133 -0.00050 -0.00655
Rb2 0.00009 0.00003 0.00172
Ag1 0.00050 -0.00131 0.00023
Ag2 -0.00374 0.00111 -0.00098
Sn1 0.07497 0.01738 -0.09870
Sn2 -0.00550 -0.00047 -0.00246
Sn3 0.00013 0.00159 0.00351
Sn4 -0.00056 0.00106 -0.00334
Sn5 0.00007 0.00055 -0.00315
Sn6 0.00180 -0.00017 0.00284

F9 moved by 0.01500 0.00002 -0.00003; energy -75652.838739
F1 -0.00016 0.00042 0.00129
F2 0.00023 0.00110 -0.00044
F3 -0.00029 -0.00030 -0.00152
F4 0.00020 -0.00034 -0.00204
F5 0.00071 0.00001 -0.00268
F6 0.00779 0.00708 -0.00059
F7 0.01977 -0.00759 -0.00923
F8 0.00144 -0.00034 0.00195
F9 -0.10601 -0.03678 0.07537
F10 -0.00046 -0.00057 0.00011
F11 0.00057 -0.00093 -0.00206
F12 0.00045 0.00085 -0.00105
F13 -0.00017 0.00085 -0.00118
F14 -0.00045 0.00007 -0.00045
F15 0.00484 0.00210 0.00209
F16 -0.00106 -0.00737 0.00434
F17 -0.00070 0.00076 0.00214
F18 -0.00078 -0.00211 0.00108
K1 0.00103 -0.00156 -0.00001
K2 -0.00067 0.00015 0.00042
Rb1 0.00784 -0.00310 -0.00197
Rb2 0.00341 0.00157 0.00386
Ag1 0.00045 -0.00067 0.00085
Ag2 0.00067 -0.00193 0.00331
Sn1 0.00045 0.00162 -0.00167
Sn2 0.06790 0.04100 -0.07250
Sn3 -0.00092 0.00052 0.00248
Sn4 -0.00048 -0.00116 -0.00195
Sn5 -0.00608 0.00675 -0.00246
Sn6 0.00048 -0.00013 0.00249

F9 moved by -0.01500 -0.00002 0.00003; energy -75652.838738
F1 0.00071 -0.00123 -0.00099
F2 -0.00032 0.00161 0.00141
F3 0.00045 0.00070 -0.00005
F4 -0.00071 -0.00002 0.00153
F5 -0.00032 0.00046 0.00298
F6 -0.00912 -0.00730 -0.00075
F7 -0.02096 0.00789 0.00781
F8 -0.00124 0.00037 -0.00168
F9 0.10488 0.03447 -0.07251
F10 -0.00027 -0.00109 -0.00004
F11 0.00119 -0.00221 0.00196
F12 -0.00056 -0.00034 -0.00003
F13 0.00078 0.00032 0.00168
F14 -0.00027 -0.00013 0.00179
F15 -0.00443 -0.00225 -0.00167
F16 0.00483 0.00443 -0.00395
F17 -0.00026 -0.00021 -0.00065
F18 -0.00003 0.00162 -0.00107
K1 -0.00106 0.00188 0.00017
K2 0.00037 -0.00035 -0.00106
Rb1 -0.00891 0.00341 0.00150
Rb2 -0.00310 -0.00147 -0.00372
Ag1 -0.00024 0.00040 0.00063
Ag2 -0.00140 0.00193 -0.00299
Sn1 -0.00142 -0.00136 0.00235
Sn2 -0.06610 -0.03818 0.07105
Sn3 0.00108 -0.00012 -0.00485
Sn4 0.00118 0.00215 0.00161
Sn5 0.00476 -0.00544 0.00370
Sn6 0.00049 0.00005 -0.00414

F9 moved by 0.00546 0.01397 -0.00002; energy -75652.838640
F1 0.00023 -0.00011 0.00126
F2 -0.00011 0.00162 -0.00042
F3 -0.00036 -0.00022 -0.00164
F4 -0.00013 -0.00072 -0.00136
F5 0.00020 0.00012 -0.00077
F6 0.00945 0.00883 -0.00093
F7 -0.00161 -0.00361 0.00104
F8 0.00177 -0.00031 0.00071
F9 -0.07262 -0.09953 0.08311
F10 -0.00067 -0.00023 0.00020
F11 0.00095 -0.00148 -0.00202
F12 0.00039 0.00079 -0.00079
F13 0.00027 0.00108 -0.00207
F14 -0.00028 0.00062 -0.00278
F15 0.00511 0.00260 0.00232
F16 -0.00381 0.01715 -0.00730
F17 -0.00072 0.00249 0.00578
F18 -0.00273 0.00023 0.00157
K1 0.00186 0.01589 -0.00339
K2 -0.00011 -0.00061 0.00052
Rb1 -0.00231 0.00225 -0.00076
Rb2 0.00279 0.00295 0.00403
Ag1 0.00026 -0.00040 0.00079
Ag2 0.00074 -0.00202 0.00324
Sn1 0.00022 0.00142 0.00003
Sn2 0.06214 0.05734 -0.07745
Sn3 -0.00023 0.00084 0.00097
Sn4 -0.00144 -0.00167 -0.00379
Sn5 0.00076 -0.00464 -0.00414
Sn6 0.00001 -0.00067 0.00404

F9 moved by -0.00546 -0.01397 0.00002; energy -75652.838638
F1 0.00032 -0.00070 -0.00096
F2 0.00003 0.00107 0.00139
F3 0.00052 0.00062 0.00007
F4 -0.00037 0.00036 0.00082
F5 0.00019 0.00034 0.00103
F6 -0.01058 -0.00910 -0.00044
F7 -0.00050 0.00430 -0.00208
F8 -0.00156 0.00033 -0.00040
F9 0.07018 0.09958 -0.07998
F10 -0.00005 -0.00143 -0.00012
F11 0.00080 -0.00164 0.00191
F12 -0.00050 -0.00027 -0.00030
F13 0.00033 0.00009 0.00261
F14 -0.00042 -0.00068 0.00416
F15 -0.00475 -0.00269 -0.00191
F16 0.00730 -0.01941 0.00736
F17 -0.00024 -0.00199 -0.00436
F18 0.00196 -0.00073 -0.00156
K1 -0.00199 -0.01724 0.00392
K2 -0.00018 0.00041 -0.00115
Rb1 0.00222 -0.00233 0.00018
Rb2 -0.00244 -0.00288 -0.00386
Ag1 -0.00005 0.00014 0.00068
Ag2 -0.00145 0.00202 -0.00294
Sn1 -0.00118 -0.00115 0.00062
Sn2 -0.05908 -0.05556 0.07550
Sn3 0.00039 -0.00044 -0.00329
Sn4 0.00216 0.00268 0.00350
Sn5 -0.00201 0.00573 0.00536
Sn6 0.00097 0.00058 -0.00575

F9 moved by 0.00151 0.00439 0.01426; energy -75652.839024
F1 0.00097 -0.00144 0.00074
F2 0.00048 0.00197 0.00253
F3 0.00084 0.00092 0.00103
F4 0.00123 0.00027 0.00180
F5 -0.00242 0.00042 0.00370
F6 0.00245 0.00207 -0.01119
F7 -0.00391 0.00035 -0.00347
F8 -0.00211 -0.00002 0.00002
F9 0.04805 0.02404 -0.08306
F10 -0.00066 -0.00108 0.00060
F11 0.00032 -0.00265 0.00334
F12 -0.00138 -0.00106 0.00341
F13 0.00141 0.00186 0.00255
F14 -0.00133 -0.00264 0.00454
F15 -0.00064 -0.00040 -0.00196
F16 0.00228 -0.00094 -0.00484
F17 -0.00116 0.00184 0.00203
F18 0.00035 0.00043 -0.00187
K1 0.00041 0.00569 0.00125
K2 -0.00020 -0.00016 -0.00091
Rb1 0.00152 -0.00013 0.00215
Rb2 0.00130 0.00105 0.00300
Ag1 -0.00061 0.00043 0.00042
Ag2 -0.00188 0.00175 -0.00391
Sn1 -0.00188 0.00032 -0.00166
Sn2 -0.04762 -0.03379 0.09297
Sn3 0.00134 -0.00024 -0.00716
Sn4 0.00189 0.00121 -0.00229
Sn5 -0.00011 -0.00069 0.00422
Sn6 0.00111 0.00060 -0.00799

F9 moved by -0.00151 -0.00439 -0.01426; energy -75652.839037
F1 -0.00043 0.00065 -0.00043
F2 -0.00055 0.00073 -0.00156
F3 -0.00067 -0.00052 -0.00259
F4 -0.00171 -0.00064 -0.00234
F5 0.00278 0.00006 -0.00340
F6 -0.00388 -0.00250 0.00997
F7 0.00186 0.00033 0.00244
F8 0.00232 0.00004 0.00030
F9 -0.05011 -0.02581 0.08291
F10 -0.00005 -0.00058 -0.00052
F11 0.00142 -0.00049 -0.00342
F12 0.00128 0.00158 -0.00446
F13 -0.00080 -0.00067 -0.00206
F14 0.00062 0.00254 -0.00318
F15 0.00110 0.00033 0.00240
F16 0.00144 -0.00202 0.00523
F17 0.00024 -0.00136 -0.00059
F18 -0.00116 -0.00093 0.00189
K1 -0.00042 -0.00536 -0.00100
K2 -0.00010 -0.00004 0.00030
Rb1 -0.00159 0.00007 -0.00271
Rb2 -0.00075 -0.00081 -0.00243
Ag1 0.00083 -0.00070 0.00105
Ag2 0.00118 -0.00174 0.00421
Sn1 0.00092 -0.00006 0.00230
Sn2 0.04995 0.03629 -0.09224
Sn3 -0.00116 0.00064 0.00480
Sn4 -0.00119 -0.00021 0.00192
Sn5 -0.00121 0.00185 -0.00307
Sn6 -0.00013 -0.00067 0.00631

F10 moved by 0.01500 0.00002 -0.00003; energy -75652.839066
F1 0.00557 -0.02765 0.00156
F2 -0.00084 0.00081 0.00040
F3 -0.00022 -0.00098 -0.00104
F4 -0.00052 -0.00001 0.00007
F5 0.00075 0.00042 -0.00110
F6 -0.00040 0.00060 0.00049
F7 -0.00106 -0.00061 -0.00004
F8 -0.00118 0.00021 0.00007
F9 0.00022 -0.00010 -0.00076
F10 -0.06138 0.03278 0.00324
F11 0.00205 -0.00252 0.00019
F12 0.00354 -0.00673 0.00252
F13 0.00064 0.00045 0.00092
F14 -0.00011 0.00051 -0.00030
F15 0.00078 -0.00001 0.00083
F16 0.00237 -0.00125 0.00056
F17 -0.00023 -0.00153 -0.00211
F18 -0.00074 -0.00020 -0.00040
K1 -0.00008 0.00007 0.00085
K2 -0.00019 -0.00016 0.00017
Rb1 -0.00011 -0.00007 -0.00052
Rb2 0.00001 0.00002 -0.00099
Ag1 -0.00210 0.00234 0.00103
Ag2 -0.00381 -0.00452 -0.00141
Sn1 0.02292 0.00013 -0.00146
Sn2 0.00147 0.00080 0.00126
Sn3 0.00284 0.00179 -0.00131
Sn4 0.02604 0.00332 -0.00336
Sn5 0.00189 0.00157 0.00191
Sn6 0.00188 0.00052 -0.00131

F10 moved by -0.01500 -0.00002 0.00003; energy -75652.839069
F1 -0.00503 0.02696 -0.00123
F2 0.00074 0.00190 0.00053
F3 0.00026 0.00152 -0.00051
F4 -0.00001 -0.00038 -0.00063
F5 -0.00034 0.00006 0.00135
F6 -0.00102 -0.00102 -0.00174
F7 -0.00090 0.00127 -0.00105
F8 0.00129 0.00003 0.00011
F9 0.00041 0.00050 -0.00032
F10 0.06221 -0.03543 -0.00424
F11 -0.00030 -0.00062 -0.00032
F12 -0.00352 0.00732 -0.00370
F13 -0.00004 0.00072 -0.00043
F14 -0.00057 -0.00056 0.00163
F15 -0.00032 -0.00006 -0.00038
F16 0.00131 -0.00156 -0.00022
F17 -0.00060 0.00201 0.00359
F18 -0.00008 -0.00032 0.00045
K1 0.00004 0.00014 -0.00066
K2 -0.00010 -0.00004 -0.00082
Rb1 -0.00003 0.00003 -0.00004
Rb2 0.00028 0.00005 0.00101
Ag1 0.00273 -0.00250 0.00050
Ag2 0.00302 0.00443 0.00176
Sn1 -0.02214 -0.00180 0.00243
Sn2 -0.00152 -0.00035 0.00115
Sn3 -0.00260 -0.00133 -0.00102
Sn4 -0.02900 0.00004 0.00387
Sn5 -0.00316 -0.00038 -0.00074
Sn6 -0.00097 -0.00063 -0.00033

F10 moved by 0.00546 0.01397 -0.00002; energy -75652.839180
F1 0.00083 0.00509 0.00001
F2 -0.00120 0.00368 0.00048
F3 -0.00494 0.01131 0.00464
F4 -0.00059 -0.00069 -0.00084
F5 0.00094 0.00122 -0.00175
F6 -0.00078 -0.00059 -0.00151
F7 -0.00178 0.00254 -0.00059
F8 -0.00441 0.01014 -0.01014
F9 0.00053 0.00060 -0.00106
F10 0.00853 -0.05253 0.00721
F11 0.00206 -0.00442 -0.00020
F12 -0.00967 0.01104 -0.00579
F13 0.00082 0.00108 0.00137
F14 -0.00038 -0.00040 0.00159
F15 0.00096 0.00047 0.00175
F16 0.00249 -0.00348 -0.00009
F17 -0.00527 0.00447 0.00670
F18 -0.00080 -0.00070 0.00087
K1 0.00005 0.00024 -0.00049
K2 0.00007 -0.00006 -0.00131
Rb1 0.00016 -0.00003 0.00078
Rb2 0.00021 0.00019 0.00087
Ag1 -0.00041 0.00106 0.00104
Ag2 0.00368 0.00152 0.00028
Sn1 0.00048 0.00457 -0.00006
Sn2 -0.00137 -0.00102 0.00306
Sn3 0.00107 -0.00007 0.00027
Sn4 0.01024 0.00466 -0.00247
Sn5 -0.00019 0.00120 -0.00086
Sn6 -0.00130 -0.00110 -0.00376

F10 moved by -0.00546 -0.01397 0.00002; energy -75652.839205
F1 -0.00026 -0.00592 0.00029
F2 0.00111 -0.00098 0.00048
F3 0.00524 -0.01125 -0.00645
F4 0.00008 0.00032 0.00030
F5 -0.00054 -0.00074 0.00199
F6 -0.00065 0.00016 0.00023
F7 -0.00021 -0.00189 -0.00052
F8 0.00472 -0.01036 0.01081
F9 0.00011 -0.00020 -0.00005
F10 -0.01010 0.05156 -0.00728
F11 -0.00029 0.00127 0.00009
F12 0.00934 -0.01025 0.00449
F13 -0.00022 0.00009 -0.00089
F14 -0.00032 0.00034 -0.00024
F15 -0.00050 -0.00054 -0.00130
F16 0.00121 0.00067 0.00041
F17 0.00425 -0.00388 -0.00505
F18 -0.00001 0.00019 -0.00085
K1 -0.00008 -0.00003 0.00069
K2 -0.00037 -0.00015 0.00070
Rb1 -0.00031 -0.00001 -0.00136
Rb2 0.00008 -0.00012 -0.00083
Ag1 0.00067 -0.00128 0.00045
Ag2 -0.00436 -0.00159 0.00004
Sn1 -0.00086 -0.00492 0.00083
Sn2 0.00135 0.00144 -0.00060
Sn3 -0.00085 0.00053 -0.00262
Sn4 -0.00939 -0.00345 0.00208
Sn5 -0.00110 -0.00001 0.00206
Sn6 0.00227 0.00099 0.00209

F10 moved by 0.00151 0.00439 0.01426; energy -75652.839310
F1 0.00026 0.00319 0.00009
F2 -0.00029 0.00190 0.00026
F3 -0.00542 0.01073 0.00050
F4 -0.00129 -0.00111 -0.00004
F5 0.00032 0.00045 0.00065
F6 -0.00096 -0.00045 -0.00042
F7 -0.00189 0.00182 -0.00016
F8 0.00269 -0.00712 0.00102
F9 0.00046 0.00047 -0.00020
F10 0.00706 -0.01174 -0.02784
F11 0.00097 -0.00209 -0.00028
F12 0.00256 -0.00309 -0.00329
F13 0.00049 0.00074 0.00121
F14 0.00059 0.00056 0.00120
F15 0.00092 0.00029 0.00210
F16 0.00218 -0.00283 0.00027
F17 -0.00758 0.00724 0.00584
F18 -0.00058 -0.00047 0.00122
K1 0.00012 0.00015 -0.00121
K2 0.00032 -0.00055 -0.00218
Rb1 -0.00019 0.00004 -0.00122
Rb2 -0.00029 0.00062 -0.00126
Ag1 0.00196 0.00077 0.00031
Ag2 0.00040 0.00142 0.00000
Sn1 0.00586 -0.00660 0.01361
Sn2 0.00013 -0.00060 0.00109
Sn3 0.00144 0.00030 -0.00123
Sn4 -0.00731 0.00568 0.01352
Sn5 -0.00117 0.00134 -0.00151
Sn6 -0.00176 -0.00107 -0.00204

F10 moved by -0.00151 -0.00439 -0.01426; energy -75652.839316
F1 0.00030 -0.00398 0.00021
F2 0.00021 0.00079 0.00071
F3 0.00564 -0.01068 -0.00215
F4 0.00081 0.00077 -0.00050
F5 0.00006 0.00001 -0.00038
F6 -0.00048 0.00002 -0.00086
F7 -0.00009 -0.00116 -0.00096
F8 -0.00250 0.00705 -0.00074
F9 0.00019 -0.00006 -0.00091
F10 -0.00748 0.00993 0.02809
F11 0.00078 -0.00103 0.00018
F12 -0.00262 0.00360 0.00224
F13 0.00011 0.00043 -0.00073
F14 -0.00133 -0.00065 0.00015
F15 -0.00046 -0.00036 -0.00165
F16 0.00151 0.00001 0.00005
F17 0.00647 -0.00638 -0.00410
F18 -0.00022 -0.00003 -0.00121
K1 -0.00015 0.00006 0.00140
K2 -0.00062 0.00036 0.00158
Rb1 0.00004 -0.00007 0.00065
Rb2 0.00060 -0.00057 0.00131
Ag1 -0.00178 -0.00103 0.00112
Ag2 -0.00105 -0.00147 0.00032
Sn1 -0.00714 0.00710 -0.01316
Sn2 -0.00016 0.00102 0.00137
Sn3 -0.00131 0.00008 -0.00110
Sn4 0.00806 -0.00464 -0.01402
Sn5 -0.00016 -0.00016 0.00269
Sn6 0.00278 0.00102 0.00038

F11 moved by 0.01500 0.00002 -0.00003; energy -75652.839112
F1 -0.00153 0.00064 -0.00051
F2 0.01040 -0.01223 0.00178
F3 0.00013 -0.00291 -0.00140
F4 0.01597 -0.00665 0.00378
F5 -0.00353 -0.00378 0.00245
F6 -0.00028 -0.00026 -0.00112
F7 -0.00014 -0.00048 -0.00068
F8 0.00030 -0.00025 0.00019
F9 0.00001 0.00040 -0.00116
F10 0.00081 -0.00003 -0.00024
F11 -0.05656 0.03565 0.00964
F12 0.00047 -0.00116 0.00129
F13 -0.00325 0.00244 -0.00064
F14 0.01530 -0.01302 -0.00379
F15 -0.00027 0.00007 -0.00005
F16 0.00066 0.00020 -0.00002
F17 0.00045 0.00046 0.00112
F18 0.00038 -0.00035 -0.00077
K1 0.00052 0.00065 0.00151
K2 -0.00260 -0.00169 -0.00133
Rb1 0.00011 0.00040 -0.00152
Rb2 0.00043 -0.00058 0.00001
Ag1 0.00212 -0.00404 0.00206
Ag2 0.00015 -0.00255 -0.00069
Sn1 0.00032 0.00020 0.00172
Sn2 -0.00046 0.00034 0.00136
Sn3 0.01843 -0.00515 -0.01747
Sn4 -0.00015 -0.00078 -0.00283
Sn5 -0.00148 0.00098 0.00215
Sn6 0.00331 0.01346 0.00518

F11 moved by -0.01500 -0.00002 0.00003; energy -75652.839081
F1 0.00208 -0.00144 0.00083
F2 -0.01050 0.01497 -0.00077
F3 0.00001 0.00332 -0.00018
F4 -0.01708 0.00651 -0.00457
F5 0.00402 0.00412 -0.00218
F6 -0.00116 -0.00017 -0.00016
F7 -0.00183 0.00112 -0.00043
F8 -0.00009 0.00027 0.00012
F9 0.00062 -0.00001 0.00006
F10 -0.00153 -0.00162 0.00031
F11 0.05924 -0.04029 -0.00981
F12 -0.00057 0.00170 -0.00236
F13 0.00385 -0.00112 0.00113
F14 -0.01549 0.01251 0.00484
F15 0.00073 -0.00014 0.00049
F16 0.00304 -0.00300 0.00035
F17 -0.00140 0.00008 0.00037
F18 -0.00118 -0.00016 0.00079
K1 -0.00054 -0.00045 -0.00133
K2 0.00228 0.00153 0.00072
Rb1 -0.00028 -0.00043 0.00094
Rb2 0.00009 0.00074 -0.00007
Ag1 -0.00188 0.00378 -0.00057
Ag2 -0.00088 0.00253 0.00101
Sn1 -0.00128 0.00007 -0.00106
Sn2 0.00044 0.00011 0.00107
Sn3 -0.01972 0.00749 0.01573
Sn4 0.00084 0.00177 0.00245
Sn5 0.00015 0.00018 -0.00098
Sn6 -0.00197 -0.01399 -0.00675

F11 moved by 0.00546 0.01397 -0.00002; energy -75652.839134
F1 0.00097 -0.00006 0.00033
F2 -0.00913 0.01609 0.00199
F3 -0.00112 0.00203 -0.00102
F4 0.00089 -0.00501 -0.00125
F5 -0.00599 0.01982 -0.00556
F6 -0.00103 -0.00007 -0.00185
F7 -0.00145 0.00091 -0.00080
F8 0.00047 0.00034 -0.00050
F9 0.00080 0.00012 -0.00184
F10 -0.00082 -0.00303 0.00028
F11 0.01524 -0.06147 0.00332
F12 0.00033 0.00222 0.00068
F13 -0.00012 0.01732 0.00377
F14 -0.00565 -0.00118 0.00283
F15 0.00084 -0.00001 0.00129
F16 0.00283 -0.00259 -0.00017
F17 -0.00039 0.00069 0.00120
F18 -0.00072 0.00005 0.00038
K1 0.00061 0.00009 -0.00150
K2 -0.00266 -0.00213 -0.00156
Rb1 0.00053 0.00038 0.00101
Rb2 -0.00003 0.00080 -0.00008
Ag1 -0.00272 0.00174 -0.00087
Ag2 -0.00259 0.00221 0.00058
Sn1 -0.00184 0.00006 0.00104
Sn2 -0.00012 -0.00021 0.00298
Sn3 0.00426 0.00908 0.00972
Sn4 0.00007 0.00134 -0.00214
Sn5 -0.00053 0.00011 -0.00085
Sn6 0.00911 0.00034 -0.01141

F11 moved by -0.00546 -0.01397 0.00002; energy -75652.839167
F1 -0.00044 -0.00074 -0.00003
F2 0.00912 -0.01348 -0.00099
F3 0.00128 -0.00168 -0.00056
F4 -0.00124 0.00459 0.00070
F5 0.00617 -0.01874 0.00549
F6 -0.00041 -0.00036 0.00058
F7 -0.00052 -0.00027 -0.00031
F8 -0.00026 -0.00031 0.00081
F9 -0.00017 0.00027 0.00075
F10 0.00009 0.00138 -0.00021
F11 -0.01346 0.05861 -0.00336
F12 -0.00042 -0.00170 -0.00175
F13 0.00073 -0.01679 -0.00351
F14 0.00489 0.00125 -0.00149
F15 -0.00038 -0.00006 -0.00086
F16 0.00086 -0.00020 0.00050
F17 -0.00056 -0.00015 0.00029
F18 -0.00008 -0.00055 -0.00037
K1 -0.00065 0.00010 0.00169
K2 0.00239 0.00189 0.00096
Rb1 -0.00068 -0.00040 -0.00160
Rb2 0.00051 -0.00057 0.00002
Ag1 0.00295 -0.00206 0.00235
Ag2 0.00191 -0.00223 -0.00024
Sn1 0.00089 0.00021 -0.00037
Sn2 0.00010 0.00066 -0.00056
Sn3 -0.00487 -0.00784 -0.01188
Sn4 0.00063 -0.00034 0.00175
Sn5 -0.00079 0.00105 0.00203
Sn6 -0.00758 -0.00154 0.01016

F11 moved by 0.00151 0.00439 0.01426; energy -75652.839227
F1 0.00037 0.00012 0.00048
F2 -0.00412 0.00599 -0.00600
F3 0.00060 0.00154 -0.00198
F4 0.00753 -0.00628 -0.00340
F5 0.00223 -0.00449 -0.00343
F6 -0.00005 0.00066 0.00136
F7 -0.00073 0.00048 0.00111
F8 0.00001 0.00004 0.00102
F9 -0.00142 -0.00108 0.00301
F10 -0.00027 -0.00179 -0.00007
F11 0.01563 -0.02126 -0.03722
F12 -0.00053 0.00043 -0.00128
F13 -0.00167 0.01375 -0.00168
F14 -0.00933 0.00669 -0.00132
F15 0.00207 0.00083 0.00347
F16 0.00201 -0.00213 0.00150
F17 0.00025 0.00090 0.00226
F18 -0.00133 -0.00070 0.00222
K1 0.00118 -0.00167 -0.00342
K2 -0.00274 -0.00193 -0.00048
Rb1 -0.00109 0.00132 -0.00290
Rb2 0.00184 0.00145 0.00128
Ag1 -0.00253 0.00220 0.00165
Ag2 -0.00124 -0.00023 0.00299
Sn1 -0.00012 0.00047 0.00023
Sn2 0.00063 0.00015 -0.00270
Sn3 -0.01814 0.02427 0.02878
Sn4 -0.00086 -0.00043 -0.00058
Sn5 -0.00125 0.00024 -0.00388
Sn6 0.01305 -0.01953 0.01898

F11 moved by -0.00151 -0.00439 -0.01426; energy -75652.839238
F1 0.00015 -0.00091 -0.00018
F2 0.00400 -0.00320 0.00700
F3 -0.00047 -0.00116 0.00039
F4 -0.00806 0.00592 0.00288
F5 -0.00181 0.00488 0.00375
F6 -0.00138 -0.00109 -0.00262
F7 -0.00124 0.00016 -0.00223
F8 0.00021 -0.00001 -0.00072
F9 0.00207 0.00150 -0.00413
F10 -0.00044 0.00012 0.00013
F11 -0.01333 0.01798 0.03737
F12 0.00044 0.00012 0.00017
F13 0.00224 -0.01285 0.00218
F14 0.00875 -0.00677 0.00271
F15 -0.00164 -0.00091 -0.00305
F16 0.00169 -0.00067 -0.00117
F17 -0.00118 -0.00035 -0.00076
F18 0.00053 0.00019 -0.00219
K1 -0.00123 0.00191 0.00364
K2 0.00246 0.00175 -0.00016
Rb1 0.00096 -0.00138 0.00234
Rb2 -0.00156 -0.00140 -0.00126
Ag1 0.00270 -0.00245 -0.00010
Ag2 0.00051 0.00020 -0.00259
Sn1 -0.00084 -0.00020 0.00046
Sn2 -0.00067 0.00028 0.00513
Sn3 0.01777 -0.02342 -0.03133
Sn4 0.00156 0.00141 0.00031
Sn5 -0.00006 0.00093 0.00506
Sn6 -0.01211 0.01941 -0.02103

F12 moved by 0.01500 0.00002 -0.00003; energy -75652.839115
F1 0.00776 -0.00377 -0.00823
F2 0.00354 0.00412 -0.00149
F3 0.00131 -0.00010 -0.00018
F4 0.00047 -0.00020 -0.00047
F5 0.00124 0.00081 -0.00091
F6 -0.00096 -0.00042 -0.00133
F7 -0.00162 0.00075 -0.00130
F8 0.00022 -0.00088 0.00078
F9 0.00083 0.00048 -0.00210
F10 0.00316 -0.01240 0.00594
F11 0.00140 -0.00138 -0.00069
F12 -0.05518 -0.03458 0.06494
F13 -0.00001 0.00075 0.00036
F14 -0.00006 0.00007 -0.00035
F15 0.00021 -0.00005 -0.00014
F16 0.00223 -0.00172 0.00004
F17 -0.00434 -0.00292 0.00282
F18 -0.00017 -0.00006 -0.00072
K1 0.00013 0.00006 0.00099
K2 -0.00047 0.00018 0.00001
Rb1 -0.00018 0.00006 0.00043
Rb2 0.00163 0.00042 0.00270
Ag1 -0.00307 0.00061 0.00015
Ag2 -0.00127 -0.00362 -0.00125
Sn1 -0.00481 0.00658 -0.00138
Sn2 0.00061 0.00076 0.00293
Sn3 -0.00689 0.00144 -0.00022
Sn4 0.05324 0.05011 -0.06274
Sn5 -0.00071 0.00034 0.00102
Sn6 0.00178 -0.00544 0.00040

F12 moved by -0.01500 -0.00002 0.00003; energy -75652.839118
F1 -0.00736 0.00312 0.00883
F2 -0.00354 -0.00134 0.00235
F3 -0.00115 0.00051 -0.00139
F4 -0.00098 -0.00018 -0.00009
F5 -0.00083 -0.00033 0.00115
F6 -0.00048 -0.00001 0.00006
F7 -0.00036 -0.00011 0.00019
F8 0.00000 0.00092 -0.00046
F9 -0.00018 -0.00008 0.00099
F10 -0.00392 0.01071 -0.00587
F11 0.00037 -0.00179 0.00056
F12 0.05489 0.03619 -0.06795
F13 0.00061 0.00042 0.00013
F14 -0.00065 -0.00013 0.00169
F15 0.00024 -0.00002 0.00057
F16 0.00146 -0.00109 0.00030
F17 0.00339 0.00350 -0.00134
F18 -0.00063 -0.00044 0.00073
K1 -0.00016 0.00014 -0.00079
K2 0.00017 -0.00038 -0.00062
Rb1 0.00003 -0.00009 -0.00099
Rb2 -0.00131 -0.00035 -0.00262
Ag1 0.00324 -0.00086 0.00132
Ag2 0.00056 0.00355 0.00158
Sn1 0.00384 -0.00634 0.00204
Sn2 -0.00064 -0.00030 -0.00050
Sn3 0.00700 -0.00100 -0.00203
Sn4 -0.05223 -0.05032 0.06403
Sn5 -0.00059 0.00082 0.00014
Sn6 -0.00079 0.00530 -0.00203

F12 moved by 0.00546 0.01397 -0.00002; energy -75652.838745
F1 -0.00435 0.00008 0.00445
F2 0.00412 0.00291 -0.00109
F3 0.00086 0.00115 0.00064
F4 -0.00011 -0.00032 -0.00021
F5 -0.00002 0.00007 -0.00021
F6 -0.00096 -0.00043 -0.00148
F7 -0.00160 0.00046 -0.00163
F8 -0.00066 0.00043 0.00060
F9 0.00105 0.00061 -0.00255
F10 -0.00556 0.00809 -0.00439
F11 -0.00030 0.00103 -0.00077
F12 -0.05169 -0.09167 0.09750
F13 0.00100 0.00201 -0.00039
F14 0.00132 0.00084 -0.00235
F15 -0.00010 -0.00017 -0.00068
F16 0.00214 -0.00135 -0.00001
F17 -0.00430 -0.00403 0.00199
F18 -0.00003 0.00006 -0.00130
K1 0.00002 0.00007 0.00172
K2 0.00001 -0.00048 0.00048
Rb1 -0.00009 0.00002 0.00054
Rb2 0.00099 0.00199 0.00474
Ag1 -0.00267 0.00159 0.00036
Ag2 -0.00100 -0.00508 -0.00190
Sn1 0.00161 -0.00505 -0.00199
Sn2 0.00037 0.00092 0.00306
Sn3 -0.00251 0.00280 -0.00215
Sn4 0.06439 0.09258 -0.09853
Sn5 -0.00015 0.00043 0.00214
Sn6 -0.00176 -0.00957 0.00340

F12 moved by -0.00546 -0.01397 0.00002; energy -75652.838720
F1 0.00499 -0.00094 -0.00424
F2 -0.00410 -0.00021 0.00197
F3 -0.00069 -0.00077 -0.00222
F4 -0.00041 -0.00005 -0.00033
F5 0.00042 0.00040 0.00049
F6 -0.00048 0.00000 0.00022
F7 -0.00036 0.00018 0.00052
F8 0.00087 -0.00042 -0.00028
F9 -0.00042 -0.00021 0.00146
F10 0.00500 -0.00990 0.00460
F11 0.00200 -0.00408 0.00063
F12 0.05392 0.09530 -0.10504
F13 -0.00040 -0.00082 0.00084
F14 -0.00198 -0.00087 0.00361
F15 0.00055 0.00009 0.00111
F16 0.00155 -0.00145 0.00035
F17 0.00342 0.00462 -0.00051
F18 -0.00078 -0.00056 0.00131
K1 -0.00005 0.00013 -0.00152
K2 -0.00031 0.00028 -0.00110
Rb1 -0.00006 -0.00005 -0.00112
Rb2 -0.00068 -0.00190 -0.00473
Ag1 0.00289 -0.00187 0.00112
Ag2 0.00028 0.00501 0.00224
Sn1 -0.00256 0.00537 0.00263
Sn2 -0.00039 -0.00045 -0.00066
Sn3 0.00267 -0.00238 -0.00019
Sn4 -0.06642 -0.09454 0.10466
Sn5 -0.00116 0.00073 -0.00097
Sn6 0.00269 0.00935 -0.00485

F12 moved by 0.00151 0.00439 0.01426; energy -75652.838897
F1 -0.01140 0.00384 0.00609
F2 -0.00363 -0.00139 0.00035
F3 -0.00049 -0.00046 -0.00285
F4 -0.00239 -0.00042 -0.00092
F5 0.00228 0.00047 -0.00043
F6 -0.00049 -0.00005 0.00249
F7 -0.00063 0.00053 0.00079
F8 0.00024 0.00065 0.00025
F9 0.00007 0.00026 0.00282
F10 0.00088 -0.00422 -0.00260
F11 0.00223 -0.00022 -0.00134
F12 0.04816 0.05153 -0.10938
F13 -0.00134 -0.00215 -0.00046
F14 0.00066 0.00180 -0.00039
F15 0.00071 0.00021 0.00174
F16 0.00165 -0.00157 0.00113
F17 -0.00240 -0.00325 0.00662
F18 -0.00066 -0.00066 0.00165
K1 0.00020 0.00023 -0.00203
K2 -0.00033 0.00003 -0.00105
Rb1 -0.00006 -0.00006 -0.00189
Rb2 0.00071 0.00117 0.00486
Ag1 0.00147 -0.00061 0.00137
Ag2 -0.00008 0.00318 0.00105
Sn1 0.00141 -0.00261 0.00333
Sn2 -0.00036 -0.00117 -0.00388
Sn3 0.00130 -0.00014 0.00228
Sn4 -0.03803 -0.04977 0.08889
Sn5 -0.00179 0.00098 -0.00224
Sn6 0.00209 0.00385 0.00376

F12 moved by -0.00151 -0.00439 -0.01426; energy -75652.838913
F1 0.01164 -0.00450 -0.00567
F2 0.00361 0.00412 0.00062
F3 0.00065 0.00085 0.00128
F4 0.00192 0.00005 0.00039
F5 -0.00193 -0.00001 0.00073
F6 -0.00095 -0.00037 -0.00380
F7 -0.00134 0.00011 -0.00192
F8 -0.00003 -0.00061 0.00005
F9 0.00058 0.00014 -0.00398
F10 -0.00163 0.00263 0.00261
F11 -0.00050 -0.00294 0.00124
F12 -0.04592 -0.04795 0.10659
F13 0.00196 0.00337 0.00095
F14 -0.00139 -0.00190 0.00177
F15 -0.00027 -0.00029 -0.00132
F16 0.00204 -0.00123 -0.00081
F17 0.00141 0.00368 -0.00489
F18 -0.00013 0.00016 -0.00165
K1 -0.00023 -0.00002 0.00223
K2 0.00003 -0.00023 0.00043
Rb1 -0.00009 0.00003 0.00134
Rb2 -0.00048 -0.00125 -0.00556
Ag1 -0.00128 0.00036 0.00010
Ag2 -0.00064 -0.00325 -0.00073
Sn1 -0.00238 0.00284 -0.00266
Sn2 0.00033 0.00162 0.00639
Sn3 -0.00115 0.00053 -0.00469
Sn4 0.03681 0.04777 -0.08697
Sn5 0.00047 0.00019 0.00344
Sn6 -0.00112 -0.00392 -0.00553

F13 moved by 0.01500 0.00002 -0.00003; energy -75652.838555
F1 -0.00017 0.00066 0.00000
F2 0.01751 -0.01044 0.00822
F3 0.00220 -0.00044 -0.00333
F4 -0.00057 -0.00294 -0.00181
F5 0.00468 0.00352 -0.00209
F6 -0.00083 0.00006 0.00062
F7 -0.00043 0.00008 0.00045
F8 -0.00009 -0.00020 0.00085
F9 -0.00015 0.00036 0.00061
F10 -0.00003 -0.00040 0.00007
F11 -0.00267 -0.00069 -0.00204
F12 -0.00037 0.00114 -0.00253
F13 -0.13099 -0.02630 -0.08711
F14 0.01242 0.00655 0.00084
F15 0.00131 -0.00052 0.00439
F16 0.00139 -0.00072 0.00197
F17 0.00045 0.00069 0.00147
F18 0.00036 -0.00034 0.00194
K1 0.00464 0.00156 -0.00442
K2 0.01301 -0.00325 0.00267
Rb1 -0.00050 0.00035 -0.00118
Rb2 0.00169 -0.00325 0.00022
Ag1 0.00061 -0.00046 0.00062
Ag2 0.00117 -0.00184 -0.00322
Sn1 -0.00013 0.00136 0.00302
Sn2 -0.00011 0.00024 -0.00197
Sn3 -0.00528 0.00427 0.00285
Sn4 -0.00083 -0.00137 0.00100
Sn5 -0.00246 0.00058 -0.00362
Sn6 0.08417 0.03173 0.08149

F13 moved by -0.01500 -0.00002 0.00003; energy -75652.838560
F1 0.00072 -0.00147 0.00031
F2 -0.01702 0.01269 -0.00701
F3 -0.00207 0.00084 0.00179
F4 0.00008 0.00259 0.00128
F5 -0.00433 -0.00313 0.00238
F6 -0.00060 -0.00047 -0.00187
F7 -0.00155 0.00057 -0.00157
F8 0.00030 0.00023 -0.00054
F9 0.00079 0.00003 -0.00171
F10 -0.00070 -0.00125 0.00001
F11 0.00443 -0.00258 0.00186
F12 0.00027 -0.00061 0.00142
F13 0.12882 0.02502 0.08261
F14 -0.01286 -0.00637 0.00058
F15 -0.00084 0.00045 -0.00398
F16 0.00232 -0.00209 -0.00165
F17 -0.00141 -0.00016 0.00001
F18 -0.00117 -0.00017 -0.00196
K1 -0.00462 -0.00129 0.00443
K2 -0.01478 0.00346 -0.00356
Rb1 0.00036 -0.00038 0.00062
Rb2 -0.00142 0.00336 -0.00017
Ag1 -0.00040 0.00020 0.00085
Ag2 -0.00189 0.00183 0.00355
Sn1 -0.00083 -0.00110 -0.00240
Sn2 0.00008 0.00019 0.00439
Sn3 0.00539 -0.00377 -0.00524
Sn4 0.00153 0.00236 -0.00135
Sn5 0.00114 0.00058 0.00483
Sn6 -0.07974 -0.02958 -0.07793

F13 moved by 0.00546 0.01397 -0.00002; energy -75652.838871
F1 0.00022 -0.00002 -0.00007
F2 -0.00594 0.00044 -0.00311
F3 0.00191 -0.00048 -0.00194
F4 -0.00190 0.00009 -0.00128
F5 0.00379 0.00327 -0.00174
F6 -0.00069 0.00051 0.00231
F7 -0.00089 0.00058 0.00022
F8 -0.00013 -0.00013 0.00079
F9 0.00040 0.00065 0.00094
F10 -0.00037 -0.00014 0.00004
F11 0.00122 0.01547 0.00717
F12 -0.00003 0.00192 -0.00437
F13 -0.07208 -0.06721 -0.06525
F14 0.01060 0.00562 0.00118
F15 0.00018 -0.00053 0.00105
F16 0.00179 -0.00126 0.00163
F17 0.00003 0.00059 0.00101
F18 -0.00016 -0.00060 0.00089
K1 0.00283 0.00295 -0.00348
K2 -0.00079 0.00129 0.00004
Rb1 0.00002 -0.00054 -0.00092
Rb2 0.00013 0.00624 0.00123
Ag1 0.00027 -0.00030 0.00074
Ag2 0.00088 -0.00139 -0.00214
Sn1 -0.00031 0.00109 0.00116
Sn2 -0.00049 -0.00049 -0.00240
Sn3 0.00245 -0.00574 0.00256
Sn4 -0.00100 -0.00176 0.00178
Sn5 -0.00112 0.00096 -0.00130
Sn6 0.05920 0.03889 0.06327

F13 moved by -0.00546 -0.01397 0.00002; energy -75652.838855
F1 0.00032 -0.00079 0.00038
F2 0.00574 0.00237 0.00400
F3 -0.00176 0.00089 0.00036
F4 0.00142 -0.00046 0.00075
F5 -0.00348 -0.00282 0.00204
F6 -0.00074 -0.00093 -0.00360
F7 -0.00107 0.00006 -0.00134
F8 0.00036 0.00016 -0.00049
F9 0.00024 -0.00026 -0.00208
F10 -0.00036 -0.00153 0.00003
F11 0.00052 -0.01804 -0.00701
F12 -0.00008 -0.00143 0.00334
F13 0.07011 0.06860 0.06289
F14 -0.01104 -0.00565 0.00024
F15 0.00028 0.00045 -0.00061
F16 0.00190 -0.00154 -0.00131
F17 -0.00100 -0.00006 0.00047
F18 -0.00065 0.00010 -0.00087
K1 -0.00281 -0.00275 0.00356
K2 0.00058 -0.00152 -0.00064
Rb1 -0.00016 0.00051 0.00036
Rb2 0.00016 -0.00702 -0.00130
Ag1 -0.00006 0.00003 0.00073
Ag2 -0.00161 0.00138 0.00250
Sn1 -0.00066 -0.00082 -0.00050
Sn2 0.00046 0.00093 0.00488
Sn3 -0.00217 0.00608 -0.00493
Sn4 0.00171 0.00278 -0.00218
Sn5 -0.00020 0.00020 0.00247
Sn6 -0.05596 -0.03889 -0.06215

F13 moved by 0.00151 0.00439 0.01426; energy -75652.838424
F1 -0.00043 0.00097 0.00058
F2 -0.00006 -0.00103 -0.00434
F3 0.00319 -0.00054 -0.00149
F4 -0.00177 -0.00139 -0.00289
F5 0.00328 0.00269 -0.00325
F6 0.00025 0.00340 0.00520
F7 -0.00041 0.00018 0.00178
F8 -0.00072 -0.00038 0.00230
F9 -0.00100 -0.00151 0.00294
F10 0.00028 0.00030 0.00067
F11 0.00018 0.00780 -0.00091
F12 0.00007 0.00012 -0.00226
F13 -0.10524 -0.05604 -0.12867
F14 0.00218 0.00167 -0.00976
F15 0.00418 -0.00090 0.00626
F16 0.00159 -0.00048 0.00359
F17 0.00135 0.00127 0.00428
F18 -0.00192 -0.00068 0.00276
K1 0.00109 0.00097 0.00113
K2 -0.00205 0.00066 0.00228
Rb1 -0.00012 0.00007 -0.00153
Rb2 0.00013 -0.00028 0.00295
Ag1 0.00094 -0.00083 0.00048
Ag2 0.00252 -0.00181 -0.00417
Sn1 0.00040 0.00055 -0.00141
Sn2 -0.00067 -0.00083 -0.00778
Sn3 0.00084 -0.00117 0.00475
Sn4 -0.00175 -0.00213 -0.00119
Sn5 -0.00318 0.00067 -0.00700
Sn6 0.09689 0.04865 0.13469

F13 moved by -0.00151 -0.00439 -0.01426; energy -75652.838451
F1 0.00096 -0.00175 -0.00028
F2 -0.00018 0.00378 0.00519
F3 -0.00300 0.00092 -0.00012
F4 0.00127 0.00101 0.00235
F5 -0.00289 -0.00221 0.00353
F6 -0.00168 -0.00387 -0.00650
F7 -0.00155 0.00046 -0.00289
F8 0.00095 0.00041 -0.00200
F9 0.00164 0.00191 -0.00402
F10 -0.00099 -0.00194 -0.00059
F11 0.00157 -0.01081 0.00075
F12 -0.00017 0.00043 0.00113
F13 0.09767 0.05393 0.12264
F14 -0.00296 -0.00178 0.01097
F15 -0.00376 0.00085 -0.00587
F16 0.00209 -0.00232 -0.00328
F17 -0.00230 -0.00074 -0.00281
F18 0.00112 0.00017 -0.00273
K1 -0.00095 -0.00067 -0.00130
K2 0.00181 -0.00088 -0.00291
Rb1 -0.00003 -0.00010 0.00093
Rb2 0.00016 0.00024 -0.00292
Ag1 -0.00072 0.00056 0.00100
Ag2 -0.00319 0.00180 0.00452
Sn1 -0.00137 -0.00026 0.00210
Sn2 0.00065 0.00130 0.01024
Sn3 -0.00065 0.00156 -0.00704
Sn4 0.00244 0.00309 0.00087
Sn5 0.00189 0.00049 0.00819
Sn6 -0.08784 -0.04559 -0.12917

F14 moved by 0.01500 0.00002 -0.00003; energy -75652.838642
F1 0.00081 -0.00093 0.00029
F2 -0.00395 0.00199 0.00208
F3 0.00202 -0.00078 0.00411
F4 0.00417 0.00351 0.00182
F5 -0.00022 -0.00212 0.00161
F6 -0.00111 0.00001 -0.00171
F7 -0.00132 0.00083 -0.00239
F8 0.00072 0.00030 -0.00053
F9 0.00023 0.00031 -0.00161
F10 -0.00012 -0.00095 0.00107
F11 0.01604 -0.01307 -0.00745
F12 0.00025 0.00193 -0.00001
F13 0.01281 0.00714 -0.00038
F14 -0.11776 -0.02953 0.07835
F15 0.00095 -0.00008 -0.00158
F16 0.00263 -0.00203 -0.00092
F17 -0.00118 0.00010 0.00014
F18 0.00033 -0.00073 -0.00403
K1 0.00458 0.00158 0.00428
K2 0.01585 -0.00433 -0.00323
Rb1 -0.00049 0.00019 0.00057
Rb2 0.00142 -0.00293 -0.00027
Ag1 -0.00013 0.00014 0.00088
Ag2 -0.00185 0.00173 0.00307
Sn1 -0.00332 -0.00075 -0.00302
Sn2 0.00073 -0.00079 0.00415
Sn3 -0.00431 0.00339 -0.00563
Sn4 0.00176 0.00062 -0.00060
Sn5 -0.00184 0.00062 0.00470
Sn6 0.07237 0.03461 -0.07371

F14 moved by -0.01500 -0.00002 0.00003; energy -75652.838646
F1 -0.00026 0.00013 0.00002
F2 0.00387 0.00086 -0.00120
F3 -0.00183 0.00116 -0.00563
F4 -0.00461 -0.00380 -0.00234
F5 0.00060 0.00256 -0.00132
F6 -0.00033 -0.00043 0.00044
F7 -0.00066 -0.00018 0.00127
F8 -0.00049 -0.00027 0.00083
F9 0.00041 0.00008 0.00052
F10 -0.00059 -0.00071 -0.00098
F11 -0.01473 0.01032 0.00760
F12 -0.00034 -0.00140 -0.00109
F13 -0.01247 -0.00622 0.00097
F14 0.11840 0.03218 -0.08112
F15 -0.00049 0.00001 0.00197
F16 0.00107 -0.00078 0.00124
F17 0.00022 0.00044 0.00134
F18 -0.00115 0.00022 0.00402
K1 -0.00466 -0.00143 -0.00426
K2 -0.01468 0.00366 0.00235
Rb1 0.00034 -0.00023 -0.00113
Rb2 -0.00110 0.00291 0.00032
Ag1 0.00034 -0.00040 0.00059
Ag2 0.00112 -0.00174 -0.00272
Sn1 0.00233 0.00100 0.00362
Sn2 -0.00074 0.00123 -0.00170
Sn3 0.00453 -0.00308 0.00327
Sn4 -0.00106 0.00038 0.00025
Sn5 0.00053 0.00055 -0.00348
Sn6 -0.07358 -0.03703 0.07629

F14 moved by 0.00546 0.01397 -0.00002; energy -75652.838734
F1 0.00046 -0.00058 0.00022
F2 -0.00023 0.02245 -0.00798
F3 0.00046 -0.00020 0.00060
F4 0.00369 0.00346 0.00168
F5 -0.00174 0.00055 0.00125
F6 -0.00065 0.00019 -0.00249
F7 -0.00082 0.00015 -0.00247
F8 0.00094 0.00030 -0.00078
F9 0.00037 0.00085 -0.00369
F10 0.00023 -0.00145 0.00113
F11 -0.00534 -0.00245 0.00396
F12 0.00016 0.00170 0.00122
F13 0.01078 0.00629 0.00009
F14 -0.07039 -0.08597 0.07265
F15 0.00035 -0.00038 -0.00083
F16 0.00208 -0.00139 -0.00091
F17 -0.00104 0.00002 0.00022
F18 -0.00051 -0.00069 -0.00090
K1 0.00306 0.00317 0.00397
K2 -0.00153 0.00163 -0.00042
Rb1 -0.00004 -0.00060 0.00053
Rb2 0.00024 0.00942 -0.00185
Ag1 -0.00025 0.00029 0.00079
Ag2 -0.00173 0.00156 0.00337
Sn1 -0.00241 -0.00010 -0.00124
Sn2 0.00000 -0.00125 0.00584
Sn3 0.00360 -0.00699 -0.00429
Sn4 0.00197 0.00076 -0.00230
Sn5 -0.00100 0.00126 0.00291
Sn6 0.05932 0.04800 -0.07024

F14 moved by -0.00546 -0.01397 0.00002; energy -75652.838730
F1 0.00008 -0.00020 0.00010
F2 0.00020 -0.02058 0.00925
F3 -0.00032 0.00061 -0.00219
F4 -0.00410 -0.00381 -0.00220
F5 0.00211 -0.00007 -0.00097
F6 -0.00078 -0.00061 0.00118
F7 -0.00115 0.00048 0.00135
F8 -0.00070 -0.00027 0.00107
F9 0.00026 -0.00046 0.00256
F10 -0.00094 -0.00022 -0.00104
F11 0.00719 -0.00081 -0.00414
F12 -0.00026 -0.00115 -0.00228
F13 -0.01044 -0.00515 0.00048
F14 0.07281 0.08660 -0.07524
F15 0.00010 0.00030 0.00126
F16 0.00161 -0.00141 0.00123
F17 0.00009 0.00052 0.00126
F18 -0.00031 0.00019 0.00094
K1 -0.00315 -0.00295 -0.00390
K2 0.00113 -0.00179 -0.00018
Rb1 -0.00011 0.00056 -0.00109
Rb2 0.00008 -0.00838 0.00176
Ag1 0.00047 -0.00055 0.00068
Ag2 0.00101 -0.00157 -0.00303
Sn1 0.00145 0.00037 0.00189
Sn2 -0.00002 0.00169 -0.00336
Sn3 -0.00356 0.00746 0.00190
Sn4 -0.00127 0.00023 0.00192
Sn5 -0.00031 -0.00008 -0.00175
Sn6 -0.06118 -0.04896 0.07250

F14 moved by 0.00151 0.00439 0.01426; energy -75652.839000
F1 -0.00003 -0.00073 0.00068
F2 0.00021 0.00535 -0.00575
F3 0.00074 -0.00080 -0.00089
F4 -0.00106 -0.00082 -0.00248
F5 0.00067 0.00152 -0.00185
F6 0.00051 0.00186 0.00176
F7 -0.00104 -0.00031 0.00233
F8 -0.00150 -0.00069 0.00237
F9 -0.00071 -0.00270 0.00341
F10 -0.00110 0.00027 0.00059
F11 -0.00543 0.00214 -0.00148
F12 -0.00096 -0.00198 -0.00017
F13 0.00357 0.00273 -0.01034
F14 0.05588 0.02011 -0.08709
F15 0.00207 0.00005 0.00244
F16 0.00116 -0.00067 0.00220
F17 0.00040 0.00071 0.00364
F18 -0.00419 0.00033 0.00605
K1 0.00095 0.00113 0.00340
K2 0.00042 -0.00002 0.00207
Rb1 -0.00004 -0.00033 -0.00119
Rb2 0.00024 0.00526 0.00186
Ag1 0.00041 -0.00091 0.00038
Ag2 0.00061 -0.00211 -0.00375
Sn1 0.00063 0.00143 -0.00021
Sn2 -0.00004 0.00184 -0.00583
Sn3 0.00159 -0.00218 0.00282
Sn4 -0.00017 -0.00099 -0.00349
Sn5 0.00114 0.00086 -0.00627
Sn6 -0.05487 -0.03030 0.09494

F14 moved by -0.00151 -0.00439 -0.01426; energy -75652.838982
F1 0.00057 -0.00006 -0.00037
F2 -0.00027 -0.00249 0.00666
F3 -0.00057 0.00116 -0.00068
F4 0.00054 0.00045 0.00194
F5 -0.00028 -0.00104 0.00213
F6 -0.00195 -0.00232 -0.00302
F7 -0.00092 0.00096 -0.00346
F8 0.00172 0.00072 -0.00207
F9 0.00136 0.00314 -0.00452
F10 0.00038 -0.00193 -0.00051
F11 0.00716 -0.00529 0.00129
F12 0.00086 0.00251 -0.00094
F13 -0.00295 -0.00152 0.01078
F14 -0.05352 -0.01812 0.08749
F15 -0.00165 -0.00012 -0.00200
F16 0.00254 -0.00213 -0.00188
F17 -0.00137 -0.00017 -0.00219
F18 0.00346 -0.00087 -0.00612
K1 -0.00130 -0.00108 -0.00380
K2 -0.00083 -0.00014 -0.00269
Rb1 -0.00011 0.00030 0.00060
Rb2 0.00005 -0.00523 -0.00188
Ag1 -0.00020 0.00064 0.00111
Ag2 -0.00135 0.00209 0.00411
Sn1 -0.00158 -0.00116 0.00088
Sn2 0.00001 -0.00142 0.00830
Sn3 -0.00141 0.00258 -0.00512
Sn4 0.00088 0.00198 0.00316
Sn5 -0.00249 0.00030 0.00750
Sn6 0.05322 0.02828 -0.09470

F15 moved by 0.01500 0.00002 -0.00003; energy -75652.838546
F1 -0.00045 -0.00009 -0.00086
F2 0.00056 0.00104 0.00143
F3 0.00063 0.00049 -0.00025
F4 -0.00040 0.00008 0.00091
F5 -0.00027 0.00046 0.00126
F6 -0.00100 -0.00304 -0.00235
F7 0.01472 -0.01083 0.00713
F8 0.00004 0.00024 -0.00082
F9 0.00497 0.00372 -0.00304
F10 0.00019 -0.00026 0.00053
F11 0.00037 -0.00071 0.00168
F12 -0.00006 -0.00008 0.00008
F13 0.00137 0.00011 0.00446
F14 0.00038 -0.00018 0.00262
F15 -0.13109 -0.02826 -0.08428
F16 -0.00210 0.00033 -0.00135
F17 0.00243 -0.00035 -0.00087
F18 0.01326 0.00667 -0.00013
K1 0.01425 -0.00311 0.00340
K2 0.00441 0.00122 -0.00443
Rb1 0.00148 -0.00340 0.00006
Rb2 -0.00031 0.00041 -0.00083
Ag1 0.00174 -0.00066 -0.00176
Ag2 -0.00026 0.00018 -0.00020
Sn1 -0.00069 -0.00137 0.00105
Sn2 -0.00501 0.00400 0.00503
Sn3 0.00013 -0.00017 -0.00463
Sn4 -0.00044 0.00146 0.00141
Sn5 0.08240 0.03204 0.07977
Sn6 -0.00125 0.00006 -0.00498

F15 moved by -0.01500 -0.00002 0.00003; energy -75652.838525
F1 0.00098 -0.00069 0.00117
F2 -0.00063 0.00164 -0.00046
F3 -0.00047 -0.00010 -0.00132
F4 -0.00010 -0.00046 -0.00147
F5 0.00065 0.00001 -0.00098
F6 -0.00044 0.00259 0.00107
F7 -0.01719 0.01189 -0.00849
F8 0.00019 -0.00022 0.00114
F9 -0.00429 -0.00324 0.00191
F10 -0.00091 -0.00139 -0.00045
F11 0.00137 -0.00241 -0.00179
F12 -0.00004 0.00061 -0.00117
F13 -0.00078 0.00106 -0.00393
F14 -0.00107 0.00011 -0.00123
F15 0.13443 0.03086 0.08984
F16 0.00580 -0.00301 0.00175
F17 -0.00333 0.00088 0.00233
F18 -0.01436 -0.00744 0.00010
K1 -0.01284 0.00294 -0.00293
K2 -0.00475 -0.00148 0.00397
Rb1 -0.00160 0.00332 -0.00064
Rb2 0.00061 -0.00036 0.00086
Ag1 -0.00150 0.00038 0.00323
Ag2 -0.00045 -0.00021 0.00054
Sn1 -0.00026 0.00164 -0.00039
Sn2 0.00502 -0.00364 -0.00254
Sn3 0.00003 0.00058 0.00230
Sn4 0.00112 -0.00047 -0.00174
Sn5 -0.08736 -0.03330 -0.08395
Sn6 0.00222 -0.00013 0.00329

F15 moved by 0.00546 0.01397 -0.00002; energy -75652.838833
F1 -0.00009 -0.00057 -0.00072
F2 0.00005 0.00162 0.00121
F3 0.00040 0.00042 -0.00059
F4 -0.00024 0.00068 0.00282
F5 0.00036 0.00082 0.00160
F6 -0.00234 0.00011 -0.00162
F7 -0.00674 -0.00050 -0.00418
F8 0.00026 0.00061 -0.00201
F9 0.00407 0.00333 -0.00260
F10 -0.00014 -0.00012 0.00038
F11 0.00079 -0.00127 0.00142
F12 -0.00007 0.00001 -0.00004
F13 0.00023 0.00010 0.00105
F14 -0.00013 -0.00041 0.00155
F15 -0.07411 -0.07080 -0.06549
F16 0.00312 0.01460 0.00815
F17 0.00205 -0.00025 0.00032
F18 0.01132 0.00556 0.00028
K1 -0.00058 0.00155 0.00043
K2 0.00259 0.00274 -0.00356
Rb1 -0.00024 0.00704 0.00074
Rb2 0.00027 -0.00059 -0.00056
Ag1 0.00165 -0.00087 -0.00120
Ag2 -0.00030 -0.00008 0.00012
Sn1 -0.00130 -0.00135 0.00170
Sn2 0.00218 -0.00515 0.00481
Sn3 -0.00054 -0.00085 -0.00528
Sn4 -0.00025 0.00117 -0.00013
Sn5 0.05765 0.04203 0.06400
Sn6 0.00006 0.00041 -0.00262

F15 moved by -0.00546 -0.01397 0.00002; energy -75652.838827
F1 0.00063 -0.00023 0.00102
F2 -0.00014 0.00108 -0.00024
F3 -0.00024 -0.00003 -0.00099
F4 -0.00027 -0.00105 -0.00333
F5 0.00003 -0.00035 -0.00129
F6 0.00088 -0.00053 0.00034
F7 0.00487 0.00104 0.00314
F8 -0.00003 -0.00057 0.00228
F9 -0.00334 -0.00291 0.00148
F10 -0.00058 -0.00152 -0.00030
F11 0.00095 -0.00186 -0.00153
F12 -0.00003 0.00052 -0.00105
F13 0.00036 0.00108 -0.00057
F14 -0.00058 0.00034 -0.00021
F15 0.07744 0.07063 0.06909
F16 0.00055 -0.01793 -0.00813
F17 -0.00297 0.00078 0.00117
F18 -0.01241 -0.00609 -0.00031
K1 0.00046 -0.00132 -0.00025
K2 -0.00293 -0.00292 0.00305
Rb1 0.00010 -0.00622 -0.00124
Rb2 0.00002 0.00065 0.00059
Ag1 -0.00141 0.00059 0.00266
Ag2 -0.00041 0.00006 0.00021
Sn1 0.00033 0.00161 -0.00101
Sn2 -0.00231 0.00566 -0.00235
Sn3 0.00070 0.00125 0.00289
Sn4 0.00094 -0.00018 -0.00024
Sn5 -0.06152 -0.04108 -0.06586
Sn6 0.00092 -0.00048 0.00098

F15 moved by 0.00151 0.00439 0.01426; energy -75652.838440
F1 -0.00024 -0.00012 0.00026
F2 0.00046 0.00126 0.00269
F3 0.00129 0.00069 0.00250
F4 0.00068 0.00363 0.00546
F5 -0.00097 -0.00126 0.00330
F6 -0.00214 -0.00137 -0.00327
F7 -0.00062 -0.00208 -0.00469
F8 0.00013 -0.00001 -0.00111
F9 0.00320 0.00258 -0.00398
F10 0.00027 0.00072 0.00154
F11 0.00061 -0.00028 0.00331
F12 -0.00039 -0.00060 0.00141
F13 0.00428 -0.00028 0.00632
F14 -0.00198 -0.00055 0.00344
F15 -0.10058 -0.05656 -0.12371
F16 0.00133 0.00833 0.00013
F17 0.00477 -0.00028 0.00103
F18 0.00233 0.00107 -0.00981
K1 -0.00171 0.00086 0.00272
K2 0.00077 0.00083 0.00106
Rb1 -0.00019 -0.00071 0.00263
Rb2 0.00014 0.00007 -0.00100
Ag1 0.00355 -0.00063 -0.00269
Ag2 0.00009 -0.00052 -0.00043
Sn1 -0.00172 -0.00150 -0.00138
Sn2 0.00087 -0.00107 0.00656
Sn3 -0.00091 -0.00150 -0.01058
Sn4 -0.00031 0.00024 -0.00304
Sn5 0.08884 0.04878 0.12960
Sn6 -0.00184 0.00026 -0.00828

F15 moved by -0.00151 -0.00439 -0.01426; energy -75652.838394
F1 0.00078 -0.00068 0.00007
F2 -0.00055 0.00144 -0.00174
F3 -0.00113 -0.00030 -0.00406
F4 -0.00119 -0.00396 -0.00596
F5 0.00137 0.00173 -0.00304
F6 0.00070 0.00096 0.00201
F7 -0.00120 0.00266 0.00369
F8 0.00008 0.00002 0.00144
F9 -0.00256 -0.00220 0.00287
F10 -0.00100 -0.00238 -0.00146
F11 0.00116 -0.00285 -0.00341
F12 0.00028 0.00112 -0.00250
F13 -0.00363 0.00142 -0.00579
F14 0.00126 0.00049 -0.00211
F15 0.10937 0.06003 0.13057
F16 0.00236 -0.01128 0.00023
F17 -0.00577 0.00083 0.00048
F18 -0.00305 -0.00153 0.00996
K1 0.00162 -0.00064 -0.00252
K2 -0.00124 -0.00111 -0.00132
Rb1 0.00005 0.00073 -0.00320
Rb2 0.00016 -0.00001 0.00105
Ag1 -0.00339 0.00034 0.00414
Ag2 -0.00080 0.00050 0.00075
Sn1 0.00076 0.00181 0.00200
Sn2 -0.00093 0.00154 -0.00418
Sn3 0.00107 0.00188 0.00822
Sn4 0.00102 0.00074 0.00266
Sn5 -0.09836 -0.05097 -0.13548
Sn6 0.00279 -0.00033 0.00661

F16 moved by 0.01500 0.00002 -0.00003; energy -75652.839180
F1 -0.00208 0.00000 0.00037
F2 0.00081 0.00054 0.00022
F3 0.00055 0.00011 -0.00059
F4 0.00023 -0.00021 -0.00064
F5 -0.00015 0.00044 -0.00046
F6 0.01484 -0.00630 0.00294
F7 0.00971 -0.01353 0.00121
F8 0.00211 -0.00036 0.00149
F9 -0.00268 -0.00452 0.00169
F10 0.00018 -0.00035 0.00019
F11 -0.00032 -0.00004 -0.00023
F12 0.00034 0.00044 -0.00085
F13 -0.00017 0.00071 -0.00001
F14 0.00042 -0.00008 -0.00012
F15 -0.00373 0.00282 -0.00079
F16 -0.04874 0.03192 0.00527
F17 0.00074 -0.00156 0.00055
F18 0.01446 -0.01287 -0.00550
K1 -0.00256 -0.00135 -0.00099
K2 0.00049 0.00030 0.00094
Rb1 0.00133 0.00004 -0.00092
Rb2 0.00024 0.00054 -0.00130
Ag1 0.00096 -0.00332 -0.00089
Ag2 0.00107 -0.00295 0.00053
Sn1 0.00031 -0.00044 -0.00165
Sn2 0.00473 0.00690 -0.01024
Sn3 -0.00021 0.00053 -0.00152
Sn4 -0.00010 -0.00060 0.00035
Sn5 0.00748 0.00312 0.01076
Sn6 -0.00026 0.00008 0.00019

F16 moved by -0.01500 -0.00002 0.00003; energy -75652.839126
F1 0.00261 -0.00079 -0.00007
F2 -0.00089 0.00216 0.00075
F3 -0.00040 0.00027 -0.00100
F4 -0.00073 -0.00016 0.00012
F5 0.00055 0.00004 0.00074
F6 -0.01570 0.00566 -0.00399
F7 -0.01162 0.01405 -0.00236
F8 -0.00189 0.00037 -0.00121
F9 0.00321 0.00501 -0.00277
F10 -0.00088 -0.00130 -0.00011
F11 0.00206 -0.00308 0.00012
F12 -0.00043 0.00010 -0.00025
F13 0.00076 0.00047 0.00050
F14 -0.00113 0.00002 0.00147
F15 0.00417 -0.00305 0.00123
F16 0.05209 -0.03449 -0.00506
F17 -0.00165 0.00208 0.00093
F18 -0.01571 0.01278 0.00586
K1 0.00254 0.00151 0.00116
K2 -0.00081 -0.00049 -0.00155
Rb1 -0.00174 -0.00021 0.00047
Rb2 0.00008 -0.00048 0.00134
Ag1 -0.00069 0.00302 0.00236
Ag2 -0.00180 0.00291 -0.00021
Sn1 -0.00127 0.00071 0.00234
Sn2 -0.00385 -0.00742 0.01226
Sn3 0.00036 -0.00012 -0.00082
Sn4 0.00078 0.00158 -0.00071
Sn5 -0.00926 -0.00102 -0.00971
Sn6 0.00124 -0.00016 -0.00183

F16 moved by 0.00546 0.01397 -0.00002; energy -75652.839076
F1 0.00150 0.00044 -0.00016
F2 -0.00046 0.00188 0.00027
F3 0.00068 0.00095 -0.00011
F4 -0.00059 0.00001 -0.00161
F5 0.00071 0.00022 -0.00149
F6 0.00004 -0.00413 -0.00151
F7 -0.00992 0.01530 0.00098
F8 -0.00098 0.00108 0.00205
F9 -0.00617 0.01859 -0.00477
F10 -0.00002 -0.00279 -0.00066
F11 0.00194 -0.00279 -0.00045
F12 -0.00020 0.00049 -0.00084
F13 0.00077 0.00052 0.00102
F14 -0.00065 0.00018 0.00109
F15 0.00033 0.01699 0.00459
F16 0.01510 -0.07043 0.01057
F17 -0.00351 0.00142 0.00009
F18 -0.00571 -0.00207 0.00249
K1 -0.00215 -0.00148 -0.00096
K2 0.00037 0.00002 -0.00174
Rb1 0.00019 0.00083 -0.00059
Rb2 0.00075 0.00029 0.00140
Ag1 -0.00300 0.00316 0.00195
Ag2 -0.00248 0.00134 -0.00079
Sn1 -0.00201 0.00008 -0.00259
Sn2 0.01423 -0.00264 0.00702
Sn3 0.00024 -0.00044 0.00149
Sn4 0.00064 0.00108 0.00140
Sn5 0.00008 0.02232 -0.01641
Sn6 0.00034 -0.00045 -0.00172

F16 moved by -0.00546 -0.01397 0.00002; energy -75652.839100
F1 -0.00096 -0.00123 0.00047
F2 0.00038 0.00082 0.00069
F3 -0.00053 -0.00056 -0.00147
F4 0.00009 -0.00038 0.00108
F5 -0.00031 0.00026 0.00176
F6 -0.00161 0.00375 0.00026
F7 0.00791 -0.01461 -0.00214
F8 0.00119 -0.00105 -0.00177
F9 0.00705 -0.01881 0.00396
F10 -0.00070 0.00113 0.00073
F11 -0.00018 -0.00035 0.00033
F12 0.00010 0.00004 -0.00026
F13 -0.00017 0.00065 -0.00053
F14 -0.00006 -0.00025 0.00026
F15 0.00013 -0.01646 -0.00391
F16 -0.01025 0.06613 -0.01023
F17 0.00254 -0.00087 0.00139
F18 0.00498 0.00142 -0.00246
K1 0.00209 0.00172 0.00114
K2 -0.00066 -0.00020 0.00113
Rb1 -0.00056 -0.00106 0.00014
Rb2 -0.00045 -0.00025 -0.00135
Ag1 0.00319 -0.00345 -0.00049
Ag2 0.00177 -0.00134 0.00113
Sn1 0.00105 0.00020 0.00328
Sn2 -0.01398 0.00260 -0.00466
Sn3 -0.00008 0.00084 -0.00381
Sn4 0.00006 -0.00009 -0.00176
Sn5 -0.00267 -0.01899 0.01700
Sn6 0.00064 0.00038 0.00007

F16 moved by 0.00151 0.00439 0.01426; energy -75652.839259
F1 0.00053 0.00023 -0.00014
F2 -0.00024 0.00209 0.00215
F3 0.00105 0.00102 0.00092
F4 0.00030 0.00055 0.00148
F5 -0.00135 -0.00099 0.00344
F6 0.00574 -0.00577 -0.00404
F7 -0.00459 0.00429 -0.00695
F8 -0.00090 -0.00001 -0.00034
F9 0.00222 -0.00285 -0.00464
F10 0.00010 -0.00183 0.00002
F11 0.00105 -0.00224 0.00126
F12 -0.00022 0.00019 0.00040
F13 0.00219 0.00139 0.00349
F14 -0.00149 -0.00066 0.00317
F15 -0.00115 0.01422 -0.00106
F16 0.01112 -0.01456 -0.03468
F17 -0.00050 0.00125 -0.00055
F18 -0.01102 0.00711 -0.00071
K1 -0.00232 -0.00152 -0.00021
K2 0.00087 -0.00169 -0.00387
Rb1 0.00140 0.00124 0.00124
Rb2 -0.00087 0.00135 -0.00237
Ag1 -0.00013 -0.00128 0.00253
Ag2 -0.00210 0.00060 0.00249
Sn1 -0.00264 -0.00053 -0.00041
Sn2 -0.01020 0.01512 0.02639
Sn3 0.00085 0.00040 -0.00479
Sn4 0.00107 0.00132 -0.00003
Sn5 0.01158 -0.01823 0.02095
Sn6 -0.00032 -0.00022 -0.00513

F16 moved by -0.00151 -0.00439 -0.01426; energy -75652.839262
F1 0.00000 -0.00105 0.00047
F2 0.00017 0.00059 -0.00119
F3 -0.00092 -0.00065 -0.00252
F4 -0.00080 -0.00091 -0.00202
F5 0.00172 0.00144 -0.00314
F6 -0.00716 0.00535 0.00276
F7 0.00269 -0.00378 0.00580
F8 0.00111 0.00003 0.00066
F9 -0.00161 0.00333 0.00351
F10 -0.00083 0.00021 0.00007
F11 0.00070 -0.00088 -0.00137
F12 0.00012 0.00033 -0.00148
F13 -0.00158 -0.00021 -0.00299
F14 0.00078 0.00059 -0.00184
F15 0.00165 -0.01399 0.00150
F16 -0.00789 0.01193 0.03480
F17 -0.00041 -0.00070 0.00205
F18 0.01004 -0.00758 0.00070
K1 0.00227 0.00171 0.00042
K2 -0.00115 0.00147 0.00323
Rb1 -0.00153 -0.00126 -0.00181
Rb2 0.00115 -0.00127 0.00240
Ag1 0.00038 0.00100 -0.00111
Ag2 0.00144 -0.00061 -0.00227
Sn1 0.00170 0.00080 0.00098
Sn2 0.01055 -0.01501 -0.02389
Sn3 -0.00068 0.00002 0.00244
Sn4 -0.00037 -0.00033 -0.00036
Sn5 -0.01282 0.01929 -0.01930
Sn6 0.00129 0.00014 0.00349

F17 moved by 0.01500 0.00002 -0.00003; energy -75652.838961
F1 0.00907 -0.00517 0.00564
F2 -0.00060 0.00197 0.00163
F3 -0.00012 -0.00068 -0.00110
F4 0.00003 0.00034 0.00080
F5 0.00001 -0.00004 0.00091
F6 -0.00072 0.00001 -0.00017
F7 0.00148 0.00400 0.00081
F8 0.00127 -0.00022 -0.00109
F9 0.00010 0.00001 -0.00121
F10 -0.00018 -0.00601 -0.00576
F11 0.00181 -0.00184 0.00068
F12 -0.00391 -0.00236 -0.00132
F13 0.00124 0.00078 0.00200
F14 -0.00106 -0.00036 0.00178
F15 0.00314 0.00155 0.00503
F16 0.00306 -0.00517 0.00115
F17 -0.07536 -0.02517 -0.07472
F18 0.00167 -0.00079 0.00168
K1 0.00189 0.00017 -0.00193
K2 -0.00027 -0.00005 -0.00152
Rb1 -0.00045 0.00024 -0.00093
Rb2 0.00025 -0.00002 -0.00116
Ag1 -0.00339 0.00133 0.00124
Ag2 -0.00125 -0.00485 0.00143
Sn1 -0.00417 0.00540 0.00131
Sn2 0.00226 -0.00442 0.00221
Sn3 0.00032 -0.00005 -0.00173
Sn4 0.07234 0.03760 0.07467
Sn5 -0.00974 0.00324 -0.00727
Sn6 0.00128 0.00056 -0.00306

F17 moved by -0.01500 -0.00002 0.00003; energy -75652.838969
F1 -0.00871 0.00459 -0.00555
F2 0.00051 0.00073 -0.00067
F3 0.00026 0.00107 -0.00050
F4 -0.00054 -0.00071 -0.00134
F5 0.00039 0.00051 -0.00064
F6 -0.00072 -0.00043 -0.00112
F7 -0.00337 -0.00325 -0.00182
F8 -0.00106 0.00027 0.00139
F9 0.00054 0.00037 0.00010
F10 -0.00056 0.00438 0.00586
F11 -0.00005 -0.00130 -0.00080
F12 0.00383 0.00293 0.00026
F13 -0.00063 0.00040 -0.00151
F14 0.00034 0.00030 -0.00043
F15 -0.00264 -0.00159 -0.00447
F16 0.00066 0.00227 -0.00079
F17 0.07573 0.02709 0.08013
F18 -0.00246 0.00026 -0.00160
K1 -0.00193 0.00003 0.00217
K2 -0.00003 -0.00015 0.00088
Rb1 0.00031 -0.00028 0.00035
Rb2 0.00004 0.00008 0.00119
Ag1 0.00361 -0.00158 0.00024
Ag2 0.00053 0.00479 -0.00111
Sn1 0.00323 -0.00519 -0.00064
Sn2 -0.00223 0.00487 0.00025
Sn3 -0.00014 0.00044 -0.00059
Sn4 -0.07293 -0.03827 -0.07889
Sn5 0.00834 -0.00201 0.00820
Sn6 -0.00029 -0.00062 0.00141

F17 moved by 0.00546 0.01397 -0.00002; energy -75652.839044
F1 -0.00489 0.00136 -0.00390
F2 -0.00016 0.00153 0.00157
F3 -0.00049 0.00020 -0.00135
F4 0.00014 0.00027 0.00097
F5 -0.00020 -0.00001 0.00108
F6 0.00121 0.00151 0.00213
F7 0.00324 0.00298 0.00104
F8 0.00087 0.00104 -0.00067
F9 0.00068 0.00221 0.00011
F10 -0.00192 0.00210 0.00323
F11 0.00139 -0.00131 0.00069
F12 -0.00442 -0.00384 -0.00294
F13 0.00104 0.00083 0.00177
F14 -0.00076 -0.00034 0.00158
F15 0.00071 0.00024 0.00154
F16 0.00056 -0.00092 0.00111
F17 -0.05147 -0.04953 -0.07341
F18 -0.00064 -0.00088 -0.00013
K1 0.00087 0.00186 -0.00206
K2 -0.00018 -0.00006 -0.00115
Rb1 0.00008 -0.00056 -0.00078
Rb2 0.00016 -0.00001 -0.00133
Ag1 -0.00283 0.00152 0.00093
Ag2 -0.00049 -0.00471 0.00243
Sn1 0.00092 -0.00327 0.00215
Sn2 -0.00131 -0.01030 -0.00274
Sn3 0.00051 0.00028 -0.00263
Sn4 0.06219 0.05279 0.07410
Sn5 -0.00556 0.00479 -0.00100
Sn6 0.00080 0.00023 -0.00235

F17 moved by -0.00546 -0.01397 0.00002; energy -75652.839038
F1 0.00548 -0.00221 0.00427
F2 0.00007 0.00117 -0.00061
F3 0.00064 0.00018 -0.00024
F4 -0.00064 -0.00064 -0.00151
F5 0.00059 0.00049 -0.00080
F6 -0.00261 -0.00191 -0.00332
F7 -0.00506 -0.00226 -0.00202
F8 -0.00064 -0.00102 0.00097
F9 -0.00006 -0.00179 -0.00117
F10 0.00122 -0.00375 -0.00324
F11 0.00036 -0.00182 -0.00081
F12 0.00438 0.00440 0.00185
F13 -0.00043 0.00035 -0.00128
F14 0.00005 0.00027 -0.00023
F15 -0.00025 -0.00032 -0.00113
F16 0.00308 -0.00183 -0.00076
F17 0.05215 0.05023 0.07820
F18 -0.00019 0.00037 0.00015
K1 -0.00090 -0.00165 0.00228
K2 -0.00012 -0.00014 0.00053
Rb1 -0.00023 0.00053 0.00020
Rb2 0.00014 0.00007 0.00135
Ag1 0.00305 -0.00180 0.00054
Ag2 -0.00024 0.00463 -0.00210
Sn1 -0.00188 0.00357 -0.00149
Sn2 0.00130 0.01060 0.00500
Sn3 -0.00034 0.00012 0.00030
Sn4 -0.06331 -0.05200 -0.07781
Sn5 0.00421 -0.00356 0.00218
Sn6 0.00018 -0.00029 0.00071

F17 moved by 0.00151 0.00439 0.01426; energy -75652.838255
F1 0.00389 -0.00215 -0.00155
F2 -0.00023 0.00131 0.00263
F3 -0.00061 0.00003 -0.00091
F4 0.00040 0.00072 0.00218
F5 -0.00049 -0.00041 0.00245
F6 -0.00126 -0.00188 0.00004
F7 0.00464 0.00470 -0.00017
F8 0.00168 0.00045 -0.00256
F9 0.00175 0.00555 -0.00057
F10 -0.00350 0.00708 0.00412
F11 0.00138 -0.00116 0.00154
F12 0.00059 -0.00047 0.00399
F13 0.00122 0.00067 0.00419
F14 -0.00105 -0.00043 0.00403
F15 -0.00120 0.00018 0.00093
F16 0.00125 -0.00178 -0.00066
F17 -0.08548 -0.06142 -0.14962
F18 0.00548 -0.00118 0.00132
K1 0.00128 0.00095 -0.00310
K2 -0.00034 -0.00007 -0.00257
Rb1 -0.00016 0.00005 -0.00130
Rb2 0.00008 -0.00020 -0.00315
Ag1 -0.00288 0.00190 0.00174
Ag2 -0.00089 -0.00666 0.00187
Sn1 -0.00039 -0.00153 0.00372
Sn2 -0.00058 -0.01096 0.00548
Sn3 0.00074 0.00002 -0.00490
Sn4 0.08774 0.06151 0.13448
Sn5 -0.01409 0.00405 0.00267
Sn6 0.00104 0.00113 -0.00631

F17 moved by -0.00151 -0.00439 -0.01426; energy -75652.838173
F1 -0.00335 0.00139 0.00194
F2 0.00015 0.00140 -0.00165
F3 0.00077 0.00034 -0.00067
F4 -0.00089 -0.00108 -0.00271
F5 0.00087 0.00088 -0.00217
F6 -0.00018 0.00146 -0.00133
F7 -0.00638 -0.00389 -0.00084
F8 -0.00147 -0.00042 0.00287
F9 -0.00113 -0.00503 -0.00047
F10 0.00293 -0.00904 -0.00424
F11 0.00037 -0.00197 -0.00165
F12 -0.00073 0.00103 -0.00531
F13 -0.00061 0.00051 -0.00366
F14 0.00033 0.00036 -0.00265
F15 0.00162 -0.00027 -0.00055
F16 0.00244 -0.00099 0.00097
F17 0.09280 0.06682 0.16141
F18 -0.00619 0.00060 -0.00122
K1 -0.00136 -0.00076 0.00357
K2 0.00003 -0.00013 0.00194
Rb1 0.00001 -0.00009 0.00074
Rb2 0.00022 0.00026 0.00319
Ag1 0.00313 -0.00218 -0.00027
Ag2 0.00018 0.00663 -0.00155
Sn1 -0.00060 0.00185 -0.00310
Sn2 0.00053 0.01119 -0.00297
Sn3 -0.00058 0.00039 0.00255
Sn4 -0.09540 -0.06524 -0.14541
Sn5 0.01258 -0.00281 -0.00136
Sn6 -0.00006 -0.00119 0.00462

F18 moved by 0.01500 0.00002 -0.00003; energy -75652.838570
F1 0.00154 -0.00054 0.00005
F2 -0.00033 0.00185 -0.00135
F3 -0.00041 0.00008 -0.00122
F4 -0.00065 0.00010 -0.00121
F5 -0.00006 0.00027 -0.00070
F6 0.00342 0.00330 0.00165
F7 -0.00469 0.00112 0.00101
F8 -0.00009 0.00107 0.00120
F9 -0.00005 -0.00216 0.00101
F10 -0.00069 -0.00113 -0.00003
F11 0.00165 -0.00221 -0.00092
F12 0.00018 0.00058 -0.00095
F13 0.00106 0.00055 -0.00140
F14 0.00039 -0.00043 -0.00330
F15 0.01418 0.00744 -0.00070
F16 0.01712 -0.01324 -0.00906
F17 0.00159 -0.00077 0.00694
F18 -0.12771 -0.03302 0.08967
K1 0.01545 -0.00407 -0.00256
K2 0.00484 0.00163 0.00455
Rb1 0.00122 -0.00279 -0.00070
Rb2 -0.00031 0.00032 0.00073
Ag1 -0.00076 0.00129 0.00317
Ag2 -0.00040 -0.00014 0.00047
Sn1 0.00032 0.00012 -0.00009
Sn2 -0.00416 0.00310 -0.00286
Sn3 0.00080 -0.00079 0.00202
Sn4 -0.00193 -0.00012 -0.00305
Sn5 0.07914 0.03867 -0.08545
Sn6 -0.00067 -0.00010 0.00303

F18 moved by -0.01500 -0.00002 0.00003; energy -75652.838589
F1 -0.00102 -0.00025 0.00026
F2 0.00026 0.00084 0.00233
F3 0.00057 0.00031 -0.00035
F4 0.00015 -0.00048 0.00067
F5 0.00045 0.00022 0.00096
F6 -0.00491 -0.00381 -0.00295
F7 0.00273 -0.00062 -0.00204
F8 0.00031 -0.00105 -0.00089
F9 0.00070 0.00258 -0.00212
F10 -0.00003 -0.00052 0.00010
F11 0.00009 -0.00091 0.00081
F12 -0.00028 -0.00005 -0.00014
F13 -0.00046 0.00063 0.00194
F14 -0.00109 0.00037 0.00467
F15 -0.01343 -0.00725 0.00104
F16 -0.01303 0.01007 0.00909
F17 -0.00256 0.00132 -0.00553
F18 0.12549 0.02975 -0.08507
K1 -0.01701 0.00477 0.00300
K2 -0.00509 -0.00177 -0.00500
Rb1 -0.00138 0.00283 0.00013
Rb2 0.00061 -0.00025 -0.00070
Ag1 0.00099 -0.00157 -0.00171
Ag2 -0.00031 0.00012 -0.00014
Sn1 -0.00127 0.00015 0.00075
Sn2 0.00407 -0.00256 0.00533
Sn3 -0.00065 0.00120 -0.00436
Sn4 0.00263 0.00112 0.00273
Sn5 -0.07814 -0.03518 0.08194
Sn6 0.00164 0.00002 -0.00473

F18 moved by 0.00546 0.01397 -0.00002; energy -75652.838731
F1 0.00102 -0.00013 0.00004
F2 0.00019 0.00117 -0.00137
F3 -0.00033 -0.00001 -0.00118
F4 -0.00013 0.00036 -0.00178
F5 0.00009 0.00110 -0.00318
F6 0.00288 0.00322 0.00144
F7 -0.00134 0.02056 -0.00954
F8 -0.00011 0.00113 0.00234
F9 -0.00154 0.00049 0.00051
F10 -0.00042 -0.00140 -0.00006
F11 0.00107 -0.00147 -0.00090
F12 0.00021 0.00062 -0.00118
F13 0.00050 0.00026 -0.00068
F14 -0.00052 -0.00045 -0.00008
F15 0.01195 0.00591 -0.00055
F16 -0.00464 -0.00266 0.00445
F17 -0.00020 -0.00054 0.00234
F18 -0.07710 -0.08410 0.07939
K1 -0.00105 0.00151 -0.00007
K2 0.00327 0.00306 0.00405
Rb1 -0.00018 0.00812 -0.00121
Rb2 0.00022 -0.00061 0.00064
Ag1 -0.00047 0.00073 0.00312
Ag2 -0.00020 -0.00021 0.00045
Sn1 0.00073 0.00004 -0.00145
Sn2 0.00353 -0.00649 -0.00127
Sn3 -0.00009 -0.00129 0.00355
Sn4 -0.00084 0.00051 -0.00115
Sn5 0.06339 0.04994 -0.07802
Sn6 0.00011 0.00061 0.00132

F18 moved by -0.00546 -0.01397 0.00002; energy -75652.838749
F1 -0.00049 -0.00067 0.00028
F2 -0.00027 0.00154 0.00235
F3 0.00049 0.00040 -0.00041
F4 -0.00037 -0.00074 0.00128
F5 0.00031 -0.00063 0.00349
F6 -0.00440 -0.00366 -0.00273
F7 -0.00068 -0.01920 0.00812
F8 0.00034 -0.00111 -0.00208
F9 0.00220 -0.00010 -0.00162
F10 -0.00030 -0.00024 0.00014
F11 0.00068 -0.00166 0.00079
F12 -0.00031 -0.00009 0.00010
F13 0.00011 0.00092 0.00117
F14 -0.00018 0.00038 0.00140
F15 -0.01122 -0.00595 0.00092
F16 0.00823 -0.00003 -0.00404
F17 -0.00073 0.00108 -0.00083
F18 0.07329 0.08332 -0.07545
K1 0.00113 -0.00135 0.00024
K2 -0.00352 -0.00328 -0.00455
Rb1 0.00001 -0.00912 0.00069
Rb2 0.00008 0.00067 -0.00061
Ag1 0.00069 -0.00102 -0.00166
Ag2 -0.00051 0.00018 -0.00012
Sn1 -0.00170 0.00024 0.00214
Sn2 -0.00344 0.00688 0.00376
Sn3 0.00024 0.00171 -0.00594
Sn4 0.00153 0.00046 0.00078
Sn5 -0.06205 -0.04821 0.07535
Sn6 0.00086 -0.00069 -0.00296

F18 moved by 0.00151 0.00439 0.01426; energy -75652.838895
F1 -0.00110 -0.00106 0.00115
F2 -0.00021 0.00079 0.00340
F3 0.00088 0.00042 0.00228
F4 0.00099 0.00185 0.00186
F5 -0.00062 -0.00294 0.00415
F6 -0.00138 -0.00082 -0.00284
F7 -0.00066 0.00295 -0.00631
F8 -0.00038 -0.00062 0.00049
F9 0.00075 0.00152 -0.00259
F10 -0.00078 0.00004 0.00095
F11 0.00019 -0.00085 0.00177
F12 -0.00066 -0.00069 0.00131
F13 0.00223 0.00066 0.00247
F14 -0.00427 0.00042 0.00686
F15 0.00354 0.00205 -0.00996
F16 -0.00577 0.00299 0.00009
F17 0.00112 -0.00070 0.00247
F18 0.05870 0.01924 -0.10102
K1 0.00077 0.00012 0.00236
K2 0.00188 0.00154 0.00482
Rb1 0.00005 0.00583 0.00207
Rb2 0.00022 -0.00039 -0.00061
Ag1 0.00020 -0.00214 -0.00275
Ag2 -0.00014 -0.00036 -0.00043
Sn1 -0.00072 -0.00009 -0.00266
Sn2 0.00145 -0.00203 0.00488
Sn3 0.00018 0.00191 -0.00856
Sn4 0.00057 0.00019 -0.00240
Sn5 -0.05934 -0.03036 0.10437
Sn6 0.00229 0.00052 -0.00770

F18 moved by -0.00151 -0.00439 -0.01426; energy -75652.838897
F1 0.00164 0.00027 -0.00084
F2 0.00012 0.00190 -0.00242
F3 -0.00071 -0.00003 -0.00382
F4 -0.00149 -0.00219 -0.00240
F5 0.00102 0.00338 -0.00386
F6 -0.00004 0.00040 0.00158
F7 -0.00132 -0.00246 0.00526
F8 0.00059 0.00064 -0.00017
F9 -0.00011 -0.00112 0.00150
F10 0.00006 -0.00169 -0.00086
F11 0.00156 -0.00228 -0.00188
F12 0.00055 0.00121 -0.00239
F13 -0.00160 0.00052 -0.00199
F14 0.00349 -0.00046 -0.00542
F15 -0.00311 -0.00216 0.01044
F16 0.00952 -0.00579 0.00030
F17 -0.00211 0.00128 -0.00103
F18 -0.06317 -0.02203 0.10245
K1 -0.00068 0.00005 -0.00217
K2 -0.00182 -0.00155 -0.00479
Rb1 -0.00020 -0.00587 -0.00258
Rb2 0.00008 0.00044 0.00066
Ag1 0.00005 0.00188 0.00421
Ag2 -0.00057 0.00035 0.00075
Sn1 -0.00025 0.00035 0.00329
Sn2 -0.00150 0.00250 -0.00248
Sn3 -0.00002 -0.00149 0.00619
Sn4 0.00012 0.00081 0.00204
Sn5 0.06117 0.03372 -0.10559
Sn6 -0.00128 -0.00058 0.00601

K1 moved by 0.01500 0.00002 -0.00003; energy -75652.839098
F1 0.00034 -0.00051 -0.00013
F2 0.00049 0.00187 -0.00072
F3 -0.00005 0.00025 -0.00086
F4 -0.00082 0.00022 0.00000
F5 -0.00038 0.00055 0.00006
F6 0.00039 0.00152 -0.00077
F7 -0.00351 -0.00159 0.00169
F8 -0.00013 0.00026 0.00026
F9 0.00135 0.00185 -0.00074
F10 -0.00042 -0.00073 0.00016
F11 0.00140 -0.00109 0.00101
F12 0.00010 0.00024 -0.00032
F13 0.00491 0.00179 0.00053
F14 0.00430 0.00152 0.00100
F15 0.01299 -0.00568 -0.00129
F16 -0.00071 -0.00265 -0.00157
F17 0.00145 0.00048 0.00185
F18 0.01667 -0.00804 0.00124
K1 -0.05766 0.00550 0.00057
K2 0.00610 -0.00002 -0.00035
Rb1 0.00191 -0.00494 -0.00023
Rb2 -0.00026 0.00276 -0.00004
Ag1 -0.00014 -0.00020 0.00058
Ag2 -0.00034 0.00003 0.00016
Sn1 -0.00005 -0.00018 0.00030
Sn2 -0.00175 0.00667 0.00120
Sn3 0.00100 -0.00116 -0.00130
Sn4 -0.00137 0.00031 -0.00098
Sn5 0.02049 0.00239 -0.00046
Sn6 -0.00625 -0.00141 -0.00078

K1 moved by -0.01500 -0.00002 0.00003; energy -75652.839099
F1 0.00018 -0.00028 0.00044
F2 -0.00055 0.00081 0.00169
F3 0.00021 0.00014 -0.00072
F4 0.00031 -0.00060 -0.00056
F5 0.00077 -0.00006 0.00019
F6 -0.00180 -0.00189 -0.00050
F7 0.00156 0.00217 -0.00276
F8 0.00035 -0.00023 0.00006
F9 -0.00073 -0.00153 -0.00036
F10 -0.00030 -0.00093 -0.00008
F11 0.00034 -0.00203 -0.00112
F12 -0.00020 0.00029 -0.00077
F13 -0.00437 -0.00066 0.00012
F14 -0.00492 -0.00154 0.00055
F15 -0.01408 0.00602 0.00148
F16 0.00439 -0.00009 0.00193
F17 -0.00238 0.00006 -0.00042
F18 -0.01582 0.00699 -0.00146
K1 0.05749 -0.00516 -0.00008
K2 -0.00641 -0.00018 -0.00020
Rb1 -0.00206 0.00491 -0.00034
Rb2 0.00056 -0.00271 0.00007
Ag1 0.00037 -0.00007 0.00088
Ag2 -0.00036 -0.00005 0.00017
Sn1 -0.00089 0.00046 0.00036
Sn2 0.00170 -0.00622 0.00127
Sn3 -0.00083 0.00157 -0.00100
Sn4 0.00208 0.00068 0.00067
Sn5 -0.02180 -0.00122 0.00144
Sn6 0.00723 0.00134 -0.00094

K1 moved by 0.00546 0.01397 -0.00002; energy -75652.839114
F1 0.00044 -0.00051 0.00055
F2 0.00084 0.00131 0.00217
F3 0.00005 0.00022 -0.00078
F4 -0.00019 -0.00067 -0.00033
F5 0.00027 -0.00036 0.00018
F6 -0.00137 0.01392 -0.00132
F7 -0.00367 -0.00139 0.00175
F8 0.00024 -0.00035 -0.00003
F9 -0.00088 0.01886 -0.00050
F10 -0.00041 -0.00065 0.00008
F11 0.00158 -0.00159 -0.00141
F12 -0.00004 0.00024 -0.00034
F13 0.00329 0.00336 0.00033
F14 0.00275 0.00304 0.00100
F15 0.00237 0.00038 -0.00004
F16 -0.00039 -0.00296 -0.00157
F17 0.00029 0.00208 0.00144
F18 0.00135 0.00006 0.00003
K1 -0.01591 -0.05354 0.00098
K2 0.00220 -0.00140 -0.00040
Rb1 -0.00390 0.00360 -0.00032
Rb2 0.00247 0.00581 0.00004
Ag1 0.00006 -0.00015 0.00069
Ag2 -0.00053 -0.00006 -0.00006
Sn1 -0.00064 0.00045 0.00025
Sn2 0.00910 0.01779 0.00023
Sn3 -0.00107 0.00179 -0.00128
Sn4 -0.00033 -0.00064 -0.00049
Sn5 0.00530 -0.00366 0.00056
Sn6 -0.00322 -0.00496 -0.00136

K1 moved by -0.00546 -0.01397 0.00002; energy -75652.839112
F1 0.00010 -0.00028 -0.00025
F2 -0.00092 0.00137 -0.00121
F3 0.00012 0.00018 -0.00079
F4 -0.00033 0.00031 -0.00022
F5 0.00013 0.00082 0.00007
F6 -0.00022 -0.01593 -0.00027
F7 0.00165 0.00206 -0.00282
F8 -0.00003 0.00038 0.00035
F9 0.00161 -0.01676 -0.00094
F10 -0.00030 -0.00102 -0.00001
F11 0.00018 -0.00152 0.00129
F12 -0.00007 0.00029 -0.00076
F13 -0.00274 -0.00220 0.00030
F14 -0.00340 -0.00309 0.00051
F15 -0.00185 -0.00044 0.00047
F16 0.00413 0.00013 0.00193
F17 -0.00124 -0.00153 0.00001
F18 -0.00224 -0.00055 -0.00002
K1 0.01595 0.05359 -0.00025
K2 -0.00250 0.00120 -0.00022
Rb1 0.00376 -0.00363 -0.00026
Rb2 -0.00217 -0.00575 0.00007
Ag1 0.00016 -0.00012 0.00079
Ag2 -0.00018 0.00004 0.00038
Sn1 -0.00031 -0.00018 0.00040
Sn2 -0.00912 -0.01734 0.00200
Sn3 0.00123 -0.00138 -0.00102
Sn4 0.00103 0.00164 0.00018
Sn5 -0.00663 0.00482 0.00066
Sn6 0.00420 0.00489 -0.00038

K1 moved by 0.00151 0.00439 0.01426; energy -75652.839276
F1 -0.00038 0.00026 -0.00115
F2 -0.00135 0.00340 -0.00228
F3 -0.00094 -0.00015 -0.00267
F4 -0.00073 -0.00099 -0.00091
F5 0.00080 0.00049 -0.00039
F6 -0.00064 0.00794 0.00173
F7 -0.00080 0.00051 0.00037
F8 0.00099 0.00002 -0.00100
F9 -0.00015 0.00203 0.00178
F10 0.00034 -0.00165 -0.00106
F11 0.00245 -0.00376 -0.00353
F12 0.00079 0.00158 -0.00311
F13 -0.00312 -0.00057 0.00270
F14 0.00482 0.00344 0.00353
F15 0.00371 -0.00066 0.00273
F16 0.00015 -0.00254 -0.00037
F17 -0.00217 -0.00060 -0.00189
F18 -0.00275 0.00085 0.00229
K1 -0.00408 -0.01614 -0.03053
K2 0.00045 -0.00059 -0.00081
Rb1 -0.00134 0.00117 -0.00271
Rb2 0.00094 0.00187 -0.00016
Ag1 0.00033 -0.00023 0.00137
Ag2 -0.00082 0.00072 0.00135
Sn1 -0.00039 -0.00016 0.00303
Sn2 0.00245 0.00428 0.00179
Sn3 -0.00012 0.00068 0.00214
Sn4 0.00209 0.00187 0.00964
Sn5 -0.00056 -0.00055 0.00042
Sn6 0.00009 -0.00250 0.01784

K1 moved by -0.00151 -0.00439 -0.01426; energy -75652.839277
F1 0.00092 -0.00106 0.00146
F2 0.00126 -0.00068 0.00323
F3 0.00109 0.00054 0.00108
F4 0.00023 0.00062 0.00038
F5 -0.00041 -0.00002 0.00068
F6 -0.00084 -0.00872 -0.00296
F7 -0.00116 0.00014 -0.00151
F8 -0.00076 0.00002 0.00130
F9 0.00081 -0.00171 -0.00291
F10 -0.00107 0.00000 0.00113
F11 -0.00067 0.00060 0.00337
F12 -0.00089 -0.00105 0.00202
F13 0.00352 0.00162 -0.00183
F14 -0.00510 -0.00331 -0.00145
F15 -0.00325 0.00057 -0.00226
F16 0.00355 -0.00026 0.00068
F17 0.00132 0.00118 0.00305
F18 0.00185 -0.00130 -0.00224
K1 0.00386 0.01669 0.02969
K2 -0.00073 0.00038 0.00016
Rb1 0.00120 -0.00122 0.00213
Rb2 -0.00063 -0.00178 0.00017
Ag1 -0.00012 -0.00004 0.00011
Ag2 0.00011 -0.00075 -0.00100
Sn1 -0.00056 0.00044 -0.00236
Sn2 -0.00251 -0.00391 0.00073
Sn3 0.00027 -0.00026 -0.00447
Sn4 -0.00139 -0.00087 -0.01006
Sn5 -0.00076 0.00174 0.00086
Sn6 0.00087 0.00237 -0.01921

K2 moved by 0.01500 0.00002 -0.00003; energy -75652.839106
F1 0.00047 -0.00052 0.00025
F2 -0.00275 -0.00050 0.00278
F3 0.00221 0.00040 -0.00069
F4 0.00074 0.00154 -0.00049
F5 0.00118 0.00196 0.00016
F6 -0.00124 0.00017 -0.00037
F7 -0.00054 0.00087 -0.00166
F8 0.00023 0.00001 0.00028
F9 -0.00020 0.00043 -0.00061
F10 -0.00041 -0.00056 0.00046
F11 -0.00156 -0.00336 -0.00201
F12 -0.00037 0.00057 -0.00080
F13 0.01496 -0.00580 -0.00124
F14 0.01413 -0.00717 0.00210
F15 0.00485 0.00116 0.00035
F16 0.00250 -0.00110 0.00107
F17 -0.00060 0.00029 0.00056
F18 0.00451 0.00142 0.00078
K1 0.00624 0.00018 -0.00001
K2 -0.05650 0.00486 -0.00039
Rb1 -0.00044 0.00243 -0.00036
Rb2 0.00218 -0.00496 0.00004
Ag1 0.00021 -0.00014 0.00075
Ag2 -0.00054 -0.00022 -0.00004
Sn1 -0.00207 -0.00005 -0.00008
Sn2 0.00071 -0.00087 0.00108
Sn3 -0.00197 0.00761 -0.00124
Sn4 0.00074 0.00011 -0.00015
Sn5 -0.00760 -0.00078 0.00093
Sn6 0.02091 0.00201 -0.00148

K2 moved by -0.01500 -0.00002 0.00003; energy -75652.839110
F1 0.00008 -0.00029 0.00007
F2 0.00265 0.00326 -0.00185
F3 -0.00205 0.00000 -0.00084
F4 -0.00127 -0.00197 -0.00004
F5 -0.00077 -0.00141 0.00013
F6 -0.00020 -0.00058 -0.00087
F7 -0.00145 -0.00022 0.00054
F8 -0.00001 0.00002 0.00003
F9 0.00084 -0.00005 -0.00048
F10 -0.00032 -0.00109 -0.00038
F11 0.00332 0.00016 0.00186
F12 0.00027 -0.00003 -0.00030
F13 -0.01282 0.00653 0.00197
F14 -0.01642 0.00762 -0.00052
F15 -0.00433 -0.00120 -0.00007
F16 0.00120 -0.00171 -0.00074
F17 -0.00036 0.00025 0.00093
F18 -0.00541 -0.00198 -0.00098
K1 -0.00627 0.00003 0.00013
K2 0.05626 -0.00512 -0.00050
Rb1 0.00030 -0.00246 -0.00020
Rb2 -0.00188 0.00501 -0.00001
Ag1 0.00001 -0.00013 0.00072
Ag2 -0.00018 0.00020 0.00038
Sn1 0.00109 0.00031 0.00069
Sn2 -0.00073 0.00132 0.00133
Sn3 0.00214 -0.00720 -0.00113
Sn4 -0.00005 0.00088 -0.00020
Sn5 0.00628 0.00194 0.00032
Sn6 -0.01994 -0.00210 0.00003

K2 moved by 0.00546 0.01397 -0.00002; energy -75652.839089
F1 0.00038 -0.00051 0.00034
F2 -0.00281 -0.00038 0.00275
F3 0.00119 0.00212 -0.00049
F4 -0.00096 0.01691 -0.00138
F5 -0.00092 0.01785 0.00196
F6 -0.00065 -0.00065 -0.00068
F7 -0.00020 0.00035 0.00104
F8 0.00013 0.00003 0.00037
F9 0.00036 -0.00031 -0.00046
F10 -0.00043 -0.00066 -0.00027
F11 -0.00154 -0.00362 -0.00198
F12 0.00009 -0.00011 -0.00039
F13 0.00220 0.00097 -0.00006
F14 0.00153 0.00043 0.00063
F15 0.00318 0.00274 0.00033
F16 0.00245 -0.00133 -0.00108
F17 -0.00047 0.00030 0.00069
F18 0.00295 0.00291 0.00080
K1 0.00234 -0.00120 0.00000
K2 -0.01597 -0.05676 -0.00023
Rb1 0.00204 0.00512 -0.00041
Rb2 -0.00373 0.00373 0.00001
Ag1 0.00002 -0.00026 0.00063
Ag2 -0.00040 -0.00005 0.00007
Sn1 -0.00136 -0.00146 -0.00051
Sn2 -0.00098 0.00155 0.00098
Sn3 0.00965 0.01995 -0.00210
Sn4 0.00023 0.00092 -0.00018
Sn5 -0.00449 -0.00430 0.00048
Sn6 0.00620 -0.00429 -0.00091

K2 moved by -0.00546 -0.01397 0.00002; energy -75652.839093
F1 0.00016 -0.00029 -0.00003
F2 0.00278 0.00304 -0.00183
F3 -0.00103 -0.00174 -0.00103
F4 0.00060 -0.01560 0.00108
F5 0.00121 -0.01915 -0.00149
F6 -0.00077 0.00022 -0.00057
F7 -0.00177 0.00031 -0.00215
F8 0.00009 0.00000 -0.00005
F9 0.00027 0.00072 -0.00062
F10 -0.00029 -0.00099 0.00034
F11 0.00324 0.00051 0.00184
F12 -0.00019 0.00064 -0.00071
F13 -0.00166 0.00020 0.00056
F14 -0.00216 -0.00051 0.00072
F15 -0.00268 -0.00280 -0.00002
F16 0.00124 -0.00148 0.00141
F17 -0.00048 0.00024 0.00079
F18 -0.00382 -0.00343 -0.00094
K1 -0.00237 0.00140 0.00020
K2 0.01565 0.05670 -0.00074
Rb1 -0.00219 -0.00515 -0.00024
Rb2 0.00402 -0.00367 0.00003
Ag1 0.00020 -0.00002 0.00085
Ag2 -0.00031 0.00002 0.00025
Sn1 0.00039 0.00172 0.00112
Sn2 0.00096 -0.00110 0.00142
Sn3 -0.00949 -0.01955 -0.00003
Sn4 0.00047 0.00006 -0.00017
Sn5 0.00317 0.00546 0.00079
Sn6 -0.00522 0.00424 -0.00078

K2 moved by 0.00151 0.00439 0.01426; energy -75652.839246
F1 -0.00001 0.00062 -0.00094
F2 0.00011 0.00153 0.00164
F3 -0.00247 -0.00121 -0.00042
F4 -0.00021 0.00803 0.00166
F5 -0.00034 0.00379 0.00288
F6 -0.00123 -0.00112 -0.00156
F7 -0.00242 0.00253 -0.00335
F8 0.00141 0.00047 -0.00237
F9 0.00104 0.00061 -0.00138
F10 0.00009 -0.00200 -0.00163
F11 -0.00082 -0.00310 -0.00040
F12 0.00029 0.00082 -0.00146
F13 0.00367 -0.00001 0.00269
F14 -0.00259 0.00111 0.00301
F15 -0.00281 -0.00094 0.00225
F16 0.00320 -0.00330 -0.00330
F17 -0.00162 -0.00013 -0.00127
F18 0.00491 0.00323 0.00338
K1 0.00056 -0.00037 -0.00038
K2 -0.00421 -0.01782 -0.03350
Rb1 0.00064 0.00151 -0.00013
Rb2 -0.00114 0.00128 -0.00242
Ag1 -0.00019 0.00032 0.00168
Ag2 0.00008 -0.00039 0.00091
Sn1 0.00151 0.00090 0.01060
Sn2 -0.00019 0.00035 0.00485
Sn3 0.00286 0.00487 -0.00201
Sn4 0.00005 0.00113 0.00265
Sn5 -0.00079 -0.00136 0.01926
Sn6 0.00059 -0.00140 -0.00103

K2 moved by -0.00151 -0.00439 -0.01426; energy -75652.839251
F1 0.00055 -0.00140 0.00126
F2 -0.00020 0.00116 -0.00065
F3 0.00252 0.00149 -0.00071
F4 -0.00026 -0.00813 -0.00226
F5 0.00072 -0.00328 -0.00254
F6 -0.00020 0.00069 0.00029
F7 0.00046 -0.00191 0.00225
F8 -0.00118 -0.00044 0.00268
F9 -0.00040 -0.00021 0.00028
F10 -0.00080 0.00033 0.00169
F11 0.00256 -0.00004 0.00030
F12 -0.00040 -0.00031 0.00039
F13 -0.00309 0.00119 -0.00222
F14 0.00196 -0.00122 -0.00169
F15 0.00346 0.00098 -0.00219
F16 0.00047 0.00052 0.00367
F17 0.00067 0.00067 0.00277
F18 -0.00619 -0.00397 -0.00417
K1 -0.00061 0.00058 0.00060
K2 0.00418 0.01751 0.03382
Rb1 -0.00080 -0.00158 -0.00042
Rb2 0.00144 -0.00121 0.00247
Ag1 0.00041 -0.00059 -0.00021
Ag2 -0.00078 0.00036 -0.00059
Sn1 -0.00246 -0.00065 -0.00987
Sn2 0.00017 0.00009 -0.00243
Sn3 -0.00267 -0.00439 -0.00041
Sn4 0.00063 -0.00014 -0.00302
Sn5 -0.00052 0.00257 -0.01837
Sn6 0.00039 0.00130 -0.00073

Rb1 moved by 0.01500 0.00002 -0.00003; energy -75652.839160
F1 0.00047 -0.00053 0.00055
F2 0.00035 0.00189 0.00178
F3 0.00021 0.00012 -0.00102
F4 0.00286 0.00154 -0.00108
F5 0.00376 0.00220 0.00118
F6 0.00461 -0.00511 -0.00291
F7 0.00077 0.00094 -0.00214
F8 0.00223 0.00020 0.00126
F9 0.00922 -0.00569 0.00190
F10 -0.00040 -0.00056 -0.00016
F11 0.00108 -0.00100 -0.00133
F12 -0.00016 0.00029 -0.00052
F13 -0.00012 0.00084 0.00016
F14 -0.00077 0.00017 0.00069
F15 0.00175 -0.00079 0.00015
F16 0.00352 -0.00153 0.00154
F17 -0.00086 0.00059 0.00060
F18 0.00090 -0.00087 0.00018
K1 0.00197 -0.00478 0.00006
K2 -0.00052 0.00232 -0.00026
Rb1 -0.04937 -0.00069 -0.00310
Rb2 0.00558 0.00014 -0.00015
Ag1 0.00023 -0.00025 0.00082
Ag2 -0.00054 -0.00015 0.00011
Sn1 -0.00228 0.00037 0.00039
Sn2 0.02284 0.00148 0.00156
Sn3 -0.00520 -0.00128 -0.00040
Sn4 0.00084 -0.00008 0.00005
Sn5 -0.00425 0.01151 0.00086
Sn6 0.00129 -0.00128 -0.00080

Rb1 moved by -0.01500 -0.00002 0.00003; energy -75652.839163
F1 0.00008 -0.00027 -0.00024
F2 -0.00046 0.00082 -0.00082
F3 -0.00005 0.00027 -0.00055
F4 -0.00337 -0.00194 0.00066
F5 -0.00334 -0.00169 -0.00076
F6 -0.00690 0.00501 0.00156
F7 -0.00305 -0.00046 0.00092
F8 -0.00198 -0.00017 -0.00099
F9 -0.00755 0.00571 -0.00309
F10 -0.00032 -0.00109 0.00023
F11 0.00069 -0.00214 0.00121
F12 0.00006 0.00024 -0.00057
F13 0.00073 0.00032 0.00033
F14 0.00006 -0.00022 0.00064
F15 -0.00132 0.00075 0.00026
F16 0.00045 -0.00114 -0.00133
F17 -0.00010 -0.00004 0.00089
F18 -0.00169 0.00032 -0.00018
K1 -0.00200 0.00498 0.00013
K2 0.00022 -0.00252 -0.00037
Rb1 0.04909 0.00076 0.00292
Rb2 -0.00528 -0.00008 0.00026
Ag1 -0.00001 -0.00002 0.00065
Ag2 -0.00018 0.00014 0.00020
Sn1 0.00128 -0.00010 0.00032
Sn2 -0.02288 -0.00104 0.00064
Sn3 0.00535 0.00168 -0.00202
Sn4 -0.00015 0.00107 -0.00041
Sn5 0.00294 -0.01035 0.00035
Sn6 -0.00031 0.00120 -0.00083

Rb1 moved by 0.00546 0.01397 -0.00002; energy -75652.839148
F1 0.00037 -0.00058 -0.00037
F2 0.00056 0.00160 -0.00065
F3 0.00011 0.00018 -0.00100
F4 0.00233 0.00312 -0.00096
F5 0.00331 0.00357 0.00141
F6 -0.00088 0.00156 -0.00062
F7 0.00026 0.00173 -0.00224
F8 0.00098 0.00118 0.00068
F9 0.00032 0.00161 -0.00050
F10 -0.00042 -0.00072 0.00002
F11 0.00134 -0.00113 0.00069
F12 -0.00002 0.00028 -0.00059
F13 0.00048 0.00003 0.00046
F14 -0.00030 -0.00062 0.00054
F15 -0.00237 0.00705 -0.00261
F16 0.00263 -0.00046 0.00157
F17 -0.00037 -0.00025 0.00094
F18 -0.00254 0.00972 0.00310
K1 -0.00389 0.00374 0.00008
K2 0.00198 0.00503 -0.00029
Rb1 -0.01859 -0.04746 -0.00158
Rb2 0.00227 -0.00124 -0.00005
Ag1 0.00009 -0.00028 0.00074
Ag2 -0.00032 -0.00005 0.00027
Sn1 -0.00094 -0.00085 0.00015
Sn2 0.00817 -0.00653 0.00182
Sn3 -0.00320 -0.00494 -0.00053
Sn4 -0.00006 0.00092 -0.00023
Sn5 0.00896 0.02281 0.00046
Sn6 -0.00028 0.00098 -0.00070

Rb1 moved by -0.00546 -0.01397 0.00002; energy -75652.839150
F1 0.00017 -0.00022 0.00068
F2 -0.00064 0.00111 0.00162
F3 0.00005 0.00022 -0.00059
F4 -0.00288 -0.00352 0.00058
F5 -0.00286 -0.00307 -0.00096
F6 -0.00053 -0.00202 -0.00066
F7 -0.00250 -0.00132 0.00103
F8 -0.00074 -0.00114 -0.00038
F9 0.00028 -0.00119 -0.00062
F10 -0.00030 -0.00093 0.00005
F11 0.00042 -0.00202 -0.00080
F12 -0.00008 0.00024 -0.00050
F13 0.00011 0.00115 0.00002
F14 -0.00040 0.00055 0.00078
F15 0.00280 -0.00809 0.00300
F16 0.00128 -0.00212 -0.00135
F17 -0.00057 0.00079 0.00056
F18 0.00176 -0.00914 -0.00311
K1 0.00385 -0.00353 0.00012
K2 -0.00228 -0.00522 -0.00026
Rb1 0.01849 0.04732 0.00119
Rb2 -0.00197 0.00130 0.00007
Ag1 0.00014 0.00001 0.00072
Ag2 -0.00039 0.00002 0.00005
Sn1 -0.00005 0.00111 0.00057
Sn2 -0.00820 0.00699 0.00064
Sn3 0.00335 0.00534 -0.00188
Sn4 0.00075 0.00006 -0.00014
Sn5 -0.01029 -0.02164 0.00048
Sn6 0.00126 -0.00105 -0.00092

Rb1 moved by 0.00151 0.00439 0.01426; energy -75652.839191
F1 0.00092 -0.00174 -0.00170
F2 0.00141 -0.00095 -0.00338
F3 -0.00103 -0.00104 -0.00378
F4 -0.00293 -0.00256 0.00254
F5 0.00563 0.00463 0.00418
F6 0.00012 0.00029 0.00195
F7 -0.00011 0.00099 0.00047
F8 0.00529 0.00134 0.00569
F9 -0.00145 0.00090 0.00199
F10 -0.00061 0.00038 -0.00124
F11 -0.00016 0.00037 -0.00286
F12 0.00063 0.00086 -0.00243
F13 -0.00049 0.00009 -0.00072
F14 0.00047 0.00029 -0.00050
F15 -0.00028 0.00318 0.00196
F16 0.00139 -0.00124 0.00222
F17 -0.00105 -0.00017 -0.00008
F18 -0.00148 0.00192 0.00357
K1 -0.00121 0.00126 -0.00233
K2 0.00046 0.00144 -0.00016
Rb1 -0.00807 -0.01519 -0.04181
Rb2 0.00060 -0.00034 0.00021
Ag1 0.00043 -0.00057 0.00167
Ag2 -0.00094 0.00023 0.00097
Sn1 -0.00353 -0.00130 0.01126
Sn2 0.00349 -0.00161 0.00024
Sn3 -0.00068 -0.00043 0.01722
Sn4 0.00027 0.00070 0.00253
Sn5 0.00268 0.00751 -0.00100
Sn6 0.00024 0.00074 0.00333

Rb1 moved by -0.00151 -0.00439 -0.01426; energy -75652.839201
F1 -0.00039 0.00097 0.00202
F2 -0.00146 0.00362 0.00430
F3 0.00119 0.00143 0.00220
F4 0.00228 0.00204 -0.00272
F5 -0.00486 -0.00388 -0.00319
F6 -0.00152 -0.00075 -0.00322
F7 -0.00199 -0.00044 -0.00163
F8 -0.00531 -0.00131 -0.00627
F9 0.00206 -0.00047 -0.00309
F10 -0.00011 -0.00204 0.00131
F11 0.00190 -0.00348 0.00273
F12 -0.00073 -0.00032 0.00133
F13 0.00109 0.00108 0.00122
F14 -0.00118 -0.00036 0.00186
F15 0.00071 -0.00336 -0.00150
F16 0.00232 -0.00153 -0.00192
F17 0.00009 0.00070 0.00155
F18 0.00069 -0.00240 -0.00360
K1 0.00118 -0.00105 0.00250
K2 -0.00074 -0.00160 -0.00049
Rb1 0.00810 0.01522 0.04087
Rb2 -0.00029 0.00039 -0.00020
Ag1 -0.00021 0.00030 -0.00019
Ag2 0.00023 -0.00026 -0.00063
Sn1 0.00261 0.00160 -0.01070
Sn2 -0.00358 0.00208 0.00231
Sn3 0.00083 0.00079 -0.01929
Sn4 0.00042 0.00028 -0.00286
Sn5 -0.00402 -0.00646 0.00227
Sn6 0.00073 -0.00080 -0.00497

Rb2 moved by 0.01500 0.00002 -0.00003; energy -75652.839163
F1 0.00031 -0.00050 0.00009
F2 0.00096 0.00139 -0.00140
F3 -0.00034 0.00050 -0.00059
F4 0.00742 -0.00600 -0.00228
F5 0.00906 -0.00555 0.00270
F6 0.00229 0.00154 -0.00143
F7 -0.00057 0.00091 0.00089
F8 0.00004 0.00006 0.00022
F9 0.00355 0.00171 -0.00036
F10 -0.00049 -0.00071 -0.00045
F11 0.00093 -0.00196 0.00186
F12 0.00141 0.00057 -0.00018
F13 0.00186 -0.00005 0.00026
F14 0.00090 -0.00040 0.00077
F15 -0.00023 0.00029 0.00017
F16 0.00192 -0.00079 -0.00108
F17 -0.00037 0.00024 0.00067
F18 -0.00087 -0.00001 0.00006
K1 -0.00043 0.00276 0.00015
K2 0.00188 -0.00505 -0.00035
Rb1 0.00535 0.00014 -0.00048
Rb2 -0.04917 0.00216 -0.00070
Ag1 -0.00015 -0.00014 0.00070
Ag2 -0.00033 0.00006 0.00029
Sn1 -0.00011 -0.00041 0.00031
Sn2 -0.00505 -0.00120 0.00156
Sn3 0.02345 0.00128 -0.00132
Sn4 -0.00076 0.00051 -0.00035
Sn5 0.00030 -0.00088 0.00053
Sn6 -0.00275 0.00950 -0.00027

Rb2 moved by -0.01500 -0.00002 0.00003; energy -75652.839158
F1 0.00022 -0.00029 0.00022
F2 -0.00078 0.00142 0.00244
F3 0.00050 -0.00012 -0.00100
F4 -0.00697 0.00526 0.00184
F5 -0.00976 0.00642 -0.00235
F6 -0.00371 -0.00194 0.00005
F7 -0.00138 -0.00028 -0.00200
F8 0.00018 -0.00003 0.00010
F9 -0.00294 -0.00135 -0.00087
F10 -0.00022 -0.00095 0.00052
F11 0.00059 -0.00126 -0.00189
F12 -0.00152 -0.00006 -0.00090
F13 -0.00124 0.00119 0.00025
F14 -0.00162 0.00038 0.00059
F15 0.00068 -0.00035 0.00028
F16 0.00175 -0.00200 0.00142
F17 -0.00058 0.00030 0.00081
F18 0.00007 -0.00051 -0.00003
K1 0.00039 -0.00255 0.00004
K2 -0.00218 0.00485 -0.00027
Rb1 -0.00550 -0.00017 -0.00017
Rb2 0.04959 -0.00219 0.00041
Ag1 0.00038 -0.00014 0.00078
Ag2 -0.00038 -0.00009 0.00004
Sn1 -0.00083 0.00068 0.00036
Sn2 0.00502 0.00165 0.00095
Sn3 -0.02329 -0.00086 -0.00078
Sn4 0.00147 0.00050 -0.00005
Sn5 -0.00162 0.00206 0.00062
Sn6 0.00371 -0.00957 -0.00140

Rb2 moved by 0.00546 0.01397 -0.00002; energy -75652.839171
F1 0.00045 -0.00051 -0.00007
F2 0.00035 0.00228 -0.00134
F3 0.00023 -0.00024 -0.00093
F4 -0.00026 0.00140 -0.00024
F5 0.00032 0.00150 0.00022
F6 0.00189 0.00327 -0.00162
F7 -0.00037 0.00057 -0.00177
F8 0.00011 0.00003 0.00018
F9 0.00289 0.00310 -0.00050
F10 -0.00042 -0.00063 0.00040
F11 0.00024 -0.00085 0.00184
F12 0.00084 0.00217 0.00020
F13 -0.00222 0.00867 -0.00204
F14 -0.00264 0.00925 0.00311
F15 0.00043 -0.00069 0.00044
F16 0.00235 -0.00108 0.00091
F17 -0.00049 0.00024 0.00051
F18 -0.00032 -0.00090 -0.00017
K1 0.00237 0.00586 0.00012
K2 -0.00406 0.00361 -0.00031
Rb1 0.00200 -0.00127 -0.00030
Rb2 -0.01578 -0.04544 -0.00137
Ag1 0.00000 -0.00007 0.00078
Ag2 -0.00048 -0.00010 0.00023
Sn1 -0.00078 0.00068 0.00055
Sn2 -0.00316 -0.00475 0.00182
Sn3 0.00833 -0.00694 -0.00102
Sn4 -0.00007 -0.00101 -0.00019
Sn5 -0.00153 0.00172 0.00070
Sn6 0.00978 0.02010 -0.00013

Rb2 moved by -0.00546 -0.01397 0.00002; energy -75652.839168
F1 0.00008 -0.00028 0.00038
F2 -0.00022 0.00062 0.00239
F3 -0.00008 0.00063 -0.00066
F4 -0.00027 -0.00175 -0.00028
F5 0.00011 -0.00106 0.00007
F6 -0.00327 -0.00366 0.00018
F7 -0.00160 0.00005 0.00066
F8 0.00011 0.00000 0.00012
F9 -0.00230 -0.00273 -0.00075
F10 -0.00030 -0.00104 -0.00032
F11 0.00135 -0.00246 -0.00187
F12 -0.00095 -0.00166 -0.00124
F13 0.00284 -0.00654 0.00263
F14 0.00190 -0.01041 -0.00166
F15 0.00004 0.00060 0.00001
F16 0.00134 -0.00170 -0.00059
F17 -0.00047 0.00030 0.00099
F18 -0.00050 0.00040 0.00021
K1 -0.00241 -0.00565 -0.00001
K2 0.00376 -0.00382 -0.00031
Rb1 -0.00215 0.00123 -0.00026
Rb2 0.01602 0.04561 0.00111
Ag1 0.00022 -0.00020 0.00069
Ag2 -0.00023 0.00009 0.00011
Sn1 -0.00017 -0.00041 0.00012
Sn2 0.00314 0.00520 0.00069
Sn3 -0.00816 0.00733 -0.00134
Sn4 0.00078 0.00202 -0.00022
Sn5 0.00022 -0.00055 0.00045
Sn6 -0.00879 -0.02018 -0.00129

Rb2 moved by 0.00151 0.00439 0.01426; energy -75652.839231
F1 0.00106 -0.00104 -0.00115
F2 0.00021 0.00170 0.00128
F3 -0.00039 -0.00051 -0.00179
F4 0.00097 0.00015 0.00218
F5 -0.00128 0.00082 0.00258
F6 -0.00329 -0.00260 0.00173
F7 0.00029 -0.00175 -0.00440
F8 0.00117 0.00032 -0.00175
F9 0.00455 0.00360 0.00071
F10 -0.00134 0.00048 -0.00141
F11 0.00072 -0.00138 0.00180
F12 0.00279 0.00481 0.00385
F13 -0.00032 0.00427 0.00205
F14 -0.00137 0.00133 0.00388
F15 -0.00051 -0.00052 -0.00058
F16 0.00075 0.00057 -0.00241
F17 -0.00160 -0.00067 -0.00210
F18 0.00031 -0.00008 -0.00088
K1 0.00068 0.00186 -0.00003
K2 -0.00139 0.00112 -0.00275
Rb1 0.00031 -0.00039 -0.00006
Rb2 -0.00480 -0.01557 -0.03667
Ag1 -0.00004 0.00007 0.00135
Ag2 -0.00022 -0.00097 0.00134
Sn1 -0.00031 0.00029 0.00315
Sn2 -0.00095 -0.00034 0.01892
Sn3 0.00264 -0.00171 -0.00240
Sn4 -0.00185 -0.00244 0.01049
Sn5 -0.00082 0.00129 0.00439
Sn6 0.00404 0.00732 -0.00133

Rb2 moved by -0.00151 -0.00439 -0.01426; energy -75652.839229
F1 -0.00051 0.00024 0.00146
F2 -0.00018 0.00108 -0.00026
F3 0.00056 0.00090 0.00023
F4 -0.00150 -0.00048 -0.00272
F5 0.00171 -0.00038 -0.00230
F6 0.00200 0.00233 -0.00336
F7 -0.00228 0.00241 0.00332
F8 -0.00096 -0.00029 0.00207
F9 -0.00421 -0.00344 -0.00241
F10 0.00061 -0.00212 0.00148
F11 0.00100 -0.00177 -0.00188
F12 -0.00279 -0.00410 -0.00411
F13 0.00094 -0.00297 -0.00157
F14 0.00064 -0.00140 -0.00248
F15 0.00096 0.00044 0.00100
F16 0.00295 -0.00339 0.00276
F17 0.00065 0.00121 0.00358
F18 -0.00111 -0.00041 0.00089
K1 -0.00073 -0.00169 0.00025
K2 0.00109 -0.00131 0.00214
Rb1 -0.00047 0.00037 -0.00048
Rb2 0.00501 0.01527 0.03700
Ag1 0.00025 -0.00033 0.00011
Ag2 -0.00049 0.00094 -0.00103
Sn1 -0.00065 -0.00001 -0.00251
Sn2 0.00094 0.00084 -0.01674
Sn3 -0.00243 0.00208 -0.00005
Sn4 0.00252 0.00339 -0.01075
Sn5 -0.00049 -0.00014 -0.00321
Sn6 -0.00302 -0.00726 -0.00041

Ag1 moved by 0.01500 0.00002 -0.00003; energy -75652.839423
F1 0.00178 0.00164 0.00173
F2 -0.00078 0.00174 0.00123
F3 0.00043 0.00011 -0.00002
F4 -0.00061 -0.00010 0.00034
F5 0.00101 0.00119 -0.00228
F6 -0.00085 -0.00031 -0.00107
F7 -0.00235 0.00168 -0.00085
F8 0.00058 -0.00073 -0.00009
F9 0.00067 0.00023 -0.00136
F10 -0.00288 -0.00043 0.00213
F11 0.00289 -0.00542 -0.00184
F12 -0.00317 -0.00150 0.00179
F13 0.00081 0.00057 0.00108
F14 -0.00060 -0.00032 0.00112
F15 0.00187 0.00098 0.00341
F16 0.00269 -0.00507 0.00092
F17 -0.00399 -0.00153 -0.00154
F18 -0.00130 -0.00055 0.00031
K1 -0.00027 0.00015 0.00035
K2 -0.00005 -0.00023 -0.00061
Rb1 0.00004 -0.00009 0.00006
Rb2 -0.00012 0.00001 -0.00011
Ag1 -0.01458 0.00517 0.00890
Ag2 0.00257 -0.00981 0.00006
Sn1 -0.00302 0.01207 -0.00143
Sn2 0.00039 0.00033 0.00361
Sn3 -0.00188 0.00001 0.00299
Sn4 0.02025 -0.00037 -0.00244
Sn5 -0.00044 -0.00004 -0.01357
Sn6 0.00093 0.00060 -0.00284

Ag1 moved by -0.01500 -0.00002 0.00003; energy -75652.839423
F1 -0.00105 -0.00219 -0.00136
F2 0.00063 0.00104 -0.00029
F3 -0.00030 0.00030 -0.00155
F4 0.00007 -0.00031 -0.00094
F5 -0.00059 -0.00070 0.00250
F6 -0.00059 -0.00012 -0.00021
F7 0.00033 -0.00096 -0.00024
F8 -0.00038 0.00077 0.00038
F9 -0.00002 0.00017 0.00025
F10 0.00193 -0.00117 -0.00209
F11 -0.00110 0.00223 0.00172
F12 0.00312 0.00200 -0.00283
F13 -0.00020 0.00061 -0.00057
F14 -0.00012 0.00026 0.00025
F15 -0.00138 -0.00104 -0.00293
F16 0.00103 0.00222 -0.00060
F17 0.00301 0.00204 0.00294
F18 0.00045 0.00002 -0.00021
K1 0.00024 0.00006 -0.00015
K2 -0.00025 0.00003 -0.00003
Rb1 -0.00019 0.00006 -0.00063
Rb2 0.00041 0.00005 0.00013
Ag1 0.01413 -0.00505 -0.00758
Ag2 -0.00315 0.00934 0.00027
Sn1 0.00219 -0.01199 0.00210
Sn2 -0.00041 0.00012 -0.00113
Sn3 0.00210 0.00034 -0.00481
Sn4 -0.01930 0.00141 0.00210
Sn5 -0.00065 0.00117 0.01438
Sn6 0.00005 -0.00069 0.00114

Ag1 moved by 0.00546 0.01397 -0.00002; energy -75652.839430
F1 -0.00006 -0.00157 0.00246
F2 0.00042 0.00003 0.00012
F3 -0.00278 -0.00239 -0.00269
F4 0.00122 0.00082 0.00264
F5 -0.00019 -0.00021 -0.00002
F6 -0.00054 0.00011 0.00000
F7 -0.00117 0.00004 0.00028
F8 -0.00268 -0.00261 0.00223
F9 -0.00005 0.00014 -0.00022
F10 0.00091 -0.00044 0.00133
F11 -0.00202 0.00034 0.00093
F12 -0.00052 0.00111 -0.00069
F13 0.00018 0.00054 -0.00008
F14 -0.00019 0.00018 -0.00004
F15 0.00036 -0.00020 0.00115
F16 -0.00079 0.00170 -0.00173
F17 -0.00040 0.00076 0.00143
F18 0.00059 -0.00002 -0.00208
K1 -0.00017 0.00012 0.00010
K2 -0.00012 -0.00026 0.00005
Rb1 -0.00014 -0.00014 -0.00053
Rb2 0.00005 0.00009 0.00015
Ag1 -0.00051 -0.01396 0.00889
Ag2 -0.00782 0.00633 0.00016
Sn1 0.00560 0.01809 -0.00205
Sn2 0.00074 0.00051 -0.00043
Sn3 -0.00076 -0.00057 -0.01199
Sn4 0.01128 -0.00717 -0.00199
Sn5 -0.00109 -0.00169 0.00134
Sn6 0.00066 0.00032 0.00128

Ag1 moved by -0.00546 -0.01397 0.00002; energy -75652.839431
F1 0.00069 0.00107 -0.00210
F2 -0.00057 0.00275 0.00082
F3 0.00298 0.00280 0.00120
F4 -0.00176 -0.00122 -0.00323
F5 0.00063 0.00072 0.00020
F6 -0.00090 -0.00054 -0.00129
F7 -0.00085 0.00070 -0.00137
F8 0.00292 0.00258 -0.00198
F9 0.00069 0.00026 -0.00089
F10 -0.00185 -0.00129 -0.00131
F11 0.00381 -0.00353 -0.00104
F12 0.00041 -0.00055 -0.00039
F13 0.00043 0.00064 0.00059
F14 -0.00052 -0.00025 0.00141
F15 0.00015 0.00014 -0.00065
F16 0.00453 -0.00456 0.00206
F17 -0.00056 -0.00019 0.00005
F18 -0.00143 -0.00051 0.00216
K1 0.00014 0.00008 0.00009
K2 -0.00018 0.00006 -0.00069
Rb1 -0.00001 0.00011 -0.00002
Rb2 0.00024 -0.00003 -0.00011
Ag1 0.00038 0.01429 -0.00734
Ag2 0.00750 -0.00667 0.00016
Sn1 -0.00669 -0.01795 0.00270
Sn2 -0.00076 -0.00008 0.00292
Sn3 0.00090 0.00079 0.01012
Sn4 -0.01045 0.00795 0.00163
Sn5 -0.00017 0.00281 -0.00071
Sn6 0.00031 -0.00041 -0.00298

Ag1 moved by 0.00151 0.00439 0.01426; energy -75652.838658
F1 0.00046 -0.00057 0.00018
F2 -0.00263 0.00423 -0.00051
F3 -0.00064 -0.00023 -0.00049
F4 -0.00172 -0.00184 -0.00242
F5 0.00229 0.00179 -0.00402
F6 -0.00070 -0.00014 -0.00069
F7 0.00088 -0.00345 -0.00112
F8 -0.00112 -0.00124 0.00148
F9 0.00031 0.00020 -0.00078
F10 0.00036 -0.00048 -0.00005
F11 0.00125 -0.00310 0.00164
F12 -0.00072 0.00037 0.00014
F13 0.00015 0.00062 -0.00012
F14 -0.00017 0.00004 0.00007
F15 -0.00212 -0.00114 -0.00233
F16 -0.00051 0.00141 0.00099
F17 0.00003 0.00045 0.00191
F18 0.00222 0.00135 -0.00483
K1 -0.00020 0.00011 0.00073
K2 -0.00013 -0.00026 0.00078
Rb1 -0.00002 -0.00008 0.00056
Rb2 0.00009 0.00011 0.00066
Ag1 0.00824 0.00005 -0.12405
Ag2 -0.00297 0.00215 -0.00104
Sn1 0.00134 0.00735 -0.00232
Sn2 0.00005 0.00063 0.00013
Sn3 0.00212 -0.00992 0.06516
Sn4 0.00511 -0.00264 -0.00269
Sn5 -0.01201 0.00445 0.07374
Sn6 0.00077 -0.00019 -0.00075

Ag1 moved by -0.00151 -0.00439 -0.01426; energy -75652.838641
F1 0.00002 -0.00022 0.00006
F2 0.00249 -0.00144 0.00145
F3 0.00084 0.00067 -0.00102
F4 0.00119 0.00145 0.00179
F5 -0.00188 -0.00130 0.00425
F6 -0.00074 -0.00029 -0.00061
F7 -0.00293 0.00422 0.00005
F8 0.00138 0.00127 -0.00123
F9 0.00034 0.00021 -0.00035
F10 -0.00107 -0.00114 0.00017
F11 0.00063 -0.00016 -0.00183
F12 0.00060 0.00014 -0.00119
F13 0.00047 0.00056 0.00064
F14 -0.00055 -0.00011 0.00130
F15 0.00262 0.00109 0.00288
F16 0.00428 -0.00436 -0.00062
F17 -0.00106 0.00007 -0.00049
F18 -0.00306 -0.00187 0.00491
K1 0.00017 0.00010 -0.00054
K2 -0.00017 0.00007 -0.00142
Rb1 -0.00013 0.00004 -0.00112
Rb2 0.00021 -0.00005 -0.00063
Ag1 -0.00714 -0.00124 0.12517
Ag2 0.00227 -0.00216 0.00142
Sn1 -0.00237 -0.00713 0.00298
Sn2 -0.00008 -0.00019 0.00239
Sn3 -0.00201 0.01122 -0.07109
Sn4 -0.00434 0.00364 0.00234
Sn5 0.00984 -0.00320 -0.06865
Sn6 0.00021 0.00012 -0.00099

Ag2 moved by 0.01500 0.00002 -0.00003; energy -75652.839150
F1 0.00326 -0.00754 0.00083
F2 -0.00130 0.00293 0.00112
F3 -0.00441 -0.00327 -0.00615
F4 -0.00030 0.00012 -0.00050
F5 0.00010 0.00006 0.00002
F6 -0.00159 -0.00105 -0.00089
F7 -0.00212 0.00110 -0.00074
F8 -0.00507 -0.00208 0.00493
F9 0.00135 0.00097 -0.00251
F10 -0.00380 0.00485 -0.00058
F11 0.00139 -0.00420 -0.00021
F12 -0.00096 -0.00005 -0.00006
F13 0.00184 0.00133 0.00288
F14 -0.00184 -0.00092 0.00213
F15 0.00033 -0.00002 0.00067
F16 0.00330 -0.00426 -0.00099
F17 -0.00136 0.00049 0.00021
F18 -0.00044 -0.00007 0.00018
K1 0.00000 -0.00009 -0.00034
K2 -0.00033 -0.00008 0.00016
Rb1 -0.00026 0.00009 -0.00092
Rb2 0.00018 -0.00012 0.00020
Ag1 0.00287 -0.00927 0.00055
Ag2 -0.05002 -0.00922 0.00543
Sn1 0.03920 0.01451 0.00068
Sn2 0.00047 0.00001 0.00811
Sn3 0.00080 -0.00028 0.00101
Sn4 0.01481 0.01883 0.00040
Sn5 0.00010 -0.00032 -0.00150
Sn6 0.00382 -0.00247 -0.01413

Ag2 moved by -0.01500 -0.00002 0.00003; energy -75652.839148
F1 -0.00270 0.00663 -0.00051
F2 0.00121 -0.00025 -0.00017
F3 0.00449 0.00362 0.00453
F4 -0.00019 -0.00048 -0.00004
F5 0.00029 0.00041 0.00024
F6 0.00015 0.00062 -0.00035
F7 0.00015 -0.00047 -0.00036
F8 0.00517 0.00207 -0.00458
F9 -0.00069 -0.00056 0.00139
F10 0.00306 -0.00647 0.00064
F11 0.00036 0.00103 0.00013
F12 0.00087 0.00061 -0.00105
F13 -0.00122 -0.00015 -0.00236
F14 0.00113 0.00086 -0.00081
F15 0.00013 -0.00006 -0.00023
F16 0.00043 0.00143 0.00130
F17 0.00044 0.00008 0.00130
F18 -0.00035 -0.00044 -0.00017
K1 -0.00003 0.00030 0.00052
K2 0.00003 -0.00012 -0.00077
Rb1 0.00010 -0.00012 0.00034
Rb2 0.00012 0.00017 -0.00015
Ag1 -0.00285 0.00940 0.00092
Ag2 0.05184 0.00869 -0.00490
Sn1 -0.04261 -0.01481 -0.00012
Sn2 -0.00055 0.00046 -0.00575
Sn3 -0.00063 0.00070 -0.00331
Sn4 -0.01382 -0.01704 -0.00073
Sn5 -0.00141 0.00150 0.00266
Sn6 -0.00289 0.00237 0.01240

Ag2 moved by 0.00546 0.01397 -0.00002; energy -75652.839136
F1 0.00426 -0.00561 -0.00046
F2 0.00034 0.00001 0.00031
F3 -0.00012 -0.00072 -0.00140
F4 -0.00015 -0.00020 0.00020
F5 0.00033 0.00019 0.00037
F6 0.00055 0.00096 0.00204
F7 0.00011 -0.00144 0.00009
F8 -0.00064 -0.00071 0.00066
F9 -0.00110 -0.00084 0.00106
F10 -0.00573 0.00439 0.00069
F11 -0.00130 0.00060 -0.00103
F12 -0.00367 -0.00354 0.00426
F13 -0.00085 0.00015 -0.00017
F14 0.00071 0.00057 -0.00129
F15 0.00044 -0.00017 -0.00009
F16 -0.00034 -0.00003 -0.00013
F17 -0.00526 -0.00254 -0.00456
F18 -0.00054 -0.00034 -0.00021
K1 0.00003 -0.00003 0.00066
K2 -0.00041 -0.00005 -0.00050
Rb1 -0.00027 0.00004 -0.00027
Rb2 0.00023 -0.00015 -0.00082
Ag1 -0.00793 0.00663 0.00066
Ag2 -0.02742 -0.04615 0.00504
Sn1 0.02087 0.00671 0.00096
Sn2 -0.00103 0.00438 -0.01247
Sn3 -0.00053 0.00127 -0.00335
Sn4 0.02988 0.03439 0.00025
Sn5 -0.00085 0.00141 0.00285
Sn6 0.00042 0.00083 0.00665

Ag2 moved by -0.00546 -0.01397 0.00002; energy -75652.839153
F1 -0.00374 0.00485 0.00079
F2 -0.00041 0.00268 0.00064
F3 0.00023 0.00110 -0.00021
F4 -0.00035 -0.00017 -0.00075
F5 0.00006 0.00028 -0.00009
F6 -0.00200 -0.00139 -0.00334
F7 -0.00207 0.00208 -0.00119
F8 0.00082 0.00074 -0.00035
F9 0.00174 0.00124 -0.00214
F10 0.00510 -0.00610 -0.00063
F11 0.00306 -0.00378 0.00095
F12 0.00364 0.00417 -0.00539
F13 0.00146 0.00103 0.00064
F14 -0.00143 -0.00064 0.00266
F15 0.00001 0.00009 0.00053
F16 0.00407 -0.00278 0.00042
F17 0.00438 0.00314 0.00609
F18 -0.00026 -0.00017 0.00024
K1 -0.00006 0.00024 -0.00049
K2 0.00011 -0.00015 -0.00012
Rb1 0.00013 -0.00007 -0.00031
Rb2 0.00007 0.00021 0.00086
Ag1 0.00784 -0.00655 0.00082
Ag2 0.02623 0.04353 -0.00492
Sn1 -0.02266 -0.00643 -0.00032
Sn2 0.00104 -0.00390 0.01501
Sn3 0.00068 -0.00085 0.00104
Sn4 -0.02775 -0.03131 -0.00051
Sn5 -0.00048 -0.00024 -0.00170
Sn6 0.00056 -0.00084 -0.00824

Ag2 moved by 0.00151 0.00439 0.01426; energy -75652.838978
F1 0.00163 -0.00357 -0.00024
F2 0.00309 -0.00446 -0.00211
F3 0.00219 0.00042 0.00015
F4 -0.00034 -0.00045 -0.00066
F5 0.00057 0.00028 -0.00039
F6 -0.00246 -0.00263 -0.00332
F7 -0.00447 0.00440 -0.00289
F8 -0.00195 -0.00089 0.00180
F9 0.00284 0.00184 -0.00499
F10 -0.00353 0.00145 0.00004
F11 -0.00066 -0.00002 0.00225
F12 -0.00254 -0.00255 0.00250
F13 -0.00332 -0.00069 -0.00363
F14 0.00276 0.00236 -0.00490
F15 -0.00007 0.00000 -0.00048
F16 0.00142 -0.00199 0.00282
F17 -0.00075 0.00123 0.00009
F18 -0.00015 -0.00010 -0.00075
K1 0.00000 -0.00016 0.00153
K2 -0.00042 -0.00010 0.00041
Rb1 -0.00018 0.00013 0.00050
Rb2 0.00030 -0.00001 0.00092
Ag1 -0.00251 0.00210 -0.00054
Ag2 -0.00396 -0.01008 -0.07396
Sn1 0.00577 0.00243 -0.00054
Sn2 0.00777 -0.01339 0.04294
Sn3 -0.00066 0.00104 -0.00221
Sn4 0.00965 0.01049 -0.00104
Sn5 -0.00054 0.00019 0.00112
Sn6 -0.00947 0.01273 0.04558

Ag2 moved by -0.00151 -0.00439 -0.01426; energy -75652.838968
F1 -0.00108 0.00281 0.00055
F2 -0.00311 0.00707 0.00306
F3 -0.00202 -0.00003 -0.00170
F4 -0.00015 0.00009 0.00014
F5 -0.00019 0.00019 0.00068
F6 0.00105 0.00220 0.00213
F7 0.00253 -0.00381 0.00176
F8 0.00219 0.00091 -0.00151
F9 -0.00221 -0.00145 0.00393
F10 0.00279 -0.00311 0.00004
F11 0.00234 -0.00294 -0.00243
F12 0.00242 0.00303 -0.00356
F13 0.00390 0.00184 0.00401
F14 -0.00344 -0.00242 0.00618
F15 0.00050 -0.00009 0.00088
F16 0.00214 -0.00070 -0.00241
F17 -0.00017 -0.00067 0.00139
F18 -0.00064 -0.00040 0.00074
K1 -0.00003 0.00036 -0.00133
K2 0.00013 -0.00010 -0.00102
Rb1 0.00002 -0.00016 -0.00107
Rb2 0.00001 0.00007 -0.00088
Ag1 0.00273 -0.00238 0.00197
Ag2 0.00191 0.01161 0.07519
Sn1 -0.00673 -0.00216 0.00123
Sn2 -0.00740 0.01286 -0.03872
Sn3 0.00080 -0.00061 -0.00018
Sn4 -0.00885 -0.00936 0.00061
Sn5 -0.00080 0.00100 0.00013
Sn6 0.01137 -0.01367 -0.04980

Sn1 moved by 0.01500 0.00002 -0.00003; energy -75652.837381
F1 0.00754 0.00990 -0.00013
F2 -0.00177 0.00277 0.00222
F3 0.07191 0.03809 0.07168
F4 0.00011 0.00035 -0.00041
F5 0.00001 -0.00105 0.00051
F6 -0.00352 -0.00158 -0.00297
F7 -0.00383 0.00084 -0.00234
F8 0.11213 0.02834 -0.09471
F9 0.00128 0.00060 -0.00227
F10 0.02141 -0.00794 0.00678
F11 0.00172 -0.00340 0.00080
F12 -0.00437 0.00420 0.00068
F13 0.00069 0.00065 0.00116
F14 -0.00320 -0.00100 0.00245
F15 0.00002 -0.00084 -0.00080
F16 0.00268 -0.00339 -0.00160
F17 -0.00418 0.00322 0.00034
F18 0.00038 0.00074 -0.00062
K1 0.00040 -0.00024 0.00024
K2 -0.00173 -0.00042 0.00206
Rb1 -0.00186 0.00020 -0.00343
Rb2 0.00051 -0.00044 0.00030
Ag1 -0.00253 0.00747 0.00062
Ag2 0.04167 0.00766 0.00016
Sn1 -0.28531 -0.06919 0.02022
Sn2 0.01064 -0.00103 0.00866
Sn3 -0.00063 0.00621 -0.00196
Sn4 0.03213 -0.02324 -0.00484
Sn5 -0.00333 0.00322 0.00253
Sn6 0.01105 -0.00070 -0.00533

Sn1 moved by -0.01500 -0.00002 0.00003; energy -75652.837373
F1 -0.00674 -0.01092 0.00042
F2 0.00160 0.00001 -0.00125
F3 -0.07283 -0.03947 -0.07688
F4 -0.00062 -0.00071 -0.00016
F5 0.00040 0.00151 -0.00028
F6 0.00204 0.00113 0.00165
F7 0.00177 -0.00012 0.00122
F8 -0.11618 -0.02996 0.10185
F9 -0.00059 -0.00017 0.00110
F10 -0.02370 0.00824 -0.00702
F11 0.00011 0.00017 -0.00090
F12 0.00426 -0.00365 -0.00178
F13 -0.00002 0.00055 -0.00060
F14 0.00243 0.00093 -0.00106
F15 0.00045 0.00076 0.00127
F16 0.00110 0.00052 0.00193
F17 0.00322 -0.00267 0.00116
F18 -0.00120 -0.00125 0.00065
K1 -0.00044 0.00045 -0.00006
K2 0.00143 0.00022 -0.00262
Rb1 0.00172 -0.00023 0.00282
Rb2 -0.00021 0.00050 -0.00025
Ag1 0.00267 -0.00782 0.00084
Ag2 -0.04016 -0.00712 0.00021
Sn1 0.28876 0.07035 -0.02252
Sn2 -0.01062 0.00144 -0.00601
Sn3 0.00082 -0.00574 -0.00026
Sn4 -0.03148 0.02452 0.00452
Sn5 0.00203 -0.00206 -0.00145
Sn6 -0.01000 0.00060 0.00346

Sn1 moved by 0.00546 0.01397 -0.00002; energy -75652.837892
F1 0.01031 0.02042 -0.00986
F2 -0.00149 0.00250 0.00184
F3 0.06237 0.05375 0.07352
F4 -0.00094 -0.00083 -0.00040
F5 -0.00091 -0.00168 0.00104
F6 -0.00219 -0.00100 -0.00213
F7 -0.00235 0.00054 -0.00235
F8 0.06774 0.03271 -0.06033
F9 0.00205 0.00108 -0.00135
F10 0.00832 0.00105 -0.00568
F11 0.00120 -0.00228 0.00061
F12 0.00439 -0.00586 -0.00108
F13 0.00158 0.00111 0.00068
F14 -0.00219 -0.00030 0.00262
F15 -0.00127 -0.00128 -0.00137
F16 0.00158 -0.00191 -0.00112
F17 0.00312 -0.00400 0.00007
F18 -0.00011 0.00003 -0.00044
K1 -0.00016 0.00041 -0.00025
K2 -0.00089 -0.00174 0.00181
Rb1 -0.00051 -0.00100 -0.00258
Rb2 -0.00023 0.00060 0.00009
Ag1 0.01039 0.01637 0.00241
Ag2 0.02849 0.00383 0.00058
Sn1 -0.16850 -0.16787 -0.00648
Sn2 0.00215 -0.00320 0.00391
Sn3 0.00312 0.01055 -0.00275
Sn4 -0.02922 0.04567 0.00803
Sn5 -0.00035 0.00634 0.00527
Sn6 0.00450 -0.00403 -0.00432

Sn1 moved by -0.00546 -0.01397 0.00002; energy -75652.837873
F1 -0.00884 -0.02549 0.01112
F2 0.00143 0.00012 -0.00087
F3 -0.06439 -0.05403 -0.07915
F4 0.00047 0.00049 -0.00008
F5 0.00128 0.00211 -0.00072
F6 0.00074 0.00059 0.00089
F7 0.00041 0.00001 0.00124
F8 -0.06884 -0.03204 0.06260
F9 -0.00141 -0.00068 0.00025
F10 -0.00989 -0.00182 0.00562
F11 0.00050 -0.00078 -0.00071
F12 -0.00451 0.00641 -0.00002
F13 -0.00096 0.00006 -0.00020
F14 0.00147 0.00025 -0.00131
F15 0.00169 0.00118 0.00175
F16 0.00208 -0.00079 0.00144
F17 -0.00405 0.00456 0.00144
F18 -0.00066 -0.00051 0.00040
K1 0.00013 -0.00021 0.00044
K2 0.00059 0.00154 -0.00236
Rb1 0.00036 0.00098 0.00195
Rb2 0.00053 -0.00054 -0.00005
Ag1 -0.01008 -0.01647 -0.00092
Ag2 -0.02857 -0.00401 -0.00025
Sn1 0.17005 0.17159 0.00843
Sn2 -0.00215 0.00366 -0.00156
Sn3 -0.00296 -0.01004 0.00023
Sn4 0.03011 -0.04493 -0.00842
Sn5 -0.00101 -0.00515 -0.00391
Sn6 -0.00350 0.00394 0.00274

Sn1 moved by 0.00151 0.00439 0.01426; energy -75652.837383
F1 0.00112 0.00441 0.01088
F2 -0.00276 0.00180 0.00113
F3 0.08794 0.06449 0.13319
F4 -0.00020 0.00156 -0.00398
F5 -0.00127 -0.00314 -0.00240
F6 0.00052 -0.00006 -0.00205
F7 0.00087 0.00142 -0.00128
F8 -0.07958 -0.01899 0.10016
F9 -0.00108 0.00092 -0.00268
F10 0.00043 -0.00006 0.01170
F11 0.00230 -0.00157 -0.00020
F12 -0.00022 -0.00342 0.00293
F13 0.00325 0.00059 -0.00162
F14 -0.00404 -0.00046 0.00115
F15 0.00044 0.00070 -0.00236
F16 -0.00015 -0.00381 0.00002
F17 0.00165 0.00038 0.00341
F18 -0.00072 -0.00188 -0.00251
K1 -0.00009 0.00014 0.00270
K2 -0.00071 -0.00129 0.01076
Rb1 -0.00015 -0.00056 0.01012
Rb2 0.00001 0.00044 0.00280
Ag1 0.00168 0.00318 -0.00067
Ag2 0.00845 0.00160 -0.00082
Sn1 -0.02352 -0.06441 -0.27737
Sn2 0.00096 -0.00179 0.00580
Sn3 0.00272 0.01035 0.00355
Sn4 -0.00165 0.00733 -0.00699
Sn5 -0.00092 0.00483 0.00512
Sn6 0.00472 -0.00269 -0.00049

Sn1 moved by -0.00151 -0.00439 -0.01426; energy -75652.837321
F1 -0.00056 -0.00500 -0.01064
F2 0.00267 0.00086 -0.00021
F3 -0.09622 -0.06977 -0.14566
F4 -0.00030 -0.00194 0.00343
F5 0.00168 0.00363 0.00265
F6 -0.00196 -0.00035 0.00081
F7 -0.00284 -0.00080 0.00020
F8 0.07509 0.01731 -0.09642
F9 0.00169 -0.00052 0.00161
F10 -0.00101 -0.00175 -0.01155
F11 -0.00055 -0.00155 0.00005
F12 0.00010 0.00398 -0.00409
F13 -0.00268 0.00058 0.00209
F14 0.00336 0.00041 0.00016
F15 0.00001 -0.00078 0.00281
F16 0.00381 0.00100 0.00037
F17 -0.00257 0.00015 -0.00188
F18 -0.00008 0.00135 0.00256
K1 0.00006 0.00007 -0.00252
K2 0.00041 0.00110 -0.01146
Rb1 -0.00003 0.00051 -0.01064
Rb2 0.00029 -0.00039 -0.00275
Ag1 -0.00147 -0.00339 0.00213
Ag2 -0.00911 -0.00167 0.00107
Sn1 0.03545 0.07195 0.28554
Sn2 -0.00087 0.00217 -0.00344
Sn3 -0.00258 -0.00998 -0.00580
Sn4 0.00238 -0.00629 0.00664
Sn5 -0.00041 -0.00352 -0.00398
Sn6 -0.00374 0.00261 -0.00106

Sn2 moved by 0.01500 0.00002 -0.00003; energy -75652.838120
F1 -0.00130 0.00127 -0.00130
F2 0.00013 0.00083 -0.00028
F3 0.00034 0.00094 0.00033
F4 -0.00117 -0.00045 -0.00151
F5 -0.00089 0.00030 0.00155
F6 0.05640 0.04186 0.06259
F7 0.02153 -0.00635 0.02401
F8 -0.00925 -0.00109 0.00740
F9 0.06637 0.03804 -0.06915
F10 0.00114 -0.00289 0.00067
F11 0.00042 -0.00151 0.00067
F12 0.00057 0.00043 -0.00102
F13 0.00021 0.00012 -0.00027
F14 0.00037 -0.00032 0.00069
F15 -0.00478 0.00432 0.00034
F16 0.00558 0.01258 -0.01515
F17 0.00174 -0.00206 0.00058
F18 -0.00451 0.00507 0.00034
K1 -0.00174 0.01059 -0.00034
K2 0.00057 -0.00142 -0.00017
Rb1 0.02280 -0.00018 0.00114
Rb2 -0.00489 -0.00139 -0.00008
Ag1 0.00050 0.00052 0.00056
Ag2 0.00020 -0.00130 0.00846
Sn1 0.01018 -0.00168 0.00058
Sn2 -0.18794 -0.05121 -0.01557
Sn3 0.00175 0.00014 -0.00150
Sn4 -0.00191 0.00501 -0.00040
Sn5 0.02751 -0.05121 -0.00268
Sn6 0.00009 0.00105 -0.00048

Sn2 moved by -0.01500 -0.00002 0.00003; energy -75652.838118
F1 0.00180 -0.00202 0.00163
F2 -0.00020 0.00186 0.00125
F3 -0.00018 -0.00055 -0.00189
F4 0.00068 0.00008 0.00095
F5 0.00127 0.00017 -0.00129
F6 -0.05688 -0.04019 -0.06094
F7 -0.02193 0.00482 -0.02401
F8 0.00938 0.00107 -0.00684
F9 -0.06763 -0.03996 0.07211
F10 -0.00186 0.00122 -0.00058
F11 0.00132 -0.00162 -0.00078
F12 -0.00067 0.00010 -0.00007
F13 0.00039 0.00107 0.00078
F14 -0.00109 0.00025 0.00068
F15 0.00526 -0.00439 0.00010
F16 -0.00296 -0.01428 0.01591
F17 -0.00273 0.00252 0.00085
F18 0.00371 -0.00562 -0.00031
K1 0.00171 -0.01038 0.00052
K2 -0.00087 0.00123 -0.00045
Rb1 -0.02293 0.00014 -0.00155
Rb2 0.00519 0.00145 0.00004
Ag1 -0.00028 -0.00080 0.00091
Ag2 -0.00083 0.00124 -0.00798
Sn1 -0.01106 0.00202 -0.00021
Sn2 0.18843 0.05297 0.00922
Sn3 -0.00159 0.00027 -0.00082
Sn4 0.00262 -0.00402 0.00009
Sn5 -0.02891 0.05249 0.00386
Sn6 0.00087 -0.00113 -0.00117

Sn2 moved by 0.00546 0.01397 -0.00002; energy -75652.837961
F1 -0.00149 0.00180 -0.00173
F2 -0.00082 0.00220 -0.00039
F3 0.00037 0.00086 -0.00027
F4 -0.00051 0.00023 -0.00063
F5 0.00011 0.00082 0.00007
F6 0.05897 0.06863 0.08098
F7 -0.00557 0.01676 -0.01760
F8 -0.00206 0.00221 0.00250
F9 0.05993 0.05575 -0.07517
F10 0.00071 -0.00301 -0.00013
F11 0.00082 -0.00204 0.00029
F12 0.00067 0.00082 -0.00227
F13 0.00030 -0.00029 -0.00076
F14 -0.00103 -0.00125 0.00272
F15 0.00199 -0.00526 0.00070
F16 0.00995 -0.00150 0.01017
F17 -0.00396 -0.00930 -0.00687
F18 0.00072 -0.00602 0.00001
K1 0.00533 0.01914 -0.00131
K2 -0.00091 0.00115 -0.00056
Rb1 0.00944 -0.00730 0.00049
Rb2 -0.00301 -0.00495 0.00088
Ag1 0.00035 0.00036 0.00098
Ag2 -0.00045 0.00373 -0.01101
Sn1 0.00225 -0.00352 -0.00040
Sn2 -0.11726 -0.17925 0.01665
Sn3 0.00082 -0.00069 -0.00056
Sn4 0.00431 0.01026 0.00330
Sn5 -0.02110 0.03824 0.00125
Sn6 0.00113 0.00143 -0.00131

Sn2 moved by -0.00546 -0.01397 0.00002; energy -75652.837962
F1 0.00204 -0.00260 0.00206
F2 0.00074 0.00050 0.00136
F3 -0.00021 -0.00047 -0.00131
F4 0.00002 -0.00060 0.00011
F5 0.00027 -0.00034 0.00022
F6 -0.05694 -0.06633 -0.07668
F7 0.00449 -0.01682 0.01688
F8 0.00232 -0.00215 -0.00223
F9 -0.06238 -0.05672 0.07870
F10 -0.00145 0.00137 0.00022
F11 0.00093 -0.00112 -0.00039
F12 -0.00076 -0.00028 0.00119
F13 0.00032 0.00148 0.00126
F14 0.00031 0.00117 -0.00136
F15 -0.00147 0.00516 -0.00026
F16 -0.00659 -0.00084 -0.00978
F17 0.00305 0.00989 0.00861
F18 -0.00158 0.00551 0.00002
K1 -0.00537 -0.01893 0.00163
K2 0.00061 -0.00134 -0.00007
Rb1 -0.00958 0.00725 -0.00107
Rb2 0.00330 0.00500 -0.00092
Ag1 -0.00014 -0.00063 0.00049
Ag2 -0.00034 -0.00380 0.01128
Sn1 -0.00319 0.00379 0.00112
Sn2 0.11631 0.17853 -0.02499
Sn3 -0.00066 0.00109 -0.00179
Sn4 -0.00372 -0.00927 -0.00395
Sn5 0.01982 -0.03701 -0.00002
Sn6 -0.00014 -0.00150 -0.00035

Sn2 moved by 0.00151 0.00439 0.01426; energy -75652.837056
F1 -0.00294 0.00059 -0.00082
F2 -0.00013 -0.00098 -0.00526
F3 -0.00136 -0.00139 -0.00463
F4 -0.00327 -0.00127 -0.00649
F5 0.00348 0.00107 -0.00636
F6 0.07945 0.08310 0.13803
F7 0.01425 -0.01048 0.02884
F8 0.00329 0.00044 0.00415
F9 -0.05065 -0.03507 0.09287
F10 0.00001 0.00036 -0.00075
F11 0.00100 0.00003 -0.00443
F12 0.00179 0.00170 -0.00679
F13 -0.00273 -0.00224 -0.00797
F14 0.00218 0.00320 -0.00714
F15 0.00447 0.00051 0.00467
F16 -0.00656 0.00875 0.02667
F17 -0.00068 -0.00700 0.00372
F18 -0.00389 -0.00320 0.00444
K1 0.00168 0.00509 0.00042
K2 -0.00051 0.00014 0.00329
Rb1 0.00306 -0.00189 -0.00132
Rb2 -0.00046 -0.00106 0.01804
Ag1 0.00242 -0.00257 0.00026
Ag2 0.00617 -0.01498 0.04106
Sn1 0.00715 -0.00092 0.00400
Sn2 -0.04854 -0.03264 -0.33490
Sn3 -0.00003 0.00091 0.01014
Sn4 -0.00196 0.00022 0.00326
Sn5 -0.00699 0.00861 -0.01427
Sn6 0.00030 0.00093 0.01725

Sn2 moved by -0.00151 -0.00439 -0.01426; energy -75652.837071
F1 0.00353 -0.00139 0.00112
F2 0.00002 0.00370 0.00623
F3 0.00151 0.00179 0.00305
F4 0.00275 0.00090 0.00597
F5 -0.00307 -0.00061 0.00664
F6 -0.07377 -0.07670 -0.13093
F7 -0.01607 0.01078 -0.03025
F8 -0.00299 -0.00040 -0.00398
F9 0.04876 0.03335 -0.09202
F10 -0.00073 -0.00202 0.00081
F11 0.00077 -0.00318 0.00432
F12 -0.00188 -0.00116 0.00568
F13 0.00334 0.00339 0.00848
F14 -0.00290 -0.00326 0.00853
F15 -0.00397 -0.00060 -0.00422
F16 0.00970 -0.01100 -0.02632
F17 -0.00031 0.00761 -0.00233
F18 0.00304 0.00266 -0.00438
K1 -0.00168 -0.00480 -0.00028
K2 0.00021 -0.00033 -0.00396
Rb1 -0.00316 0.00183 0.00066
Rb2 0.00074 0.00109 -0.01785
Ag1 -0.00223 0.00233 0.00124
Ag2 -0.00717 0.01582 -0.04220
Sn1 -0.00824 0.00119 -0.00324
Sn2 0.04463 0.02716 0.32873
Sn3 0.00020 -0.00051 -0.01248
Sn4 0.00264 0.00069 -0.00355
Sn5 0.00564 -0.00734 0.01558
Sn6 0.00070 -0.00101 -0.01903

Sn3 moved by 0.01500 0.00002 -0.00003; energy -75652.837967
F1 0.00106 0.00136 0.00057
F2 0.01886 -0.00239 0.02479
F3 0.00209 -0.00172 -0.00312
F4 0.06306 0.04274 0.06481
F5 0.06980 0.04219 -0.07829
F6 -0.00174 -0.00046 -0.00188
F7 -0.00108 0.00003 -0.00136
F8 0.00016 -0.00031 0.00020
F9 -0.00068 0.00026 0.00087
F10 0.00235 -0.00085 0.00120
F11 0.02074 -0.00522 -0.02049
F12 -0.00697 0.00022 0.00140
F13 -0.00505 0.00513 0.00017
F14 -0.00476 0.00555 0.00099
F15 0.00028 -0.00072 -0.00062
F16 0.00156 -0.00112 0.00091
F17 -0.00025 0.00064 0.00129
F18 0.00032 -0.00072 0.00018
K1 0.00090 -0.00149 0.00027
K2 -0.00221 0.01101 -0.00059
Rb1 -0.00534 -0.00148 -0.00007
Rb2 0.02352 -0.00027 0.00022
Ag1 -0.00189 -0.00020 0.00282
Ag2 0.00035 -0.00093 -0.00039
Sn1 -0.00120 0.00370 0.00208
Sn2 0.00166 0.00036 0.00085
Sn3 -0.20851 -0.04603 0.00523
Sn4 0.00602 -0.00017 0.00164
Sn5 -0.00157 0.00163 0.00097
Sn6 0.02854 -0.05075 -0.00468

Sn3 moved by -0.01500 -0.00002 0.00003; energy -75652.837966
F1 -0.00049 -0.00217 -0.00026
F2 -0.02051 0.00722 -0.02480
F3 -0.00187 0.00220 0.00162
F4 -0.06501 -0.04559 -0.06881
F5 -0.06778 -0.03946 0.07448
F6 0.00029 0.00003 0.00063
F7 -0.00090 0.00062 0.00025
F8 0.00006 0.00034 0.00010
F9 0.00133 0.00014 -0.00196
F10 -0.00310 -0.00077 -0.00114
F11 -0.01738 -0.00002 0.01976
F12 0.00692 0.00034 -0.00267
F13 0.00563 -0.00398 0.00031
F14 0.00406 -0.00558 0.00035
F15 0.00017 0.00064 0.00103
F16 0.00214 -0.00168 -0.00060
F17 -0.00071 -0.00010 0.00017
F18 -0.00113 0.00022 -0.00019
K1 -0.00093 0.00170 -0.00009
K2 0.00191 -0.01121 -0.00002
Rb1 0.00520 0.00145 -0.00043
Rb2 -0.02323 0.00032 -0.00034
Ag1 0.00209 -0.00002 -0.00173
Ag2 -0.00107 0.00091 0.00072
Sn1 0.00023 -0.00343 -0.00147
Sn2 -0.00169 0.00009 0.00157
Sn3 0.20841 0.04650 0.00207
Sn4 -0.00537 0.00106 -0.00178
Sn5 0.00027 -0.00047 0.00018
Sn6 -0.02755 0.05071 0.00303

Sn3 moved by 0.00546 0.01397 -0.00002; energy -75652.837888
F1 0.00090 0.00211 -0.00040
F2 -0.00372 0.01542 -0.01575
F3 -0.00478 -0.00762 -0.01280
F4 0.06065 0.06723 0.07639
F5 0.06438 0.06032 -0.08491
F6 -0.00097 0.00021 -0.00109
F7 -0.00146 0.00056 -0.00175
F8 0.00059 -0.00023 -0.00120
F9 0.00025 0.00074 -0.00066
F10 0.00208 -0.00174 0.00067
F11 0.00238 0.00784 0.01315
F12 -0.00146 0.00238 -0.00090
F13 0.00207 -0.00511 0.00076
F14 0.00110 -0.00642 0.00072
F15 -0.00010 -0.00120 -0.00142
F16 0.00205 -0.00205 0.00082
F17 -0.00062 0.00058 0.00074
F18 -0.00106 -0.00156 0.00219
K1 -0.00095 0.00161 0.00012
K2 0.00597 0.02101 -0.00194
Rb1 -0.00336 -0.00515 0.00078
Rb2 0.00966 -0.00760 0.00048
Ag1 -0.00077 -0.00073 -0.00875
Ag2 -0.00055 0.00089 0.00043
Sn1 0.00490 0.00959 0.00801
Sn2 0.00053 -0.00060 0.00206
Sn3 -0.11825 -0.18890 0.02583
Sn4 0.00088 -0.00248 -0.00072
Sn5 0.00023 0.00196 -0.00064
Sn6 -0.02058 0.03893 -0.00021

Sn3 moved by -0.00546 -0.01397 0.00002; energy -75652.837874
F1 -0.00039 -0.00288 0.00070
F2 0.00282 -0.01206 0.01644
F3 0.00484 0.00800 0.01090
F4 -0.06500 -0.07030 -0.08258
F5 -0.06097 -0.05847 0.08032
F6 -0.00048 -0.00064 -0.00021
F7 -0.00051 0.00008 0.00063
F8 -0.00036 0.00026 0.00147
F9 0.00040 -0.00034 -0.00046
F10 -0.00281 0.00003 -0.00061
F11 0.00018 -0.01179 -0.01345
F12 0.00133 -0.00187 -0.00016
F13 -0.00154 0.00631 -0.00026
F14 -0.00174 0.00634 0.00062
F15 0.00055 0.00112 0.00185
F16 0.00164 -0.00073 -0.00051
F17 -0.00033 -0.00004 0.00074
F18 0.00026 0.00106 -0.00217
K1 0.00092 -0.00140 0.00008
K2 -0.00626 -0.02118 0.00116
Rb1 0.00322 0.00512 -0.00126
Rb2 -0.00938 0.00766 -0.00043
Ag1 0.00103 0.00057 0.00994
Ag2 -0.00014 -0.00092 -0.00011
Sn1 -0.00570 -0.00925 -0.00701
Sn2 -0.00057 0.00104 0.00041
Sn3 0.11926 0.19058 -0.01664
Sn4 -0.00023 0.00349 0.00033
Sn5 -0.00154 -0.00080 0.00178
Sn6 0.02149 -0.03900 -0.00150

Sn3 moved by 0.00151 0.00439 0.01426; energy -75652.836764
F1 -0.00087 0.00176 -0.00149
F2 0.01568 -0.01058 0.02810
F3 -0.00285 -0.00919 -0.00182
F4 0.07899 0.07677 0.12994
F5 -0.05298 -0.03714 0.10116
F6 -0.00364 -0.00134 -0.00696
F7 -0.00121 -0.00206 -0.00612
F8 0.00170 -0.00013 -0.00509
F9 0.00377 0.00118 -0.00720
F10 0.00022 0.00043 -0.00027
F11 -0.01447 0.01845 0.03090
F12 0.00045 -0.00042 0.00317
F13 0.00477 0.00106 0.00517
F14 -0.00405 -0.00360 0.00555
F15 -0.00319 -0.00327 -0.00846
F16 0.00156 0.00123 -0.00410
F17 -0.00106 -0.00093 -0.00254
F18 0.00240 0.00299 -0.00815
K1 -0.00046 0.00052 0.00347
K2 0.00173 0.00530 -0.00124
Rb1 -0.00023 -0.00120 0.01800
Rb2 0.00254 -0.00209 -0.00102
Ag1 0.00374 -0.01353 0.07104
Ag2 0.00163 -0.00276 -0.00007
Sn1 0.00042 0.00189 0.00780
Sn2 -0.00017 0.00073 0.01259
Sn3 -0.03157 -0.03517 -0.37128
Sn4 0.00457 -0.00009 0.00176
Sn5 -0.00160 0.00146 0.02294
Sn6 -0.00583 0.00971 -0.01577

Sn3 moved by -0.00151 -0.00439 -0.01426; energy -75652.836753
F1 0.00140 -0.00252 0.00181
F2 -0.01581 0.01349 -0.02674
F3 0.00300 0.00944 0.00029
F4 -0.08708 -0.08374 -0.13852
F5 0.05624 0.04009 -0.10326
F6 0.00223 0.00091 0.00568
F7 -0.00073 0.00268 0.00500
F8 -0.00149 0.00014 0.00542
F9 -0.00316 -0.00078 0.00610
F10 -0.00096 -0.00208 0.00040
F11 0.01688 -0.02224 -0.03088
F12 -0.00060 0.00091 -0.00415
F13 -0.00421 0.00013 -0.00469
F14 0.00338 0.00356 -0.00423
F15 0.00364 0.00322 0.00887
F16 0.00211 -0.00401 0.00442
F17 0.00013 0.00146 0.00403
F18 -0.00320 -0.00351 0.00813
K1 0.00043 -0.00032 -0.00323
K2 -0.00207 -0.00559 0.00068
Rb1 0.00009 0.00119 -0.01874
Rb2 -0.00228 0.00217 0.00115
Ag1 -0.00345 0.01231 -0.06632
Ag2 -0.00233 0.00273 0.00034
Sn1 -0.00133 -0.00153 -0.00714
Sn2 0.00014 -0.00027 -0.01016
Sn3 0.03580 0.04120 0.37552
Sn4 -0.00380 0.00107 -0.00222
Sn5 0.00022 -0.00028 -0.02153
Sn6 0.00682 -0.00985 0.01397

Sn4 moved by 0.01500 0.00002 -0.00003; energy -75652.837867
F1 0.00402 0.00772 -0.00533
F2 -0.00024 0.00005 -0.00135
F3 -0.00262 0.00509 -0.00143
F4 -0.00213 -0.00126 -0.00149
F5 0.00053 0.00049 -0.00001
F6 0.00021 0.00070 0.00007
F7 -0.00042 -0.00135 0.00080
F8 -0.00399 0.00643 -0.00043
F9 -0.00051 -0.00140 0.00167
F10 0.02906 -0.00235 -0.01142
F11 0.00034 -0.00164 -0.00124
F12 0.05258 0.05074 -0.06194
F13 -0.00089 -0.00041 -0.00154
F14 0.00105 0.00116 -0.00039
F15 -0.00058 -0.00038 -0.00032
F16 0.00138 -0.00088 0.00081
F17 0.07285 0.04016 0.07910
F18 -0.00265 -0.00063 0.00059
K1 -0.00173 0.00005 0.00208
K2 0.00025 -0.00039 -0.00057
Rb1 0.00042 -0.00064 -0.00023
Rb2 -0.00097 0.00001 -0.00216
Ag1 0.01975 0.00379 0.00239
Ag2 0.01391 0.02504 0.00058
Sn1 0.03146 -0.04425 0.00850
Sn2 -0.00228 0.00541 -0.00260
Sn3 0.00578 -0.00140 0.00303
Sn4 -0.22276 -0.09265 -0.00921
Sn5 0.01012 -0.00036 -0.00021
Sn6 -0.00190 0.00313 0.00224

Sn4 moved by -0.01500 -0.00002 0.00003; energy -75652.837877
F1 -0.00399 -0.00742 0.00577
F2 0.00023 0.00259 0.00232
F3 0.00275 -0.00471 -0.00018
F4 0.00166 0.00090 0.00101
F5 -0.00018 -0.00005 0.00034
F6 -0.00165 -0.00114 -0.00133
F7 -0.00147 0.00194 -0.00192
F8 0.00419 -0.00638 0.00075
F9 0.00114 0.00181 -0.00274
F10 -0.02595 -0.00185 0.01050
F11 0.00133 -0.00142 0.00113
F12 -0.05290 -0.04891 0.05905
F13 0.00149 0.00160 0.00201
F14 -0.00176 -0.00123 0.00173
F15 0.00098 0.00028 0.00070
F16 0.00226 -0.00184 -0.00050
F17 -0.07241 -0.03788 -0.07359
F18 0.00190 0.00013 -0.00060
K1 0.00171 0.00016 -0.00194
K2 -0.00055 0.00018 -0.00005
Rb1 -0.00057 0.00061 -0.00035
Rb2 0.00127 0.00005 0.00224
Ag1 -0.01980 -0.00407 -0.00094
Ag2 -0.01470 -0.02572 -0.00026
Sn1 -0.03225 0.04424 -0.00780
Sn2 0.00226 -0.00499 0.00497
Sn3 -0.00563 0.00186 -0.00555
Sn4 0.21933 0.09292 0.00748
Sn5 -0.01153 0.00157 0.00156
Sn6 0.00285 -0.00323 -0.00381

Sn4 moved by 0.00546 0.01397 -0.00002; energy -75652.837404
F1 0.00105 0.02467 0.00719
F2 -0.00069 -0.00117 -0.00128
F3 0.00141 -0.00424 -0.00130
F4 -0.00119 -0.00027 -0.00112
F5 0.00148 0.00072 -0.00024
F6 -0.00067 -0.00011 0.00064
F7 -0.00045 -0.00142 0.00115
F8 0.00216 -0.00545 0.00143
F9 -0.00150 -0.00193 0.00157
F10 0.01126 0.00239 -0.00013
F11 -0.00048 -0.00035 -0.00167
F12 0.06714 0.09525 -0.10184
F13 -0.00185 -0.00135 -0.00225
F14 0.00025 0.00061 -0.00121
F15 0.00084 0.00017 -0.00039
F16 0.00070 -0.00029 0.00101
F17 0.06225 0.05322 0.07662
F18 -0.00180 -0.00015 -0.00007
K1 -0.00081 -0.00098 0.00248
K2 -0.00037 0.00037 0.00008
Rb1 -0.00043 0.00040 -0.00020
Rb2 -0.00025 -0.00150 -0.00315
Ag1 0.00656 -0.00592 0.00059
Ag2 0.02085 0.03460 0.00016
Sn1 -0.01132 0.03808 -0.00430
Sn2 0.00335 0.01020 -0.00322
Sn3 0.00159 -0.00316 0.00079
Sn4 -0.16729 -0.24035 0.02209
Sn5 0.00495 -0.00215 0.00026
Sn6 0.00328 0.01010 0.00632

Sn4 moved by -0.00546 -0.01397 0.00002; energy -75652.837407
F1 -0.00175 -0.02329 -0.00656
F2 0.00056 0.00398 0.00225
F3 -0.00125 0.00464 -0.00029
F4 0.00068 -0.00012 0.00053
F5 -0.00109 -0.00025 0.00050
F6 -0.00081 -0.00037 -0.00199
F7 -0.00156 0.00218 -0.00227
F8 -0.00197 0.00549 -0.00111
F9 0.00217 0.00237 -0.00272
F10 -0.01187 -0.00436 0.00022
F11 0.00226 -0.00289 0.00155
F12 -0.06441 -0.09158 0.09409
F13 0.00249 0.00256 0.00280
F14 -0.00100 -0.00070 0.00262
F15 -0.00038 -0.00024 0.00086
F16 0.00305 -0.00261 -0.00070
F17 -0.06122 -0.05236 -0.07155
F18 0.00101 -0.00037 0.00014
K1 0.00078 0.00119 -0.00235
K2 0.00006 -0.00057 -0.00070
Rb1 0.00028 -0.00043 -0.00037
Rb2 0.00055 0.00156 0.00324
Ag1 -0.00621 0.00570 0.00089
Ag2 -0.02290 -0.03650 0.00012
Sn1 0.01011 -0.03765 0.00492
Sn2 -0.00337 -0.00982 0.00588
Sn3 -0.00143 0.00355 -0.00302
Sn4 0.16587 0.23781 -0.01961
Sn5 -0.00634 0.00332 0.00080
Sn6 -0.00230 -0.01024 -0.00819

Sn4 moved by 0.00151 0.00439 0.01426; energy -75652.837387
F1 0.00022 0.00560 0.01604
F2 0.00148 0.00249 -0.00025
F3 0.00230 -0.00091 0.00190
F4 0.00083 -0.00007 -0.00190
F5 -0.00109 0.00076 -0.00165
F6 0.00029 0.00250 -0.00318
F7 -0.00134 -0.00264 0.00020
F8 -0.00139 -0.00274 0.00428
F9 -0.00195 -0.00353 -0.00088
F10 -0.00043 -0.00082 0.01461
F11 -0.00204 -0.00217 -0.00044
F12 -0.03905 -0.04961 0.08732
F13 0.00075 0.00158 -0.00217
F14 -0.00058 -0.00182 -0.00260
F15 0.00194 -0.00050 -0.00281
F16 0.00199 0.00036 0.00012
F17 0.09551 0.06799 0.14548
F18 -0.00358 -0.00013 -0.00197
K1 -0.00101 -0.00027 0.01081
K2 -0.00020 0.00004 0.00266
Rb1 0.00003 -0.00001 0.00244
Rb2 -0.00007 -0.00035 0.00964
Ag1 -0.00032 -0.00300 -0.00130
Ag2 0.00681 0.01090 -0.00072
Sn1 -0.00880 0.02279 -0.01070
Sn2 0.00086 0.00712 0.00206
Sn3 0.00207 -0.00197 0.00159
Sn4 -0.06276 -0.05332 -0.27966
Sn5 0.00887 -0.00128 0.00510
Sn6 0.00067 0.00299 0.00600

Sn4 moved by -0.00151 -0.00439 -0.01426; energy -75652.837444
F1 0.00007 -0.00597 -0.01579
F2 -0.00155 0.00021 0.00119
F3 -0.00215 0.00129 -0.00352
F4 -0.00134 -0.00031 0.00135
F5 0.00150 -0.00030 0.00191
F6 -0.00173 -0.00292 0.00192
F7 -0.00061 0.00330 -0.00127
F8 0.00160 0.00276 -0.00392
F9 0.00257 0.00390 -0.00019
F10 -0.00014 -0.00099 -0.01444
F11 0.00383 -0.00096 0.00028
F12 0.04106 0.05327 -0.09074
F13 -0.00015 -0.00039 0.00264
F14 -0.00012 0.00179 0.00392
F15 -0.00145 0.00043 0.00326
F16 0.00171 -0.00318 0.00025
F17 -0.08782 -0.06248 -0.13324
F18 0.00275 -0.00039 0.00203
K1 0.00098 0.00047 -0.01054
K2 -0.00010 -0.00024 -0.00327
Rb1 -0.00018 -0.00002 -0.00303
Rb2 0.00039 0.00045 -0.00964
Ag1 0.00054 0.00277 0.00279
Ag2 -0.00761 -0.01109 0.00116
Sn1 0.00778 -0.02251 0.01136
Sn2 -0.00085 -0.00663 0.00029
Sn3 -0.00198 0.00244 -0.00385
Sn4 0.05294 0.04611 0.27077
Sn5 -0.01020 0.00243 -0.00403
Sn6 0.00029 -0.00326 -0.00762

Sn5 moved by 0.01500 0.00002 -0.00003; energy -75652.837896
F1 0.00034 0.00239 0.00056
F2 0.00013 0.00071 0.00104
F3 0.00040 -0.00007 -0.00090
F4 0.00050 -0.00080 -0.00093
F5 0.00046 -0.00051 0.00096
F6 -0.00536 0.00346 -0.00010
F7 0.01038 -0.00728 -0.01606
F8 0.00156 -0.00190 -0.00021
F9 -0.00510 0.00377 -0.00051
F10 0.00216 -0.00130 -0.00060
F11 0.00006 -0.00111 -0.00072
F12 -0.00012 0.00082 -0.00188
F13 -0.00148 0.00080 -0.00228
F14 -0.00155 0.00006 0.00269
F15 0.08697 0.03202 0.08276
F16 0.01043 -0.00359 0.01263
F17 -0.00950 -0.00141 -0.01164
F18 0.07706 0.03530 -0.08077
K1 0.02112 -0.00177 -0.00139
K2 -0.00709 -0.00150 0.00063
Rb1 -0.00367 0.01177 0.00000
Rb2 0.00111 -0.00128 0.00014
Ag1 0.00014 -0.00069 -0.01058
Ag2 0.00040 -0.00052 0.00038
Sn1 -0.00316 0.00156 -0.00007
Sn2 0.02818 -0.03268 0.00180
Sn3 -0.00084 0.00152 -0.00247
Sn4 0.01111 0.00226 0.00796
Sn5 -0.21746 -0.03999 0.01973
Sn6 0.00283 -0.00004 -0.00017

Sn5 moved by -0.01500 -0.00002 0.00003; energy -75652.837922
F1 0.00025 -0.00320 -0.00023
F2 -0.00022 0.00199 -0.00006
F3 -0.00024 0.00046 -0.00067
F4 -0.00100 0.00045 0.00043
F5 -0.00007 0.00096 -0.00066
F6 0.00393 -0.00381 -0.00117
F7 -0.01265 0.00886 0.01520
F8 -0.00132 0.00195 0.00048
F9 0.00572 -0.00344 -0.00058
F10 -0.00289 -0.00031 0.00069
F11 0.00169 -0.00202 0.00062
F12 0.00002 -0.00030 0.00082
F13 0.00211 0.00037 0.00278
F14 0.00083 -0.00013 -0.00134
F15 -0.08278 -0.02970 -0.07672
F16 -0.00632 -0.00017 -0.01217
F17 0.00857 0.00203 0.01344
F18 -0.08023 -0.03809 0.08568
K1 -0.02118 0.00197 0.00173
K2 0.00679 0.00130 -0.00134
Rb1 0.00352 -0.01179 -0.00058
Rb2 -0.00081 0.00134 -0.00011
Ag1 -0.00008 0.00042 0.01229
Ag2 -0.00111 0.00047 -0.00004
Sn1 0.00220 -0.00125 0.00077
Sn2 -0.02820 0.03319 0.00070
Sn3 0.00100 -0.00112 0.00014
Sn4 -0.01056 -0.00140 -0.00866
Sn5 0.21488 0.04098 -0.02991
Sn6 -0.00185 -0.00003 -0.00150

Sn5 moved by 0.00546 0.01397 -0.00002; energy -75652.838001
F1 0.00135 0.00215 0.00115
F2 -0.00035 0.00120 0.00113
F3 0.00044 0.00024 -0.00027
F4 -0.00095 -0.00147 -0.00234
F5 -0.00011 -0.00089 0.00189
F6 0.00151 -0.00673 -0.00065
F7 0.00153 0.02068 0.02446
F8 -0.00239 -0.00609 0.00210
F9 0.00401 -0.00589 -0.00010
F10 0.00147 -0.00077 0.00036
F11 0.00095 -0.00201 -0.00048
F12 -0.00030 0.00040 -0.00061
F13 -0.00034 0.00104 -0.00068
F14 -0.00077 0.00066 0.00149
F15 0.06276 0.04100 0.06720
F16 0.00743 0.01668 -0.01972
F17 -0.00137 0.00285 -0.00176
F18 0.06122 0.04842 -0.07433
K1 0.00938 -0.00547 -0.00027
K2 -0.00394 -0.00500 -0.00045
Rb1 0.00877 0.02252 0.00005
Rb2 -0.00087 0.00122 0.00040
Ag1 -0.00042 -0.00237 0.00114
Ag2 -0.00092 0.00097 -0.00042
Sn1 0.00104 0.00543 0.00242
Sn2 -0.03812 0.04473 -0.00304
Sn3 0.00072 0.00168 -0.00118
Sn4 0.00340 -0.00121 0.00189
Sn5 -0.11668 -0.17358 0.00177
Sn6 0.00157 -0.00039 -0.00116

Sn5 moved by -0.00546 -0.01397 0.00002; energy -75652.837989
F1 -0.00083 -0.00291 -0.00083
F2 0.00027 0.00149 -0.00017
F3 -0.00028 0.00015 -0.00128
F4 0.00045 0.00111 0.00178
F5 0.00050 0.00135 -0.00163
F6 -0.00291 0.00632 -0.00061
F7 -0.00490 -0.01776 -0.02459
F8 0.00256 0.00608 -0.00163
F9 -0.00342 0.00629 -0.00099
F10 -0.00218 -0.00092 -0.00029
F11 0.00080 -0.00112 0.00038
F12 0.00020 0.00013 -0.00049
F13 0.00096 0.00013 0.00120
F14 0.00004 -0.00073 -0.00012
F15 -0.05979 -0.04080 -0.06357
F16 -0.00235 -0.02187 0.02065
F17 0.00031 -0.00234 0.00316
F18 -0.06465 -0.04957 0.07837
K1 -0.00940 0.00568 0.00045
K2 0.00363 0.00480 -0.00026
Rb1 -0.00891 -0.02254 -0.00047
Rb2 0.00117 -0.00116 -0.00036
Ag1 0.00058 0.00210 0.00072
Ag2 0.00022 -0.00098 0.00075
Sn1 -0.00190 -0.00516 -0.00197
Sn2 0.03805 -0.04428 0.00547
Sn3 -0.00056 -0.00128 -0.00108
Sn4 -0.00270 0.00221 -0.00218
Sn5 0.11565 0.17525 -0.00989
Sn6 -0.00059 0.00032 -0.00052

Sn5 moved by 0.00151 0.00439 0.01426; energy -75652.836670
F1 0.00179 0.00011 0.00004
F2 -0.00148 0.00287 -0.00432
F3 -0.00116 0.00033 -0.00518
F4 -0.00347 -0.00518 -0.00940
F5 0.00321 0.00405 -0.00827
F6 0.00365 0.00071 0.00425
F7 -0.00937 0.02891 0.04011
F8 -0.00141 -0.00059 0.00417
F9 -0.00136 -0.00549 0.00470
F10 0.00143 -0.00277 -0.00148
F11 0.00238 -0.00376 -0.00417
F12 0.00029 0.00173 -0.00387
F13 -0.00392 0.00037 -0.00707
F14 0.00343 0.00104 -0.00666
F15 0.10059 0.05012 0.13666
F16 0.01307 -0.01618 0.01900
F17 -0.00798 0.00232 0.00247
F18 -0.06270 -0.03366 0.10644
K1 0.00176 -0.00133 -0.00025
K2 -0.00092 -0.00191 0.01861
Rb1 0.00302 0.00685 -0.00189
Rb2 -0.00023 0.00057 0.00387
Ag1 -0.01280 0.00543 0.06984
Ag2 -0.00252 0.00340 -0.00025
Sn1 0.00189 0.00566 0.00421
Sn2 -0.01554 0.01656 -0.01524
Sn3 0.00071 -0.00069 0.02132
Sn4 0.00032 0.00001 0.00503
Sn5 -0.01376 -0.05866 -0.38356
Sn6 0.00111 -0.00083 0.01089

Sn5 moved by -0.00151 -0.00439 -0.01426; energy -75652.836687
F1 -0.00127 -0.00089 0.00020
F2 0.00142 -0.00021 0.00530
F3 0.00132 0.00005 0.00358
F4 0.00297 0.00478 0.00888
F5 -0.00283 -0.00357 0.00859
F6 -0.00507 -0.00111 -0.00550
F7 0.00640 -0.02653 -0.04096
F8 0.00171 0.00068 -0.00396
F9 0.00198 0.00585 -0.00577
F10 -0.00217 0.00113 0.00154
F11 -0.00066 0.00066 0.00407
F12 -0.00038 -0.00120 0.00277
F13 0.00450 0.00081 0.00757
F14 -0.00411 -0.00110 0.00801
F15 -0.09171 -0.04676 -0.12876
F16 -0.00939 0.01338 -0.01901
F17 0.00701 -0.00186 -0.00114
F18 0.05857 0.03081 -0.10372
K1 -0.00176 0.00152 0.00037
K2 0.00062 0.00166 -0.01904
Rb1 -0.00312 -0.00678 0.00123
Rb2 0.00052 -0.00051 -0.00388
Ag1 0.01391 -0.00579 -0.07196
Ag2 0.00183 -0.00344 0.00062
Sn1 -0.00289 -0.00553 -0.00346
Sn2 0.01545 -0.01603 0.01778
Sn3 -0.00055 0.00116 -0.02392
Sn4 0.00037 0.00103 -0.00529
Sn5 0.00747 0.05702 0.37840
Sn6 -0.00014 0.00075 -0.01255

Sn6 moved by 0.01500 0.00002 -0.00003; energy -75652.837998
F1 -0.00138 0.00142 0.00002
F2 0.01427 -0.01058 -0.01748
F3 -0.01016 0.00029 -0.00849
F4 -0.00453 0.00330 0.00012
F5 -0.00480 0.00357 0.00011
F6 0.00003 -0.00062 -0.00091
F7 -0.00045 -0.00066 0.00011
F8 0.00087 0.00048 -0.00145
F9 0.00032 -0.00031 0.00026
F10 0.00107 -0.00330 -0.00175
F11 0.00337 0.00665 0.01034
F12 0.00121 -0.00266 0.00192
F13 0.08050 0.02934 0.07660
F14 0.07373 0.03739 -0.07752
F15 -0.00151 0.00018 -0.00208
F16 0.00109 -0.00127 -0.00064
F17 0.00031 0.00029 0.00124
F18 -0.00155 -0.00020 0.00201
K1 -0.00675 -0.00125 0.00082
K2 0.02029 -0.00196 -0.00187
Rb1 0.00073 -0.00115 -0.00028
Rb2 -0.00307 0.01129 0.00062
Ag1 0.00055 -0.00012 0.00098
Ag2 0.00304 -0.00140 -0.01074
Sn1 0.01008 0.00037 0.00375
Sn2 -0.00041 0.00106 0.00077
Sn3 0.02807 -0.03329 -0.00046
Sn4 -0.00204 0.00441 -0.00096
Sn5 0.00168 0.00083 0.00090
Sn6 -0.20453 -0.04206 0.02408

Sn6 moved by -0.01500 -0.00002 0.00003; energy -75652.837977
F1 0.00191 -0.00219 0.00027
F2 -0.01399 0.01213 0.01802
F3 0.01025 0.00008 0.00666
F4 0.00403 -0.00375 -0.00066
F5 0.00522 -0.00305 0.00016
F6 -0.00148 0.00017 -0.00040
F7 -0.00152 0.00130 -0.00123
F8 -0.00067 -0.00047 0.00175
F9 0.00033 0.00073 -0.00139
F10 -0.00178 0.00164 0.00181
F11 -0.00194 -0.00927 -0.01053
F12 -0.00135 0.00316 -0.00297
F13 -0.08341 -0.03035 -0.08153
F14 -0.07221 -0.03512 0.07438
F15 0.00195 -0.00025 0.00252
F16 0.00261 -0.00154 0.00095
F17 -0.00127 0.00025 0.00024
F18 0.00077 -0.00030 -0.00199
K1 0.00673 0.00146 -0.00054
K2 -0.02058 0.00177 0.00111
Rb1 -0.00088 0.00112 -0.00028
Rb2 0.00338 -0.01124 -0.00057
Ag1 -0.00034 -0.00015 0.00049
Ag2 -0.00367 0.00143 0.01112
Sn1 -0.01100 0.00000 -0.00280
Sn2 0.00038 -0.00062 0.00169
Sn3 -0.02799 0.03369 -0.00192
Sn4 0.00273 -0.00344 0.00056
Sn5 -0.00300 0.00034 0.00028
Sn6 0.20679 0.04246 -0.01519

Sn6 moved by 0.00546 0.01397 -0.00002; energy -75652.838127
F1 -0.00112 0.00177 0.00082
F2 0.00242 0.02323 0.02413
F3 -0.00124 0.00308 -0.00093
F4 0.00194 -0.00661 -0.00022
F5 0.00363 -0.00558 0.00034
F6 -0.00132 -0.00141 -0.00244
F7 -0.00147 0.00057 -0.00003
F8 0.00054 0.00053 -0.00042
F9 0.00024 -0.00058 0.00057
F10 0.00068 -0.00295 -0.00131
F11 0.01427 -0.00208 -0.01563
F12 -0.00452 -0.00826 0.00685
F13 0.05750 0.03912 0.06200
F14 0.06089 0.04909 -0.07221
F15 -0.00032 0.00045 -0.00048
F16 0.00169 -0.00181 -0.00017
F17 0.00037 0.00032 0.00198
F18 -0.00087 0.00044 0.00107
K1 -0.00374 -0.00482 -0.00051
K2 0.00921 -0.00580 -0.00083
Rb1 -0.00094 0.00104 0.00014
Rb2 0.00783 0.02079 0.00123
Ag1 0.00088 -0.00001 0.00057
Ag2 -0.00136 0.00115 0.00870
Sn1 0.00276 -0.00356 0.00012
Sn2 0.00086 0.00160 0.00153
Sn3 -0.03705 0.04551 -0.00399
Sn4 0.00238 0.01090 -0.00033
Sn5 0.00019 0.00032 0.00005
Sn6 -0.11429 -0.15645 -0.01058

Sn6 moved by -0.00546 -0.01397 0.00002; energy -75652.838126
F1 0.00168 -0.00257 -0.00052
F2 -0.00102 -0.02273 -0.02426
F3 0.00149 -0.00268 -0.00060
F4 -0.00246 0.00621 -0.00033
F5 -0.00320 0.00603 -0.00008
F6 -0.00013 0.00097 0.00119
F7 -0.00050 0.00007 -0.00108
F8 -0.00032 -0.00050 0.00074
F9 0.00041 0.00099 -0.00166
F10 -0.00143 0.00135 0.00137
F11 -0.01314 0.00026 0.01511
F12 0.00450 0.00886 -0.00820
F13 -0.05916 -0.03808 -0.06448
F14 -0.05879 -0.04818 0.06946
F15 0.00076 -0.00052 0.00088
F16 0.00201 -0.00100 0.00049
F17 -0.00131 0.00022 -0.00052
F18 0.00008 -0.00095 -0.00107
K1 0.00371 0.00502 0.00079
K2 -0.00951 0.00559 0.00021
Rb1 0.00079 -0.00107 -0.00072
Rb2 -0.00753 -0.02074 -0.00135
Ag1 -0.00065 -0.00027 0.00091
Ag2 0.00064 -0.00126 -0.00850
Sn1 -0.00371 0.00381 0.00049
Sn2 -0.00088 -0.00115 0.00087
Sn3 0.03714 -0.04497 0.00165
Sn4 -0.00178 -0.00997 0.00028
Sn5 -0.00150 0.00085 0.00116
Sn6 0.11382 0.15640 0.01775

Sn6 moved by 0.00151 0.00439 0.01426; energy -75652.836897
F1 0.00148 -0.00011 -0.00034
F2 -0.00833 0.02963 0.04349
F3 -0.00374 0.00354 0.00498
F4 0.00402 0.00031 0.00403
F5 -0.00118 -0.00491 0.00462
F6 -0.00348 -0.00501 -0.00955
F7 -0.00280 0.00223 -0.00568
F8 0.00200 0.00120 -0.00420
F9 0.00343 0.00372 -0.00888
F10 -0.00051 -0.00430 -0.00065
F11 0.01083 -0.01515 0.01857
F12 -0.00037 0.00130 0.00523
F13 0.08939 0.04523 0.12854
F14 -0.05224 -0.02914 0.09458
F15 -0.00385 -0.00020 -0.00691
F16 0.00277 -0.00284 -0.00395
F17 -0.00236 -0.00045 -0.00388
F18 0.00313 0.00070 -0.00716
K1 -0.00098 -0.00192 0.01847
K2 0.00178 -0.00164 -0.00056
Rb1 -0.00033 0.00044 0.00399
Rb2 0.00312 0.00673 -0.00018
Ag1 -0.00157 0.00285 0.00010
Ag2 -0.01372 0.01332 0.04932
Sn1 -0.00380 -0.00304 0.00148
Sn2 0.00063 0.00002 0.01971
Sn3 -0.01563 0.01692 -0.01724
Sn4 0.00396 0.01012 0.00425
Sn5 0.00023 -0.00007 0.01225
Sn6 -0.01186 -0.06951 -0.34443

Sn6 moved by -0.00151 -0.00439 -0.01426; energy -75652.836876
F1 -0.00093 -0.00069 0.00068
F2 0.00950 -0.02903 -0.04304
F3 0.00398 -0.00308 -0.00639
F4 -0.00455 -0.00071 -0.00460
F5 0.00160 0.00542 -0.00439
F6 0.00205 0.00460 0.00827
F7 0.00080 -0.00155 0.00454
F8 -0.00179 -0.00117 0.00451
F9 -0.00278 -0.00332 0.00772
F10 -0.00021 0.00260 0.00075
F11 -0.00918 0.01225 -0.01843
F12 0.00019 -0.00092 -0.00616
F13 -0.09707 -0.04729 -0.13567
F14 0.05431 0.03117 -0.09541
F15 0.00433 0.00012 0.00733
F16 0.00094 0.00001 0.00427
F17 0.00140 0.00099 0.00538
F18 -0.00396 -0.00121 0.00717
K1 0.00096 0.00218 -0.01846
K2 -0.00211 0.00146 0.00001
Rb1 0.00019 -0.00048 -0.00451
Rb2 -0.00287 -0.00678 0.00030
Ag1 0.00175 -0.00307 0.00135
Ag2 0.01215 -0.01264 -0.04671
Sn1 0.00280 0.00323 -0.00098
Sn2 -0.00065 0.00039 -0.01710
Sn3 0.01586 -0.01661 0.01481
Sn4 -0.00317 -0.00892 -0.00472
Sn5 -0.00154 0.00124 -0.01106
Sn6 0.01802 0.07181 0.35055
```

The force constants are Φ(iα, jβ) = −ΔF(jβ)/Δu(iα), with the forces at rest taken off. In the first cell the force on F1 changes by -0.04499 eV/Å along its shift, so its spring that way is 0.04499/0.015 = 3.000 eV/Å² from this one sense. The two senses are averaged, and symmetry supplies the other atoms.

An exact Φ is symmetric, and each row sums to zero over the atoms, since moving the whole crystal costs nothing. The raw one is asymmetric by 0.00049 eV/Å² in root mean square and 0.0082 at most, and its sums miss zero by up to 0.0042. Both faults were taken out. That repair, weighted by the masses and applied to a mode's eigenvector, measures the mode's noise, which is taken as no less than the root-mean-square asymmetry divided by the mode's mean mass, weighted by the squared displacements. For the lowest mode its size is 2.17e-05 eV/Å²/amu, which is worth 521.47 × √2.17e-05 = 2.4 cm⁻¹. A mode whose frequency is under its own noise can't be told from zero.

Each site's own block of Φ gives the springs that hold it when all other atoms stand still, and the frequencies at which it would rattle alone:

| Site | Atoms | Principal springs (eV/Å²) | Lone frequencies (cm⁻¹) |
| --- | --- | --- | --- |
| F1 | 1 | 1.67 2.52 6.47 | 155 190 304 |
| F2 | 1 | 2.52 3.76 10.05 | 190 232 379 |
| F3 | 1 | 1.27 1.99 14.17 | 135 169 450 |
| F4 | 1 | 1.98 3.78 15.00 | 168 233 463 |
| F5 | 1 | 2.31 4.28 15.66 | 182 247 473 |
| F6 | 1 | 2.00 3.53 14.44 | 169 225 455 |
| F7 | 1 | 2.54 3.84 9.81 | 191 234 375 |
| F8 | 1 | 1.24 2.34 15.77 | 133 183 475 |
| F9 | 1 | 1.95 4.22 14.59 | 167 246 457 |
| F10 | 1 | 1.63 2.56 6.67 | 153 191 309 |
| F11 | 1 | 1.68 2.90 7.25 | 155 204 322 |
| F12 | 1 | 1.16 2.34 15.66 | 129 183 473 |
| F13 | 1 | 2.09 3.68 14.56 | 173 230 457 |
| F14 | 1 | 2.10 4.23 14.57 | 173 246 457 |
| F15 | 1 | 2.07 3.61 14.98 | 172 227 463 |
| F16 | 1 | 1.66 3.00 7.11 | 154 207 319 |
| F17 | 1 | 1.16 2.01 14.07 | 129 170 449 |
| F18 | 1 | 2.40 4.20 15.76 | 185 245 475 |
| K1 | 1 | 2.12 3.54 4.27 | 122 157 172 |
| K2 | 1 | 2.36 3.57 4.38 | 128 158 175 |
| Rb1 | 1 | 2.78 3.32 3.42 | 94 103 104 |
| Rb2 | 1 | 2.54 3.17 3.46 | 90 100 105 |
| Ag1 | 1 | 0.64 1.41 8.95 | 40 60 150 |
| Ag2 | 1 | 2.56 3.71 5.43 | 80 97 117 |
| Sn1 | 1 | 8.13 19.36 21.51 | 136 211 222 |
| Sn2 | 1 | 8.26 15.47 24.00 | 138 188 234 |
| Sn3 | 1 | 9.90 16.21 26.79 | 151 193 248 |
| Sn4 | 1 | 8.32 19.54 21.32 | 138 212 221 |
| Sn5 | 1 | 9.79 15.84 27.01 | 150 191 249 |
| Sn6 | 1 | 8.32 15.22 24.28 | 138 187 236 |

#### The modes

Dividing Φ by the square roots of the two masses gives the dynamical matrix, whose eigenvalues are the squared frequencies. Three are the crystal's rigid translations, which leaves 87 optical modes. The matrix was first split by the point group's representations, so that each mode has a label however close two frequencies lie. By symmetry the optical modes are 87A, allowed in both Raman and infrared spectra.

For the highest mode the eigenvalue is 1.0991 eV/Å²/amu, and 521.47 × √1.0991 = 546.7 cm⁻¹. These are transverse frequencies, without the field of a long polar wave. The number of atoms that take part is the inverse of the sum of the squares of their shares of the kinetic energy.

| Mode | cm⁻¹ | THz | Symmetry | Allowed in | Atoms taking part | Kinetic energy and motion |
| --- | --- | --- | --- | --- | --- | --- |
| 1 | 20.0 | 0.60 | A | Raman and infrared | 3.4 | Ag 55%, Sn 23% |
| 2 | 22.9 | 0.69 | A | Raman and infrared | 10.9 | Sn 53%, F 17% |
| 3 | 30.7 | 0.92 | A | Raman and infrared | 3.3 | Ag 70%, Sn 18% |
| 4 | 31.8 | 0.95 | A | Raman and infrared | 8.9 | Sn 52%, F 37% |
| 5 | 38.9 | 1.17 | A | Raman and infrared | 11.1 | Sn 56%, F 26% |
| 6 | 45.6 | 1.37 | A | Raman and infrared | 6.8 | Ag 48%, Sn 28%, F 17% |
| 7 | 50.9 | 1.53 | A | Raman and infrared | 15.9 | Sn 30%, F 28%, Rb 24% |
| 8 | 55.1 | 1.65 | A | Raman and infrared | 10.3 | Sn 45%, F 44% |
| 9 | 57.1 | 1.71 | A | Raman and infrared | 9.4 | F 72%, Sn 17% |
| 10 | 65.2 | 1.95 | A | Raman and infrared | 8.1 | Sn 43%, Rb 25%, F 21% |
| 11 | 66.9 | 2.01 | A | Raman and infrared | 6.0 | Sn 50%, Rb 23%, F 17% |
| 12 | 71.2 | 2.13 | A | Raman and infrared | 13.6 | Sn 31%, F 26%, Rb 22% |
| 13 | 72.7 | 2.18 | A | Raman and infrared | 13.4 | F 56%, Sn 21% |
| 14 | 78.2 | 2.34 | A | Raman and infrared | 9.9 | Ag 31%, F 27%, Rb 21% |
| 15 | 81.9 | 2.45 | A | Raman and infrared | 12.1 | Sn 41%, F 30% |
| 16 | 82.1 | 2.46 | A | Raman and infrared | 14.1 | F 33%, Sn 23%, K 16% |
| 17 | 84.3 | 2.53 | A | Raman and infrared | 10.3 | F 51%, Rb 22%, Sn 18% |
| 18 | 85.1 | 2.55 | A | Raman and infrared | 12.9 | F 36%, Rb 25%, Sn 19% |
| 19 | 86.6 | 2.60 | A | Raman and infrared | 13.5 | F 54%, Sn 24% |
| 20 | 88.1 | 2.64 | A | Raman and infrared | 11.8 | Sn 36%, F 31%, Rb 20% |
| 21 | 93.0 | 2.79 | A | Raman and infrared | 11.7 | Sn 35%, Rb 28%, F 24% |
| 22 | 93.9 | 2.82 | A | Raman and infrared | 9.4 | Sn 40%, Rb 29%, F 24% |
| 23 | 97.7 | 2.93 | A | Raman and infrared | 9.0 | Rb 36%, Sn 29%, F 27% |
| 24 | 99.8 | 2.99 | A | Raman and infrared | 14.6 | F 40%, Sn 20%, Rb 18% |
| 25 | 100.8 | 3.02 | A | Raman and infrared | 14.4 | F 47%, Sn 32% |
| 26 | 106.0 | 3.18 | A | Raman and infrared | 17.9 | F 67%, Sn 26% |
| 27 | 107.0 | 3.21 | A | Raman and infrared | 9.6 | F 61%, Sn 15% |
| 28 | 110.1 | 3.30 | A | Raman and infrared | 14.4 | F 48%, Sn 28%, Ag 17% |
| 29 | 111.1 | 3.33 | A | Raman and infrared | 8.5 | F 36%, Ag 29%, Sn 25% |
| 30 | 114.1 | 3.42 | A | Raman and infrared | 15.1 | F 56%, Sn 25%, Rb 15% |
| 31 | 119.5 | 3.58 | A | Raman and infrared | 7.1 | K 42%, F 28%, Ag 18% |
| 32 | 121.4 | 3.64 | A | Raman and infrared | 14.9 | F 63%, Sn 20% |
| 33 | 124.2 | 3.72 | A | Raman and infrared | 14.6 | F 60%, Sn 21% |
| 34 | 124.7 | 3.74 | A | Raman and infrared | 14.2 | F 61%, Sn 19% |
| 35 | 128.9 | 3.86 | A | Raman and infrared | 11.7 | F 68% |
| 36 | 131.0 | 3.93 | A | Raman and infrared | 15.5 | F 62%, Sn 19% |
| 37 | 133.8 | 4.01 | A | Raman and infrared | 16.6 | F 49%, Sn 23% |
| 38 | 139.2 | 4.17 | A | Raman and infrared | 12.9 | F 35%, Sn 21%, Ag 21% |
| 39 | 141.2 | 4.23 | A | Raman and infrared | 13.3 | F 35%, K 22%, Sn 21% |
| 40 | 143.4 | 4.30 | A | Raman and infrared | 12.7 | F 43%, K 24%, Sn 21% |
| 41 | 148.4 | 4.45 | A | Raman and infrared | 13.0 | F 40%, K 24%, Sn 18% |
| 42 | 158.1 | 4.74 | A | Raman and infrared | 9.8 | F 54%, Rb 20% |
| 43 | 160.6 | 4.81 | A | Raman and infrared | 10.4 | F 58%, Rb 19% |
| 44 | 169.3 | 5.08 | A | Raman and infrared | 8.6 | F 67%, Ag 24% |
| 45 | 175.5 | 5.26 | A | Raman and infrared | 8.9 | F 56%, Ag 25% |
| 46 | 179.7 | 5.39 | A | Raman and infrared | 6.4 | F 80%, Sn 18% |
| 47 | 187.7 | 5.63 | A | Raman and infrared | 8.8 | F 82% |
| 48 | 188.2 | 5.64 | A | Raman and infrared | 16.2 | F 79% |
| 49 | 196.3 | 5.89 | A | Raman and infrared | 13.4 | F 64%, K 22% |
| 50 | 196.7 | 5.90 | A | Raman and infrared | 19.6 | F 71%, Sn 15% |
| 51 | 199.2 | 5.97 | A | Raman and infrared | 13.5 | F 80% |
| 52 | 201.3 | 6.03 | A | Raman and infrared | 10.3 | F 57%, K 28% |
| 53 | 204.6 | 6.13 | A | Raman and infrared | 9.9 | F 68%, K 21% |
| 54 | 206.2 | 6.18 | A | Raman and infrared | 10.9 | F 59%, K 22%, Sn 17% |
| 55 | 211.6 | 6.34 | A | Raman and infrared | 5.5 | F 65%, K 24% |
| 56 | 213.4 | 6.40 | A | Raman and infrared | 5.3 | F 56%, K 34% |
| 57 | 219.6 | 6.58 | A | Raman and infrared | 10.8 | F 85% |
| 58 | 221.5 | 6.64 | A | Raman and infrared | 15.6 | F 65%, Sn 31% |
| 59 | 223.2 | 6.69 | A | Raman and infrared | 17.7 | F 68%, Sn 28% |
| 60 | 226.7 | 6.80 | A | Raman and infrared | 5.5 | F 77%, Sn 22% |
| 61 | 229.7 | 6.89 | A | Raman and infrared | 9.7 | F 95% |
| 62 | 236.3 | 7.08 | A | Raman and infrared | 9.1 | F 91% |
| 63 | 238.2 | 7.14 | A | Raman and infrared | 6.8 | F 92% |
| 64 | 261.8 | 7.85 | A | Raman and infrared | 13.7 | F 80%, Sn 18% |
| 65 | 266.2 | 7.98 | A | Raman and infrared | 12.3 | F 90% |
| 66 | 291.0 | 8.72 | A | Raman and infrared | 11.5 | F 94% |
| 67 | 294.3 | 8.82 | A | Raman and infrared | 9.6 | F 95% |
| 68 | 300.5 | 9.01 | A | Raman and infrared | 4.4 | F 99%; stretches Sn–F |
| 69 | 302.0 | 9.05 | A | Raman and infrared | 9.1 | F 79%, Sn 20% |
| 70 | 304.8 | 9.14 | A | Raman and infrared | 7.2 | F 79%, Sn 20% |
| 71 | 333.0 | 9.98 | A | Raman and infrared | 3.1 | F 97%; stretches Sn–F |
| 72 | 338.1 | 10.14 | A | Raman and infrared | 3.2 | F 97%; stretches Sn–F |
| 73 | 349.8 | 10.49 | A | Raman and infrared | 2.2 | F 100%; stretches Sn–F |
| 74 | 389.5 | 11.68 | A | Raman and infrared | 1.8 | F 98%; stretches Sn–F |
| 75 | 393.1 | 11.79 | A | Raman and infrared | 1.9 | F 98%; stretches Sn–F |
| 76 | 465.2 | 13.95 | A | Raman and infrared | 7.9 | F 88%; stretches Sn–F |
| 77 | 472.0 | 14.15 | A | Raman and infrared | 6.4 | F 88%; stretches Sn–F |
| 78 | 480.2 | 14.40 | A | Raman and infrared | 5.6 | F 87%; stretches Sn–F |
| 79 | 482.2 | 14.46 | A | Raman and infrared | 6.5 | F 88%; stretches Sn–F |
| 80 | 488.3 | 14.64 | A | Raman and infrared | 6.5 | F 87%; stretches Sn–F |
| 81 | 489.6 | 14.68 | A | Raman and infrared | 5.0 | F 86%; stretches Sn–F |
| 82 | 496.3 | 14.88 | A | Raman and infrared | 6.7 | F 87%; stretches Sn–F |
| 83 | 507.0 | 15.20 | A | Raman and infrared | 4.2 | F 86%; stretches Sn–F |
| 84 | 512.3 | 15.36 | A | Raman and infrared | 8.5 | F 86%; stretches Sn–F |
| 85 | 513.1 | 15.38 | A | Raman and infrared | 6.4 | F 87%; stretches Sn–F |
| 86 | 515.4 | 15.45 | A | Raman and infrared | 3.9 | F 86%; stretches Sn–F |
| 87 | 546.7 | 16.39 | A | Raman and infrared | 10.0 | F 85%, Sn 15%; stretches Sn–F |

The eigenvectors of the lowest and highest modes follow, weighted by mass and of unit length, with one partner of any degenerate set:

| Atom | 20 cm⁻¹ (A) | 23 cm⁻¹ (A) | 31 cm⁻¹ (A) | 515 cm⁻¹ (A) | 547 cm⁻¹ (A) |
| --- | --- | --- | --- | --- | --- |
| F1 | 0.071 0.023 0.002 | 0.030 0.012 0.010 | -0.039 -0.024 -0.015 | -0.032 0.059 -0.004 | -0.004 0.000 -0.006 |
| F2 | 0.010 -0.065 -0.006 | -0.063 0.091 -0.001 | 0.026 -0.028 -0.037 | 0.010 -0.033 0.006 | 0.021 -0.012 0.041 |
| F3 | 0.007 0.016 0.013 | 0.022 0.020 0.014 | -0.044 0.004 -0.002 | -0.033 -0.029 -0.058 | 0.035 0.021 0.079 |
| F4 | -0.039 -0.082 0.036 | -0.116 0.075 0.032 | 0.053 -0.037 -0.038 | 0.081 0.085 0.106 | 0.162 0.160 0.208 |
| F5 | -0.018 -0.092 -0.030 | -0.091 0.050 0.004 | 0.039 -0.033 -0.029 | -0.118 -0.098 0.160 | -0.209 -0.177 0.281 |
| F6 | -0.103 0.017 0.020 | 0.040 -0.098 -0.024 | 0.017 -0.015 -0.050 | 0.022 0.036 0.049 | -0.115 -0.123 -0.166 |
| F7 | -0.056 0.025 0.005 | 0.059 -0.092 -0.008 | 0.042 -0.034 0.039 | -0.021 0.002 0.008 | 0.002 -0.028 -0.040 |
| F8 | 0.027 0.019 -0.028 | 0.012 0.011 0.007 | -0.046 -0.027 -0.026 | 0.412 0.114 -0.483 | 0.077 0.020 -0.110 |
| F9 | -0.080 -0.006 -0.017 | 0.048 -0.105 -0.041 | 0.035 -0.030 -0.019 | -0.064 -0.058 0.092 | 0.134 0.106 -0.175 |
| F10 | 0.052 0.046 -0.009 | 0.021 0.016 0.008 | 0.024 0.014 0.014 | 0.042 -0.050 -0.002 | 0.001 0.003 0.006 |
| F11 | -0.043 -0.091 -0.009 | -0.122 0.039 -0.017 | 0.040 0.008 0.060 | -0.013 0.020 0.001 | -0.022 0.020 0.035 |
| F12 | 0.043 0.020 -0.019 | 0.009 -0.003 -0.016 | 0.012 0.014 0.011 | 0.198 0.270 -0.389 | -0.043 -0.061 0.106 |
| F13 | -0.021 -0.094 0.038 | -0.080 0.049 -0.020 | 0.020 -0.008 0.056 | 0.002 -0.003 0.008 | 0.169 0.069 0.185 |
| F14 | -0.029 -0.070 -0.001 | -0.091 0.081 -0.029 | 0.028 -0.012 0.055 | -0.033 -0.019 0.041 | -0.156 -0.091 0.190 |
| F15 | -0.084 -0.026 0.034 | 0.025 -0.113 0.042 | 0.044 -0.067 0.017 | 0.096 0.034 0.090 | -0.218 -0.093 -0.227 |
| F16 | -0.116 -0.020 -0.039 | 0.025 -0.105 -0.005 | -0.019 -0.037 -0.057 | 0.006 -0.005 0.001 | -0.010 0.031 -0.035 |
| F17 | 0.040 -0.005 0.010 | 0.035 0.014 -0.007 | 0.008 0.053 -0.007 | -0.041 -0.023 -0.060 | -0.028 -0.022 -0.071 |
| F18 | -0.084 0.006 -0.024 | 0.022 -0.100 -0.003 | 0.025 -0.040 0.024 | -0.122 -0.061 0.138 | 0.259 0.140 -0.306 |
| K1 | -0.110 0.008 0.042 | 0.039 -0.143 -0.030 | 0.060 -0.042 0.086 | 0.002 0.001 -0.013 | -0.001 0.000 0.019 |
| K2 | -0.038 -0.123 0.010 | -0.123 0.089 0.039 | 0.028 -0.049 0.027 | 0.001 0.002 -0.010 | -0.001 0.000 -0.019 |
| Rb1 | -0.188 -0.007 -0.013 | 0.096 -0.237 0.021 | 0.072 -0.100 -0.080 | -0.001 0.000 -0.004 | 0.000 0.000 0.012 |
| Rb2 | -0.043 -0.171 -0.002 | -0.210 0.154 -0.064 | 0.102 -0.048 -0.047 | 0.000 -0.001 -0.005 | 0.000 0.001 -0.011 |
| Ag1 | 0.543 0.481 0.079 | 0.266 0.203 0.027 | -0.477 0.530 -0.020 | 0.003 0.002 0.019 | 0.003 -0.003 -0.001 |
| Ag2 | 0.064 0.110 -0.032 | 0.044 0.047 0.064 | -0.258 0.358 0.028 | 0.015 0.007 0.011 | -0.001 0.002 0.000 |
| Sn1 | 0.088 0.116 -0.041 | 0.051 0.062 0.034 | -0.058 -0.032 -0.013 | -0.161 -0.039 0.210 | -0.053 -0.023 0.012 |
| Sn2 | -0.201 0.047 0.001 | 0.183 -0.312 -0.082 | 0.130 -0.183 -0.106 | 0.024 0.003 -0.055 | -0.002 0.000 0.144 |
| Sn3 | 0.005 -0.210 -0.011 | -0.269 0.218 0.040 | 0.100 -0.089 -0.085 | 0.016 0.003 -0.109 | 0.016 0.013 -0.214 |
| Sn4 | 0.167 0.031 -0.033 | 0.081 0.017 -0.002 | 0.010 0.032 0.024 | -0.070 -0.105 0.175 | 0.038 0.038 -0.013 |
| Sn5 | -0.187 0.052 -0.011 | 0.144 -0.314 0.041 | 0.086 -0.133 0.068 | 0.008 0.015 -0.093 | -0.021 -0.014 0.230 |
| Sn6 | 0.002 -0.231 0.043 | -0.256 0.254 -0.066 | 0.127 -0.144 0.149 | 0.008 0.018 -0.017 | 0.000 0.001 -0.157 |

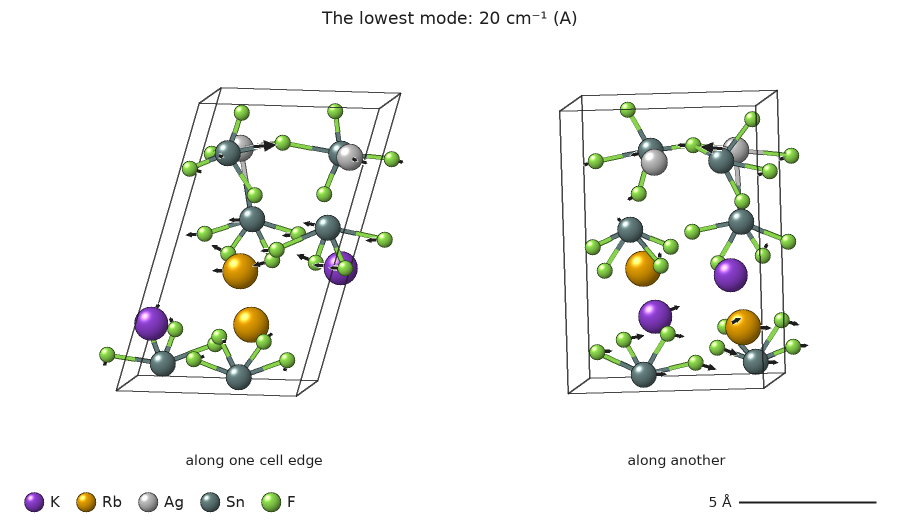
The lowest mode of ordering F1-1 (P1), at 20 cm⁻¹ (A). Its kinetic energy and motion: Ag 55%, Sn 23%. The arrows give the atoms' displacements, much enlarged and seen along two edges of the cell. Those under 15% of the largest are left out.

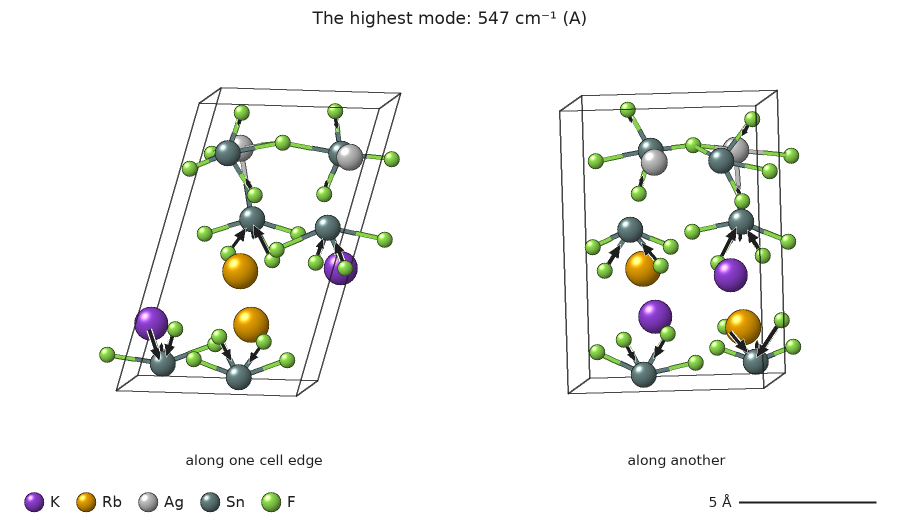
The highest mode of ordering F1-1 (P1), at 547 cm⁻¹ (A). Its kinetic energy and motion: F 85%, Sn 15%; stretches Sn–F. The arrows give the atoms' displacements, much enlarged and seen along two edges of the cell. Those under 15% of the largest are left out.

#### Convergence and error bars

To test the settings, a mode was frozen in, by 0.03 Å for the atom that moves most, in both senses. The table has its normal coordinate Q in Å √amu, and the returned forces projected on it, in eV/(Å √amu). The frequency is 521.47 times the root of (F₋ − F₊)/2Q.

| Mode | k-mesh | Cutoff (eV) | Q | F₊ | F₋ | cm⁻¹ |
| --- | --- | --- | --- | --- | --- | --- |
| 32 cm⁻¹ (A) | 4×4×2 | 500 | 0.42789 | -0.001583 | 0.001601 | 31.81 |
| 32 cm⁻¹ (A) | 5×5×4 | 500 | 0.42789 | -0.001566 | 0.001617 | 31.80 |
| 32 cm⁻¹ (A) | 4×4×2 | 650 | 0.42789 | -0.001620 | 0.001566 | 31.82 |
| 547 cm⁻¹ (A) | 4×4×2 | 500 | 0.30820 | -0.318987 | 0.360226 | 547.40 |
| 547 cm⁻¹ (A) | 5×5×4 | 500 | 0.30820 | -0.318988 | 0.360227 | 547.40 |
| 547 cm⁻¹ (A) | 4×4×2 | 650 | 0.30820 | -0.321674 | 0.356585 | 547.01 |

So the mode at 32 cm⁻¹ (A) moves by 0.00 for the finer mesh, 0.01 for the higher cutoff, 0.02 for freezing the mode in place of single atoms and 0.10 for the noise in the force constants, which add in quadrature to ±0.1 cm⁻¹.

So the mode at 547 cm⁻¹ (A) moves by 0.00 for the finer mesh, 0.38 for the higher cutoff, 0.69 for freezing the mode in place of single atoms and 0.02 for the noise in the force constants, which add in quadrature to ±0.8 cm⁻¹.

The error bars are numerical, and rounded up. They leave out the functional's own error, which is usually the larger, and all effects of temperature.

#### Against the learned potential

The search for structures calculated the same modes in its learned interatomic potential, which is neither PET-MAD nor PET-OMat, and returned the frequencies in the last column.

| Place | DFT (cm⁻¹) | Potential (cm⁻¹) |
| --- | --- | --- |
| 1 | 20 | 23 |
| 2 | 23 | 25 |
| 3 | 31 | 26 |
| 4 | 32 | 30 |
| 5 | 39 | 40 |
| 6 | 46 | 42 |
| 7 | 51 | 51 |
| 8 | 55 | 54 |
| 9 | 57 | 59 |
| 10 | 65 | 64 |
| 11 | 67 | 68 |
| 12 | 71 | 69 |
| 13 | 73 | 72 |
| 14 | 78 | 77 |
| 15 | 82 | 81 |
| 16 | 82 | 83 |
| 17 | 84 | 84 |
| 18 | 85 | 85 |
| 19 | 87 | 87 |
| 20 | 88 | 89 |
| 21 | 93 | 91 |
| 22 | 94 | 95 |
| 23 | 98 | 98 |
| 24 | 100 | 102 |
| 25 | 101 | 103 |
| 26 | 106 | 108 |
| 27 | 107 | 109 |
| 28 | 110 | 109 |
| 29 | 111 | 111 |
| 30 | 114 | 117 |
| 31 | 120 | 118 |
| 32 | 121 | 122 |
| 33 | 124 | 124 |
| 34 | 125 | 125 |
| 35 | 129 | 129 |
| 36 | 131 | 130 |
| 37 | 134 | 135 |
| 38 | 139 | 137 |
| 39 | 141 | 139 |
| 40 | 143 | 142 |
| 41 | 148 | 149 |
| 42 | 158 | 153 |
| 43 | 161 | 156 |
| 44 | 169 | 173 |
| 45 | 175 | 180 |
| 46 | 180 | 182 |
| 47 | 188 | 187 |
| 48 | 188 | 191 |
| 49 | 196 | 192 |
| 50 | 197 | 197 |
| 51 | 199 | 198 |
| 52 | 201 | 200 |
| 53 | 205 | 204 |
| 54 | 206 | 205 |
| 55 | 212 | 209 |
| 56 | 213 | 209 |
| 57 | 220 | 222 |
| 58 | 222 | 226 |
| 59 | 223 | 226 |
| 60 | 227 | 233 |
| 61 | 230 | 236 |
| 62 | 236 | 239 |
| 63 | 238 | 242 |
| 64 | 262 | 268 |
| 65 | 266 | 271 |
| 66 | 291 | 293 |
| 67 | 294 | 297 |
| 68 | 300 | 306 |
| 69 | 302 | 309 |
| 70 | 305 | 312 |
| 71 | 333 | 334 |
| 72 | 338 | 339 |
| 73 | 350 | 367 |
| 74 | 390 | 394 |
| 75 | 393 | 398 |
| 76 | 465 | 475 |
| 77 | 472 | 482 |
| 78 | 480 | 497 |
| 79 | 482 | 498 |
| 80 | 488 | 505 |
| 81 | 490 | 505 |
| 82 | 496 | 509 |
| 83 | 507 | 521 |
| 84 | 512 | 528 |
| 85 | 513 | 529 |
| 86 | 515 | 533 |
| 87 | 547 | 563 |

Paired in order of frequency, the learned potential's 87 optical modes differ from DFT's by 6 cm⁻¹ in root mean square, and by 17 at most. Above 100 cm⁻¹ the potential is 1.2% higher at the median. Its lowest is 23 cm⁻¹ and its highest 563. Each method is on its own relaxed cell.

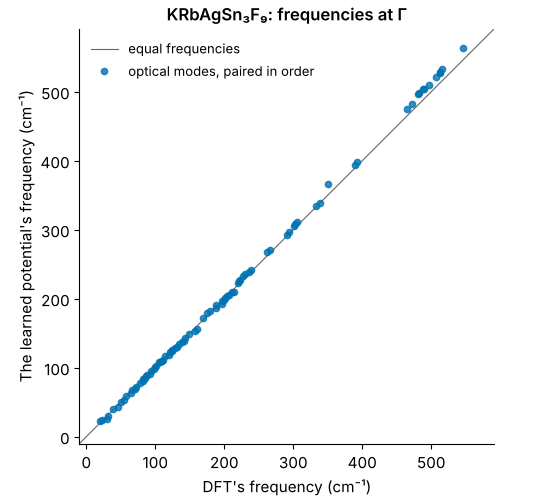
The optical frequencies at Γ of ordering F1-1 (P1), in the learned potential against DFT, paired in order of frequency and not by symmetry. An imaginary frequency is drawn as negative.

### Ordering F1-3 (P1)

#### The relaxed cell

Frequencies are curvatures of the energy at its minimum, and a low one moves a lot with a small error in the structure. So the cell and the atoms were relaxed again with the settings that give the forces: r²SCAN+rVV10 in our DFT code, with projector-augmented waves up to 500 eV and a mesh of 4×4×2 k-points through Γ. All the runs here are without spin polarisation or spin–orbit coupling. Our DFT code's steps follow, between which the energy can also shift slightly as the basis follows the cell. The aim was forces under 0.004 eV/Å and stresses under 0.01 GPa.

| Step | Energy above the lowest (meV/atom) | Largest force component (eV/Å) | Pressure (GPa) |
| --- | --- | --- | --- |
| 1 | 0.194 | 0.0830 | -0.171 |
| 2 | 0.110 | 0.0701 | 0.083 |
| 3 | 0.067 | 0.0227 | -0.012 |
| 4 | 0.031 | 0.0207 | 0.011 |
| 5 | 0.004 | 0.0127 | -0.012 |
| 6 | 0.000 | 0.0028 | 0.001 |
| 7 | 0.000 | 0.0021 | 0.001 |

The volume went from 18.253 to 18.219 Å³ per atom. The total energy at rest is -2521.7608 eV per atom, which compares only with runs of the same build and settings. The space group is P1 and the point group 1. The gap on this mesh is 2.63 eV. The primitive cell that it returned, averaged over that symmetry, has these vectors, as rows in Å. They fix the Cartesian axes x, y and z of every tensor below:

```
 7.4299   0.0141   0.0085
 2.6749   6.9372  -0.0033
 1.3780   3.4477  10.6106
```

| Atom | Fractional coordinates in the primitive cell |
| --- | --- |
| F1 | 0.61374 0.71376 0.83607 |
| F2 | 0.10998 0.85262 0.49636 |
| F3 | 0.88513 0.60999 0.65621 |
| F4 | 0.94227 0.25468 0.42733 |
| F5 | 0.74258 0.99570 0.42448 |
| F6 | 0.21867 0.14083 0.17325 |
| F7 | 0.11148 0.54034 0.11296 |
| F8 | 0.93149 0.40995 0.95046 |
| F9 | 0.48306 0.34885 0.16925 |
| F10 | 0.06654 0.20801 0.77348 |
| F11 | 0.57409 0.30192 0.51912 |
| F12 | 0.31530 0.92589 0.66503 |
| F13 | 0.48067 0.71501 0.43809 |
| F14 | 0.21320 0.51128 0.43939 |
| F15 | 0.74379 0.61605 0.17991 |
| F16 | 0.57856 0.01592 0.08880 |
| F17 | 0.25659 0.83807 0.94553 |
| F18 | 0.94457 0.87526 0.18250 |
| K1 | 0.85068 0.23469 0.20496 |
| K2 | 0.84726 0.63708 0.40252 |
| Rb1 | 0.34488 0.13294 0.40509 |
| Rb2 | 0.34677 0.73043 0.20447 |
| Ag1 | 0.83415 0.99318 0.80391 |
| Ag2 | 0.47166 0.32829 0.80381 |
| Sn1 | 0.79172 0.43023 0.80425 |
| Sn2 | 0.33570 0.32301 0.04123 |
| Sn3 | 0.84771 0.05035 0.55797 |
| Sn4 | 0.37343 0.00331 0.80449 |
| Sn5 | 0.85510 0.80393 0.04948 |
| Sn6 | 0.33235 0.56521 0.56862 |

#### Displaced cells and force constants

Each atom that symmetry doesn't relate to an earlier one was moved by 0.015 Å, in as many directions as its site's symmetry needs, and in both senses unless symmetry turns one into the other. That takes 180 cells, where there would be 180 without symmetry. Our DFT code returned these energies in eV (at zero smearing) and forces along x, y and z in eV/Å, with the shifts in Å:

```
at rest; energy -75652.824248
F1 -0.00043 -0.00065 0.00010
F2 -0.00066 0.00015 0.00001
F3 -0.00017 0.00010 -0.00012
F4 -0.00076 -0.00006 0.00001
F5 -0.00025 0.00011 0.00058
F6 -0.00007 -0.00029 0.00037
F7 0.00044 -0.00074 -0.00018
F8 -0.00032 0.00004 0.00001
F9 -0.00024 -0.00023 -0.00018
F10 0.00064 -0.00036 -0.00030
F11 0.00029 -0.00016 -0.00054
F12 -0.00054 -0.00051 0.00014
F13 -0.00011 -0.00005 -0.00037
F14 -0.00044 -0.00011 -0.00048
F15 0.00018 0.00016 0.00010
F16 0.00031 0.00011 -0.00032
F17 -0.00012 -0.00021 0.00007
F18 -0.00015 -0.00019 0.00037
K1 -0.00002 0.00009 0.00020
K2 0.00012 -0.00019 -0.00018
Rb1 0.00024 -0.00018 0.00000
Rb2 -0.00001 -0.00008 0.00029
Ag1 0.00069 -0.00077 0.00021
Ag2 -0.00056 0.00056 -0.00022
Sn1 0.00205 0.00095 -0.00032
Sn2 0.00025 0.00018 0.00013
Sn3 0.00094 -0.00010 -0.00043
Sn4 -0.00047 0.00133 0.00013
Sn5 -0.00117 0.00096 -0.00002
Sn6 0.00035 0.00012 0.00099

F1 moved by 0.01500 0.00003 0.00002; energy -75652.823902
F1 -0.04567 0.03182 -0.00429
F2 0.00104 -0.00116 0.00014
F3 0.00295 -0.00714 -0.00759
F4 -0.00008 0.00022 -0.00102
F5 -0.00077 0.00011 0.00010
F6 0.00071 -0.00019 -0.00018
F7 0.00249 -0.00284 -0.00015
F8 0.00587 -0.01163 0.00593
F9 -0.00074 -0.00011 -0.00087
F10 0.00627 -0.00202 -0.00009
F11 -0.00132 0.00109 -0.00027
F12 0.00564 -0.00744 0.00838
F13 -0.00064 0.00003 0.00038
F14 0.00014 -0.00011 -0.00010
F15 -0.00043 0.00006 0.00056
F16 -0.00188 0.00182 -0.00056
F17 0.00946 -0.00993 -0.00546
F18 0.00101 0.00046 0.00254
K1 0.00020 0.00008 -0.00041
K2 0.00032 -0.00009 0.00015
Rb1 0.00031 -0.00003 -0.00080
Rb2 0.00006 0.00012 0.00116
Ag1 0.00094 -0.00115 -0.00010
Ag2 0.00210 0.00382 0.00005
Sn1 0.00945 0.00619 0.00101
Sn2 -0.00185 -0.00071 0.00211
Sn3 0.00122 -0.00026 0.00082
Sn4 0.00525 -0.00173 0.00106
Sn5 -0.00071 0.00146 -0.00167
Sn6 -0.00132 -0.00072 -0.00079

F1 moved by -0.01500 -0.00003 -0.00002; energy -75652.823913
F1 0.04520 -0.03412 0.00459
F2 -0.00235 0.00144 -0.00011
F3 -0.00325 0.00725 0.00715
F4 -0.00145 -0.00033 0.00102
F5 0.00026 0.00012 0.00106
F6 -0.00084 -0.00038 0.00093
F7 -0.00159 0.00134 -0.00021
F8 -0.00637 0.01144 -0.00569
F9 0.00026 -0.00034 0.00049
F10 -0.00501 0.00133 -0.00049
F11 0.00190 -0.00139 -0.00079
F12 -0.00688 0.00657 -0.00838
F13 0.00042 -0.00014 -0.00110
F14 -0.00103 -0.00011 -0.00085
F15 0.00079 0.00026 -0.00036
F16 0.00248 -0.00159 -0.00009
F17 -0.01000 0.00979 0.00583
F18 -0.00130 -0.00083 -0.00177
K1 -0.00024 0.00010 0.00081
K2 -0.00009 -0.00028 -0.00052
Rb1 0.00017 -0.00032 0.00080
Rb2 -0.00008 -0.00027 -0.00059
Ag1 0.00046 -0.00042 0.00050
Ag2 -0.00325 -0.00265 -0.00049
Sn1 -0.00512 -0.00423 -0.00164
Sn2 0.00230 0.00107 -0.00183
Sn3 0.00069 0.00007 -0.00172
Sn4 -0.00653 0.00516 -0.00091
Sn5 -0.00156 0.00050 0.00166
Sn6 0.00201 0.00097 0.00274

F1 moved by 0.00540 0.01400 -0.00001; energy -75652.823724
F1 0.01397 -0.07904 -0.00266
F2 -0.00186 0.00080 -0.00040
F3 -0.00239 0.00161 0.00345
F4 -0.00071 0.00023 -0.00042
F5 -0.00019 -0.00007 0.00104
F6 -0.00035 -0.00017 -0.00021
F7 -0.00039 -0.00092 0.00034
F8 -0.00512 0.00501 -0.00346
F9 0.00071 -0.00021 0.00066
F10 -0.02370 0.01496 -0.00023
F11 0.00094 0.00010 -0.00091
F12 -0.00060 -0.00159 0.00018
F13 0.00080 0.00000 -0.00141
F14 -0.00076 -0.00011 -0.00012
F15 0.00016 -0.00022 -0.00028
F16 0.00008 0.00096 -0.00037
F17 -0.00173 0.00010 0.00040
F18 0.00022 0.00049 0.00186
K1 -0.00010 -0.00008 0.00113
K2 0.00007 -0.00024 -0.00109
Rb1 0.00018 -0.00018 0.00032
Rb2 -0.00011 -0.00005 -0.00016
Ag1 0.00131 -0.00459 -0.00031
Ag2 -0.00596 -0.00040 0.00039
Sn1 0.01162 0.03144 0.00207
Sn2 0.00135 0.00119 0.00068
Sn3 0.00229 0.00161 -0.00180
Sn4 0.00792 0.02493 -0.00020
Sn5 0.00101 0.00327 0.00053
Sn6 0.00136 0.00119 0.00102

F1 moved by -0.00540 -0.01400 0.00001; energy -75652.823738
F1 -0.01523 0.07990 0.00390
F2 0.00055 -0.00050 0.00040
F3 0.00203 -0.00125 -0.00367
F4 -0.00080 -0.00034 0.00042
F5 -0.00034 0.00029 0.00009
F6 0.00021 -0.00040 0.00096
F7 0.00130 -0.00057 -0.00068
F8 0.00456 -0.00482 0.00355
F9 -0.00116 -0.00023 -0.00102
F10 0.02507 -0.01571 -0.00038
F11 -0.00037 -0.00042 -0.00018
F12 -0.00036 0.00040 0.00020
F13 -0.00100 -0.00009 0.00066
F14 -0.00014 -0.00013 -0.00085
F15 0.00017 0.00052 0.00050
F16 0.00053 -0.00074 -0.00027
F17 0.00159 -0.00070 -0.00029
F18 -0.00050 -0.00086 -0.00111
K1 0.00006 0.00026 -0.00072
K2 0.00016 -0.00014 0.00072
Rb1 0.00031 -0.00017 -0.00033
Rb2 0.00008 -0.00010 0.00076
Ag1 0.00018 0.00328 0.00070
Ag2 0.00473 0.00146 -0.00085
Sn1 -0.00633 -0.03424 -0.00346
Sn2 -0.00089 -0.00087 -0.00043
Sn3 -0.00038 -0.00178 0.00093
Sn4 -0.01010 -0.01977 0.00007
Sn5 -0.00327 -0.00129 -0.00054
Sn6 -0.00066 -0.00098 0.00097

F1 moved by 0.00184 0.00460 0.01416; energy -75652.823972
F1 -0.00021 -0.02779 -0.02973
F2 -0.00134 0.00095 0.00021
F3 -0.00517 0.00860 0.00470
F4 -0.00095 -0.00025 0.00102
F5 -0.00025 0.00002 0.00152
F6 0.00004 -0.00007 0.00048
F7 0.00054 -0.00172 -0.00019
F8 0.00293 -0.00643 -0.00118
F9 -0.00093 -0.00083 0.00022
F10 -0.00739 0.00495 -0.00017
F11 0.00093 -0.00028 -0.00043
F12 0.00574 -0.00785 0.00337
F13 0.00033 0.00014 -0.00010
F14 -0.00066 -0.00012 0.00019
F15 0.00116 0.00056 0.00029
F16 -0.00014 0.00071 -0.00059
F17 -0.00576 0.00621 -0.00086
F18 0.00029 0.00042 0.00244
K1 -0.00025 0.00050 -0.00081
K2 0.00003 -0.00039 -0.00168
Rb1 0.00026 0.00004 -0.00107
Rb2 0.00035 -0.00064 -0.00153
Ag1 0.00059 -0.00314 -0.00007
Ag2 -0.00247 0.00131 -0.00050
Sn1 0.00428 0.02257 0.01434
Sn2 0.00119 0.00143 0.00069
Sn3 0.00131 0.00137 -0.00236
Sn4 0.00681 -0.00066 0.01341
Sn5 -0.00193 0.00072 -0.00164
Sn6 0.00066 -0.00032 0.00009

F1 moved by -0.00184 -0.00460 -0.01416; energy -75652.823975
F1 -0.00109 0.02758 0.02988
F2 0.00002 -0.00065 -0.00018
F3 0.00509 -0.00860 -0.00512
F4 -0.00058 0.00013 -0.00100
F5 -0.00025 0.00022 -0.00035
F6 -0.00017 -0.00049 0.00025
F7 0.00036 0.00022 -0.00018
F8 -0.00354 0.00652 0.00117
F9 0.00042 0.00036 -0.00060
F10 0.00872 -0.00568 -0.00043
F11 -0.00034 -0.00005 -0.00064
F12 -0.00698 0.00691 -0.00313
F13 -0.00056 -0.00025 -0.00062
F14 -0.00022 -0.00010 -0.00114
F15 -0.00077 -0.00023 -0.00009
F16 0.00075 -0.00048 -0.00006
F17 0.00538 -0.00658 0.00096
F18 -0.00057 -0.00079 -0.00167
K1 0.00020 -0.00031 0.00120
K2 0.00020 0.00002 0.00131
Rb1 0.00023 -0.00039 0.00107
Rb2 -0.00036 0.00048 0.00208
Ag1 0.00079 0.00157 0.00049
Ag2 0.00133 -0.00015 0.00008
Sn1 0.00014 -0.02139 -0.01482
Sn2 -0.00068 -0.00107 -0.00039
Sn3 0.00056 -0.00159 0.00149
Sn4 -0.00763 0.00304 -0.01295
Sn5 -0.00046 0.00121 0.00154
Sn6 0.00003 0.00056 0.00187

F2 moved by 0.01500 0.00003 0.00002; energy -75652.823672
F1 0.00126 -0.00260 -0.00020
F2 -0.07613 0.04954 0.00140
F3 0.00345 0.00268 -0.00481
F4 -0.00367 -0.00347 0.00130
F5 0.01843 -0.00850 0.00387
F6 -0.00027 0.00016 -0.00043
F7 0.00018 -0.00055 -0.00030
F8 -0.00034 0.00029 0.00002
F9 0.00017 -0.00038 -0.00042
F10 -0.00027 -0.00146 -0.00070
F11 0.01066 -0.01380 0.00037
F12 0.00331 0.00313 0.00590
F13 0.01765 -0.01265 -0.00235
F14 -0.00460 0.00120 -0.00078
F15 0.00061 0.00001 -0.00007
F16 0.00128 -0.00065 -0.00024
F17 -0.00087 -0.00018 0.00027
F18 -0.00032 0.00023 0.00075
K1 0.00033 0.00070 -0.00130
K2 -0.00271 -0.00221 -0.00127
Rb1 0.00054 -0.00062 0.00016
Rb2 0.00055 0.00054 0.00180
Ag1 0.00093 0.00044 0.00295
Ag2 -0.00172 0.00163 -0.00342
Sn1 -0.00006 0.00013 0.00211
Sn2 0.00069 -0.00061 -0.00037
Sn3 0.01629 -0.00800 -0.01601
Sn4 -0.00042 0.00086 -0.00147
Sn5 -0.00156 0.00028 0.00116
Sn6 0.01663 -0.00612 0.01213

F2 moved by -0.01500 -0.00003 -0.00002; energy -75652.823689
F1 -0.00213 0.00130 0.00041
F2 0.07533 -0.04997 -0.00218
F3 -0.00390 -0.00255 0.00471
F4 0.00223 0.00326 -0.00129
F5 -0.01972 0.00906 -0.00300
F6 0.00012 -0.00073 0.00117
F7 0.00070 -0.00092 -0.00007
F8 -0.00031 -0.00021 -0.00002
F9 -0.00066 -0.00007 0.00003
F10 0.00155 0.00074 0.00011
F11 -0.01009 0.01352 -0.00138
F12 -0.00430 -0.00406 -0.00547
F13 -0.01718 0.01206 0.00140
F14 0.00369 -0.00124 -0.00018
F15 -0.00024 0.00032 0.00026
F16 -0.00067 0.00087 -0.00042
F17 0.00065 -0.00024 -0.00014
F18 0.00004 -0.00061 -0.00002
K1 -0.00040 -0.00051 0.00171
K2 0.00290 0.00187 0.00091
Rb1 0.00016 0.00036 -0.00024
Rb2 -0.00055 -0.00069 -0.00122
Ag1 0.00046 -0.00197 -0.00254
Ag2 0.00061 -0.00054 0.00301
Sn1 0.00418 0.00180 -0.00280
Sn2 -0.00019 0.00097 0.00067
Sn3 -0.01556 0.00952 0.01584
Sn4 -0.00054 0.00178 0.00171
Sn5 -0.00078 0.00165 -0.00117
Sn6 -0.01541 0.00524 -0.00972

F2 moved by 0.00540 0.01400 -0.00001; energy -75652.823681
F1 -0.00104 -0.00023 0.00058
F2 0.01833 -0.08778 0.00553
F3 0.00340 0.00082 -0.00416
F4 -0.00588 0.01924 -0.00258
F5 -0.00125 -0.00364 0.00017
F6 0.00043 -0.00042 -0.00096
F7 0.00046 -0.00050 -0.00038
F8 -0.00099 -0.00043 -0.00090
F9 -0.00037 -0.00002 -0.00100
F10 -0.00002 0.00194 0.00004
F11 -0.00887 0.01444 -0.00029
F12 0.00418 0.00172 0.00592
F13 -0.00426 -0.00180 0.00100
F14 -0.00169 0.02257 0.00178
F15 0.00013 0.00060 -0.00010
F16 -0.00018 0.00069 -0.00073
F17 0.00039 -0.00021 0.00031
F18 0.00021 -0.00044 0.00103
K1 0.00071 0.00026 0.00205
K2 -0.00276 -0.00194 -0.00135
Rb1 -0.00005 0.00022 0.00015
Rb2 0.00059 0.00001 -0.00111
Ag1 -0.00007 -0.00234 -0.00197
Ag2 0.00034 -0.00128 0.00375
Sn1 0.00296 0.00132 0.00036
Sn2 -0.00042 0.00074 0.00269
Sn3 0.00347 0.01191 0.00982
Sn4 -0.00200 -0.00096 -0.00266
Sn5 -0.00121 0.00119 -0.00103
Sn6 -0.00454 0.02434 -0.01592

F2 moved by -0.00540 -0.01400 0.00001; energy -75652.823680
F1 0.00017 -0.00107 -0.00037
F2 -0.02033 0.08925 -0.00632
F3 -0.00383 -0.00064 0.00402
F4 0.00415 -0.01863 0.00235
F5 0.00089 0.00378 0.00098
F6 -0.00057 -0.00015 0.00170
F7 0.00043 -0.00097 0.00001
F8 0.00034 0.00052 0.00091
F9 -0.00011 -0.00044 0.00061
F10 0.00130 -0.00267 -0.00064
F11 0.00950 -0.01478 -0.00073
F12 -0.00517 -0.00271 -0.00553
F13 0.00398 0.00182 -0.00176
F14 0.00082 -0.02378 -0.00300
F15 0.00024 -0.00027 0.00029
F16 0.00080 -0.00047 0.00009
F17 -0.00062 -0.00021 -0.00019
F18 -0.00050 0.00006 -0.00030
K1 -0.00075 -0.00005 -0.00164
K2 0.00300 0.00151 0.00099
Rb1 0.00070 -0.00041 -0.00022
Rb2 -0.00061 -0.00018 0.00169
Ag1 0.00144 0.00081 0.00241
Ag2 -0.00145 0.00238 -0.00419
Sn1 0.00115 0.00059 -0.00103
Sn2 0.00092 -0.00037 -0.00240
Sn3 -0.00233 -0.01133 -0.01041
Sn4 0.00105 0.00361 0.00289
Sn5 -0.00113 0.00072 0.00102
Sn6 0.00654 -0.02590 0.01883

F2 moved by 0.00184 0.00460 0.01416; energy -75652.823869
F1 -0.00051 -0.00097 0.00059
F2 0.00752 -0.02371 -0.04669
F3 -0.00023 -0.00023 -0.00168
F4 0.00084 -0.00318 -0.00363
F5 0.00803 -0.00622 -0.00241
F6 -0.00184 -0.00174 0.00391
F7 0.00052 -0.00051 0.00161
F8 0.00053 0.00029 0.00139
F9 0.00067 0.00029 0.00179
F10 0.00067 0.00042 -0.00036
F11 -0.00383 0.00343 -0.00716
F12 0.00334 0.00151 0.00279
F13 -0.00827 0.00542 -0.00360
F14 -0.00255 0.01644 -0.00336
F15 -0.00065 -0.00023 0.00202
F16 -0.00002 0.00018 0.00129
F17 -0.00102 -0.00089 0.00197
F18 0.00161 0.00110 0.00400
K1 -0.00110 0.00195 -0.00253
K2 -0.00315 -0.00230 -0.00004
Rb1 0.00217 0.00128 0.00124
Rb2 0.00129 -0.00204 -0.00356
Ag1 -0.00033 -0.00047 -0.00124
Ag2 -0.00075 0.00060 -0.00160
Sn1 0.00057 0.00016 0.00018
Sn2 0.00088 0.00078 -0.00459
Sn3 -0.02023 0.02970 0.03465
Sn4 0.00067 0.00165 -0.00094
Sn5 -0.00170 0.00036 -0.00525
Sn6 0.01689 -0.02303 0.03125

F2 moved by -0.00184 -0.00460 -0.01416; energy -75652.823869
F1 -0.00036 -0.00033 -0.00038
F2 -0.00800 0.02345 0.04704
F3 -0.00013 0.00043 0.00144
F4 -0.00234 0.00299 0.00367
F5 -0.00856 0.00646 0.00360
F6 0.00173 0.00119 -0.00321
F7 0.00037 -0.00096 -0.00198
F8 -0.00118 -0.00021 -0.00139
F9 -0.00115 -0.00074 -0.00216
F10 0.00061 -0.00113 -0.00025
F11 0.00437 -0.00365 0.00612
F12 -0.00424 -0.00243 -0.00237
F13 0.00812 -0.00550 0.00293
F14 0.00162 -0.01696 0.00246
F15 0.00102 0.00055 -0.00183
F16 0.00063 0.00004 -0.00195
F17 0.00080 0.00047 -0.00185
F18 -0.00192 -0.00150 -0.00331
K1 0.00108 -0.00180 0.00295
K2 0.00341 0.00195 -0.00035
Rb1 -0.00171 -0.00164 -0.00126
Rb2 -0.00133 0.00192 0.00417
Ag1 0.00169 -0.00105 0.00168
Ag2 -0.00035 0.00048 0.00121
Sn1 0.00354 0.00176 -0.00083
Sn2 -0.00040 -0.00042 0.00490
Sn3 0.02125 -0.02913 -0.03562
Sn4 -0.00162 0.00100 0.00119
Sn5 -0.00062 0.00158 0.00525
Sn6 -0.01629 0.02320 -0.02983

F3 moved by 0.01500 0.00003 0.00002; energy -75652.823749
F1 0.00266 -0.00418 -0.00449
F2 0.00307 0.00265 -0.00137
F3 -0.06624 -0.02901 0.07656
F4 -0.00030 0.00025 -0.00145
F5 -0.00086 0.00023 0.00058
F6 0.00051 0.00024 -0.00127
F7 0.00033 -0.00112 -0.00115
F8 -0.00552 -0.00258 0.00183
F9 -0.00047 -0.00040 -0.00095
F10 0.00009 -0.00688 0.00412
F11 0.00014 -0.00101 -0.00135
F12 0.00071 -0.00024 0.00096
F13 0.00189 0.00098 -0.00258
F14 0.00131 -0.00038 -0.00096
F15 0.00060 0.00034 -0.00105
F16 0.00043 0.00037 -0.00049
F17 -0.00009 -0.00073 0.00054
F18 -0.00045 -0.00042 -0.00043
K1 0.00010 0.00006 0.00136
K2 0.00215 0.00013 0.00232
Rb1 -0.00015 0.00015 0.00050
Rb2 -0.00014 -0.00005 0.00129
Ag1 0.00156 -0.00402 -0.00015
Ag2 -0.00413 0.00214 -0.00271
Sn1 0.07323 0.04087 -0.07633
Sn2 0.00073 0.00028 0.00171
Sn3 0.00278 -0.00587 0.00131
Sn4 -0.00357 0.00429 -0.00168
Sn5 -0.00094 0.00161 0.00137
Sn6 -0.00939 0.00232 0.00403

F3 moved by -0.01500 -0.00003 -0.00002; energy -75652.823750
F1 -0.00352 0.00293 0.00482
F2 -0.00428 -0.00226 0.00129
F3 0.06661 0.03066 -0.08015
F4 -0.00123 -0.00037 0.00148
F5 0.00034 -0.00003 0.00058
F6 -0.00064 -0.00080 0.00200
F7 0.00056 -0.00035 0.00079
F8 0.00492 0.00271 -0.00181
F9 -0.00001 -0.00006 0.00058
F10 0.00115 0.00625 -0.00479
F11 0.00047 0.00063 0.00026
F12 -0.00179 -0.00076 -0.00066
F13 -0.00208 -0.00106 0.00178
F14 -0.00219 0.00013 -0.00002
F15 -0.00023 -0.00002 0.00126
F16 0.00019 -0.00015 -0.00015
F17 -0.00016 0.00031 -0.00041
F18 0.00015 0.00004 0.00117
K1 -0.00014 0.00012 -0.00095
K2 -0.00191 -0.00051 -0.00271
Rb1 0.00064 -0.00051 -0.00049
Rb2 0.00012 -0.00011 -0.00070
Ag1 -0.00017 0.00247 0.00057
Ag2 0.00294 -0.00103 0.00227
Sn1 -0.06989 -0.04059 0.07905
Sn2 -0.00021 0.00008 -0.00145
Sn3 -0.00086 0.00561 -0.00218
Sn4 0.00265 -0.00164 0.00194
Sn5 -0.00140 0.00033 -0.00141
Sn6 0.00997 -0.00201 -0.00191

F3 moved by 0.00540 0.01400 -0.00001; energy -75652.823659
F1 -0.00603 0.00207 0.00647
F2 0.00316 0.00083 -0.00108
F3 -0.05102 -0.06423 0.07817
F4 0.00154 0.00176 -0.00451
F5 0.00011 0.00206 -0.00092
F6 0.00060 0.00026 -0.00160
F7 0.00059 -0.00157 -0.00117
F8 -0.00421 -0.00276 0.00055
F9 -0.00072 -0.00044 -0.00126
F10 -0.00125 0.01148 -0.00667
F11 -0.00248 0.00226 -0.00139
F12 -0.00017 0.00063 0.00132
F13 0.00004 -0.00014 -0.00073
F14 -0.00061 -0.00024 0.00010
F15 0.00058 0.00038 -0.00086
F16 0.00005 0.00083 -0.00056
F17 -0.00094 0.00018 0.00035
F18 -0.00030 -0.00043 -0.00014
K1 -0.00004 0.00005 0.00184
K2 0.00097 0.00175 0.00235
Rb1 0.00038 -0.00057 0.00076
Rb2 -0.00001 -0.00007 0.00100
Ag1 0.00061 -0.00459 -0.00033
Ag2 -0.00468 0.00142 -0.00189
Sn1 0.06372 0.05671 -0.07821
Sn2 0.00128 0.00048 0.00261
Sn3 -0.00005 -0.00876 0.00664
Sn4 0.00314 -0.00464 -0.00107
Sn5 -0.00124 0.00170 0.00037
Sn6 -0.00300 0.00359 -0.00012

F3 moved by -0.00540 -0.01400 0.00001; energy -75652.823651
F1 0.00518 -0.00342 -0.00629
F2 -0.00437 -0.00051 0.00103
F3 0.05247 0.06527 -0.08250
F4 -0.00302 -0.00185 0.00442
F5 -0.00064 -0.00181 0.00202
F6 -0.00074 -0.00083 0.00233
F7 0.00029 0.00009 0.00081
F8 0.00361 0.00286 -0.00056
F9 0.00024 -0.00001 0.00088
F10 0.00271 -0.01248 0.00631
F11 0.00299 -0.00251 0.00030
F12 -0.00089 -0.00166 -0.00103
F13 -0.00025 0.00003 0.00002
F14 -0.00030 0.00002 -0.00105
F15 -0.00022 -0.00005 0.00106
F16 0.00055 -0.00061 -0.00008
F17 0.00071 -0.00062 -0.00021
F18 0.00001 0.00005 0.00087
K1 0.00000 0.00013 -0.00141
K2 -0.00075 -0.00212 -0.00277
Rb1 0.00010 0.00022 -0.00076
Rb2 -0.00001 -0.00008 -0.00042
Ag1 0.00079 0.00302 0.00075
Ag2 0.00351 -0.00030 0.00146
Sn1 -0.06166 -0.05541 0.08155
Sn2 -0.00077 -0.00013 -0.00232
Sn3 0.00195 0.00847 -0.00730
Sn4 -0.00413 0.00734 0.00132
Sn5 -0.00109 0.00024 -0.00041
Sn6 0.00372 -0.00331 0.00206

F3 moved by 0.00184 0.00460 0.01416; energy -75652.823591
F1 -0.00937 0.00665 0.00603
F2 -0.00387 -0.00201 -0.00053
F3 0.05824 0.03264 -0.11108
F4 0.00030 0.00201 -0.00091
F5 -0.00181 -0.00454 0.00123
F6 -0.00046 -0.00080 0.00223
F7 0.00063 -0.00038 0.00115
F8 -0.00265 -0.00215 0.00504
F9 0.00027 0.00006 0.00142
F10 0.00065 -0.00388 -0.00266
F11 0.00010 0.00062 -0.00192
F12 -0.00109 -0.00135 -0.00192
F13 0.00254 0.00020 -0.00082
F14 -0.00469 0.00008 -0.00086
F15 -0.00012 0.00021 0.00292
F16 0.00016 -0.00010 0.00061
F17 -0.00017 0.00032 0.00025
F18 0.00012 0.00003 0.00325
K1 0.00022 0.00030 -0.00205
K2 0.00015 -0.00015 -0.00062
Rb1 0.00004 -0.00002 -0.00075
Rb2 0.00006 -0.00013 -0.00141
Ag1 0.00014 0.00077 0.00102
Ag2 0.00260 -0.00043 0.00055
Sn1 -0.04955 -0.03416 0.09460
Sn2 -0.00086 0.00033 -0.00309
Sn3 0.00303 0.00777 0.00381
Sn4 0.00149 -0.00055 0.00293
Sn5 -0.00135 -0.00011 -0.00443
Sn6 0.00526 -0.00121 0.00605

F3 moved by -0.00184 -0.00460 -0.01416; energy -75652.823601
F1 0.00823 -0.00772 -0.00566
F2 0.00260 0.00235 0.00057
F3 -0.05523 -0.02989 0.10809
F4 -0.00185 -0.00217 0.00097
F5 0.00130 0.00485 -0.00010
F6 0.00034 0.00024 -0.00151
F7 0.00026 -0.00111 -0.00153
F8 0.00195 0.00215 -0.00482
F9 -0.00076 -0.00052 -0.00181
F10 0.00063 0.00320 0.00199
F11 0.00050 -0.00095 0.00088
F12 0.00001 0.00033 0.00222
F13 -0.00280 -0.00031 0.00012
F14 0.00388 -0.00033 -0.00011
F15 0.00048 0.00012 -0.00276
F16 0.00045 0.00033 -0.00126
F17 -0.00007 -0.00073 -0.00013
F18 -0.00042 -0.00041 -0.00256
K1 -0.00026 -0.00012 0.00247
K2 -0.00001 -0.00033 -0.00024
Rb1 0.00045 -0.00033 0.00075
Rb2 -0.00008 -0.00003 0.00200
Ag1 0.00124 -0.00234 -0.00059
Ag2 -0.00377 0.00156 -0.00099
Sn1 0.05071 0.03349 -0.09209
Sn2 0.00136 0.00003 0.00340
Sn3 -0.00116 -0.00798 -0.00485
Sn4 -0.00240 0.00315 -0.00265
Sn5 -0.00099 0.00204 0.00446
Sn6 -0.00460 0.00144 -0.00419

F4 moved by 0.01500 0.00003 0.00002; energy -75652.823514
F1 0.00026 -0.00087 -0.00011
F2 -0.00364 -0.00398 0.00340
F3 0.00029 0.00238 0.00023
F4 -0.09685 -0.04164 0.06802
F5 0.00986 0.00876 0.00013
F6 0.00045 -0.00052 -0.00247
F7 0.00027 -0.00027 -0.00202
F8 -0.00069 0.00007 -0.00031
F9 0.00035 -0.00024 -0.00152
F10 0.00019 -0.00070 0.00040
F11 0.01573 -0.00545 -0.00876
F12 0.00007 -0.00067 0.00264
F13 -0.00040 -0.00170 0.00066
F14 0.00402 0.00253 0.00165
F15 -0.00022 0.00020 -0.00066
F16 0.00100 -0.00045 -0.00103
F17 0.00007 0.00005 -0.00043
F18 -0.00051 0.00009 -0.00077
K1 0.00377 0.00170 0.00366
K2 0.00129 -0.00179 -0.00040
Rb1 0.00803 -0.00305 -0.00131
Rb2 -0.00058 0.00021 0.00087
Ag1 0.00093 0.00105 0.00214
Ag2 -0.00068 0.00063 -0.00005
Sn1 0.00233 0.00041 -0.00042
Sn2 -0.00077 0.00027 0.00331
Sn3 0.06199 0.03828 -0.06581
Sn4 -0.00211 0.00102 -0.00132
Sn5 -0.00065 -0.00012 0.00291
Sn6 -0.00380 0.00381 -0.00258

F4 moved by -0.01500 -0.00003 -0.00002; energy -75652.823532
F1 -0.00111 -0.00044 0.00031
F2 0.00226 0.00441 -0.00345
F3 -0.00064 -0.00214 -0.00047
F4 0.09630 0.04422 -0.07132
F5 -0.01051 -0.00879 0.00109
F6 -0.00060 -0.00005 0.00318
F7 0.00060 -0.00119 0.00164
F8 0.00005 0.00002 0.00032
F9 -0.00083 -0.00021 0.00111
F10 0.00110 -0.00003 -0.00099
F11 -0.01564 0.00533 0.00800
F12 -0.00114 -0.00035 -0.00230
F13 0.00018 0.00157 -0.00138
F14 -0.00486 -0.00268 -0.00258
F15 0.00059 0.00012 0.00087
F16 -0.00037 0.00065 0.00038
F17 -0.00030 -0.00047 0.00055
F18 0.00021 -0.00047 0.00149
K1 -0.00381 -0.00156 -0.00336
K2 -0.00106 0.00133 0.00004
Rb1 -0.00667 0.00238 0.00122
Rb2 0.00056 -0.00037 -0.00028
Ag1 0.00047 -0.00257 -0.00170
Ag2 -0.00045 0.00048 -0.00039
Sn1 0.00178 0.00149 -0.00021
Sn2 0.00127 0.00009 -0.00301
Sn3 -0.06134 -0.04076 0.06814
Sn4 0.00115 0.00163 0.00155
Sn5 -0.00168 0.00204 -0.00293
Sn6 0.00452 -0.00368 0.00452

F4 moved by 0.00540 0.01400 -0.00001; energy -75652.823291
F1 0.00007 -0.00055 -0.00026
F2 -0.00480 0.01847 -0.00780
F3 0.00028 0.00264 0.00150
F4 -0.07378 -0.10746 0.08268
F5 0.01118 0.00987 0.00026
F6 -0.00010 -0.00045 -0.00046
F7 0.00081 -0.00099 -0.00225
F8 -0.00067 -0.00002 -0.00033
F9 -0.00017 -0.00064 -0.00109
F10 0.00042 -0.00107 0.00053
F11 -0.00019 -0.00439 0.00124
F12 -0.00041 -0.00072 0.00121
F13 -0.00268 0.00059 0.00122
F14 0.00463 0.00320 0.00198
F15 0.00021 0.00133 -0.00435
F16 0.00056 0.00028 -0.00126
F17 0.00034 0.00012 -0.00079
F18 -0.00001 0.00051 -0.00174
K1 0.00295 0.00395 0.00444
K2 0.00190 0.01357 -0.00242
Rb1 -0.00231 0.00238 -0.00022
Rb2 0.00017 -0.00066 0.00115
Ag1 0.00133 0.00086 0.00274
Ag2 -0.00040 0.00041 0.00011
Sn1 0.00270 0.00026 -0.00196
Sn2 -0.00017 0.00081 0.00228
Sn3 0.05974 0.06296 -0.07876
Sn4 -0.00179 0.00154 -0.00045
Sn5 -0.00185 -0.00087 0.00544
Sn6 0.00206 -0.00595 -0.00258

F4 moved by -0.00540 -0.01400 0.00001; energy -75652.823288
F1 -0.00093 -0.00076 0.00046
F2 0.00366 -0.01878 0.00809
F3 -0.00062 -0.00239 -0.00170
F4 0.07569 0.10869 -0.08764
F5 -0.01203 -0.00980 0.00097
F6 -0.00005 -0.00011 0.00122
F7 0.00008 -0.00049 0.00188
F8 0.00003 0.00011 0.00035
F9 -0.00030 0.00018 0.00073
F10 0.00087 0.00033 -0.00112
F11 0.00090 0.00403 -0.00238
F12 -0.00068 -0.00030 -0.00093
F13 0.00244 -0.00069 -0.00194
F14 -0.00542 -0.00341 -0.00291
F15 0.00015 -0.00101 0.00451
F16 0.00005 -0.00006 0.00061
F17 -0.00057 -0.00055 0.00092
F18 -0.00028 -0.00088 0.00242
K1 -0.00306 -0.00379 -0.00421
K2 -0.00154 -0.01251 0.00186
Rb1 0.00275 -0.00269 0.00022
Rb2 -0.00019 0.00051 -0.00055
Ag1 0.00005 -0.00238 -0.00231
Ag2 -0.00073 0.00071 -0.00055
Sn1 0.00141 0.00164 0.00129
Sn2 0.00067 -0.00045 -0.00203
Sn3 -0.06127 -0.06531 0.08298
Sn4 0.00085 0.00113 0.00072
Sn5 -0.00048 0.00279 -0.00542
Sn6 -0.00142 0.00625 0.00449

F4 moved by 0.00184 0.00460 0.01416; energy -75652.823769
F1 -0.00123 -0.00067 0.00113
F2 -0.00084 0.00336 -0.00545
F3 -0.00140 -0.00304 0.00094
F4 0.04112 0.02596 -0.08115
F5 0.00406 0.00397 -0.00943
F6 -0.00308 -0.00011 0.00432
F7 0.00012 -0.00134 0.00262
F8 0.00042 0.00014 0.00287
F9 0.00183 -0.00005 0.00187
F10 0.00039 0.00019 0.00040
F11 -0.00391 0.00116 -0.00254
F12 -0.00009 -0.00072 -0.00020
F13 0.00046 0.00066 -0.00209
F14 -0.00069 -0.00022 -0.00240
F15 -0.00082 -0.00338 0.00496
F16 -0.00031 0.00069 0.00129
F17 -0.00082 -0.00087 0.00170
F18 0.00091 0.00164 0.00248
K1 0.00122 0.00138 0.00382
K2 0.00101 0.00638 0.00146
Rb1 0.00182 -0.00024 0.00241
Rb2 -0.00020 -0.00011 -0.00023
Ag1 -0.00059 -0.00318 -0.00188
Ag2 -0.00020 0.00003 -0.00073
Sn1 0.00249 0.00070 -0.00431
Sn2 0.00143 0.00029 -0.00558
Sn3 -0.04343 -0.03531 0.08826
Sn4 -0.00001 0.00161 -0.00140
Sn5 -0.00025 0.00290 -0.00697
Sn6 0.00058 -0.00180 0.00386

F4 moved by -0.00184 -0.00460 -0.01416; energy -75652.823769
F1 0.00036 -0.00063 -0.00093
F2 -0.00050 -0.00290 0.00542
F3 0.00106 0.00326 -0.00118
F4 -0.04045 -0.02406 0.08098
F5 -0.00458 -0.00373 0.01057
F6 0.00298 -0.00048 -0.00362
F7 0.00078 -0.00013 -0.00300
F8 -0.00108 -0.00005 -0.00290
F9 -0.00234 -0.00040 -0.00224
F10 0.00090 -0.00092 -0.00100
F11 0.00454 -0.00151 0.00139
F12 -0.00099 -0.00031 0.00048
F13 -0.00067 -0.00076 0.00135
F14 -0.00021 -0.00001 0.00144
F15 0.00119 0.00375 -0.00480
F16 0.00092 -0.00047 -0.00194
F17 0.00060 0.00045 -0.00158
F18 -0.00121 -0.00205 -0.00174
K1 -0.00157 -0.00145 -0.00412
K2 -0.00078 -0.00679 -0.00190
Rb1 -0.00141 -0.00008 -0.00243
Rb2 0.00018 -0.00004 0.00079
Ag1 0.00195 0.00164 0.00235
Ag2 -0.00092 0.00107 0.00031
Sn1 0.00163 0.00120 0.00368
Sn2 -0.00096 0.00007 0.00589
Sn3 0.04349 0.03326 -0.08802
Sn4 -0.00094 0.00105 0.00168
Sn5 -0.00208 -0.00099 0.00699
Sn6 0.00013 0.00202 -0.00185

F5 moved by 0.01500 0.00003 0.00002; energy -75652.823415
F1 -0.00094 -0.00038 0.00008
F2 0.01874 -0.00852 0.00923
F3 -0.00078 0.00075 -0.00191
F4 0.00949 0.00860 0.00052
F5 -0.11081 -0.04052 -0.08065
F6 0.00054 -0.00038 0.00194
F7 0.00086 -0.00096 0.00066
F8 0.00015 0.00016 0.00036
F9 0.00054 -0.00062 0.00290
F10 0.00125 0.00040 -0.00012
F11 -0.00358 -0.00498 -0.00449
F12 0.00072 -0.00112 -0.00198
F13 0.00452 0.00218 -0.00253
F14 -0.00084 -0.00205 -0.00161
F15 -0.00020 0.00045 0.00112
F16 -0.00008 0.00074 0.00128
F17 -0.00021 -0.00051 0.00063
F18 -0.00062 -0.00005 0.00135
K1 0.00381 0.00173 -0.00345
K2 0.00125 -0.00207 -0.00003
Rb1 0.00936 -0.00360 0.00148
Rb2 -0.00058 0.00026 -0.00035
Ag1 0.00096 -0.00181 -0.00216
Ag2 -0.00062 0.00085 -0.00059
Sn1 0.00180 -0.00034 0.00085
Sn2 -0.00116 0.00037 -0.00329
Sn3 0.07249 0.04261 0.07884
Sn4 -0.00047 0.00246 0.00180
Sn5 -0.00077 0.00071 -0.00333
Sn6 -0.00479 0.00566 0.00349

F5 moved by -0.01500 -0.00003 -0.00002; energy -75652.823430
F1 0.00008 -0.00094 0.00013
F2 -0.01939 0.00848 -0.00889
F3 0.00043 -0.00052 0.00166
F4 -0.01088 -0.00846 -0.00044
F5 0.10881 0.03795 0.07776
F6 -0.00069 -0.00019 -0.00123
F7 0.00002 -0.00050 -0.00103
F8 -0.00080 -0.00008 -0.00035
F9 -0.00101 0.00017 -0.00330
F10 0.00002 -0.00113 -0.00049
F11 0.00423 0.00452 0.00334
F12 -0.00181 0.00011 0.00231
F13 -0.00478 -0.00236 0.00182
F14 -0.00004 0.00185 0.00066
F15 0.00058 -0.00013 -0.00093
F16 0.00071 -0.00053 -0.00193
F17 -0.00002 0.00008 -0.00051
F18 0.00032 -0.00031 -0.00060
K1 -0.00383 -0.00149 0.00373
K2 -0.00103 0.00181 -0.00033
Rb1 -0.00987 0.00361 -0.00159
Rb2 0.00056 -0.00041 0.00094
Ag1 0.00041 0.00029 0.00259
Ag2 -0.00051 0.00027 0.00015
Sn1 0.00229 0.00225 -0.00149
Sn2 0.00166 -0.00002 0.00359
Sn3 -0.06892 -0.04040 -0.07572
Sn4 -0.00047 0.00019 -0.00156
Sn5 -0.00157 0.00121 0.00331
Sn6 0.00548 -0.00530 -0.00158

F5 moved by 0.00540 0.01400 -0.00001; energy -75652.823309
F1 -0.00062 -0.00073 0.00005
F2 -0.00205 -0.00343 -0.00179
F3 -0.00027 0.00220 -0.00599
F4 0.01124 0.00977 0.00081
F5 -0.07765 -0.10449 -0.08785
F6 0.00010 -0.00073 0.00119
F7 0.00043 -0.00032 0.00063
F8 -0.00001 0.00019 0.00004
F9 -0.00023 -0.00053 0.00060
F10 0.00105 0.00093 -0.00013
F11 -0.00458 0.01872 0.00868
F12 0.00062 -0.00111 -0.00086
F13 0.00464 0.00267 -0.00265
F14 -0.00269 0.00035 -0.00194
F15 0.00030 0.00088 0.00173
F16 0.00030 0.00025 0.00131
F17 -0.00033 -0.00047 0.00081
F18 -0.00030 0.00114 0.00479
K1 0.00292 0.00362 -0.00362
K2 0.00168 0.01392 0.00147
Rb1 -0.00196 0.00195 0.00037
Rb2 0.00011 -0.00065 -0.00041
Ag1 0.00132 -0.00215 -0.00235
Ag2 -0.00068 0.00070 -0.00042
Sn1 0.00079 -0.00100 0.00267
Sn2 -0.00014 0.00067 -0.00169
Sn3 0.06665 0.06068 0.08441
Sn4 -0.00044 0.00211 0.00026
Sn5 -0.00174 -0.00016 -0.00513
Sn6 0.00157 -0.00495 0.00505

F5 moved by -0.00540 -0.01400 0.00001; energy -75652.823317
F1 -0.00024 -0.00058 0.00016
F2 0.00059 0.00380 0.00173
F3 -0.00008 -0.00202 0.00583
F4 -0.01242 -0.00973 -0.00071
F5 0.07393 0.10429 0.08435
F6 -0.00024 0.00016 -0.00045
F7 0.00046 -0.00116 -0.00100
F8 -0.00063 -0.00010 -0.00003
F9 -0.00024 0.00007 -0.00096
F10 0.00023 -0.00167 -0.00047
F11 0.00499 -0.01850 -0.00945
F12 -0.00170 0.00010 0.00115
F13 -0.00496 -0.00279 0.00194
F14 0.00184 -0.00057 0.00100
F15 0.00006 -0.00056 -0.00157
F16 0.00031 -0.00002 -0.00197
F17 0.00010 0.00005 -0.00069
F18 0.00002 -0.00152 -0.00410
K1 -0.00289 -0.00342 0.00387
K2 -0.00154 -0.01580 -0.00200
Rb1 0.00252 -0.00235 -0.00036
Rb2 -0.00012 0.00050 0.00100
Ag1 0.00006 0.00062 0.00278
Ag2 -0.00044 0.00041 -0.00001
Sn1 0.00333 0.00292 -0.00335
Sn2 0.00064 -0.00032 0.00196
Sn3 -0.06166 -0.05954 -0.08065
Sn4 -0.00051 0.00056 0.00001
Sn5 -0.00060 0.00209 0.00516
Sn6 -0.00080 0.00510 -0.00312

F5 moved by 0.00184 0.00460 0.01416; energy -75652.822877
F1 -0.00095 -0.00002 0.00086
F2 0.00219 -0.00273 -0.00347
F3 -0.00020 -0.00068 -0.00093
F4 0.00271 0.00296 -0.00970
F5 -0.10459 -0.09590 -0.15155
F6 -0.00180 -0.00097 0.00310
F7 0.00056 -0.00049 0.00211
F8 0.00094 0.00039 0.00322
F9 0.00326 -0.00090 0.00471
F10 0.00201 0.00169 0.00089
F11 -0.00343 0.01234 0.00058
F12 0.00129 -0.00081 -0.00071
F13 0.00359 0.00198 -0.00392
F14 -0.00255 -0.00061 -0.00321
F15 -0.00081 -0.00100 0.00319
F16 0.00025 0.00101 0.00322
F17 -0.00074 -0.00086 0.00222
F18 0.00048 0.00462 0.00838
K1 0.00124 0.00148 0.00069
K2 0.00056 0.00221 0.00272
Rb1 -0.00291 0.00135 0.00256
Rb2 0.00012 -0.00032 -0.00070
Ag1 0.00241 -0.00241 -0.00485
Ag2 -0.00040 0.00043 -0.00086
Sn1 0.00147 -0.00063 -0.00192
Sn2 -0.00172 0.00067 -0.00700
Sn3 0.09922 0.07829 0.15617
Sn4 -0.00077 0.00171 -0.00157
Sn5 -0.00213 -0.00104 -0.01080
Sn6 0.00077 -0.00173 0.00662

F5 moved by -0.00184 -0.00460 -0.01416; energy -75652.822917
F1 0.00008 -0.00128 -0.00067
F2 -0.00361 0.00304 0.00338
F3 -0.00014 0.00090 0.00067
F4 -0.00428 -0.00313 0.00956
F5 0.09537 0.09001 0.14385
F6 0.00167 0.00040 -0.00234
F7 0.00034 -0.00099 -0.00247
F8 -0.00159 -0.00030 -0.00322
F9 -0.00377 0.00047 -0.00510
F10 -0.00070 -0.00239 -0.00149
F11 0.00395 -0.01242 -0.00168
F12 -0.00235 -0.00023 0.00097
F13 -0.00379 -0.00206 0.00320
F14 0.00166 0.00038 0.00225
F15 0.00117 0.00132 -0.00298
F16 0.00035 -0.00079 -0.00388
F17 0.00052 0.00044 -0.00210
F18 -0.00074 -0.00508 -0.00774
K1 -0.00115 -0.00120 -0.00059
K2 -0.00034 -0.00275 -0.00307
Rb1 0.00346 -0.00172 -0.00259
Rb2 -0.00014 0.00018 0.00126
Ag1 -0.00098 0.00089 0.00524
Ag2 -0.00072 0.00068 0.00044
Sn1 0.00263 0.00250 0.00132
Sn2 0.00224 -0.00032 0.00728
Sn3 -0.08874 -0.07243 -0.14751
Sn4 -0.00018 0.00097 0.00187
Sn5 -0.00019 0.00300 0.01080
Sn6 -0.00004 0.00191 -0.00460

F6 moved by 0.01500 0.00003 0.00002; energy -75652.823373
F1 0.00034 -0.00125 0.00031
F2 -0.00085 0.00076 -0.00204
F3 0.00040 0.00059 -0.00077
F4 -0.00023 -0.00029 -0.00317
F5 0.00036 0.00006 -0.00130
F6 -0.11675 -0.03431 0.08007
F7 -0.00357 -0.00091 0.00170
F8 0.00211 -0.00112 0.00583
F9 0.01093 0.00589 -0.00055
F10 0.00103 -0.00059 -0.00003
F11 0.00091 -0.00076 -0.00153
F12 -0.00104 -0.00087 -0.00023
F13 -0.00003 0.00002 -0.00146
F14 -0.00094 0.00010 -0.00169
F15 -0.00023 -0.00210 0.00154
F16 0.01647 -0.01132 -0.00796
F17 -0.00034 0.00117 0.00142
F18 0.00411 0.00326 0.00241
K1 0.01429 -0.00385 -0.00214
K2 -0.00033 0.00004 0.00058
Rb1 0.00442 0.00162 0.00512
Rb2 0.00115 -0.00296 0.00005
Ag1 0.00066 -0.00040 0.00034
Ag2 -0.00184 0.00242 0.00269
Sn1 -0.00123 0.00018 -0.00339
Sn2 0.07428 0.03992 -0.07752
Sn3 -0.00034 -0.00005 0.00347
Sn4 0.00090 0.00159 -0.00103
Sn5 -0.00589 0.00411 -0.00462
Sn6 0.00128 -0.00096 0.00396

F6 moved by -0.01500 -0.00003 -0.00002; energy -75652.823382
F1 -0.00121 -0.00006 -0.00011
F2 -0.00046 -0.00046 0.00208
F3 -0.00075 -0.00040 0.00055
F4 -0.00129 0.00017 0.00322
F5 -0.00088 0.00017 0.00250
F6 0.11537 0.03096 -0.07522
F7 0.00446 -0.00073 -0.00199
F8 -0.00279 0.00122 -0.00589
F9 -0.01119 -0.00612 0.00008
F10 0.00025 -0.00012 -0.00057
F11 -0.00033 0.00045 0.00047
F12 -0.00004 -0.00015 0.00052
F13 -0.00019 -0.00011 0.00072
F14 0.00006 -0.00034 0.00074
F15 0.00060 0.00244 -0.00135
F16 -0.01539 0.01117 0.00703
F17 0.00012 -0.00161 -0.00129
F18 -0.00446 -0.00372 -0.00170
K1 -0.01576 0.00452 0.00278
K2 0.00056 -0.00041 -0.00096
Rb1 -0.00391 -0.00192 -0.00498
Rb2 -0.00118 0.00290 0.00052
Ag1 0.00073 -0.00116 0.00008
Ag2 0.00073 -0.00132 -0.00315
Sn1 0.00537 0.00174 0.00280
Sn2 -0.07168 -0.03713 0.07364
Sn3 0.00221 -0.00015 -0.00439
Sn4 -0.00184 0.00106 0.00130
Sn5 0.00350 -0.00208 0.00462
Sn6 -0.00059 0.00120 -0.00200

F6 moved by 0.00540 0.01400 -0.00001; energy -75652.823404
F1 -0.00007 -0.00079 0.00035
F2 -0.00032 0.00008 -0.00213
F3 0.00051 0.00064 -0.00104
F4 -0.00079 -0.00023 -0.00092
F5 -0.00012 -0.00032 -0.00064
F6 -0.07385 -0.09210 0.07873
F7 -0.00034 0.02194 -0.00884
F8 0.00034 -0.00071 0.00189
F9 0.00921 0.00543 -0.00005
F10 0.00137 -0.00105 -0.00009
F11 0.00045 -0.00025 -0.00159
F12 -0.00104 -0.00089 -0.00020
F13 0.00004 0.00037 -0.00319
F14 -0.00044 0.00020 -0.00247
F15 -0.00181 0.00051 0.00124
F16 -0.00549 -0.00114 0.00349
F17 -0.00026 0.00119 0.00262
F18 0.00368 0.00331 0.00232
K1 -0.00171 0.00196 0.00009
K2 0.00015 -0.00072 0.00060
Rb1 0.00339 0.00257 0.00489
Rb2 0.00018 0.00987 -0.00176
Ag1 0.00050 -0.00016 0.00027
Ag2 -0.00178 0.00236 0.00308
Sn1 -0.00006 0.00035 -0.00171
Sn2 0.06391 0.05287 -0.07651
Sn3 0.00032 0.00055 0.00194
Sn4 0.00121 0.00165 -0.00281
Sn5 0.00223 -0.00626 -0.00320
Sn6 0.00057 -0.00121 0.00568

F6 moved by -0.00540 -0.01400 0.00001; energy -75652.823422
F1 -0.00080 -0.00053 -0.00014
F2 -0.00101 0.00023 0.00217
F3 -0.00087 -0.00043 0.00082
F4 -0.00073 0.00010 0.00092
F5 -0.00039 0.00055 0.00179
F6 0.07045 0.09070 -0.07383
F7 0.00116 -0.02255 0.00817
F8 -0.00097 0.00080 -0.00185
F9 -0.00945 -0.00585 -0.00040
F10 -0.00010 0.00034 -0.00052
F11 0.00014 -0.00007 0.00052
F12 -0.00003 -0.00013 0.00048
F13 -0.00025 -0.00046 0.00248
F14 -0.00045 -0.00044 0.00155
F15 0.00219 -0.00020 -0.00105
F16 0.00599 0.00148 -0.00407
F17 0.00003 -0.00163 -0.00253
F18 -0.00407 -0.00370 -0.00160
K1 0.00177 -0.00183 0.00029
K2 0.00009 0.00035 -0.00098
Rb1 -0.00286 -0.00294 -0.00477
Rb2 -0.00021 -0.01108 0.00250
Ag1 0.00088 -0.00138 0.00015
Ag2 0.00067 -0.00126 -0.00354
Sn1 0.00417 0.00156 0.00106
Sn2 -0.06038 -0.05144 0.07261
Sn3 0.00155 -0.00075 -0.00280
Sn4 -0.00217 0.00100 0.00312
Sn5 -0.00445 0.00812 0.00322
Sn6 0.00012 0.00145 -0.00375

F6 moved by 0.00184 0.00460 0.01416; energy -75652.823746
F1 -0.00083 -0.00109 0.00050
F2 -0.00131 -0.00093 0.00331
F3 -0.00149 -0.00111 0.00210
F4 -0.00346 0.00007 0.00398
F5 0.00130 0.00022 0.00261
F6 0.04769 0.01742 -0.08299
F7 0.00059 0.00368 -0.00655
F8 0.00086 -0.00098 0.00094
F9 0.00248 0.00184 -0.01051
F10 -0.00037 0.00093 0.00033
F11 0.00066 0.00102 0.00159
F12 0.00013 0.00010 0.00350
F13 -0.00116 -0.00215 0.00266
F14 0.00075 0.00163 0.00170
F15 0.00064 0.00131 -0.00177
F16 -0.00572 0.00327 -0.00174
F17 -0.00041 -0.00105 0.00041
F18 -0.00080 -0.00068 -0.00173
K1 0.00077 0.00010 0.00243
K2 0.00015 -0.00048 -0.00080
Rb1 0.00280 0.00182 0.00569
Rb2 0.00010 0.00515 0.00190
Ag1 0.00070 -0.00169 -0.00007
Ag2 0.00009 -0.00164 -0.00385
Sn1 0.00327 0.00184 -0.00155
Sn2 -0.04909 -0.02884 0.08967
Sn3 0.00245 0.00035 -0.00663
Sn4 -0.00098 -0.00026 -0.00318
Sn5 0.00018 -0.00137 0.00372
Sn6 0.00005 0.00152 -0.00562

F6 moved by -0.00184 -0.00460 -0.01416; energy -75652.823740
F1 -0.00003 -0.00022 -0.00029
F2 -0.00002 0.00122 -0.00326
F3 0.00114 0.00131 -0.00232
F4 0.00189 -0.00018 -0.00392
F5 -0.00178 0.00000 -0.00146
F6 -0.05049 -0.01989 0.08434
F7 0.00028 -0.00531 0.00623
F8 -0.00153 0.00111 -0.00096
F9 -0.00295 -0.00231 0.01019
F10 0.00165 -0.00165 -0.00093
F11 -0.00005 -0.00132 -0.00265
F12 -0.00120 -0.00111 -0.00317
F13 0.00094 0.00202 -0.00338
F14 -0.00163 -0.00184 -0.00265
F15 -0.00028 -0.00099 0.00196
F16 0.00633 -0.00302 0.00117
F17 0.00017 0.00061 -0.00027
F18 0.00052 0.00030 0.00246
K1 -0.00069 0.00005 -0.00203
K2 0.00008 0.00011 0.00044
Rb1 -0.00197 -0.00198 -0.00503
Rb2 -0.00012 -0.00525 -0.00126
Ag1 0.00069 0.00015 0.00048
Ag2 -0.00118 0.00275 0.00337
Sn1 0.00084 0.00007 0.00090
Sn2 0.05183 0.03097 -0.09085
Sn3 -0.00056 -0.00054 0.00571
Sn4 0.00002 0.00292 0.00342
Sn5 -0.00253 0.00331 -0.00378
Sn6 0.00065 -0.00127 0.00755

F7 moved by 0.01500 0.00003 0.00002; energy -75652.823703
F1 0.00161 -0.00234 0.00048
F2 -0.00092 0.00026 0.00009
F3 -0.00030 0.00031 0.00004
F4 -0.00093 0.00039 -0.00046
F5 0.00017 -0.00006 0.00071
F6 -0.00410 0.00058 0.00081
F7 -0.07313 0.04783 -0.00102
F8 0.00239 0.00267 0.00423
F9 0.01722 -0.01246 0.00140
F10 0.00026 -0.00099 0.00008
F11 0.00125 -0.00092 -0.00063
F12 -0.00129 -0.00092 -0.00032
F13 0.00031 -0.00021 -0.00016
F14 -0.00066 0.00032 0.00026
F15 0.02021 -0.00921 -0.00303
F16 0.01094 -0.01339 -0.00096
F17 0.00243 0.00379 -0.00532
F18 -0.00307 -0.00335 -0.00110
K1 -0.00281 -0.00202 0.00134
K2 0.00044 0.00043 0.00134
Rb1 0.00077 0.00042 -0.00147
Rb2 0.00008 -0.00064 0.00007
Ag1 0.00070 0.00035 -0.00257
Ag2 -0.00168 0.00152 0.00301
Sn1 -0.00002 0.00061 -0.00205
Sn2 0.01574 -0.00586 -0.01078
Sn3 0.00056 -0.00070 -0.00157
Sn4 -0.00051 0.00176 0.00094
Sn5 0.01345 -0.00756 0.01515
Sn6 0.00090 -0.00061 0.00154

F7 moved by -0.01500 -0.00003 -0.00002; energy -75652.823687
F1 -0.00247 0.00104 -0.00028
F2 -0.00040 0.00004 -0.00006
F3 -0.00006 -0.00010 -0.00026
F4 -0.00059 -0.00051 0.00048
F5 -0.00067 0.00029 0.00047
F6 0.00393 -0.00098 -0.00006
F7 0.07454 -0.05001 0.00134
F8 -0.00310 -0.00265 -0.00432
F9 -0.01701 0.01153 -0.00156
F10 0.00102 0.00027 -0.00069
F11 -0.00066 0.00060 -0.00042
F12 0.00021 -0.00009 0.00062
F13 -0.00054 0.00011 -0.00055
F14 -0.00024 -0.00055 -0.00121
F15 -0.02069 0.00990 0.00353
F16 -0.01034 0.01364 0.00026
F17 -0.00261 -0.00414 0.00536
F18 0.00286 0.00288 0.00185
K1 0.00272 0.00223 -0.00094
K2 -0.00023 -0.00080 -0.00171
Rb1 -0.00026 -0.00078 0.00146
Rb2 0.00010 0.00057 0.00058
Ag1 0.00069 -0.00188 0.00299
Ag2 0.00056 -0.00044 -0.00347
Sn1 0.00415 0.00131 0.00144
Sn2 -0.01475 0.00516 0.01064
Sn3 0.00131 0.00050 0.00067
Sn4 -0.00046 0.00089 -0.00065
Sn5 -0.01683 0.01112 -0.01588
Sn6 -0.00019 0.00085 0.00041

F7 moved by 0.00540 0.01400 -0.00001; energy -75652.823674
F1 -0.00165 -0.00069 -0.00065
F2 -0.00058 0.00036 0.00019
F3 -0.00058 -0.00052 0.00057
F4 -0.00039 -0.00031 -0.00068
F5 -0.00032 0.00056 0.00074
F6 -0.00162 0.02180 -0.00212
F7 0.01940 -0.08872 -0.00331
F8 0.00300 0.00148 0.00397
F9 -0.00410 -0.00213 -0.00134
F10 -0.00028 0.00173 -0.00059
F11 -0.00022 0.00048 -0.00016
F12 0.00012 -0.00022 0.00013
F13 -0.00026 0.00017 0.00046
F14 0.00007 -0.00024 0.00082
F15 -0.00097 -0.00377 0.00026
F16 -0.00924 0.01455 -0.00063
F17 0.00508 0.00332 -0.00659
F18 -0.00494 0.01885 0.00294
K1 -0.00300 -0.00171 0.00141
K2 0.00090 -0.00003 -0.00202
Rb1 0.00088 -0.00005 0.00139
Rb2 -0.00056 0.00015 -0.00001
Ag1 0.00022 -0.00236 0.00265
Ag2 0.00033 -0.00124 -0.00425
Sn1 0.00240 0.00177 -0.00161
Sn2 -0.00332 0.02256 0.01638
Sn3 0.00084 0.00009 0.00066
Sn4 -0.00275 -0.00074 0.00367
Sn5 0.00198 0.01427 -0.01073
Sn6 -0.00043 0.00060 -0.00149

F7 moved by -0.00540 -0.01400 0.00001; energy -75652.823687
F1 0.00078 -0.00062 0.00085
F2 -0.00074 -0.00005 -0.00016
F3 0.00022 0.00072 -0.00080
F4 -0.00113 0.00019 0.00070
F5 -0.00018 -0.00033 0.00043
F6 0.00152 -0.02332 0.00313
F7 -0.01911 0.08824 0.00386
F8 -0.00373 -0.00143 -0.00406
F9 0.00355 0.00180 0.00099
F10 0.00157 -0.00246 -0.00001
F11 0.00081 -0.00080 -0.00090
F12 -0.00119 -0.00079 0.00016
F13 0.00004 -0.00028 -0.00117
F14 -0.00096 0.00000 -0.00177
F15 0.00149 0.00399 -0.00006
F16 0.00989 -0.01434 -0.00006
F17 -0.00519 -0.00368 0.00657
F18 0.00447 -0.01852 -0.00198
K1 0.00297 0.00184 -0.00101
K2 -0.00067 -0.00032 0.00165
Rb1 -0.00040 -0.00033 -0.00139
Rb2 0.00070 -0.00014 0.00065
Ag1 0.00115 0.00082 -0.00224
Ag2 -0.00145 0.00234 0.00382
Sn1 0.00172 0.00014 0.00099
Sn2 0.00507 -0.02396 -0.01701
Sn3 0.00104 -0.00030 -0.00155
Sn4 0.00179 0.00339 -0.00337
Sn5 -0.00513 -0.01146 0.01035
Sn6 0.00113 -0.00035 0.00345

F7 moved by 0.00184 0.00460 0.01416; energy -75652.823820
F1 -0.00079 -0.00017 -0.00031
F2 -0.00075 0.00007 0.00193
F3 -0.00123 -0.00074 0.00179
F4 -0.00238 -0.00157 0.00329
F5 0.00052 0.00078 0.00265
F6 0.00115 -0.00210 -0.00410
F7 0.00486 -0.03224 -0.05020
F8 0.00162 0.00130 0.00096
F9 0.00542 -0.00690 -0.00422
F10 0.00008 0.00032 -0.00005
F11 0.00032 0.00013 0.00138
F12 0.00057 0.00054 0.00200
F13 -0.00110 -0.00039 0.00215
F14 0.00168 0.00128 0.00390
F15 -0.00875 0.00390 -0.00292
F16 -0.00163 0.00601 -0.00716
F17 -0.00042 -0.00093 -0.00130
F18 -0.00490 0.01519 -0.00191
K1 0.00133 0.00116 0.00122
K2 0.00177 -0.00204 -0.00413
Rb1 -0.00071 0.00192 -0.00306
Rb2 -0.00227 -0.00149 0.00131
Ag1 0.00108 -0.00204 0.00004
Ag2 0.00013 -0.00062 -0.00414
Sn1 0.00390 0.00225 -0.00055
Sn2 -0.01794 0.03808 0.04107
Sn3 0.00151 0.00068 -0.00510
Sn4 -0.00267 -0.00057 0.00123
Sn5 0.02035 -0.02156 0.02963
Sn6 -0.00076 -0.00020 -0.00535

F7 moved by -0.00184 -0.00460 -0.01416; energy -75652.823829
F1 -0.00006 -0.00114 0.00053
F2 -0.00058 0.00024 -0.00190
F3 0.00087 0.00095 -0.00201
F4 0.00083 0.00143 -0.00325
F5 -0.00102 -0.00054 -0.00149
F6 -0.00131 0.00164 0.00483
F7 -0.00507 0.03198 0.04973
F8 -0.00238 -0.00129 -0.00103
F9 -0.00593 0.00648 0.00382
F10 0.00121 -0.00106 -0.00054
F11 0.00027 -0.00045 -0.00244
F12 -0.00165 -0.00156 -0.00170
F13 0.00088 0.00029 -0.00287
F14 -0.00254 -0.00149 -0.00480
F15 0.00910 -0.00364 0.00304
F16 0.00232 -0.00593 0.00650
F17 0.00019 0.00052 0.00145
F18 0.00458 -0.01526 0.00262
K1 -0.00138 -0.00099 -0.00080
K2 -0.00150 0.00164 0.00372
Rb1 0.00119 -0.00223 0.00304
Rb2 0.00229 0.00138 -0.00069
Ag1 0.00031 0.00052 0.00034
Ag2 -0.00125 0.00172 0.00372
Sn1 0.00021 -0.00035 -0.00008
Sn2 0.01955 -0.03935 -0.04109
Sn3 0.00037 -0.00087 0.00418
Sn4 0.00173 0.00325 -0.00097
Sn5 -0.02267 0.02368 -0.02909
Sn6 0.00145 0.00042 0.00729

F8 moved by 0.01500 0.00003 0.00002; energy -75652.823559
F1 0.00564 -0.00810 0.00510
F2 -0.00068 -0.00056 0.00115
F3 -0.00536 -0.00205 -0.00116
F4 -0.00114 -0.00029 0.00093
F5 0.00023 0.00026 0.00181
F6 0.00240 -0.00055 0.00143
F7 0.00323 0.00186 0.00079
F8 -0.09093 -0.01388 -0.08992
F9 0.00222 0.00122 0.00364
F10 -0.00040 -0.00484 -0.00490
F11 0.00047 0.00012 -0.00033
F12 -0.00057 -0.00135 -0.00024
F13 -0.00041 -0.00028 0.00055
F14 0.00024 0.00059 0.00152
F15 -0.00006 0.00029 -0.00006
F16 0.00129 -0.00244 0.00052
F17 0.00110 0.00005 -0.00125
F18 -0.00011 -0.00012 0.00109
K1 0.00223 0.00032 -0.00306
K2 0.00020 -0.00023 -0.00146
Rb1 0.00015 -0.00016 -0.00121
Rb2 -0.00033 0.00019 -0.00048
Ag1 0.00175 -0.00376 0.00050
Ag2 -0.00508 0.00198 0.00236
Sn1 0.09585 0.02703 0.08890
Sn2 -0.01050 0.00244 -0.00549
Sn3 0.00098 0.00054 -0.00196
Sn4 -0.00412 0.00488 0.00198
Sn5 0.00043 -0.00333 0.00012
Sn6 0.00131 0.00016 -0.00083

F8 moved by -0.01500 -0.00003 -0.00002; energy -75652.823555
F1 -0.00658 0.00698 -0.00504
F2 -0.00064 0.00086 -0.00113
F3 0.00507 0.00231 0.00093
F4 -0.00039 0.00017 -0.00091
F5 -0.00073 -0.00003 -0.00066
F6 -0.00251 -0.00005 -0.00063
F7 -0.00227 -0.00324 -0.00107
F8 0.09296 0.01500 0.09543
F9 -0.00264 -0.00164 -0.00391
F10 0.00167 0.00419 0.00438
F11 0.00012 -0.00045 -0.00074
F12 -0.00052 0.00032 0.00052
F13 0.00019 0.00017 -0.00128
F14 -0.00113 -0.00082 -0.00247
F15 0.00042 0.00001 0.00025
F16 -0.00064 0.00257 -0.00113
F17 -0.00134 -0.00047 0.00138
F18 -0.00018 -0.00025 -0.00037
K1 -0.00226 -0.00014 0.00351
K2 0.00003 -0.00015 0.00109
Rb1 0.00034 -0.00019 0.00120
Rb2 0.00031 -0.00034 0.00105
Ag1 -0.00038 0.00222 -0.00009
Ag2 0.00390 -0.00086 -0.00280
Sn1 -0.09444 -0.02650 -0.09506
Sn2 0.01083 -0.00203 0.00552
Sn3 0.00089 -0.00072 0.00109
Sn4 0.00322 -0.00223 -0.00170
Sn5 -0.00272 0.00525 -0.00014
Sn6 -0.00057 0.00007 0.00282

F8 moved by 0.00540 0.01400 -0.00001; energy -75652.823854
F1 -0.00901 0.00568 -0.00601
F2 -0.00044 -0.00066 0.00082
F3 -0.00450 -0.00254 -0.00170
F4 -0.00087 -0.00022 0.00045
F5 0.00003 0.00027 0.00131
F6 -0.00029 -0.00071 -0.00004
F7 0.00396 0.00070 0.00099
F8 -0.04623 -0.03837 -0.06096
F9 0.00015 -0.00005 0.00085
F10 0.00046 0.00630 0.00647
F11 0.00013 0.00037 -0.00038
F12 -0.00132 -0.00031 -0.00053
F13 -0.00049 -0.00021 0.00043
F14 0.00013 0.00037 0.00116
F15 0.00047 0.00152 0.00083
F16 -0.00087 0.00086 0.00044
F17 0.00029 0.00096 -0.00055
F18 0.00133 0.00117 0.00264
K1 0.00086 0.00190 -0.00200
K2 0.00010 -0.00022 -0.00129
Rb1 0.00026 -0.00017 -0.00067
Rb2 0.00019 -0.00056 -0.00022
Ag1 0.00054 -0.00349 0.00096
Ag2 -0.00421 0.00099 0.00122
Sn1 0.06079 0.03373 0.06030
Sn2 -0.00413 0.00401 -0.00080
Sn3 0.00074 0.00018 -0.00080
Sn4 0.00325 -0.00459 0.00174
Sn5 -0.00258 -0.00734 -0.00376
Sn6 0.00129 0.00044 -0.00084

F8 moved by -0.00540 -0.01400 0.00001; energy -75652.823857
F1 0.00812 -0.00702 0.00623
F2 -0.00089 0.00096 -0.00079
F3 0.00418 0.00274 0.00147
F4 -0.00066 0.00010 -0.00044
F5 -0.00054 -0.00004 -0.00015
F6 0.00013 0.00014 0.00078
F7 -0.00297 -0.00213 -0.00127
F8 0.04648 0.03794 0.06287
F9 -0.00063 -0.00041 -0.00123
F10 0.00089 -0.00714 -0.00730
F11 0.00046 -0.00069 -0.00070
F12 0.00024 -0.00072 0.00081
F13 0.00027 0.00010 -0.00116
F14 -0.00102 -0.00059 -0.00211
F15 -0.00011 -0.00118 -0.00060
F16 0.00144 -0.00060 -0.00106
F17 -0.00050 -0.00139 0.00067
F18 -0.00160 -0.00153 -0.00184
K1 -0.00090 -0.00171 0.00241
K2 0.00013 -0.00015 0.00091
Rb1 0.00023 -0.00018 0.00067
Rb2 -0.00021 0.00041 0.00079
Ag1 0.00085 0.00190 -0.00053
Ag2 0.00304 0.00014 -0.00165
Sn1 -0.05763 -0.03122 -0.06266
Sn2 0.00459 -0.00359 0.00107
Sn3 0.00114 -0.00036 -0.00006
Sn4 -0.00423 0.00725 -0.00146
Sn5 0.00027 0.00918 0.00360
Sn6 -0.00057 -0.00020 0.00281

F8 moved by 0.00184 0.00460 0.01416; energy -75652.822980
F1 0.00229 -0.00427 -0.00189
F2 -0.00057 -0.00104 0.00198
F3 0.00008 -0.00086 0.00400
F4 -0.00111 -0.00034 0.00317
F5 0.00017 0.00008 0.00405
F6 0.00545 -0.00070 0.00057
F7 0.00572 0.00232 -0.00011
F8 -0.09876 -0.04035 -0.15128
F9 -0.00221 -0.00009 0.00020
F10 0.00061 0.01080 0.00578
F11 0.00025 0.00056 0.00054
F12 -0.00135 -0.00075 -0.00006
F13 -0.00094 -0.00050 0.00191
F14 0.00047 0.00081 0.00264
F15 0.00152 0.00444 0.00029
F16 -0.00038 -0.00021 -0.00117
F17 0.00127 0.00062 -0.00258
F18 -0.00054 -0.00174 0.00107
K1 0.00050 0.00078 -0.00076
K2 -0.00003 -0.00043 -0.00319
Rb1 0.00014 -0.00016 -0.00224
Rb2 0.00003 -0.00012 -0.00087
Ag1 0.00087 -0.00437 0.00120
Ag2 -0.00648 0.00194 0.00171
Sn1 0.10176 0.03873 0.13373
Sn2 -0.01067 0.00324 0.00401
Sn3 0.00097 0.00140 -0.00514
Sn4 0.00093 -0.00187 0.00368
Sn5 -0.00215 -0.00810 0.00259
Sn6 0.00217 0.00020 -0.00376

F8 moved by -0.00184 -0.00460 -0.01416; energy -75652.822925
F1 -0.00312 0.00295 0.00219
F2 -0.00075 0.00134 -0.00194
F3 -0.00046 0.00109 -0.00443
F4 -0.00042 0.00021 -0.00312
F5 -0.00068 0.00016 -0.00286
F6 -0.00550 0.00007 0.00022
F7 -0.00465 -0.00365 -0.00017
F8 0.10722 0.04303 0.16091
F9 0.00171 -0.00037 -0.00061
F10 0.00078 -0.01196 -0.00662
F11 0.00033 -0.00087 -0.00160
F12 0.00028 -0.00029 0.00035
F13 0.00071 0.00039 -0.00263
F14 -0.00135 -0.00103 -0.00358
F15 -0.00116 -0.00403 -0.00006
F16 0.00099 0.00044 0.00051
F17 -0.00151 -0.00105 0.00271
F18 0.00025 0.00136 -0.00036
K1 -0.00062 -0.00063 0.00154
K2 0.00026 0.00006 0.00281
Rb1 0.00035 -0.00018 0.00223
Rb2 -0.00004 -0.00003 0.00146
Ag1 0.00052 0.00283 -0.00078
Ag2 0.00535 -0.00081 -0.00216
Sn1 -0.10679 -0.03902 -0.14432
Sn2 0.01100 -0.00282 -0.00363
Sn3 0.00090 -0.00160 0.00423
Sn4 -0.00192 0.00456 -0.00345
Sn5 -0.00021 0.00983 -0.00257
Sn6 -0.00145 0.00004 0.00571

F9 moved by 0.01500 0.00003 0.00002; energy -75652.823293
F1 -0.00094 0.00055 -0.00094
F2 -0.00024 -0.00015 0.00103
F3 -0.00040 -0.00032 0.00060
F4 -0.00017 -0.00022 0.00221
F5 0.00052 -0.00018 0.00431
F6 0.01089 0.00536 -0.00010
F7 0.01725 -0.01122 0.00694
F8 0.00214 -0.00048 -0.00224
F9 -0.12641 -0.02642 -0.08072
F10 0.00080 -0.00018 -0.00029
F11 -0.00014 0.00065 0.00163
F12 0.00027 0.00027 0.00084
F13 -0.00071 0.00014 0.00107
F14 -0.00031 0.00002 0.00072
F15 0.00513 0.00371 -0.00214
F16 -0.00335 0.00077 -0.00242
F17 -0.00008 0.00020 -0.00133
F18 -0.00045 -0.00276 -0.00112
K1 0.01349 -0.00320 0.00330
K2 -0.00032 0.00010 -0.00108
Rb1 0.00424 0.00114 -0.00449
Rb2 0.00155 -0.00360 0.00038
Ag1 0.00094 -0.00130 0.00010
Ag2 0.00077 -0.00150 -0.00373
Sn1 0.00271 0.00243 0.00230
Sn2 0.08109 0.03151 0.07657
Sn3 -0.00027 0.00007 -0.00484
Sn4 -0.00157 -0.00051 0.00169
Sn5 -0.00658 0.00505 0.00418
Sn6 0.00020 0.00008 -0.00238

F9 moved by -0.01500 -0.00003 -0.00002; energy -75652.823286
F1 0.00006 -0.00184 0.00114
F2 -0.00107 0.00045 -0.00100
F3 0.00006 0.00053 -0.00083
F4 -0.00135 0.00010 -0.00216
F5 -0.00104 0.00040 -0.00313
F6 -0.01124 -0.00614 0.00077
F7 -0.01696 0.01017 -0.00755
F8 -0.00274 0.00056 0.00222
F9 0.12885 0.02861 0.08537
F10 0.00049 -0.00055 -0.00031
F11 0.00071 -0.00096 -0.00269
F12 -0.00134 -0.00129 -0.00054
F13 0.00049 -0.00024 -0.00180
F14 -0.00058 -0.00026 -0.00169
F15 -0.00472 -0.00330 0.00231
F16 0.00395 -0.00042 0.00184
F17 -0.00014 -0.00063 0.00147
F18 0.00015 0.00236 0.00185
K1 -0.01219 0.00299 -0.00265
K2 0.00055 -0.00048 0.00070
Rb1 -0.00379 -0.00153 0.00463
Rb2 -0.00154 0.00339 0.00018
Ag1 0.00045 -0.00025 0.00033
Ag2 -0.00188 0.00260 0.00329
Sn1 0.00140 -0.00052 -0.00292
Sn2 -0.08423 -0.03358 -0.08151
Sn3 0.00215 -0.00026 0.00393
Sn4 0.00062 0.00317 -0.00141
Sn5 0.00429 -0.00323 -0.00415
Sn6 0.00050 0.00017 0.00435

F9 moved by 0.00540 0.01400 -0.00001; energy -75652.823560
F1 -0.00051 -0.00025 -0.00087
F2 -0.00066 0.00031 0.00082
F3 -0.00042 -0.00020 0.00050
F4 -0.00056 -0.00052 0.00110
F5 -0.00035 -0.00015 0.00133
F6 0.00938 0.00525 0.00038
F7 -0.00453 -0.00229 -0.00345
F8 0.00190 -0.00048 -0.00072
F9 -0.07018 -0.07071 -0.06416
F10 0.00055 0.00008 -0.00033
F11 0.00029 0.00000 0.00122
F12 -0.00004 0.00003 0.00041
F13 -0.00015 0.00033 0.00157
F14 -0.00031 0.00031 0.00214
F15 0.00428 0.00345 -0.00185
F16 0.00040 0.01668 0.00649
F17 -0.00011 0.00084 -0.00279
F18 -0.00181 0.00012 -0.00071
K1 -0.00117 0.00177 0.00046
K2 0.00014 -0.00074 -0.00085
Rb1 0.00274 0.00209 -0.00352
Rb2 0.00016 0.00873 0.00217
Ag1 0.00080 -0.00107 0.00024
Ag2 0.00054 -0.00100 -0.00266
Sn1 0.00230 0.00223 0.00035
Sn2 0.05763 0.04052 0.06181
Sn3 0.00066 0.00055 -0.00243
Sn4 -0.00185 -0.00070 0.00230
Sn5 0.00091 -0.00473 0.00400
Sn6 0.00000 -0.00043 -0.00293

F9 moved by -0.00540 -0.01400 0.00001; energy -75652.823565
F1 -0.00036 -0.00104 0.00106
F2 -0.00067 0.00000 -0.00079
F3 0.00006 0.00041 -0.00073
F4 -0.00096 0.00040 -0.00108
F5 -0.00017 0.00038 -0.00018
F6 -0.00976 -0.00585 0.00029
F7 0.00553 0.00072 0.00316
F8 -0.00252 0.00056 0.00074
F9 0.07247 0.07012 0.06679
F10 0.00074 -0.00080 -0.00028
F11 0.00030 -0.00032 -0.00228
F12 -0.00103 -0.00104 -0.00012
F13 -0.00006 -0.00043 -0.00227
F14 -0.00058 -0.00054 -0.00307
F15 -0.00381 -0.00310 0.00203
F16 0.00024 -0.01703 -0.00740
F17 -0.00011 -0.00125 0.00287
F18 0.00150 -0.00049 0.00143
K1 0.00104 -0.00156 -0.00007
K2 0.00008 0.00037 0.00047
Rb1 -0.00229 -0.00243 0.00361
Rb2 -0.00018 -0.00796 -0.00144
Ag1 0.00059 -0.00048 0.00019
Ag2 -0.00165 0.00210 0.00219
Sn1 0.00181 -0.00032 -0.00101
Sn2 -0.05967 -0.04040 -0.06448
Sn3 0.00122 -0.00074 0.00156
Sn4 0.00088 0.00334 -0.00198
Sn5 -0.00335 0.00673 -0.00400
Sn6 0.00070 0.00067 0.00485

F9 moved by 0.00184 0.00460 0.01416; energy -75652.823172
F1 -0.00110 0.00058 -0.00008
F2 -0.00088 -0.00053 0.00252
F3 -0.00098 -0.00080 0.00206
F4 -0.00194 -0.00065 0.00273
F5 0.00266 -0.00032 0.00549
F6 0.00287 0.00186 -0.00996
F7 0.00034 -0.00302 -0.00483
F8 0.00396 -0.00045 -0.00019
F9 -0.09838 -0.05793 -0.11868
F10 0.00088 0.00041 0.00025
F11 0.00063 0.00118 0.00379
F12 0.00130 0.00117 0.00432
F13 -0.00143 -0.00123 0.00318
F14 0.00068 0.00242 0.00425
F15 0.00359 0.00277 -0.00334
F16 -0.00062 0.00948 -0.00114
F17 0.00028 -0.00010 -0.00198
F18 -0.00165 -0.00126 -0.00222
K1 -0.00178 0.00097 0.00283
K2 0.00002 -0.00020 -0.00124
Rb1 0.00060 0.00027 0.00091
Rb2 0.00021 0.00091 0.00314
Ag1 0.00114 -0.00173 -0.00006
Ag2 0.00187 -0.00161 -0.00472
Sn1 0.00348 0.00150 -0.00271
Sn2 0.08897 0.04822 0.12560
Sn3 -0.00075 0.00048 -0.00794
Sn4 -0.00329 -0.00123 -0.00006
Sn5 -0.00049 -0.00054 0.00604
Sn6 -0.00014 -0.00063 -0.00793

F9 moved by -0.00184 -0.00460 -0.01416; energy -75652.823139
F1 0.00024 -0.00189 0.00030
F2 -0.00046 0.00083 -0.00250
F3 0.00062 0.00100 -0.00228
F4 0.00041 0.00053 -0.00272
F5 -0.00314 0.00053 -0.00431
F6 -0.00295 -0.00240 0.01083
F7 0.00070 0.00149 0.00457
F8 -0.00464 0.00055 0.00022
F9 0.10612 0.06093 0.12477
F10 0.00040 -0.00114 -0.00085
F11 -0.00003 -0.00150 -0.00483
F12 -0.00238 -0.00219 -0.00402
F13 0.00122 0.00112 -0.00392
F14 -0.00157 -0.00263 -0.00519
F15 -0.00322 -0.00246 0.00352
F16 0.00125 -0.00939 0.00054
F17 -0.00052 -0.00035 0.00214
F18 0.00136 0.00089 0.00295
K1 0.00170 -0.00078 -0.00242
K2 0.00021 -0.00018 0.00089
Rb1 -0.00024 -0.00069 -0.00062
Rb2 -0.00022 -0.00093 -0.00256
Ag1 0.00024 0.00019 0.00047
Ag2 -0.00304 0.00271 0.00426
Sn1 0.00064 0.00040 0.00203
Sn2 -0.09663 -0.05124 -0.13234
Sn3 0.00261 -0.00067 0.00704
Sn4 0.00236 0.00393 0.00029
Sn5 -0.00187 0.00250 -0.00611
Sn6 0.00084 0.00085 0.00988

F10 moved by 0.01500 0.00003 0.00002; energy -75652.823798
F1 0.00526 -0.02901 0.00004
F2 -0.00157 -0.00020 0.00026
F3 -0.00064 -0.00188 0.00059
F4 -0.00120 -0.00011 -0.00019
F5 0.00036 0.00031 0.00186
F6 0.00031 0.00035 -0.00094
F7 0.00007 -0.00159 -0.00044
F8 -0.00132 0.00015 -0.00003
F9 -0.00008 -0.00039 0.00011
F10 -0.06070 0.03312 -0.00109
F11 0.00166 -0.00123 -0.00090
F12 0.00179 -0.00565 -0.00238
F13 0.00024 -0.00015 -0.00109
F14 -0.00008 0.00057 0.00050
F15 0.00055 0.00019 -0.00046
F16 0.00136 0.00029 0.00024
F17 0.00014 -0.00293 0.00337
F18 -0.00044 -0.00019 0.00057
K1 -0.00004 0.00003 0.00046
K2 0.00007 -0.00031 -0.00060
Rb1 0.00010 -0.00014 0.00102
Rb2 -0.00008 -0.00008 -0.00048
Ag1 0.00246 0.00426 -0.00133
Ag2 -0.00335 -0.00493 0.00028
Sn1 0.03051 -0.00484 -0.00093
Sn2 0.00186 0.00034 0.00018
Sn3 0.00381 0.00199 -0.00083
Sn4 0.01658 0.00953 0.00017
Sn5 0.00063 0.00214 0.00035
Sn6 0.00175 0.00037 0.00171

F10 moved by -0.01500 -0.00003 -0.00002; energy -75652.823779
F1 -0.00612 0.02759 0.00018
F2 0.00026 0.00049 -0.00027
F3 0.00043 0.00191 -0.00078
F4 -0.00030 0.00002 0.00019
F5 -0.00088 -0.00009 -0.00073
F6 -0.00047 -0.00093 0.00171
F7 0.00082 0.00011 0.00011
F8 0.00079 -0.00024 -0.00007
F9 -0.00039 -0.00006 -0.00047
F10 0.06191 -0.03373 -0.00040
F11 -0.00107 0.00092 -0.00018
F12 -0.00297 0.00460 0.00261
F13 -0.00044 0.00005 0.00035
F14 -0.00083 -0.00081 -0.00147
F15 -0.00020 0.00013 0.00068
F16 -0.00074 -0.00006 -0.00086
F17 -0.00052 0.00258 -0.00325
F18 0.00016 -0.00017 0.00018
K1 -0.00001 0.00015 -0.00005
K2 0.00015 -0.00006 0.00021
Rb1 0.00040 -0.00022 -0.00104
Rb2 0.00006 -0.00008 0.00106
Ag1 -0.00171 -0.00614 0.00186
Ag2 0.00229 0.00611 -0.00069
Sn1 -0.02850 0.00916 0.00075
Sn2 -0.00132 0.00002 0.00006
Sn3 -0.00200 -0.00224 -0.00006
Sn4 -0.01480 -0.00864 0.00054
Sn5 -0.00300 -0.00023 -0.00042
Sn6 -0.00098 -0.00011 0.00029

F10 moved by 0.00540 0.01400 -0.00001; energy -75652.823906
F1 0.00000 0.00511 0.00035
F2 -0.00201 0.00272 0.00013
F3 -0.00660 0.01396 -0.00738
F4 -0.00123 -0.00066 0.00071
F5 0.00067 0.00121 0.00261
F6 -0.00014 -0.00067 0.00139
F7 -0.00027 0.00128 -0.00028
F8 -0.00497 0.00854 0.00924
F9 -0.00002 0.00009 0.00053
F10 0.01038 -0.05275 -0.00204
F11 0.00163 -0.00325 -0.00028
F12 -0.00789 0.00782 0.00407
F13 0.00037 0.00043 -0.00155
F14 -0.00046 -0.00049 -0.00141
F15 0.00079 0.00091 -0.00119
F16 0.00127 -0.00208 -0.00048
F17 -0.00576 0.00553 -0.00658
F18 -0.00049 -0.00067 -0.00036
K1 0.00021 0.00018 -0.00088
K2 0.00033 -0.00011 0.00088
Rb1 0.00029 -0.00005 -0.00077
Rb2 0.00008 0.00001 0.00094
Ag1 0.00084 0.00237 -0.00096
Ag2 0.00341 0.00223 -0.00004
Sn1 0.00253 0.00505 0.00013
Sn2 -0.00142 -0.00049 -0.00221
Sn3 0.00240 -0.00024 -0.00221
Sn4 0.00801 0.00404 0.00154
Sn5 -0.00052 0.00079 0.00224
Sn6 -0.00138 -0.00082 0.00389

F10 moved by -0.00540 -0.01400 0.00001; energy -75652.823909
F1 -0.00091 -0.00640 -0.00016
F2 0.00070 -0.00243 -0.00011
F3 0.00608 -0.01337 0.00685
F4 -0.00028 0.00055 -0.00070
F5 -0.00119 -0.00099 -0.00149
F6 0.00001 0.00010 -0.00066
F7 0.00118 -0.00277 -0.00009
F8 0.00425 -0.00829 -0.00893
F9 -0.00046 -0.00054 -0.00091
F10 -0.00805 0.05157 0.00129
F11 -0.00106 0.00296 -0.00079
F12 0.00699 -0.00908 -0.00396
F13 -0.00059 -0.00054 0.00081
F14 -0.00043 0.00026 0.00046
F15 -0.00044 -0.00059 0.00141
F16 -0.00067 0.00232 -0.00017
F17 0.00563 -0.00606 0.00692
F18 0.00020 0.00029 0.00109
K1 -0.00025 0.00001 0.00128
K2 -0.00010 -0.00025 -0.00125
Rb1 0.00021 -0.00031 0.00077
Rb2 -0.00010 -0.00017 -0.00035
Ag1 0.00031 -0.00407 0.00145
Ag2 -0.00459 -0.00108 -0.00040
Sn1 0.00100 -0.00250 -0.00066
Sn2 0.00191 0.00087 0.00251
Sn3 -0.00058 -0.00003 0.00132
Sn4 -0.00902 -0.00165 -0.00128
Sn5 -0.00184 0.00110 -0.00228
Sn6 0.00210 0.00110 -0.00194

F10 moved by 0.00184 0.00460 0.01416; energy -75652.823999
F1 -0.00008 0.00113 0.00028
F2 -0.00149 0.00148 -0.00011
F3 0.00198 -0.00361 -0.00264
F4 -0.00028 0.00031 0.00067
F5 0.00023 0.00058 0.00238
F6 0.00017 -0.00028 0.00125
F7 0.00057 -0.00050 0.00012
F8 -0.00629 0.01171 0.00710
F9 -0.00016 -0.00015 0.00061
F10 0.00326 -0.01908 -0.02906
F11 0.00114 -0.00167 -0.00058
F12 -0.00791 0.00769 0.00064
F13 0.00009 0.00012 -0.00020
F14 -0.00153 -0.00099 -0.00063
F15 0.00018 0.00034 0.00072
F16 0.00034 -0.00024 -0.00002
F17 0.00363 -0.00508 0.00083
F18 -0.00030 -0.00032 0.00091
K1 0.00026 0.00010 -0.00138
K2 -0.00021 0.00028 -0.00136
Rb1 0.00063 -0.00058 -0.00161
Rb2 -0.00012 0.00001 -0.00061
Ag1 -0.00079 -0.00045 -0.00097
Ag2 0.00160 0.00064 -0.00050
Sn1 -0.00469 0.00939 0.01293
Sn2 -0.00128 0.00000 -0.00166
Sn3 0.00070 -0.00001 -0.00148
Sn4 0.00975 -0.00123 0.01263
Sn5 -0.00073 0.00001 -0.00010
Sn6 0.00132 0.00040 0.00188

F10 moved by -0.00184 -0.00460 -0.01416; energy -75652.824008
F1 -0.00081 -0.00242 -0.00009
F2 0.00017 -0.00119 0.00014
F3 -0.00230 0.00381 0.00245
F4 -0.00127 -0.00045 -0.00065
F5 -0.00074 -0.00036 -0.00124
F6 -0.00030 -0.00028 -0.00053
F7 0.00032 -0.00096 -0.00049
F8 0.00556 -0.01115 -0.00679
F9 -0.00032 -0.00030 -0.00098
F10 -0.00169 0.01810 0.02858
F11 -0.00055 0.00137 -0.00048
F12 0.00695 -0.00898 -0.00039
F13 -0.00032 -0.00023 -0.00053
F14 0.00066 0.00078 -0.00032
F15 0.00019 -0.00001 -0.00053
F16 0.00027 0.00045 -0.00064
F17 -0.00386 0.00456 -0.00070
F18 0.00000 -0.00007 -0.00019
K1 -0.00030 0.00008 0.00178
K2 0.00045 -0.00066 0.00101
Rb1 -0.00015 0.00024 0.00163
Rb2 0.00010 -0.00016 0.00119
Ag1 0.00226 -0.00106 0.00139
Ag2 -0.00276 0.00051 0.00004
Sn1 0.00878 -0.00747 -0.01373
Sn2 0.00175 0.00036 0.00195
Sn3 0.00120 -0.00016 0.00061
Sn4 -0.01105 0.00393 -0.01261
Sn5 -0.00159 0.00191 0.00007
Sn6 -0.00064 -0.00018 0.00007

F11 moved by 0.01500 0.00003 0.00002; energy -75652.823822
F1 -0.00205 0.00067 0.00056
F2 0.00973 -0.01369 -0.00117
F3 -0.00034 -0.00277 0.00063
F4 0.01521 -0.00682 -0.00447
F5 -0.00422 -0.00339 -0.00164
F6 0.00055 -0.00036 0.00068
F7 0.00140 -0.00165 0.00002
F8 -0.00014 -0.00020 0.00002
F9 -0.00066 -0.00007 0.00018
F10 0.00200 0.00054 0.00012
F11 -0.05722 0.03806 -0.00965
F12 0.00042 -0.00212 -0.00136
F13 -0.00361 0.00129 0.00050
F14 0.01505 -0.01229 0.00339
F15 -0.00022 0.00028 0.00015
F16 -0.00109 0.00163 -0.00018
F17 0.00106 0.00011 -0.00032
F18 0.00053 -0.00017 0.00113
K1 0.00028 0.00051 0.00150
K2 -0.00233 -0.00188 0.00084
Rb1 -0.00034 -0.00123 -0.00046
Rb2 0.00039 0.00047 -0.00110
Ag1 0.00203 -0.00502 -0.00120
Ag2 -0.00023 -0.00193 0.00041
Sn1 0.00315 0.00089 -0.00171
Sn2 -0.00041 0.00026 0.00017
Sn3 0.02202 -0.00801 0.01658
Sn4 -0.00149 -0.00022 0.00237
Sn5 -0.00148 0.00150 -0.00149
Sn6 0.00203 0.01561 -0.00447

F11 moved by -0.01500 -0.00003 -0.00002; energy -75652.823818
F1 0.00118 -0.00198 -0.00035
F2 -0.01103 0.01395 0.00124
F3 -0.00001 0.00296 -0.00085
F4 -0.01617 0.00646 0.00424
F5 0.00361 0.00375 0.00280
F6 -0.00069 -0.00021 0.00004
F7 -0.00051 0.00018 -0.00039
F8 -0.00049 0.00029 -0.00001
F9 0.00019 -0.00039 -0.00055
F10 -0.00071 -0.00127 -0.00073
F11 0.05690 -0.03679 0.00850
F12 -0.00150 0.00110 0.00166
F13 0.00340 -0.00155 -0.00124
F14 -0.01647 0.01250 -0.00462
F15 0.00058 0.00004 0.00005
F16 0.00170 -0.00140 -0.00046
F17 -0.00129 -0.00054 0.00046
F18 -0.00083 -0.00020 -0.00040
K1 -0.00030 -0.00033 -0.00110
K2 0.00259 0.00147 -0.00120
Rb1 0.00064 0.00080 0.00037
Rb2 -0.00042 -0.00062 0.00167
Ag1 -0.00066 0.00346 0.00164
Ag2 -0.00088 0.00304 -0.00085
Sn1 0.00096 0.00102 0.00107
Sn2 0.00089 0.00009 0.00010
Sn3 -0.01866 0.00583 -0.01689
Sn4 0.00055 0.00288 -0.00213
Sn5 -0.00084 0.00042 0.00146
Sn6 -0.00169 -0.01496 0.00652

F11 moved by 0.00540 0.01400 -0.00001; energy -75652.823886
F1 0.00015 -0.00036 0.00006
F2 -0.00974 0.01475 -0.00159
F3 -0.00100 0.00177 0.00016
F4 -0.00021 -0.00470 0.00116
F5 -0.00603 0.01884 0.00583
F6 -0.00041 -0.00018 0.00167
F7 0.00008 -0.00015 -0.00003
F8 0.00001 0.00038 0.00055
F9 0.00036 -0.00029 0.00122
F10 0.00014 -0.00276 -0.00064
F11 0.01470 -0.05732 -0.00291
F12 -0.00074 0.00150 -0.00092
F13 -0.00078 0.01740 -0.00403
F14 -0.00534 -0.00166 -0.00247
F15 0.00065 0.00013 -0.00075
F16 0.00130 -0.00099 -0.00021
F17 -0.00001 0.00024 -0.00054
F18 -0.00042 0.00019 0.00007
K1 0.00063 0.00052 -0.00115
K2 -0.00260 -0.00225 0.00118
Rb1 -0.00061 0.00014 -0.00030
Rb2 0.00062 -0.00008 0.00182
Ag1 -0.00134 0.00144 0.00214
Ag2 -0.00256 0.00276 -0.00041
Sn1 0.00056 0.00092 -0.00108
Sn2 0.00013 -0.00019 -0.00163
Sn3 0.00483 0.00845 -0.01148
Sn4 -0.00072 0.00207 0.00200
Sn5 -0.00140 0.00017 0.00147
Sn6 0.00980 -0.00074 0.01087

F11 moved by -0.00540 -0.01400 0.00001; energy -75652.823888
F1 -0.00100 -0.00094 0.00014
F2 0.00834 -0.01435 0.00165
F3 0.00066 -0.00153 -0.00039
F4 -0.00147 0.00464 -0.00114
F5 0.00573 -0.01922 -0.00500
F6 0.00027 -0.00039 -0.00094
F7 0.00081 -0.00131 -0.00033
F8 -0.00065 -0.00029 -0.00053
F9 -0.00083 -0.00016 -0.00158
F10 0.00115 0.00202 0.00004
F11 -0.01430 0.05689 0.00194
F12 -0.00035 -0.00251 0.00123
F13 0.00055 -0.01686 0.00307
F14 0.00452 0.00130 0.00150
F15 -0.00029 0.00019 0.00094
F16 -0.00068 0.00120 -0.00044
F17 -0.00023 -0.00066 0.00068
F18 0.00012 -0.00058 0.00065
K1 -0.00067 -0.00036 0.00154
K2 0.00281 0.00192 -0.00154
Rb1 0.00095 -0.00064 0.00022
Rb2 -0.00063 -0.00006 -0.00124
Ag1 0.00273 -0.00294 -0.00172
Ag2 0.00141 -0.00165 -0.00002
Sn1 0.00354 0.00098 0.00044
Sn2 0.00037 0.00053 0.00189
Sn3 -0.00213 -0.00954 0.01077
Sn4 -0.00022 0.00059 -0.00176
Sn5 -0.00094 0.00176 -0.00149
Sn6 -0.00956 0.00196 -0.00855

F11 moved by 0.00184 0.00460 0.01416; energy -75652.823926
F1 0.00000 -0.00102 0.00031
F2 -0.00280 0.00485 -0.00723
F3 -0.00120 0.00009 -0.00115
F4 -0.00838 0.00328 -0.00212
F5 -0.00589 0.01676 0.00050
F6 -0.00113 -0.00096 0.00327
F7 0.00022 -0.00012 0.00166
F8 -0.00002 0.00024 0.00120
F9 0.00198 0.00074 0.00399
F10 0.00013 -0.00076 -0.00055
F11 -0.00341 -0.01805 -0.03855
F12 0.00012 0.00063 -0.00144
F13 0.00165 -0.00218 -0.00458
F14 0.00466 -0.00708 -0.00405
F15 -0.00120 -0.00092 0.00280
F16 0.00050 -0.00031 0.00116
F17 -0.00090 -0.00064 0.00139
F18 0.00043 0.00064 0.00226
K1 0.00146 -0.00108 -0.00317
K2 0.00115 0.00043 0.00050
Rb1 -0.00206 -0.00138 0.00098
Rb2 -0.00079 0.00154 -0.00226
Ag1 0.00174 -0.00154 0.00201
Ag2 -0.00076 0.00225 0.00260
Sn1 0.00072 0.00051 -0.00090
Sn2 -0.00068 -0.00002 -0.00488
Sn3 0.02106 -0.01795 0.02182
Sn4 0.00048 0.00275 0.00123
Sn5 -0.00073 0.00095 -0.00353
Sn6 -0.00633 0.01838 0.02676

F11 moved by -0.00184 -0.00460 -0.01416; energy -75652.823940
F1 -0.00085 -0.00029 -0.00011
F2 0.00139 -0.00440 0.00728
F3 0.00086 0.00015 0.00090
F4 0.00690 -0.00336 0.00220
F5 0.00544 -0.01692 0.00062
F6 0.00099 0.00038 -0.00253
F7 0.00065 -0.00133 -0.00202
F8 -0.00062 -0.00015 -0.00119
F9 -0.00247 -0.00120 -0.00438
F10 0.00114 0.00002 -0.00007
F11 0.00460 0.01753 0.03772
F12 -0.00122 -0.00165 0.00170
F13 -0.00186 0.00199 0.00387
F14 -0.00553 0.00683 0.00313
F15 0.00158 0.00126 -0.00261
F16 0.00013 0.00052 -0.00181
F17 0.00065 0.00021 -0.00126
F18 -0.00073 -0.00102 -0.00154
K1 -0.00153 0.00128 0.00359
K2 -0.00092 -0.00079 -0.00089
Rb1 0.00247 0.00097 -0.00105
Rb2 0.00078 -0.00171 0.00285
Ag1 -0.00035 0.00001 -0.00153
Ag2 -0.00036 -0.00110 -0.00289
Sn1 0.00338 0.00141 0.00030
Sn2 0.00119 0.00038 0.00515
Sn3 -0.01930 0.01765 -0.02324
Sn4 -0.00144 -0.00010 -0.00088
Sn5 -0.00160 0.00096 0.00352
Sn6 0.00663 -0.01751 -0.02478

F12 moved by 0.01500 0.00003 0.00002; energy -75652.823798
F1 0.00588 -0.00325 0.00697
F2 0.00310 0.00366 0.00233
F3 0.00108 0.00000 -0.00083
F4 -0.00016 -0.00015 0.00043
F5 0.00100 0.00086 0.00207
F6 -0.00057 -0.00063 0.00126
F7 -0.00031 0.00025 0.00078
F8 -0.00034 -0.00079 -0.00058
F9 0.00056 -0.00001 0.00160
F10 0.00305 -0.00922 -0.00558
F11 0.00124 -0.00070 0.00022
F12 -0.05924 -0.04150 -0.07032
F13 -0.00042 0.00002 -0.00060
F14 -0.00021 -0.00003 0.00043
F15 0.00013 0.00009 0.00052
F16 0.00113 -0.00019 0.00030
F17 -0.00457 -0.00359 -0.00272
F18 0.00003 0.00005 0.00100
K1 -0.00014 0.00017 -0.00058
K2 -0.00024 0.00009 -0.00057
Rb1 0.00179 0.00026 -0.00345
Rb2 0.00015 -0.00012 -0.00068
Ag1 -0.00307 0.00027 0.00078
Ag2 -0.00155 -0.00337 0.00113
Sn1 -0.00228 0.00671 0.00130
Sn2 0.00105 0.00072 -0.00190
Sn3 -0.00594 0.00124 -0.00230
Sn4 0.05848 0.05398 0.06910
Sn5 -0.00146 0.00068 -0.00032
Sn6 0.00186 -0.00549 0.00029

F12 moved by -0.01500 -0.00003 -0.00002; energy -75652.823815
F1 -0.00663 0.00183 -0.00652
F2 -0.00452 -0.00345 -0.00242
F3 -0.00143 0.00019 0.00060
F4 -0.00137 0.00003 -0.00043
F5 -0.00152 -0.00065 -0.00096
F6 0.00044 0.00007 -0.00052
F7 0.00120 -0.00173 -0.00114
F8 -0.00029 0.00087 0.00061
F9 -0.00105 -0.00045 -0.00197
F10 -0.00173 0.00852 0.00497
F11 -0.00068 0.00044 -0.00131
F12 0.05812 0.03909 0.06828
F13 0.00021 -0.00011 -0.00014
F14 -0.00068 -0.00021 -0.00138
F15 0.00024 0.00024 -0.00032
F16 -0.00053 0.00041 -0.00093
F17 0.00434 0.00312 0.00283
F18 -0.00032 -0.00044 -0.00027
K1 0.00010 0.00002 0.00099
K2 0.00048 -0.00046 0.00021
Rb1 -0.00133 -0.00062 0.00349
Rb2 -0.00017 -0.00003 0.00127
Ag1 0.00450 -0.00183 -0.00037
Ag2 0.00043 0.00453 -0.00156
Sn1 0.00640 -0.00478 -0.00195
Sn2 -0.00056 -0.00038 0.00217
Sn3 0.00786 -0.00147 0.00152
Sn4 -0.05943 -0.04979 -0.06668
Sn5 -0.00088 0.00125 0.00026
Sn6 -0.00119 0.00579 0.00170

F12 moved by 0.00540 0.01400 -0.00001; energy -75652.823456
F1 -0.00475 -0.00003 -0.00445
F2 0.00399 0.00234 0.00202
F3 0.00051 0.00112 -0.00157
F4 -0.00069 -0.00024 0.00003
F5 -0.00038 0.00001 0.00104
F6 -0.00058 -0.00066 0.00141
F7 -0.00021 0.00005 0.00111
F8 -0.00111 0.00025 -0.00049
F9 0.00077 0.00011 0.00194
F10 -0.00336 0.00681 0.00337
F11 -0.00084 0.00218 0.00021
F12 -0.06025 -0.08987 -0.10070
F13 0.00058 0.00147 0.00026
F14 0.00138 0.00090 0.00253
F15 -0.00018 -0.00006 0.00100
F16 0.00114 0.00028 0.00062
F17 -0.00417 -0.00467 -0.00172
F18 0.00016 0.00016 0.00145
K1 -0.00007 0.00015 -0.00064
K2 0.00025 -0.00058 -0.00096
Rb1 0.00123 0.00167 -0.00536
Rb2 0.00004 -0.00009 -0.00134
Ag1 -0.00195 0.00078 0.00055
Ag2 -0.00128 -0.00476 0.00180
Sn1 0.00367 -0.00377 0.00189
Sn2 0.00090 0.00065 -0.00206
Sn3 -0.00184 0.00260 0.00006
Sn4 0.07011 0.09238 0.10245
Sn5 -0.00111 0.00099 -0.00124
Sn6 -0.00197 -0.01016 -0.00315

F12 moved by -0.00540 -0.01400 0.00001; energy -75652.823493
F1 0.00381 -0.00124 0.00458
F2 -0.00544 -0.00205 -0.00211
F3 -0.00087 -0.00090 0.00134
F4 -0.00082 0.00012 -0.00002
F5 -0.00014 0.00023 0.00013
F6 0.00045 0.00009 -0.00066
F7 0.00110 -0.00153 -0.00147
F8 0.00047 -0.00015 0.00052
F9 -0.00125 -0.00056 -0.00230
F10 0.00453 -0.00740 -0.00385
F11 0.00148 -0.00258 -0.00131
F12 0.05657 0.08610 0.09487
F13 -0.00078 -0.00159 -0.00103
F14 -0.00232 -0.00116 -0.00357
F15 0.00055 0.00038 -0.00080
F16 -0.00052 -0.00005 -0.00125
F17 0.00386 0.00419 0.00182
F18 -0.00045 -0.00054 -0.00072
K1 0.00003 0.00003 0.00105
K2 -0.00002 0.00021 0.00060
Rb1 -0.00075 -0.00206 0.00533
Rb2 -0.00006 -0.00006 0.00193
Ag1 0.00332 -0.00232 -0.00014
Ag2 0.00016 0.00592 -0.00222
Sn1 0.00044 0.00563 -0.00256
Sn2 -0.00041 -0.00032 0.00229
Sn3 0.00373 -0.00283 -0.00095
Sn4 -0.06812 -0.08708 -0.09601
Sn5 -0.00123 0.00094 0.00120
Sn6 0.00272 0.01056 0.00534

F12 moved by 0.00184 0.00460 0.01416; energy -75652.822691
F1 0.00617 -0.00360 0.00188
F2 0.00614 0.00456 0.00131
F3 0.00082 0.00133 -0.00305
F4 0.00158 0.00007 -0.00067
F5 -0.00231 -0.00015 0.00026
F6 -0.00059 -0.00061 0.00415
F7 -0.00022 -0.00032 0.00209
F8 -0.00093 -0.00043 -0.00015
F9 0.00074 -0.00009 0.00458
F10 -0.00305 0.00699 0.00006
F11 -0.00150 0.00007 -0.00148
F12 -0.08893 -0.10800 -0.17571
F13 0.00193 0.00379 -0.00071
F14 -0.00050 -0.00148 0.00031
F15 -0.00048 -0.00039 0.00219
F16 0.00095 0.00048 0.00144
F17 -0.00045 0.00108 0.00685
F18 0.00029 0.00054 0.00257
K1 -0.00006 0.00018 -0.00181
K2 0.00030 -0.00049 -0.00136
Rb1 -0.00018 -0.00048 0.00342
Rb2 -0.00017 -0.00017 -0.00302
Ag1 -0.00132 0.00077 0.00109
Ag2 -0.00130 -0.00609 0.00169
Sn1 0.00109 0.00057 0.00363
Sn2 0.00088 0.00149 -0.00616
Sn3 -0.00311 0.00205 0.00324
Sn4 0.08710 0.10820 0.15351
Sn5 -0.00059 0.00061 -0.00353
Sn6 -0.00228 -0.01046 0.00345

F12 moved by -0.00184 -0.00460 -0.01416; energy -75652.822762
F1 -0.00689 0.00215 -0.00164
F2 -0.00772 -0.00437 -0.00141
F3 -0.00117 -0.00112 0.00283
F4 -0.00313 -0.00018 0.00071
F5 0.00182 0.00039 0.00093
F6 0.00046 0.00005 -0.00344
F7 0.00111 -0.00116 -0.00247
F8 0.00030 0.00052 0.00016
F9 -0.00122 -0.00036 -0.00499
F10 0.00425 -0.00756 -0.00068
F11 0.00210 -0.00041 0.00043
F12 0.08041 0.09810 0.16531
F13 -0.00216 -0.00399 -0.00006
F14 -0.00039 0.00125 -0.00125
F15 0.00086 0.00072 -0.00201
F16 -0.00033 -0.00026 -0.00209
F17 0.00020 -0.00145 -0.00640
F18 -0.00060 -0.00093 -0.00184
K1 0.00002 0.00000 0.00223
K2 -0.00007 0.00013 0.00099
Rb1 0.00076 0.00025 -0.00402
Rb2 0.00015 0.00002 0.00361
Ag1 0.00267 -0.00230 -0.00067
Ag2 0.00015 0.00721 -0.00212
Sn1 0.00304 0.00132 -0.00426
Sn2 -0.00038 -0.00115 0.00648
Sn3 0.00507 -0.00229 -0.00421
Sn4 -0.08061 -0.09682 -0.14211
Sn5 -0.00173 0.00132 0.00352
Sn6 0.00307 0.01093 -0.00151

F13 moved by 0.01500 0.00003 0.00002; energy -75652.823284
F1 -0.00097 0.00052 0.00027
F2 0.01646 -0.01077 -0.00718
F3 0.00182 -0.00051 0.00267
F4 -0.00106 -0.00270 0.00150
F5 0.00441 0.00351 0.00280
F6 0.00001 -0.00016 -0.00078
F7 0.00087 -0.00106 -0.00118
F8 -0.00062 -0.00025 -0.00073
F9 -0.00084 -0.00004 -0.00156
F10 0.00099 0.00002 -0.00025
F11 -0.00322 0.00058 0.00152
F12 -0.00086 0.00034 0.00208
F13 -0.12798 -0.02468 0.08220
F14 0.01060 0.00544 -0.00022
F15 0.00093 -0.00011 -0.00351
F16 -0.00013 0.00091 -0.00243
F17 0.00084 0.00018 -0.00048
F18 0.00048 -0.00031 -0.00185
K1 -0.00047 0.00039 0.00108
K2 0.01491 -0.00390 -0.00342
Rb1 0.00183 -0.00356 -0.00013
Rb2 0.00410 0.00139 0.00512
Ag1 0.00095 -0.00128 0.00033
Ag2 0.00080 -0.00154 0.00321
Sn1 0.00285 0.00243 -0.00326
Sn2 0.00019 0.00018 0.00341
Sn3 -0.00443 0.00396 -0.00460
Sn4 -0.00159 -0.00052 -0.00122
Sn5 -0.00242 0.00117 0.00430
Sn6 0.08155 0.03038 -0.07765

F13 moved by -0.01500 -0.00003 -0.00002; energy -75652.823273
F1 0.00009 -0.00181 -0.00006
F2 -0.01838 0.01151 0.00746
F3 -0.00214 0.00071 -0.00286
F4 -0.00048 0.00255 -0.00147
F5 -0.00487 -0.00320 -0.00163
F6 -0.00014 -0.00042 0.00154
F7 0.00002 -0.00042 0.00081
F8 -0.00002 0.00034 0.00074
F9 0.00035 -0.00041 0.00120
F10 0.00031 -0.00074 -0.00035
F11 0.00380 -0.00076 -0.00265
F12 -0.00022 -0.00137 -0.00180
F13 0.13052 0.02709 -0.08802
F14 -0.01170 -0.00588 -0.00065
F15 -0.00058 0.00043 0.00368
F16 0.00073 -0.00068 0.00178
F17 -0.00106 -0.00061 0.00060
F18 -0.00076 -0.00006 0.00254
K1 0.00043 -0.00021 -0.00066
K2 -0.01324 0.00311 0.00278
Rb1 -0.00132 0.00316 0.00013
Rb2 -0.00415 -0.00159 -0.00470
Ag1 0.00044 -0.00027 0.00009
Ag2 -0.00191 0.00265 -0.00364
Sn1 0.00127 -0.00052 0.00258
Sn2 0.00031 0.00019 -0.00315
Sn3 0.00636 -0.00426 0.00366
Sn4 0.00064 0.00318 0.00149
Sn5 0.00009 0.00076 -0.00429
Sn6 -0.08436 -0.03243 0.08489

F13 moved by 0.00540 0.01400 -0.00001; energy -75652.823580
F1 -0.00055 -0.00021 0.00034
F2 -0.00586 -0.00127 0.00338
F3 0.00150 -0.00057 0.00116
F4 -0.00241 0.00023 0.00105
F5 0.00358 0.00325 0.00248
F6 0.00002 0.00015 -0.00226
F7 0.00044 -0.00057 -0.00095
F8 -0.00064 -0.00014 -0.00065
F9 -0.00028 0.00015 -0.00199
F10 0.00068 0.00030 -0.00027
F11 0.00034 0.01642 -0.00728
F12 -0.00059 0.00132 0.00422
F13 -0.06944 -0.06843 0.06329
F14 0.00888 0.00521 -0.00064
F15 0.00010 -0.00009 -0.00063
F16 0.00030 0.00028 -0.00203
F17 0.00042 0.00008 0.00000
F18 0.00008 -0.00063 -0.00069
K1 0.00001 -0.00045 0.00084
K2 -0.00088 0.00132 -0.00047
Rb1 0.00038 0.00762 -0.00157
Rb2 0.00264 0.00232 0.00414
Ag1 0.00075 -0.00104 0.00021
Ag2 0.00055 -0.00102 0.00212
Sn1 0.00248 0.00209 -0.00128
Sn2 -0.00007 -0.00035 0.00394
Sn3 0.00304 -0.00590 -0.00434
Sn4 -0.00187 -0.00099 -0.00213
Sn5 -0.00147 0.00159 0.00191
Sn6 0.05789 0.03934 -0.06186

F13 moved by -0.00540 -0.01400 0.00001; energy -75652.823579
F1 -0.00032 -0.00108 -0.00013
F2 0.00465 0.00146 -0.00342
F3 -0.00183 0.00077 -0.00139
F4 0.00086 -0.00034 -0.00103
F5 -0.00399 -0.00300 -0.00131
F6 -0.00016 -0.00072 0.00297
F7 0.00044 -0.00090 0.00058
F8 -0.00001 0.00022 0.00066
F9 -0.00020 -0.00060 0.00158
F10 0.00061 -0.00101 -0.00033
F11 0.00027 -0.01730 0.00648
F12 -0.00048 -0.00230 -0.00387
F13 0.07181 0.06809 -0.06693
F14 -0.01001 -0.00546 -0.00023
F15 0.00026 0.00041 0.00084
F16 0.00031 -0.00006 0.00137
F17 -0.00064 -0.00050 0.00013
F18 -0.00037 0.00024 0.00142
K1 -0.00006 0.00063 -0.00042
K2 0.00101 -0.00166 0.00012
Rb1 0.00011 -0.00710 0.00144
Rb2 -0.00269 -0.00245 -0.00365
Ag1 0.00064 -0.00051 0.00021
Ag2 -0.00166 0.00212 -0.00252
Sn1 0.00164 -0.00018 0.00064
Sn2 0.00057 0.00071 -0.00362
Sn3 -0.00127 0.00577 0.00343
Sn4 0.00091 0.00363 0.00235
Sn5 -0.00086 0.00034 -0.00195
Sn6 -0.05953 -0.03920 0.06665

F13 moved by 0.00184 0.00460 0.01416; energy -75652.823728
F1 0.00023 -0.00183 0.00078
F2 -0.00405 0.00170 -0.00265
F3 -0.00167 0.00030 -0.00003
F4 -0.00034 0.00125 -0.00188
F5 -0.00104 -0.00038 -0.00158
F6 -0.00107 -0.00260 0.00346
F7 0.00063 0.00006 0.00180
F8 0.00043 0.00045 0.00179
F9 0.00109 0.00131 0.00214
F10 -0.00003 -0.00108 0.00026
F11 0.00113 0.00153 -0.00587
F12 -0.00078 0.00084 0.00096
F13 0.05800 0.01303 -0.08472
F14 0.00272 0.00113 -0.01106
F15 -0.00274 0.00036 0.00437
F16 0.00001 -0.00114 0.00279
F17 -0.00168 -0.00114 0.00395
F18 0.00113 0.00008 0.00237
K1 0.00010 -0.00027 -0.00043
K2 0.00113 0.00001 0.00212
Rb1 0.00018 0.00417 0.00187
Rb2 0.00136 0.00126 0.00392
Ag1 0.00038 0.00003 -0.00008
Ag2 -0.00240 0.00173 -0.00307
Sn1 0.00099 0.00099 -0.00263
Sn2 0.00038 0.00051 -0.00632
Sn3 0.00167 -0.00252 0.00306
Sn4 0.00087 0.00252 -0.00220
Sn5 0.00036 0.00082 -0.00609
Sn6 -0.05695 -0.02312 0.09305

F13 moved by -0.00184 -0.00460 -0.01416; energy -75652.823739
F1 -0.00109 0.00052 -0.00058
F2 0.00279 -0.00145 0.00260
F3 0.00133 -0.00008 -0.00022
F4 -0.00118 -0.00137 0.00191
F5 0.00052 0.00061 0.00274
F6 0.00093 0.00205 -0.00272
F7 0.00025 -0.00155 -0.00217
F8 -0.00108 -0.00037 -0.00179
F9 -0.00158 -0.00178 -0.00251
F10 0.00130 0.00036 -0.00087
F11 -0.00053 -0.00172 0.00475
F12 -0.00031 -0.00183 -0.00064
F13 -0.05519 -0.01155 0.08320
F14 -0.00361 -0.00135 0.01006
F15 0.00315 -0.00005 -0.00421
F16 0.00061 0.00138 -0.00346
F17 0.00145 0.00073 -0.00387
F18 -0.00144 -0.00045 -0.00163
K1 -0.00015 0.00045 0.00082
K2 -0.00101 -0.00036 -0.00249
Rb1 0.00031 -0.00455 -0.00193
Rb2 -0.00168 -0.00158 -0.00394
Ag1 0.00101 -0.00158 0.00051
Ag2 0.00127 -0.00065 0.00268
Sn1 0.00312 0.00093 0.00199
Sn2 0.00011 -0.00015 0.00662
Sn3 0.00022 0.00233 -0.00391
Sn4 -0.00183 0.00014 0.00249
Sn5 -0.00271 0.00110 0.00610
Sn6 0.05501 0.02184 -0.08950

F14 moved by 0.01500 0.00003 0.00002; energy -75652.823358
F1 0.00015 -0.00121 -0.00002
F2 -0.00481 0.00037 -0.00176
F3 0.00157 -0.00074 -0.00458
F4 0.00365 0.00358 -0.00201
F5 -0.00065 -0.00215 -0.00086
F6 -0.00057 -0.00009 0.00164
F7 0.00024 -0.00010 0.00187
F8 0.00036 0.00040 0.00076
F9 -0.00011 -0.00013 0.00097
F10 0.00102 -0.00052 -0.00146
F11 0.01628 -0.01172 0.00663
F12 -0.00031 0.00139 -0.00057
F13 0.01115 0.00589 -0.00032
F14 -0.11832 -0.03478 -0.08063
F15 0.00072 0.00009 0.00202
F16 0.00094 -0.00052 0.00071
F17 -0.00079 -0.00035 0.00047
F18 0.00036 -0.00041 0.00362
K1 -0.00043 0.00029 -0.00063
K2 0.01434 -0.00394 0.00262
Rb1 0.00146 -0.00325 0.00025
Rb2 0.00399 0.00143 -0.00425
Ag1 0.00061 -0.00040 0.00009
Ag2 -0.00187 0.00252 -0.00312
Sn1 -0.00098 0.00004 0.00292
Sn2 0.00111 -0.00092 -0.00295
Sn3 -0.00365 0.00313 0.00421
Sn4 0.00087 0.00133 0.00076
Sn5 -0.00234 0.00097 -0.00401
Sn6 0.07596 0.03982 0.07764

F14 moved by -0.01500 -0.00003 -0.00002; energy -75652.823379
F1 -0.00102 -0.00009 0.00023
F2 0.00348 -0.00023 0.00171
F3 -0.00194 0.00096 0.00441
F4 -0.00523 -0.00379 0.00204
F5 0.00015 0.00240 0.00203
F6 0.00043 -0.00048 -0.00090
F7 0.00066 -0.00138 -0.00225
F8 -0.00101 -0.00032 -0.00076
F9 -0.00038 -0.00032 -0.00134
F10 0.00026 -0.00019 0.00086
F11 -0.01523 0.01102 -0.00743
F12 -0.00077 -0.00242 0.00085
F13 -0.01115 -0.00578 -0.00032
F14 0.11590 0.03166 0.07553
F15 -0.00036 0.00023 -0.00186
F16 -0.00034 0.00075 -0.00137
F17 0.00057 -0.00007 -0.00034
F18 -0.00064 0.00003 -0.00291
K1 0.00039 -0.00011 0.00105
K2 -0.01555 0.00405 -0.00327
Rb1 -0.00099 0.00298 -0.00024
Rb2 -0.00398 -0.00154 0.00469
Ag1 0.00078 -0.00116 0.00033
Ag2 0.00076 -0.00142 0.00271
Sn1 0.00512 0.00189 -0.00362
Sn2 -0.00063 0.00128 0.00323
Sn3 0.00548 -0.00323 -0.00513
Sn4 -0.00182 0.00133 -0.00049
Sn5 0.00001 0.00095 0.00402
Sn6 -0.07289 -0.03701 -0.07142

F14 moved by 0.00540 0.01400 -0.00001; energy -75652.823404
F1 -0.00022 -0.00085 0.00005
F2 -0.00110 0.02345 0.00851
F3 0.00022 -0.00025 -0.00149
F4 0.00321 0.00362 -0.00190
F5 -0.00221 0.00046 -0.00057
F6 -0.00005 0.00002 0.00241
F7 0.00077 -0.00078 0.00195
F8 0.00058 0.00040 0.00102
F9 -0.00006 0.00018 0.00257
F10 0.00141 -0.00104 -0.00147
F11 -0.00565 -0.00121 -0.00437
F12 -0.00037 0.00115 -0.00178
F13 0.00929 0.00536 -0.00085
F14 -0.07499 -0.09171 -0.07720
F15 0.00027 -0.00027 0.00134
F16 0.00046 -0.00002 0.00074
F17 -0.00069 -0.00037 0.00041
F18 -0.00016 -0.00037 0.00135
K1 0.00000 -0.00044 -0.00060
K2 -0.00157 0.00169 -0.00011
Rb1 0.00030 0.00922 0.00215
Rb2 0.00285 0.00245 -0.00396
Ag1 0.00043 -0.00020 0.00016
Ag2 -0.00183 0.00243 -0.00350
Sn1 -0.00012 0.00058 0.00126
Sn2 0.00045 -0.00117 -0.00457
Sn3 0.00443 -0.00752 0.00287
Sn4 0.00112 0.00138 0.00258
Sn5 -0.00173 0.00157 -0.00244
Sn6 0.06496 0.05222 0.07546

F14 moved by -0.00540 -0.01400 0.00001; energy -75652.823423
F1 -0.00064 -0.00047 0.00016
F2 -0.00028 -0.02225 -0.00819
F3 -0.00056 0.00044 0.00125
F4 -0.00483 -0.00376 0.00193
F5 0.00172 -0.00024 0.00173
F6 -0.00009 -0.00060 -0.00171
F7 0.00011 -0.00068 -0.00233
F8 -0.00123 -0.00031 -0.00102
F9 -0.00041 -0.00063 -0.00296
F10 -0.00014 0.00033 0.00088
F11 0.00612 0.00102 0.00324
F12 -0.00071 -0.00220 0.00210
F13 -0.00928 -0.00543 0.00019
F14 0.07068 0.09050 0.07210
F15 0.00010 0.00060 -0.00114
F16 0.00015 0.00023 -0.00140
F17 0.00045 -0.00005 -0.00027
F18 -0.00012 -0.00002 -0.00060
K1 -0.00004 0.00063 0.00102
K2 0.00190 -0.00211 -0.00024
Rb1 0.00018 -0.01059 -0.00231
Rb2 -0.00283 -0.00261 0.00443
Ag1 0.00095 -0.00135 0.00025
Ag2 0.00072 -0.00134 0.00308
Sn1 0.00423 0.00133 -0.00191
Sn2 0.00004 0.00153 0.00488
Sn3 -0.00242 0.00726 -0.00381
Sn4 -0.00208 0.00127 -0.00235
Sn5 -0.00060 0.00035 0.00239
Sn6 -0.06107 -0.05082 -0.06935

F14 moved by 0.00184 0.00460 0.01416; energy -75652.823051
F1 -0.00001 -0.00048 0.00063
F2 -0.00111 0.01025 -0.00099
F3 -0.00048 0.00075 -0.00116
F4 0.00258 0.00288 -0.00335
F5 -0.00197 -0.00086 -0.00205
F6 -0.00121 -0.00177 0.00390
F7 0.00124 0.00029 0.00443
F8 0.00186 0.00109 0.00291
F9 0.00095 0.00210 0.00458
F10 0.00184 -0.00189 -0.00056
F11 0.00215 -0.00402 -0.00476
F12 0.00037 0.00282 -0.00073
F13 0.00318 0.00143 -0.01110
F14 -0.10254 -0.08000 -0.13084
F15 -0.00132 -0.00025 0.00300
F16 0.00017 -0.00113 0.00247
F17 -0.00127 -0.00081 0.00346
F18 0.00243 -0.00041 0.00501
K1 -0.00004 0.00004 -0.00103
K2 -0.00117 0.00087 0.00215
Rb1 0.00027 0.00132 0.00302
Rb2 0.00010 0.00029 0.00149
Ag1 0.00055 0.00060 -0.00011
Ag2 -0.00205 0.00403 -0.00589
Sn1 -0.00062 -0.00079 0.00010
Sn2 0.00059 -0.00208 -0.00950
Sn3 0.00166 -0.00249 0.00558
Sn4 0.00100 0.00296 -0.00186
Sn5 -0.00296 0.00095 -0.00775
Sn6 0.09581 0.06433 0.13898

F14 moved by -0.00184 -0.00460 -0.01416; energy -75652.823114
F1 -0.00085 -0.00083 -0.00042
F2 -0.00023 -0.00981 0.00093
F3 0.00014 -0.00053 0.00091
F4 -0.00410 -0.00298 0.00339
F5 0.00146 0.00108 0.00321
F6 0.00107 0.00120 -0.00315
F7 -0.00036 -0.00177 -0.00484
F8 -0.00250 -0.00100 -0.00289
F9 -0.00142 -0.00257 -0.00496
F10 -0.00054 0.00117 -0.00007
F11 -0.00169 0.00375 0.00358
F12 -0.00145 -0.00381 0.00100
F13 -0.00344 -0.00158 0.01023
F14 0.09348 0.07470 0.12266
F15 0.00169 0.00058 -0.00279
F16 0.00045 0.00135 -0.00311
F17 0.00104 0.00039 -0.00335
F18 -0.00274 0.00005 -0.00428
K1 0.00000 0.00015 0.00141
K2 0.00145 -0.00126 -0.00252
Rb1 0.00021 -0.00183 -0.00303
Rb2 0.00002 -0.00036 -0.00122
Ag1 0.00083 -0.00214 0.00054
Ag2 0.00095 -0.00288 0.00543
Sn1 0.00468 0.00269 -0.00071
Sn2 -0.00009 0.00246 0.00979
Sn3 0.00023 0.00228 -0.00643
Sn4 -0.00194 -0.00031 0.00217
Sn5 0.00065 0.00096 0.00773
Sn6 -0.08696 -0.05914 -0.12916

F15 moved by 0.01500 0.00003 0.00002; energy -75652.823399
F1 -0.00104 -0.00043 0.00113
F2 -0.00024 -0.00007 -0.00085
F3 0.00024 0.00037 -0.00057
F4 -0.00117 0.00013 -0.00107
F5 -0.00064 0.00039 -0.00051
F6 -0.00048 -0.00225 0.00155
F7 0.02127 -0.01015 -0.00946
F8 -0.00056 0.00046 0.00134
F9 0.00466 0.00218 0.00198
F10 0.00101 0.00015 -0.00052
F11 -0.00010 0.00049 -0.00216
F12 -0.00059 -0.00088 -0.00043
F13 0.00065 -0.00043 -0.00344
F14 0.00009 -0.00023 -0.00209
F15 -0.11362 -0.04020 0.08061
F16 -0.00363 -0.00474 0.00358
F17 0.00180 -0.00060 0.00160
F18 0.00996 0.00823 0.00035
K1 0.00111 -0.00206 0.00008
K2 0.00371 0.00123 0.00291
Rb1 -0.00031 0.00012 0.00066
Rb2 0.00914 -0.00335 -0.00155
Ag1 0.00116 -0.00178 0.00264
Ag2 -0.00059 0.00083 0.00015
Sn1 0.00180 -0.00049 -0.00170
Sn2 -0.00511 0.00585 -0.00254
Sn3 0.00128 -0.00040 0.00299
Sn4 -0.00083 0.00234 -0.00111
Sn5 0.07205 0.04495 -0.07800
Sn6 -0.00099 0.00034 0.00448

F15 moved by -0.01500 -0.00003 -0.00002; energy -75652.823403
F1 0.00019 -0.00089 -0.00093
F2 -0.00109 0.00038 0.00088
F3 -0.00059 -0.00017 0.00034
F4 -0.00036 -0.00024 0.00107
F5 0.00014 -0.00017 0.00167
F6 0.00035 0.00171 -0.00082
F7 -0.01964 0.00830 0.00877
F8 -0.00008 -0.00036 -0.00131
F9 -0.00519 -0.00271 -0.00237
F10 0.00027 -0.00088 -0.00008
F11 0.00070 -0.00082 0.00111
F12 -0.00049 -0.00014 0.00073
F13 -0.00086 0.00033 0.00274
F14 -0.00099 0.00001 0.00117
F15 0.11218 0.03762 -0.07628
F16 0.00431 0.00481 -0.00414
F17 -0.00207 0.00019 -0.00150
F18 -0.01012 -0.00836 0.00032
K1 -0.00116 0.00235 0.00031
K2 -0.00346 -0.00155 -0.00317
Rb1 0.00080 -0.00046 -0.00068
Rb2 -0.01016 0.00356 0.00225
Ag1 0.00022 0.00025 -0.00223
Ag2 -0.00054 0.00028 -0.00058
Sn1 0.00229 0.00240 0.00105
Sn2 0.00560 -0.00536 0.00287
Sn3 0.00059 0.00019 -0.00388
Sn4 -0.00011 0.00032 0.00139
Sn5 -0.07242 -0.04046 0.07387
Sn6 0.00170 -0.00011 -0.00254

F15 moved by 0.00540 0.01400 -0.00001; energy -75652.823309
F1 -0.00074 -0.00090 0.00098
F2 -0.00065 0.00056 -0.00082
F3 0.00014 0.00035 -0.00031
F4 -0.00086 0.00117 -0.00427
F5 -0.00012 0.00082 -0.00117
F6 -0.00232 0.00017 0.00182
F7 -0.00118 -0.00446 0.00162
F8 -0.00029 0.00148 0.00420
F9 0.00475 0.00266 0.00209
F10 0.00080 0.00056 -0.00045
F11 0.00027 0.00000 -0.00219
F12 -0.00063 -0.00084 -0.00054
F13 -0.00008 -0.00034 -0.00121
F14 -0.00031 -0.00056 -0.00134
F15 -0.07839 -0.10442 0.08791
F16 -0.00460 0.01945 -0.00939
F17 0.00198 -0.00054 0.00048
F18 0.01167 0.00944 -0.00005
K1 0.00146 0.01434 -0.00169
K2 0.00273 0.00312 0.00301
Rb1 0.00035 -0.00074 0.00075
Rb2 -0.00226 0.00209 -0.00008
Ag1 0.00148 -0.00212 0.00279
Ag2 -0.00064 0.00067 -0.00005
Sn1 0.00073 -0.00063 -0.00330
Sn2 0.00166 -0.00507 -0.00408
Sn3 0.00036 -0.00122 0.00471
Sn4 -0.00082 0.00199 0.00043
Sn5 0.06558 0.06238 -0.08268
Sn6 -0.00003 0.00060 0.00287

F15 moved by -0.00540 -0.01400 0.00001; energy -75652.823311
F1 -0.00012 -0.00040 -0.00078
F2 -0.00067 -0.00027 0.00086
F3 -0.00049 -0.00015 0.00008
F4 -0.00065 -0.00128 0.00432
F5 -0.00039 -0.00060 0.00237
F6 0.00222 -0.00074 -0.00110
F7 0.00192 0.00306 -0.00189
F8 -0.00036 -0.00141 -0.00424
F9 -0.00533 -0.00313 -0.00249
F10 0.00048 -0.00130 -0.00015
F11 0.00032 -0.00032 0.00113
F12 -0.00045 -0.00018 0.00083
F13 -0.00013 0.00024 0.00046
F14 -0.00058 0.00034 0.00038
F15 0.07533 0.10415 -0.08306
F16 0.00503 -0.01867 0.00844
F17 -0.00224 0.00012 -0.00034
F18 -0.01162 -0.00966 0.00072
K1 -0.00158 -0.01567 0.00228
K2 -0.00243 -0.00347 -0.00323
Rb1 0.00015 0.00039 -0.00076
Rb2 0.00232 -0.00229 0.00065
Ag1 -0.00010 0.00058 -0.00239
Ag2 -0.00048 0.00045 -0.00039
Sn1 0.00339 0.00255 0.00270
Sn2 -0.00109 0.00533 0.00438
Sn3 0.00151 0.00102 -0.00565
Sn4 -0.00012 0.00068 -0.00017
Sn5 -0.06456 -0.05899 0.07797
Sn6 0.00073 -0.00036 -0.00089

F15 moved by 0.00184 0.00460 0.01416; energy -75652.823771
F1 -0.00010 -0.00129 0.00071
F2 -0.00082 0.00015 0.00173
F3 -0.00116 -0.00037 0.00300
F4 -0.00152 -0.00388 0.00495
F5 0.00075 0.00166 0.00253
F6 0.00054 0.00048 -0.00139
F7 -0.00311 -0.00063 -0.00261
F8 -0.00045 0.00128 0.00133
F9 -0.00065 -0.00042 -0.00220
F10 0.00016 -0.00116 0.00070
F11 0.00033 -0.00098 0.00190
F12 -0.00017 0.00014 0.00172
F13 -0.00352 0.00043 0.00392
F14 0.00144 0.00029 0.00171
F15 0.04725 0.02261 -0.08102
F16 0.00081 0.00012 -0.00526
F17 -0.00287 -0.00026 0.00012
F18 0.00439 0.00346 -0.00970
K1 0.00052 0.00709 0.00188
K2 0.00042 0.00036 0.00200
Rb1 0.00017 -0.00027 -0.00054
Rb2 0.00157 -0.00018 0.00262
Ag1 -0.00062 -0.00014 -0.00300
Ag2 -0.00081 0.00078 -0.00070
Sn1 0.00239 0.00113 -0.00323
Sn2 0.00052 -0.00112 0.00302
Sn3 0.00162 0.00123 -0.00764
Sn4 -0.00032 0.00198 -0.00208
Sn5 -0.04872 -0.03236 0.09044
Sn6 0.00200 -0.00015 -0.00487

F15 moved by -0.00184 -0.00460 -0.01416; energy -75652.823769
F1 -0.00076 -0.00001 -0.00051
F2 -0.00051 0.00015 -0.00169
F3 0.00081 0.00057 -0.00319
F4 0.00000 0.00371 -0.00490
F5 -0.00125 -0.00141 -0.00137
F6 -0.00069 -0.00106 0.00213
F7 0.00392 -0.00079 0.00234
F8 -0.00018 -0.00123 -0.00135
F9 0.00018 -0.00003 0.00184
F10 0.00113 0.00043 -0.00130
F11 0.00026 0.00065 -0.00296
F12 -0.00090 -0.00115 -0.00142
F13 0.00325 -0.00052 -0.00460
F14 -0.00230 -0.00052 -0.00267
F15 -0.04934 -0.02423 0.08168
F16 -0.00018 -0.00007 0.00470
F17 0.00263 -0.00017 0.00002
F18 -0.00468 -0.00385 0.01045
K1 -0.00055 -0.00685 -0.00139
K2 0.00007 -0.00053 -0.00180
Rb1 0.00032 -0.00008 0.00055
Rb2 -0.00149 0.00000 -0.00203
Ag1 0.00202 -0.00137 0.00339
Ag2 -0.00031 0.00032 0.00025
Sn1 0.00173 0.00078 0.00257
Sn2 -0.00003 0.00147 -0.00279
Sn3 0.00027 -0.00143 0.00672
Sn4 -0.00062 0.00068 0.00233
Sn5 0.04849 0.03614 -0.09177
Sn6 -0.00127 0.00039 0.00681

F16 moved by 0.01500 0.00003 0.00002; energy -75652.823834
F1 -0.00262 -0.00005 -0.00028
F2 0.00032 -0.00075 -0.00016
F3 -0.00005 -0.00021 -0.00018
F4 -0.00008 -0.00005 -0.00074
F5 -0.00065 0.00026 0.00053
F6 0.01559 -0.01237 -0.00394
F7 0.01110 -0.01508 0.00099
F8 0.00065 -0.00157 -0.00032
F9 -0.00389 0.00124 -0.00118
F10 0.00170 0.00027 -0.00060
F11 -0.00110 0.00144 -0.00068
F12 0.00029 0.00006 0.00053
F13 -0.00054 0.00011 -0.00068
F14 0.00020 -0.00019 -0.00067
F15 -0.00384 -0.00336 0.00230
F16 -0.05572 0.03812 0.00786
F17 0.00267 -0.00095 0.00090
F18 0.01566 -0.00693 0.00500
K1 -0.00255 -0.00161 -0.00082
K2 0.00045 0.00026 -0.00152
Rb1 0.00067 0.00036 0.00137
Rb2 -0.00088 -0.00132 0.00087
Ag1 0.00217 -0.00506 0.00145
Ag2 -0.00014 -0.00207 -0.00097
Sn1 0.00304 0.00086 0.00037
Sn2 0.00188 0.01393 0.00664
Sn3 0.00062 0.00036 0.00100
Sn4 -0.00178 -0.00056 -0.00127
Sn5 0.01720 -0.00529 -0.01662
Sn6 -0.00035 0.00020 0.00085

F16 moved by -0.01500 -0.00003 -0.00002; energy -75652.823829
F1 0.00174 -0.00126 0.00049
F2 -0.00163 0.00105 0.00019
F3 -0.00029 0.00042 -0.00006
F4 -0.00145 -0.00007 0.00075
F5 0.00013 -0.00003 0.00062
F6 -0.01627 0.01222 0.00498
F7 -0.01018 0.01356 -0.00139
F8 -0.00128 0.00165 0.00033
F9 0.00342 -0.00184 0.00082
F10 -0.00040 -0.00099 0.00000
F11 0.00169 -0.00175 -0.00040
F12 -0.00137 -0.00108 -0.00025
F13 0.00032 -0.00021 -0.00006
F14 -0.00108 -0.00004 -0.00026
F15 0.00410 0.00383 -0.00210
F16 0.05547 -0.03652 -0.00842
F17 -0.00291 0.00052 -0.00078
F18 -0.01540 0.00631 -0.00401
K1 0.00254 0.00176 0.00122
K2 -0.00020 -0.00063 0.00116
Rb1 -0.00020 -0.00071 -0.00136
Rb2 0.00068 0.00110 -0.00022
Ag1 -0.00080 0.00350 -0.00105
Ag2 -0.00097 0.00319 0.00054
Sn1 0.00107 0.00105 -0.00103
Sn2 -0.00180 -0.01304 -0.00649
Sn3 0.00126 -0.00056 -0.00188
Sn4 0.00084 0.00322 0.00156
Sn5 -0.01806 0.00533 0.01602
Sn6 0.00105 0.00004 0.00112

F16 moved by 0.00540 0.01400 -0.00001; energy -75652.823882
F1 0.00038 -0.00019 0.00027
F2 -0.00102 0.00069 -0.00017
F3 0.00012 0.00062 -0.00059
F4 -0.00103 0.00031 0.00026
F5 0.00019 0.00007 0.00140
F6 -0.00479 -0.00204 0.00235
F7 -0.00840 0.01347 0.00149
F8 -0.00232 0.00110 -0.00066
F9 -0.00104 0.01729 0.00341
F10 0.00119 -0.00240 -0.00003
F11 0.00121 -0.00123 -0.00064
F12 -0.00052 -0.00003 0.00059
F13 0.00049 -0.00011 -0.00178
F14 -0.00081 -0.00004 -0.00173
F15 -0.00563 0.01934 -0.00502
F16 0.01520 -0.05837 0.00298
F17 -0.00223 0.00077 0.00158
F18 0.00014 -0.00459 -0.00073
K1 -0.00267 -0.00193 -0.00114
K2 0.00075 0.00021 0.00117
Rb1 0.00081 -0.00016 -0.00146
Rb2 -0.00127 -0.00005 0.00081
Ag1 -0.00138 0.00133 -0.00156
Ag2 -0.00257 0.00280 0.00015
Sn1 0.00072 0.00077 0.00108
Sn2 0.00927 0.00276 -0.01047
Sn3 0.00079 -0.00085 -0.00187
Sn4 -0.00058 0.00231 -0.00258
Sn5 0.00479 0.00841 0.01019
Sn6 0.00025 -0.00024 0.00272

F16 moved by -0.00540 -0.01400 0.00001; energy -75652.823877
F1 -0.00123 -0.00110 -0.00006
F2 -0.00031 -0.00038 0.00019
F3 -0.00046 -0.00041 0.00035
F4 -0.00050 -0.00044 -0.00023
F5 -0.00070 0.00015 -0.00025
F6 0.00472 0.00134 -0.00160
F7 0.00922 -0.01485 -0.00190
F8 0.00166 -0.00100 0.00067
F9 0.00054 -0.01709 -0.00356
F10 0.00010 0.00167 -0.00057
F11 -0.00062 0.00091 -0.00042
F12 -0.00056 -0.00099 -0.00031
F13 -0.00070 0.00001 0.00105
F14 -0.00008 -0.00019 0.00078
F15 0.00621 -0.01965 0.00555
F16 -0.01464 0.05835 -0.00371
F17 0.00199 -0.00119 -0.00146
F18 -0.00058 0.00428 0.00146
K1 0.00260 0.00215 0.00153
K2 -0.00052 -0.00060 -0.00153
Rb1 -0.00032 -0.00017 0.00146
Rb2 0.00113 -0.00024 -0.00016
Ag1 0.00277 -0.00282 0.00198
Ag2 0.00142 -0.00170 -0.00059
Sn1 0.00337 0.00113 -0.00173
Sn2 -0.00932 -0.00135 0.01037
Sn3 0.00109 0.00065 0.00098
Sn4 -0.00035 0.00035 0.00288
Sn5 -0.00638 -0.00728 -0.01037
Sn6 0.00045 0.00047 -0.00074

F16 moved by 0.00184 0.00460 0.01416; energy -75652.823957
F1 -0.00039 -0.00047 -0.00008
F2 -0.00070 -0.00012 0.00171
F3 -0.00024 0.00009 0.00074
F4 -0.00152 -0.00063 0.00201
F5 0.00141 0.00118 0.00387
F6 -0.00870 0.00566 -0.00169
F7 -0.00296 0.00375 -0.00638
F8 -0.00018 0.00084 -0.00129
F9 -0.00252 0.01338 -0.00216
F10 0.00133 -0.00138 0.00015
F11 0.00072 -0.00043 0.00088
F12 0.00004 0.00036 0.00174
F13 -0.00191 -0.00103 0.00287
F14 0.00042 0.00062 0.00154
F15 0.00187 -0.00384 -0.00372
F16 0.01242 -0.01848 -0.03648
F17 -0.00177 -0.00027 -0.00061
F18 0.00798 -0.00662 -0.00235
K1 -0.00285 -0.00190 0.00004
K2 -0.00093 0.00130 -0.00269
Rb1 0.00137 -0.00176 -0.00349
Rb2 0.00174 0.00133 0.00148
Ag1 -0.00170 0.00132 0.00094
Ag2 -0.00154 0.00026 0.00258
Sn1 0.00247 0.00147 -0.00022
Sn2 0.01340 -0.01820 0.02001
Sn3 0.00046 -0.00063 -0.00490
Sn4 -0.00152 0.00046 -0.00052
Sn5 -0.01740 0.02368 0.02895
Sn6 0.00122 0.00006 -0.00285

F16 moved by -0.00184 -0.00460 -0.01416; energy -75652.823965
F1 -0.00046 -0.00084 0.00031
F2 -0.00064 0.00043 -0.00168
F3 -0.00011 0.00011 -0.00097
F4 -0.00001 0.00051 -0.00200
F5 -0.00190 -0.00094 -0.00269
F6 0.00845 -0.00623 0.00238
F7 0.00388 -0.00530 0.00597
F8 -0.00043 -0.00075 0.00132
F9 0.00207 -0.01354 0.00178
F10 -0.00007 0.00068 -0.00075
F11 -0.00013 0.00012 -0.00195
F12 -0.00114 -0.00140 -0.00147
F13 0.00168 0.00091 -0.00358
F14 -0.00131 -0.00085 -0.00250
F15 -0.00153 0.00425 0.00387
F16 -0.01234 0.01878 0.03556
F17 0.00153 -0.00017 0.00076
F18 -0.00822 0.00622 0.00307
K1 0.00278 0.00207 0.00039
K2 0.00114 -0.00165 0.00231
Rb1 -0.00086 0.00138 0.00346
Rb2 -0.00175 -0.00148 -0.00089
Ag1 0.00313 -0.00286 -0.00058
Ag2 0.00044 0.00087 -0.00309
Sn1 0.00164 0.00044 -0.00046
Sn2 -0.01287 0.01859 -0.01935
Sn3 0.00141 0.00042 0.00401
Sn4 0.00057 0.00220 0.00071
Sn5 0.01553 -0.02212 -0.02874
Sn6 -0.00051 0.00018 0.00482

F17 moved by 0.01500 0.00003 0.00002; energy -75652.823570
F1 0.00940 -0.00631 -0.00536
F2 -0.00142 0.00098 -0.00113
F3 -0.00013 -0.00080 0.00011
F4 -0.00057 0.00035 -0.00090
F5 -0.00035 -0.00008 -0.00001
F6 -0.00030 -0.00035 0.00010
F7 0.00294 0.00374 -0.00226
F8 0.00090 -0.00001 0.00133
F9 -0.00021 -0.00023 0.00023
F10 0.00100 -0.00660 0.00565
F11 0.00147 -0.00049 -0.00141
F12 -0.00502 -0.00313 0.00125
F13 0.00084 0.00015 -0.00222
F14 -0.00112 -0.00046 -0.00150
F15 0.00209 0.00165 -0.00351
F16 0.00307 -0.00317 -0.00133
F17 -0.09062 -0.03483 0.09024
F18 0.00078 -0.00036 -0.00073
K1 -0.00034 0.00033 0.00089
K2 0.00001 -0.00012 0.00092
Rb1 0.00038 -0.00020 0.00127
Rb2 0.00203 0.00005 0.00511
Ag1 -0.00381 0.00068 0.00000
Ag2 -0.00155 -0.00411 -0.00171
Sn1 -0.00243 0.00662 -0.00148
Sn2 0.00215 -0.00363 -0.00147
Sn3 0.00098 -0.00036 -0.00026
Sn4 0.08706 0.04773 -0.09007
Sn5 -0.00839 0.00240 0.00490
Sn6 0.00117 0.00056 0.00338

F17 moved by -0.01500 -0.00003 -0.00002; energy -75652.823584
F1 -0.01004 0.00476 0.00534
F2 0.00010 -0.00069 0.00115
F3 -0.00020 0.00100 -0.00036
F4 -0.00095 -0.00047 0.00091
F5 -0.00016 0.00031 0.00117
F6 0.00016 -0.00023 0.00063
F7 -0.00209 -0.00533 0.00200
F8 -0.00154 0.00008 -0.00132
F9 -0.00027 -0.00020 -0.00060
F10 0.00033 0.00585 -0.00623
F11 -0.00089 0.00018 0.00033
F12 0.00390 0.00206 -0.00092
F13 -0.00106 -0.00025 0.00148
F14 0.00024 0.00024 0.00054
F15 -0.00178 -0.00137 0.00381
F16 -0.00252 0.00350 0.00073
F17 0.08828 0.03257 -0.08535
F18 -0.00108 -0.00001 0.00150
K1 0.00030 -0.00015 -0.00049
K2 0.00022 -0.00026 -0.00130
Rb1 0.00011 -0.00014 -0.00127
Rb2 -0.00208 -0.00020 -0.00449
Ag1 0.00521 -0.00225 0.00042
Ag2 0.00044 0.00526 0.00127
Sn1 0.00653 -0.00466 0.00085
Sn2 -0.00168 0.00399 0.00175
Sn3 0.00088 0.00017 -0.00058
Sn4 -0.08600 -0.04290 0.08561
Sn5 0.00612 -0.00049 -0.00510
Sn6 -0.00047 -0.00034 -0.00141

F17 moved by 0.00540 0.01400 -0.00001; energy -75652.823676
F1 -0.00617 0.00134 0.00444
F2 -0.00090 0.00044 -0.00107
F3 -0.00065 0.00038 0.00036
F4 -0.00045 0.00033 -0.00108
F5 -0.00056 -0.00011 -0.00019
F6 0.00113 0.00059 -0.00098
F7 0.00498 0.00293 -0.00274
F8 0.00035 0.00111 0.00092
F9 0.00016 0.00066 -0.00024
F10 -0.00184 0.00421 -0.00487
F11 0.00102 0.00005 -0.00142
F12 -0.00530 -0.00468 0.00324
F13 0.00060 0.00017 -0.00206
F14 -0.00082 -0.00035 -0.00139
F15 0.00050 0.00052 -0.00116
F16 0.00064 0.00013 -0.00105
F17 -0.06482 -0.05656 0.08677
F18 -0.00021 -0.00070 0.00011
K1 0.00010 -0.00034 0.00066
K2 0.00008 -0.00013 0.00069
Rb1 0.00032 -0.00017 0.00125
Rb2 0.00110 0.00116 0.00408
Ag1 -0.00211 0.00088 -0.00020
Ag2 -0.00088 -0.00380 -0.00211
Sn1 0.00348 -0.00332 -0.00239
Sn2 -0.00107 -0.00844 0.00138
Sn3 0.00108 0.00005 0.00071
Sn4 0.07517 0.05959 -0.08582
Sn5 -0.00565 0.00403 0.00140
Sn6 0.00069 0.00005 0.00282

F17 moved by -0.00540 -0.01400 0.00001; energy -75652.823689
F1 0.00524 -0.00258 -0.00417
F2 -0.00042 -0.00014 0.00109
F3 0.00031 -0.00016 -0.00060
F4 -0.00108 -0.00045 0.00110
F5 0.00005 0.00034 0.00135
F6 -0.00130 -0.00118 0.00177
F7 -0.00424 -0.00448 0.00253
F8 -0.00101 -0.00102 -0.00092
F9 -0.00064 -0.00112 -0.00011
F10 0.00307 -0.00488 0.00413
F11 -0.00043 -0.00037 0.00034
F12 0.00415 0.00363 -0.00294
F13 -0.00082 -0.00027 0.00132
F14 -0.00007 0.00012 0.00043
F15 -0.00015 -0.00019 0.00135
F16 0.00000 0.00004 0.00043
F17 0.06248 0.05583 -0.08283
F18 -0.00007 0.00033 0.00063
K1 -0.00014 0.00052 -0.00026
K2 0.00015 -0.00024 -0.00106
Rb1 0.00017 -0.00017 -0.00126
Rb2 -0.00114 -0.00134 -0.00353
Ag1 0.00348 -0.00243 0.00063
Ag2 -0.00022 0.00496 0.00167
Sn1 0.00063 0.00520 0.00175
Sn2 0.00157 0.00891 -0.00123
Sn3 0.00079 -0.00024 -0.00157
Sn4 -0.07375 -0.05663 0.08229
Sn5 0.00338 -0.00215 -0.00145
Sn6 0.00000 0.00017 -0.00083

F17 moved by 0.00184 0.00460 0.01416; energy -75652.823599
F1 -0.00755 0.00235 0.00051
F2 -0.00055 0.00043 0.00149
F3 0.00012 0.00030 0.00014
F4 -0.00113 -0.00062 0.00158
F5 0.00018 0.00060 0.00224
F6 0.00162 0.00214 -0.00061
F7 -0.00309 -0.00424 -0.00025
F8 -0.00133 0.00025 -0.00213
F9 -0.00143 -0.00230 -0.00134
F10 0.00297 -0.00689 0.00122
F11 0.00017 -0.00057 0.00071
F12 -0.00468 -0.00264 0.00821
F13 -0.00039 0.00015 0.00304
F14 -0.00019 0.00001 0.00253
F15 0.00178 0.00014 -0.00044
F16 0.00123 0.00134 -0.00177
F17 0.05976 0.03380 -0.11015
F18 -0.00380 -0.00067 0.00008
K1 0.00022 -0.00035 -0.00057
K2 0.00019 -0.00021 -0.00175
Rb1 0.00029 -0.00002 -0.00232
Rb2 0.00153 0.00068 0.00691
Ag1 0.00037 -0.00159 0.00111
Ag2 -0.00018 0.00396 0.00028
Sn1 0.00307 0.00017 0.00208
Sn2 -0.00081 0.00134 0.00564
Sn3 0.00076 0.00017 -0.00324
Sn4 -0.05471 -0.02824 0.08801
Sn5 0.00555 0.00149 0.00277
Sn6 0.00005 -0.00098 -0.00393

F17 moved by -0.00184 -0.00460 -0.01416; energy -75652.823596
F1 0.00677 -0.00370 -0.00027
F2 -0.00077 -0.00013 -0.00144
F3 -0.00047 -0.00009 -0.00037
F4 -0.00041 0.00049 -0.00154
F5 -0.00068 -0.00036 -0.00107
F6 -0.00173 -0.00267 0.00133
F7 0.00393 0.00271 -0.00013
F8 0.00068 -0.00016 0.00213
F9 0.00094 0.00182 0.00095
F10 -0.00170 0.00626 -0.00181
F11 0.00042 0.00024 -0.00176
F12 0.00372 0.00165 -0.00827
F13 0.00017 -0.00026 -0.00370
F14 -0.00070 -0.00024 -0.00344
F15 -0.00138 0.00019 0.00060
F16 -0.00059 -0.00112 0.00110
F17 -0.06348 -0.03647 0.11227
F18 0.00343 0.00029 0.00067
K1 -0.00026 0.00052 0.00097
K2 0.00004 -0.00016 0.00136
Rb1 0.00019 -0.00033 0.00230
Rb2 -0.00135 -0.00081 -0.00559
Ag1 0.00103 0.00004 -0.00069
Ag2 -0.00094 -0.00280 -0.00071
Sn1 0.00106 0.00173 -0.00272
Sn2 0.00128 -0.00102 -0.00527
Sn3 0.00112 -0.00037 0.00233
Sn4 0.05683 0.03306 -0.09031
Sn5 -0.00780 0.00047 -0.00270
Sn6 0.00065 0.00122 0.00582

F18 moved by 0.01500 0.00003 0.00002; energy -75652.823529
F1 0.00074 -0.00071 0.00044
F2 -0.00085 0.00061 0.00178
F3 -0.00048 0.00006 0.00023
F4 -0.00113 0.00023 0.00109
F5 -0.00072 0.00012 0.00129
F6 0.00425 0.00226 -0.00172
F7 -0.00255 -0.00453 -0.00350
F8 -0.00029 0.00161 -0.00092
F9 -0.00054 -0.00190 -0.00121
F10 0.00035 -0.00062 -0.00034
F11 0.00098 -0.00072 0.00017
F12 -0.00036 -0.00024 0.00051
F13 0.00051 -0.00005 0.00093
F14 0.00005 -0.00032 0.00229
F15 0.01015 0.00866 0.00076
F16 0.01559 -0.00540 0.00790
F17 0.00083 -0.00065 -0.00377
F18 -0.09541 -0.04159 -0.06827
K1 0.00115 -0.00140 0.00044
K2 0.00408 0.00160 -0.00411
Rb1 -0.00031 0.00013 -0.00056
Rb2 0.00781 -0.00301 0.00148
Ag1 0.00082 0.00099 -0.00173
Ag2 -0.00068 0.00057 -0.00040
Sn1 0.00250 0.00058 0.00016
Sn2 -0.00398 0.00389 0.00363
Sn3 0.00148 -0.00114 -0.00332
Sn4 -0.00242 0.00106 0.00178
Sn5 0.05908 0.03977 0.06710
Sn6 -0.00065 0.00019 -0.00208

F18 moved by -0.01500 -0.00003 -0.00002; energy -75652.823529
F1 -0.00158 -0.00060 -0.00022
F2 -0.00048 -0.00029 -0.00173
F3 0.00013 0.00015 -0.00046
F4 -0.00040 -0.00035 -0.00107
F5 0.00022 0.00010 -0.00015
F6 -0.00433 -0.00275 0.00243
F7 0.00338 0.00319 0.00320
F8 -0.00035 -0.00151 0.00094
F9 0.00006 0.00142 0.00083
F10 0.00094 -0.00010 -0.00027
F11 -0.00038 0.00039 -0.00123
F12 -0.00072 -0.00077 -0.00022
F13 -0.00072 -0.00005 -0.00163
F14 -0.00095 0.00009 -0.00321
F15 -0.00992 -0.00859 -0.00063
F16 -0.01546 0.00582 -0.00884
F17 -0.00104 0.00022 0.00384
F18 0.09593 0.04381 0.07228
K1 -0.00120 0.00149 -0.00004
K2 -0.00385 -0.00202 0.00386
Rb1 0.00079 -0.00048 0.00054
Rb2 -0.00694 0.00253 -0.00081
Ag1 0.00058 -0.00250 0.00213
Ag2 -0.00045 0.00054 -0.00004
Sn1 0.00160 0.00132 -0.00081
Sn2 0.00451 -0.00365 -0.00333
Sn3 0.00040 0.00094 0.00243
Sn4 0.00145 0.00160 -0.00148
Sn5 -0.06250 -0.04001 -0.07027
Sn6 0.00135 0.00005 0.00402

F18 moved by 0.00540 0.01400 -0.00001; energy -75652.823299
F1 0.00059 -0.00023 0.00060
F2 -0.00033 -0.00009 0.00201
F3 -0.00050 -0.00007 0.00030
F4 -0.00063 0.00064 0.00202
F5 -0.00032 0.00140 0.00521
F6 0.00477 0.00287 -0.00202
F7 -0.00349 0.01739 0.00747
F8 -0.00025 0.00194 -0.00232
F9 -0.00275 0.00040 -0.00171
F10 0.00053 -0.00093 -0.00028
F11 0.00055 0.00002 0.00042
F12 -0.00025 -0.00015 0.00089
F13 0.00000 -0.00044 0.00049
F14 -0.00048 -0.00028 0.00033
F15 0.01135 0.00975 0.00080
F16 -0.00022 -0.00399 -0.00214
F17 0.00005 -0.00082 -0.00160
F18 -0.07245 -0.10708 -0.08386
K1 0.00178 0.01377 0.00225
K2 0.00332 0.00382 -0.00495
Rb1 0.00042 -0.00076 -0.00082
Rb2 -0.00254 0.00245 0.00047
Ag1 0.00111 0.00078 -0.00243
Ag2 -0.00041 0.00040 -0.00053
Sn1 0.00306 0.00035 0.00168
Sn2 0.00195 -0.00575 0.00361
Sn3 0.00030 -0.00194 -0.00591
Sn4 -0.00177 0.00157 0.00071
Sn5 0.05666 0.06423 0.08048
Sn6 -0.00005 0.00074 -0.00109

F18 moved by -0.00540 -0.01400 0.00001; energy -75652.823294
F1 -0.00144 -0.00107 -0.00038
F2 -0.00099 0.00039 -0.00197
F3 0.00015 0.00027 -0.00054
F4 -0.00089 -0.00076 -0.00195
F5 -0.00020 -0.00118 -0.00401
F6 -0.00481 -0.00343 0.00274
F7 0.00455 -0.01946 -0.00809
F8 -0.00039 -0.00183 0.00229
F9 0.00224 -0.00086 0.00132
F10 0.00076 0.00020 -0.00032
F11 0.00004 -0.00034 -0.00148
F12 -0.00083 -0.00087 -0.00059
F13 -0.00021 0.00034 -0.00123
F14 -0.00042 0.00006 -0.00130
F15 -0.01132 -0.00959 -0.00068
F16 0.00095 0.00416 0.00157
F17 -0.00030 0.00040 0.00175
F18 0.07542 0.10791 0.08958
K1 -0.00169 -0.01215 -0.00168
K2 -0.00316 -0.00421 0.00476
Rb1 0.00006 0.00041 0.00080
Rb2 0.00247 -0.00256 0.00011
Ag1 0.00028 -0.00229 0.00284
Ag2 -0.00071 0.00072 0.00011
Sn1 0.00105 0.00155 -0.00230
Sn2 -0.00152 0.00618 -0.00328
Sn3 0.00158 0.00173 0.00498
Sn4 0.00083 0.00110 -0.00045
Sn5 -0.06222 -0.06431 -0.08562
Sn6 0.00076 -0.00050 0.00308

F18 moved by 0.00184 0.00460 0.01416; energy -75652.822943
F1 0.00192 0.00020 0.00182
F2 -0.00019 0.00061 0.00412
F3 -0.00104 -0.00017 0.00310
F4 -0.00178 -0.00152 0.00345
F5 0.00061 0.00473 0.00874
F6 0.00346 0.00199 -0.00318
F7 -0.00226 0.00827 -0.00067
F8 0.00039 0.00266 -0.00077
F9 -0.00246 -0.00057 -0.00291
F10 0.00079 -0.00135 0.00049
F11 0.00110 -0.00067 0.00177
F12 0.00016 0.00048 0.00224
F13 -0.00215 -0.00045 0.00227
F14 0.00264 -0.00038 0.00412
F15 0.00399 0.00300 -0.00953
F16 0.00447 -0.00399 -0.00321
F17 -0.00112 -0.00027 -0.00069
F18 -0.08702 -0.09467 -0.14057
K1 0.00018 0.00188 0.00323
K2 0.00040 0.00057 0.00180
Rb1 0.00053 -0.00049 -0.00103
Rb2 -0.00317 0.00163 0.00288
Ag1 0.00214 0.00287 -0.00384
Ag2 -0.00084 0.00096 -0.00093
Sn1 0.00256 0.00051 -0.00256
Sn2 0.00112 -0.00183 0.00535
Sn3 -0.00028 -0.00331 -0.01118
Sn4 -0.00180 0.00198 -0.00159
Sn5 0.07879 0.07703 0.14354
Sn6 -0.00112 0.00032 -0.00620

F18 moved by -0.00184 -0.00460 -0.01416; energy -75652.822879
F1 -0.00282 -0.00152 -0.00162
F2 -0.00112 -0.00031 -0.00407
F3 0.00069 0.00037 -0.00332
F4 0.00027 0.00140 -0.00346
F5 -0.00115 -0.00443 -0.00748
F6 -0.00361 -0.00258 0.00391
F7 0.00319 -0.00985 0.00037
F8 -0.00103 -0.00260 0.00081
F9 0.00199 0.00012 0.00255
F10 0.00050 0.00063 -0.00109
F11 -0.00052 0.00036 -0.00284
F12 -0.00123 -0.00150 -0.00194
F13 0.00193 0.00034 -0.00302
F14 -0.00351 0.00014 -0.00506
F15 -0.00359 -0.00262 0.00988
F16 -0.00380 0.00424 0.00268
F17 0.00086 -0.00016 0.00085
F18 0.09474 0.10107 0.14989
K1 -0.00020 -0.00153 -0.00284
K2 -0.00031 -0.00106 -0.00181
Rb1 -0.00004 0.00013 0.00105
Rb2 0.00312 -0.00176 -0.00227
Ag1 -0.00081 -0.00444 0.00426
Ag2 -0.00028 0.00014 0.00049
Sn1 0.00154 0.00142 0.00187
Sn2 -0.00063 0.00220 -0.00513
Sn3 0.00215 0.00306 0.01026
Sn4 0.00090 0.00068 0.00182
Sn5 -0.08899 -0.08186 -0.15285
Sn6 0.00180 -0.00007 0.00816

K1 moved by 0.01500 0.00003 0.00002; energy -75652.823844
F1 -0.00022 -0.00082 -0.00011
F2 -0.00029 0.00079 -0.00140
F3 -0.00005 0.00003 0.00014
F4 0.00305 0.00173 0.00050
F5 0.00354 0.00174 0.00089
F6 0.01573 -0.00821 0.00156
F7 -0.00231 -0.00289 0.00233
F8 0.00192 0.00013 0.00026
F9 0.01186 -0.00613 -0.00182
F10 0.00063 -0.00011 -0.00009
F11 0.00057 0.00043 0.00081
F12 -0.00066 -0.00052 0.00011
F13 -0.00056 0.00016 -0.00025
F14 -0.00086 0.00006 -0.00051
F15 0.00130 0.00135 0.00013
F16 -0.00224 -0.00171 -0.00236
F17 -0.00044 0.00004 0.00028
F18 0.00103 0.00127 -0.00005
K1 -0.05391 0.00633 0.00137
K2 -0.00027 0.00218 -0.00028
Rb1 0.00604 -0.00012 0.00016
Rb2 0.00208 -0.00494 0.00034
Ag1 0.00076 -0.00086 0.00013
Ag2 -0.00074 0.00034 -0.00040
Sn1 0.00036 0.00111 -0.00062
Sn2 0.02108 0.00211 -0.00097
Sn3 -0.00500 -0.00179 -0.00102
Sn4 0.00003 0.00095 -0.00009
Sn5 -0.00361 0.00849 0.00005
Sn6 0.00122 -0.00114 0.00095

K1 moved by -0.01500 -0.00003 -0.00002; energy -75652.823845
F1 -0.00066 -0.00048 0.00031
F2 -0.00102 -0.00049 0.00142
F3 -0.00030 0.00017 -0.00037
F4 -0.00454 -0.00181 -0.00034
F5 -0.00409 -0.00155 0.00041
F6 -0.01432 0.00710 -0.00105
F7 0.00323 0.00137 -0.00266
F8 -0.00256 -0.00004 -0.00029
F9 -0.01385 0.00614 0.00121
F10 0.00066 -0.00062 -0.00052
F11 0.00000 -0.00074 -0.00188
F12 -0.00041 -0.00050 0.00017
F13 0.00034 -0.00025 -0.00049
F14 -0.00003 -0.00030 -0.00045
F15 -0.00095 -0.00110 0.00005
F16 0.00284 0.00199 0.00175
F17 0.00021 -0.00047 -0.00014
F18 -0.00130 -0.00160 0.00077
K1 0.05373 -0.00604 -0.00060
K2 0.00050 -0.00256 -0.00010
Rb1 -0.00556 -0.00024 -0.00009
Rb2 -0.00210 0.00479 0.00024
Ag1 0.00062 -0.00069 0.00029
Ag2 -0.00038 0.00077 -0.00004
Sn1 0.00377 0.00080 0.00001
Sn2 -0.02057 -0.00175 0.00105
Sn3 0.00689 0.00160 0.00006
Sn4 -0.00097 0.00171 0.00035
Sn5 0.00126 -0.00656 -0.00004
Sn6 -0.00052 0.00138 0.00104

K1 moved by 0.00540 0.01400 -0.00001; energy -75652.823842
F1 -0.00036 -0.00088 0.00049
F2 0.00003 0.00031 0.00131
F3 -0.00016 0.00005 0.00019
F4 0.00214 0.00388 0.00038
F5 0.00258 0.00363 0.00092
F6 0.00139 0.00037 0.00026
F7 -0.00256 -0.00249 0.00238
F8 0.00069 0.00180 0.00019
F9 0.00152 0.00035 -0.00040
F10 0.00058 -0.00017 -0.00024
F11 0.00079 0.00034 -0.00135
F12 -0.00051 -0.00048 0.00021
F13 0.00002 -0.00063 -0.00051
F14 -0.00041 -0.00065 -0.00038
F15 -0.00146 0.01723 0.00205
F16 -0.00215 -0.00200 -0.00234
F17 -0.00002 -0.00064 -0.00014
F18 -0.00117 0.01303 -0.00236
K1 -0.01348 -0.05296 0.00136
K2 0.00218 0.00499 -0.00020
Rb1 0.00245 -0.00148 -0.00001
Rb2 -0.00386 0.00363 0.00027
Ag1 0.00060 -0.00097 -0.00002
Ag2 -0.00058 0.00051 -0.00031
Sn1 0.00134 -0.00003 -0.00098
Sn2 0.00596 -0.00445 -0.00011
Sn3 -0.00274 -0.00584 -0.00111
Sn4 -0.00072 0.00163 0.00025
Sn5 0.00835 0.02068 -0.00056
Sn6 -0.00041 0.00125 0.00080

K1 moved by -0.00540 -0.01400 0.00001; energy -75652.823840
F1 -0.00050 -0.00042 -0.00028
F2 -0.00136 -0.00002 -0.00128
F3 -0.00019 0.00016 -0.00044
F4 -0.00361 -0.00395 -0.00018
F5 -0.00315 -0.00345 0.00040
F6 -0.00161 -0.00092 0.00047
F7 0.00340 0.00106 -0.00271
F8 -0.00134 -0.00171 -0.00023
F9 -0.00194 -0.00080 0.00002
F10 0.00070 -0.00056 -0.00036
F11 -0.00020 -0.00065 0.00029
F12 -0.00056 -0.00054 0.00009
F13 -0.00022 0.00052 -0.00024
F14 -0.00049 0.00043 -0.00059
F15 0.00190 -0.01526 -0.00203
F16 0.00281 0.00219 0.00173
F17 -0.00023 0.00021 0.00028
F18 0.00074 -0.01496 0.00296
K1 0.01350 0.05301 -0.00085
K2 -0.00195 -0.00536 -0.00009
Rb1 -0.00196 0.00113 0.00000
Rb2 0.00385 -0.00378 0.00031
Ag1 0.00078 -0.00056 0.00043
Ag2 -0.00054 0.00060 -0.00012
Sn1 0.00279 0.00194 0.00039
Sn2 -0.00546 0.00479 0.00042
Sn3 0.00463 0.00565 0.00015
Sn4 -0.00022 0.00104 0.00000
Sn5 -0.01068 -0.01874 0.00033
Sn6 0.00111 -0.00102 0.00120

K1 moved by 0.00184 0.00460 0.01416; energy -75652.823986
F1 -0.00098 0.00042 -0.00108
F2 -0.00186 0.00264 -0.00292
F3 0.00092 0.00131 -0.00281
F4 0.00368 0.00449 0.00301
F5 -0.00275 -0.00127 0.00271
F6 -0.00187 0.00071 0.00262
F7 0.00053 -0.00051 0.00126
F8 -0.00300 -0.00038 -0.00058
F9 0.00319 -0.00088 0.00227
F10 0.00087 -0.00148 -0.00151
F11 0.00171 -0.00184 -0.00376
F12 -0.00127 -0.00107 -0.00158
F13 0.00075 0.00008 -0.00125
F14 -0.00122 -0.00081 -0.00139
F15 -0.00047 0.00352 0.00303
F16 -0.00147 -0.00157 -0.00074
F17 0.00057 -0.00013 -0.00094
F18 -0.00025 0.00620 0.00190
K1 -0.00384 -0.01655 -0.03148
K2 0.00086 0.00159 -0.00029
Rb1 0.00111 -0.00064 -0.00008
Rb2 -0.00128 0.00111 -0.00212
Ag1 0.00058 -0.00023 0.00106
Ag2 -0.00010 0.00027 0.00049
Sn1 0.00437 0.00138 0.00982
Sn2 0.00056 -0.00124 -0.00025
Sn3 -0.00040 -0.00297 0.01796
Sn4 -0.00057 0.00150 0.00280
Sn5 0.00151 0.00631 -0.00077
Sn6 0.00016 0.00004 0.00466

K1 moved by -0.00184 -0.00460 -0.01416; energy -75652.823984
F1 0.00012 -0.00174 0.00129
F2 0.00053 -0.00231 0.00293
F3 -0.00127 -0.00110 0.00258
F4 -0.00486 -0.00431 -0.00225
F5 0.00210 0.00137 -0.00124
F6 0.00165 -0.00123 -0.00187
F7 0.00037 -0.00094 -0.00165
F8 0.00250 0.00053 0.00011
F9 -0.00367 0.00042 -0.00262
F10 0.00042 0.00076 0.00091
F11 -0.00110 0.00151 0.00266
F12 0.00019 0.00005 0.00186
F13 -0.00097 -0.00019 0.00052
F14 0.00033 0.00058 0.00044
F15 0.00085 -0.00323 -0.00289
F16 0.00210 0.00179 0.00008
F17 -0.00080 -0.00029 0.00105
F18 -0.00007 -0.00680 -0.00112
K1 0.00355 0.01674 0.03095
K2 -0.00061 -0.00192 -0.00010
Rb1 -0.00060 0.00028 0.00005
Rb2 0.00127 -0.00127 0.00269
Ag1 0.00080 -0.00131 -0.00063
Ag2 -0.00103 0.00085 -0.00091
Sn1 -0.00027 0.00054 -0.01054
Sn2 -0.00007 0.00162 0.00063
Sn3 0.00224 0.00271 -0.01857
Sn4 -0.00037 0.00116 -0.00252
Sn5 -0.00386 -0.00446 0.00083
Sn6 0.00054 0.00020 -0.00268

K2 moved by 0.01500 0.00003 0.00002; energy -75652.823838
F1 -0.00024 -0.00077 0.00003
F2 -0.00346 -0.00189 -0.00246
F3 0.00186 0.00024 -0.00032
F4 0.00042 0.00138 0.00037
F5 0.00087 0.00140 0.00049
F6 -0.00051 -0.00009 0.00041
F7 0.00079 -0.00003 0.00127
F8 -0.00024 -0.00001 -0.00014
F9 -0.00068 -0.00002 -0.00029
F10 0.00061 -0.00011 -0.00072
F11 -0.00218 -0.00208 0.00150
F12 -0.00090 -0.00023 0.00029
F13 0.01319 -0.00625 0.00116
F14 0.01529 -0.00800 -0.00117
F15 0.00375 0.00153 -0.00070
F16 0.00062 0.00068 -0.00164
F17 -0.00021 -0.00021 0.00016
F18 0.00383 0.00178 -0.00048
K1 -0.00041 0.00246 0.00026
K2 -0.05477 0.00613 -0.00010
Rb1 0.00232 -0.00504 -0.00002
Rb2 0.00591 -0.00003 0.00022
Ag1 0.00076 -0.00083 0.00028
Ag2 -0.00074 0.00034 -0.00003
Sn1 0.00069 0.00090 -0.00014
Sn2 0.00115 -0.00112 0.00015
Sn3 -0.00137 0.00745 -0.00040
Sn4 -0.00007 0.00094 0.00019
Sn5 -0.00718 -0.00071 0.00016
Sn6 0.02084 0.00223 0.00173

K2 moved by -0.01500 -0.00003 -0.00002; energy -75652.823834
F1 -0.00064 -0.00052 0.00018
F2 0.00215 0.00214 0.00245
F3 -0.00221 -0.00004 0.00013
F4 -0.00192 -0.00144 -0.00034
F5 -0.00140 -0.00124 0.00068
F6 0.00038 -0.00049 0.00035
F7 0.00012 -0.00145 -0.00163
F8 -0.00041 0.00009 0.00016
F9 0.00020 -0.00042 -0.00007
F10 0.00068 -0.00061 0.00013
F11 0.00275 0.00182 -0.00260
F12 -0.00018 -0.00080 -0.00001
F13 -0.01496 0.00662 -0.00164
F14 -0.01462 0.00724 0.00050
F15 -0.00343 -0.00125 0.00077
F16 -0.00003 -0.00045 0.00100
F17 -0.00001 -0.00021 -0.00003
F18 -0.00409 -0.00212 0.00106
K1 0.00036 -0.00228 0.00015
K2 0.05499 -0.00645 -0.00067
Rb1 -0.00183 0.00469 0.00002
Rb2 -0.00593 -0.00012 0.00028
Ag1 0.00062 -0.00072 0.00014
Ag2 -0.00038 0.00077 -0.00039
Sn1 0.00345 0.00102 -0.00056
Sn2 -0.00066 0.00148 0.00010
Sn3 0.00324 -0.00765 -0.00052
Sn4 -0.00087 0.00173 0.00009
Sn5 0.00485 0.00264 -0.00011
Sn6 -0.02013 -0.00199 0.00043

K2 moved by 0.00540 0.01400 -0.00001; energy -75652.823838
F1 -0.00027 -0.00078 -0.00011
F2 -0.00359 -0.00154 -0.00242
F3 0.00085 0.00198 -0.00071
F4 -0.00189 0.01327 0.00249
F5 -0.00164 0.01697 -0.00175
F6 -0.00003 -0.00083 0.00027
F7 0.00114 -0.00057 -0.00153
F8 -0.00032 0.00001 -0.00027
F9 -0.00012 -0.00082 -0.00005
F10 0.00051 -0.00016 -0.00001
F11 -0.00213 -0.00236 0.00147
F12 -0.00041 -0.00090 0.00001
F13 0.00172 0.00039 -0.00015
F14 0.00116 0.00049 -0.00033
F15 0.00274 0.00343 -0.00088
F16 0.00083 0.00057 0.00053
F17 -0.00009 -0.00019 0.00006
F18 0.00299 0.00390 -0.00051
K1 0.00204 0.00526 0.00023
K2 -0.01365 -0.05317 0.00016
Rb1 -0.00360 0.00351 -0.00001
Rb2 0.00224 -0.00140 0.00036
Ag1 0.00063 -0.00089 0.00042
Ag2 -0.00061 0.00053 -0.00014
Sn1 0.00125 -0.00055 0.00055
Sn2 -0.00054 0.00135 0.00032
Sn3 0.01038 0.01986 0.00036
Sn4 -0.00063 0.00178 0.00012
Sn5 -0.00489 -0.00474 0.00044
Sn6 0.00591 -0.00439 0.00110

K2 moved by -0.00540 -0.01400 0.00001; energy -75652.823843
F1 -0.00060 -0.00052 0.00031
F2 0.00222 0.00189 0.00241
F3 -0.00120 -0.00175 0.00054
F4 0.00024 -0.01495 -0.00233
F5 0.00122 -0.01510 0.00305
F6 -0.00013 0.00026 0.00049
F7 -0.00025 -0.00092 0.00116
F8 -0.00032 0.00008 0.00030
F9 -0.00035 0.00036 -0.00030
F10 0.00077 -0.00057 -0.00059
F11 0.00277 0.00201 -0.00258
F12 -0.00067 -0.00012 0.00026
F13 -0.00187 -0.00049 -0.00058
F14 -0.00213 -0.00070 -0.00062
F15 -0.00243 -0.00316 0.00094
F16 -0.00022 -0.00034 -0.00117
F17 -0.00014 -0.00024 0.00006
F18 -0.00322 -0.00424 0.00106
K1 -0.00208 -0.00508 0.00010
K2 0.01390 0.05266 -0.00066
Rb1 0.00409 -0.00386 0.00001
Rb2 -0.00226 0.00125 0.00023
Ag1 0.00075 -0.00064 0.00001
Ag2 -0.00052 0.00059 -0.00030
Sn1 0.00287 0.00246 -0.00125
Sn2 0.00104 -0.00099 -0.00008
Sn3 -0.00850 -0.02005 -0.00103
Sn4 -0.00031 0.00089 0.00016
Sn5 0.00256 0.00668 -0.00039
Sn6 -0.00520 0.00460 0.00084

K2 moved by 0.00184 0.00460 0.01416; energy -75652.823987
F1 -0.00005 -0.00174 -0.00117
F2 -0.00266 -0.00120 -0.00023
F3 0.00261 0.00247 -0.00109
F4 -0.00132 0.00250 0.00321
F5 -0.00057 0.00718 0.00209
F6 0.00067 0.00006 -0.00055
F7 0.00211 -0.00308 -0.00393
F8 -0.00153 -0.00062 -0.00272
F9 -0.00105 -0.00076 -0.00099
F10 0.00022 0.00094 -0.00174
F11 0.00044 0.00011 0.00040
F12 -0.00086 -0.00128 -0.00081
F13 -0.00235 0.00087 0.00212
F14 0.00292 -0.00094 0.00186
F15 0.00376 0.00318 0.00036
F16 -0.00078 0.00210 -0.00298
F17 0.00094 0.00028 -0.00178
F18 -0.00278 -0.00222 0.00333
K1 0.00057 0.00176 0.00016
K2 -0.00439 -0.01742 -0.03024
Rb1 -0.00098 0.00100 -0.00240
Rb2 0.00067 -0.00047 0.00021
Ag1 0.00067 -0.00150 0.00124
Ag2 -0.00100 0.00086 0.00052
Sn1 -0.00051 -0.00063 0.01023
Sn2 0.00005 0.00100 0.00388
Sn3 0.00445 0.00790 -0.00107
Sn4 -0.00022 0.00101 0.00280
Sn5 -0.00262 -0.00002 0.01840
Sn6 0.00360 -0.00130 0.00094

K2 moved by -0.00184 -0.00460 -0.01416; energy -75652.823991
F1 -0.00081 0.00042 0.00137
F2 0.00133 0.00151 0.00028
F3 -0.00283 -0.00211 0.00141
F4 -0.00022 -0.00261 -0.00314
F5 0.00008 -0.00676 -0.00098
F6 -0.00081 -0.00062 0.00128
F7 -0.00125 0.00163 0.00360
F8 0.00088 0.00071 0.00273
F9 0.00057 0.00031 0.00061
F10 0.00106 -0.00165 0.00114
F11 0.00014 -0.00044 -0.00143
F12 -0.00021 0.00026 0.00111
F13 0.00220 -0.00102 -0.00287
F14 -0.00384 0.00074 -0.00284
F15 -0.00371 -0.00310 -0.00076
F16 0.00140 -0.00190 0.00235
F17 -0.00118 -0.00070 0.00191
F18 0.00267 0.00201 -0.00298
K1 -0.00062 -0.00162 0.00027
K2 0.00456 0.01672 0.03058
Rb1 0.00147 -0.00134 0.00240
Rb2 -0.00071 0.00033 0.00040
Ag1 0.00072 -0.00004 -0.00082
Ag2 -0.00013 0.00026 -0.00097
Sn1 0.00460 0.00252 -0.01078
Sn2 0.00045 -0.00066 -0.00362
Sn3 -0.00253 -0.00797 0.00011
Sn4 -0.00072 0.00166 -0.00255
Sn5 0.00032 0.00200 -0.01869
Sn6 -0.00285 0.00150 0.00093

Rb1 moved by 0.01500 0.00003 0.00002; energy -75652.823879
F1 -0.00036 -0.00075 0.00014
F2 -0.00059 -0.00037 0.00223
F3 -0.00057 0.00041 -0.00039
F4 0.00610 -0.00542 0.00260
F5 0.00993 -0.00620 -0.00202
F6 0.00408 0.00145 0.00170
F7 0.00095 -0.00024 -0.00142
F8 -0.00042 0.00010 -0.00011
F9 0.00380 0.00094 -0.00070
F10 0.00049 -0.00026 0.00010
F11 -0.00009 -0.00077 -0.00263
F12 0.00103 -0.00005 -0.00069
F13 0.00146 -0.00048 -0.00047
F14 0.00078 -0.00052 -0.00047
F15 -0.00037 0.00048 0.00000
F16 0.00075 0.00054 0.00065
F17 0.00002 -0.00018 0.00009
F18 -0.00070 0.00022 0.00061
K1 0.00578 0.00022 0.00027
K2 0.00219 -0.00510 -0.00015
Rb1 -0.04945 0.00314 0.00016
Rb2 -0.00049 0.00253 0.00023
Ag1 0.00047 -0.00076 0.00027
Ag2 -0.00055 0.00068 -0.00025
Sn1 0.00237 0.00043 -0.00023
Sn2 -0.00567 -0.00100 0.00035
Sn3 0.02421 0.00105 -0.00029
Sn4 -0.00180 0.00120 0.00013
Sn5 -0.00028 -0.00036 -0.00006
Sn6 -0.00299 0.00908 0.00039

Rb1 moved by -0.01500 -0.00003 -0.00002; energy -75652.823872
F1 -0.00049 -0.00056 0.00006
F2 -0.00096 0.00058 -0.00215
F3 0.00022 -0.00019 0.00014
F4 -0.00860 0.00566 -0.00252
F5 -0.00933 0.00603 0.00325
F6 -0.00426 -0.00206 -0.00114
F7 -0.00008 -0.00122 0.00105
F8 -0.00023 -0.00001 0.00013
F9 -0.00422 -0.00136 0.00019
F10 0.00079 -0.00046 -0.00070
F11 0.00088 0.00052 0.00162
F12 -0.00209 -0.00096 0.00099
F13 -0.00169 0.00042 -0.00025
F14 -0.00166 0.00024 -0.00048
F15 0.00074 -0.00017 0.00022
F16 -0.00012 -0.00033 -0.00130
F17 -0.00026 -0.00024 0.00005
F18 0.00041 -0.00059 0.00014
K1 -0.00582 -0.00003 0.00006
K2 -0.00196 0.00473 -0.00022
Rb1 0.04981 -0.00339 -0.00032
Rb2 0.00047 -0.00268 0.00036
Ag1 0.00092 -0.00078 0.00016
Ag2 -0.00057 0.00043 -0.00018
Sn1 0.00173 0.00147 -0.00041
Sn2 0.00617 0.00135 -0.00002
Sn3 -0.02232 -0.00126 -0.00035
Sn4 0.00084 0.00145 0.00009
Sn5 -0.00205 0.00228 0.00001
Sn6 0.00371 -0.00885 0.00155

Rb1 moved by 0.00540 0.01400 -0.00001; energy -75652.823892
F1 -0.00027 -0.00074 0.00033
F2 -0.00114 0.00039 0.00217
F3 -0.00001 -0.00030 0.00006
F4 -0.00063 0.00145 0.00005
F5 -0.00018 0.00138 0.00048
F6 0.00305 0.00246 0.00177
F7 0.00118 -0.00062 0.00138
F8 -0.00034 0.00006 -0.00003
F9 0.00247 0.00197 -0.00067
F10 0.00063 -0.00020 -0.00060
F11 -0.00076 0.00044 -0.00255
F12 0.00044 0.00137 -0.00111
F13 -0.00269 0.00787 0.00158
F14 -0.00292 0.01134 -0.00204
F15 0.00025 -0.00039 0.00016
F16 0.00096 0.00007 -0.00152
F17 -0.00009 -0.00019 0.00024
F18 -0.00005 -0.00074 0.00034
K1 0.00212 -0.00119 0.00021
K2 -0.00369 0.00349 -0.00019
Rb1 -0.01444 -0.04517 0.00095
Rb2 0.00222 0.00544 0.00016
Ag1 0.00061 -0.00072 0.00016
Ag2 -0.00071 0.00050 -0.00021
Sn1 0.00180 0.00149 -0.00061
Sn2 -0.00294 -0.00424 -0.00007
Sn3 0.00890 -0.00705 -0.00061
Sn4 -0.00104 -0.00027 0.00012
Sn5 -0.00219 0.00239 -0.00019
Sn6 0.00950 0.01974 0.00030

Rb1 moved by -0.00540 -0.01400 0.00001; energy -75652.823895
F1 -0.00059 -0.00057 -0.00012
F2 -0.00035 -0.00026 -0.00208
F3 -0.00034 0.00051 -0.00030
F4 -0.00085 -0.00159 -0.00001
F5 -0.00037 -0.00112 0.00071
F6 -0.00324 -0.00304 -0.00119
F7 -0.00030 -0.00083 -0.00174
F8 -0.00031 0.00002 0.00004
F9 -0.00291 -0.00241 0.00018
F10 0.00066 -0.00051 0.00000
F11 0.00148 -0.00060 0.00155
F12 -0.00151 -0.00237 0.00143
F13 0.00248 -0.00896 -0.00220
F14 0.00204 -0.01043 0.00124
F15 0.00010 0.00072 0.00006
F16 -0.00035 0.00013 0.00088
F17 -0.00014 -0.00023 -0.00009
F18 -0.00023 0.00035 0.00041
K1 -0.00216 0.00137 0.00020
K2 0.00392 -0.00386 -0.00018
Rb1 0.01501 0.04467 -0.00133
Rb2 -0.00224 -0.00559 0.00034
Ag1 0.00077 -0.00083 0.00026
Ag2 -0.00041 0.00061 -0.00021
Sn1 0.00230 0.00042 -0.00003
Sn2 0.00344 0.00459 0.00043
Sn3 -0.00703 0.00686 -0.00030
Sn4 0.00008 0.00291 0.00010
Sn5 -0.00014 -0.00046 0.00013
Sn6 -0.00881 -0.01950 0.00190

Rb1 moved by 0.00184 0.00460 0.01416; energy -75652.823932
F1 -0.00114 -0.00006 -0.00100
F2 -0.00060 0.00036 0.00192
F3 0.00034 0.00056 -0.00105
F4 -0.00187 0.00064 0.00253
F5 0.00124 0.00033 0.00298
F6 0.00554 0.00357 0.00425
F7 -0.00069 0.00123 -0.00317
F8 -0.00146 -0.00019 -0.00201
F9 -0.00356 -0.00140 0.00147
F10 0.00162 -0.00147 -0.00178
F11 -0.00040 -0.00005 -0.00008
F12 -0.00355 -0.00413 0.00556
F13 -0.00108 0.00124 0.00267
F14 -0.00103 0.00573 0.00126
F15 0.00083 0.00050 -0.00069
F16 0.00181 -0.00186 -0.00370
F17 0.00109 0.00060 -0.00261
F18 -0.00064 -0.00099 -0.00043
K1 0.00081 -0.00037 0.00016
K2 -0.00114 0.00100 -0.00258
Rb1 -0.00444 -0.01392 -0.03931
Rb2 0.00075 0.00170 0.00037
Ag1 0.00057 -0.00095 0.00085
Ag2 -0.00088 0.00143 0.00098
Sn1 0.00188 0.00106 0.00238
Sn2 -0.00025 -0.00187 0.01799
Sn3 0.00344 -0.00263 -0.00183
Sn4 0.00148 0.00331 0.01094
Sn5 -0.00142 0.00122 0.00362
Sn6 0.00276 0.00542 0.00036

Rb1 moved by -0.00184 -0.00460 -0.01416; energy -75652.823930
F1 0.00027 -0.00124 0.00121
F2 -0.00072 -0.00007 -0.00187
F3 -0.00070 -0.00036 0.00084
F4 0.00039 -0.00079 -0.00251
F5 -0.00179 -0.00006 -0.00182
F6 -0.00608 -0.00437 -0.00424
F7 0.00159 -0.00272 0.00281
F8 0.00082 0.00028 0.00203
F9 0.00324 0.00105 -0.00216
F10 -0.00032 0.00074 0.00117
F11 0.00112 -0.00017 -0.00092
F12 0.00235 0.00293 -0.00458
F13 0.00085 -0.00134 -0.00336
F14 0.00015 -0.00576 -0.00225
F15 -0.00047 -0.00017 0.00087
F16 -0.00122 0.00210 0.00309
F17 -0.00132 -0.00102 0.00274
F18 0.00034 0.00061 0.00115
K1 -0.00088 0.00056 0.00028
K2 0.00137 -0.00136 0.00222
Rb1 0.00513 0.01350 0.03987
Rb2 -0.00079 -0.00189 0.00023
Ag1 0.00082 -0.00060 -0.00043
Ag2 -0.00025 -0.00031 -0.00143
Sn1 0.00223 0.00085 -0.00304
Sn2 0.00077 0.00228 -0.01799
Sn3 -0.00153 0.00240 0.00084
Sn4 -0.00242 -0.00065 -0.01058
Sn5 -0.00091 0.00070 -0.00365
Sn6 -0.00203 -0.00509 0.00152

Rb2 moved by 0.01500 0.00003 0.00002; energy -75652.823877
F1 -0.00035 -0.00079 0.00051
F2 -0.00012 0.00059 0.00118
F3 -0.00030 0.00016 -0.00005
F4 -0.00133 0.00036 -0.00026
F5 -0.00082 0.00045 0.00067
F6 0.00110 -0.00053 0.00041
F7 0.00033 -0.00145 -0.00241
F8 -0.00064 0.00039 -0.00002
F9 0.00129 -0.00059 -0.00003
F10 0.00057 -0.00023 -0.00045
F11 0.00071 0.00035 -0.00158
F12 -0.00038 -0.00052 -0.00005
F13 0.00405 0.00124 0.00037
F14 0.00351 0.00138 -0.00135
F15 0.01039 -0.00621 0.00242
F16 -0.00038 -0.00085 0.00192
F17 0.00195 0.00021 0.00117
F18 0.00676 -0.00553 -0.00215
K1 0.00207 -0.00484 0.00018
K2 0.00603 -0.00006 -0.00023
Rb1 -0.00024 0.00241 0.00004
Rb2 -0.04944 0.00382 -0.00225
Ag1 0.00052 -0.00081 0.00018
Ag2 -0.00054 0.00062 -0.00018
Sn1 0.00246 0.00041 -0.00034
Sn2 -0.00321 0.00910 0.00053
Sn3 0.00181 -0.00143 -0.00033
Sn4 -0.00235 0.00125 0.00068
Sn5 0.02214 0.00218 0.00033
Sn6 -0.00556 -0.00105 0.00115

Rb2 moved by -0.01500 -0.00003 -0.00002; energy -75652.823878
F1 -0.00050 -0.00053 -0.00030
F2 -0.00122 -0.00027 -0.00115
F3 -0.00005 0.00005 -0.00019
F4 -0.00020 -0.00046 0.00026
F5 0.00032 -0.00023 0.00048
F6 -0.00123 -0.00009 0.00031
F7 0.00034 -0.00010 0.00199
F8 0.00000 -0.00029 0.00005
F9 -0.00178 0.00019 -0.00035
F10 0.00071 -0.00048 -0.00015
F11 -0.00010 -0.00068 0.00051
F12 -0.00070 -0.00050 0.00033
F13 -0.00421 -0.00131 -0.00095
F14 -0.00445 -0.00164 0.00056
F15 -0.00891 0.00613 -0.00232
F16 0.00118 0.00112 -0.00262
F17 -0.00217 -0.00063 -0.00109
F18 -0.00801 0.00551 0.00282
K1 -0.00211 0.00502 0.00022
K2 -0.00580 -0.00031 -0.00006
Rb1 0.00073 -0.00276 -0.00005
Rb2 0.04934 -0.00388 0.00305
Ag1 0.00087 -0.00073 0.00023
Ag2 -0.00059 0.00050 -0.00026
Sn1 0.00164 0.00149 -0.00032
Sn2 0.00372 -0.00876 -0.00023
Sn3 0.00007 0.00123 -0.00052
Sn4 0.00139 0.00140 -0.00036
Sn5 -0.02448 -0.00026 -0.00060
Sn6 0.00626 0.00128 0.00076

Rb2 moved by 0.00540 0.01400 -0.00001; energy -75652.823889
F1 -0.00023 -0.00075 -0.00031
F2 0.00011 0.00019 -0.00155
F3 -0.00020 0.00012 -0.00014
F4 -0.00069 -0.00061 0.00006
F5 -0.00015 -0.00046 0.00055
F6 -0.00240 0.01176 0.00206
F7 -0.00019 -0.00070 -0.00247
F8 -0.00018 -0.00042 0.00011
F9 -0.00296 0.00871 -0.00198
F10 0.00062 -0.00022 -0.00030
F11 0.00095 -0.00019 0.00070
F12 -0.00053 -0.00051 -0.00002
F13 0.00278 0.00226 0.00055
F14 0.00235 0.00242 -0.00126
F15 0.00040 0.00139 0.00016
F16 -0.00105 0.00036 0.00183
F17 0.00074 0.00115 0.00079
F18 -0.00007 0.00131 0.00034
K1 -0.00382 0.00378 0.00019
K2 0.00229 -0.00148 -0.00018
Rb1 0.00249 0.00533 0.00002
Rb2 -0.01407 -0.04584 -0.00093
Ag1 0.00066 -0.00071 0.00028
Ag2 -0.00069 0.00050 -0.00020
Sn1 0.00177 0.00138 -0.00007
Sn2 0.00936 0.01971 0.00053
Sn3 -0.00012 0.00138 -0.00032
Sn4 -0.00099 0.00021 -0.00019
Sn5 0.00665 -0.00578 0.00036
Sn6 -0.00282 -0.00427 0.00143

Rb2 moved by -0.00540 -0.01400 0.00001; energy -75652.823891
F1 -0.00064 -0.00057 0.00051
F2 -0.00143 0.00013 0.00158
F3 -0.00016 0.00009 -0.00009
F4 -0.00083 0.00048 -0.00006
F5 -0.00037 0.00069 0.00060
F6 0.00228 -0.01115 -0.00147
F7 0.00093 -0.00094 0.00205
F8 -0.00045 0.00050 -0.00009
F9 0.00249 -0.01021 0.00147
F10 0.00067 -0.00049 -0.00030
F11 -0.00036 -0.00015 -0.00177
F12 -0.00055 -0.00050 0.00029
F13 -0.00295 -0.00235 -0.00116
F14 -0.00328 -0.00266 0.00044
F15 -0.00009 -0.00104 0.00002
F16 0.00177 0.00001 -0.00253
F17 -0.00096 -0.00156 -0.00067
F18 -0.00019 -0.00172 0.00038
K1 0.00378 -0.00359 0.00022
K2 -0.00206 0.00111 -0.00020
Rb1 -0.00200 -0.00568 0.00005
Rb2 0.01410 0.04556 0.00186
Ag1 0.00072 -0.00083 0.00014
Ag2 -0.00043 0.00061 -0.00025
Sn1 0.00234 0.00052 -0.00059
Sn2 -0.00888 -0.01935 -0.00049
Sn3 0.00200 -0.00158 -0.00053
Sn4 0.00003 0.00243 0.00051
Sn5 -0.00898 0.00772 -0.00037
Sn6 0.00353 0.00450 0.00046

Rb2 moved by 0.00184 0.00460 0.01416; energy -75652.823932
F1 0.00045 -0.00146 -0.00168
F2 0.00104 -0.00182 -0.00392
F3 0.00076 0.00047 -0.00207
F4 -0.00020 0.00041 -0.00076
F5 -0.00083 -0.00055 -0.00017
F6 -0.00104 0.00141 0.00320
F7 -0.00003 -0.00097 0.00015
F8 -0.00100 -0.00034 -0.00096
F9 -0.00105 0.00458 0.00152
F10 -0.00009 0.00061 -0.00141
F11 -0.00080 0.00190 -0.00319
F12 -0.00145 -0.00182 -0.00268
F13 0.00567 0.00296 0.00288
F14 -0.00381 -0.00195 0.00217
F15 -0.00151 0.00087 0.00258
F16 0.00036 0.00047 0.00140
F17 0.00457 0.00232 0.00487
F18 0.00100 0.00004 0.00286
K1 -0.00121 0.00124 -0.00220
K2 0.00084 -0.00054 -0.00031
Rb1 0.00093 0.00160 0.00008
Rb2 -0.00721 -0.01543 -0.03893
Ag1 0.00075 -0.00067 0.00092
Ag2 -0.00028 -0.00034 0.00098
Sn1 0.00177 0.00178 0.00251
Sn2 0.00372 0.00746 0.00011
Sn3 0.00042 0.00051 0.00323
Sn4 -0.00292 -0.00119 0.01072
Sn5 0.00234 -0.00105 -0.00104
Sn6 -0.00120 -0.00046 0.01919

Rb2 moved by -0.00184 -0.00460 -0.01416; energy -75652.823926
F1 -0.00134 0.00017 0.00190
F2 -0.00234 0.00210 0.00392
F3 -0.00111 -0.00026 0.00183
F4 -0.00133 -0.00053 0.00079
F5 0.00032 0.00078 0.00134
F6 0.00093 -0.00198 -0.00251
F7 0.00083 -0.00057 -0.00057
F8 0.00035 0.00043 0.00096
F9 0.00055 -0.00521 -0.00186
F10 0.00138 -0.00134 0.00081
F11 0.00138 -0.00219 0.00211
F12 0.00037 0.00080 0.00297
F13 -0.00551 -0.00288 -0.00295
F14 0.00274 0.00161 -0.00278
F15 0.00184 -0.00051 -0.00239
F16 0.00027 -0.00023 -0.00209
F17 -0.00505 -0.00278 -0.00558
F18 -0.00125 -0.00045 -0.00212
K1 0.00117 -0.00106 0.00260
K2 -0.00059 0.00016 -0.00009
Rb1 -0.00042 -0.00191 -0.00011
Rb2 0.00740 0.01554 0.03916
Ag1 0.00063 -0.00088 -0.00050
Ag2 -0.00084 0.00146 -0.00140
Sn1 0.00234 0.00012 -0.00314
Sn2 -0.00326 -0.00723 0.00024
Sn3 0.00144 -0.00069 -0.00411
Sn4 0.00200 0.00389 -0.01054
Sn5 -0.00475 0.00302 0.00112
Sn6 0.00187 0.00065 -0.01695

Ag1 moved by 0.01500 0.00003 0.00002; energy -75652.824163
F1 -0.00024 -0.00016 -0.00019
F2 -0.00038 -0.00081 -0.00081
F3 0.00070 -0.00034 -0.00066
F4 -0.00051 0.00056 -0.00161
F5 -0.00001 0.00067 0.00210
F6 -0.00010 -0.00047 0.00043
F7 0.00049 -0.00128 0.00039
F8 0.00075 -0.00055 0.00023
F9 0.00000 -0.00021 0.00024
F10 0.00298 -0.00084 -0.00205
F11 0.00161 -0.00280 0.00127
F12 -0.00433 -0.00185 -0.00099
F13 0.00014 -0.00009 -0.00071
F14 -0.00053 -0.00036 -0.00052
F15 0.00063 0.00081 -0.00154
F16 0.00177 -0.00264 -0.00215
F17 -0.00461 -0.00144 0.00066
F18 -0.00001 0.00023 0.00182
K1 0.00005 -0.00003 0.00013
K2 0.00018 -0.00027 -0.00020
Rb1 0.00002 -0.00018 -0.00011
Rb2 -0.00018 -0.00004 0.00038
Ag1 -0.01196 -0.00028 0.00023
Ag2 0.00309 -0.00686 -0.00021
Sn1 -0.00336 0.01508 0.00133
Sn2 0.00068 0.00037 -0.00094
Sn3 -0.00105 0.00098 0.00285
Sn4 0.01782 -0.00003 0.00092
Sn5 -0.00438 0.00225 -0.00208
Sn6 0.00077 0.00061 0.00183

Ag1 moved by -0.01500 -0.00003 -0.00002; energy -75652.824143
F1 -0.00072 -0.00117 0.00042
F2 -0.00086 0.00101 0.00081
F3 -0.00102 0.00052 0.00044
F4 -0.00097 -0.00064 0.00155
F5 -0.00054 -0.00047 -0.00102
F6 -0.00003 -0.00010 0.00029
F7 0.00048 -0.00028 -0.00074
F8 -0.00137 0.00061 -0.00023
F9 -0.00049 -0.00024 -0.00064
F10 -0.00122 0.00021 0.00139
F11 -0.00108 0.00258 -0.00235
F12 0.00323 0.00088 0.00135
F13 -0.00037 -0.00001 0.00000
F14 -0.00035 0.00013 -0.00042
F15 -0.00031 -0.00052 0.00181
F16 -0.00121 0.00295 0.00152
F17 0.00439 0.00106 -0.00062
F18 -0.00024 -0.00057 -0.00101
K1 -0.00009 0.00021 0.00029
K2 0.00005 -0.00010 -0.00018
Rb1 0.00047 -0.00017 0.00009
Rb2 0.00017 -0.00011 0.00022
Ag1 0.01319 -0.00207 0.00025
Ag2 -0.00441 0.00846 -0.00023
Sn1 0.00730 -0.01301 -0.00196
Sn2 -0.00020 -0.00001 0.00128
Sn3 0.00296 -0.00112 -0.00318
Sn4 -0.01871 0.00259 -0.00067
Sn5 0.00205 -0.00025 0.00150
Sn6 -0.00008 -0.00037 0.00006

Ag1 moved by 0.00540 0.01400 -0.00001; energy -75652.824103
F1 -0.00067 -0.00434 -0.00105
F2 0.00057 -0.00221 0.00050
F3 -0.00289 -0.00268 0.00250
F4 0.00101 0.00113 -0.00348
F5 -0.00115 -0.00070 -0.00007
F6 0.00027 0.00012 -0.00072
F7 0.00152 -0.00294 -0.00072
F8 -0.00272 -0.00178 -0.00260
F9 -0.00064 -0.00033 -0.00088
F10 0.00652 0.00088 -0.00173
F11 -0.00319 0.00261 -0.00134
F12 -0.00093 0.00016 0.00074
F13 -0.00049 -0.00015 0.00039
F14 -0.00012 0.00024 0.00068
F15 -0.00062 -0.00060 0.00058
F16 -0.00317 0.00274 0.00042
F17 -0.00037 0.00046 -0.00106
F18 0.00153 0.00087 0.00399
K1 -0.00008 -0.00013 0.00078
K2 0.00009 -0.00032 -0.00087
Rb1 0.00017 -0.00013 -0.00023
Rb2 -0.00011 0.00001 0.00040
Ag1 -0.00317 -0.01920 0.00195
Ag2 -0.00769 0.00512 -0.00037
Sn1 0.00695 0.02126 0.00140
Sn2 0.00079 0.00026 0.00293
Sn3 0.00091 0.00082 0.01476
Sn4 0.00846 -0.00428 0.00135
Sn5 -0.00159 0.00279 -0.01631
Sn6 0.00080 0.00033 -0.00191

Ag1 moved by -0.00540 -0.01400 0.00001; energy -75652.824122
F1 -0.00018 0.00291 0.00127
F2 -0.00184 0.00245 -0.00050
F3 0.00254 0.00290 -0.00267
F4 -0.00253 -0.00123 0.00348
F5 0.00060 0.00090 0.00115
F6 -0.00041 -0.00069 0.00145
F7 -0.00058 0.00141 0.00038
F8 0.00208 0.00189 0.00257
F9 0.00016 -0.00013 0.00050
F10 -0.00469 -0.00143 0.00104
F11 0.00376 -0.00288 0.00028
F12 -0.00015 -0.00120 -0.00044
F13 0.00027 0.00004 -0.00111
F14 -0.00077 -0.00047 -0.00162
F15 0.00094 0.00090 -0.00032
F16 0.00376 -0.00249 -0.00107
F17 0.00014 -0.00089 0.00118
F18 -0.00180 -0.00124 -0.00324
K1 0.00003 0.00031 -0.00036
K2 0.00014 -0.00005 0.00049
Rb1 0.00032 -0.00023 0.00023
Rb2 0.00009 -0.00016 0.00018
Ag1 0.00416 0.01662 -0.00147
Ag2 0.00626 -0.00381 -0.00007
Sn1 -0.00277 -0.01897 -0.00202
Sn2 -0.00029 0.00011 -0.00263
Sn3 0.00101 -0.00083 -0.01536
Sn4 -0.00948 0.00704 -0.00109
Sn5 -0.00068 -0.00068 0.01599
Sn6 -0.00009 -0.00009 0.00385

Ag1 moved by 0.00184 0.00460 0.01416; energy -75652.823379
F1 -0.00076 -0.00225 -0.00040
F2 0.00238 -0.00389 -0.00060
F3 -0.00143 -0.00127 0.00176
F4 0.00164 0.00220 -0.00413
F5 -0.00279 -0.00190 -0.00385
F6 0.00017 -0.00014 -0.00029
F7 -0.00182 0.00200 -0.00130
F8 -0.00084 0.00009 -0.00013
F9 -0.00049 -0.00019 -0.00070
F10 0.00093 -0.00068 -0.00153
F11 -0.00224 0.00328 0.00032
F12 -0.00013 -0.00014 0.00112
F13 -0.00012 -0.00013 -0.00040
F14 -0.00045 0.00001 -0.00039
F15 0.00223 0.00165 -0.00381
F16 0.00030 -0.00124 0.00129
F17 -0.00039 -0.00034 0.00071
F18 -0.00140 -0.00181 -0.00158
K1 -0.00012 -0.00018 0.00132
K2 0.00017 -0.00005 0.00055
Rb1 0.00027 -0.00023 0.00058
Rb2 -0.00007 0.00004 0.00102
Ag1 -0.00030 -0.00424 -0.12112
Ag2 -0.00273 0.00197 -0.00126
Sn1 0.00410 0.00615 -0.00167
Sn2 0.00054 -0.00021 0.00042
Sn3 0.00294 0.01087 0.07089
Sn4 0.00154 0.00016 -0.00171
Sn5 -0.00146 -0.01001 0.06557
Sn6 0.00034 0.00049 -0.00064

Ag1 moved by -0.00184 -0.00460 -0.01416; energy -75652.823370
F1 -0.00004 0.00093 0.00060
F2 -0.00362 0.00407 0.00059
F3 0.00103 0.00140 -0.00191
F4 -0.00314 -0.00229 0.00407
F5 0.00225 0.00210 0.00493
F6 -0.00030 -0.00042 0.00100
F7 0.00275 -0.00354 0.00094
F8 0.00017 0.00000 0.00009
F9 -0.00001 -0.00027 0.00030
F10 0.00023 -0.00014 0.00095
F11 0.00272 -0.00345 -0.00144
F12 -0.00092 -0.00086 -0.00078
F13 -0.00011 0.00002 -0.00031
F14 -0.00043 -0.00022 -0.00053
F15 -0.00187 -0.00133 0.00402
F16 0.00020 0.00156 -0.00186
F17 0.00020 -0.00008 -0.00063
F18 0.00113 0.00143 0.00238
K1 0.00007 0.00035 -0.00089
K2 0.00006 -0.00032 -0.00093
Rb1 0.00022 -0.00012 -0.00058
Rb2 0.00005 -0.00019 -0.00043
Ag1 0.00196 0.00427 0.12261
Ag2 0.00160 -0.00087 0.00078
Sn1 0.00008 -0.00414 0.00101
Sn2 -0.00004 0.00056 -0.00007
Sn3 -0.00114 -0.01171 -0.07610
Sn4 -0.00251 0.00247 0.00195
Sn5 -0.00096 0.01102 -0.06223
Sn6 0.00036 -0.00024 0.00252

Ag2 moved by 0.01500 0.00003 0.00002; energy -75652.823783
F1 0.00225 -0.00736 -0.00006
F2 -0.00183 0.00157 -0.00051
F3 -0.00367 -0.00289 0.00467
F4 -0.00088 0.00016 0.00033
F5 -0.00031 0.00001 0.00079
F6 -0.00134 -0.00109 0.00147
F7 -0.00067 0.00064 0.00024
F8 -0.00474 -0.00209 -0.00494
F9 0.00107 0.00043 0.00200
F10 -0.00218 0.00500 0.00061
F11 0.00062 -0.00238 -0.00003
F12 -0.00154 -0.00092 -0.00038
F13 0.00124 0.00060 -0.00269
F14 -0.00175 -0.00097 -0.00162
F15 0.00015 0.00009 -0.00014
F16 0.00072 -0.00216 -0.00069
F17 -0.00113 -0.00021 0.00061
F18 -0.00026 0.00001 0.00002
K1 -0.00020 0.00014 0.00070
K2 -0.00006 -0.00017 -0.00062
Rb1 0.00025 -0.00034 -0.00028
Rb2 0.00002 -0.00022 0.00063
Ag1 0.00458 -0.00989 0.00033
Ag2 -0.06186 -0.01304 -0.00096
Sn1 0.04908 0.01877 -0.00040
Sn2 0.00317 -0.00180 -0.01154
Sn3 0.00167 -0.00072 -0.00264
Sn4 0.01472 0.02096 -0.00023
Sn5 -0.00059 0.00020 0.00205
Sn6 0.00350 -0.00230 0.01333

Ag2 moved by -0.01500 -0.00003 -0.00002; energy -75652.823815
F1 -0.00314 0.00618 0.00027
F2 0.00051 -0.00126 0.00053
F3 0.00341 0.00316 -0.00496
F4 -0.00065 -0.00028 -0.00031
F5 -0.00020 0.00022 0.00037
F6 0.00122 0.00053 -0.00072
F7 0.00157 -0.00211 -0.00060
F8 0.00421 0.00223 0.00501
F9 -0.00157 -0.00090 -0.00240
F10 0.00351 -0.00577 -0.00124
F11 -0.00003 0.00211 -0.00100
F12 0.00045 -0.00013 0.00066
F13 -0.00147 -0.00071 0.00199
F14 0.00087 0.00075 0.00066
F15 0.00021 0.00024 0.00034
F16 -0.00011 0.00242 0.00001
F17 0.00088 -0.00026 -0.00046
F18 -0.00003 -0.00040 0.00071
K1 0.00016 0.00005 -0.00031
K2 0.00029 -0.00021 0.00027
Rb1 0.00023 -0.00001 0.00028
Rb2 -0.00004 0.00007 -0.00006
Ag1 -0.00293 0.00794 0.00010
Ag2 0.05779 0.01446 0.00054
Sn1 -0.04217 -0.01609 -0.00024
Sn2 -0.00263 0.00217 0.01189
Sn3 0.00020 0.00050 0.00179
Sn4 -0.01603 -0.01916 0.00051
Sn5 -0.00175 0.00171 -0.00211
Sn6 -0.00276 0.00257 -0.01147

Ag2 moved by 0.00540 0.01400 -0.00001; energy -75652.823840
F1 0.00357 -0.00519 0.00107
F2 -0.00007 -0.00156 0.00047
F3 0.00006 -0.00068 0.00033
F4 -0.00073 -0.00016 -0.00035
F5 0.00000 0.00012 0.00049
F6 0.00122 0.00056 -0.00201
F7 0.00095 -0.00237 -0.00061
F8 -0.00058 -0.00082 -0.00056
F9 -0.00167 -0.00080 -0.00099
F10 -0.00558 0.00525 -0.00042
F11 -0.00192 0.00216 0.00060
F12 -0.00461 -0.00462 -0.00488
F13 -0.00158 -0.00063 0.00048
F14 0.00092 0.00076 0.00192
F15 0.00043 0.00015 0.00020
F16 -0.00201 0.00251 -0.00149
F17 -0.00489 -0.00293 0.00506
F18 -0.00018 -0.00028 0.00070
K1 -0.00029 0.00014 0.00011
K2 -0.00015 -0.00013 -0.00004
Rb1 0.00036 -0.00034 0.00078
Rb2 0.00006 -0.00021 -0.00047
Ag1 -0.00499 0.00312 0.00024
Ag2 -0.03464 -0.04488 -0.00030
Sn1 0.02837 0.00987 -0.00069
Sn2 -0.00012 0.00112 0.00888
Sn3 0.00018 0.00099 0.00165
Sn4 0.02938 0.03542 -0.00001
Sn5 -0.00152 0.00200 -0.00208
Sn6 0.00002 0.00145 -0.00805

Ag2 moved by -0.00540 -0.01400 0.00001; energy -75652.823818
F1 -0.00441 0.00386 -0.00083
F2 -0.00127 0.00187 -0.00045
F3 -0.00036 0.00091 -0.00059
F4 -0.00079 0.00003 0.00036
F5 -0.00050 0.00012 0.00068
F6 -0.00134 -0.00112 0.00272
F7 -0.00008 0.00091 0.00025
F8 -0.00001 0.00091 0.00059
F9 0.00119 0.00035 0.00065
F10 0.00677 -0.00591 -0.00019
F11 0.00250 -0.00243 -0.00164
F12 0.00345 0.00351 0.00513
F13 0.00136 0.00053 -0.00124
F14 -0.00179 -0.00098 -0.00285
F15 -0.00006 0.00018 -0.00001
F16 0.00261 -0.00224 0.00081
F17 0.00457 0.00243 -0.00488
F18 -0.00012 -0.00010 0.00004
K1 0.00024 0.00004 0.00029
K2 0.00038 -0.00024 -0.00032
Rb1 0.00012 -0.00002 -0.00077
Rb2 -0.00008 0.00005 0.00104
Ag1 0.00662 -0.00491 0.00018
Ag2 0.03388 0.04848 -0.00013
Sn1 -0.02318 -0.00793 0.00004
Sn2 0.00062 -0.00083 -0.00867
Sn3 0.00171 -0.00120 -0.00251
Sn4 -0.03189 -0.03493 0.00029
Sn5 -0.00080 -0.00007 0.00203
Sn6 0.00068 -0.00128 0.01006

Ag2 moved by 0.00184 0.00460 0.01416; energy -75652.823664
F1 0.00115 -0.00165 -0.00009
F2 -0.00354 0.00481 -0.00252
F3 -0.00247 -0.00095 0.00139
F4 -0.00060 0.00018 -0.00072
F5 -0.00051 0.00004 -0.00002
F6 0.00309 0.00227 -0.00508
F7 0.00365 -0.00650 -0.00293
F8 0.00199 0.00027 0.00123
F9 -0.00400 -0.00158 -0.00406
F10 -0.00095 0.00150 -0.00065
F11 0.00022 0.00008 0.00259
F12 -0.00062 -0.00031 -0.00027
F13 0.00266 0.00087 -0.00378
F14 -0.00276 -0.00210 -0.00429
F15 0.00061 0.00020 -0.00041
F16 -0.00113 0.00145 0.00205
F17 -0.00308 -0.00245 0.00281
F18 -0.00033 -0.00048 -0.00014
K1 -0.00028 0.00008 0.00090
K2 0.00020 -0.00015 0.00058
Rb1 0.00025 -0.00021 0.00145
Rb2 0.00005 -0.00011 0.00123
Ag1 -0.00119 0.00037 -0.00074
Ag2 -0.01191 -0.01546 -0.07595
Sn1 0.01114 0.00397 -0.00091
Sn2 -0.01096 0.01373 0.04950
Sn3 0.00116 -0.00011 -0.00002
Sn4 0.00960 0.01308 -0.00122
Sn5 -0.00161 0.00183 -0.00099
Sn6 0.01020 -0.01264 0.04112

Ag2 moved by -0.00184 -0.00460 -0.01416; energy -75652.823673
F1 -0.00201 0.00032 0.00027
F2 0.00217 -0.00445 0.00257
F3 0.00212 0.00117 -0.00162
F4 -0.00094 -0.00031 0.00077
F5 0.00003 0.00019 0.00121
F6 -0.00326 -0.00285 0.00589
F7 -0.00282 0.00511 0.00258
F8 -0.00265 -0.00018 -0.00125
F9 0.00355 0.00115 0.00382
F10 0.00222 -0.00221 0.00007
F11 0.00048 -0.00056 -0.00377
F12 -0.00048 -0.00073 0.00056
F13 -0.00285 -0.00096 0.00298
F14 0.00185 0.00188 0.00328
F15 -0.00023 0.00013 0.00059
F16 0.00182 -0.00140 -0.00262
F17 0.00285 0.00205 -0.00270
F18 0.00003 0.00009 0.00086
K1 0.00024 0.00011 -0.00051
K2 0.00004 -0.00022 -0.00095
Rb1 0.00024 -0.00014 -0.00147
Rb2 -0.00007 -0.00004 -0.00065
Ag1 0.00257 -0.00189 0.00119
Ag2 0.01236 0.01509 0.07466
Sn1 -0.00701 -0.00209 0.00022
Sn2 0.01055 -0.01248 -0.04665
Sn3 0.00075 -0.00012 -0.00093
Sn4 -0.01065 -0.01054 0.00160
Sn5 -0.00070 0.00007 0.00102
Sn6 -0.01015 0.01381 -0.04097

Sn1 moved by 0.01500 0.00003 0.00002; energy -75652.822189
F1 0.00674 0.00637 -0.00084
F2 -0.00273 0.00189 -0.00186
F3 0.07185 0.04054 -0.07710
F4 -0.00049 0.00052 0.00023
F5 -0.00050 -0.00114 0.00038
F6 -0.00335 -0.00127 0.00239
F7 -0.00160 0.00039 0.00166
F8 0.09625 0.02771 0.09237
F9 0.00039 -0.00022 0.00119
F10 0.03110 -0.01208 -0.00804
F11 0.00136 -0.00213 -0.00142
F12 -0.00486 0.00287 -0.00142
F13 0.00065 0.00008 -0.00161
F14 -0.00346 -0.00127 -0.00249
F15 -0.00007 -0.00117 0.00093
F16 0.00126 -0.00165 0.00057
F17 -0.00459 0.00303 0.00066
F18 0.00031 0.00071 0.00056
K1 -0.00173 -0.00003 0.00291
K2 -0.00126 -0.00052 -0.00257
Rb1 0.00057 -0.00057 -0.00010
Rb2 0.00040 -0.00054 0.00008
Ag1 -0.00458 0.00660 0.00067
Ag2 0.04380 0.01024 0.00021
Sn1 -0.27692 -0.06444 -0.01112
Sn2 0.01205 -0.00048 -0.00503
Sn3 0.00057 0.00522 0.00002
Sn4 0.03143 -0.02360 0.00416
Sn5 -0.00255 0.00521 -0.00160
Sn6 0.00998 -0.00026 0.00626

Sn1 moved by -0.01500 -0.00003 -0.00002; energy -75652.822142
F1 -0.00783 -0.00744 0.00103
F2 0.00150 -0.00168 0.00190
F3 -0.07127 -0.03861 0.07331
F4 -0.00103 -0.00065 -0.00023
F5 -0.00002 0.00139 0.00074
F6 0.00327 0.00071 -0.00169
F7 0.00258 -0.00195 -0.00203
F8 -0.09403 -0.02622 -0.08667
F9 -0.00093 -0.00025 -0.00163
F10 -0.02793 0.00905 0.00698
F11 -0.00085 0.00191 0.00037
F12 0.00380 -0.00392 0.00171
F13 -0.00093 -0.00021 0.00095
F14 0.00262 0.00106 0.00159
F15 0.00042 0.00150 -0.00069
F16 -0.00073 0.00196 -0.00122
F17 0.00437 -0.00346 -0.00052
F18 -0.00059 -0.00110 0.00019
K1 0.00169 0.00021 -0.00255
K2 0.00149 0.00015 0.00225
Rb1 -0.00008 0.00021 0.00010
Rb2 -0.00042 0.00039 0.00049
Ag1 0.00605 -0.00800 -0.00025
Ag2 -0.04747 -0.00988 -0.00065
Sn1 0.27814 0.06626 0.00879
Sn2 -0.01163 0.00086 0.00552
Sn3 0.00129 -0.00548 -0.00079
Sn4 -0.03233 0.02597 -0.00385
Sn5 0.00019 -0.00331 0.00147
Sn6 -0.00933 0.00052 -0.00452

Sn1 moved by 0.00540 0.01400 -0.00001; energy -75652.822499
F1 0.00630 0.03526 0.01124
F2 -0.00221 0.00150 -0.00157
F3 0.06466 0.05609 -0.08113
F4 -0.00119 -0.00036 0.00010
F5 -0.00153 -0.00182 -0.00037
F6 -0.00198 -0.00097 0.00220
F7 -0.00065 0.00067 0.00150
F8 0.05923 0.03232 0.06074
F9 0.00136 0.00053 0.00045
F10 0.00520 0.00170 0.00403
F11 0.00066 -0.00093 -0.00129
F12 0.00328 -0.00607 0.00070
F13 0.00154 0.00060 -0.00118
F14 -0.00240 -0.00059 -0.00282
F15 -0.00124 -0.00137 0.00106
F16 0.00060 -0.00073 0.00056
F17 0.00353 -0.00535 0.00088
F18 -0.00035 -0.00035 0.00015
K1 -0.00049 -0.00099 0.00188
K2 -0.00043 -0.00179 -0.00209
Rb1 -0.00013 0.00041 -0.00011
Rb2 -0.00037 0.00038 0.00090
Ag1 0.01179 0.01675 -0.00112
Ag2 0.03167 0.00687 -0.00004
Sn1 -0.15921 -0.19103 0.01179
Sn2 0.00345 -0.00291 -0.00348
Sn3 0.00368 0.00917 0.00123
Sn4 -0.02934 0.04931 -0.00760
Sn5 0.00128 0.00749 -0.00166
Sn6 0.00330 -0.00376 0.00511

Sn1 moved by -0.00540 -0.01400 0.00001; energy -75652.822472
F1 -0.00846 -0.03164 -0.01017
F2 0.00087 -0.00112 0.00160
F3 -0.06287 -0.05520 0.07676
F4 -0.00037 0.00021 -0.00002
F5 0.00105 0.00209 0.00156
F6 0.00186 0.00039 -0.00142
F7 0.00151 -0.00206 -0.00187
F8 -0.05881 -0.03278 -0.05886
F9 -0.00186 -0.00098 -0.00081
F10 -0.00298 -0.00330 -0.00480
F11 -0.00002 0.00054 0.00023
F12 -0.00435 0.00502 -0.00043
F13 -0.00178 -0.00071 0.00043
F14 0.00152 0.00035 0.00183
F15 0.00163 0.00172 -0.00091
F16 0.00007 0.00086 -0.00122
F17 -0.00379 0.00489 -0.00071
F18 0.00002 -0.00007 0.00052
K1 0.00045 0.00117 -0.00154
K2 0.00067 0.00143 0.00179
Rb1 0.00061 -0.00076 0.00011
Rb2 0.00035 -0.00053 -0.00032
Ag1 -0.01053 -0.01862 0.00156
Ag2 -0.03363 -0.00563 -0.00040
Sn1 0.16166 0.18889 -0.01082
Sn2 -0.00301 0.00327 0.00368
Sn3 -0.00180 -0.00945 -0.00228
Sn4 0.02819 -0.04637 0.00783
Sn5 -0.00359 -0.00562 0.00182
Sn6 -0.00261 0.00401 -0.00307

Sn1 moved by 0.00184 0.00460 0.01416; energy -75652.822081
F1 0.00312 0.01316 0.01724
F2 0.00114 0.00041 -0.00026
F3 -0.05069 -0.03256 0.09191
F4 -0.00098 -0.00175 -0.00344
F5 0.00042 0.00209 -0.00237
F6 -0.00364 -0.00080 0.00024
F7 -0.00157 -0.00095 0.00060
F8 0.11091 0.04095 0.14351
F9 0.00278 -0.00024 -0.00257
F10 0.00140 0.00103 0.01437
F11 -0.00090 -0.00068 -0.00114
F12 0.00222 -0.00066 0.00351
F13 -0.00229 0.00025 -0.00263
F14 0.00198 0.00014 -0.00139
F15 -0.00159 -0.00291 -0.00147
F16 0.00106 0.00100 -0.00036
F17 -0.00004 -0.00356 0.00344
F18 0.00025 0.00161 -0.00257
K1 -0.00049 -0.00084 0.01121
K2 0.00012 0.00014 0.00935
Rb1 0.00021 -0.00031 0.00277
Rb2 -0.00014 0.00034 0.00323
Ag1 0.00591 0.00618 -0.00213
Ag2 0.01029 0.00235 -0.00055
Sn1 -0.06728 -0.04987 -0.28318
Sn2 0.00480 -0.00221 0.00226
Sn3 -0.00029 -0.00372 0.00553
Sn4 -0.01711 0.02430 -0.01113
Sn5 0.00092 0.00692 0.00237
Sn6 -0.00050 0.00021 0.00369

Sn1 moved by -0.00184 -0.00460 -0.01416; energy -75652.822123
F1 -0.00427 -0.01352 -0.01712
F2 -0.00246 -0.00009 0.00026
F3 0.05355 0.03547 -0.09542
F4 -0.00053 0.00166 0.00344
F5 -0.00093 -0.00185 0.00350
F6 0.00349 0.00021 0.00054
F7 0.00245 -0.00049 -0.00092
F8 -0.10215 -0.03847 -0.13341
F9 -0.00322 -0.00021 0.00221
F10 0.00007 -0.00195 -0.01488
F11 0.00149 0.00036 0.00005
F12 -0.00330 -0.00037 -0.00326
F13 0.00212 -0.00036 0.00187
F14 -0.00288 -0.00037 0.00042
F15 0.00193 0.00320 0.00168
F16 -0.00044 -0.00080 -0.00025
F17 -0.00021 0.00313 -0.00326
F18 -0.00055 -0.00198 0.00330
K1 0.00046 0.00100 -0.01074
K2 0.00013 -0.00049 -0.00977
Rb1 0.00028 -0.00004 -0.00276
Rb2 0.00012 -0.00049 -0.00265
Ag1 -0.00448 -0.00776 0.00256
Ag2 -0.01142 -0.00116 0.00022
Sn1 0.05896 0.04595 0.27563
Sn2 -0.00434 0.00256 -0.00210
Sn3 0.00214 0.00340 -0.00634
Sn4 0.01613 -0.02164 0.01137
Sn5 -0.00323 -0.00495 -0.00245
Sn6 0.00112 0.00007 -0.00166

Sn2 moved by 0.01500 0.00003 0.00002; energy -75652.822684
F1 -0.00250 0.00133 0.00073
F2 -0.00022 -0.00073 0.00093
F3 0.00030 0.00103 -0.00165
F4 -0.00179 -0.00012 0.00142
F5 -0.00166 0.00024 -0.00139
F6 0.07183 0.03695 -0.07283
F7 0.01547 -0.01042 -0.01830
F8 -0.01094 -0.00050 -0.00976
F9 0.08429 0.03217 0.08020
F10 0.00224 -0.00276 -0.00133
F11 -0.00036 -0.00003 -0.00148
F12 0.00026 -0.00012 0.00058
F13 -0.00017 -0.00038 -0.00010
F14 0.00042 -0.00023 -0.00019
F15 -0.00519 0.00366 -0.00006
F16 0.00234 0.00908 0.01039
F17 0.00181 -0.00236 -0.00059
F18 -0.00438 0.00333 0.00071
K1 0.02080 -0.00183 -0.00148
K2 0.00102 -0.00138 -0.00013
Rb1 -0.00568 -0.00132 0.00057
Rb2 -0.00348 0.01108 0.00082
Ag1 0.00113 -0.00036 0.00033
Ag2 0.00230 -0.00097 -0.01141
Sn1 0.01384 -0.00019 0.00317
Sn2 -0.20896 -0.04734 0.01772
Sn3 0.00294 -0.00012 0.00023
Sn4 -0.00378 0.00486 0.00114
Sn5 0.02838 -0.03369 0.00116
Sn6 -0.00026 0.00113 0.00062

Sn2 moved by -0.01500 -0.00003 -0.00002; energy -75652.822684
F1 0.00166 -0.00268 -0.00050
F2 -0.00111 0.00103 -0.00089
F3 -0.00064 -0.00081 0.00143
F4 0.00024 0.00000 -0.00140
F5 0.00116 -0.00001 0.00254
F6 -0.07413 -0.03993 0.07796
F7 -0.01504 0.01021 0.01843
F8 0.01036 0.00063 0.01006
F9 -0.08104 -0.03023 -0.07512
F10 -0.00095 0.00205 0.00074
F11 0.00094 -0.00027 0.00043
F12 -0.00134 -0.00091 -0.00028
F13 -0.00006 0.00026 -0.00060
F14 -0.00130 0.00002 -0.00073
F15 0.00552 -0.00339 0.00026
F16 -0.00134 -0.00943 -0.01092
F17 -0.00201 0.00198 0.00068
F18 0.00409 -0.00365 0.00002
K1 -0.02087 0.00201 0.00203
K2 -0.00079 0.00100 -0.00025
Rb1 0.00616 0.00097 -0.00066
Rb2 0.00345 -0.01123 -0.00026
Ag1 0.00026 -0.00119 0.00010
Ag2 -0.00351 0.00204 0.01096
Sn1 -0.00982 0.00203 -0.00415
Sn2 0.20798 0.04703 -0.02807
Sn3 -0.00106 -0.00008 -0.00111
Sn4 0.00284 -0.00217 -0.00082
Sn5 -0.03064 0.03560 -0.00115
Sn6 0.00097 -0.00088 0.00133

Sn2 moved by 0.00540 0.01400 -0.00001; energy -75652.822808
F1 -0.00202 0.00142 0.00124
F2 -0.00124 0.00067 0.00076
F3 0.00009 0.00070 -0.00062
F4 -0.00106 0.00052 0.00043
F5 -0.00057 0.00058 0.00021
F6 0.06065 0.05126 -0.07134
F7 -0.00001 0.02180 0.02442
F8 -0.00212 0.00283 -0.00184
F9 0.06092 0.03989 0.06504
F10 0.00138 -0.00198 -0.00062
F11 0.00014 -0.00050 -0.00095
F12 0.00026 -0.00009 0.00146
F13 -0.00014 -0.00070 0.00022
F14 -0.00115 -0.00110 -0.00218
F15 0.00348 -0.00577 0.00043
F16 0.01387 0.00003 -0.01522
F17 -0.00300 -0.00832 0.00393
F18 0.00186 -0.00625 0.00042
K1 0.00929 -0.00591 -0.00035
K2 -0.00077 0.00102 0.00029
Rb1 -0.00298 -0.00458 -0.00045
Rb2 0.00704 0.02026 0.00143
Ag1 0.00102 -0.00061 -0.00016
Ag2 -0.00136 0.00175 0.00839
Sn1 0.00570 -0.00230 -0.00033
Sn2 -0.11779 -0.16050 -0.01428
Sn3 0.00176 -0.00076 -0.00071
Sn4 0.00212 0.01032 0.00231
Sn5 -0.03637 0.04492 -0.00336
Sn6 0.00101 0.00141 0.00147

Sn2 moved by -0.00540 -0.01400 0.00001; energy -75652.822797
F1 0.00115 -0.00272 -0.00101
F2 -0.00008 -0.00037 -0.00073
F3 -0.00044 -0.00050 0.00039
F4 -0.00048 -0.00064 -0.00040
F5 0.00007 -0.00035 0.00097
F6 -0.06379 -0.05299 0.07641
F7 -0.00055 -0.02128 -0.02374
F8 0.00139 -0.00276 0.00179
F9 -0.05888 -0.04006 -0.06226
F10 -0.00007 0.00123 0.00003
F11 0.00045 0.00020 -0.00011
F12 -0.00135 -0.00094 -0.00116
F13 -0.00009 0.00058 -0.00096
F14 0.00027 0.00088 0.00121
F15 -0.00316 0.00612 -0.00022
F16 -0.01263 -0.00103 0.01495
F17 0.00271 0.00784 -0.00360
F18 -0.00213 0.00589 0.00032
K1 -0.00933 0.00610 0.00075
K2 0.00101 -0.00140 -0.00065
Rb1 0.00347 0.00423 0.00036
Rb2 -0.00705 -0.02041 -0.00071
Ag1 0.00035 -0.00092 0.00057
Ag2 0.00026 -0.00055 -0.00873
Sn1 -0.00159 0.00420 -0.00026
Sn2 0.11960 0.16106 0.00547
Sn3 0.00012 0.00056 -0.00019
Sn4 -0.00298 -0.00768 -0.00231
Sn5 0.03409 -0.04311 0.00333
Sn6 -0.00032 -0.00118 0.00053

Sn2 moved by 0.00184 0.00460 0.01416; energy -75652.821648
F1 0.00090 -0.00011 0.00080
F2 -0.00132 0.00306 -0.00530
F3 0.00141 0.00222 -0.00435
F4 0.00213 0.00115 -0.00629
F5 -0.00361 -0.00033 -0.00606
F6 -0.05188 -0.03179 0.09171
F7 -0.01025 0.02815 0.04355
F8 -0.00617 0.00199 0.00344
F9 0.09847 0.05006 0.13266
F10 0.00096 -0.00330 -0.00145
F11 0.00027 -0.00206 -0.00510
F12 -0.00218 -0.00183 -0.00503
F13 0.00297 0.00237 -0.00787
F14 -0.00357 -0.00412 -0.00909
F15 -0.00132 -0.00509 0.00454
F16 0.01092 -0.01271 0.01772
F17 -0.00253 -0.00091 0.00626
F18 0.00378 0.00007 0.00449
K1 0.00219 -0.00180 -0.00037
K2 -0.00016 0.00041 0.00363
Rb1 -0.00069 -0.00195 0.01801
Rb2 0.00267 0.00709 0.00037
Ag1 -0.00023 0.00247 -0.00056
Ag2 -0.01156 0.01377 0.04664
Sn1 -0.00166 -0.00178 0.00313
Sn2 -0.02049 -0.07291 -0.34260
Sn3 0.00115 -0.00139 0.01079
Sn4 0.00457 0.01124 0.00328
Sn5 -0.01580 0.01820 -0.01592
Sn6 0.00102 -0.00016 0.01903

Sn2 moved by -0.00184 -0.00460 -0.01416; energy -75652.821683
F1 -0.00176 -0.00117 -0.00065
F2 0.00003 -0.00280 0.00536
F3 -0.00175 -0.00202 0.00412
F4 -0.00364 -0.00127 0.00633
F5 0.00309 0.00057 0.00724
F6 0.04934 0.02930 -0.08925
F7 0.00983 -0.02759 -0.04338
F8 0.00548 -0.00196 -0.00359
F9 -0.09057 -0.04705 -0.12560
F10 0.00035 0.00260 0.00084
F11 0.00029 0.00177 0.00405
F12 0.00111 0.00082 0.00530
F13 -0.00321 -0.00247 0.00719
F14 0.00269 0.00388 0.00817
F15 0.00165 0.00538 -0.00430
F16 -0.01020 0.01270 -0.01860
F17 0.00239 0.00060 -0.00627
F18 -0.00405 -0.00043 -0.00373
K1 -0.00219 0.00196 0.00070
K2 0.00038 -0.00078 -0.00405
Rb1 0.00117 0.00156 -0.01787
Rb2 -0.00264 -0.00713 0.00013
Ag1 0.00164 -0.00407 0.00100
Ag2 0.01125 -0.01337 -0.04937
Sn1 0.00581 0.00377 -0.00364
Sn2 0.01538 0.07059 0.33574
Sn3 0.00073 0.00119 -0.01170
Sn4 -0.00564 -0.00879 -0.00289
Sn5 0.01339 -0.01619 0.01600
Sn6 -0.00033 0.00043 -0.01724

Sn3 moved by 0.01500 0.00003 0.00002; energy -75652.822725
F1 -0.00019 0.00069 0.00003
F2 0.01593 -0.00382 -0.02337
F3 0.00161 -0.00171 0.00251
F4 0.06154 0.04212 -0.06904
F5 0.06957 0.04070 0.07555
F6 -0.00133 -0.00045 0.00219
F7 0.00007 -0.00070 0.00045
F8 -0.00028 -0.00019 0.00011
F9 -0.00146 -0.00006 -0.00186
F10 0.00356 0.00010 -0.00111
F11 0.01981 -0.00318 0.01922
F12 -0.00746 -0.00085 -0.00328
F13 -0.00549 0.00434 -0.00033
F14 -0.00502 0.00528 -0.00089
F15 0.00053 -0.00058 0.00099
F16 -0.00001 0.00007 -0.00078
F17 -0.00006 -0.00008 -0.00019
F18 0.00039 -0.00111 -0.00073
K1 -0.00597 -0.00158 0.00018
K2 -0.00219 0.01087 0.00024
Rb1 0.02352 -0.00062 -0.00033
Rb2 0.00087 -0.00155 0.00012
Ag1 -0.00135 -0.00006 0.00232
Ag2 0.00018 -0.00053 0.00026
Sn1 0.00171 0.00404 -0.00260
Sn2 0.00225 0.00028 0.00008
Sn3 -0.20367 -0.04640 -0.00427
Sn4 0.00594 0.00159 -0.00078
Sn5 -0.00165 0.00205 0.00016
Sn6 0.02868 -0.04865 0.00517

Sn3 moved by -0.01500 -0.00003 -0.00002; energy -75652.822693
F1 -0.00071 -0.00197 0.00017
F2 -0.01592 0.00221 0.02258
F3 -0.00201 0.00184 -0.00266
F4 -0.06179 -0.04000 0.06569
F5 -0.07184 -0.04281 -0.07859
F6 0.00121 -0.00012 -0.00143
F7 0.00083 -0.00078 -0.00082
F8 -0.00036 0.00028 -0.00010
F9 0.00096 -0.00039 0.00150
F10 -0.00225 -0.00085 0.00049
F11 -0.02085 0.00504 -0.02090
F12 0.00632 -0.00021 0.00338
F13 0.00530 -0.00441 -0.00042
F14 0.00411 -0.00555 -0.00007
F15 -0.00017 0.00091 -0.00082
F16 0.00062 0.00016 0.00013
F17 -0.00016 -0.00036 0.00030
F18 -0.00068 0.00071 0.00143
K1 0.00592 0.00176 0.00031
K2 0.00243 -0.01123 -0.00060
Rb1 -0.02302 0.00027 0.00017
Rb2 -0.00088 0.00139 0.00046
Ag1 0.00266 -0.00154 -0.00227
Ag2 -0.00129 0.00166 -0.00070
Sn1 0.00242 -0.00214 0.00190
Sn2 -0.00176 0.00008 0.00019
Sn3 0.20644 0.04619 0.01287
Sn4 -0.00684 0.00116 0.00126
Sn5 -0.00069 -0.00012 -0.00022
Sn6 -0.02799 0.04883 -0.00320

Sn3 moved by 0.00540 0.01400 -0.00001; energy -75652.822623
F1 -0.00048 0.00157 0.00099
F2 -0.00270 0.01345 0.01687
F3 -0.00483 -0.00708 0.01126
F4 0.06001 0.06575 -0.08188
F5 0.06212 0.05961 0.08046
F6 -0.00047 0.00029 0.00124
F7 -0.00025 -0.00031 0.00075
F8 0.00028 0.00001 0.00142
F9 -0.00053 0.00042 -0.00044
F10 0.00367 -0.00103 -0.00050
F11 0.00072 0.01028 -0.01391
F12 -0.00174 0.00161 0.00022
F13 0.00183 -0.00580 -0.00087
F14 0.00085 -0.00670 -0.00060
F15 0.00004 -0.00112 0.00211
F16 0.00063 -0.00083 -0.00076
F17 -0.00035 0.00007 0.00020
F18 -0.00092 -0.00198 -0.00256
K1 -0.00373 -0.00565 -0.00072
K2 0.00629 0.02102 0.00122
Rb1 0.00971 -0.00771 -0.00031
Rb2 -0.00094 0.00135 0.00035
Ag1 0.00090 -0.00013 0.01173
Ag2 -0.00088 0.00148 -0.00040
Sn1 0.00683 0.00941 -0.00754
Sn2 0.00096 -0.00044 -0.00094
Sn3 -0.11585 -0.18790 -0.01891
Sn4 0.00025 -0.00153 0.00060
Sn5 -0.00030 0.00247 0.00126
Sn6 -0.02110 0.03943 -0.00029

Sn3 moved by -0.00540 -0.01400 0.00001; energy -75652.822620
F1 -0.00035 -0.00290 -0.00079
F2 0.00225 -0.01394 -0.01718
F3 0.00457 0.00729 -0.01180
F4 -0.05813 -0.06363 0.07655
F5 -0.06572 -0.06078 -0.08415
F6 0.00035 -0.00085 -0.00053
F7 0.00113 -0.00115 -0.00113
F8 -0.00093 0.00008 -0.00144
F9 0.00003 -0.00087 0.00004
F10 -0.00237 0.00036 -0.00012
F11 -0.00100 -0.00972 0.01266
F12 0.00070 -0.00262 0.00011
F13 -0.00198 0.00568 0.00014
F14 -0.00181 0.00648 -0.00035
F15 0.00033 0.00146 -0.00192
F16 0.00000 0.00104 0.00010
F17 0.00011 -0.00050 -0.00008
F18 0.00062 0.00159 0.00329
K1 0.00368 0.00583 0.00122
K2 -0.00607 -0.02141 -0.00174
Rb1 -0.00921 0.00736 0.00032
Rb2 0.00092 -0.00150 0.00024
Ag1 0.00041 -0.00155 -0.01153
Ag2 -0.00027 -0.00036 -0.00005
Sn1 -0.00288 -0.00757 0.00721
Sn2 -0.00045 0.00079 0.00125
Sn3 0.11738 0.18699 0.02919
Sn4 -0.00116 0.00418 -0.00038
Sn5 -0.00203 -0.00053 -0.00131
Sn6 0.02187 -0.03923 0.00220

Sn3 moved by 0.00184 0.00460 0.01416; energy -75652.821303
F1 0.00076 -0.00177 -0.00107
F2 -0.01597 0.02015 0.03734
F3 -0.00012 0.00409 0.00581
F4 -0.04336 -0.03499 0.08801
F5 0.08941 0.07253 0.14733
F6 0.00350 0.00086 -0.00631
F7 -0.00086 0.00095 -0.00488
F8 -0.00156 0.00021 -0.00407
F9 -0.00445 -0.00045 -0.00709
F10 0.00129 -0.00225 -0.00081
F11 0.01650 -0.01418 0.02148
F12 -0.00277 0.00142 0.00377
F13 -0.00339 -0.00433 0.00424
F14 0.00436 -0.00057 0.00436
F15 0.00339 0.00372 -0.00816
F16 0.00179 -0.00218 -0.00447
F17 -0.00006 0.00098 -0.00304
F18 -0.00310 -0.00524 -0.00952
K1 -0.00179 -0.00220 0.01827
K2 0.00217 0.00746 -0.00048
Rb1 0.00346 -0.00281 -0.00134
Rb2 -0.00022 0.00046 0.00397
Ag1 0.00353 0.01403 0.07456
Ag2 -0.00276 0.00377 -0.00052
Sn1 0.00405 0.00546 0.00252
Sn2 0.00111 -0.00052 0.01110
Sn3 -0.04308 -0.08119 -0.38211
Sn4 -0.00338 0.00048 0.00231
Sn5 -0.00089 0.00023 0.02312
Sn6 -0.00756 0.01590 -0.01428

Sn3 moved by -0.00184 -0.00460 -0.01416; energy -75652.821269
F1 -0.00161 0.00044 0.00131
F2 0.01571 -0.02096 -0.03741
F3 -0.00032 -0.00401 -0.00585
F4 0.04376 0.03683 -0.08935
F5 -0.09880 -0.07855 -0.15620
F6 -0.00366 -0.00144 0.00704
F7 0.00171 -0.00238 0.00449
F8 0.00092 -0.00011 0.00411
F9 0.00400 -0.00001 0.00672
F10 0.00000 0.00150 0.00023
F11 -0.01583 0.01394 -0.02219
F12 0.00171 -0.00238 -0.00337
F13 0.00321 0.00425 -0.00499
F14 -0.00528 0.00035 -0.00534
F15 -0.00301 -0.00340 0.00830
F16 -0.00115 0.00237 0.00381
F17 -0.00021 -0.00140 0.00319
F18 0.00280 0.00489 0.01024
K1 0.00177 0.00243 -0.01804
K2 -0.00198 -0.00794 0.00018
Rb1 -0.00302 0.00248 0.00144
Rb2 0.00021 -0.00062 -0.00334
Ag1 -0.00209 -0.01489 -0.07016
Ag2 0.00162 -0.00265 0.00003
Sn1 0.00012 -0.00342 -0.00332
Sn2 -0.00061 0.00088 -0.01084
Sn3 0.05077 0.08576 0.38825
Sn4 0.00244 0.00214 -0.00218
Sn5 -0.00146 0.00162 -0.02285
Sn6 0.00830 -0.01572 0.01613

Sn4 moved by 0.01500 0.00003 0.00002; energy -75652.822538
F1 0.00568 0.00624 0.00466
F2 -0.00065 -0.00148 0.00176
F3 -0.00328 0.00519 0.00068
F4 -0.00241 -0.00086 0.00099
F5 -0.00023 0.00016 0.00027
F6 0.00130 0.00100 -0.00076
F7 0.00039 -0.00314 -0.00173
F8 -0.00398 0.00545 0.00025
F9 -0.00133 -0.00128 -0.00269
F10 0.01487 0.00372 0.00742
F11 -0.00069 -0.00006 0.00058
F12 0.05836 0.05031 0.06365
F13 -0.00122 -0.00113 0.00154
F14 0.00090 0.00109 0.00051
F15 -0.00016 -0.00006 0.00036
F16 -0.00098 0.00046 -0.00139
F17 0.08534 0.04508 -0.08285
F18 -0.00210 -0.00084 -0.00062
K1 0.00048 -0.00037 0.00018
K2 0.00051 -0.00050 0.00014
Rb1 -0.00108 -0.00027 0.00231
Rb2 -0.00188 0.00009 -0.00215
Ag1 0.01894 0.00180 -0.00086
Ag2 0.01487 0.02790 -0.00023
Sn1 0.03390 -0.04196 -0.00804
Sn2 -0.00308 0.00421 0.00466
Sn3 0.00735 -0.00185 -0.00388
Sn4 -0.22653 -0.10275 0.01492
Sn5 0.00854 -0.00051 0.00285
Sn6 -0.00184 0.00436 -0.00247

Sn4 moved by -0.01500 -0.00003 -0.00002; energy -75652.822530
F1 -0.00604 -0.00867 -0.00429
F2 -0.00075 0.00184 -0.00173
F3 0.00296 -0.00498 -0.00094
F4 0.00085 0.00072 -0.00093
F5 -0.00024 0.00009 0.00093
F6 -0.00143 -0.00156 0.00150
F7 0.00043 0.00171 0.00136
F8 0.00337 -0.00538 -0.00021
F9 0.00086 0.00081 0.00234
F10 -0.01650 -0.00241 -0.00858
F11 0.00136 -0.00032 -0.00164
F12 -0.05955 -0.05301 -0.06571
F13 0.00102 0.00101 -0.00230
F14 -0.00179 -0.00131 -0.00147
F15 0.00056 0.00040 -0.00020
F16 0.00165 -0.00030 0.00074
F17 -0.08771 -0.04776 0.08787
F18 0.00177 0.00045 0.00132
K1 -0.00052 0.00056 0.00022
K2 -0.00029 0.00014 -0.00050
Rb1 0.00157 -0.00009 -0.00225
Rb2 0.00186 -0.00024 0.00267
Ag1 -0.01756 -0.00334 0.00127
Ag2 -0.01586 -0.02604 -0.00021
Sn1 -0.02997 0.04415 0.00743
Sn2 0.00356 -0.00386 -0.00445
Sn3 -0.00544 0.00159 0.00283
Sn4 0.23009 0.10752 -0.01682
Sn5 -0.01080 0.00239 -0.00273
Sn6 0.00257 -0.00410 0.00451

Sn4 moved by 0.00540 0.01400 -0.00001; energy -75652.822060
F1 -0.00087 0.02437 -0.00715
F2 -0.00105 -0.00262 0.00171
F3 0.00149 -0.00513 0.00027
F4 -0.00163 -0.00002 0.00054
F5 0.00080 0.00050 0.00056
F6 0.00070 0.00042 -0.00175
F7 0.00087 -0.00389 -0.00196
F8 0.00170 -0.00522 -0.00118
F9 -0.00236 -0.00198 -0.00300
F10 0.01468 0.00051 -0.00094
F11 -0.00154 0.00124 0.00104
F12 0.06724 0.08770 0.09194
F13 -0.00225 -0.00209 0.00229
F14 0.00006 0.00039 0.00151
F15 0.00099 0.00036 0.00064
F16 -0.00195 0.00197 -0.00187
F17 0.07202 0.05807 -0.07806
F18 -0.00110 -0.00008 0.00061
K1 -0.00019 0.00035 0.00027
K2 -0.00011 0.00028 -0.00053
Rb1 -0.00035 -0.00175 0.00331
Rb2 -0.00075 -0.00109 -0.00277
Ag1 0.00601 -0.00505 0.00053
Ag2 0.02436 0.03920 -0.00005
Sn1 -0.00955 0.04218 0.00415
Sn2 0.00230 0.00939 0.00885
Sn3 0.00345 -0.00365 -0.00149
Sn4 -0.17890 -0.24400 -0.01021
Sn5 0.00254 -0.00194 -0.00062
Sn6 0.00342 0.01160 -0.00661

Sn4 moved by -0.00540 -0.01400 0.00001; energy -75652.822007
F1 0.00142 -0.02815 0.00779
F2 -0.00024 0.00281 -0.00168
F3 -0.00183 0.00533 -0.00052
F4 0.00011 -0.00008 -0.00057
F5 -0.00131 -0.00027 0.00058
F6 -0.00079 -0.00096 0.00241
F7 0.00006 0.00230 0.00159
F8 -0.00231 0.00528 0.00121
F9 0.00185 0.00150 0.00257
F10 -0.01358 -0.00085 0.00036
F11 0.00210 -0.00145 -0.00211
F12 -0.07142 -0.09159 -0.09805
F13 0.00200 0.00196 -0.00296
F14 -0.00090 -0.00058 -0.00240
F15 -0.00063 -0.00005 -0.00042
F16 0.00252 -0.00163 0.00123
F17 -0.07483 -0.05896 0.08223
F18 0.00080 -0.00028 0.00016
K1 0.00015 -0.00017 0.00014
K2 0.00034 -0.00065 0.00016
Rb1 0.00083 0.00140 -0.00326
Rb2 0.00073 0.00095 0.00328
Ag1 -0.00470 0.00348 -0.00011
Ag2 -0.02402 -0.03612 -0.00039
Sn1 0.01392 -0.04037 -0.00482
Sn2 -0.00182 -0.00899 -0.00833
Sn3 -0.00157 0.00346 0.00071
Sn4 0.18069 0.25009 0.01239
Sn5 -0.00484 0.00388 0.00048
Sn6 -0.00273 -0.01129 0.00834

Sn4 moved by 0.00184 0.00460 0.01416; energy -75652.822038
F1 0.00010 0.00760 0.01086
F2 -0.00229 -0.00298 0.00041
F3 -0.00136 -0.00212 0.00318
F4 -0.00240 -0.00012 -0.00116
F5 0.00167 -0.00024 -0.00120
F6 -0.00092 -0.00265 -0.00262
F7 0.00132 0.00150 -0.00082
F8 0.00207 -0.00072 0.00267
F9 0.00053 0.00079 -0.00198
F10 0.00524 0.00138 0.01174
F11 0.00182 0.00137 0.00038
F12 0.08253 0.10058 0.14090
F13 -0.00208 -0.00249 -0.00111
F14 0.00031 0.00231 -0.00266
F15 -0.00074 0.00099 -0.00201
F16 -0.00178 -0.00155 -0.00053
F17 -0.06021 -0.03494 0.09183
F18 0.00108 -0.00016 -0.00145
K1 -0.00029 0.00039 0.00284
K2 0.00009 -0.00007 0.00239
Rb1 0.00005 -0.00068 0.01180
Rb2 0.00021 -0.00096 0.01005
Ag1 0.00331 -0.00123 -0.00192
Ag2 0.00715 0.01312 -0.00160
Sn1 0.00218 0.00507 -0.00760
Sn2 0.00184 0.00531 0.00529
Sn3 0.00083 -0.00040 0.00132
Sn4 -0.03998 -0.09242 -0.27527
Sn5 -0.00219 -0.00111 0.00360
Sn6 0.00194 0.00443 0.00271

Sn4 moved by -0.00184 -0.00460 -0.01416; energy -75652.821959
F1 -0.00105 -0.00876 -0.01070
F2 0.00097 0.00327 -0.00042
F3 0.00101 0.00236 -0.00347
F4 0.00090 0.00000 0.00115
F5 -0.00220 0.00047 0.00235
F6 0.00077 0.00204 0.00339
F7 -0.00044 -0.00299 0.00048
F8 -0.00268 0.00078 -0.00260
F9 -0.00100 -0.00125 0.00164
F10 -0.00380 -0.00212 -0.01222
F11 -0.00122 -0.00167 -0.00153
F12 -0.09136 -0.11062 -0.15191
F13 0.00188 0.00240 0.00036
F14 -0.00120 -0.00255 0.00170
F15 0.00109 -0.00066 0.00223
F16 0.00236 0.00177 -0.00007
F17 0.05667 0.03220 -0.08907
F18 -0.00136 -0.00020 0.00221
K1 0.00025 -0.00020 -0.00245
K2 0.00015 -0.00031 -0.00275
Rb1 0.00043 0.00033 -0.01188
Rb2 -0.00025 0.00078 -0.00943
Ag1 -0.00186 -0.00033 0.00234
Ag2 -0.00818 -0.01182 0.00101
Sn1 0.00200 -0.00313 0.00697
Sn2 -0.00133 -0.00474 -0.00504
Sn3 0.00106 0.00021 -0.00210
Sn4 0.04971 0.10596 0.28417
Sn5 -0.00004 0.00297 -0.00373
Sn6 -0.00126 -0.00421 -0.00063

Sn5 moved by 0.01500 0.00003 0.00002; energy -75652.822716
F1 -0.00004 0.00149 -0.00142
F2 -0.00105 0.00025 -0.00055
F3 0.00006 -0.00006 -0.00029
F4 -0.00025 -0.00100 0.00122
F5 0.00014 -0.00065 -0.00025
F6 -0.00478 0.00507 0.00068
F7 0.01617 -0.00365 0.02168
F8 0.00123 -0.00214 -0.00057
F9 -0.00566 0.00415 -0.00016
F10 0.00247 -0.00037 -0.00008
F11 -0.00003 -0.00028 0.00001
F12 -0.00083 -0.00033 0.00074
F13 -0.00137 0.00011 0.00136
F14 -0.00161 -0.00027 -0.00221
F15 0.07139 0.04078 -0.07220
F16 0.01711 0.00035 -0.01943
F17 -0.00741 -0.00228 0.00888
F18 0.06121 0.04139 0.07009
K1 -0.00246 0.01127 -0.00026
K2 -0.00590 -0.00187 -0.00044
Rb1 0.00112 -0.00161 0.00008
Rb2 0.02331 -0.00070 0.00129
Ag1 -0.00255 -0.00007 0.00038
Ag2 0.00002 -0.00005 -0.00057
Sn1 0.00070 0.00408 0.00106
Sn2 0.02977 -0.04889 -0.00320
Sn3 0.00046 0.00102 -0.00040
Sn4 0.00925 0.00160 -0.00248
Sn5 -0.20273 -0.04754 -0.00378
Sn6 0.00227 0.00019 0.00085

Sn5 moved by -0.01500 -0.00003 -0.00002; energy -75652.822744
F1 -0.00089 -0.00278 0.00163
F2 -0.00026 0.00004 0.00058
F3 -0.00041 0.00027 0.00007
F4 -0.00128 0.00086 -0.00118
F5 -0.00065 0.00089 0.00143
F6 0.00463 -0.00568 0.00008
F7 -0.01406 0.00035 -0.02127
F8 -0.00191 0.00217 0.00053
F9 0.00520 -0.00458 -0.00020
F10 -0.00116 -0.00039 -0.00051
F11 0.00061 -0.00003 -0.00107
F12 -0.00024 -0.00069 -0.00042
F13 0.00113 -0.00021 -0.00210
F14 0.00074 0.00004 0.00124
F15 -0.07309 -0.04297 0.07672
F16 -0.01814 0.00195 0.01937
F17 0.00710 0.00177 -0.00847
F18 -0.06037 -0.03964 -0.06605
K1 0.00242 -0.01108 0.00066
K2 0.00613 0.00150 -0.00002
Rb1 -0.00064 0.00126 -0.00009
Rb2 -0.02331 0.00055 -0.00055
Ag1 0.00388 -0.00154 0.00043
Ag2 -0.00114 0.00118 0.00014
Sn1 0.00344 -0.00221 -0.00168
Sn2 -0.02931 0.04924 0.00349
Sn3 0.00142 -0.00121 -0.00046
Sn4 -0.01010 0.00117 0.00245
Sn5 0.20183 0.04974 -0.00584
Sn6 -0.00158 0.00004 0.00112

Sn5 moved by 0.00540 0.01400 -0.00001; energy -75652.822619
F1 0.00017 0.00221 -0.00143
F2 -0.00144 0.00067 -0.00086
F3 0.00051 0.00054 -0.00147
F4 -0.00159 -0.00185 0.00297
F5 -0.00033 -0.00119 -0.00134
F6 0.00111 -0.00665 0.00049
F7 -0.00234 0.01430 -0.01875
F8 -0.00371 -0.00743 -0.00624
F9 0.00171 -0.00588 0.00016
F10 0.00240 -0.00093 -0.00110
F11 0.00069 -0.00120 -0.00008
F12 -0.00091 -0.00032 0.00000
F13 -0.00038 0.00055 -0.00007
F14 -0.00085 0.00044 -0.00128
F15 0.06437 0.05979 -0.07808
F16 0.00128 0.00997 0.01285
F17 -0.00137 0.00164 0.00265
F18 0.06031 0.06534 0.08480
K1 0.00609 0.02111 -0.00101
K2 -0.00360 -0.00590 0.00054
Rb1 -0.00067 0.00121 -0.00018
Rb2 0.00953 -0.00749 0.00079
Ag1 0.00067 0.00072 -0.01070
Ag2 -0.00107 0.00165 0.00020
Sn1 0.00546 0.00710 0.00376
Sn2 -0.02151 0.03900 0.00181
Sn3 0.00178 0.00141 -0.00161
Sn4 0.00167 -0.00098 -0.00180
Sn5 -0.11906 -0.18738 0.01305
Sn6 0.00110 -0.00046 0.00197

Sn5 moved by -0.00540 -0.01400 0.00001; energy -75652.822606
F1 -0.00102 -0.00354 0.00164
F2 0.00011 -0.00036 0.00089
F3 -0.00085 -0.00034 0.00126
F4 0.00006 0.00171 -0.00294
F5 -0.00017 0.00143 0.00250
F6 -0.00131 0.00608 0.00026
F7 0.00422 -0.01668 0.01882
F8 0.00312 0.00756 0.00647
F9 -0.00212 0.00542 -0.00053
F10 -0.00111 0.00024 0.00052
F11 -0.00009 0.00087 -0.00097
F12 -0.00017 -0.00071 0.00029
F13 0.00015 -0.00066 -0.00064
F14 -0.00003 -0.00067 0.00035
F15 -0.06734 -0.06099 0.08317
F16 -0.00146 -0.00897 -0.01334
F17 0.00117 -0.00204 -0.00257
F18 -0.05740 -0.06365 -0.07874
K1 -0.00614 -0.02094 0.00155
K2 0.00383 0.00553 -0.00100
Rb1 0.00116 -0.00156 0.00017
Rb2 -0.00955 0.00734 -0.00022
Ag1 0.00064 -0.00239 0.01133
Ag2 -0.00007 -0.00053 -0.00062
Sn1 -0.00148 -0.00522 -0.00465
Sn2 0.02207 -0.03867 -0.00149
Sn3 0.00010 -0.00160 0.00076
Sn4 -0.00259 0.00365 0.00211
Sn5 0.11665 0.18901 -0.02428
Sn6 -0.00039 0.00069 -0.00003

Sn5 moved by 0.00184 0.00460 0.01416; energy -75652.821467
F1 -0.00179 0.00142 -0.00215
F2 0.00018 -0.00113 -0.00519
F3 0.00137 0.00015 -0.00515
F4 0.00172 0.00378 -0.00777
F5 -0.00339 -0.00434 -0.00914
F6 -0.00407 -0.00393 0.00524
F7 0.01408 -0.01204 0.02630
F8 -0.00132 -0.00615 0.00167
F9 0.00430 0.00047 0.00468
F10 0.00157 0.00159 -0.00141
F11 -0.00096 0.00152 -0.00438
F12 -0.00093 -0.00158 -0.00303
F13 0.00388 0.00053 -0.00701
F14 -0.00438 -0.00092 -0.00768
F15 -0.05070 -0.03432 0.09187
F16 -0.01493 0.01987 0.02936
F17 0.00417 0.00002 0.00313
F18 0.08815 0.08388 0.15302
K1 0.00204 0.00663 -0.00090
K2 -0.00104 -0.00170 0.01857
Rb1 -0.00009 0.00014 0.00360
Rb2 0.00370 -0.00233 -0.00078
Ag1 -0.00098 -0.01540 0.06431
Ag2 0.00124 -0.00192 -0.00040
Sn1 0.00172 0.00175 0.00408
Sn2 -0.00568 0.00894 -0.01413
Sn3 0.00137 0.00165 0.02162
Sn4 0.00286 -0.00098 0.00336
Sn5 -0.04217 -0.04620 -0.37421
Sn6 0.00009 0.00062 0.01256

Sn5 moved by -0.00184 -0.00460 -0.01416; energy -75652.821513
F1 0.00096 -0.00277 0.00238
F2 -0.00153 0.00146 0.00522
F3 -0.00171 0.00008 0.00490
F4 -0.00326 -0.00389 0.00783
F5 0.00289 0.00454 0.01031
F6 0.00390 0.00334 -0.00448
F7 -0.01316 0.01037 -0.02705
F8 0.00066 0.00633 -0.00173
F9 -0.00475 -0.00093 -0.00504
F10 -0.00031 -0.00233 0.00078
F11 0.00157 -0.00186 0.00332
F12 -0.00016 0.00056 0.00331
F13 -0.00407 -0.00063 0.00629
F14 0.00346 0.00070 0.00673
F15 0.04879 0.03271 -0.09016
F16 0.01493 -0.01909 -0.03015
F17 -0.00436 -0.00042 -0.00314
F18 -0.08041 -0.07731 -0.14253
K1 -0.00204 -0.00635 0.00125
K2 0.00125 0.00129 -0.01875
Rb1 0.00057 -0.00048 -0.00365
Rb2 -0.00366 0.00216 0.00127
Ag1 0.00252 0.01487 -0.06688
Ag2 -0.00237 0.00304 0.00002
Sn1 0.00235 0.00008 -0.00468
Sn2 0.00616 -0.00853 0.01455
Sn3 0.00052 -0.00187 -0.02272
Sn4 -0.00388 0.00367 -0.00300
Sn5 0.03450 0.04169 0.36640
Sn6 0.00063 -0.00039 -0.01059

Sn6 moved by 0.01500 0.00003 0.00002; energy -75652.822672
F1 -0.00210 0.00106 0.00008
F2 0.01513 -0.01126 0.01915
F3 -0.00982 0.00025 0.00621
F4 -0.00493 0.00343 -0.00033
F5 -0.00540 0.00334 0.00062
F6 0.00087 -0.00039 -0.00006
F7 0.00099 -0.00179 -0.00110
F8 0.00062 0.00069 0.00159
F9 -0.00039 -0.00056 -0.00060
F10 0.00201 -0.00275 0.00133
F11 0.00233 0.00927 -0.01076
F12 0.00101 -0.00362 -0.00187
F13 0.08463 0.03199 -0.08319
F14 0.07277 0.03767 0.07195
F15 -0.00116 0.00028 0.00196
F16 -0.00040 0.00029 0.00062
F17 0.00071 -0.00016 -0.00039
F18 -0.00115 -0.00024 -0.00105
K1 0.00085 -0.00106 0.00027
K2 0.02061 -0.00215 0.00113
Rb1 -0.00312 0.01097 -0.00064
Rb2 -0.00592 -0.00121 -0.00014
Ag1 0.00112 -0.00046 0.00004
Ag2 0.00253 -0.00103 0.01070
Sn1 0.01171 0.00034 -0.00211
Sn2 -0.00037 0.00114 0.00065
Sn3 0.02929 -0.03397 -0.00152
Sn4 -0.00268 0.00550 0.00075
Sn5 0.00076 0.00102 -0.00056
Sn6 -0.21049 -0.04658 -0.01271

Sn6 moved by -0.01500 -0.00003 -0.00002; energy -75652.822667
F1 0.00125 -0.00239 0.00011
F2 -0.01691 0.01287 -0.01966
F3 0.00954 -0.00002 -0.00667
F4 0.00340 -0.00348 0.00035
F5 0.00486 -0.00315 0.00053
F6 -0.00100 -0.00016 0.00076
F7 -0.00011 0.00031 0.00072
F8 -0.00125 -0.00059 -0.00158
F9 -0.00009 0.00009 0.00021
F10 -0.00073 0.00204 -0.00195
F11 -0.00142 -0.01005 0.00961
F12 -0.00204 0.00263 0.00220
F13 -0.08128 -0.02985 0.07699
F14 -0.07607 -0.04046 -0.07741
F15 0.00153 0.00004 -0.00176
F16 0.00101 -0.00005 -0.00128
F17 -0.00094 -0.00026 0.00051
F18 0.00085 -0.00014 0.00178
K1 -0.00089 0.00124 0.00014
K2 -0.02038 0.00177 -0.00164
Rb1 0.00359 -0.01131 0.00065
Rb2 0.00590 0.00106 0.00080
Ag1 0.00027 -0.00109 0.00038
Ag2 -0.00373 0.00209 -0.01109
Sn1 -0.00763 0.00148 0.00174
Sn2 0.00087 -0.00077 -0.00036
Sn3 -0.02733 0.03376 0.00060
Sn4 0.00174 -0.00282 -0.00053
Sn5 -0.00309 0.00091 0.00053
Sn6 0.21010 0.04632 0.02539

Sn6 moved by 0.00540 0.01400 -0.00001; energy -75652.822832
F1 -0.00183 0.00135 -0.00069
F2 -0.00097 0.02399 -0.02455
F3 -0.00168 0.00282 -0.00022
F4 0.00126 -0.00625 -0.00005
F5 0.00300 -0.00571 0.00039
F6 -0.00074 -0.00126 0.00205
F7 -0.00004 -0.00038 -0.00096
F8 0.00006 0.00058 0.00056
F9 -0.00034 -0.00088 -0.00087
F10 0.00137 -0.00229 0.00088
F11 0.01548 -0.00411 0.01370
F12 -0.00527 -0.01001 -0.00791
F13 0.06023 0.03913 -0.06588
F14 0.06037 0.05101 0.06818
F15 -0.00009 0.00060 0.00034
F16 0.00013 -0.00021 0.00008
F17 0.00060 -0.00042 -0.00117
F18 -0.00045 0.00039 -0.00016
K1 -0.00089 0.00126 -0.00022
K2 0.00946 -0.00614 0.00039
Rb1 0.00737 0.02023 -0.00153
Rb2 -0.00321 -0.00445 0.00103
Ag1 0.00129 -0.00062 0.00044
Ag2 -0.00170 0.00229 -0.00987
Sn1 0.00516 -0.00299 0.00029
Sn2 0.00096 0.00145 -0.00043
Sn3 -0.03440 0.04451 0.00224
Sn4 0.00271 0.01278 0.00105
Sn5 -0.00041 0.00038 0.00048
Sn6 -0.11743 -0.15707 0.02244

Sn6 moved by -0.00540 -0.01400 0.00001; energy -75652.822821
F1 0.00095 -0.00266 0.00088
F2 -0.00184 -0.02164 0.02350
F3 0.00126 -0.00262 0.00003
F4 -0.00276 0.00615 0.00006
F5 -0.00356 0.00596 0.00076
F6 0.00061 0.00070 -0.00130
F7 0.00093 -0.00110 0.00059
F8 -0.00069 -0.00049 -0.00054
F9 -0.00015 0.00042 0.00051
F10 -0.00006 0.00152 -0.00150
F11 -0.01436 0.00263 -0.01513
F12 0.00410 0.00890 0.00793
F13 -0.05811 -0.03907 0.06211
F14 -0.06443 -0.05250 -0.07345
F15 0.00046 -0.00028 -0.00016
F16 0.00048 0.00045 -0.00073
F17 -0.00084 -0.00001 0.00128
F18 0.00014 -0.00077 0.00087
K1 0.00085 -0.00109 0.00062
K2 -0.00923 0.00577 -0.00074
Rb1 -0.00688 -0.02058 0.00137
Rb2 0.00320 0.00430 -0.00037
Ag1 0.00008 -0.00091 -0.00002
Ag2 0.00059 -0.00108 0.00933
Sn1 -0.00106 0.00491 -0.00099
Sn2 -0.00047 -0.00110 0.00067
Sn3 0.03636 -0.04486 -0.00313
Sn4 -0.00356 -0.01008 -0.00047
Sn5 -0.00193 0.00155 -0.00049
Sn6 0.11993 0.15758 -0.01144

Sn6 moved by 0.00184 0.00460 0.01416; energy -75652.821842
F1 -0.00258 0.00069 -0.00105
F2 0.00981 -0.01381 0.02857
F3 0.00206 -0.00119 0.00541
F4 -0.00346 -0.00434 0.00401
F5 0.00317 0.00143 0.00476
F6 0.00253 0.00307 -0.00725
F7 0.00084 -0.00334 -0.00596
F8 -0.00191 -0.00097 -0.00393
F9 -0.00344 -0.00315 -0.00803
F10 0.00154 0.00169 0.00007
F11 0.00021 0.01020 0.02669
F12 -0.00274 -0.00771 0.00144
F13 -0.05565 -0.02164 0.09009
F14 0.08646 0.06079 0.12895
F15 0.00339 0.00093 -0.00629
F16 0.00011 0.00181 -0.00460
F17 0.00239 0.00069 -0.00582
F18 -0.00311 -0.00101 -0.00630
K1 -0.00034 0.00028 0.00382
K2 0.00387 -0.00224 0.00000
Rb1 0.00200 0.00593 -0.00077
Rb2 -0.00092 -0.00107 0.01835
Ag1 0.00174 -0.00398 -0.00037
Ag2 0.01102 -0.01294 0.04139
Sn1 0.00826 0.00184 0.00112
Sn2 0.00011 0.00122 0.01801
Sn3 -0.00655 0.01158 -0.01444
Sn4 -0.00274 -0.00115 0.00450
Sn5 -0.00105 0.00185 0.01139
Sn6 -0.05503 -0.02544 -0.32374

Sn6 moved by -0.00184 -0.00460 -0.01416; energy -75652.821761
F1 0.00169 -0.00199 0.00126
F2 -0.01124 0.01435 -0.02821
F3 -0.00248 0.00137 -0.00550
F4 0.00196 0.00427 -0.00402
F5 -0.00371 -0.00121 -0.00363
F6 -0.00266 -0.00365 0.00795
F7 0.00008 0.00184 0.00558
F8 0.00127 0.00105 0.00395
F9 0.00295 0.00272 0.00764
F10 -0.00027 -0.00241 -0.00062
F11 0.00086 -0.01136 -0.02790
F12 0.00165 0.00660 -0.00110
F13 0.05825 0.02311 -0.09264
F14 -0.09564 -0.06618 -0.13815
F15 -0.00305 -0.00061 0.00648
F16 0.00048 -0.00158 0.00394
F17 -0.00262 -0.00113 0.00596
F18 0.00284 0.00062 0.00702
K1 0.00031 -0.00011 -0.00337
K2 -0.00369 0.00190 -0.00030
Rb1 -0.00156 -0.00639 0.00083
Rb2 0.00092 0.00095 -0.01793
Ag1 -0.00034 0.00240 0.00076
Ag2 -0.01163 0.01327 -0.04033
Sn1 -0.00404 0.00009 -0.00189
Sn2 0.00036 -0.00086 -0.01761
Sn3 0.00852 -0.01190 0.01342
Sn4 0.00180 0.00388 -0.00430
Sn5 -0.00129 0.00009 -0.01141
Sn6 0.06030 0.03087 0.33417
```

The force constants are Φ(iα, jβ) = −ΔF(jβ)/Δu(iα), with the forces at rest taken off. In the first cell the force on F1 changes by -0.04518 eV/Å along its shift, so its spring that way is 0.04518/0.015 = 3.012 eV/Å² from this one sense. The two senses are averaged, and symmetry supplies the other atoms.

An exact Φ is symmetric, and each row sums to zero over the atoms, since moving the whole crystal costs nothing. The raw one is asymmetric by 0.00053 eV/Å² in root mean square and 0.0071 at most, and its sums miss zero by up to 0.0047. Both faults were taken out. That repair, weighted by the masses and applied to a mode's eigenvector, measures the mode's noise, which is taken as no less than the root-mean-square asymmetry divided by the mode's mean mass, weighted by the squared displacements. For the lowest mode its size is 1.48e-05 eV/Å²/amu, which is worth 521.47 × √1.48e-05 = 2.0 cm⁻¹. A mode whose frequency is under its own noise can't be told from zero.

Each site's own block of Φ gives the springs that hold it when all other atoms stand still, and the frequencies at which it would rattle alone:

| Site | Atoms | Principal springs (eV/Å²) | Lone frequencies (cm⁻¹) |
| --- | --- | --- | --- |
| F1 | 1 | 1.68 2.31 7.60 | 155 182 330 |
| F2 | 1 | 2.64 3.56 9.91 | 194 226 377 |
| F3 | 1 | 1.13 2.26 14.53 | 127 180 456 |
| F4 | 1 | 2.14 3.71 14.93 | 175 231 462 |
| F5 | 1 | 2.24 4.27 15.67 | 179 247 474 |
| F6 | 1 | 2.14 4.32 14.67 | 175 249 458 |
| F7 | 1 | 2.68 3.49 9.80 | 196 223 374 |
| F8 | 1 | 1.16 2.24 14.64 | 129 179 458 |
| F9 | 1 | 1.89 3.70 14.29 | 164 230 452 |
| F10 | 1 | 1.94 2.14 6.59 | 167 175 307 |
| F11 | 1 | 1.65 2.80 7.05 | 153 200 318 |
| F12 | 1 | 1.34 1.97 15.60 | 138 168 473 |
| F13 | 1 | 2.03 3.69 14.58 | 170 230 457 |
| F14 | 1 | 1.93 4.29 14.44 | 166 248 455 |
| F15 | 1 | 1.99 4.35 15.40 | 169 250 469 |
| F16 | 1 | 1.62 2.81 7.04 | 152 201 317 |
| F17 | 1 | 1.28 2.05 15.62 | 136 171 473 |
| F18 | 1 | 2.29 3.68 15.20 | 181 230 466 |
| K1 | 1 | 2.22 3.32 4.23 | 124 152 171 |
| K2 | 1 | 2.16 3.35 4.25 | 122 153 172 |
| Rb1 | 1 | 2.80 3.09 3.53 | 94 99 106 |
| Rb2 | 1 | 2.66 3.12 3.61 | 92 100 107 |
| Ag1 | 1 | 0.83 1.31 8.65 | 46 57 148 |
| Ag2 | 1 | 2.45 4.52 5.32 | 79 107 116 |
| Sn1 | 1 | 9.61 20.11 20.67 | 148 215 218 |
| Sn2 | 1 | 8.24 15.64 24.02 | 137 189 235 |
| Sn3 | 1 | 9.75 15.91 26.86 | 149 191 248 |
| Sn4 | 1 | 7.87 19.72 22.07 | 134 213 225 |
| Sn5 | 1 | 9.51 16.05 26.71 | 148 192 247 |
| Sn6 | 1 | 8.10 15.68 23.90 | 136 190 234 |

#### The modes

Dividing Φ by the square roots of the two masses gives the dynamical matrix, whose eigenvalues are the squared frequencies. Three are the crystal's rigid translations, which leaves 87 optical modes. The matrix was first split by the point group's representations, so that each mode has a label however close two frequencies lie. By symmetry the optical modes are 87A, allowed in both Raman and infrared spectra.

For the highest mode the eigenvalue is 1.0967 eV/Å²/amu, and 521.47 × √1.0967 = 546.1 cm⁻¹. These are transverse frequencies, without the field of a long polar wave. The number of atoms that take part is the inverse of the sum of the squares of their shares of the kinetic energy.

| Mode | cm⁻¹ | THz | Symmetry | Allowed in | Atoms taking part | Kinetic energy and motion |
| --- | --- | --- | --- | --- | --- | --- |
| 1 | 20.9 | 0.63 | A | Raman and infrared | 7.7 | Sn 39%, Ag 32%, F 16% |
| 2 | 22.7 | 0.68 | A | Raman and infrared | 9.7 | Sn 39%, Ag 27%, F 20% |
| 3 | 29.9 | 0.90 | A | Raman and infrared | 5.7 | Ag 50%, Sn 29% |
| 4 | 34.9 | 1.05 | A | Raman and infrared | 14.4 | Sn 46%, F 28%, Ag 18% |
| 5 | 37.5 | 1.12 | A | Raman and infrared | 15.7 | Sn 52%, F 29% |
| 6 | 42.6 | 1.28 | A | Raman and infrared | 8.9 | F 75% |
| 7 | 49.9 | 1.50 | A | Raman and infrared | 13.2 | Sn 35%, Ag 22%, F 21% |
| 8 | 51.6 | 1.55 | A | Raman and infrared | 7.3 | Ag 46%, F 25%, Sn 22% |
| 9 | 57.2 | 1.71 | A | Raman and infrared | 9.5 | Sn 56%, F 34% |
| 10 | 65.8 | 1.97 | A | Raman and infrared | 10.3 | Rb 35%, Sn 35%, F 20% |
| 11 | 67.4 | 2.02 | A | Raman and infrared | 12.5 | Sn 29%, F 26%, Rb 23% |
| 12 | 67.7 | 2.03 | A | Raman and infrared | 9.5 | Sn 45%, Rb 23%, F 17% |
| 13 | 72.3 | 2.17 | A | Raman and infrared | 13.9 | F 51%, Ag 22%, Sn 15% |
| 14 | 76.7 | 2.30 | A | Raman and infrared | 14.3 | F 37%, Sn 27%, Ag 25% |
| 15 | 78.5 | 2.35 | A | Raman and infrared | 12.9 | F 42%, Rb 25%, Sn 17% |
| 16 | 80.8 | 2.42 | A | Raman and infrared | 6.8 | Rb 33%, F 26%, Sn 23% |
| 17 | 82.6 | 2.48 | A | Raman and infrared | 9.1 | Sn 53%, F 26% |
| 18 | 84.0 | 2.52 | A | Raman and infrared | 13.9 | F 29%, Sn 27%, Rb 20% |
| 19 | 84.7 | 2.54 | A | Raman and infrared | 8.5 | F 36%, Rb 31%, Sn 20% |
| 20 | 89.3 | 2.68 | A | Raman and infrared | 13.7 | F 56%, Sn 22%, Rb 17% |
| 21 | 93.4 | 2.80 | A | Raman and infrared | 9.3 | Rb 37%, Sn 29%, F 27% |
| 22 | 95.7 | 2.87 | A | Raman and infrared | 11.9 | F 44%, Sn 25%, Rb 21% |
| 23 | 97.7 | 2.93 | A | Raman and infrared | 14.3 | F 49%, Sn 37% |
| 24 | 99.2 | 2.97 | A | Raman and infrared | 14.5 | F 45%, Sn 29% |
| 25 | 103.6 | 3.11 | A | Raman and infrared | 18.3 | F 45%, Sn 36% |
| 26 | 106.4 | 3.19 | A | Raman and infrared | 13.1 | K 31%, F 29%, Sn 19% |
| 27 | 107.1 | 3.21 | A | Raman and infrared | 13.9 | F 53%, Sn 39% |
| 28 | 111.3 | 3.34 | A | Raman and infrared | 16.1 | F 47%, Sn 31% |
| 29 | 112.0 | 3.36 | A | Raman and infrared | 15.3 | F 48%, Sn 27% |
| 30 | 114.2 | 3.42 | A | Raman and infrared | 8.7 | F 54%, Rb 28% |
| 31 | 119.5 | 3.58 | A | Raman and infrared | 12.9 | F 45%, Sn 31%, Ag 18% |
| 32 | 121.2 | 3.63 | A | Raman and infrared | 12.0 | F 53%, K 26% |
| 33 | 122.2 | 3.66 | A | Raman and infrared | 11.6 | F 69%, Sn 20% |
| 34 | 125.8 | 3.77 | A | Raman and infrared | 10.3 | F 59%, Sn 16% |
| 35 | 128.4 | 3.85 | A | Raman and infrared | 10.3 | F 67% |
| 36 | 133.0 | 3.99 | A | Raman and infrared | 7.8 | F 42%, K 37% |
| 37 | 134.6 | 4.03 | A | Raman and infrared | 13.2 | F 37%, Rb 19%, K 17% |
| 38 | 137.7 | 4.13 | A | Raman and infrared | 11.5 | F 47%, Sn 25%, K 18% |
| 39 | 140.7 | 4.22 | A | Raman and infrared | 11.1 | F 38%, Ag 22%, Sn 20% |
| 40 | 141.2 | 4.23 | A | Raman and infrared | 9.7 | F 55%, Sn 22%, Ag 16% |
| 41 | 145.4 | 4.36 | A | Raman and infrared | 16.0 | F 51%, K 20% |
| 42 | 160.5 | 4.81 | A | Raman and infrared | 10.9 | F 52%, Rb 20% |
| 43 | 161.8 | 4.85 | A | Raman and infrared | 10.6 | F 48%, Rb 22%, K 15% |
| 44 | 166.8 | 5.00 | A | Raman and infrared | 8.8 | F 63%, Ag 26% |
| 45 | 173.8 | 5.21 | A | Raman and infrared | 11.1 | F 63%, Ag 17% |
| 46 | 179.1 | 5.37 | A | Raman and infrared | 7.2 | F 81%, Sn 16% |
| 47 | 184.3 | 5.53 | A | Raman and infrared | 15.7 | F 75%, K 16% |
| 48 | 186.6 | 5.59 | A | Raman and infrared | 6.9 | F 90% |
| 49 | 194.4 | 5.83 | A | Raman and infrared | 14.5 | F 64%, K 23% |
| 50 | 195.6 | 5.86 | A | Raman and infrared | 18.8 | F 71%, Sn 18% |
| 51 | 197.4 | 5.92 | A | Raman and infrared | 15.0 | F 69%, K 16% |
| 52 | 199.3 | 5.98 | A | Raman and infrared | 10.7 | F 78% |
| 53 | 202.3 | 6.06 | A | Raman and infrared | 16.8 | F 62%, K 19%, Sn 18% |
| 54 | 204.0 | 6.11 | A | Raman and infrared | 14.6 | F 61%, K 20%, Sn 17% |
| 55 | 210.0 | 6.30 | A | Raman and infrared | 6.8 | F 57%, K 34% |
| 56 | 212.5 | 6.37 | A | Raman and infrared | 6.6 | F 55%, K 33% |
| 57 | 218.9 | 6.56 | A | Raman and infrared | 10.2 | F 72%, Sn 26% |
| 58 | 221.3 | 6.64 | A | Raman and infrared | 14.9 | F 78%, Sn 20% |
| 59 | 222.3 | 6.67 | A | Raman and infrared | 14.1 | F 77%, Sn 19% |
| 60 | 226.2 | 6.78 | A | Raman and infrared | 8.1 | F 58%, Sn 40% |
| 61 | 233.1 | 6.99 | A | Raman and infrared | 14.0 | F 94% |
| 62 | 237.1 | 7.11 | A | Raman and infrared | 9.4 | F 95% |
| 63 | 237.5 | 7.12 | A | Raman and infrared | 9.2 | F 96% |
| 64 | 262.7 | 7.87 | A | Raman and infrared | 14.5 | F 80%, Sn 18% |
| 65 | 269.0 | 8.07 | A | Raman and infrared | 12.5 | F 89% |
| 66 | 288.0 | 8.63 | A | Raman and infrared | 12.8 | F 92% |
| 67 | 291.6 | 8.74 | A | Raman and infrared | 11.1 | F 95% |
| 68 | 301.3 | 9.03 | A | Raman and infrared | 6.8 | F 92%; stretches Sn–F |
| 69 | 302.6 | 9.07 | A | Raman and infrared | 14.0 | F 86% |
| 70 | 304.1 | 9.12 | A | Raman and infrared | 11.5 | F 82%, Sn 17% |
| 71 | 332.5 | 9.97 | A | Raman and infrared | 4.6 | F 97%; stretches Sn–F |
| 72 | 336.1 | 10.08 | A | Raman and infrared | 5.0 | F 97%; stretches Sn–F |
| 73 | 362.5 | 10.87 | A | Raman and infrared | 2.1 | F 100%; stretches Sn–F |
| 74 | 388.8 | 11.66 | A | Raman and infrared | 2.2 | F 98%; stretches Sn–F |
| 75 | 391.4 | 11.73 | A | Raman and infrared | 2.4 | F 98%; stretches Sn–F |
| 76 | 466.3 | 13.98 | A | Raman and infrared | 7.9 | F 88%; stretches Sn–F |
| 77 | 471.5 | 14.14 | A | Raman and infrared | 5.6 | F 87%; stretches Sn–F |
| 78 | 481.5 | 14.44 | A | Raman and infrared | 6.2 | F 88%; stretches Sn–F |
| 79 | 485.6 | 14.56 | A | Raman and infrared | 5.2 | F 87%; stretches Sn–F |
| 80 | 492.5 | 14.77 | A | Raman and infrared | 3.7 | F 87%; stretches Sn–F |
| 81 | 494.3 | 14.82 | A | Raman and infrared | 4.6 | F 85%, Sn 15%; stretches Sn–F |
| 82 | 495.8 | 14.86 | A | Raman and infrared | 8.5 | F 87%; stretches Sn–F |
| 83 | 504.8 | 15.13 | A | Raman and infrared | 6.1 | F 87%; stretches Sn–F |
| 84 | 508.8 | 15.25 | A | Raman and infrared | 4.4 | F 86%; stretches Sn–F |
| 85 | 512.3 | 15.36 | A | Raman and infrared | 7.9 | F 86%; stretches Sn–F |
| 86 | 515.8 | 15.46 | A | Raman and infrared | 7.0 | F 86%; stretches Sn–F |
| 87 | 546.1 | 16.37 | A | Raman and infrared | 10.2 | F 85%, Sn 15%; stretches Sn–F |

The eigenvectors of the lowest and highest modes follow, weighted by mass and of unit length, with one partner of any degenerate set:

| Atom | 21 cm⁻¹ (A) | 23 cm⁻¹ (A) | 30 cm⁻¹ (A) | 516 cm⁻¹ (A) | 546 cm⁻¹ (A) |
| --- | --- | --- | --- | --- | --- |
| F1 | -0.003 -0.032 -0.064 | -0.004 0.023 0.098 | -0.083 0.029 0.076 | -0.044 0.047 -0.008 | -0.003 -0.001 0.005 |
| F2 | -0.027 0.080 -0.003 | -0.048 0.074 0.013 | 0.028 -0.055 0.042 | 0.046 -0.092 0.011 | 0.020 -0.011 -0.040 |
| F3 | 0.032 -0.081 0.000 | -0.008 0.116 0.004 | -0.112 0.104 -0.006 | -0.014 -0.022 0.027 | 0.034 0.021 -0.078 |
| F4 | 0.001 0.080 -0.001 | -0.110 0.050 -0.022 | 0.044 -0.064 0.022 | 0.047 0.060 -0.068 | 0.169 0.162 -0.231 |
| F5 | -0.011 0.079 -0.050 | -0.080 0.022 0.021 | 0.040 -0.052 0.026 | -0.089 -0.076 -0.111 | -0.227 -0.187 -0.296 |
| F6 | 0.091 -0.050 0.030 | 0.004 -0.089 0.012 | 0.002 -0.028 0.045 | 0.138 0.097 -0.154 | -0.151 -0.097 0.182 |
| F7 | 0.058 -0.063 0.003 | 0.043 -0.075 -0.015 | 0.046 -0.032 -0.041 | 0.070 -0.143 -0.005 | 0.018 -0.010 0.040 |
| F8 | -0.041 -0.048 -0.011 | 0.044 0.010 -0.004 | -0.023 0.045 0.009 | -0.023 -0.020 -0.037 | 0.048 0.012 0.085 |
| F9 | 0.079 -0.011 0.021 | 0.006 -0.129 0.037 | 0.016 -0.059 0.035 | -0.129 -0.059 -0.127 | 0.154 0.067 0.165 |
| F10 | -0.043 -0.086 0.037 | 0.049 0.078 -0.085 | 0.017 0.106 -0.059 | 0.030 -0.008 0.003 | 0.001 0.005 -0.004 |
| F11 | -0.002 0.093 -0.041 | -0.120 0.009 0.026 | 0.028 -0.018 -0.052 | -0.044 0.063 0.006 | -0.023 0.022 -0.035 |
| F12 | -0.025 -0.026 -0.003 | 0.015 -0.025 0.039 | -0.019 0.050 0.013 | 0.147 0.162 0.253 | -0.049 -0.062 -0.113 |
| F13 | -0.006 0.105 0.045 | -0.081 0.021 0.003 | 0.020 -0.040 -0.063 | -0.139 -0.062 0.142 | 0.165 0.069 -0.179 |
| F14 | -0.009 0.090 -0.004 | -0.092 0.064 0.037 | 0.020 -0.042 -0.039 | 0.108 0.074 0.118 | -0.142 -0.089 -0.166 |
| F15 | 0.089 -0.013 0.017 | 0.008 -0.109 -0.059 | 0.039 -0.063 -0.025 | -0.196 -0.159 0.223 | -0.207 -0.165 0.256 |
| F16 | 0.134 0.009 0.038 | -0.031 -0.125 -0.046 | -0.020 -0.043 0.034 | -0.070 0.100 -0.004 | -0.019 0.017 0.035 |
| F17 | 0.053 -0.042 0.050 | -0.024 0.111 -0.006 | -0.052 0.157 0.010 | 0.321 0.183 -0.425 | -0.057 -0.039 0.106 |
| F18 | 0.120 -0.046 -0.018 | -0.022 -0.086 -0.007 | 0.014 -0.049 -0.015 | 0.114 0.131 0.164 | 0.179 0.174 0.256 |
| K1 | 0.120 -0.044 -0.046 | 0.012 -0.139 0.007 | 0.014 -0.076 0.048 | 0.002 0.001 -0.001 | 0.001 0.001 -0.019 |
| K2 | -0.017 0.116 -0.010 | -0.125 0.052 -0.042 | 0.028 -0.081 -0.027 | 0.003 0.001 -0.002 | 0.000 0.001 0.019 |
| Rb1 | -0.015 0.200 0.036 | -0.196 0.106 0.073 | 0.086 -0.118 0.064 | 0.000 -0.002 -0.005 | 0.000 0.001 0.012 |
| Rb2 | 0.212 -0.081 0.073 | -0.003 -0.227 0.002 | 0.064 -0.117 -0.102 | 0.000 -0.002 0.002 | 0.001 0.000 -0.012 |
| Ag1 | -0.528 -0.146 -0.007 | 0.464 0.183 -0.012 | -0.315 0.523 0.006 | 0.008 -0.014 0.008 | -0.002 -0.006 0.000 |
| Ag2 | -0.131 0.012 -0.057 | 0.126 0.028 -0.058 | -0.173 0.305 0.002 | 0.011 0.008 -0.001 | -0.002 0.001 0.000 |
| Sn1 | -0.053 -0.145 -0.055 | 0.077 0.136 -0.006 | -0.076 0.124 0.042 | 0.024 0.010 0.003 | -0.041 -0.022 -0.003 |
| Sn2 | 0.265 -0.178 0.076 | 0.061 -0.299 0.034 | 0.073 -0.222 0.111 | -0.017 0.010 0.128 | 0.005 0.004 -0.147 |
| Sn3 | -0.104 0.236 -0.081 | -0.233 0.157 0.013 | 0.116 -0.161 0.076 | 0.018 0.008 0.079 | 0.021 0.016 0.228 |
| Sn4 | -0.074 -0.063 -0.002 | 0.093 0.057 -0.004 | -0.043 0.159 -0.006 | -0.192 -0.161 0.068 | 0.052 0.046 0.003 |
| Sn5 | 0.270 -0.139 0.007 | 0.072 -0.268 -0.096 | 0.086 -0.142 -0.073 | 0.035 0.015 -0.170 | 0.006 0.004 -0.221 |
| Sn6 | -0.098 0.261 0.036 | -0.219 0.193 0.064 | 0.156 -0.235 -0.142 | 0.001 0.016 -0.115 | -0.004 -0.001 0.146 |

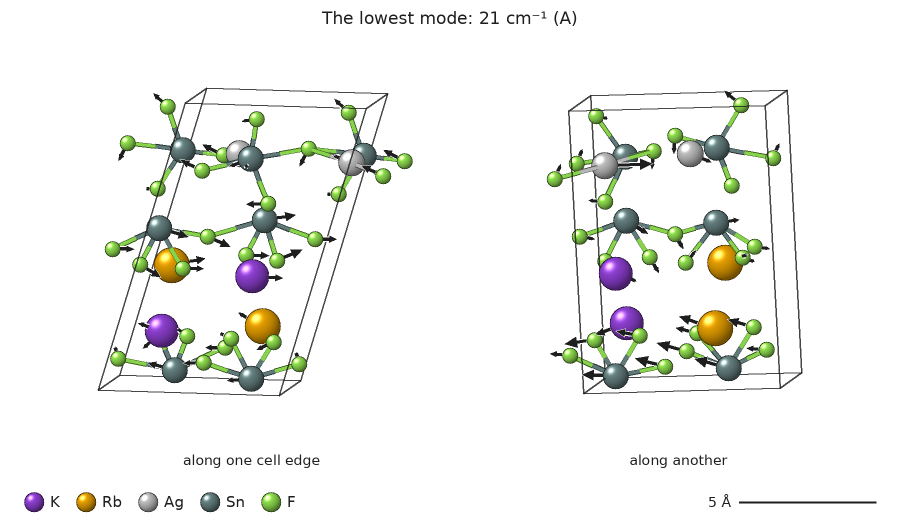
The lowest mode of ordering F1-3 (P1), at 21 cm⁻¹ (A). Its kinetic energy and motion: Sn 39%, Ag 32%, F 16%. The arrows give the atoms' displacements, much enlarged and seen along two edges of the cell. Those under 15% of the largest are left out.

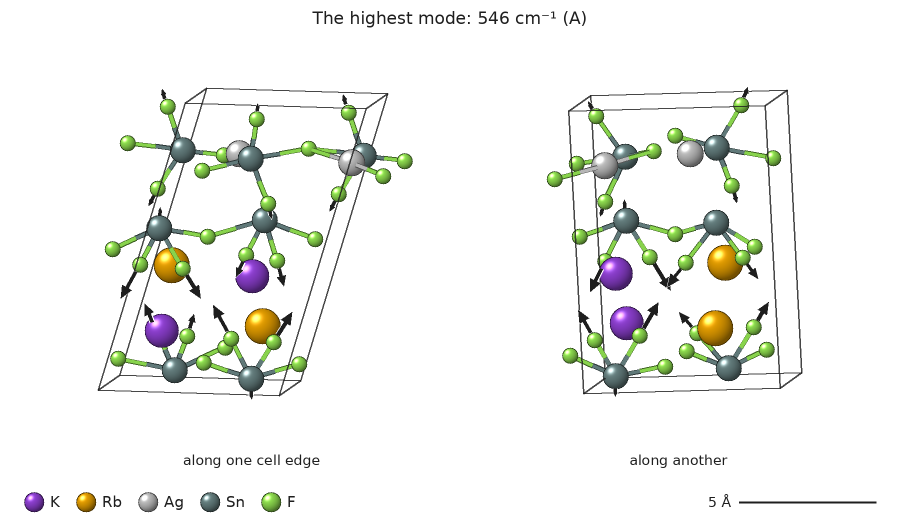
The highest mode of ordering F1-3 (P1), at 546 cm⁻¹ (A). Its kinetic energy and motion: F 85%, Sn 15%; stretches Sn–F. The arrows give the atoms' displacements, much enlarged and seen along two edges of the cell. Those under 15% of the largest are left out.

#### Convergence and error bars

To test the settings, a mode was frozen in, by 0.03 Å for the atom that moves most, in both senses. The table has its normal coordinate Q in Å √amu, and the returned forces projected on it, in eV/(Å √amu). The frequency is 521.47 times the root of (F₋ − F₊)/2Q.

| Mode | k-mesh | Cutoff (eV) | Q | F₊ | F₋ | cm⁻¹ |
| --- | --- | --- | --- | --- | --- | --- |
| 30 cm⁻¹ (A) | 4×4×2 | 500 | 0.51052 | -0.001713 | 0.001650 | 29.93 |
| 30 cm⁻¹ (A) | 5×5×4 | 500 | 0.51052 | -0.001709 | 0.001654 | 29.93 |
| 30 cm⁻¹ (A) | 4×4×2 | 650 | 0.51052 | -0.001682 | 0.001692 | 29.98 |
| 546 cm⁻¹ (A) | 4×4×2 | 500 | 0.31320 | -0.365540 | 0.323110 | 546.77 |
| 546 cm⁻¹ (A) | 5×5×4 | 500 | 0.31320 | -0.365537 | 0.323112 | 546.77 |
| 546 cm⁻¹ (A) | 4×4×2 | 650 | 0.31320 | -0.361887 | 0.325797 | 546.39 |

So the mode at 30 cm⁻¹ (A) moves by 0.00 for the finer mesh, 0.05 for the higher cutoff, 0.06 for freezing the mode in place of single atoms and 0.06 for the noise in the force constants, which add in quadrature to ±0.2 cm⁻¹.

So the mode at 546 cm⁻¹ (A) moves by 0.00 for the finer mesh, 0.38 for the higher cutoff, 0.68 for freezing the mode in place of single atoms and 0.04 for the noise in the force constants, which add in quadrature to ±0.8 cm⁻¹.

The error bars are numerical, and rounded up. They leave out the functional's own error, which is usually the larger, and all effects of temperature.

#### Against the learned potential

The search for structures calculated the same modes in its learned interatomic potential, which is neither PET-MAD nor PET-OMat, and returned the frequencies in the last column.

| Place | DFT (cm⁻¹) | Potential (cm⁻¹) |
| --- | --- | --- |
| 1 | 21 | 17 |
| 2 | 23 | 20 |
| 3 | 30 | 24 |
| 4 | 35 | 27 |
| 5 | 37 | 36 |
| 6 | 43 | 39 |
| 7 | 50 | 48 |
| 8 | 52 | 53 |
| 9 | 57 | 59 |
| 10 | 66 | 61 |
| 11 | 67 | 68 |
| 12 | 68 | 69 |
| 13 | 72 | 72 |
| 14 | 77 | 76 |
| 15 | 78 | 80 |
| 16 | 81 | 82 |
| 17 | 83 | 84 |
| 18 | 84 | 84 |
| 19 | 85 | 86 |
| 20 | 89 | 88 |
| 21 | 93 | 93 |
| 22 | 96 | 97 |
| 23 | 98 | 99 |
| 24 | 99 | 99 |
| 25 | 104 | 105 |
| 26 | 106 | 108 |
| 27 | 107 | 109 |
| 28 | 111 | 110 |
| 29 | 112 | 113 |
| 30 | 114 | 115 |
| 31 | 119 | 120 |
| 32 | 121 | 121 |
| 33 | 122 | 124 |
| 34 | 126 | 126 |
| 35 | 128 | 128 |
| 36 | 133 | 130 |
| 37 | 135 | 132 |
| 38 | 138 | 134 |
| 39 | 141 | 137 |
| 40 | 141 | 141 |
| 41 | 145 | 151 |
| 42 | 161 | 156 |
| 43 | 162 | 157 |
| 44 | 167 | 170 |
| 45 | 174 | 178 |
| 46 | 179 | 181 |
| 47 | 184 | 182 |
| 48 | 187 | 186 |
| 49 | 194 | 190 |
| 50 | 196 | 196 |
| 51 | 197 | 198 |
| 52 | 199 | 200 |
| 53 | 202 | 202 |
| 54 | 204 | 204 |
| 55 | 210 | 209 |
| 56 | 213 | 210 |
| 57 | 219 | 224 |
| 58 | 221 | 225 |
| 59 | 222 | 227 |
| 60 | 226 | 234 |
| 61 | 233 | 235 |
| 62 | 237 | 237 |
| 63 | 238 | 244 |
| 64 | 263 | 268 |
| 65 | 269 | 274 |
| 66 | 288 | 291 |
| 67 | 292 | 294 |
| 68 | 301 | 306 |
| 69 | 303 | 308 |
| 70 | 304 | 312 |
| 71 | 333 | 336 |
| 72 | 336 | 339 |
| 73 | 363 | 373 |
| 74 | 389 | 395 |
| 75 | 391 | 399 |
| 76 | 466 | 476 |
| 77 | 472 | 481 |
| 78 | 482 | 497 |
| 79 | 486 | 502 |
| 80 | 493 | 505 |
| 81 | 494 | 508 |
| 82 | 496 | 510 |
| 83 | 505 | 520 |
| 84 | 509 | 524 |
| 85 | 512 | 529 |
| 86 | 516 | 533 |
| 87 | 546 | 563 |

Paired in order of frequency, the learned potential's 87 optical modes differ from DFT's by 6 cm⁻¹ in root mean square, and by 17 at most. Above 100 cm⁻¹ the potential is 1.3% higher at the median. Its lowest is 17 cm⁻¹ and its highest 563. Each method is on its own relaxed cell.

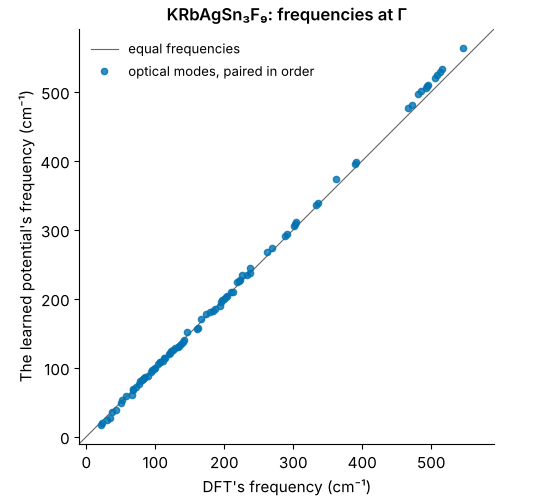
The optical frequencies at Γ of ordering F1-3 (P1), in the learned potential against DFT, paired in order of frequency and not by symmetry. An imaginary frequency is drawn as negative.

### Ordering F1-4 (P1)

#### The relaxed cell

Frequencies are curvatures of the energy at its minimum, and a low one moves a lot with a small error in the structure. So the cell and the atoms were relaxed again with the settings that give the forces: r²SCAN+rVV10 in our DFT code, with projector-augmented waves up to 500 eV and a mesh of 4×4×2 k-points through Γ. All the runs here are without spin polarisation or spin–orbit coupling. Our DFT code's steps follow, between which the energy can also shift slightly as the basis follows the cell. The aim was forces under 0.004 eV/Å and stresses under 0.01 GPa.

| Step | Energy above the lowest (meV/atom) | Largest force component (eV/Å) | Pressure (GPa) |
| --- | --- | --- | --- |
| 1 | 0.112 | 0.0918 | -0.196 |
| 2 | 0.064 | 0.0916 | 0.054 |
| 3 | 0.024 | 0.0164 | 0.014 |
| 4 | 0.006 | 0.0083 | 0.001 |
| 5 | 0.001 | 0.0049 | -0.002 |
| 6 | 0.000 | 0.0029 | 0.001 |

The volume went from 18.279 to 18.234 Å³ per atom. The total energy at rest is -2521.7604 eV per atom, which compares only with runs of the same build and settings. The space group is P1 and the point group 1. The gap on this mesh is 2.62 eV. The primitive cell that it returned, averaged over that symmetry, has these vectors, as rows in Å. They fix the Cartesian axes x, y and z of every tensor below:

```
 7.4312  -0.0087  -0.0048
 2.7406   6.9260  -0.0060
 3.6915   0.1051  10.6210
```

| Atom | Fractional coordinates in the primitive cell |
| --- | --- |
| F1 | 0.53968 0.58580 0.15832 |
| F2 | 0.32251 0.08510 0.50331 |
| F3 | 0.27209 0.86542 0.33312 |
| F4 | 0.66112 0.98705 0.56499 |
| F5 | 0.46412 0.71586 0.57028 |
| F6 | 0.29211 0.25839 0.82655 |
| F7 | 0.63263 0.08437 0.88732 |
| F8 | 0.33732 0.93125 0.05729 |
| F9 | 0.55885 0.45317 0.82672 |
| F10 | 0.95709 0.05204 0.23424 |
| F11 | 0.87648 0.63342 0.47822 |
| F12 | 0.57970 0.30152 0.34199 |
| F13 | 0.18594 0.45306 0.56903 |
| F14 | 0.92179 0.25946 0.56515 |
| F15 | 0.83690 0.71563 0.82245 |
| F16 | 0.16040 0.62953 0.91244 |
| F17 | 0.78319 0.24018 0.04838 |
| F18 | 0.03561 0.98256 0.81962 |
| K1 | 0.53484 0.35060 0.60537 |
| K2 | 0.94365 0.34926 0.78834 |
| Rb1 | 0.44435 0.85272 0.80040 |
| Rb2 | 0.04874 0.85278 0.58830 |
| Ag1 | 0.74695 0.78434 0.19519 |
| Ag2 | 0.11624 0.45258 0.19556 |
| Sn1 | 0.21435 0.77786 0.19502 |
| Sn2 | 0.37409 0.33841 0.95871 |
| Sn3 | 0.61481 0.85973 0.43793 |
| Sn4 | 0.79641 0.34971 0.19620 |
| Sn5 | 0.86385 0.85836 0.95126 |
| Sn6 | 0.13496 0.34480 0.43452 |

#### Displaced cells and force constants

Each atom that symmetry doesn't relate to an earlier one was moved by 0.015 Å, in as many directions as its site's symmetry needs, and in both senses unless symmetry turns one into the other. That takes 180 cells, where there would be 180 without symmetry. Our DFT code returned these energies in eV (at zero smearing) and forces along x, y and z in eV/Å, with the shifts in Å:

```
at rest; energy -75652.811838
F1 0.00206 0.00146 -0.00020
F2 -0.00189 0.00274 0.00066
F3 0.00104 -0.00043 0.00102
F4 0.00058 0.00057 0.00191
F5 -0.00072 0.00072 -0.00019
F6 -0.00124 -0.00034 -0.00067
F7 0.00000 -0.00100 -0.00015
F8 -0.00016 -0.00061 -0.00071
F9 0.00086 0.00062 -0.00129
F10 0.00063 -0.00223 -0.00101
F11 -0.00129 0.00024 0.00000
F12 -0.00055 0.00041 0.00152
F13 -0.00026 -0.00110 0.00027
F14 0.00028 -0.00043 0.00072
F15 -0.00088 0.00000 -0.00147
F16 0.00060 -0.00159 -0.00009
F17 -0.00095 -0.00093 -0.00223
F18 -0.00009 0.00071 -0.00113
K1 -0.00037 -0.00047 -0.00048
K2 0.00036 -0.00012 0.00040
Rb1 0.00032 -0.00031 0.00139
Rb2 -0.00029 0.00007 -0.00130
Ag1 -0.00109 -0.00007 -0.00114
Ag2 0.00072 -0.00058 0.00018
Sn1 -0.00112 0.00288 0.00179
Sn2 -0.00026 0.00057 0.00071
Sn3 0.00091 -0.00273 -0.00039
Sn4 -0.00017 0.00018 0.00070
Sn5 0.00181 0.00056 0.00282
Sn6 0.00114 0.00117 -0.00160

F1 moved by 0.01500 -0.00002 -0.00001; energy -75652.811421
F1 -0.05761 0.03297 -0.00079
F2 -0.00219 0.00184 0.00086
F3 0.00093 -0.00298 -0.00219
F4 0.00088 0.00059 0.00255
F5 -0.00096 0.00070 -0.00017
F6 -0.00088 -0.00043 0.00028
F7 -0.00098 -0.00127 -0.00044
F8 0.00209 -0.00557 0.00141
F9 0.00128 0.00132 -0.00217
F10 0.00596 -0.03064 -0.00100
F11 -0.00031 0.00057 -0.00071
F12 -0.00174 0.00091 0.00131
F13 0.00020 -0.00052 0.00150
F14 0.00038 -0.00056 0.00029
F15 -0.00137 -0.00006 -0.00147
F16 0.00199 -0.00278 0.00026
F17 -0.00158 -0.00304 -0.00296
F18 0.00057 0.00091 -0.00264
K1 -0.00038 -0.00055 -0.00082
K2 0.00036 -0.00026 0.00075
Rb1 0.00014 -0.00022 0.00033
Rb2 -0.00034 0.00012 -0.00042
Ag1 0.00268 0.00626 0.00116
Ag2 -0.00236 -0.00616 -0.00027
Sn1 0.01169 0.01423 0.00280
Sn2 0.00102 0.00071 -0.00028
Sn3 0.00244 -0.00171 -0.00144
Sn4 0.03059 -0.00849 0.00224
Sn5 0.00479 0.00282 0.00362
Sn6 0.00273 0.00127 -0.00155

F1 moved by -0.01500 0.00002 0.00001; energy -75652.811360
F1 0.06157 -0.03010 -0.00064
F2 -0.00159 0.00364 0.00048
F3 0.00129 0.00203 0.00420
F4 0.00029 0.00057 0.00128
F5 -0.00050 0.00072 -0.00020
F6 -0.00162 -0.00025 -0.00164
F7 0.00098 -0.00071 0.00012
F8 -0.00231 0.00437 -0.00288
F9 0.00047 -0.00005 -0.00042
F10 -0.00471 0.02630 -0.00099
F11 -0.00226 -0.00010 0.00072
F12 0.00054 0.00008 0.00162
F13 -0.00069 -0.00167 -0.00095
F14 0.00017 -0.00029 0.00117
F15 -0.00042 0.00004 -0.00147
F16 -0.00079 -0.00040 -0.00045
F17 -0.00046 0.00136 -0.00146
F18 -0.00074 0.00053 0.00036
K1 -0.00035 -0.00040 -0.00014
K2 0.00037 0.00002 0.00003
Rb1 0.00050 -0.00038 0.00244
Rb2 -0.00023 0.00002 -0.00217
Ag1 -0.00418 -0.00599 -0.00330
Ag2 0.00373 0.00494 0.00066
Sn1 -0.01641 -0.00683 0.00125
Sn2 -0.00160 0.00040 0.00171
Sn3 -0.00058 -0.00373 0.00063
Sn4 -0.02888 0.00646 -0.00026
Sn5 -0.00109 -0.00164 0.00201
Sn6 -0.00048 0.00108 -0.00167

F1 moved by 0.00552 0.01395 -0.00001; energy -75652.811530
F1 0.00886 -0.04986 0.00064
F2 -0.00252 0.00468 0.00074
F3 -0.00461 0.00556 0.00822
F4 0.00116 0.00148 0.00293
F5 -0.00101 0.00013 0.00035
F6 -0.00075 0.00021 0.00042
F7 -0.00145 0.00167 -0.00031
F8 -0.00742 0.00787 -0.00417
F9 0.00085 0.00022 -0.00056
F10 0.00107 0.00319 -0.00136
F11 -0.00036 -0.00194 0.00023
F12 -0.00485 0.00813 -0.00732
F13 -0.00032 -0.00155 -0.00055
F14 0.00046 -0.00005 0.00020
F15 -0.00137 -0.00073 -0.00200
F16 0.00201 -0.00492 -0.00042
F17 -0.00743 0.01343 0.00444
F18 0.00094 0.00200 -0.00311
K1 -0.00020 -0.00040 0.00018
K2 0.00052 -0.00008 -0.00038
Rb1 0.00040 -0.00017 0.00200
Rb2 -0.00015 0.00016 -0.00166
Ag1 -0.00029 0.00406 0.00066
Ag2 0.00463 0.00110 -0.00005
Sn1 0.00723 0.00575 0.00027
Sn2 -0.00189 -0.00027 -0.00210
Sn3 0.00147 -0.00321 -0.00289
Sn4 0.00209 0.00256 0.00056
Sn5 0.00341 0.00037 0.00456
Sn6 -0.00049 0.00063 0.00052

F1 moved by -0.00552 -0.01395 0.00001; energy -75652.811467
F1 -0.00577 0.05314 -0.00124
F2 -0.00128 0.00081 0.00057
F3 0.00659 -0.00632 -0.00596
F4 0.00001 -0.00032 0.00091
F5 -0.00044 0.00131 -0.00074
F6 -0.00174 -0.00089 -0.00177
F7 0.00144 -0.00364 0.00003
F8 0.00692 -0.00885 0.00260
F9 0.00087 0.00103 -0.00200
F10 0.00024 -0.00765 -0.00069
F11 -0.00220 0.00240 -0.00025
F12 0.00383 -0.00745 0.01065
F13 -0.00020 -0.00066 0.00107
F14 0.00010 -0.00080 0.00123
F15 -0.00041 0.00073 -0.00094
F16 -0.00080 0.00172 0.00025
F17 0.00571 -0.01569 -0.00918
F18 -0.00111 -0.00057 0.00081
K1 -0.00054 -0.00055 -0.00115
K2 0.00019 -0.00017 0.00119
Rb1 0.00023 -0.00043 0.00079
Rb2 -0.00042 -0.00001 -0.00092
Ag1 -0.00159 -0.00400 -0.00284
Ag2 -0.00315 -0.00230 0.00041
Sn1 -0.00940 0.00029 0.00330
Sn2 0.00136 0.00136 0.00349
Sn3 0.00039 -0.00221 0.00211
Sn4 -0.00191 -0.00280 0.00097
Sn5 0.00029 0.00083 0.00107
Sn6 0.00278 0.00169 -0.00368

F1 moved by 0.00492 0.00014 0.01417; energy -75652.811586
F1 -0.01756 0.01240 -0.03013
F2 -0.00230 0.00279 0.00108
F3 -0.00462 0.00594 0.00350
F4 0.00088 0.00060 0.00314
F5 -0.00077 0.00068 0.00060
F6 -0.00115 -0.00035 0.00024
F7 0.00002 -0.00157 -0.00046
F8 0.00524 -0.00728 -0.00118
F9 0.00216 0.00165 -0.00152
F10 0.00219 -0.01168 -0.00080
F11 -0.00068 0.00004 0.00017
F12 0.00338 -0.00799 0.00585
F13 -0.00032 -0.00097 0.00129
F14 0.00026 -0.00047 0.00120
F15 -0.00185 -0.00075 -0.00103
F16 0.00061 -0.00152 -0.00018
F17 -0.00536 0.00664 -0.00305
F18 -0.00004 0.00070 -0.00054
K1 -0.00059 -0.00053 -0.00174
K2 0.00077 -0.00067 -0.00103
Rb1 -0.00020 0.00028 -0.00045
Rb2 -0.00012 0.00005 -0.00220
Ag1 0.00203 0.00309 -0.00099
Ag2 -0.00133 -0.00190 -0.00019
Sn1 -0.00505 0.01066 0.01454
Sn2 -0.00146 -0.00011 0.00033
Sn3 0.00134 -0.00137 -0.00157
Sn4 0.01818 -0.01085 0.01508
Sn5 0.00365 0.00132 0.00290
Sn6 0.00269 0.00116 -0.00281

F1 moved by -0.00492 -0.00014 -0.01417; energy -75652.811571
F1 0.02111 -0.00890 0.02983
F2 -0.00149 0.00269 0.00023
F3 0.00667 -0.00666 -0.00142
F4 0.00029 0.00055 0.00067
F5 -0.00068 0.00077 -0.00099
F6 -0.00134 -0.00033 -0.00159
F7 0.00001 -0.00044 0.00018
F8 -0.00561 0.00624 -0.00021
F9 -0.00046 -0.00042 -0.00106
F10 -0.00090 0.00718 -0.00123
F11 -0.00188 0.00043 -0.00019
F12 -0.00447 0.00851 -0.00265
F13 -0.00021 -0.00124 -0.00077
F14 0.00030 -0.00038 0.00023
F15 0.00012 0.00078 -0.00190
F16 0.00058 -0.00164 0.00002
F17 0.00344 -0.00854 -0.00137
F18 -0.00016 0.00072 -0.00171
K1 -0.00015 -0.00041 0.00077
K2 -0.00006 0.00045 0.00185
Rb1 0.00085 -0.00091 0.00326
Rb2 -0.00045 0.00009 -0.00039
Ag1 -0.00414 -0.00316 -0.00136
Ag2 0.00280 0.00069 0.00055
Sn1 0.00303 -0.00495 -0.01115
Sn2 0.00099 0.00127 0.00109
Sn3 0.00050 -0.00406 0.00082
Sn4 -0.01821 0.01072 -0.01384
Sn5 -0.00006 -0.00023 0.00273
Sn6 -0.00040 0.00118 -0.00036

F2 moved by 0.01500 -0.00002 -0.00001; energy -75652.811248
F1 0.00176 0.00091 -0.00052
F2 -0.07685 0.05153 0.00529
F3 0.00307 0.00327 0.00595
F4 0.02219 -0.00863 0.00503
F5 -0.00362 -0.00286 0.00138
F6 -0.00140 0.00004 -0.00010
F7 0.00022 -0.00104 -0.00019
F8 -0.00095 -0.00112 0.00023
F9 0.00121 0.00045 -0.00141
F10 0.00254 -0.00387 -0.00142
F11 0.00939 -0.01329 0.00074
F12 0.00206 0.00306 -0.00269
F13 -0.00416 0.00004 -0.00014
F14 0.01571 -0.01234 -0.00083
F15 -0.00075 -0.00027 -0.00242
F16 0.00108 -0.00216 0.00006
F17 -0.00110 -0.00078 -0.00271
F18 -0.00002 0.00123 -0.00242
K1 -0.00294 -0.00248 -0.00165
K2 0.00077 0.00053 0.00205
Rb1 0.00066 0.00020 -0.00023
Rb2 0.00069 0.00018 -0.00144
Ag1 -0.00056 0.00110 0.00168
Ag2 -0.00036 0.00033 -0.00307
Sn1 -0.00112 0.00349 0.00092
Sn2 0.00015 -0.00007 -0.00054
Sn3 0.01786 -0.01459 -0.01730
Sn4 -0.00200 -0.00011 0.00247
Sn5 0.00135 0.00003 0.00512
Sn6 0.01511 -0.00278 0.00821

F2 moved by -0.01500 0.00002 0.00001; energy -75652.811308
F1 0.00236 0.00200 0.00011
F2 0.07230 -0.04508 -0.00330
F3 -0.00103 -0.00421 -0.00399
F4 -0.02014 0.00944 -0.00093
F5 0.00209 0.00438 -0.00175
F6 -0.00109 -0.00072 -0.00124
F7 -0.00021 -0.00095 -0.00009
F8 0.00063 -0.00010 -0.00163
F9 0.00050 0.00079 -0.00115
F10 -0.00128 -0.00059 -0.00059
F11 -0.01195 0.01373 -0.00081
F12 -0.00309 -0.00218 0.00565
F13 0.00366 -0.00242 0.00069
F14 -0.01577 0.01197 0.00249
F15 -0.00101 0.00028 -0.00050
F16 0.00012 -0.00102 -0.00023
F17 -0.00080 -0.00107 -0.00174
F18 -0.00016 0.00019 0.00016
K1 0.00224 0.00150 0.00067
K2 -0.00008 -0.00077 -0.00125
Rb1 0.00001 -0.00081 0.00301
Rb2 -0.00153 -0.00017 -0.00106
Ag1 -0.00162 -0.00125 -0.00396
Ag2 0.00179 -0.00146 0.00340
Sn1 -0.00109 0.00229 0.00269
Sn2 -0.00065 0.00120 0.00193
Sn3 -0.01487 0.00738 0.01574
Sn4 0.00164 0.00046 -0.00104
Sn5 0.00227 0.00110 0.00049
Sn6 -0.01323 0.00607 -0.01173

F2 moved by 0.00552 0.01395 -0.00001; energy -75652.811286
F1 0.00111 0.00353 -0.00001
F2 0.01586 -0.08755 0.00561
F3 0.00593 0.00293 0.00724
F4 0.00029 -0.00367 0.00193
F5 -0.00580 0.01953 -0.00260
F6 -0.00093 -0.00066 -0.00036
F7 0.00013 -0.00141 -0.00043
F8 0.00061 -0.00027 -0.00121
F9 0.00091 0.00108 -0.00164
F10 -0.00058 -0.00226 -0.00019
F11 -0.01056 0.01492 0.00041
F12 0.00278 0.00186 -0.00241
F13 -0.00138 0.02089 0.00317
F14 -0.00383 -0.00201 0.00207
F15 -0.00082 0.00053 -0.00171
F16 0.00009 -0.00043 -0.00062
F17 -0.00133 -0.00167 -0.00266
F18 0.00023 0.00037 -0.00208
K1 -0.00315 -0.00224 -0.00155
K2 0.00109 0.00000 -0.00092
Rb1 0.00105 -0.00002 0.00313
Rb2 0.00000 0.00084 -0.00139
Ag1 -0.00193 -0.00180 -0.00339
Ag2 0.00166 -0.00243 0.00431
Sn1 -0.00365 0.00070 -0.00153
Sn2 -0.00111 0.00111 0.00232
Sn3 0.00576 0.00999 0.00938
Sn4 0.00010 0.00110 0.00185
Sn5 0.00178 0.00097 0.00278
Sn6 -0.00430 0.02608 -0.01946

F2 moved by -0.00552 -0.01395 0.00001; energy -75652.811234
F1 0.00300 -0.00060 -0.00040
F2 -0.01888 0.09190 -0.00343
F3 -0.00396 -0.00386 -0.00535
F4 0.00071 0.00490 0.00188
F5 0.00455 -0.01881 0.00244
F6 -0.00156 -0.00003 -0.00097
F7 -0.00012 -0.00058 0.00014
F8 -0.00094 -0.00096 -0.00020
F9 0.00081 0.00017 -0.00092
F10 0.00184 -0.00220 -0.00184
F11 0.00795 -0.01442 -0.00048
F12 -0.00377 -0.00099 0.00535
F13 0.00085 -0.02220 -0.00236
F14 0.00443 0.00104 -0.00060
F15 -0.00095 -0.00051 -0.00120
F16 0.00111 -0.00274 0.00046
F17 -0.00057 -0.00019 -0.00179
F18 -0.00042 0.00105 -0.00018
K1 0.00240 0.00135 0.00057
K2 -0.00037 -0.00021 0.00172
Rb1 -0.00041 -0.00061 -0.00034
Rb2 -0.00079 -0.00088 -0.00111
Ag1 -0.00024 0.00166 0.00108
Ag2 -0.00024 0.00128 -0.00394
Sn1 0.00143 0.00507 0.00514
Sn2 0.00060 0.00003 -0.00091
Sn3 -0.00317 -0.01622 -0.01045
Sn4 -0.00045 -0.00075 -0.00043
Sn5 0.00185 0.00015 0.00283
Sn6 0.00530 -0.02184 0.01535

F2 moved by 0.00492 0.00014 0.01417; energy -75652.811456
F1 0.00213 0.00132 0.00006
F2 -0.02174 0.01984 -0.04662
F3 0.00351 0.00252 0.00329
F4 0.01586 -0.00716 -0.00038
F5 0.00158 -0.00938 -0.00288
F6 0.00057 0.00075 0.00289
F7 0.00013 -0.00076 0.00171
F8 -0.00130 -0.00176 0.00146
F9 0.00008 -0.00006 0.00081
F10 0.00115 -0.00327 -0.00138
F11 0.00049 -0.00553 -0.00653
F12 -0.00048 0.00051 -0.00022
F13 -0.00312 0.00903 -0.00331
F14 -0.00155 0.00197 -0.00323
F15 -0.00015 0.00059 0.00042
F16 0.00061 -0.00203 0.00173
F17 -0.00015 -0.00019 -0.00073
F18 -0.00211 -0.00048 0.00251
K1 -0.00345 -0.00268 -0.00054
K2 0.00175 -0.00195 -0.00236
Rb1 -0.00102 0.00150 -0.00265
Rb2 0.00187 0.00143 0.00004
Ag1 -0.00157 0.00098 -0.00128
Ag2 0.00004 0.00022 -0.00334
Sn1 0.00027 0.00429 0.00139
Sn2 -0.00073 0.00000 -0.00485
Sn3 -0.01468 0.02098 0.02811
Sn4 -0.00245 -0.00094 0.00146
Sn5 0.00258 0.00092 -0.00181
Sn6 0.02186 -0.03067 0.03626

F2 moved by -0.00492 -0.00014 -0.01417; energy -75652.811456
F1 0.00199 0.00160 -0.00046
F2 0.01824 -0.01553 0.04768
F3 -0.00156 -0.00353 -0.00138
F4 -0.01439 0.00823 0.00415
F5 -0.00308 0.01075 0.00243
F6 -0.00303 -0.00142 -0.00419
F7 -0.00012 -0.00123 -0.00199
F8 0.00098 0.00053 -0.00286
F9 0.00164 0.00130 -0.00337
F10 0.00010 -0.00117 -0.00064
F11 -0.00315 0.00612 0.00649
F12 -0.00060 0.00032 0.00328
F13 0.00261 -0.01122 0.00381
F14 0.00216 -0.00287 0.00466
F15 -0.00161 -0.00058 -0.00335
F16 0.00058 -0.00114 -0.00189
F17 -0.00175 -0.00166 -0.00371
F18 0.00189 0.00189 -0.00474
K1 0.00269 0.00171 -0.00041
K2 -0.00102 0.00169 0.00314
Rb1 0.00164 -0.00208 0.00540
Rb2 -0.00241 -0.00127 -0.00263
Ag1 -0.00061 -0.00113 -0.00104
Ag2 0.00139 -0.00136 0.00370
Sn1 -0.00249 0.00147 0.00220
Sn2 0.00020 0.00113 0.00624
Sn3 0.01660 -0.02635 -0.02831
Sn4 0.00211 0.00129 -0.00007
Sn5 0.00106 0.00022 0.00741
Sn6 -0.02007 0.03429 -0.03951

F3 moved by 0.01500 -0.00002 -0.00001; energy -75652.811140
F1 0.00184 -0.00449 -0.00605
F2 0.00018 0.00729 0.00262
F3 -0.09371 -0.03236 -0.08577
F4 0.00266 0.00235 0.00590
F5 0.00019 0.00048 0.00118
F6 -0.00038 -0.00006 0.00128
F7 -0.00073 -0.00008 0.00102
F8 -0.00468 -0.00309 -0.00151
F9 0.00031 0.00021 -0.00013
F10 0.01058 -0.00796 0.00378
F11 0.00193 -0.00344 0.00114
F12 0.00067 0.00035 0.00016
F13 -0.00048 -0.00123 0.00040
F14 0.00036 -0.00041 0.00026
F15 -0.00065 0.00029 -0.00077
F16 0.00189 -0.00196 0.00093
F17 -0.00094 -0.00178 -0.00252
F18 -0.00029 0.00059 -0.00074
K1 -0.00062 -0.00023 -0.00139
K2 0.00036 -0.00011 -0.00032
Rb1 0.00037 -0.00030 -0.00035
Rb2 0.00189 0.00010 -0.00681
Ag1 -0.00585 0.00157 -0.00108
Ag2 -0.00041 -0.00550 0.00169
Sn1 0.09061 0.04652 0.08911
Sn2 0.00057 0.00096 -0.00186
Sn3 -0.00580 -0.00161 -0.00533
Sn4 -0.00462 0.00576 0.00187
Sn5 0.00180 0.00027 0.00307
Sn6 0.00295 -0.00214 0.00025

F3 moved by -0.01500 0.00002 0.00001; energy -75652.811095
F1 0.00222 0.00744 0.00568
F2 -0.00393 -0.00171 -0.00122
F3 0.09853 0.03345 0.09304
F4 -0.00144 -0.00115 -0.00198
F5 -0.00163 0.00094 -0.00153
F6 -0.00211 -0.00062 -0.00261
F7 0.00073 -0.00191 -0.00131
F8 0.00440 0.00192 0.00015
F9 0.00141 0.00103 -0.00244
F10 -0.00955 0.00377 -0.00602
F11 -0.00443 0.00381 -0.00112
F12 -0.00177 0.00049 0.00289
F13 -0.00003 -0.00096 0.00013
F14 0.00019 -0.00046 0.00118
F15 -0.00112 -0.00028 -0.00219
F16 -0.00068 -0.00122 -0.00112
F17 -0.00098 -0.00007 -0.00195
F18 0.00010 0.00083 -0.00153
K1 -0.00011 -0.00072 0.00041
K2 0.00036 -0.00012 0.00112
Rb1 0.00027 -0.00031 0.00312
Rb2 -0.00243 0.00004 0.00426
Ag1 0.00368 -0.00168 -0.00120
Ag2 0.00183 0.00430 -0.00134
Sn1 -0.09549 -0.04306 -0.09078
Sn2 -0.00108 0.00019 0.00327
Sn3 0.00758 -0.00383 0.00440
Sn4 0.00429 -0.00546 -0.00045
Sn5 0.00184 0.00084 0.00261
Sn6 -0.00064 0.00449 -0.00343

F3 moved by 0.00552 0.01395 -0.00001; energy -75652.811286
F1 -0.00029 0.00609 0.00451
F2 0.00241 0.00644 0.00318
F3 -0.06387 -0.05369 -0.07952
F4 0.00097 0.00107 0.00334
F5 -0.00079 0.00015 0.00019
F6 -0.00050 -0.00009 0.00086
F7 -0.00026 -0.00064 0.00094
F8 -0.00506 -0.00465 -0.00407
F9 0.00050 0.00041 -0.00047
F10 -0.00511 -0.00009 -0.00523
F11 -0.00061 -0.00010 0.00074
F12 0.00006 0.00155 0.00068
F13 0.00079 -0.00041 0.00137
F14 0.00060 0.00024 0.00067
F15 -0.00066 0.00031 -0.00027
F16 0.00145 -0.00144 0.00088
F17 -0.00142 -0.00063 -0.00272
F18 -0.00041 0.00048 -0.00030
K1 -0.00026 -0.00085 -0.00099
K2 0.00035 -0.00023 -0.00046
Rb1 0.00038 -0.00015 0.00015
Rb2 0.00090 0.00113 -0.00519
Ag1 -0.00384 0.00168 -0.00067
Ag2 0.00027 -0.00499 0.00195
Sn1 0.07469 0.05802 0.08145
Sn2 0.00007 0.00035 -0.00103
Sn3 -0.00363 0.00009 -0.00206
Sn4 0.00131 -0.00415 0.00280
Sn5 0.00190 0.00074 0.00167
Sn6 0.00003 -0.00666 -0.00235

F3 moved by -0.00552 -0.01395 0.00001; energy -75652.811282
F1 0.00447 -0.00324 -0.00506
F2 -0.00606 -0.00089 -0.00173
F3 0.06813 0.05301 0.08521
F4 0.00020 0.00007 0.00048
F5 -0.00067 0.00128 -0.00057
F6 -0.00199 -0.00059 -0.00220
F7 0.00026 -0.00136 -0.00123
F8 0.00480 0.00345 0.00267
F9 0.00122 0.00084 -0.00210
F10 0.00643 -0.00443 0.00327
F11 -0.00199 0.00063 -0.00073
F12 -0.00114 -0.00074 0.00237
F13 -0.00128 -0.00178 -0.00080
F14 -0.00006 -0.00109 0.00079
F15 -0.00111 -0.00030 -0.00267
F16 -0.00025 -0.00173 -0.00106
F17 -0.00049 -0.00123 -0.00174
F18 0.00022 0.00094 -0.00197
K1 -0.00049 -0.00010 0.00002
K2 0.00036 -0.00001 0.00126
Rb1 0.00026 -0.00046 0.00264
Rb2 -0.00145 -0.00095 0.00255
Ag1 0.00168 -0.00179 -0.00160
Ag2 0.00114 0.00378 -0.00160
Sn1 -0.07934 -0.05242 -0.08148
Sn2 -0.00058 0.00080 0.00245
Sn3 0.00538 -0.00550 0.00126
Sn4 -0.00167 0.00454 -0.00140
Sn5 0.00173 0.00038 0.00398
Sn6 0.00227 0.00890 -0.00095

F3 moved by 0.00492 0.00014 0.01417; energy -75652.810413
F1 -0.00100 0.00790 0.00136
F2 0.00361 0.00887 0.00202
F3 -0.11062 -0.05937 -0.16134
F4 -0.00025 0.00135 0.00321
F5 0.00330 0.00107 0.00023
F6 -0.00001 -0.00009 0.00229
F7 -0.00077 -0.00028 0.00205
F8 0.00134 -0.00079 0.00654
F9 -0.00007 0.00009 0.00100
F10 0.00856 -0.00621 -0.00098
F11 -0.00113 -0.00233 -0.00084
F12 0.00112 0.00044 -0.00135
F13 -0.00158 -0.00319 -0.00037
F14 0.00147 0.00152 -0.00074
F15 -0.00079 0.00037 0.00233
F16 0.00176 -0.00173 0.00188
F17 -0.00144 -0.00119 -0.00229
F18 -0.00033 0.00049 0.00239
K1 -0.00067 -0.00001 -0.00185
K2 0.00042 -0.00011 -0.00153
Rb1 0.00021 -0.00048 -0.00204
Rb2 -0.00145 -0.00014 0.00438
Ag1 -0.00274 0.00188 -0.00001
Ag2 -0.00022 -0.00693 0.00188
Sn1 0.10791 0.06144 0.13945
Sn2 0.00053 0.00153 -0.00405
Sn3 -0.00963 -0.00230 0.00010
Sn4 -0.00211 0.00115 0.00431
Sn5 0.00190 0.00009 -0.00193
Sn6 0.00265 -0.00306 0.00397

F3 moved by -0.00492 -0.00014 -0.01417; energy -75652.810310
F1 0.00519 -0.00512 -0.00178
F2 -0.00721 -0.00320 -0.00059
F3 0.12252 0.06388 0.17333
F4 0.00141 -0.00020 0.00059
F5 -0.00465 0.00035 -0.00058
F6 -0.00247 -0.00058 -0.00361
F7 0.00078 -0.00170 -0.00232
F8 -0.00172 -0.00040 -0.00830
F9 0.00178 0.00115 -0.00356
F10 -0.00744 0.00188 -0.00102
F11 -0.00143 0.00281 0.00081
F12 -0.00222 0.00039 0.00440
F13 0.00105 0.00098 0.00088
F14 -0.00091 -0.00235 0.00217
F15 -0.00098 -0.00036 -0.00523
F16 -0.00057 -0.00145 -0.00204
F17 -0.00047 -0.00067 -0.00216
F18 0.00013 0.00093 -0.00462
K1 -0.00007 -0.00093 0.00089
K2 0.00030 -0.00013 0.00233
Rb1 0.00043 -0.00013 0.00482
Rb2 0.00069 0.00028 -0.00634
Ag1 0.00065 -0.00202 -0.00226
Ag2 0.00165 0.00577 -0.00153
Sn1 -0.11973 -0.06120 -0.14631
Sn2 -0.00105 -0.00039 0.00544
Sn3 0.01118 -0.00315 -0.00085
Sn4 0.00177 -0.00080 -0.00293
Sn5 0.00173 0.00102 0.00751
Sn6 -0.00035 0.00532 -0.00708

F4 moved by 0.01500 -0.00002 -0.00001; energy -75652.811009
F1 0.00236 0.00196 0.00000
F2 0.01888 -0.00567 0.00925
F3 0.00310 -0.00084 -0.00059
F4 -0.11079 -0.03867 -0.07166
F5 0.00797 0.00802 -0.00081
F6 -0.00136 -0.00032 0.00025
F7 0.00008 -0.00067 0.00195
F8 -0.00024 -0.00098 -0.00052
F9 0.00052 0.00088 -0.00012
F10 0.00015 -0.00198 -0.00242
F11 -0.00516 -0.00521 -0.00389
F12 -0.00083 0.00080 0.00026
F13 -0.00070 -0.00303 -0.00088
F14 0.00517 0.00190 -0.00135
F15 -0.00037 -0.00002 0.00142
F16 0.00055 -0.00142 0.00073
F17 -0.00053 -0.00058 -0.00147
F18 0.00031 0.00062 0.00076
K1 0.00058 -0.00250 -0.00043
K2 -0.00015 0.00013 -0.00027
Rb1 0.00366 0.00142 -0.00256
Rb2 0.00927 -0.00377 0.00047
Ag1 -0.00086 -0.00121 -0.00369
Ag2 0.00065 -0.00030 -0.00013
Sn1 -0.00160 0.00396 0.00329
Sn2 0.00009 -0.00011 -0.00158
Sn3 0.07305 0.04094 0.07274
Sn4 -0.00052 -0.00148 0.00215
Sn5 0.00085 0.00113 -0.00210
Sn6 -0.00414 0.00701 0.00124

F4 moved by -0.01500 0.00002 0.00001; energy -75652.810982
F1 0.00177 0.00096 -0.00040
F2 -0.02346 0.01151 -0.00825
F3 -0.00099 -0.00004 0.00259
F4 0.11391 0.04287 0.07960
F5 -0.00953 -0.00679 0.00037
F6 -0.00113 -0.00037 -0.00160
F7 -0.00007 -0.00132 -0.00223
F8 -0.00008 -0.00024 -0.00089
F9 0.00120 0.00038 -0.00245
F10 0.00110 -0.00246 0.00039
F11 0.00252 0.00585 0.00395
F12 -0.00026 0.00001 0.00281
F13 0.00019 0.00080 0.00141
F14 -0.00457 -0.00267 0.00278
F15 -0.00140 0.00003 -0.00432
F16 0.00065 -0.00176 -0.00089
F17 -0.00137 -0.00127 -0.00297
F18 -0.00049 0.00081 -0.00298
K1 -0.00131 0.00144 -0.00056
K2 0.00086 -0.00037 0.00106
Rb1 -0.00302 -0.00207 0.00545
Rb2 -0.00889 0.00354 -0.00295
Ag1 -0.00131 0.00106 0.00140
Ag2 0.00078 -0.00087 0.00050
Sn1 -0.00064 0.00181 0.00031
Sn2 -0.00059 0.00125 0.00300
Sn3 -0.07328 -0.04913 -0.07760
Sn4 0.00019 0.00183 -0.00076
Sn5 0.00277 0.00001 0.00767
Sn6 0.00644 -0.00481 -0.00437

F4 moved by 0.00552 0.01395 -0.00001; energy -75652.810880
F1 0.00218 0.00254 -0.00011
F2 -0.00244 -0.00141 -0.00073
F3 0.00343 -0.00072 0.00064
F4 -0.07695 -0.10734 -0.08157
F5 0.00952 0.00974 -0.00069
F6 -0.00117 0.00015 0.00252
F7 0.00052 -0.00139 0.00198
F8 -0.00026 -0.00109 -0.00043
F9 0.00099 0.00114 0.00066
F10 0.00040 -0.00249 -0.00221
F11 -0.00645 0.01963 0.00842
F12 -0.00056 0.00214 -0.00320
F13 -0.00264 -0.00060 -0.00131
F14 0.00547 0.00233 -0.00156
F15 -0.00075 0.00006 -0.00030
F16 0.00019 -0.00077 0.00074
F17 -0.00058 -0.00080 -0.00168
F18 -0.00007 0.00014 0.00010
K1 0.00138 0.01623 0.00298
K2 0.00041 -0.00064 -0.00033
Rb1 0.00314 0.00288 -0.00289
Rb2 -0.00275 0.00241 -0.00087
Ag1 -0.00055 -0.00178 -0.00383
Ag2 0.00068 -0.00054 -0.00010
Sn1 -0.00162 0.00351 0.00166
Sn2 -0.00064 -0.00035 -0.00320
Sn3 0.06707 0.06068 0.07915
Sn4 -0.00170 -0.00161 0.00403
Sn5 0.00131 0.00186 -0.00073
Sn6 0.00243 -0.00391 0.00293

F4 moved by -0.00552 -0.01395 0.00001; energy -75652.810847
F1 0.00194 0.00039 -0.00029
F2 -0.00119 0.00684 0.00212
F3 -0.00133 -0.00014 0.00141
F4 0.08181 0.10940 0.09023
F5 -0.01127 -0.00844 0.00023
F6 -0.00132 -0.00084 -0.00383
F7 -0.00051 -0.00061 -0.00226
F8 -0.00007 -0.00013 -0.00098
F9 0.00074 0.00011 -0.00320
F10 0.00086 -0.00196 0.00019
F11 0.00407 -0.01973 -0.00873
F12 -0.00053 -0.00131 0.00619
F13 0.00210 -0.00160 0.00183
F14 -0.00482 -0.00317 0.00298
F15 -0.00102 -0.00005 -0.00264
F16 0.00100 -0.00239 -0.00090
F17 -0.00132 -0.00106 -0.00276
F18 -0.00012 0.00127 -0.00236
K1 -0.00204 -0.01564 -0.00364
K2 0.00030 0.00040 0.00113
Rb1 -0.00255 -0.00350 0.00581
Rb2 0.00212 -0.00221 -0.00173
Ag1 -0.00162 0.00164 0.00154
Ag2 0.00075 -0.00062 0.00046
Sn1 -0.00062 0.00226 0.00191
Sn2 0.00013 0.00149 0.00457
Sn3 -0.06895 -0.06796 -0.08490
Sn4 0.00134 0.00196 -0.00260
Sn5 0.00232 -0.00072 0.00636
Sn6 -0.00021 0.00634 -0.00609

F4 moved by 0.00492 0.00014 0.01417; energy -75652.810692
F1 0.00276 0.00241 0.00088
F2 0.00771 -0.00115 0.00029
F3 0.00544 -0.00058 0.00052
F4 -0.10447 -0.06966 -0.12529
F5 0.00186 0.00318 -0.01018
F6 -0.00037 0.00193 0.00380
F7 0.00119 -0.00040 0.00448
F8 -0.00061 -0.00149 0.00262
F9 -0.00012 -0.00061 0.00163
F10 -0.00005 -0.00133 -0.00108
F11 -0.00465 0.00488 -0.00333
F12 -0.00037 -0.00049 0.00129
F13 -0.00188 -0.00223 -0.00243
F14 0.00411 0.00143 -0.00278
F15 0.00179 0.00016 0.00325
F16 -0.00070 -0.00129 0.00231
F17 0.00029 -0.00014 0.00015
F18 -0.00164 0.00019 0.00198
K1 0.00005 -0.00131 0.00182
K2 0.00030 -0.00009 -0.00050
Rb1 0.00054 -0.00048 0.00303
Rb2 0.00072 -0.00034 0.00166
Ag1 0.00012 -0.00177 -0.00611
Ag2 0.00100 -0.00068 -0.00050
Sn1 -0.00123 0.00308 -0.00095
Sn2 -0.00086 -0.00094 -0.00684
Sn3 0.09013 0.06454 0.13357
Sn4 -0.00081 -0.00074 -0.00010
Sn5 0.00019 0.00143 -0.00708
Sn6 -0.00044 0.00248 0.00393

F4 moved by -0.00492 -0.00014 -0.01417; energy -75652.810584
F1 0.00136 0.00049 -0.00129
F2 -0.01163 0.00669 0.00110
F3 -0.00338 -0.00027 0.00153
F4 0.11336 0.07722 0.13638
F5 -0.00325 -0.00171 0.00992
F6 -0.00213 -0.00259 -0.00513
F7 -0.00117 -0.00158 -0.00473
F8 0.00028 0.00026 -0.00401
F9 0.00184 0.00186 -0.00421
F10 0.00131 -0.00313 -0.00092
F11 0.00210 -0.00428 0.00344
F12 -0.00074 0.00132 0.00178
F13 0.00138 0.00002 0.00296
F14 -0.00357 -0.00228 0.00421
F15 -0.00354 -0.00017 -0.00618
F16 0.00190 -0.00189 -0.00248
F17 -0.00219 -0.00171 -0.00459
F18 0.00145 0.00124 -0.00426
K1 -0.00079 0.00032 -0.00279
K2 0.00040 -0.00014 0.00133
Rb1 -0.00002 -0.00023 0.00007
Rb2 -0.00120 0.00045 -0.00425
Ag1 -0.00234 0.00161 0.00386
Ag2 0.00043 -0.00048 0.00085
Sn1 -0.00099 0.00268 0.00449
Sn2 0.00036 0.00204 0.00823
Sn3 -0.09583 -0.07642 -0.14225
Sn4 0.00047 0.00113 0.00145
Sn5 0.00341 -0.00029 0.01268
Sn6 0.00273 -0.00015 -0.00715

F5 moved by 0.01500 -0.00002 -0.00001; energy -75652.811148
F1 0.00183 0.00124 -0.00017
F2 -0.00471 -0.00178 0.00420
F3 0.00194 -0.00085 0.00488
F4 0.00938 0.00838 0.00146
F5 -0.09135 -0.04301 0.06857
F6 -0.00156 0.00005 -0.00173
F7 0.00011 -0.00097 -0.00082
F8 -0.00002 -0.00043 -0.00051
F9 0.00054 0.00063 -0.00200
F10 0.00176 -0.00221 -0.00136
F11 0.01463 -0.00489 -0.00843
F12 -0.00051 0.00202 0.00251
F13 0.00379 0.00104 0.00222
F14 -0.00004 -0.00201 0.00170
F15 -0.00043 -0.00018 -0.00321
F16 0.00093 -0.00178 -0.00170
F17 -0.00116 -0.00100 -0.00280
F18 0.00043 0.00057 -0.00376
K1 0.00078 -0.00119 -0.00089
K2 -0.00021 0.00020 0.00090
Rb1 0.00374 0.00169 0.00588
Rb2 0.00551 -0.00227 -0.00213
Ag1 -0.00067 0.00167 0.00067
Ag2 0.00062 -0.00060 0.00027
Sn1 -0.00302 0.00275 0.00005
Sn2 0.00024 0.00000 0.00251
Sn3 0.05945 0.03744 -0.06828
Sn4 0.00037 -0.00020 0.00031
Sn5 0.00074 0.00043 0.00683
Sn6 -0.00309 0.00525 -0.00513

F5 moved by -0.01500 0.00002 0.00001; energy -75652.811174
F1 0.00229 0.00168 -0.00024
F2 0.00099 0.00712 -0.00283
F3 0.00012 -0.00001 -0.00291
F4 -0.00812 -0.00702 0.00228
F5 0.08917 0.04196 -0.06586
F6 -0.00092 -0.00073 0.00040
F7 -0.00011 -0.00103 0.00054
F8 -0.00030 -0.00079 -0.00090
F9 0.00118 0.00063 -0.00058
F10 -0.00052 -0.00225 -0.00065
F11 -0.01670 0.00518 0.00811
F12 -0.00058 -0.00122 0.00054
F13 -0.00435 -0.00332 -0.00170
F14 0.00060 0.00118 -0.00026
F15 -0.00134 0.00019 0.00031
F16 0.00026 -0.00139 0.00154
F17 -0.00074 -0.00086 -0.00164
F18 -0.00062 0.00086 0.00153
K1 -0.00150 0.00034 -0.00010
K2 0.00093 -0.00043 -0.00011
Rb1 -0.00311 -0.00226 -0.00299
Rb2 -0.00687 0.00272 -0.00040
Ag1 -0.00152 -0.00183 -0.00297
Ag2 0.00081 -0.00056 0.00009
Sn1 0.00081 0.00302 0.00357
Sn2 -0.00076 0.00113 -0.00109
Sn3 -0.05665 -0.04078 0.06457
Sn4 -0.00071 0.00056 0.00108
Sn5 0.00290 0.00069 -0.00125
Sn6 0.00536 -0.00280 0.00197

F5 moved by 0.00552 0.01395 -0.00001; energy -75652.810872
F1 0.00197 0.00080 -0.00023
F2 -0.00639 0.02190 -0.00713
F3 0.00117 -0.00107 0.00289
F4 0.01084 0.00985 0.00167
F5 -0.07518 -0.10947 0.08970
F6 -0.00116 0.00030 -0.00283
F7 -0.00023 -0.00034 -0.00107
F8 0.00005 -0.00020 -0.00084
F9 0.00088 0.00145 -0.00497
F10 0.00176 -0.00174 -0.00155
F11 -0.00118 -0.00386 0.00160
F12 -0.00043 0.00244 0.00377
F13 0.00435 0.00176 0.00263
F14 -0.00239 0.00034 0.00239
F15 -0.00088 -0.00068 -0.00290
F16 0.00136 -0.00243 -0.00196
F17 -0.00125 -0.00088 -0.00286
F18 0.00002 0.00071 -0.00222
K1 0.00182 0.01354 -0.00356
K2 0.00054 -0.00068 0.00121
Rb1 0.00361 0.00335 0.00714
Rb2 -0.00271 0.00266 -0.00158
Ag1 -0.00032 0.00166 0.00131
Ag2 0.00080 -0.00062 0.00060
Sn1 -0.00236 0.00339 0.00097
Sn2 -0.00054 -0.00078 0.00483
Sn3 0.06076 0.06320 -0.08658
Sn4 0.00081 -0.00056 -0.00120
Sn5 0.00131 0.00075 0.00614
Sn6 0.00295 -0.00481 -0.00536

F5 moved by -0.00552 -0.01395 0.00001; energy -75652.810872
F1 0.00215 0.00213 -0.00018
F2 0.00242 -0.01582 0.00818
F3 0.00093 0.00020 -0.00084
F4 -0.00939 -0.00856 0.00206
F5 0.07053 0.10958 -0.08506
F6 -0.00133 -0.00099 0.00153
F7 0.00024 -0.00168 0.00078
F8 -0.00038 -0.00102 -0.00058
F9 0.00086 -0.00020 0.00243
F10 -0.00051 -0.00273 -0.00046
F11 -0.00151 0.00439 -0.00155
F12 -0.00067 -0.00165 -0.00076
F13 -0.00495 -0.00397 -0.00212
F14 0.00297 -0.00119 -0.00096
F15 -0.00089 0.00070 -0.00004
F16 -0.00017 -0.00072 0.00179
F17 -0.00065 -0.00098 -0.00159
F18 -0.00020 0.00070 -0.00004
K1 -0.00274 -0.01601 0.00287
K2 0.00018 0.00044 -0.00042
Rb1 -0.00290 -0.00395 -0.00418
Rb2 0.00218 -0.00255 -0.00102
Ag1 -0.00186 -0.00182 -0.00359
Ag2 0.00064 -0.00055 -0.00023
Sn1 0.00012 0.00236 0.00260
Sn2 0.00002 0.00192 -0.00346
Sn3 -0.05564 -0.06642 0.08055
Sn4 -0.00115 0.00092 0.00262
Sn5 0.00231 0.00038 -0.00050
Sn6 -0.00060 0.00708 0.00222

F5 moved by 0.00492 0.00014 0.01417; energy -75652.811264
F1 0.00200 0.00193 0.00060
F2 -0.00138 -0.00169 -0.00138
F3 0.00260 -0.00068 0.00225
F4 0.00295 0.00291 -0.00806
F5 0.03135 0.04808 -0.09199
F6 -0.00046 0.00079 0.00135
F7 0.00103 -0.00114 0.00186
F8 -0.00074 -0.00143 0.00297
F9 -0.00011 -0.00236 0.00326
F10 -0.00140 -0.00279 0.00054
F11 -0.00044 0.00114 -0.00511
F12 -0.00117 -0.00111 0.00176
F13 -0.00090 -0.00151 -0.00183
F14 0.00167 -0.00060 -0.00126
F15 0.00111 0.00077 0.00094
F16 -0.00117 -0.00115 0.00292
F17 -0.00031 -0.00066 -0.00050
F18 -0.00270 0.00066 0.00185
K1 0.00022 0.00070 0.00174
K2 -0.00004 0.00020 -0.00007
Rb1 0.00297 0.00151 0.00728
Rb2 0.00408 -0.00163 0.00098
Ag1 -0.00274 -0.00275 -0.00323
Ag2 0.00111 -0.00107 -0.00043
Sn1 -0.00056 0.00254 -0.00174
Sn2 0.00020 0.00203 -0.00535
Sn3 -0.03951 -0.04637 0.09454
Sn4 0.00015 0.00056 -0.00158
Sn5 0.00289 0.00055 -0.00378
Sn6 -0.00070 0.00255 0.00152

F5 moved by -0.00492 -0.00014 -0.01417; energy -75652.811276
F1 0.00213 0.00099 -0.00099
F2 -0.00237 0.00709 0.00277
F3 -0.00054 -0.00016 -0.00024
F4 -0.00180 -0.00178 0.01192
F5 -0.03556 -0.04910 0.09252
F6 -0.00203 -0.00145 -0.00270
F7 -0.00101 -0.00085 -0.00214
F8 0.00041 0.00020 -0.00433
F9 0.00183 0.00356 -0.00579
F10 0.00267 -0.00166 -0.00256
F11 -0.00227 -0.00063 0.00517
F12 0.00007 0.00192 0.00130
F13 0.00040 -0.00069 0.00237
F14 -0.00112 -0.00026 0.00270
F15 -0.00285 -0.00076 -0.00388
F16 0.00235 -0.00203 -0.00307
F17 -0.00158 -0.00119 -0.00394
F18 0.00248 0.00077 -0.00411
K1 -0.00094 -0.00152 -0.00271
K2 0.00075 -0.00043 0.00089
Rb1 -0.00203 -0.00185 -0.00381
Rb2 -0.00466 0.00178 -0.00352
Ag1 0.00058 0.00262 0.00091
Ag2 0.00032 -0.00009 0.00077
Sn1 -0.00166 0.00325 0.00529
Sn2 -0.00070 -0.00088 0.00673
Sn3 0.04390 0.04297 -0.09710
Sn4 -0.00049 -0.00021 0.00296
Sn5 0.00074 0.00058 0.00938
Sn6 0.00298 -0.00022 -0.00475

F6 moved by 0.01500 -0.00002 -0.00001; energy -75652.810852
F1 0.00242 0.00185 -0.00023
F2 -0.00204 0.00313 0.00260
F3 0.00190 0.00002 0.00201
F4 0.00047 0.00071 0.00288
F5 -0.00104 0.00094 0.00075
F6 -0.13077 -0.02675 -0.08797
F7 0.01673 -0.01221 0.00733
F8 -0.00046 0.00023 -0.00260
F9 0.01355 0.00702 -0.00096
F10 0.00024 -0.00116 -0.00112
F11 -0.00107 0.00035 0.00117
F12 -0.00101 0.00018 0.00207
F13 0.00070 -0.00139 0.00461
F14 0.00083 -0.00053 0.00283
F15 -0.00120 -0.00272 -0.00300
F16 -0.00275 -0.00063 -0.00205
F17 0.00091 -0.00150 -0.00484
F18 0.00446 0.00402 -0.00338
K1 0.00451 0.00096 -0.00531
K2 0.01245 -0.00292 0.00328
Rb1 0.00187 -0.00361 0.00158
Rb2 -0.00068 0.00040 -0.00226
Ag1 -0.00093 -0.00048 -0.00118
Ag2 0.00194 -0.00259 -0.00335
Sn1 -0.00232 0.00111 0.00284
Sn2 0.08332 0.03114 0.08342
Sn3 0.00136 -0.00329 -0.00263
Sn4 0.00047 0.00160 0.00363
Sn5 -0.00333 0.00461 0.00682
Sn6 -0.00049 0.00151 -0.00689

F6 moved by -0.01500 0.00002 0.00001; energy -75652.810903
F1 0.00168 0.00107 -0.00017
F2 -0.00173 0.00233 -0.00130
F3 0.00017 -0.00089 0.00002
F4 0.00069 0.00045 0.00095
F5 -0.00041 0.00050 -0.00113
F6 0.12556 0.02369 0.08166
F7 -0.01617 0.00979 -0.00737
F8 0.00014 -0.00143 0.00117
F9 -0.01156 -0.00554 -0.00153
F10 0.00103 -0.00331 -0.00090
F11 -0.00150 0.00014 -0.00119
F12 -0.00008 0.00064 0.00099
F13 -0.00120 -0.00081 -0.00410
F14 -0.00028 -0.00033 -0.00143
F15 -0.00055 0.00275 0.00008
F16 0.00396 -0.00266 0.00182
F17 -0.00284 -0.00035 0.00043
F18 -0.00469 -0.00268 0.00115
K1 -0.00520 -0.00185 0.00416
K2 -0.01311 0.00306 -0.00274
Rb1 -0.00125 0.00304 0.00121
Rb2 0.00011 -0.00025 -0.00032
Ag1 -0.00124 0.00035 -0.00110
Ag2 -0.00052 0.00143 0.00371
Sn1 0.00009 0.00466 0.00075
Sn2 -0.08045 -0.02786 -0.07681
Sn3 0.00046 -0.00216 0.00184
Sn4 -0.00082 -0.00125 -0.00228
Sn5 0.00691 -0.00339 -0.00124
Sn6 0.00277 0.00083 0.00373

F6 moved by 0.00552 0.01395 -0.00001; energy -75652.811176
F1 0.00211 0.00217 -0.00020
F2 -0.00160 0.00244 0.00231
F3 0.00161 -0.00012 0.00153
F4 0.00056 0.00110 0.00446
F5 -0.00048 0.00130 0.00110
F6 -0.07312 -0.06537 -0.06542
F7 -0.00548 -0.00204 -0.00369
F8 -0.00017 0.00103 -0.00448
F9 0.01181 0.00612 -0.00061
F10 0.00054 -0.00184 -0.00115
F11 -0.00151 0.00094 0.00083
F12 -0.00086 0.00015 0.00197
F13 -0.00030 -0.00149 0.00120
F14 0.00038 -0.00080 0.00180
F15 -0.00251 0.00032 -0.00243
F16 0.00106 0.01443 0.00694
F17 0.00060 -0.00159 -0.00348
F18 0.00356 0.00378 -0.00301
K1 0.00258 0.00238 -0.00419
K2 -0.00023 0.00136 0.00069
Rb1 0.00027 0.00530 0.00235
Rb2 -0.00022 -0.00051 -0.00188
Ag1 -0.00107 -0.00036 -0.00120
Ag2 0.00176 -0.00218 -0.00205
Sn1 -0.00257 0.00055 0.00359
Sn2 0.05778 0.03844 0.06445
Sn3 0.00071 -0.00371 -0.00341
Sn4 0.00018 0.00132 0.00177
Sn5 0.00404 -0.00522 0.00647
Sn6 0.00056 0.00212 -0.00422

F6 moved by -0.00552 -0.01395 0.00001; energy -75652.811202
F1 0.00200 0.00073 -0.00020
F2 -0.00219 0.00305 -0.00102
F3 0.00046 -0.00075 0.00050
F4 0.00060 0.00005 -0.00067
F5 -0.00097 0.00014 -0.00152
F6 0.06817 0.06497 0.06127
F7 0.00539 0.00015 0.00334
F8 -0.00016 -0.00228 0.00313
F9 -0.00982 -0.00484 -0.00188
F10 0.00073 -0.00262 -0.00087
F11 -0.00105 -0.00046 -0.00086
F12 -0.00022 0.00068 0.00108
F13 -0.00020 -0.00072 -0.00066
F14 0.00017 -0.00004 -0.00036
F15 0.00077 -0.00032 -0.00050
F16 0.00014 -0.01708 -0.00685
F17 -0.00251 -0.00025 -0.00097
F18 -0.00384 -0.00238 0.00077
K1 -0.00328 -0.00335 0.00312
K2 0.00103 -0.00162 0.00013
Rb1 0.00037 -0.00671 0.00035
Rb2 -0.00035 0.00066 -0.00069
Ag1 -0.00111 0.00024 -0.00108
Ag2 -0.00034 0.00104 0.00244
Sn1 0.00036 0.00525 -0.00005
Sn2 -0.05613 -0.03729 -0.06035
Sn3 0.00112 -0.00174 0.00268
Sn4 -0.00053 -0.00097 -0.00038
Sn5 -0.00031 0.00628 -0.00087
Sn6 0.00173 0.00020 0.00104

F6 moved by 0.00492 0.00014 0.01417; energy -75652.810529
F1 0.00309 0.00236 0.00038
F2 -0.00140 0.00296 0.00465
F3 0.00317 0.00055 0.00365
F4 0.00143 0.00349 0.00638
F5 -0.00183 -0.00101 0.00253
F6 -0.12834 -0.04413 -0.14058
F7 0.00709 -0.00680 -0.00147
F8 -0.00006 -0.00095 -0.00212
F9 0.00450 0.00286 -0.01182
F10 -0.00030 -0.00033 -0.00042
F11 -0.00146 0.00092 0.00261
F12 -0.00162 -0.00003 0.00472
F13 0.00393 -0.00150 0.00813
F14 -0.00163 -0.00076 0.00440
F15 -0.00198 -0.00220 -0.00427
F16 -0.00136 0.00284 -0.00362
F17 0.00166 -0.00154 -0.00327
F18 0.00343 0.00336 -0.00468
K1 0.00100 -0.00028 0.00058
K2 0.00288 -0.00076 0.00384
Rb1 0.00082 -0.00378 0.00405
Rb2 -0.00047 0.00043 -0.00271
Ag1 -0.00091 -0.00108 -0.00142
Ag2 0.00331 -0.00294 -0.00482
Sn1 -0.00294 0.00058 0.00138
Sn2 0.10701 0.04675 0.14576
Sn3 0.00082 -0.00410 -0.00768
Sn4 0.00148 0.00106 -0.00094
Sn5 0.00025 0.00236 0.00893
Sn6 -0.00156 0.00167 -0.01210

F6 moved by -0.00492 -0.00014 -0.01417; energy -75652.810613
F1 0.00104 0.00058 -0.00078
F2 -0.00239 0.00250 -0.00336
F3 -0.00108 -0.00141 -0.00161
F4 -0.00025 -0.00237 -0.00257
F5 0.00039 0.00246 -0.00290
F6 0.11687 0.03912 0.13118
F7 -0.00701 0.00473 0.00111
F8 -0.00025 -0.00025 0.00068
F9 -0.00285 -0.00162 0.00910
F10 0.00156 -0.00411 -0.00161
F11 -0.00112 -0.00043 -0.00262
F12 0.00054 0.00085 -0.00169
F13 -0.00449 -0.00066 -0.00768
F14 0.00219 -0.00010 -0.00295
F15 0.00021 0.00221 0.00133
F16 0.00253 -0.00607 0.00335
F17 -0.00354 -0.00034 -0.00121
F18 -0.00360 -0.00194 0.00244
K1 -0.00158 -0.00059 -0.00189
K2 -0.00242 0.00059 -0.00304
Rb1 -0.00019 0.00320 -0.00129
Rb2 -0.00009 -0.00029 0.00010
Ag1 -0.00126 0.00095 -0.00085
Ag2 -0.00183 0.00178 0.00518
Sn1 0.00070 0.00515 0.00224
Sn2 -0.09847 -0.04137 -0.13558
Sn3 0.00101 -0.00133 0.00691
Sn4 -0.00183 -0.00069 0.00238
Sn5 0.00337 -0.00122 -0.00326
Sn6 0.00388 0.00067 0.00894

F7 moved by 0.01500 -0.00002 -0.00001; energy -75652.811269
F1 0.00108 0.00028 0.00016
F2 -0.00167 0.00279 0.00070
F3 0.00031 -0.00043 0.00045
F4 0.00066 0.00110 0.00312
F5 -0.00061 0.00042 0.00084
F6 0.01488 -0.01245 0.00111
F7 -0.07584 0.04827 -0.00472
F8 0.00358 0.00279 -0.00620
F9 -0.00325 0.00186 -0.00110
F10 0.00208 -0.00418 -0.00077
F11 -0.00079 -0.00034 -0.00016
F12 -0.00052 0.00063 0.00176
F13 0.00013 -0.00128 0.00040
F14 0.00013 -0.00002 0.00011
F15 -0.00387 -0.00339 -0.00277
F16 0.01088 -0.01529 -0.00086
F17 0.00251 0.00147 0.00233
F18 0.01994 -0.00816 -0.00453
K1 0.00010 0.00023 -0.00220
K2 -0.00234 -0.00218 0.00157
Rb1 0.00105 -0.00042 0.00135
Rb2 0.00006 0.00064 0.00023
Ag1 -0.00040 0.00117 -0.00389
Ag2 -0.00042 0.00054 0.00343
Sn1 -0.00099 0.00238 0.00363
Sn2 0.01417 -0.00268 -0.00904
Sn3 0.00041 -0.00337 -0.00266
Sn4 -0.00206 -0.00067 -0.00190
Sn5 0.01938 -0.01020 0.01996
Sn6 0.00142 0.00048 -0.00030

F7 moved by -0.01500 0.00002 0.00001; energy -75652.811273
F1 0.00304 0.00262 -0.00056
F2 -0.00211 0.00269 0.00060
F3 0.00177 -0.00044 0.00159
F4 0.00051 0.00005 0.00069
F5 -0.00083 0.00102 -0.00125
F6 -0.01801 0.01225 -0.00267
F7 0.07519 -0.04932 0.00362
F8 -0.00399 -0.00410 0.00492
F9 0.00499 -0.00080 -0.00148
F10 -0.00082 -0.00028 -0.00125
F11 -0.00178 0.00082 0.00014
F12 -0.00056 0.00020 0.00128
F13 -0.00065 -0.00092 0.00012
F14 0.00042 -0.00083 0.00133
F15 0.00201 0.00348 -0.00018
F16 -0.00967 0.01208 0.00074
F17 -0.00432 -0.00326 -0.00665
F18 -0.01932 0.00926 0.00198
K1 -0.00087 -0.00117 0.00123
K2 0.00310 0.00190 -0.00076
Rb1 -0.00066 -0.00031 0.00135
Rb2 -0.00061 -0.00049 -0.00282
Ag1 -0.00178 -0.00131 0.00160
Ag2 0.00184 -0.00167 -0.00304
Sn1 -0.00122 0.00341 -0.00008
Sn2 -0.01514 0.00482 0.01083
Sn3 0.00141 -0.00208 0.00191
Sn4 0.00170 0.00101 0.00325
Sn5 -0.01454 0.00954 -0.01355
Sn6 0.00088 0.00185 -0.00288

F7 moved by 0.00552 0.01395 -0.00001; energy -75652.811257
F1 0.00144 0.00379 -0.00056
F2 -0.00185 0.00236 0.00092
F3 0.00162 -0.00041 0.00121
F4 0.00091 0.00026 0.00283
F5 -0.00066 0.00128 0.00002
F6 -0.00540 -0.00199 -0.00214
F7 0.01783 -0.08950 -0.00495
F8 0.00434 0.00137 -0.00617
F9 -0.00024 0.02421 -0.00407
F10 0.00017 -0.00174 -0.00136
F11 -0.00177 0.00134 0.00052
F12 -0.00121 -0.00009 0.00217
F13 -0.00024 -0.00066 0.00056
F14 0.00062 -0.00077 0.00036
F15 -0.00585 0.01866 0.00054
F16 -0.00843 0.01329 -0.00045
F17 0.00241 -0.00046 0.00158
F18 -0.00077 -0.00318 -0.00081
K1 0.00037 -0.00032 0.00087
K2 -0.00250 -0.00181 0.00150
Rb1 0.00048 0.00032 0.00143
Rb2 0.00040 0.00025 -0.00296
Ag1 -0.00222 -0.00175 0.00088
Ag2 0.00166 -0.00254 -0.00379
Sn1 -0.00276 0.00057 0.00421
Sn2 -0.00572 0.02493 0.01803
Sn3 0.00096 -0.00227 -0.00033
Sn4 0.00072 0.00053 0.00031
Sn5 0.00527 0.01258 -0.00710
Sn6 0.00042 0.00176 -0.00321

F7 moved by -0.00552 -0.01395 0.00001; energy -75652.811289
F1 0.00268 -0.00086 0.00016
F2 -0.00193 0.00312 0.00039
F3 0.00046 -0.00046 0.00083
F4 0.00025 0.00089 0.00098
F5 -0.00079 0.00017 -0.00043
F6 0.00297 0.00119 0.00078
F7 -0.01713 0.08636 0.00393
F8 -0.00474 -0.00261 0.00485
F9 0.00194 -0.02199 0.00121
F10 0.00110 -0.00272 -0.00065
F11 -0.00080 -0.00085 -0.00054
F12 0.00012 0.00091 0.00088
F13 -0.00027 -0.00155 -0.00004
F14 -0.00006 -0.00009 0.00108
F15 0.00428 -0.01939 -0.00370
F16 0.00958 -0.01644 0.00033
F17 -0.00423 -0.00137 -0.00594
F18 0.00042 0.00468 -0.00145
K1 -0.00110 -0.00060 -0.00183
K2 0.00320 0.00162 -0.00069
Rb1 -0.00004 -0.00112 0.00127
Rb2 -0.00098 -0.00012 0.00037
Ag1 0.00005 0.00161 -0.00313
Ag2 -0.00024 0.00139 0.00414
Sn1 0.00053 0.00521 -0.00066
Sn2 0.00398 -0.02202 -0.01573
Sn3 0.00087 -0.00319 -0.00042
Sn4 -0.00107 -0.00018 0.00106
Sn5 -0.00092 -0.01219 0.01300
Sn6 0.00187 0.00058 0.00002

F7 moved by 0.00492 0.00014 0.01417; energy -75652.811412
F1 0.00147 0.00103 -0.00032
F2 -0.00186 0.00248 0.00253
F3 0.00191 0.00024 0.00262
F4 0.00257 0.00211 0.00619
F5 -0.00133 -0.00005 0.00237
F6 0.01086 -0.01062 -0.00369
F7 -0.02854 0.01153 -0.05018
F8 -0.00105 -0.00057 -0.00203
F9 0.00107 -0.00829 -0.00480
F10 0.00099 -0.00245 -0.00055
F11 -0.00100 0.00038 0.00170
F12 -0.00161 0.00006 0.00324
F13 0.00074 -0.00054 0.00246
F14 -0.00172 -0.00128 0.00399
F15 -0.00515 0.00806 -0.00492
F16 0.00538 -0.00464 -0.00716
F17 0.00131 0.00028 -0.00102
F18 -0.00210 0.00281 -0.00529
K1 -0.00153 0.00189 -0.00441
K2 0.00176 0.00071 0.00116
Rb1 -0.00134 -0.00156 0.00270
Rb2 0.00121 -0.00140 -0.00427
Ag1 0.00002 -0.00046 -0.00281
Ag2 0.00080 -0.00091 -0.00142
Sn1 -0.00271 0.00162 0.00231
Sn2 -0.01305 0.03018 0.03290
Sn3 -0.00018 -0.00343 -0.00636
Sn4 0.00095 0.00086 0.00012
Sn5 0.03026 -0.02940 0.04141
Sn6 0.00187 0.00137 -0.00646

F7 moved by -0.00492 -0.00014 -0.01417; energy -75652.811416
F1 0.00264 0.00188 -0.00009
F2 -0.00192 0.00299 -0.00123
F3 0.00016 -0.00110 -0.00060
F4 -0.00144 -0.00098 -0.00243
F5 -0.00011 0.00150 -0.00277
F6 -0.01359 0.01006 0.00239
F7 0.02804 -0.01234 0.05009
F8 0.00071 -0.00066 0.00061
F9 0.00071 0.00951 0.00230
F10 0.00028 -0.00202 -0.00147
F11 -0.00157 0.00010 -0.00173
F12 0.00052 0.00076 -0.00021
F13 -0.00127 -0.00166 -0.00194
F14 0.00229 0.00044 -0.00257
F15 0.00336 -0.00803 0.00202
F16 -0.00410 0.00139 0.00700
F17 -0.00307 -0.00207 -0.00334
F18 0.00183 -0.00133 0.00306
K1 0.00081 -0.00288 0.00348
K2 -0.00104 -0.00094 -0.00037
Rb1 0.00191 0.00091 0.00004
Rb2 -0.00181 0.00157 0.00170
Ag1 -0.00218 0.00030 0.00055
Ag2 0.00061 -0.00023 0.00182
Sn1 0.00048 0.00416 0.00128
Sn2 0.01229 -0.02891 -0.03199
Sn3 0.00203 -0.00201 0.00564
Sn4 -0.00131 -0.00052 0.00125
Sn5 -0.02569 0.02916 -0.03573
Sn6 0.00041 0.00096 0.00330

F8 moved by 0.01500 -0.00002 -0.00001; energy -75652.811409
F1 0.00425 -0.00713 0.00486
F2 -0.00268 0.00388 -0.00029
F3 -0.00350 -0.00390 0.00424
F4 0.00050 0.00050 0.00147
F5 -0.00058 0.00090 -0.00086
F6 -0.00155 -0.00023 -0.00046
F7 0.00384 0.00243 -0.00249
F8 -0.05705 -0.04108 0.06550
F9 0.00115 0.00068 -0.00222
F10 0.00627 -0.00436 -0.00741
F11 -0.00039 -0.00011 -0.00072
F12 -0.00064 -0.00034 0.00217
F13 -0.00073 -0.00146 -0.00063
F14 0.00114 -0.00019 -0.00106
F15 -0.00030 -0.00013 -0.00193
F16 0.00152 -0.00200 -0.00087
F17 0.00034 -0.00107 -0.00158
F18 0.00118 0.00151 -0.00258
K1 -0.00035 -0.00047 0.00022
K2 0.00004 0.00017 0.00091
Rb1 0.00174 0.00022 0.00495
Rb2 -0.00024 0.00009 -0.00026
Ag1 -0.00485 0.00107 -0.00171
Ag2 -0.00034 -0.00467 -0.00110
Sn1 0.05698 0.05450 -0.06355
Sn2 0.00115 -0.00499 0.00157
Sn3 0.00049 -0.00307 -0.00014
Sn4 -0.00438 0.00577 -0.00097
Sn5 -0.00500 0.00177 0.00457
Sn6 0.00198 0.00173 0.00041

F8 moved by -0.01500 0.00002 0.00001; energy -75652.811414
F1 -0.00016 0.01003 -0.00527
F2 -0.00111 0.00160 0.00160
F3 0.00558 0.00309 -0.00222
F4 0.00066 0.00064 0.00235
F5 -0.00086 0.00055 0.00047
F6 -0.00094 -0.00046 -0.00088
F7 -0.00374 -0.00434 0.00208
F8 0.05672 0.04125 -0.06913
F9 0.00058 0.00058 -0.00035
F10 -0.00510 0.00001 0.00563
F11 -0.00218 0.00059 0.00071
F12 -0.00046 0.00117 0.00089
F13 0.00022 -0.00074 0.00115
F14 -0.00058 -0.00066 0.00250
F15 -0.00147 0.00013 -0.00102
F16 -0.00029 -0.00122 0.00067
F17 -0.00224 -0.00077 -0.00286
F18 -0.00135 -0.00007 0.00027
K1 -0.00039 -0.00048 -0.00119
K2 0.00067 -0.00040 -0.00010
Rb1 -0.00107 -0.00082 -0.00212
Rb2 -0.00033 0.00005 -0.00232
Ag1 0.00263 -0.00118 -0.00058
Ag2 0.00177 0.00346 0.00146
Sn1 -0.05918 -0.05024 0.06919
Sn2 -0.00164 0.00606 -0.00014
Sn3 0.00134 -0.00239 -0.00066
Sn4 0.00402 -0.00544 0.00235
Sn5 0.00858 -0.00061 0.00116
Sn6 0.00031 0.00062 -0.00360

F8 moved by 0.00552 0.01395 -0.00001; energy -75652.811042
F1 -0.00169 0.00842 -0.00343
F2 -0.00266 0.00369 -0.00066
F3 -0.00292 -0.00482 0.00283
F4 0.00021 0.00020 0.00100
F5 -0.00051 0.00113 -0.00130
F6 -0.00058 0.00106 -0.00124
F7 0.00467 0.00097 -0.00211
F8 -0.05812 -0.08961 0.09363
F9 0.00269 0.00152 -0.00441
F10 -0.00335 -0.00177 0.00352
F11 -0.00030 0.00039 -0.00108
F12 -0.00143 0.00057 0.00207
F13 -0.00085 -0.00141 -0.00086
F14 0.00143 -0.00017 -0.00151
F15 -0.00080 -0.00017 -0.00156
F16 -0.00065 0.00105 -0.00087
F17 -0.00036 0.00012 -0.00073
F18 -0.00027 0.00060 -0.00163
K1 -0.00040 -0.00054 0.00070
K2 0.00049 -0.00048 0.00134
Rb1 0.00130 0.00166 0.00734
Rb2 -0.00024 0.00021 0.00009
Ag1 -0.00354 0.00139 -0.00148
Ag2 -0.00017 -0.00626 -0.00171
Sn1 0.06712 0.09410 -0.09515
Sn2 -0.00249 -0.00955 0.00515
Sn3 0.00091 -0.00265 0.00074
Sn4 0.00146 -0.00454 -0.00158
Sn5 -0.00085 0.00322 0.00230
Sn6 0.00191 0.00166 0.00066

F8 moved by -0.00552 -0.01395 0.00001; energy -75652.811042
F1 0.00592 -0.00564 0.00315
F2 -0.00113 0.00179 0.00197
F3 0.00508 0.00401 -0.00083
F4 0.00095 0.00094 0.00282
F5 -0.00094 0.00031 0.00092
F6 -0.00191 -0.00172 -0.00014
F7 -0.00453 -0.00296 0.00172
F8 0.06052 0.09145 -0.10138
F9 -0.00092 -0.00025 0.00175
F10 0.00467 -0.00272 -0.00562
F11 -0.00228 0.00010 0.00108
F12 0.00033 0.00024 0.00099
F13 0.00034 -0.00080 0.00140
F14 -0.00088 -0.00068 0.00295
F15 -0.00098 0.00018 -0.00138
F16 0.00179 -0.00413 0.00066
F17 -0.00153 -0.00199 -0.00372
F18 0.00010 0.00081 -0.00062
K1 -0.00034 -0.00040 -0.00166
K2 0.00022 0.00024 -0.00053
Rb1 -0.00064 -0.00223 -0.00459
Rb2 -0.00033 -0.00007 -0.00268
Ag1 0.00139 -0.00153 -0.00080
Ag2 0.00160 0.00505 0.00207
Sn1 -0.07241 -0.09129 0.10513
Sn2 0.00193 0.01052 -0.00352
Sn3 0.00093 -0.00281 -0.00152
Sn4 -0.00181 0.00494 0.00296
Sn5 0.00446 -0.00207 0.00333
Sn6 0.00039 0.00071 -0.00388

F8 moved by 0.00492 0.00014 0.01417; energy -75652.811126
F1 0.00477 -0.00555 0.00025
F2 -0.00128 0.00227 0.00218
F3 -0.00128 -0.00479 0.01000
F4 0.00073 0.00076 0.00498
F5 -0.00049 0.00058 0.00313
F6 -0.00311 -0.00342 -0.00136
F7 -0.00394 -0.00338 -0.00035
F8 0.04586 0.06051 -0.11645
F9 0.00155 0.00227 -0.00194
F10 -0.00548 0.00008 0.00054
F11 -0.00175 0.00035 0.00127
F12 -0.00015 0.00067 0.00166
F13 0.00041 -0.00082 0.00198
F14 -0.00059 -0.00058 0.00267
F15 -0.00301 -0.00025 -0.00221
F16 0.00239 -0.00115 -0.00158
F17 -0.00120 -0.00193 -0.00446
F18 0.00249 0.00123 -0.00196
K1 -0.00035 -0.00042 -0.00204
K2 0.00012 0.00013 -0.00046
Rb1 0.00161 0.00104 0.00955
Rb2 -0.00009 0.00006 -0.00369
Ag1 -0.00159 -0.00070 -0.00061
Ag2 0.00091 0.00288 0.00101
Sn1 -0.04237 -0.05407 0.09268
Sn2 0.00217 0.00571 0.00473
Sn3 0.00033 -0.00233 -0.00505
Sn4 0.00012 0.00065 0.00350
Sn5 0.00236 -0.00023 0.00691
Sn6 0.00087 0.00042 -0.00490

F8 moved by -0.00492 -0.00014 -0.01417; energy -75652.811152
F1 -0.00062 0.00835 -0.00067
F2 -0.00251 0.00322 -0.00090
F3 0.00331 0.00379 -0.00758
F4 0.00043 0.00039 -0.00121
F5 -0.00096 0.00086 -0.00358
F6 0.00065 0.00280 0.00001
F7 0.00401 0.00141 0.00008
F8 -0.04321 -0.05838 0.11295
F9 0.00015 -0.00105 -0.00059
F10 0.00667 -0.00448 -0.00258
F11 -0.00081 0.00012 -0.00131
F12 -0.00094 0.00015 0.00139
F13 -0.00093 -0.00139 -0.00147
F14 0.00116 -0.00026 -0.00126
F15 0.00127 0.00026 -0.00070
F16 -0.00122 -0.00205 0.00143
F17 -0.00070 0.00008 0.00002
F18 -0.00272 0.00018 -0.00027
K1 -0.00039 -0.00052 0.00108
K2 0.00061 -0.00037 0.00127
Rb1 -0.00107 -0.00184 -0.00771
Rb2 -0.00047 0.00008 0.00111
Ag1 -0.00062 0.00058 -0.00167
Ag2 0.00051 -0.00409 -0.00066
Sn1 0.03737 0.05689 -0.08637
Sn2 -0.00273 -0.00462 -0.00343
Sn3 0.00149 -0.00313 0.00435
Sn4 -0.00050 -0.00029 -0.00211
Sn5 0.00132 0.00135 -0.00136
Sn6 0.00143 0.00193 0.00176

F9 moved by 0.01500 -0.00002 -0.00001; energy -75652.810976
F1 0.00246 0.00129 0.00105
F2 -0.00153 0.00265 -0.00030
F3 0.00048 -0.00060 0.00023
F4 0.00024 0.00084 0.00099
F5 -0.00104 0.00085 -0.00110
F6 0.01118 0.00619 -0.00115
F7 -0.00411 -0.00048 0.00145
F8 0.00013 0.00122 -0.00009
F9 -0.11549 -0.02884 0.07686
F10 0.00106 -0.00271 -0.00092
F11 -0.00124 0.00020 -0.00173
F12 0.00020 0.00069 0.00107
F13 0.00035 -0.00126 -0.00178
F14 0.00117 -0.00083 -0.00329
F15 0.00346 0.00364 0.00063
F16 0.01557 -0.01319 -0.00746
F17 0.00057 -0.00164 0.00189
F18 -0.00055 -0.00167 0.00041
K1 0.00362 0.00072 0.00269
K2 0.01621 -0.00442 -0.00285
Rb1 0.00161 -0.00319 0.00100
Rb2 -0.00072 0.00033 -0.00043
Ag1 -0.00116 0.00024 -0.00109
Ag2 -0.00050 0.00132 0.00316
Sn1 0.00023 0.00286 0.00144
Sn2 0.07197 0.03513 -0.07114
Sn3 0.00111 -0.00326 0.00171
Sn4 -0.00288 -0.00073 -0.00254
Sn5 -0.00257 0.00376 -0.00186
Sn6 0.00015 0.00090 0.00320

F9 moved by -0.01500 0.00002 0.00001; energy -75652.810943
F1 0.00166 0.00162 -0.00144
F2 -0.00224 0.00282 0.00160
F3 0.00159 -0.00027 0.00180
F4 0.00092 0.00031 0.00283
F5 -0.00041 0.00058 0.00073
F6 -0.01393 -0.00712 -0.00009
F7 0.00412 -0.00135 -0.00181
F8 -0.00045 -0.00243 -0.00133
F9 0.11866 0.03282 -0.08354
F10 0.00021 -0.00174 -0.00110
F11 -0.00134 0.00029 0.00171
F12 -0.00128 0.00014 0.00197
F13 -0.00086 -0.00095 0.00227
F14 -0.00063 -0.00003 0.00470
F15 -0.00517 -0.00354 -0.00355
F16 -0.01481 0.01040 0.00756
F17 -0.00245 -0.00022 -0.00628
F18 0.00035 0.00306 -0.00265
K1 -0.00441 -0.00172 -0.00380
K2 -0.01405 0.00371 0.00337
Rb1 -0.00095 0.00250 0.00180
Rb2 0.00014 -0.00019 -0.00215
Ag1 -0.00102 -0.00036 -0.00119
Ag2 0.00192 -0.00247 -0.00278
Sn1 -0.00246 0.00291 0.00215
Sn2 -0.07476 -0.03639 0.07678
Sn3 0.00072 -0.00219 -0.00249
Sn4 0.00250 0.00106 0.00388
Sn5 0.00625 -0.00272 0.00745
Sn6 0.00215 0.00144 -0.00634

F9 moved by 0.00552 0.01395 -0.00001; energy -75652.811047
F1 0.00285 0.00073 0.00107
F2 -0.00192 0.00323 -0.00032
F3 0.00045 -0.00055 0.00034
F4 0.00069 0.00110 0.00025
F5 -0.00085 0.00159 -0.00348
F6 0.00909 0.00526 -0.00068
F7 -0.00023 0.02132 -0.00881
F8 -0.00001 0.00094 0.00115
F9 -0.06940 -0.08648 0.07098
F10 0.00083 -0.00240 -0.00102
F11 -0.00088 -0.00031 -0.00176
F12 0.00029 0.00077 0.00082
F13 -0.00017 -0.00156 -0.00096
F14 0.00037 -0.00080 -0.00050
F15 0.00295 0.00355 0.00043
F16 -0.00577 -0.00241 0.00399
F17 -0.00056 -0.00116 -0.00091
F18 -0.00205 0.00104 -0.00002
K1 0.00226 0.00242 0.00267
K2 -0.00113 0.00165 0.00034
Rb1 0.00050 0.00876 -0.00054
Rb2 -0.00021 -0.00048 -0.00052
Ag1 -0.00132 0.00061 -0.00106
Ag2 -0.00053 0.00132 0.00330
Sn1 0.00049 0.00298 -0.00030
Sn2 0.05948 0.04882 -0.06824
Sn3 0.00048 -0.00410 0.00333
Sn4 -0.00219 -0.00019 -0.00098
Sn5 0.00537 -0.00679 -0.00023
Sn6 0.00109 0.00114 0.00171

F9 moved by -0.00552 -0.01395 0.00001; energy -75652.811010
F1 0.00128 0.00217 -0.00146
F2 -0.00187 0.00225 0.00162
F3 0.00162 -0.00031 0.00169
F4 0.00048 0.00006 0.00353
F5 -0.00061 -0.00016 0.00306
F6 -0.01184 -0.00597 -0.00059
F7 0.00029 -0.02421 0.00884
F8 -0.00031 -0.00214 -0.00253
F9 0.07433 0.08856 -0.07754
F10 0.00043 -0.00205 -0.00100
F11 -0.00169 0.00078 0.00174
F12 -0.00137 0.00006 0.00222
F13 -0.00035 -0.00065 0.00149
F14 0.00017 -0.00005 0.00196
F15 -0.00463 -0.00353 -0.00335
F16 0.00708 -0.00088 -0.00422
F17 -0.00135 -0.00068 -0.00355
F18 0.00184 0.00039 -0.00224
K1 -0.00306 -0.00337 -0.00376
K2 0.00174 -0.00184 0.00049
Rb1 0.00017 -0.00840 0.00320
Rb2 -0.00037 0.00062 -0.00206
Ag1 -0.00085 -0.00073 -0.00123
Ag2 0.00195 -0.00247 -0.00293
Sn1 -0.00271 0.00280 0.00386
Sn2 -0.06292 -0.04862 0.07360
Sn3 0.00135 -0.00136 -0.00407
Sn4 0.00184 0.00054 0.00236
Sn5 -0.00187 0.00797 0.00580
Sn6 0.00121 0.00120 -0.00490

F9 moved by 0.00492 0.00014 0.01417; energy -75652.811368
F1 0.00137 0.00246 0.00027
F2 -0.00190 0.00239 0.00247
F3 0.00194 -0.00009 0.00264
F4 0.00157 0.00218 0.00412
F5 -0.00150 -0.00269 0.00424
F6 0.00320 0.00240 -0.01142
F7 -0.00117 -0.00331 -0.00333
F8 -0.00095 -0.00277 -0.00083
F9 0.03920 0.03585 -0.07930
F10 0.00032 -0.00242 -0.00043
F11 -0.00187 0.00057 0.00254
F12 -0.00221 -0.00029 0.00483
F13 0.00171 -0.00065 0.00256
F14 -0.00335 0.00007 0.00561
F15 -0.00139 -0.00050 -0.00351
F16 0.00130 -0.00150 -0.00520
F17 -0.00017 -0.00183 -0.00152
F18 0.00081 0.00111 -0.00293
K1 -0.00008 -0.00065 0.00106
K2 0.00616 -0.00186 0.00164
Rb1 0.00087 0.00138 0.00386
Rb2 -0.00041 0.00004 -0.00206
Ag1 -0.00120 -0.00117 -0.00139
Ag2 0.00144 -0.00274 -0.00355
Sn1 -0.00124 0.00162 -0.00023
Sn2 -0.04832 -0.03110 0.08989
Sn3 0.00152 -0.00101 -0.00647
Sn4 0.00112 0.00159 -0.00100
Sn5 0.00091 0.00137 0.00622
Sn6 0.00231 0.00154 -0.00873

F9 moved by -0.00492 -0.00014 -0.01417; energy -75652.811394
F1 0.00275 0.00046 -0.00066
F2 -0.00189 0.00308 -0.00117
F3 0.00012 -0.00078 -0.00062
F4 -0.00042 -0.00106 -0.00030
F5 0.00005 0.00419 -0.00468
F6 -0.00569 -0.00309 0.01004
F7 0.00117 0.00143 0.00296
F8 0.00063 0.00156 -0.00059
F9 -0.03480 -0.03306 0.07618
F10 0.00095 -0.00204 -0.00159
F11 -0.00070 -0.00009 -0.00258
F12 0.00112 0.00111 -0.00181
F13 -0.00225 -0.00155 -0.00203
F14 0.00395 -0.00094 -0.00420
F15 -0.00038 0.00050 0.00058
F16 0.00004 -0.00175 0.00496
F17 -0.00171 -0.00006 -0.00291
F18 -0.00100 0.00032 0.00067
K1 -0.00094 -0.00046 -0.00259
K2 -0.00554 0.00165 -0.00089
Rb1 -0.00024 -0.00208 -0.00110
Rb2 -0.00015 0.00010 -0.00055
Ag1 -0.00098 0.00104 -0.00088
Ag2 -0.00004 0.00158 0.00393
Sn1 -0.00099 0.00415 0.00382
Sn2 0.04539 0.03095 -0.08712
Sn3 0.00030 -0.00447 0.00574
Sn4 -0.00148 -0.00125 0.00241
Sn5 0.00273 -0.00024 -0.00057
Sn6 -0.00003 0.00079 0.00558

F10 moved by 0.01500 -0.00002 -0.00001; energy -75652.811510
F1 0.00744 -0.00024 -0.00040
F2 0.00002 0.00068 0.00057
F3 0.01126 -0.01077 0.00621
F4 0.00011 0.00052 0.00135
F5 0.00041 0.00148 -0.00273
F6 -0.00164 -0.00029 -0.00151
F7 0.00145 -0.00207 -0.00026
F8 0.00558 -0.00725 -0.00919
F9 0.00128 0.00067 -0.00177
F10 -0.04430 0.03073 0.00390
F11 -0.00335 0.00178 0.00025
F12 0.00575 -0.01120 -0.00381
F13 0.00041 -0.00099 0.00093
F14 -0.00010 -0.00032 0.00148
F15 -0.00035 0.00027 -0.00041
F16 -0.00079 -0.00055 -0.00041
F17 0.00188 -0.00760 0.00515
F18 -0.00045 0.00070 -0.00051
K1 -0.00020 -0.00050 0.00028
K2 0.00049 -0.00005 -0.00018
Rb1 0.00044 -0.00012 0.00247
Rb2 -0.00020 0.00030 -0.00242
Ag1 -0.00089 -0.00007 -0.00093
Ag2 0.00334 0.00248 -0.00018
Sn1 0.00489 -0.00032 0.00067
Sn2 -0.00178 -0.00022 0.00245
Sn3 0.00116 -0.00248 0.00197
Sn4 0.00714 0.00485 -0.00074
Sn5 0.00190 0.00016 0.00127
Sn6 -0.00093 0.00038 -0.00345

F10 moved by -0.01500 0.00002 0.00001; energy -75652.811493
F1 -0.00330 0.00312 0.00001
F2 -0.00381 0.00481 0.00074
F3 -0.00886 0.00960 -0.00395
F4 0.00106 0.00063 0.00246
F5 -0.00187 -0.00005 0.00238
F6 -0.00084 -0.00039 0.00019
F7 -0.00145 0.00008 -0.00003
F8 -0.00577 0.00589 0.00750
F9 0.00043 0.00057 -0.00080
F10 0.04519 -0.03428 -0.00583
F11 0.00079 -0.00131 -0.00027
F12 -0.00700 0.01231 0.00708
F13 -0.00092 -0.00121 -0.00039
F14 0.00066 -0.00053 -0.00004
F15 -0.00142 -0.00026 -0.00254
F16 0.00199 -0.00263 0.00024
F17 -0.00381 0.00583 -0.00980
F18 0.00026 0.00072 -0.00174
K1 -0.00055 -0.00044 -0.00125
K2 0.00022 -0.00019 0.00098
Rb1 0.00020 -0.00050 0.00032
Rb2 -0.00036 -0.00016 -0.00018
Ag1 -0.00130 -0.00003 -0.00136
Ag2 -0.00188 -0.00370 0.00054
Sn1 -0.00683 0.00541 0.00279
Sn2 0.00128 0.00134 -0.00106
Sn3 0.00060 -0.00300 -0.00272
Sn4 -0.00768 -0.00455 0.00216
Sn5 0.00170 0.00097 0.00434
Sn6 0.00326 0.00195 0.00027

F10 moved by 0.00552 0.01395 -0.00001; energy -75652.811294
F1 -0.02247 0.01674 -0.00053
F2 -0.00272 0.00256 0.00013
F3 -0.00075 0.00024 0.00076
F4 0.00065 0.00021 0.00252
F5 -0.00029 0.00148 -0.00169
F6 -0.00039 -0.00033 0.00052
F7 -0.00128 -0.00018 0.00021
F8 -0.00015 -0.00167 -0.00079
F9 0.00057 0.00065 -0.00150
F10 0.01454 -0.08205 0.00365
F11 -0.00153 0.00104 0.00005
F12 -0.00558 0.00537 0.00480
F13 -0.00050 -0.00102 0.00073
F14 0.00113 -0.00043 -0.00021
F15 -0.00087 0.00027 -0.00138
F16 0.00141 -0.00145 0.00038
F17 -0.00282 -0.00003 -0.00550
F18 0.00006 0.00052 -0.00185
K1 -0.00044 -0.00066 -0.00138
K2 0.00030 -0.00018 0.00117
Rb1 0.00030 -0.00029 0.00113
Rb2 -0.00037 0.00012 -0.00068
Ag1 -0.00056 -0.00446 -0.00068
Ag2 -0.00448 -0.00175 -0.00049
Sn1 0.00972 0.02327 0.00174
Sn2 0.00073 0.00158 0.00050
Sn3 0.00263 -0.00036 -0.00077
Sn4 0.00797 0.03650 -0.00310
Sn5 0.00282 0.00219 0.00449
Sn6 0.00238 0.00213 -0.00215

F10 moved by -0.00552 -0.01395 0.00001; energy -75652.811359
F1 0.02651 -0.01381 0.00011
F2 -0.00108 0.00293 0.00121
F3 0.00275 -0.00093 0.00128
F4 0.00055 0.00095 0.00131
F5 -0.00117 -0.00005 0.00132
F6 -0.00211 -0.00036 -0.00188
F7 0.00128 -0.00181 -0.00052
F8 -0.00028 0.00061 -0.00053
F9 0.00116 0.00061 -0.00108
F10 -0.01285 0.07544 -0.00444
F11 -0.00104 -0.00054 -0.00006
F12 0.00440 -0.00463 -0.00168
F13 -0.00001 -0.00118 -0.00019
F14 -0.00060 -0.00043 0.00166
F15 -0.00090 -0.00027 -0.00157
F16 -0.00020 -0.00172 -0.00056
F17 0.00094 -0.00198 0.00108
F18 -0.00023 0.00091 -0.00044
K1 -0.00030 -0.00027 0.00043
K2 0.00041 -0.00006 -0.00036
Rb1 0.00034 -0.00033 0.00165
Rb2 -0.00020 0.00001 -0.00189
Ag1 -0.00169 0.00413 -0.00163
Ag2 0.00601 0.00064 0.00082
Sn1 -0.01081 -0.01996 0.00136
Sn2 -0.00124 -0.00042 0.00094
Sn3 -0.00089 -0.00516 0.00003
Sn4 -0.00949 -0.03149 0.00360
Sn5 0.00078 -0.00109 0.00116
Sn6 -0.00006 0.00025 -0.00107

F10 moved by 0.00492 0.00014 0.01417; energy -75652.811598
F1 0.00353 0.00073 -0.00004
F2 -0.00167 0.00306 0.00037
F3 0.00904 -0.00996 0.00115
F4 -0.00092 -0.00015 0.00213
F5 -0.00068 0.00056 0.00063
F6 -0.00146 -0.00042 -0.00029
F7 0.00068 -0.00178 0.00021
F8 -0.00442 0.00431 0.00022
F9 0.00107 0.00060 -0.00089
F10 -0.00915 0.00957 -0.02992
F11 -0.00168 0.00040 -0.00027
F12 -0.00326 0.00446 -0.00069
F13 -0.00026 -0.00127 0.00071
F14 0.00117 0.00018 0.00099
F15 -0.00053 0.00031 0.00000
F16 -0.00022 -0.00114 0.00006
F17 0.00412 -0.01105 0.00417
F18 -0.00019 0.00080 -0.00006
K1 -0.00011 -0.00094 -0.00149
K2 0.00044 0.00005 -0.00087
Rb1 0.00035 -0.00044 0.00041
Rb2 -0.00080 0.00082 -0.00358
Ag1 -0.00090 0.00113 -0.00090
Ag2 0.00168 -0.00091 -0.00035
Sn1 -0.00374 0.01329 0.01569
Sn2 -0.00072 0.00107 0.00023
Sn3 0.00340 -0.00136 -0.00168
Sn4 0.00349 -0.01146 0.01511
Sn5 0.00181 -0.00058 0.00071
Sn6 -0.00008 0.00011 -0.00167

F10 moved by -0.00492 -0.00014 -0.01417; energy -75652.811622
F1 0.00058 0.00217 -0.00035
F2 -0.00211 0.00241 0.00093
F3 -0.00670 0.00893 0.00091
F4 0.00204 0.00129 0.00170
F5 -0.00077 0.00088 -0.00102
F6 -0.00102 -0.00026 -0.00103
F7 -0.00069 -0.00020 -0.00050
F8 0.00420 -0.00555 -0.00162
F9 0.00064 0.00065 -0.00167
F10 0.01045 -0.01441 0.02775
F11 -0.00091 0.00008 0.00025
F12 0.00214 -0.00366 0.00370
F13 -0.00025 -0.00094 -0.00018
F14 -0.00059 -0.00102 0.00045
F15 -0.00124 -0.00031 -0.00295
F16 0.00143 -0.00204 -0.00022
F17 -0.00631 0.00948 -0.00891
F18 0.00000 0.00062 -0.00219
K1 -0.00062 -0.00002 0.00051
K2 0.00027 -0.00029 0.00168
Rb1 0.00030 -0.00017 0.00237
Rb2 0.00021 -0.00065 0.00096
Ag1 -0.00128 -0.00122 -0.00135
Ag2 -0.00024 -0.00032 0.00072
Sn1 0.00142 -0.00710 -0.01184
Sn2 0.00023 0.00006 0.00116
Sn3 -0.00149 -0.00406 0.00091
Sn4 -0.00387 0.01171 -0.01352
Sn5 0.00182 0.00172 0.00492
Sn6 0.00235 0.00221 -0.00150

F11 moved by 0.01500 -0.00002 -0.00001; energy -75652.811389
F1 0.00303 0.00206 0.00009
F2 0.00876 -0.01142 -0.00099
F3 0.00423 -0.00095 0.00007
F4 -0.00320 -0.00366 -0.00029
F5 0.01466 -0.00519 -0.00448
F6 -0.00103 -0.00067 -0.00092
F7 0.00049 -0.00171 -0.00001
F8 0.00074 0.00010 -0.00152
F9 0.00091 0.00104 -0.00193
F10 -0.00144 -0.00167 -0.00070
F11 -0.05840 0.03578 -0.01004
F12 0.00027 -0.00123 0.00180
F13 0.01468 -0.01405 0.00519
F14 -0.00308 0.00174 0.00172
F15 -0.00057 0.00071 0.00046
F16 -0.00034 -0.00020 0.00001
F17 -0.00092 -0.00126 -0.00193
F18 -0.00013 0.00031 0.00035
K1 -0.00274 -0.00193 0.00059
K2 0.00094 0.00038 -0.00102
Rb1 0.00060 0.00018 0.00277
Rb2 0.00034 -0.00021 -0.00117
Ag1 0.00026 -0.00439 -0.00232
Ag2 0.00109 -0.00317 0.00120
Sn1 -0.00271 0.00086 0.00360
Sn2 -0.00098 0.00055 0.00161
Sn3 0.01886 -0.00697 0.01601
Sn4 0.00074 0.00008 -0.00013
Sn5 0.00169 0.00101 0.00021
Sn6 0.00324 0.01389 -0.00816

F11 moved by -0.01500 0.00002 0.00001; energy -75652.811422
F1 0.00108 0.00086 -0.00049
F2 -0.01258 0.01697 0.00227
F3 -0.00213 0.00009 0.00195
F4 0.00448 0.00467 0.00411
F5 -0.01667 0.00685 0.00435
F6 -0.00145 -0.00001 -0.00041
F7 -0.00049 -0.00028 -0.00028
F8 -0.00106 -0.00132 0.00011
F9 0.00081 0.00021 -0.00064
F10 0.00271 -0.00278 -0.00132
F11 0.05688 -0.03681 0.01008
F12 -0.00139 0.00206 0.00125
F13 -0.01472 0.01142 -0.00435
F14 0.00363 -0.00245 -0.00027
F15 -0.00121 -0.00070 -0.00340
F16 0.00155 -0.00298 -0.00018
F17 -0.00099 -0.00060 -0.00253
F18 -0.00006 0.00112 -0.00260
K1 0.00198 0.00102 -0.00157
K2 -0.00021 -0.00063 0.00183
Rb1 0.00002 -0.00079 0.00002
Rb2 -0.00067 0.00047 -0.00131
Ag1 -0.00242 0.00428 0.00002
Ag2 0.00032 0.00202 -0.00084
Sn1 0.00048 0.00491 0.00001
Sn2 0.00046 0.00058 -0.00019
Sn3 -0.01862 0.00345 -0.01740
Sn4 -0.00108 0.00027 0.00152
Sn5 0.00194 0.00012 0.00543
Sn6 -0.00057 -0.01204 0.00489

F11 moved by 0.00552 0.01395 -0.00001; energy -75652.811455
F1 0.00272 -0.00061 -0.00037
F2 -0.01047 0.01710 -0.00153
F3 -0.00115 0.00034 -0.00070
F4 -0.00606 0.02108 0.00735
F5 0.00043 -0.00379 0.00070
F6 -0.00106 0.00020 -0.00014
F7 -0.00035 0.00004 0.00022
F8 -0.00015 -0.00008 -0.00079
F9 0.00084 0.00025 -0.00118
F10 0.00130 -0.00181 -0.00124
F11 0.01108 -0.05900 -0.00557
F12 -0.00283 0.00144 0.00214
F13 -0.00556 -0.00222 -0.00197
F14 0.00004 0.01480 -0.00261
F15 -0.00091 -0.00046 -0.00108
F16 0.00146 -0.00314 0.00013
F17 -0.00073 -0.00033 -0.00200
F18 0.00004 0.00130 -0.00074
K1 -0.00258 -0.00231 0.00055
K2 0.00087 -0.00015 0.00180
Rb1 0.00091 0.00001 0.00017
Rb2 -0.00022 0.00108 -0.00099
Ag1 -0.00275 0.00197 0.00070
Ag2 -0.00123 0.00209 -0.00030
Sn1 -0.00127 0.00409 0.00479
Sn2 -0.00033 -0.00003 -0.00015
Sn3 0.00796 0.00362 -0.00968
Sn4 -0.00132 -0.00014 -0.00057
Sn5 0.00173 -0.00011 0.00316
Sn6 0.00961 0.00476 0.00997

F11 moved by -0.00552 -0.01395 0.00001; energy -75652.811461
F1 0.00139 0.00354 -0.00003
F2 0.00677 -0.01174 0.00280
F3 0.00325 -0.00121 0.00273
F4 0.00700 -0.01928 -0.00320
F5 -0.00173 0.00519 -0.00109
F6 -0.00142 -0.00088 -0.00120
F7 0.00037 -0.00204 -0.00050
F8 -0.00017 -0.00114 -0.00063
F9 0.00088 0.00101 -0.00139
F10 -0.00005 -0.00265 -0.00078
F11 -0.01386 0.05988 0.00544
F12 0.00176 -0.00064 0.00090
F13 0.00500 0.00015 0.00251
F14 0.00052 -0.01623 0.00426
F15 -0.00086 0.00047 -0.00185
F16 -0.00027 -0.00002 -0.00030
F17 -0.00118 -0.00153 -0.00246
F18 -0.00023 0.00011 -0.00151
K1 0.00187 0.00133 -0.00153
K2 -0.00017 -0.00011 -0.00099
Rb1 -0.00027 -0.00060 0.00263
Rb2 -0.00015 -0.00076 -0.00149
Ag1 0.00058 -0.00216 -0.00299
Ag2 0.00270 -0.00324 0.00065
Sn1 -0.00097 0.00169 -0.00118
Sn2 -0.00018 0.00116 0.00157
Sn3 -0.00676 -0.00837 0.00881
Sn4 0.00098 0.00049 0.00196
Sn5 0.00191 0.00126 0.00246
Sn6 -0.00671 -0.00365 -0.01356

F11 moved by 0.00492 0.00014 0.01417; energy -75652.811475
F1 0.00171 0.00215 0.00030
F2 0.00217 -0.00152 -0.00668
F3 0.00312 -0.00026 -0.00049
F4 -0.00442 0.00959 -0.00098
F5 -0.00340 0.00339 -0.00411
F6 -0.00005 -0.00002 0.00147
F7 0.00002 -0.00062 0.00166
F8 -0.00054 -0.00120 0.00056
F9 -0.00075 -0.00038 0.00165
F10 0.00021 -0.00209 -0.00125
F11 -0.02934 0.00917 -0.04064
F12 -0.00110 -0.00058 0.00059
F13 0.01193 -0.01245 -0.00051
F14 0.00096 -0.00736 -0.00195
F15 0.00077 0.00156 0.00265
F16 0.00024 -0.00131 0.00140
F17 -0.00082 -0.00088 -0.00122
F18 -0.00083 0.00010 0.00150
K1 0.00052 0.00021 -0.00013
K2 -0.00022 0.00178 -0.00287
Rb1 0.00151 -0.00153 -0.00130
Rb2 -0.00166 -0.00105 0.00024
Ag1 0.00118 -0.00276 -0.00031
Ag2 0.00131 -0.00025 0.00308
Sn1 -0.00041 0.00353 0.00271
Sn2 -0.00026 0.00105 -0.00306
Sn3 0.02531 -0.02341 0.03068
Sn4 -0.00068 -0.00043 0.00001
Sn5 0.00108 0.00001 -0.00236
Sn6 -0.00756 0.02554 0.01939

F11 moved by -0.00492 -0.00014 -0.01417; energy -75652.811490
F1 0.00242 0.00077 -0.00070
F2 -0.00602 0.00708 0.00795
F3 -0.00103 -0.00059 0.00255
F4 0.00559 -0.00846 0.00475
F5 0.00204 -0.00199 0.00368
F6 -0.00243 -0.00066 -0.00281
F7 -0.00001 -0.00137 -0.00195
F8 0.00023 -0.00001 -0.00197
F9 0.00246 0.00162 -0.00421
F10 0.00105 -0.00238 -0.00075
F11 0.02684 -0.00942 0.04033
F12 -0.00002 0.00140 0.00247
F13 -0.01214 0.01007 0.00107
F14 -0.00045 0.00649 0.00334
F15 -0.00252 -0.00154 -0.00555
F16 0.00096 -0.00187 -0.00157
F17 -0.00109 -0.00098 -0.00323
F18 0.00064 0.00132 -0.00376
K1 -0.00127 -0.00115 -0.00083
K2 0.00092 -0.00199 0.00365
Rb1 -0.00085 0.00090 0.00408
Rb2 0.00120 0.00126 -0.00276
Ag1 -0.00341 0.00266 -0.00205
Ag2 0.00011 -0.00092 -0.00281
Sn1 -0.00179 0.00226 0.00079
Sn2 -0.00024 0.00008 0.00447
Sn3 -0.02409 0.01878 -0.03129
Sn4 0.00032 0.00078 0.00134
Sn5 0.00254 0.00111 0.00797
Sn6 0.01003 -0.02325 -0.02215

F12 moved by 0.01500 -0.00002 -0.00001; energy -75652.811123
F1 0.00092 -0.00280 0.00445
F2 0.00065 0.00519 -0.00016
F3 0.00227 -0.00028 0.00236
F4 0.00030 0.00068 0.00220
F5 -0.00069 0.00083 -0.00087
F6 -0.00170 -0.00050 -0.00165
F7 0.00002 -0.00172 -0.00127
F8 -0.00024 -0.00152 -0.00026
F9 0.00160 0.00122 -0.00331
F10 0.00705 -0.01022 -0.00608
F11 -0.00047 -0.00251 -0.00082
F12 -0.09518 -0.01156 0.09750
F13 0.00209 -0.00133 -0.00064
F14 0.00276 0.00096 -0.00349
F15 -0.00115 -0.00031 -0.00243
F16 0.00069 -0.00132 -0.00025
F17 -0.00613 -0.00308 -0.00141
F18 0.00037 0.00097 -0.00246
K1 0.00162 -0.00036 0.00183
K2 0.00030 -0.00011 0.00205
Rb1 0.00035 -0.00034 0.00226
Rb2 -0.00064 0.00034 -0.00061
Ag1 0.00012 -0.00299 -0.00144
Ag2 -0.00389 0.00087 -0.00251
Sn1 -0.00470 0.00667 0.00000
Sn2 0.00081 0.00057 0.00257
Sn3 0.00252 -0.00718 -0.00061
Sn4 0.09770 0.02473 -0.09388
Sn5 0.00180 0.00124 0.00440
Sn6 -0.00914 0.00387 0.00459

F12 moved by -0.01500 0.00002 0.00001; energy -75652.811154
F1 0.00321 0.00564 -0.00477
F2 -0.00450 0.00019 0.00155
F3 -0.00018 -0.00060 -0.00032
F4 0.00087 0.00049 0.00161
F5 -0.00075 0.00060 0.00046
F6 -0.00078 -0.00018 0.00031
F7 -0.00001 -0.00028 0.00098
F8 -0.00007 0.00030 -0.00117
F9 0.00012 0.00003 0.00074
F10 -0.00571 0.00558 0.00392
F11 -0.00213 0.00309 0.00084
F12 0.09122 0.01150 -0.08879
F13 -0.00262 -0.00084 0.00123
F14 -0.00226 -0.00184 0.00505
F15 -0.00061 0.00032 -0.00050
F16 0.00051 -0.00185 0.00007
F17 0.00416 0.00118 -0.00304
F18 -0.00056 0.00045 0.00020
K1 -0.00236 -0.00058 -0.00275
K2 0.00042 -0.00013 -0.00126
Rb1 0.00029 -0.00027 0.00053
Rb2 0.00007 -0.00019 -0.00199
Ag1 -0.00229 0.00286 -0.00084
Ag2 0.00538 -0.00204 0.00287
Sn1 0.00242 -0.00088 0.00359
Sn2 -0.00135 0.00057 -0.00113
Sn3 -0.00074 0.00172 -0.00014
Sn4 -0.09515 -0.02314 0.08960
Sn5 0.00184 -0.00013 0.00123
Sn6 0.01158 -0.00159 -0.00804

F12 moved by 0.00552 0.01395 -0.00001; energy -75652.811470
F1 0.00200 0.00758 -0.00695
F2 0.00144 0.00410 -0.00038
F3 0.00141 0.00080 0.00154
F4 0.00085 0.00218 0.00100
F5 0.00078 0.00220 -0.00244
F6 -0.00163 -0.00058 -0.00139
F7 0.00021 -0.00184 -0.00097
F8 -0.00089 -0.00049 -0.00005
F9 0.00139 0.00109 -0.00281
F10 -0.00792 0.00421 0.00486
F11 -0.00248 0.00083 -0.00076
F12 -0.04602 -0.03464 0.06246
F13 -0.00050 -0.00150 0.00067
F14 0.00076 -0.00025 -0.00044
F15 -0.00096 -0.00002 -0.00193
F16 0.00042 -0.00103 -0.00020
F17 -0.00535 -0.00350 -0.00062
F18 0.00023 0.00085 -0.00192
K1 0.00034 0.00121 0.00088
K2 0.00036 0.00001 0.00126
Rb1 0.00033 -0.00045 0.00224
Rb2 -0.00009 -0.00045 -0.00092
Ag1 -0.00116 -0.00243 -0.00196
Ag2 -0.00289 -0.00020 -0.00125
Sn1 0.00250 -0.00290 0.00022
Sn2 0.00070 0.00091 0.00243
Sn3 -0.00070 -0.01135 0.00350
Sn4 0.05833 0.02981 -0.05886
Sn5 0.00158 0.00075 0.00321
Sn6 -0.00304 0.00510 -0.00038

F12 moved by -0.00552 -0.01395 0.00001; energy -75652.811463
F1 0.00206 -0.00458 0.00634
F2 -0.00533 0.00133 0.00177
F3 0.00064 -0.00166 0.00049
F4 0.00032 -0.00105 0.00285
F5 -0.00226 -0.00077 0.00211
F6 -0.00085 -0.00010 0.00005
F7 -0.00020 -0.00015 0.00068
F8 0.00057 -0.00072 -0.00137
F9 0.00033 0.00015 0.00024
F10 0.00921 -0.00863 -0.00687
F11 -0.00004 -0.00039 0.00077
F12 0.04414 0.03605 -0.05773
F13 0.00001 -0.00070 -0.00014
F14 -0.00020 -0.00060 0.00188
F15 -0.00080 0.00003 -0.00101
F16 0.00078 -0.00215 0.00002
F17 0.00341 0.00166 -0.00384
F18 -0.00042 0.00058 -0.00033
K1 -0.00108 -0.00216 -0.00184
K2 0.00036 -0.00025 -0.00047
Rb1 0.00031 -0.00016 0.00054
Rb2 -0.00048 0.00059 -0.00168
Ag1 -0.00101 0.00234 -0.00032
Ag2 0.00437 -0.00097 0.00160
Sn1 -0.00471 0.00867 0.00337
Sn2 -0.00122 0.00022 -0.00102
Sn3 0.00251 0.00600 -0.00441
Sn4 -0.05785 -0.03011 0.05874
Sn5 0.00205 0.00036 0.00243
Sn6 0.00537 -0.00281 -0.00282

F12 moved by 0.00492 0.00014 0.01417; energy -75652.811290
F1 0.00152 -0.00876 0.00555
F2 -0.00498 0.00117 0.00001
F3 0.00015 -0.00072 -0.00097
F4 -0.00072 -0.00372 0.00222
F5 0.00024 0.00273 -0.00056
F6 -0.00088 -0.00014 0.00205
F7 0.00024 -0.00067 0.00113
F8 0.00040 -0.00059 -0.00063
F9 0.00068 0.00027 0.00154
F10 -0.00254 0.00061 -0.00300
F11 -0.00077 -0.00013 -0.00133
F12 0.05492 0.02192 -0.09787
F13 -0.00503 -0.00088 0.00045
F14 0.00288 -0.00009 -0.00031
F15 -0.00049 0.00035 0.00003
F16 0.00043 -0.00171 0.00079
F17 -0.00430 -0.00146 0.00246
F18 -0.00057 0.00061 0.00050
K1 -0.00076 -0.00093 -0.00315
K2 0.00060 0.00004 -0.00170
Rb1 0.00033 -0.00022 -0.00026
Rb2 -0.00034 -0.00003 -0.00195
Ag1 -0.00086 0.00172 -0.00045
Ag2 0.00394 -0.00136 0.00076
Sn1 -0.00252 0.00537 0.00421
Sn2 -0.00154 0.00069 -0.00377
Sn3 0.00210 0.00258 0.00375
Sn4 -0.05163 -0.01611 0.08662
Sn5 0.00166 -0.00060 0.00005
Sn6 0.00785 0.00003 0.00389

F12 moved by -0.00492 -0.00014 -0.01417; energy -75652.811247
F1 0.00257 0.01197 -0.00609
F2 0.00116 0.00427 0.00129
F3 0.00193 -0.00015 0.00300
F4 0.00187 0.00478 0.00162
F5 -0.00167 -0.00125 0.00014
F6 -0.00160 -0.00054 -0.00335
F7 -0.00023 -0.00132 -0.00140
F8 -0.00073 -0.00062 -0.00078
F9 0.00103 0.00097 -0.00406
F10 0.00377 -0.00504 0.00104
F11 -0.00180 0.00061 0.00129
F12 -0.05953 -0.02219 0.10318
F13 0.00445 -0.00130 0.00011
F14 -0.00228 -0.00076 0.00171
F15 -0.00127 -0.00033 -0.00295
F16 0.00077 -0.00147 -0.00095
F17 0.00251 -0.00040 -0.00712
F18 0.00038 0.00080 -0.00275
K1 0.00009 0.00001 0.00247
K2 0.00012 -0.00028 0.00249
Rb1 0.00031 -0.00039 0.00303
Rb2 -0.00023 0.00018 -0.00064
Ag1 -0.00133 -0.00183 -0.00183
Ag2 -0.00247 0.00018 -0.00041
Sn1 0.00032 0.00038 -0.00065
Sn2 0.00102 0.00043 0.00512
Sn3 -0.00024 -0.00799 -0.00442
Sn4 0.05466 0.01720 -0.08771
Sn5 0.00198 0.00173 0.00556
Sn6 -0.00555 0.00231 -0.00692

F13 moved by 0.01500 -0.00002 -0.00001; energy -75652.810958
F1 0.00251 0.00122 -0.00041
F2 -0.00580 0.00313 -0.00099
F3 0.00081 0.00077 -0.00031
F4 0.00012 -0.00181 0.00036
F5 0.00337 0.00415 -0.00234
F6 -0.00030 -0.00077 0.00347
F7 0.00040 -0.00114 0.00079
F8 -0.00064 -0.00106 0.00018
F9 0.00147 0.00048 0.00062
F10 0.00130 -0.00275 -0.00124
F11 0.01321 -0.01106 0.00762
F12 0.00182 -0.00080 -0.00434
F13 -0.11692 -0.03080 -0.07826
F14 0.01301 0.00630 0.00151
F15 -0.00118 0.00013 -0.00061
F16 0.00064 -0.00156 0.00163
F17 -0.00042 -0.00050 -0.00195
F18 -0.00042 0.00103 -0.00027
K1 0.01526 -0.00462 0.00259
K2 0.00468 0.00122 -0.00339
Rb1 -0.00009 -0.00002 0.00056
Rb2 0.00096 -0.00275 -0.00091
Ag1 -0.00111 0.00025 -0.00120
Ag2 -0.00051 0.00122 -0.00289
Sn1 0.00034 0.00328 0.00266
Sn2 -0.00124 0.00027 -0.00400
Sn3 -0.00348 0.00027 0.00417
Sn4 -0.00325 -0.00051 0.00388
Sn5 0.00197 0.00001 0.00079
Sn6 0.07348 0.03643 0.07232

F13 moved by -0.01500 0.00002 0.00001; energy -75652.810959
F1 0.00162 0.00169 0.00001
F2 0.00202 0.00249 0.00238
F3 0.00126 -0.00163 0.00235
F4 0.00102 0.00293 0.00344
F5 -0.00477 -0.00263 0.00192
F6 -0.00219 0.00008 -0.00477
F7 -0.00038 -0.00087 -0.00107
F8 0.00031 -0.00016 -0.00158
F9 0.00026 0.00076 -0.00315
F10 -0.00003 -0.00170 -0.00078
F11 -0.01620 0.01192 -0.00791
F12 -0.00288 0.00161 0.00731
F13 0.11767 0.03125 0.08290
F14 -0.01274 -0.00741 -0.00017
F15 -0.00058 -0.00013 -0.00234
F16 0.00056 -0.00161 -0.00179
F17 -0.00148 -0.00135 -0.00250
F18 0.00022 0.00040 -0.00200
K1 -0.01456 0.00322 -0.00329
K2 -0.00401 -0.00151 0.00436
Rb1 0.00073 -0.00059 0.00222
Rb2 -0.00152 0.00282 -0.00169
Ag1 -0.00107 -0.00037 -0.00108
Ag2 0.00193 -0.00237 0.00322
Sn1 -0.00257 0.00250 0.00092
Sn2 0.00074 0.00086 0.00535
Sn3 0.00537 -0.00581 -0.00490
Sn4 0.00288 0.00085 -0.00244
Sn5 0.00166 0.00112 0.00485
Sn6 -0.07329 -0.03637 -0.07973

F13 moved by 0.00552 0.01395 -0.00001; energy -75652.811025
F1 0.00276 0.00071 -0.00033
F2 -0.00213 0.02355 0.00924
F3 0.00083 0.00074 -0.00151
F4 -0.00137 0.00091 0.00084
F5 0.00284 0.00403 -0.00212
F6 -0.00118 -0.00077 0.00052
F7 -0.00002 -0.00053 0.00080
F8 -0.00067 -0.00095 0.00001
F9 0.00094 0.00018 -0.00010
F10 0.00098 -0.00238 -0.00130
F11 -0.00767 -0.00055 -0.00413
F12 0.00008 -0.00034 -0.00032
F13 -0.07081 -0.08715 -0.07299
F14 0.01097 0.00530 0.00112
F15 -0.00099 0.00095 0.00176
F16 0.00100 -0.00209 0.00168
F17 -0.00035 -0.00030 -0.00161
F18 0.00007 0.00131 0.00047
K1 -0.00164 0.00122 -0.00035
K2 0.00325 0.00285 -0.00324
Rb1 0.00044 -0.00092 0.00065
Rb2 -0.00023 0.00936 0.00008
Ag1 -0.00125 0.00064 -0.00123
Ag2 -0.00049 0.00120 -0.00300
Sn1 0.00064 0.00335 0.00443
Sn2 -0.00026 0.00056 -0.00252
Sn3 0.00448 -0.00976 0.00251
Sn4 -0.00214 -0.00038 0.00212
Sn5 0.00133 -0.00090 -0.00081
Sn6 0.06056 0.05014 0.06936

F13 moved by -0.00552 -0.01395 0.00001; energy -75652.811050
F1 0.00137 0.00219 -0.00008
F2 -0.00160 -0.01888 -0.00824
F3 0.00124 -0.00160 0.00351
F4 0.00252 0.00025 0.00297
F5 -0.00421 -0.00258 0.00171
F6 -0.00132 0.00009 -0.00187
F7 0.00002 -0.00146 -0.00108
F8 0.00035 -0.00027 -0.00142
F9 0.00078 0.00107 -0.00247
F10 0.00028 -0.00207 -0.00073
F11 0.00520 0.00091 0.00418
F12 -0.00119 0.00116 0.00338
F13 0.07337 0.08557 0.07753
F14 -0.01069 -0.00619 0.00025
F15 -0.00079 -0.00094 -0.00467
F16 0.00020 -0.00109 -0.00184
F17 -0.00155 -0.00155 -0.00283
F18 -0.00026 0.00012 -0.00270
K1 0.00081 -0.00212 -0.00063
K2 -0.00260 -0.00308 0.00417
Rb1 0.00019 0.00030 0.00212
Rb2 -0.00031 -0.00823 -0.00259
Ag1 -0.00092 -0.00076 -0.00104
Ag2 0.00191 -0.00235 0.00334
Sn1 -0.00286 0.00243 -0.00082
Sn2 -0.00024 0.00057 0.00394
Sn3 -0.00277 0.00437 -0.00322
Sn4 0.00179 0.00073 -0.00072
Sn5 0.00230 0.00202 0.00641
Sn6 -0.06104 -0.04861 -0.07649

F13 moved by 0.00492 0.00014 0.01417; energy -75652.810592
F1 0.00336 0.00010 0.00037
F2 -0.00354 0.00607 -0.00319
F3 0.00110 0.00101 -0.00010
F4 -0.00067 -0.00136 -0.00091
F5 0.00248 0.00354 -0.00367
F6 0.00321 -0.00118 0.00721
F7 0.00027 -0.00078 0.00232
F8 -0.00116 -0.00158 0.00162
F9 -0.00085 0.00009 0.00229
F10 0.00147 -0.00218 -0.00086
F11 0.00783 -0.00749 0.00017
F12 -0.00067 0.00077 0.00010
F13 -0.11131 -0.05564 -0.13498
F14 0.00446 0.00122 -0.00936
F15 -0.00028 0.00360 0.00350
F16 0.00121 -0.00184 0.00367
F17 0.00072 0.00049 0.00134
F18 -0.00127 -0.00066 0.00161
K1 0.00336 -0.00125 0.00279
K2 0.00206 0.00058 0.00100
Rb1 0.00019 -0.00009 0.00014
Rb2 -0.00009 -0.00362 0.00147
Ag1 -0.00105 0.00118 -0.00144
Ag2 -0.00083 0.00269 -0.00580
Sn1 0.00023 0.00428 0.00080
Sn2 -0.00203 0.00002 -0.00969
Sn3 -0.00079 -0.00177 0.00594
Sn4 -0.00324 -0.00129 0.00029
Sn5 0.00124 -0.00157 -0.00464
Sn6 0.09459 0.05666 0.13808

F13 moved by -0.00492 -0.00014 -0.01417; energy -75652.810534
F1 0.00075 0.00282 -0.00077
F2 -0.00021 -0.00050 0.00462
F3 0.00099 -0.00189 0.00217
F4 0.00183 0.00251 0.00473
F5 -0.00394 -0.00209 0.00327
F6 -0.00564 0.00046 -0.00846
F7 -0.00025 -0.00122 -0.00261
F8 0.00084 0.00035 -0.00302
F9 0.00257 0.00116 -0.00488
F10 -0.00022 -0.00228 -0.00115
F11 -0.01057 0.00810 -0.00015
F12 -0.00044 0.00005 0.00299
F13 0.11893 0.05918 0.14388
F14 -0.00384 -0.00204 0.01095
F15 -0.00150 -0.00356 -0.00642
F16 -0.00001 -0.00131 -0.00383
F17 -0.00263 -0.00235 -0.00578
F18 0.00108 0.00208 -0.00389
K1 -0.00386 0.00023 -0.00376
K2 -0.00148 -0.00089 0.00010
Rb1 0.00045 -0.00051 0.00267
Rb2 -0.00048 0.00371 -0.00403
Ag1 -0.00113 -0.00131 -0.00085
Ag2 0.00225 -0.00390 0.00618
Sn1 -0.00247 0.00149 0.00275
Sn2 0.00148 0.00112 0.01107
Sn3 0.00266 -0.00372 -0.00675
Sn4 0.00294 0.00164 0.00106
Sn5 0.00238 0.00267 0.01026
Sn6 -0.10047 -0.05999 -0.15032

F14 moved by 0.01500 -0.00002 -0.00001; energy -75652.810885
F1 0.00216 0.00161 -0.00026
F2 0.01411 -0.00815 -0.00679
F3 0.00112 -0.00011 0.00225
F4 0.00543 0.00413 0.00423
F5 -0.00104 -0.00203 0.00141
F6 -0.00070 -0.00045 -0.00286
F7 -0.00013 -0.00058 -0.00222
F8 0.00069 0.00029 -0.00193
F9 0.00177 0.00038 -0.00545
F10 0.00026 -0.00115 0.00004
F11 -0.00464 0.00124 0.00194
F12 0.00195 -0.00006 0.00337
F13 0.01276 0.00557 0.00009
F14 -0.12779 -0.02678 0.08633
F15 -0.00124 0.00018 -0.00247
F16 0.00077 -0.00147 -0.00129
F17 -0.00125 -0.00129 -0.00269
F18 -0.00027 0.00084 -0.00213
K1 0.01136 -0.00318 -0.00341
K2 0.00497 0.00121 0.00466
Rb1 -0.00013 0.00003 0.00242
Rb2 0.00129 -0.00328 -0.00155
Ag1 -0.00095 -0.00049 -0.00111
Ag2 0.00191 -0.00246 0.00380
Sn1 -0.00229 0.00110 0.00065
Sn2 -0.00193 0.00091 0.00599
Sn3 -0.00429 0.00126 -0.00455
Sn4 0.00023 0.00146 -0.00180
Sn5 0.00233 -0.00006 0.00518
Sn6 0.08355 0.03131 -0.08178

F14 moved by -0.01500 0.00002 0.00001; energy -75652.810891
F1 0.00195 0.00131 -0.00014
F2 -0.01736 0.01321 0.00786
F3 0.00095 -0.00075 -0.00021
F4 -0.00432 -0.00307 -0.00044
F5 -0.00040 0.00349 -0.00182
F6 -0.00180 -0.00023 0.00157
F7 0.00015 -0.00142 0.00194
F8 -0.00102 -0.00152 0.00054
F9 -0.00003 0.00088 0.00291
F10 0.00101 -0.00332 -0.00207
F11 0.00207 -0.00087 -0.00189
F12 -0.00308 0.00089 -0.00035
F13 -0.01299 -0.00752 0.00037
F14 0.12550 0.02352 -0.07995
F15 -0.00052 -0.00018 -0.00047
F16 0.00043 -0.00170 0.00112
F17 -0.00065 -0.00057 -0.00177
F18 0.00008 0.00059 -0.00015
K1 -0.01344 0.00261 0.00272
K2 -0.00421 -0.00140 -0.00369
Rb1 0.00077 -0.00063 0.00036
Rb2 -0.00189 0.00348 -0.00105
Ag1 -0.00123 0.00036 -0.00116
Ag2 -0.00048 0.00131 -0.00345
Sn1 0.00007 0.00468 0.00294
Sn2 0.00141 0.00021 -0.00462
Sn3 0.00607 -0.00662 0.00383
Sn4 -0.00058 -0.00111 0.00322
Sn5 0.00129 0.00118 0.00047
Sn6 -0.07775 -0.02680 0.07343

F14 moved by 0.00552 0.01395 -0.00001; energy -75652.811188
F1 0.00197 0.00194 -0.00023
F2 -0.00744 0.00181 0.00428
F3 0.00109 0.00033 0.00334
F4 0.00446 0.00380 0.00383
F5 -0.00231 0.00106 0.00073
F6 -0.00113 -0.00072 -0.00177
F7 0.00033 -0.00133 -0.00188
F8 0.00036 -0.00011 -0.00139
F9 0.00082 0.00030 -0.00220
F10 0.00059 -0.00188 -0.00007
F11 -0.00057 0.01562 -0.00708
F12 0.00167 -0.00010 0.00209
F13 0.01100 0.00455 -0.00045
F14 -0.07106 -0.06482 0.06474
F15 -0.00065 0.00058 -0.00279
F16 0.00035 -0.00085 -0.00096
F17 -0.00119 -0.00136 -0.00265
F18 -0.00017 0.00131 -0.00391
K1 -0.00104 0.00109 -0.00071
K2 0.00308 0.00274 0.00369
Rb1 0.00037 -0.00089 0.00204
Rb2 -0.00027 0.00574 -0.00238
Ag1 -0.00102 -0.00039 -0.00111
Ag2 0.00174 -0.00209 0.00249
Sn1 -0.00245 0.00091 0.00026
Sn2 -0.00087 0.00150 0.00331
Sn3 0.00310 -0.00838 -0.00404
Sn4 -0.00005 0.00138 -0.00002
Sn5 0.00160 -0.00046 0.00602
Sn6 0.05768 0.03874 -0.06313

F14 moved by -0.00552 -0.01395 0.00001; energy -75652.811200
F1 0.00214 0.00097 -0.00018
F2 0.00357 0.00376 -0.00290
F3 0.00098 -0.00121 -0.00135
F4 -0.00339 -0.00268 -0.00003
F5 0.00089 0.00038 -0.00113
F6 -0.00135 0.00005 0.00044
F7 -0.00032 -0.00066 0.00160
F8 -0.00070 -0.00112 -0.00001
F9 0.00091 0.00094 -0.00038
F10 0.00067 -0.00259 -0.00196
F11 -0.00201 -0.01464 0.00680
F12 -0.00279 0.00093 0.00096
F13 -0.01123 -0.00672 0.00092
F14 0.06908 0.06421 -0.06052
F15 -0.00111 -0.00057 -0.00012
F16 0.00086 -0.00233 0.00080
F17 -0.00071 -0.00049 -0.00180
F18 -0.00002 0.00012 0.00168
K1 0.00039 -0.00206 -0.00028
K2 -0.00232 -0.00299 -0.00279
Rb1 0.00028 0.00028 0.00073
Rb2 -0.00031 -0.00640 -0.00013
Ag1 -0.00116 0.00027 -0.00116
Ag2 -0.00032 0.00095 -0.00216
Sn1 0.00025 0.00488 0.00337
Sn2 0.00036 -0.00039 -0.00192
Sn3 -0.00117 0.00287 0.00331
Sn4 -0.00030 -0.00104 0.00140
Sn5 0.00202 0.00158 -0.00042
Sn6 -0.05316 -0.03633 0.05726

F14 moved by 0.00492 0.00014 0.01417; energy -75652.811410
F1 0.00168 0.00116 0.00042
F2 0.00152 0.00127 -0.00508
F3 0.00064 -0.00021 0.00014
F4 0.00025 0.00024 -0.00012
F5 0.00008 0.00116 -0.00197
F6 0.00097 -0.00008 0.00157
F7 -0.00062 -0.00100 0.00265
F8 -0.00156 -0.00192 0.00146
F9 -0.00264 0.00080 0.00358
F10 0.00123 -0.00311 -0.00062
F11 -0.00143 -0.00315 -0.00236
F12 -0.00374 0.00066 0.00253
F13 0.00482 0.00121 -0.01021
F14 0.03568 0.02267 -0.07391
F15 0.00003 0.00186 0.00056
F16 0.00093 -0.00220 0.00176
F17 -0.00028 -0.00035 0.00060
F18 -0.00093 -0.00226 0.00291
K1 0.00507 -0.00167 0.00102
K2 0.00184 0.00055 0.00398
Rb1 0.00024 -0.00048 0.00063
Rb2 0.00023 0.00180 0.00122
Ag1 -0.00127 0.00063 -0.00141
Ag2 -0.00094 0.00033 -0.00245
Sn1 0.00071 0.00383 0.00137
Sn2 0.00144 0.00038 -0.00623
Sn3 -0.00082 -0.00199 0.00289
Sn4 -0.00147 0.00030 -0.00353
Sn5 0.00219 0.00171 -0.00307
Sn6 -0.04385 -0.02216 0.08172

F14 moved by -0.00492 -0.00014 -0.01417; energy -75652.811391
F1 0.00244 0.00177 -0.00081
F2 -0.00544 0.00427 0.00644
F3 0.00145 -0.00065 0.00191
F4 0.00092 0.00091 0.00393
F5 -0.00153 0.00027 0.00158
F6 -0.00342 -0.00061 -0.00291
F7 0.00062 -0.00100 -0.00293
F8 0.00123 0.00069 -0.00286
F9 0.00432 0.00047 -0.00612
F10 0.00004 -0.00135 -0.00139
F11 -0.00113 0.00358 0.00241
F12 0.00265 0.00015 0.00053
F13 -0.00534 -0.00339 0.01077
F14 -0.03765 -0.02461 0.07550
F15 -0.00179 -0.00182 -0.00350
F16 0.00027 -0.00098 -0.00192
F17 -0.00162 -0.00151 -0.00502
F18 0.00074 0.00363 -0.00513
K1 -0.00572 0.00070 -0.00194
K2 -0.00080 -0.00060 -0.00252
Rb1 0.00039 -0.00013 0.00217
Rb2 -0.00080 -0.00158 -0.00379
Ag1 -0.00091 -0.00076 -0.00088
Ag2 0.00238 -0.00146 0.00276
Sn1 -0.00293 0.00194 0.00220
Sn2 -0.00193 0.00074 0.00760
Sn3 0.00265 -0.00347 -0.00370
Sn4 0.00113 0.00004 0.00491
Sn5 0.00144 -0.00057 0.00866
Sn6 0.04835 0.02533 -0.08593

F15 moved by 0.01500 -0.00002 -0.00001; energy -75652.811119
F1 0.00158 0.00114 -0.00107
F2 -0.00176 0.00275 0.00137
F3 0.00128 -0.00029 0.00104
F4 0.00110 0.00051 0.00453
F5 -0.00027 0.00055 0.00172
F6 -0.00157 -0.00196 -0.00169
F7 -0.00291 -0.00538 -0.00363
F8 0.00042 -0.00075 -0.00315
F9 0.00515 0.00295 -0.00333
F10 0.00116 -0.00242 -0.00082
F11 -0.00097 0.00009 0.00161
F12 -0.00081 0.00043 0.00203
F13 -0.00056 -0.00109 0.00101
F14 -0.00008 -0.00004 0.00180
F15 -0.09525 -0.04455 -0.07048
F16 0.01671 -0.00669 0.00840
F17 -0.00037 0.00148 -0.00252
F18 0.00920 0.00876 -0.00101
K1 -0.00093 -0.00015 -0.00102
K2 0.00157 -0.00119 0.00075
Rb1 0.00728 -0.00307 0.00262
Rb2 0.00293 0.00182 -0.00528
Ag1 -0.00059 0.00177 -0.00299
Ag2 0.00061 -0.00054 0.00010
Sn1 -0.00264 0.00264 0.00341
Sn2 -0.00439 0.00456 0.00434
Sn3 -0.00020 -0.00293 -0.00452
Sn4 0.00021 -0.00038 0.00068
Sn5 0.06246 0.04135 0.06958
Sn6 0.00163 0.00061 -0.00343

F15 moved by -0.01500 0.00002 0.00001; energy -75652.811150
F1 0.00254 0.00178 0.00068
F2 -0.00203 0.00272 -0.00007
F3 0.00080 -0.00058 0.00100
F4 0.00007 0.00064 -0.00074
F5 -0.00118 0.00089 -0.00215
F6 -0.00092 0.00130 0.00036
F7 0.00298 0.00325 0.00327
F8 -0.00075 -0.00047 0.00178
F9 -0.00348 -0.00178 0.00078
F10 0.00009 -0.00203 -0.00120
F11 -0.00160 0.00040 -0.00164
F12 -0.00027 0.00039 0.00101
F13 0.00004 -0.00111 -0.00047
F14 0.00064 -0.00082 -0.00036
F15 0.09254 0.04186 0.06434
F16 -0.01499 0.00332 -0.00826
F17 -0.00154 -0.00337 -0.00194
F18 -0.00928 -0.00712 -0.00119
K1 0.00020 -0.00079 0.00007
K2 -0.00085 0.00104 0.00007
Rb1 -0.00749 0.00279 0.00008
Rb2 -0.00351 -0.00163 0.00260
Ag1 -0.00160 -0.00192 0.00073
Ag2 0.00082 -0.00063 0.00026
Sn1 0.00042 0.00314 0.00013
Sn2 0.00385 -0.00331 -0.00296
Sn3 0.00203 -0.00253 0.00380
Sn4 -0.00055 0.00074 0.00073
Sn5 -0.05764 -0.03792 -0.06087
Sn6 0.00065 0.00173 0.00023

F15 moved by 0.00552 0.01395 -0.00001; energy -75652.810858
F1 0.00184 0.00063 -0.00125
F2 -0.00209 0.00335 0.00158
F3 0.00139 -0.00018 0.00129
F4 0.00075 0.00061 0.00305
F5 -0.00073 0.00004 0.00134
F6 -0.00389 0.00038 -0.00234
F7 -0.00434 0.01802 0.00754
F8 -0.00006 -0.00080 -0.00183
F9 0.00574 0.00371 -0.00371
F10 0.00107 -0.00213 -0.00072
F11 -0.00052 -0.00053 0.00189
F12 -0.00094 0.00051 0.00214
F13 -0.00024 -0.00020 0.00399
F14 0.00031 0.00022 0.00284
F15 -0.07750 -0.11003 -0.08918
F16 0.00054 -0.00589 -0.00171
F17 -0.00037 0.00187 -0.00368
F18 0.01057 0.01006 -0.00138
K1 -0.00020 -0.00105 -0.00127
K2 0.00239 0.01251 0.00317
Rb1 -0.00224 0.00228 0.00168
Rb2 0.00268 0.00350 -0.00630
Ag1 -0.00008 0.00175 -0.00350
Ag2 0.00081 -0.00061 -0.00025
Sn1 -0.00232 0.00332 0.00268
Sn2 0.00158 -0.00548 0.00449
Sn3 0.00031 -0.00261 -0.00384
Sn4 0.00048 -0.00061 0.00216
Sn5 0.06419 0.06750 0.08692
Sn6 0.00085 -0.00019 -0.00576

F15 moved by -0.00552 -0.01395 0.00001; energy -75652.810882
F1 0.00228 0.00230 0.00086
F2 -0.00168 0.00210 -0.00027
F3 0.00069 -0.00069 0.00075
F4 0.00042 0.00053 0.00077
F5 -0.00072 0.00141 -0.00173
F6 0.00143 -0.00106 0.00102
F7 0.00416 -0.01939 -0.00758
F8 -0.00025 -0.00043 0.00041
F9 -0.00411 -0.00247 0.00116
F10 0.00019 -0.00233 -0.00129
F11 -0.00206 0.00103 -0.00191
F12 -0.00015 0.00031 0.00090
F13 -0.00026 -0.00200 -0.00349
F14 0.00024 -0.00108 -0.00144
F15 0.07223 0.10843 0.08115
F16 0.00054 0.00276 0.00147
F17 -0.00154 -0.00377 -0.00074
F18 -0.01044 -0.00850 -0.00081
K1 -0.00053 0.00011 0.00032
K2 -0.00185 -0.01420 -0.00262
Rb1 0.00293 -0.00294 0.00112
Rb2 -0.00320 -0.00335 0.00356
Ag1 -0.00210 -0.00192 0.00122
Ag2 0.00062 -0.00056 0.00060
Sn1 0.00008 0.00244 0.00090
Sn2 -0.00203 0.00654 -0.00313
Sn3 0.00152 -0.00284 0.00307
Sn4 -0.00082 0.00097 -0.00079
Sn5 -0.05700 -0.06394 -0.07601
Sn6 0.00143 0.00253 0.00260

F15 moved by 0.00492 0.00014 0.01417; energy -75652.810637
F1 0.00190 0.00080 -0.00007
F2 -0.00275 0.00285 0.00309
F3 0.00179 0.00057 0.00456
F4 0.00346 0.00068 0.00654
F5 -0.00224 -0.00014 0.00345
F6 -0.00284 -0.00126 -0.00332
F7 -0.00222 0.00035 -0.00431
F8 -0.00039 -0.00058 -0.00214
F9 0.00430 0.00256 -0.00472
F10 0.00182 -0.00258 0.00018
F11 0.00065 -0.00015 0.00399
F12 -0.00154 0.00032 0.00350
F13 0.00047 0.00184 0.00519
F14 -0.00079 -0.00127 0.00347
F15 -0.09932 -0.07987 -0.13400
F16 0.00991 -0.00593 0.00006
F17 0.00080 0.00421 -0.00176
F18 0.00296 0.00319 -0.01093
K1 -0.00037 -0.00053 -0.00130
K2 0.00057 -0.00179 0.00300
Rb1 0.00045 -0.00032 0.00417
Rb2 0.00016 -0.00004 0.00027
Ag1 0.00102 0.00355 -0.00431
Ag2 0.00028 -0.00009 -0.00049
Sn1 -0.00287 0.00231 0.00017
Sn2 -0.00121 0.00180 0.00618
Sn3 -0.00101 -0.00298 -0.00953
Sn4 -0.00069 0.00005 -0.00216
Sn5 0.08659 0.07306 0.14009
Sn6 0.00111 -0.00063 -0.00883

F15 moved by -0.00492 -0.00014 -0.01417; energy -75652.810731
F1 0.00222 0.00211 -0.00036
F2 -0.00103 0.00263 -0.00178
F3 0.00028 -0.00144 -0.00254
F4 -0.00231 0.00049 -0.00274
F5 0.00079 0.00157 -0.00383
F6 0.00034 0.00059 0.00197
F7 0.00223 -0.00250 0.00391
F8 0.00009 -0.00064 0.00070
F9 -0.00256 -0.00131 0.00215
F10 -0.00054 -0.00187 -0.00220
F11 -0.00322 0.00062 -0.00404
F12 0.00046 0.00051 -0.00046
F13 -0.00097 -0.00407 -0.00467
F14 0.00134 0.00042 -0.00201
F15 0.09092 0.07324 0.12418
F16 -0.00856 0.00270 -0.00026
F17 -0.00270 -0.00602 -0.00271
F18 -0.00320 -0.00181 0.00853
K1 -0.00036 -0.00042 0.00032
K2 0.00015 0.00159 -0.00220
Rb1 0.00011 -0.00027 -0.00139
Rb2 -0.00060 0.00029 -0.00319
Ag1 -0.00315 -0.00365 0.00206
Ag2 0.00115 -0.00107 0.00085
Sn1 0.00060 0.00347 0.00346
Sn2 0.00069 -0.00063 -0.00472
Sn3 0.00287 -0.00247 0.00880
Sn4 0.00035 0.00028 0.00358
Sn5 -0.07655 -0.06535 -0.12703
Sn6 0.00118 0.00299 0.00565

F16 moved by 0.01500 -0.00002 -0.00001; energy -75652.811408
F1 0.00344 0.00242 -0.00068
F2 -0.00141 0.00200 0.00051
F3 0.00233 -0.00002 0.00180
F4 0.00053 0.00016 0.00055
F5 -0.00040 0.00140 -0.00218
F6 -0.00460 0.00153 -0.00159
F7 0.01027 -0.01474 0.00147
F8 0.00074 -0.00228 0.00092
F9 0.01630 -0.01253 -0.00592
F10 -0.00076 -0.00082 -0.00141
F11 -0.00223 0.00154 -0.00008
F12 -0.00046 0.00018 0.00132
F13 -0.00022 -0.00069 0.00090
F14 0.00045 -0.00077 0.00101
F15 0.01467 -0.00614 0.00275
F16 -0.05766 0.03609 0.00971
F17 -0.00138 -0.00389 -0.00298
F18 -0.00393 -0.00329 0.00109
K1 0.00017 0.00005 0.00092
K2 -0.00200 -0.00157 -0.00067
Rb1 0.00040 -0.00094 0.00155
Rb2 0.00001 0.00047 -0.00263
Ag1 0.00009 -0.00435 0.00027
Ag2 0.00100 -0.00306 -0.00063
Sn1 -0.00238 0.00128 -0.00079
Sn2 0.00253 0.01431 0.00664
Sn3 0.00078 -0.00220 0.00221
Sn4 0.00083 0.00010 0.00230
Sn5 0.02237 -0.00542 -0.01379
Sn6 0.00050 0.00116 -0.00251

F16 moved by -0.01500 0.00002 0.00001; energy -75652.811385
F1 0.00067 0.00050 0.00027
F2 -0.00237 0.00348 0.00080
F3 -0.00025 -0.00084 0.00024
F4 0.00063 0.00100 0.00326
F5 -0.00106 0.00003 0.00180
F6 0.00211 -0.00207 0.00025
F7 -0.01029 0.01280 -0.00171
F8 -0.00106 0.00106 -0.00231
F9 -0.01408 0.01333 0.00305
F10 0.00203 -0.00364 -0.00060
F11 -0.00034 -0.00107 0.00006
F12 -0.00064 0.00064 0.00174
F13 -0.00029 -0.00152 -0.00036
F14 0.00011 -0.00008 0.00042
F15 -0.01702 0.00638 -0.00593
F16 0.05989 -0.04086 -0.00994
F17 -0.00053 0.00205 -0.00146
F18 0.00384 0.00457 -0.00335
K1 -0.00089 -0.00100 -0.00190
K2 0.00269 0.00137 0.00149
Rb1 0.00046 0.00042 0.00114
Rb2 -0.00060 -0.00032 0.00003
Ag1 -0.00225 0.00424 -0.00253
Ag2 0.00041 0.00191 0.00098
Sn1 0.00015 0.00450 0.00434
Sn2 -0.00271 -0.01361 -0.00516
Sn3 0.00106 -0.00325 -0.00297
Sn4 -0.00117 0.00025 -0.00090
Sn5 -0.02028 0.00856 0.02002
Sn6 0.00179 0.00118 -0.00068

F16 moved by 0.00552 0.01395 -0.00001; energy -75652.811447
F1 0.00146 -0.00106 0.00010
F2 -0.00224 0.00383 0.00033
F3 0.00117 0.00000 0.00128
F4 0.00072 0.00116 0.00163
F5 -0.00078 0.00019 -0.00043
F6 -0.00151 0.01540 0.00279
F7 -0.00887 0.01379 0.00171
F8 -0.00018 0.00150 0.00044
F9 -0.00454 -0.00049 0.00096
F10 0.00108 -0.00196 -0.00105
F11 -0.00035 -0.00134 -0.00019
F12 -0.00027 0.00079 0.00124
F13 -0.00022 -0.00146 0.00024
F14 0.00045 0.00014 0.00018
F15 0.00036 -0.00480 -0.00248
F16 0.01467 -0.06045 0.00431
F17 -0.00174 0.00068 -0.00242
F18 -0.00646 0.02097 -0.00718
K1 0.00021 -0.00055 -0.00195
K2 -0.00196 -0.00206 -0.00068
Rb1 0.00000 0.00045 0.00126
Rb2 0.00030 0.00048 -0.00011
Ag1 -0.00277 0.00216 -0.00309
Ag2 -0.00127 0.00197 0.00041
Sn1 -0.00136 0.00366 0.00000
Sn2 0.00799 0.00118 -0.01028
Sn3 0.00075 -0.00345 -0.00091
Sn4 -0.00152 0.00013 0.00121
Sn5 0.00589 0.00858 0.01345
Sn6 0.00099 0.00055 -0.00074

F16 moved by -0.00552 -0.01395 0.00001; energy -75652.811483
F1 0.00266 0.00399 -0.00050
F2 -0.00154 0.00164 0.00097
F3 0.00091 -0.00086 0.00076
F4 0.00044 -0.00002 0.00217
F5 -0.00067 0.00125 0.00003
F6 -0.00097 -0.01668 -0.00435
F7 0.00897 -0.01589 -0.00196
F8 -0.00013 -0.00273 -0.00183
F9 0.00620 0.00188 -0.00354
F10 0.00017 -0.00250 -0.00097
F11 -0.00224 0.00184 0.00017
F12 -0.00083 0.00003 0.00182
F13 -0.00029 -0.00074 0.00030
F14 0.00011 -0.00099 0.00126
F15 -0.00197 0.00476 -0.00046
F16 -0.01347 0.05755 -0.00437
F17 -0.00017 -0.00258 -0.00204
F18 0.00605 -0.01892 0.00457
K1 -0.00095 -0.00042 0.00098
K2 0.00270 0.00179 0.00150
Rb1 0.00082 -0.00090 0.00143
Rb2 -0.00087 -0.00032 -0.00250
Ag1 0.00059 -0.00235 0.00081
Ag2 0.00273 -0.00313 -0.00004
Sn1 -0.00087 0.00212 0.00355
Sn2 -0.00795 -0.00121 0.01209
Sn3 0.00108 -0.00199 0.00015
Sn4 0.00118 0.00023 0.00019
Sn5 -0.00300 -0.00663 -0.00767
Sn6 0.00130 0.00178 -0.00246

F16 moved by 0.00492 0.00014 0.01417; energy -75652.811574
F1 0.00285 0.00127 -0.00058
F2 -0.00159 0.00190 0.00237
F3 0.00245 0.00032 0.00290
F4 0.00133 0.00097 0.00359
F5 -0.00214 -0.00035 0.00269
F6 -0.00416 0.00811 -0.00385
F7 0.00253 -0.00546 -0.00640
F8 -0.00059 -0.00162 -0.00142
F9 -0.00139 0.00342 -0.00539
F10 -0.00013 -0.00115 -0.00091
F11 -0.00150 0.00084 0.00142
F12 -0.00066 0.00029 0.00237
F13 0.00137 0.00018 0.00364
F14 -0.00081 -0.00097 0.00305
F15 0.01197 -0.00676 -0.00260
F16 -0.00905 0.01124 -0.03429
F17 -0.00035 -0.00137 -0.00358
F18 0.00234 -0.01114 -0.00211
K1 0.00059 -0.00202 -0.00280
K2 -0.00213 -0.00178 0.00008
Rb1 0.00211 0.00069 0.00278
Rb2 -0.00125 0.00146 -0.00489
Ag1 -0.00251 -0.00006 0.00039
Ag2 0.00021 -0.00245 0.00281
Sn1 -0.00266 0.00112 0.00160
Sn2 0.01043 -0.01480 0.02520
Sn3 0.00147 -0.00188 -0.00390
Sn4 0.00099 0.00055 0.00091
Sn5 -0.01041 0.01876 0.02292
Sn6 0.00068 0.00072 -0.00598

F16 moved by -0.00492 -0.00014 -0.01417; energy -75652.811570
F1 0.00129 0.00165 0.00015
F2 -0.00218 0.00356 -0.00106
F3 -0.00033 -0.00116 -0.00084
F4 -0.00017 0.00017 0.00022
F5 0.00071 0.00181 -0.00311
F6 0.00167 -0.00883 0.00253
F7 -0.00243 0.00337 0.00616
F8 0.00029 0.00040 -0.00001
F9 0.00304 -0.00211 0.00285
F10 0.00137 -0.00327 -0.00112
F11 -0.00109 -0.00035 -0.00144
F12 -0.00043 0.00053 0.00067
F13 -0.00190 -0.00239 -0.00312
F14 0.00136 0.00012 -0.00160
F15 -0.01406 0.00685 -0.00034
F16 0.01028 -0.01390 0.03433
F17 -0.00157 -0.00051 -0.00089
F18 -0.00249 0.01270 -0.00011
K1 -0.00134 0.00110 0.00184
K2 0.00286 0.00156 0.00070
Rb1 -0.00148 -0.00131 -0.00001
Rb2 0.00069 -0.00135 0.00232
Ag1 0.00033 -0.00011 -0.00262
Ag2 0.00118 0.00125 -0.00234
Sn1 0.00043 0.00464 0.00207
Sn2 -0.01080 0.01549 -0.02388
Sn3 0.00035 -0.00357 0.00315
Sn4 -0.00132 -0.00021 0.00052
Sn5 0.01412 -0.01777 -0.01776
Sn6 0.00162 0.00163 0.00278

F17 moved by 0.01500 -0.00002 -0.00001; energy -75652.811350
F1 0.00152 -0.00545 -0.00464
F2 -0.00204 0.00239 0.00156
F3 0.00107 -0.00094 0.00051
F4 0.00100 0.00080 0.00307
F5 -0.00094 0.00049 0.00055
F6 0.00062 0.00058 0.00139
F7 0.00336 0.00118 0.00091
F8 0.00113 -0.00050 -0.00141
F9 0.00236 0.00046 -0.00100
F10 0.00348 -0.00540 0.00362
F11 -0.00125 0.00047 0.00012
F12 -0.00571 -0.00228 -0.00026
F13 0.00027 -0.00067 0.00185
F14 -0.00002 -0.00056 0.00154
F15 -0.00030 0.00040 0.00018
F16 0.00016 -0.00224 0.00071
F17 -0.06429 -0.03192 -0.07981
F18 -0.00079 0.00087 -0.00116
K1 -0.00042 -0.00046 -0.00170
K2 0.00226 0.00006 -0.00157
Rb1 -0.00010 0.00005 0.00100
Rb2 -0.00027 0.00006 -0.00217
Ag1 -0.00014 -0.00330 -0.00073
Ag2 -0.00268 0.00107 0.00265
Sn1 -0.00414 0.00599 0.00354
Sn2 -0.00921 0.00278 -0.00204
Sn3 0.00111 -0.00202 -0.00173
Sn4 0.06876 0.04229 0.07754
Sn5 0.00351 -0.00544 0.00071
Sn6 0.00167 0.00124 -0.00317

F17 moved by -0.01500 0.00002 0.00001; energy -75652.811381
F1 0.00265 0.00828 0.00417
F2 -0.00174 0.00309 -0.00025
F3 0.00102 0.00008 0.00154
F4 0.00016 0.00034 0.00074
F5 -0.00051 0.00096 -0.00094
F6 -0.00313 -0.00128 -0.00279
F7 -0.00346 -0.00326 -0.00130
F8 -0.00145 -0.00074 0.00001
F9 -0.00065 0.00081 -0.00159
F10 -0.00222 0.00090 -0.00552
F11 -0.00132 0.00001 -0.00013
F12 0.00458 0.00306 0.00332
F13 -0.00079 -0.00154 -0.00131
F14 0.00058 -0.00029 -0.00009
F15 -0.00146 -0.00040 -0.00310
F16 0.00101 -0.00088 -0.00090
F17 0.06183 0.02864 0.07223
F18 0.00062 0.00058 -0.00109
K1 -0.00032 -0.00048 0.00074
K2 -0.00156 -0.00029 0.00236
Rb1 0.00075 -0.00066 0.00180
Rb2 -0.00030 0.00009 -0.00043
Ag1 -0.00203 0.00317 -0.00154
Ag2 0.00418 -0.00222 -0.00229
Sn1 0.00188 -0.00020 0.00003
Sn2 0.00881 -0.00172 0.00359
Sn3 0.00072 -0.00344 0.00095
Sn4 -0.06850 -0.04036 -0.07304
Sn5 0.00007 0.00664 0.00494
Sn6 0.00060 0.00110 -0.00004

F17 moved by 0.00552 0.01395 -0.00001; energy -75652.811201
F1 -0.00026 0.01445 0.00633
F2 -0.00181 0.00182 0.00167
F3 0.00025 0.00000 0.00085
F4 0.00106 0.00066 0.00300
F5 -0.00087 0.00071 0.00036
F6 -0.00109 -0.00046 -0.00029
F7 0.00341 -0.00061 0.00063
F8 0.00017 0.00055 -0.00192
F9 0.00076 0.00058 -0.00182
F10 -0.00458 0.00008 -0.00732
F11 -0.00158 0.00104 0.00019
F12 -0.00445 -0.00238 0.00104
F13 0.00033 -0.00047 0.00210
F14 -0.00016 -0.00078 0.00171
F15 0.00156 0.00207 0.00330
F16 -0.00228 0.00086 0.00071
F17 -0.05331 -0.06932 -0.08698
F18 0.00034 0.00295 0.00066
K1 -0.00039 -0.00041 -0.00164
K2 0.00111 0.00159 -0.00156
Rb1 0.00044 -0.00069 0.00072
Rb2 -0.00027 -0.00004 -0.00246
Ag1 -0.00111 -0.00383 -0.00055
Ag2 -0.00340 0.00034 0.00191
Sn1 0.00243 -0.00314 0.00296
Sn2 -0.00331 0.00381 0.00186
Sn3 0.00082 -0.00191 -0.00086
Sn4 0.06343 0.05930 0.08412
Sn5 0.00052 -0.00826 -0.00464
Sn6 0.00223 0.00148 -0.00401

F17 moved by -0.00552 -0.01395 0.00001; energy -75652.811245
F1 0.00420 -0.01124 -0.00649
F2 -0.00197 0.00366 -0.00036
F3 0.00182 -0.00085 0.00120
F4 0.00010 0.00049 0.00082
F5 -0.00058 0.00073 -0.00075
F6 -0.00140 -0.00022 -0.00103
F7 -0.00350 -0.00140 -0.00098
F8 -0.00051 -0.00176 0.00051
F9 0.00098 0.00067 -0.00075
F10 0.00582 -0.00449 0.00527
F11 -0.00099 -0.00057 -0.00020
F12 0.00331 0.00319 0.00199
F13 -0.00085 -0.00173 -0.00157
F14 0.00072 -0.00007 -0.00027
F15 -0.00338 -0.00210 -0.00636
F16 0.00355 -0.00409 -0.00090
F17 0.04955 0.06640 0.07816
F18 -0.00051 -0.00155 -0.00299
K1 -0.00035 -0.00054 0.00068
K2 -0.00039 -0.00183 0.00231
Rb1 0.00021 0.00007 0.00207
Rb2 -0.00030 0.00019 -0.00012
Ag1 -0.00107 0.00371 -0.00173
Ag2 0.00488 -0.00150 -0.00154
Sn1 -0.00461 0.00887 0.00060
Sn2 0.00278 -0.00271 -0.00047
Sn3 0.00101 -0.00356 0.00008
Sn4 -0.06165 -0.05813 -0.07845
Sn5 0.00309 0.00948 0.01051
Sn6 0.00004 0.00086 0.00082

F17 moved by 0.00492 0.00014 0.01417; energy -75652.810403
F1 0.00113 0.00656 -0.00228
F2 -0.00240 0.00235 0.00261
F3 0.00078 -0.00099 0.00088
F4 0.00143 0.00091 0.00441
F5 -0.00134 0.00022 0.00196
F6 -0.00312 -0.00033 -0.00014
F7 0.00528 0.00181 -0.00016
F8 0.00087 0.00072 -0.00341
F9 0.00517 0.00040 -0.00185
F10 0.00870 -0.00951 0.00467
F11 -0.00099 0.00044 0.00094
F12 -0.00149 0.00087 0.00554
F13 0.00018 -0.00044 0.00425
F14 -0.00025 -0.00073 0.00394
F15 -0.00094 -0.00122 -0.00028
F16 -0.00030 -0.00169 -0.00091
F17 -0.09781 -0.07032 -0.16758
F18 0.00147 0.00670 0.00059
K1 -0.00060 -0.00053 -0.00345
K2 0.00158 0.00104 -0.00344
Rb1 0.00046 -0.00051 0.00030
Rb2 -0.00035 -0.00007 -0.00368
Ag1 -0.00033 -0.00414 0.00010
Ag2 -0.00494 0.00128 0.00232
Sn1 -0.00294 0.00395 0.00576
Sn2 -0.00869 0.00390 0.00487
Sn3 0.00126 -0.00116 -0.00425
Sn4 0.09593 0.07243 0.15160
Sn5 -0.00069 -0.01303 0.00392
Sn6 0.00293 0.00106 -0.00715

F17 moved by -0.00492 -0.00014 -0.01417; energy -75652.810540
F1 0.00295 -0.00365 0.00178
F2 -0.00139 0.00313 -0.00131
F3 0.00132 0.00012 0.00116
F4 -0.00028 0.00022 -0.00061
F5 -0.00010 0.00123 -0.00236
F6 0.00063 -0.00035 -0.00118
F7 -0.00549 -0.00393 -0.00022
F8 -0.00119 -0.00193 0.00200
F9 -0.00352 0.00089 -0.00074
F10 -0.00716 0.00475 -0.00646
F11 -0.00158 0.00004 -0.00096
F12 0.00039 -0.00001 -0.00230
F13 -0.00070 -0.00177 -0.00375
F14 0.00082 -0.00012 -0.00253
F15 -0.00081 0.00125 -0.00261
F16 0.00148 -0.00147 0.00075
F17 0.08829 0.06196 0.15221
F18 -0.00163 -0.00542 -0.00295
K1 -0.00013 -0.00042 0.00249
K2 -0.00085 -0.00124 0.00399
Rb1 0.00018 -0.00010 0.00248
Rb2 -0.00022 0.00022 0.00110
Ag1 -0.00185 0.00399 -0.00238
Ag2 0.00639 -0.00244 -0.00196
Sn1 0.00068 0.00187 -0.00213
Sn2 0.00836 -0.00282 -0.00352
Sn3 0.00057 -0.00429 0.00351
Sn4 -0.08883 -0.06539 -0.13905
Sn5 0.00433 0.01440 0.00160
Sn6 -0.00065 0.00128 0.00400

F18 moved by 0.01500 -0.00002 -0.00001; energy -75652.811014
F1 0.00272 0.00230 -0.00037
F2 -0.00182 0.00306 -0.00150
F3 0.00085 -0.00069 0.00085
F4 0.00098 0.00044 0.00011
F5 -0.00020 0.00063 -0.00314
F6 0.00336 0.00186 0.00145
F7 0.01927 -0.00924 -0.00881
F8 0.00111 -0.00132 0.00164
F9 0.00041 -0.00130 -0.00015
F10 0.00028 -0.00193 -0.00099
F11 -0.00132 0.00040 -0.00077
F12 -0.00008 0.00058 0.00085
F13 -0.00058 -0.00080 -0.00087
F14 0.00011 -0.00044 -0.00009
F15 0.00830 0.00752 -0.00146
F16 -0.00332 -0.00672 0.00384
F17 -0.00166 -0.00021 -0.00037
F18 -0.10946 -0.03714 0.07474
K1 -0.00092 -0.00021 0.00013
K2 0.00132 -0.00202 0.00028
Rb1 0.01014 -0.00409 -0.00011
Rb2 0.00335 0.00205 0.00330
Ag1 -0.00103 -0.00120 0.00134
Ag2 0.00063 -0.00027 0.00050
Sn1 -0.00118 0.00407 -0.00024
Sn2 -0.00531 0.00616 -0.00196
Sn3 -0.00006 -0.00208 0.00450
Sn4 -0.00059 -0.00122 -0.00041
Sn5 0.07315 0.04139 -0.07287
Sn6 0.00157 0.00040 0.00064

F18 moved by -0.01500 0.00002 0.00001; energy -75652.811009
F1 0.00141 0.00062 -0.00003
F2 -0.00196 0.00242 0.00280
F3 0.00124 -0.00017 0.00120
F4 0.00019 0.00070 0.00367
F5 -0.00125 0.00081 0.00271
F6 -0.00580 -0.00247 -0.00277
F7 -0.01998 0.00758 0.00883
F8 -0.00142 0.00008 -0.00301
F9 0.00131 0.00253 -0.00241
F10 0.00098 -0.00251 -0.00103
F11 -0.00125 0.00009 0.00075
F12 -0.00101 0.00025 0.00219
F13 0.00006 -0.00140 0.00140
F14 0.00045 -0.00042 0.00155
F15 -0.01018 -0.00774 -0.00141
F16 0.00445 0.00370 -0.00410
F17 -0.00025 -0.00167 -0.00411
F18 0.11092 0.04142 -0.08114
K1 0.00018 -0.00074 -0.00108
K2 -0.00060 0.00167 0.00054
Rb1 -0.00852 0.00311 0.00280
Rb2 -0.00392 -0.00195 -0.00600
Ag1 -0.00114 0.00105 -0.00360
Ag2 0.00080 -0.00089 -0.00015
Sn1 -0.00105 0.00171 0.00379
Sn2 0.00481 -0.00515 0.00331
Sn3 0.00189 -0.00337 -0.00521
Sn4 0.00027 0.00157 0.00182
Sn5 -0.07135 -0.04276 0.08260
Sn6 0.00073 0.00194 -0.00384

F18 moved by 0.00552 0.01395 -0.00001; energy -75652.810898
F1 0.00248 0.00299 -0.00035
F2 -0.00138 0.00231 -0.00147
F3 0.00085 -0.00071 0.00077
F4 0.00064 -0.00001 0.00077
F5 -0.00067 0.00075 -0.00128
F6 0.00361 0.00231 0.00163
F7 -0.00080 -0.00484 0.00143
F8 0.00104 -0.00127 0.00041
F9 -0.00152 0.00112 0.00028
F10 0.00049 -0.00231 -0.00091
F11 -0.00168 0.00105 -0.00077
F12 -0.00013 0.00051 0.00110
F13 -0.00008 -0.00051 -0.00163
F14 0.00033 0.00011 -0.00254
F15 0.00975 0.00910 -0.00160
F16 -0.00437 0.01760 -0.00916
F17 -0.00107 0.00155 0.00439
F18 -0.07564 -0.10518 0.08193
K1 -0.00030 -0.00103 0.00018
K2 0.00205 0.01707 -0.00236
Rb1 -0.00193 0.00187 0.00101
Rb2 0.00290 0.00346 0.00374
Ag1 -0.00070 -0.00175 0.00142
Ag2 0.00066 -0.00052 0.00050
Sn1 -0.00122 0.00360 0.00127
Sn2 0.00085 -0.00449 -0.00358
Sn3 0.00045 -0.00135 0.00299
Sn4 -0.00160 -0.00200 -0.00232
Sn5 0.06622 0.06042 -0.07809
Sn6 0.00074 0.00013 0.00226

F18 moved by -0.00552 -0.01395 0.00001; energy -75652.810871
F1 0.00164 -0.00005 -0.00006
F2 -0.00240 0.00314 0.00277
F3 0.00122 -0.00016 0.00126
F4 0.00053 0.00115 0.00304
F5 -0.00079 0.00070 0.00090
F6 -0.00600 -0.00297 -0.00294
F7 0.00095 0.00279 -0.00180
F8 -0.00136 0.00004 -0.00183
F9 0.00321 0.00013 -0.00284
F10 0.00077 -0.00214 -0.00111
F11 -0.00090 -0.00055 0.00075
F12 -0.00096 0.00031 0.00194
F13 -0.00043 -0.00169 0.00212
F14 0.00022 -0.00097 0.00395
F15 -0.01183 -0.00924 -0.00125
F16 0.00577 -0.02134 0.00930
F17 -0.00084 -0.00338 -0.00877
F18 0.07877 0.10708 -0.08890
K1 -0.00045 0.00008 -0.00113
K2 -0.00126 -0.01574 0.00292
Rb1 0.00250 -0.00244 0.00178
Rb2 -0.00353 -0.00332 -0.00649
Ag1 -0.00148 0.00161 -0.00369
Ag2 0.00077 -0.00065 -0.00014
Sn1 -0.00102 0.00216 0.00231
Sn2 -0.00143 0.00571 0.00495
Sn3 0.00138 -0.00409 -0.00375
Sn4 0.00125 0.00234 0.00368
Sn5 -0.06589 -0.06073 0.08848
Sn6 0.00156 0.00221 -0.00541

F18 moved by 0.00492 0.00014 0.01417; energy -75652.811273
F1 0.00086 0.00032 0.00083
F2 -0.00307 0.00236 0.00397
F3 0.00135 0.00018 0.00430
F4 0.00247 0.00108 0.00382
F5 -0.00304 0.00057 0.00269
F6 -0.00185 -0.00069 -0.00277
F7 0.00337 -0.00225 -0.00614
F8 -0.00108 -0.00082 -0.00032
F9 0.00214 0.00056 -0.00321
F10 0.00109 -0.00308 -0.00013
F11 0.00008 0.00014 0.00188
F12 -0.00164 0.00016 0.00336
F13 0.00046 0.00028 0.00233
F14 -0.00071 -0.00287 0.00477
F15 0.00232 0.00225 -0.01125
F16 0.00135 -0.00988 -0.00059
F17 -0.00122 0.00124 0.00024
F18 0.03840 0.04542 -0.09235
K1 -0.00069 -0.00031 -0.00088
K2 0.00066 0.00053 0.00251
Rb1 0.00553 -0.00222 0.00328
Rb2 0.00227 0.00160 0.00396
Ag1 -0.00216 0.00095 -0.00452
Ag2 0.00038 -0.00031 -0.00033
Sn1 -0.00116 0.00293 -0.00150
Sn2 -0.00195 0.00274 0.00424
Sn3 0.00185 -0.00341 -0.00716
Sn4 -0.00061 0.00054 -0.00182
Sn5 -0.04755 -0.04036 0.09859
Sn6 0.00214 0.00235 -0.00775

F18 moved by -0.00492 -0.00014 -0.01417; energy -75652.811304
F1 0.00326 0.00260 -0.00124
F2 -0.00070 0.00312 -0.00269
F3 0.00073 -0.00105 -0.00231
F4 -0.00133 0.00007 0.00000
F5 0.00161 0.00086 -0.00308
F6 -0.00064 0.00000 0.00143
F7 -0.00320 0.00021 0.00579
F8 0.00077 -0.00040 -0.00110
F9 -0.00041 0.00069 0.00064
F10 0.00016 -0.00137 -0.00189
F11 -0.00267 0.00034 -0.00190
F12 0.00056 0.00067 -0.00032
F13 -0.00098 -0.00251 -0.00180
F14 0.00127 0.00206 -0.00337
F15 -0.00406 -0.00224 0.00828
F16 -0.00019 0.00668 0.00034
F17 -0.00071 -0.00303 -0.00463
F18 -0.03571 -0.04192 0.08931
K1 -0.00005 -0.00064 -0.00011
K2 0.00004 -0.00090 -0.00170
Rb1 -0.00491 0.00161 -0.00056
Rb2 -0.00314 -0.00172 -0.00723
Ag1 -0.00005 -0.00111 0.00226
Ag2 0.00104 -0.00085 0.00071
Sn1 -0.00107 0.00286 0.00511
Sn2 0.00143 -0.00158 -0.00279
Sn3 -0.00002 -0.00203 0.00643
Sn4 0.00026 -0.00019 0.00322
Sn5 0.04854 0.03979 -0.09133
Sn6 0.00013 -0.00002 0.00459

K1 moved by 0.01500 -0.00002 -0.00001; energy -75652.811427
F1 0.00205 0.00165 -0.00043
F2 -0.00449 0.00081 -0.00165
F3 0.00078 -0.00020 0.00079
F4 0.00154 0.00205 0.00200
F5 0.00040 0.00268 -0.00001
F6 0.00358 0.00087 -0.00091
F7 0.00050 -0.00041 -0.00156
F8 -0.00015 -0.00065 -0.00069
F9 0.00491 0.00191 -0.00217
F10 0.00081 -0.00237 -0.00080
F11 -0.00364 -0.00124 0.00179
F12 0.00143 0.00038 0.00036
F13 0.01387 -0.00806 -0.00114
F14 0.01341 -0.00631 0.00205
F15 -0.00145 0.00040 -0.00129
F16 0.00112 -0.00117 0.00076
F17 -0.00100 -0.00093 -0.00246
F18 -0.00064 0.00102 -0.00129
K1 -0.05442 0.00447 0.00073
K2 0.00673 -0.00007 0.00052
Rb1 -0.00005 0.00232 0.00142
Rb2 0.00166 -0.00485 -0.00131
Ag1 -0.00114 -0.00016 -0.00110
Ag2 0.00059 -0.00070 0.00045
Sn1 -0.00071 0.00262 0.00202
Sn2 -0.00691 -0.00076 0.00120
Sn3 -0.00098 0.00418 -0.00051
Sn4 -0.00172 0.00023 0.00098
Sn5 0.00268 -0.00078 0.00296
Sn6 0.02124 0.00307 -0.00068

K1 moved by -0.01500 0.00002 0.00001; energy -75652.811437
F1 0.00207 0.00127 0.00003
F2 0.00070 0.00472 0.00300
F3 0.00129 -0.00065 0.00126
F4 -0.00036 -0.00083 0.00181
F5 -0.00188 -0.00129 -0.00039
F6 -0.00613 -0.00159 -0.00024
F7 -0.00047 -0.00160 0.00127
F8 -0.00018 -0.00058 -0.00072
F9 -0.00312 -0.00062 -0.00025
F10 0.00046 -0.00209 -0.00122
F11 0.00108 0.00167 -0.00177
F12 -0.00254 0.00044 0.00263
F13 -0.01594 0.00637 0.00142
F14 -0.01139 0.00504 -0.00087
F15 -0.00032 -0.00041 -0.00167
F16 0.00007 -0.00200 -0.00092
F17 -0.00090 -0.00093 -0.00200
F18 0.00045 0.00042 -0.00099
K1 0.05384 -0.00553 -0.00138
K2 -0.00601 -0.00017 0.00036
Rb1 0.00069 -0.00293 0.00135
Rb2 -0.00223 0.00499 -0.00128
Ag1 -0.00104 0.00003 -0.00118
Ag2 0.00084 -0.00046 -0.00011
Sn1 -0.00152 0.00315 0.00156
Sn2 0.00639 0.00189 0.00013
Sn3 0.00282 -0.00963 -0.00022
Sn4 0.00135 0.00012 0.00046
Sn5 0.00095 0.00191 0.00270
Sn6 -0.01897 -0.00073 -0.00271

K1 moved by 0.00552 0.01395 -0.00001; energy -75652.811408
F1 0.00198 0.00163 -0.00032
F2 -0.00467 0.00093 -0.00169
F3 0.00118 -0.00082 0.00132
F4 -0.00092 0.01693 0.00145
F5 -0.00091 0.01735 0.00093
F6 0.00183 0.00246 -0.00104
F7 0.00084 -0.00091 0.00146
F8 -0.00015 -0.00070 -0.00065
F9 0.00350 0.00355 -0.00209
F10 0.00066 -0.00246 -0.00137
F11 -0.00355 -0.00156 0.00182
F12 0.00029 0.00203 0.00057
F13 0.00162 -0.00065 0.00029
F14 0.00212 0.00012 0.00099
F15 -0.00079 -0.00054 -0.00156
F16 0.00128 -0.00168 -0.00148
F17 -0.00096 -0.00087 -0.00236
F18 -0.00004 0.00016 -0.00111
K1 -0.01576 -0.05477 -0.00004
K2 0.00275 -0.00147 0.00048
Rb1 0.00260 0.00526 0.00135
Rb2 -0.00412 0.00374 -0.00133
Ag1 -0.00124 -0.00037 -0.00097
Ag2 0.00075 -0.00060 0.00028
Sn1 -0.00135 0.00329 0.00165
Sn2 -0.00393 -0.00429 0.00092
Sn3 0.01036 0.01579 -0.00036
Sn4 -0.00089 -0.00084 0.00138
Sn5 0.00072 0.00218 0.00286
Sn6 0.00680 -0.00290 -0.00135

K1 moved by -0.00552 -0.01395 0.00001; energy -75652.811425
F1 0.00213 0.00129 -0.00008
F2 0.00094 0.00450 0.00303
F3 0.00091 -0.00005 0.00073
F4 0.00201 -0.01745 0.00205
F5 -0.00036 -0.01425 -0.00157
F6 -0.00436 -0.00315 -0.00015
F7 -0.00083 -0.00111 -0.00175
F8 -0.00017 -0.00053 -0.00077
F9 -0.00173 -0.00227 -0.00036
F10 0.00060 -0.00200 -0.00065
F11 0.00093 0.00207 -0.00181
F12 -0.00138 -0.00123 0.00244
F13 -0.00206 -0.00157 0.00023
F14 -0.00162 -0.00098 0.00044
F15 -0.00098 0.00056 -0.00139
F16 -0.00008 -0.00147 0.00131
F17 -0.00094 -0.00099 -0.00209
F18 -0.00013 0.00125 -0.00117
K1 0.01491 0.05386 -0.00048
K2 -0.00204 0.00123 0.00032
Rb1 -0.00196 -0.00587 0.00151
Rb2 0.00355 -0.00359 -0.00127
Ag1 -0.00094 0.00023 -0.00132
Ag2 0.00068 -0.00057 0.00007
Sn1 -0.00089 0.00247 0.00192
Sn2 0.00341 0.00542 0.00041
Sn3 -0.00853 -0.02124 -0.00060
Sn4 0.00053 0.00119 0.00005
Sn5 0.00290 -0.00104 0.00279
Sn6 -0.00451 0.00527 -0.00180

K1 moved by 0.00492 0.00014 0.01417; energy -75652.811593
F1 0.00173 0.00232 -0.00143
F2 -0.00386 0.00144 0.00019
F3 0.00010 -0.00055 -0.00013
F4 0.00094 0.00457 0.00420
F5 -0.00073 -0.00162 0.00228
F6 -0.00421 -0.00190 0.00221
F7 -0.00145 0.00122 -0.00400
F8 0.00051 0.00031 -0.00250
F9 0.00543 0.00322 -0.00057
F10 0.00140 -0.00347 -0.00218
F11 -0.00105 0.00040 0.00056
F12 0.00222 0.00092 -0.00259
F13 0.00723 -0.00435 0.00219
F14 0.00142 -0.00132 0.00365
F15 -0.00158 -0.00047 -0.00203
F16 0.00212 -0.00348 -0.00260
F17 -0.00212 -0.00165 -0.00486
F18 0.00030 0.00124 -0.00176
K1 -0.01693 0.00033 -0.02827
K2 0.00244 -0.00018 0.00000
Rb1 0.00020 0.00044 0.00120
Rb2 0.00029 -0.00145 -0.00370
Ag1 -0.00109 -0.00032 -0.00055
Ag2 0.00003 -0.00008 0.00148
Sn1 -0.00092 0.00299 0.00460
Sn2 -0.00160 -0.00043 0.01929
Sn3 0.00086 0.00064 -0.00023
Sn4 -0.00329 -0.00044 0.01029
Sn5 0.00239 0.00009 0.00622
Sn6 0.00920 0.00155 -0.00088

K1 moved by -0.00492 -0.00014 -0.01417; energy -75652.811614
F1 0.00239 0.00058 0.00103
F2 0.00008 0.00404 0.00110
F3 0.00197 -0.00033 0.00216
F4 0.00022 -0.00340 -0.00035
F5 -0.00071 0.00298 -0.00265
F6 0.00153 0.00113 -0.00319
F7 0.00145 -0.00319 0.00368
F8 -0.00083 -0.00152 0.00109
F9 -0.00337 -0.00177 -0.00140
F10 -0.00015 -0.00097 0.00016
F11 -0.00151 0.00008 -0.00061
F12 -0.00342 -0.00014 0.00530
F13 -0.00802 0.00223 -0.00161
F14 -0.00088 0.00050 -0.00225
F15 -0.00019 0.00049 -0.00090
F16 -0.00090 0.00029 0.00241
F17 0.00022 -0.00021 0.00041
F18 -0.00049 0.00018 -0.00049
K1 0.01654 -0.00138 0.02638
K2 -0.00168 -0.00006 0.00079
Rb1 0.00044 -0.00104 0.00156
Rb2 -0.00087 0.00160 0.00111
Ag1 -0.00109 0.00019 -0.00173
Ag2 0.00141 -0.00109 -0.00111
Sn1 -0.00132 0.00279 -0.00101
Sn2 0.00103 0.00156 -0.01761
Sn3 0.00098 -0.00615 -0.00043
Sn4 0.00298 0.00079 -0.00897
Sn5 0.00124 0.00102 -0.00058
Sn6 -0.00703 0.00079 -0.00224

K2 moved by 0.01500 -0.00002 -0.00001; energy -75652.811433
F1 0.00205 0.00164 0.00024
F2 -0.00146 0.00335 0.00197
F3 0.00104 -0.00044 0.00108
F4 0.00007 0.00084 0.00204
F5 -0.00129 0.00113 -0.00041
F6 0.01228 -0.00628 -0.00211
F7 -0.00273 -0.00295 0.00229
F8 -0.00048 -0.00034 -0.00086
F9 0.01521 -0.00665 -0.00014
F10 0.00077 -0.00234 -0.00097
F11 -0.00072 0.00058 -0.00082
F12 -0.00060 0.00043 0.00181
F13 0.00413 0.00035 0.00053
F14 0.00483 0.00064 0.00042
F15 0.00032 0.00176 -0.00168
F16 -0.00174 -0.00320 -0.00191
F17 0.00096 -0.00088 -0.00158
F18 0.00087 0.00213 -0.00115
K1 0.00600 -0.00042 -0.00055
K2 -0.05435 0.00534 0.00098
Rb1 0.00228 -0.00525 0.00137
Rb2 -0.00064 0.00260 -0.00134
Ag1 -0.00113 -0.00015 -0.00119
Ag2 0.00060 -0.00071 -0.00011
Sn1 -0.00090 0.00256 0.00169
Sn2 0.01976 0.00260 -0.00001
Sn3 0.00174 -0.00400 -0.00047
Sn4 -0.00128 0.00003 0.00056
Sn5 -0.00011 0.00776 0.00271
Sn6 -0.00550 -0.00015 -0.00234

K2 moved by -0.01500 0.00002 0.00001; energy -75652.811421
F1 0.00206 0.00128 -0.00064
F2 -0.00231 0.00211 -0.00066
F3 0.00104 -0.00043 0.00095
F4 0.00109 0.00032 0.00179
F5 -0.00015 0.00029 0.00004
F6 -0.01327 0.00518 0.00102
F7 0.00271 0.00101 -0.00261
F8 0.00016 -0.00087 -0.00056
F9 -0.01506 0.00842 -0.00216
F10 0.00050 -0.00212 -0.00105
F11 -0.00187 -0.00008 0.00080
F12 -0.00049 0.00039 0.00125
F13 -0.00457 -0.00251 -0.00017
F14 -0.00434 -0.00153 0.00085
F15 -0.00211 -0.00180 -0.00124
F16 0.00295 -0.00003 0.00171
F17 -0.00287 -0.00098 -0.00282
F18 -0.00105 -0.00063 -0.00110
K1 -0.00674 -0.00053 -0.00049
K2 0.05518 -0.00571 -0.00050
Rb1 -0.00164 0.00464 0.00142
Rb2 0.00007 -0.00245 -0.00124
Ag1 -0.00105 0.00002 -0.00109
Ag2 0.00083 -0.00045 0.00048
Sn1 -0.00133 0.00321 0.00190
Sn2 -0.02028 -0.00147 0.00162
Sn3 0.00008 -0.00145 -0.00033
Sn4 0.00092 0.00031 0.00079
Sn5 0.00376 -0.00663 0.00288
Sn6 0.00778 0.00249 -0.00078

K2 moved by 0.00552 0.01395 -0.00001; energy -75652.811423
F1 0.00193 0.00163 -0.00055
F2 -0.00113 0.00282 -0.00086
F3 0.00105 -0.00055 0.00106
F4 0.00063 0.00005 0.00191
F5 -0.00065 0.00020 -0.00006
F6 0.00065 0.00014 -0.00097
F7 -0.00287 -0.00271 0.00222
F8 -0.00001 -0.00098 -0.00060
F9 0.00269 0.00109 -0.00136
F10 0.00075 -0.00236 -0.00084
F11 -0.00061 0.00017 0.00139
F12 -0.00056 0.00055 0.00178
F13 0.00265 0.00190 0.00059
F14 0.00316 0.00235 0.00069
F15 -0.00137 0.01521 -0.00287
F16 -0.00166 -0.00354 -0.00192
F17 -0.00008 0.00073 -0.00092
F18 -0.00147 0.01745 0.00010
K1 0.00202 -0.00182 -0.00055
K2 -0.01476 -0.05359 0.00095
Rb1 -0.00352 0.00338 0.00146
Rb2 0.00192 0.00540 -0.00132
Ag1 -0.00121 -0.00029 -0.00129
Ag2 0.00073 -0.00058 0.00008
Sn1 -0.00130 0.00343 0.00172
Sn2 0.00533 -0.00361 0.00062
Sn3 -0.00013 -0.00120 -0.00051
Sn4 -0.00088 -0.00139 -0.00013
Sn5 0.01125 0.01972 0.00215
Sn6 -0.00254 -0.00359 -0.00191

K2 moved by -0.00552 -0.01395 0.00001; energy -75652.811422
F1 0.00219 0.00130 0.00014
F2 -0.00265 0.00263 0.00217
F3 0.00103 -0.00032 0.00099
F4 0.00054 0.00109 0.00192
F5 -0.00081 0.00125 -0.00032
F6 -0.00319 -0.00083 -0.00036
F7 0.00293 0.00068 -0.00254
F8 -0.00030 -0.00024 -0.00082
F9 -0.00089 0.00015 -0.00121
F10 0.00051 -0.00210 -0.00117
F11 -0.00197 0.00034 -0.00140
F12 -0.00053 0.00027 0.00127
F13 -0.00310 -0.00408 -0.00019
F14 -0.00265 -0.00322 0.00062
F15 -0.00023 -0.01362 0.00017
F16 0.00281 0.00039 0.00172
F17 -0.00182 -0.00261 -0.00348
F18 0.00120 -0.01773 -0.00212
K1 -0.00276 0.00087 -0.00041
K2 0.01538 0.05353 -0.00051
Rb1 0.00416 -0.00399 0.00133
Rb2 -0.00249 -0.00526 -0.00135
Ag1 -0.00097 0.00015 -0.00098
Ag2 0.00070 -0.00059 0.00028
Sn1 -0.00094 0.00233 0.00187
Sn2 -0.00584 0.00477 0.00076
Sn3 0.00196 -0.00425 -0.00028
Sn4 0.00053 0.00174 0.00149
Sn5 -0.00763 -0.01861 0.00368
Sn6 0.00481 0.00593 -0.00121

K2 moved by 0.00492 0.00014 0.01417; energy -75652.811609
F1 0.00240 0.00058 -0.00161
F2 -0.00020 0.00099 -0.00220
F3 0.00036 -0.00104 -0.00064
F4 -0.00021 0.00016 0.00125
F5 -0.00043 0.00149 -0.00093
F6 0.00591 -0.00307 0.00126
F7 0.00019 -0.00099 0.00106
F8 0.00021 0.00023 -0.00179
F9 0.00288 -0.00075 0.00134
F10 0.00013 -0.00126 -0.00209
F11 -0.00244 0.00228 -0.00305
F12 0.00100 0.00068 -0.00102
F13 -0.00239 -0.00288 0.00198
F14 0.00555 0.00159 0.00217
F15 -0.00017 0.00354 0.00089
F16 -0.00121 -0.00282 -0.00063
F17 -0.00221 -0.00217 -0.00492
F18 0.00007 -0.00123 0.00104
K1 0.00177 -0.00041 -0.00090
K2 -0.01694 0.00168 -0.02674
Rb1 0.00091 -0.00192 -0.00102
Rb2 -0.00042 0.00098 -0.00138
Ag1 -0.00102 0.00025 -0.00055
Ag2 0.00128 -0.00119 0.00126
Sn1 -0.00152 0.00294 0.00431
Sn2 0.00502 0.00127 0.00088
Sn3 0.00099 -0.00308 0.00303
Sn4 0.00182 0.00125 0.01046
Sn5 0.00082 0.00165 0.00234
Sn6 -0.00214 0.00125 0.01626

K2 moved by -0.00492 -0.00014 -0.01417; energy -75652.811590
F1 0.00172 0.00233 0.00121
F2 -0.00360 0.00450 0.00352
F3 0.00172 0.00018 0.00269
F4 0.00137 0.00099 0.00256
F5 -0.00101 -0.00005 0.00053
F6 -0.00809 0.00231 -0.00264
F7 -0.00019 -0.00102 -0.00132
F8 -0.00054 -0.00145 0.00039
F9 -0.00111 0.00196 -0.00387
F10 0.00113 -0.00318 0.00007
F11 -0.00013 -0.00182 0.00307
F12 -0.00209 0.00014 0.00407
F13 0.00205 0.00076 -0.00175
F14 -0.00539 -0.00265 -0.00142
F15 -0.00160 -0.00353 -0.00386
F16 0.00240 -0.00036 0.00048
F17 0.00026 0.00023 0.00076
F18 -0.00027 0.00276 -0.00332
K1 -0.00256 -0.00053 -0.00004
K2 0.01753 -0.00167 0.02859
Rb1 -0.00026 0.00130 0.00382
Rb2 -0.00015 -0.00086 -0.00119
Ag1 -0.00115 -0.00038 -0.00173
Ag2 0.00016 0.00002 -0.00092
Sn1 -0.00071 0.00282 -0.00074
Sn2 -0.00545 -0.00014 0.00045
Sn3 0.00083 -0.00236 -0.00381
Sn4 -0.00216 -0.00090 -0.00900
Sn5 0.00279 -0.00051 0.00319
Sn6 0.00450 0.00109 -0.01971

Rb1 moved by 0.01500 -0.00002 -0.00001; energy -75652.811471
F1 0.00188 0.00162 -0.00069
F2 -0.00158 0.00339 -0.00087
F3 0.00109 -0.00039 0.00090
F4 0.00393 0.00232 0.00096
F5 0.00270 0.00284 0.00117
F6 0.00032 -0.00103 -0.00066
F7 0.00099 -0.00100 -0.00212
F8 0.00123 -0.00014 0.00021
F9 0.00214 0.00031 -0.00114
F10 0.00075 -0.00229 -0.00102
F11 -0.00099 0.00076 0.00114
F12 -0.00051 0.00041 0.00152
F13 -0.00067 -0.00080 0.00028
F14 -0.00017 -0.00020 0.00080
F15 0.00698 -0.00589 -0.00376
F16 0.00046 -0.00206 0.00187
F17 -0.00138 -0.00064 -0.00194
F18 0.00869 -0.00516 0.00126
K1 -0.00074 0.00212 -0.00051
K2 0.00232 -0.00503 0.00039
Rb1 -0.04922 0.00141 -0.00082
Rb2 0.00512 0.00021 -0.00134
Ag1 -0.00121 -0.00002 -0.00121
Ag2 0.00068 -0.00052 0.00029
Sn1 -0.00234 0.00273 0.00168
Sn2 -0.00337 0.01013 0.00125
Sn3 -0.00443 -0.00422 0.00012
Sn4 0.00004 -0.00030 0.00059
Sn5 0.02529 0.00163 0.00317
Sn6 0.00198 -0.00020 -0.00145

Rb1 moved by -0.01500 0.00002 0.00001; energy -75652.811461
F1 0.00224 0.00129 0.00029
F2 -0.00222 0.00209 0.00218
F3 0.00099 -0.00048 0.00115
F4 -0.00275 -0.00114 0.00272
F5 -0.00416 -0.00144 -0.00169
F6 -0.00279 0.00032 -0.00066
F7 -0.00072 -0.00088 0.00190
F8 -0.00158 -0.00110 -0.00162
F9 -0.00043 0.00098 -0.00142
F10 0.00051 -0.00215 -0.00100
F11 -0.00157 -0.00028 -0.00115
F12 -0.00058 0.00042 0.00152
F13 0.00015 -0.00139 0.00027
F14 0.00073 -0.00066 0.00065
F15 -0.00778 0.00552 0.00090
F16 0.00051 -0.00120 -0.00196
F17 -0.00053 -0.00123 -0.00252
F18 -0.00997 0.00698 -0.00344
K1 0.00000 -0.00306 -0.00046
K2 -0.00161 0.00480 0.00041
Rb1 0.04994 -0.00211 0.00334
Rb2 -0.00570 -0.00006 -0.00133
Ag1 -0.00097 -0.00012 -0.00106
Ag2 0.00075 -0.00065 0.00007
Sn1 0.00013 0.00306 0.00184
Sn2 0.00284 -0.00899 0.00013
Sn3 0.00627 -0.00123 -0.00080
Sn4 -0.00038 0.00065 0.00082
Sn5 -0.02166 -0.00049 0.00270
Sn6 0.00031 0.00253 -0.00177

Rb1 moved by 0.00552 0.01395 -0.00001; energy -75652.811480
F1 0.00207 0.00161 0.00018
F2 -0.00130 0.00309 0.00169
F3 0.00106 -0.00026 0.00080
F4 0.00346 0.00378 0.00078
F5 0.00235 0.00441 0.00122
F6 -0.00375 0.00710 -0.00307
F7 0.00037 -0.00018 -0.00205
F8 0.00083 0.00131 0.00088
F9 -0.00132 0.00958 0.00133
F10 0.00085 -0.00230 -0.00121
F11 -0.00073 0.00055 -0.00094
F12 -0.00056 0.00028 0.00162
F13 -0.00014 -0.00171 0.00040
F14 0.00041 -0.00104 0.00049
F15 -0.00090 0.00161 -0.00143
F16 -0.00012 -0.00091 0.00185
F17 -0.00078 -0.00133 -0.00243
F18 0.00001 0.00195 -0.00102
K1 0.00194 0.00508 -0.00070
K2 -0.00351 0.00358 0.00035
Rb1 -0.01636 -0.04463 -0.00257
Rb2 0.00182 -0.00118 -0.00123
Ag1 -0.00111 0.00010 -0.00113
Ag2 0.00051 -0.00065 0.00017
Sn1 -0.00171 0.00104 0.00191
Sn2 0.00910 0.02068 0.00145
Sn3 -0.00246 -0.00805 0.00024
Sn4 -0.00047 0.00087 0.00094
Sn5 0.01009 -0.00659 0.00306
Sn6 0.00035 0.00221 -0.00154

Rb1 moved by -0.00552 -0.01395 0.00001; energy -75652.811484
F1 0.00205 0.00129 -0.00058
F2 -0.00248 0.00240 -0.00039
F3 0.00101 -0.00060 0.00124
F4 -0.00225 -0.00260 0.00287
F5 -0.00385 -0.00301 -0.00179
F6 0.00127 -0.00686 0.00181
F7 -0.00016 -0.00162 0.00184
F8 -0.00117 -0.00256 -0.00225
F9 0.00300 -0.00942 -0.00381
F10 0.00041 -0.00215 -0.00081
F11 -0.00184 -0.00009 0.00092
F12 -0.00053 0.00055 0.00143
F13 -0.00036 -0.00050 0.00015
F14 0.00013 0.00020 0.00097
F15 -0.00090 -0.00157 -0.00149
F16 0.00116 -0.00244 -0.00194
F17 -0.00113 -0.00052 -0.00203
F18 -0.00016 -0.00055 -0.00122
K1 -0.00269 -0.00602 -0.00034
K2 0.00423 -0.00382 0.00045
Rb1 0.01696 0.04417 0.00513
Rb2 -0.00239 0.00133 -0.00136
Ag1 -0.00106 -0.00023 -0.00115
Ag2 0.00092 -0.00050 0.00020
Sn1 -0.00050 0.00477 0.00162
Sn2 -0.00960 -0.01955 0.00019
Sn3 0.00429 0.00260 -0.00094
Sn4 0.00013 -0.00051 0.00045
Sn5 -0.00646 0.00770 0.00254
Sn6 0.00194 0.00012 -0.00167

Rb1 moved by 0.00492 0.00014 0.01417; energy -75652.811502
F1 0.00100 0.00253 -0.00189
F2 -0.00330 0.00530 -0.00333
F3 -0.00058 -0.00103 -0.00188
F4 -0.00201 -0.00169 0.00426
F5 0.00445 0.00538 0.00395
F6 -0.00058 0.00045 0.00191
F7 0.00034 -0.00089 0.00054
F8 0.00371 0.00443 0.00751
F9 0.00086 -0.00111 0.00142
F10 0.00169 -0.00292 -0.00234
F11 0.00010 -0.00134 -0.00276
F12 0.00028 0.00095 -0.00041
F13 -0.00117 -0.00145 -0.00072
F14 0.00111 -0.00008 -0.00037
F15 0.00277 -0.00203 0.00013
F16 0.00076 -0.00188 0.00190
F17 -0.00146 -0.00137 -0.00308
F18 0.00155 -0.00109 0.00206
K1 -0.00043 0.00032 -0.00067
K2 0.00093 -0.00160 -0.00201
Rb1 -0.01805 -0.00342 -0.04256
Rb2 0.00144 0.00009 -0.00090
Ag1 -0.00093 0.00052 -0.00019
Ag2 0.00077 -0.00123 0.00105
Sn1 -0.00370 0.00054 0.01304
Sn2 -0.00042 0.00518 -0.00023
Sn3 -0.00049 -0.00385 0.01797
Sn4 -0.00017 -0.00001 0.00346
Sn5 0.00989 0.00094 0.00169
Sn6 0.00163 0.00037 0.00247

Rb1 moved by -0.00492 -0.00014 -0.01417; energy -75652.811459
F1 0.00311 0.00040 0.00147
F2 -0.00047 0.00014 0.00468
F3 0.00266 0.00017 0.00392
F4 0.00334 0.00296 -0.00080
F5 -0.00624 -0.00428 -0.00510
F6 -0.00189 -0.00116 -0.00324
F7 -0.00022 -0.00104 -0.00078
F8 -0.00392 -0.00542 -0.00796
F9 0.00084 0.00240 -0.00398
F10 -0.00042 -0.00154 0.00032
F11 -0.00269 0.00184 0.00276
F12 -0.00137 -0.00013 0.00346
F13 0.00066 -0.00076 0.00125
F14 -0.00055 -0.00078 0.00180
F15 -0.00441 0.00201 -0.00309
F16 0.00041 -0.00129 -0.00204
F17 -0.00043 -0.00048 -0.00135
F18 -0.00176 0.00251 -0.00426
K1 -0.00031 -0.00129 -0.00027
K2 -0.00022 0.00137 0.00283
Rb1 0.01845 0.00270 0.04558
Rb2 -0.00205 0.00006 -0.00167
Ag1 -0.00125 -0.00065 -0.00210
Ag2 0.00066 0.00005 -0.00070
Sn1 0.00143 0.00521 -0.00935
Sn2 -0.00009 -0.00396 0.00153
Sn3 0.00237 -0.00159 -0.01900
Sn4 -0.00017 0.00036 -0.00208
Sn5 -0.00613 0.00017 0.00385
Sn6 0.00065 0.00199 -0.00568

Rb2 moved by 0.01500 -0.00002 -0.00001; energy -75652.811461
F1 0.00200 0.00163 -0.00001
F2 -0.00064 0.00278 0.00249
F3 0.00319 -0.00003 -0.00089
F4 0.00913 -0.00544 -0.00021
F5 0.00592 -0.00453 0.00231
F6 -0.00164 -0.00012 -0.00074
F7 0.00033 -0.00038 0.00134
F8 -0.00012 -0.00058 -0.00053
F9 0.00043 0.00089 -0.00128
F10 0.00071 -0.00235 -0.00157
F11 -0.00091 -0.00005 -0.00174
F12 -0.00090 0.00076 0.00159
F13 0.00098 -0.00154 0.00004
F14 0.00188 -0.00106 0.00071
F15 0.00233 0.00188 -0.00214
F16 0.00091 -0.00108 -0.00122
F17 -0.00093 -0.00092 -0.00230
F18 0.00355 0.00275 0.00052
K1 0.00157 -0.00537 -0.00049
K2 0.00000 0.00238 0.00035
Rb1 0.00573 -0.00018 0.00139
Rb2 -0.04999 0.00101 0.00124
Ag1 -0.00113 -0.00010 -0.00108
Ag2 0.00069 -0.00059 0.00009
Sn1 -0.00308 0.00284 0.00145
Sn2 0.00055 -0.00072 0.00055
Sn3 0.02483 -0.00168 -0.00110
Sn4 0.00020 -0.00038 0.00077
Sn5 -0.00350 -0.00097 0.00248
Sn6 -0.00211 0.01113 -0.00195

Rb2 moved by -0.01500 0.00002 0.00001; energy -75652.811468
F1 0.00212 0.00129 -0.00039
F2 -0.00287 0.00281 -0.00127
F3 -0.00113 -0.00084 0.00288
F4 -0.00903 0.00699 0.00393
F5 -0.00647 0.00563 -0.00275
F6 -0.00084 -0.00057 -0.00061
F7 -0.00034 -0.00161 -0.00162
F8 -0.00021 -0.00064 -0.00090
F9 0.00129 0.00037 -0.00130
F10 0.00054 -0.00210 -0.00045
F11 -0.00192 0.00043 0.00163
F12 -0.00019 0.00005 0.00147
F13 -0.00151 -0.00062 0.00047
F14 -0.00131 0.00018 0.00072
F15 -0.00412 -0.00190 -0.00067
F16 0.00030 -0.00210 0.00105
F17 -0.00097 -0.00094 -0.00215
F18 -0.00372 -0.00128 -0.00262
K1 -0.00232 0.00443 -0.00048
K2 0.00071 -0.00262 0.00045
Rb1 -0.00509 -0.00043 0.00147
Rb2 0.04955 -0.00100 -0.00349
Ag1 -0.00105 -0.00004 -0.00121
Ag2 0.00074 -0.00058 0.00027
Sn1 0.00087 0.00294 0.00219
Sn2 -0.00106 0.00185 0.00089
Sn3 -0.02300 -0.00377 0.00010
Sn4 -0.00054 0.00073 0.00061
Sn5 0.00714 0.00209 0.00306
Sn6 0.00439 -0.00878 -0.00121

Rb2 moved by 0.00552 0.01395 -0.00001; energy -75652.811476
F1 0.00209 0.00158 -0.00017
F2 -0.00121 0.00363 0.00257
F3 0.00185 0.00074 0.00009
F4 0.00055 0.00193 0.00188
F5 -0.00078 0.00239 -0.00018
F6 -0.00110 -0.00096 -0.00044
F7 0.00065 -0.00078 -0.00124
F8 -0.00013 -0.00047 -0.00066
F9 0.00095 0.00007 -0.00140
F10 0.00088 -0.00230 -0.00057
F11 -0.00151 0.00111 -0.00171
F12 -0.00043 -0.00007 0.00137
F13 -0.00240 0.00800 -0.00265
F14 -0.00226 0.00713 0.00337
F15 0.00189 0.00348 -0.00241
F16 0.00108 -0.00115 0.00075
F17 -0.00096 -0.00103 -0.00239
F18 0.00313 0.00412 0.00049
K1 -0.00422 0.00320 -0.00045
K2 0.00258 0.00520 0.00047
Rb1 0.00244 -0.00157 0.00136
Rb2 -0.01775 -0.04481 -0.00083
Ag1 -0.00107 0.00008 -0.00115
Ag2 0.00053 -0.00063 0.00019
Sn1 -0.00161 0.00163 0.00244
Sn2 -0.00103 0.00159 0.00068
Sn3 0.00937 -0.00979 -0.00079
Sn4 -0.00052 0.00078 0.00052
Sn5 -0.00155 -0.00473 0.00299
Sn6 0.01051 0.02163 -0.00208

Rb2 moved by -0.00552 -0.01395 0.00001; energy -75652.811476
F1 0.00204 0.00132 -0.00024
F2 -0.00235 0.00204 -0.00134
F3 0.00020 -0.00162 0.00194
F4 0.00066 -0.00081 0.00192
F5 -0.00070 -0.00092 -0.00022
F6 -0.00140 0.00028 -0.00092
F7 -0.00064 -0.00119 0.00096
F8 -0.00020 -0.00075 -0.00076
F9 0.00079 0.00117 -0.00119
F10 0.00038 -0.00214 -0.00146
F11 -0.00125 -0.00081 0.00160
F12 -0.00067 0.00090 0.00169
F13 0.00184 -0.01130 0.00312
F14 0.00283 -0.00705 -0.00198
F15 -0.00371 -0.00350 -0.00037
F16 0.00012 -0.00204 -0.00092
F17 -0.00094 -0.00082 -0.00206
F18 -0.00327 -0.00266 -0.00257
K1 0.00349 -0.00415 -0.00052
K2 -0.00187 -0.00544 0.00041
Rb1 -0.00180 0.00095 0.00142
Rb2 0.01713 0.04512 -0.00160
Ag1 -0.00111 -0.00021 -0.00113
Ag2 0.00089 -0.00052 0.00016
Sn1 -0.00059 0.00417 0.00120
Sn2 0.00052 -0.00046 0.00076
Sn3 -0.00754 0.00433 0.00005
Sn4 0.00017 -0.00043 0.00087
Sn5 0.00518 0.00585 0.00258
Sn6 -0.00821 -0.01929 -0.00134

Rb2 moved by 0.00492 0.00014 0.01417; energy -75652.811482
F1 0.00286 0.00082 -0.00133
F2 -0.00170 0.00267 0.00267
F3 -0.00335 -0.00213 0.00723
F4 0.00506 -0.00161 0.00365
F5 0.00048 -0.00086 0.00314
F6 -0.00229 -0.00052 -0.00177
F7 0.00156 -0.00307 -0.00314
F8 0.00083 0.00042 -0.00339
F9 0.00154 0.00116 -0.00233
F10 -0.00039 -0.00124 -0.00309
F11 -0.00114 0.00035 0.00086
F12 0.00000 0.00065 0.00065
F13 0.00049 0.00008 0.00277
F14 0.00054 -0.00162 0.00335
F15 -0.00362 -0.00295 0.00152
F16 -0.00056 0.00031 -0.00365
F17 -0.00177 -0.00180 -0.00435
F18 0.00569 0.00502 0.00380
K1 0.00021 -0.00205 -0.00289
K2 0.00022 0.00080 0.00029
Rb1 0.00211 -0.00021 0.00175
Rb2 -0.01443 -0.00065 -0.04397
Ag1 -0.00135 -0.00050 -0.00009
Ag2 0.00058 0.00009 0.00096
Sn1 0.00067 0.00496 0.01273
Sn2 -0.00028 0.00039 0.00470
Sn3 0.00799 -0.00253 -0.00179
Sn4 0.00044 -0.00080 0.00361
Sn5 -0.00008 0.00090 0.02113
Sn6 -0.00030 0.00392 -0.00297

Rb2 moved by -0.00492 -0.00014 -0.01417; energy -75652.811524
F1 0.00125 0.00211 0.00092
F2 -0.00207 0.00280 -0.00139
F3 0.00569 0.00129 -0.00592
F4 -0.00405 0.00279 0.00020
F5 -0.00190 0.00231 -0.00357
F6 -0.00020 -0.00016 0.00044
F7 -0.00154 0.00106 0.00284
F8 -0.00115 -0.00164 0.00198
F9 0.00018 0.00009 -0.00024
F10 0.00167 -0.00322 0.00109
F11 -0.00160 0.00003 -0.00096
F12 -0.00108 0.00017 0.00238
F13 -0.00102 -0.00224 -0.00224
F14 0.00003 0.00073 -0.00191
F15 0.00168 0.00282 -0.00410
F16 0.00175 -0.00345 0.00344
F17 -0.00014 -0.00007 -0.00011
F18 -0.00554 -0.00328 -0.00532
K1 -0.00094 0.00111 0.00191
K2 0.00050 -0.00101 0.00048
Rb1 -0.00143 -0.00040 0.00101
Rb2 0.01380 0.00069 0.04082
Ag1 -0.00083 0.00037 -0.00218
Ag2 0.00085 -0.00127 -0.00059
Sn1 -0.00290 0.00079 -0.00925
Sn2 -0.00023 0.00074 -0.00328
Sn3 -0.00626 -0.00291 0.00111
Sn4 -0.00079 0.00117 -0.00220
Sn5 0.00365 0.00022 -0.01523
Sn6 0.00260 -0.00162 -0.00011

Ag1 moved by 0.01500 -0.00002 -0.00001; energy -75652.811720
F1 0.00521 0.00073 0.00184
F2 -0.00140 0.00167 -0.00001
F3 -0.00374 -0.00154 0.00084
F4 0.00083 0.00108 0.00317
F5 -0.00033 0.00136 -0.00206
F6 -0.00108 -0.00038 -0.00052
F7 0.00065 -0.00244 0.00079
F8 -0.00389 -0.00182 0.00013
F9 0.00079 0.00040 -0.00137
F10 0.00087 -0.00170 -0.00088
F11 0.00010 -0.00213 0.00198
F12 0.00065 -0.00013 0.00135
F13 -0.00028 -0.00127 0.00031
F14 0.00043 -0.00040 0.00046
F15 -0.00040 0.00086 0.00052
F16 0.00180 -0.00391 -0.00198
F17 -0.00002 -0.00131 -0.00173
F18 -0.00002 0.00113 -0.00231
K1 -0.00042 -0.00062 -0.00046
K2 0.00032 -0.00023 0.00049
Rb1 0.00020 -0.00028 0.00159
Rb2 -0.00033 0.00011 -0.00154
Ag1 -0.01460 -0.00113 -0.00207
Ag2 0.00464 -0.00789 0.00019
Sn1 0.01699 0.00175 0.00134
Sn2 0.00018 0.00108 0.00025
Sn3 -0.00272 -0.00067 0.00503
Sn4 -0.00588 0.01417 -0.00128
Sn5 -0.00017 0.00213 -0.00316
Sn6 0.00163 0.00137 -0.00087

Ag1 moved by -0.01500 0.00002 0.00001; energy -75652.811750
F1 -0.00163 0.00204 -0.00232
F2 -0.00246 0.00390 0.00134
F3 0.00579 0.00063 0.00110
F4 0.00038 0.00010 0.00072
F5 -0.00117 0.00004 0.00175
F6 -0.00139 -0.00030 -0.00079
F7 -0.00072 0.00054 -0.00110
F8 0.00359 0.00053 -0.00146
F9 0.00093 0.00085 -0.00119
F10 0.00046 -0.00277 -0.00112
F11 -0.00260 0.00252 -0.00198
F12 -0.00177 0.00098 0.00169
F13 -0.00023 -0.00093 0.00021
F14 0.00014 -0.00045 0.00095
F15 -0.00141 -0.00090 -0.00353
F16 -0.00054 0.00063 0.00179
F17 -0.00191 -0.00052 -0.00270
F18 -0.00012 0.00033 -0.00004
K1 -0.00032 -0.00033 -0.00050
K2 0.00040 -0.00001 0.00032
Rb1 0.00044 -0.00033 0.00117
Rb2 -0.00025 0.00003 -0.00102
Ag1 0.01281 0.00189 -0.00013
Ag2 -0.00300 0.00625 0.00017
Sn1 -0.01934 0.00414 0.00221
Sn2 -0.00068 0.00005 0.00108
Sn3 0.00448 -0.00487 -0.00635
Sn4 0.00573 -0.01397 0.00269
Sn5 0.00371 -0.00106 0.00935
Sn6 0.00068 0.00096 -0.00225

Ag1 moved by 0.00552 0.01395 -0.00001; energy -75652.811676
F1 0.00870 0.00290 0.00158
F2 -0.00063 0.00020 0.00110
F3 0.00080 0.00031 0.00235
F4 -0.00037 -0.00052 0.00111
F5 0.00106 0.00205 -0.00411
F6 -0.00158 -0.00050 -0.00148
F7 0.00139 -0.00366 -0.00056
F8 -0.00049 0.00001 -0.00141
F9 0.00111 0.00110 -0.00251
F10 0.00067 -0.00627 0.00024
F11 -0.00482 0.00303 -0.00059
F12 -0.00283 -0.00111 0.00415
F13 0.00002 -0.00058 0.00140
F14 -0.00007 -0.00058 0.00145
F15 0.00102 0.00148 0.00222
F16 -0.00295 0.00140 0.00060
F17 -0.00362 -0.00366 -0.00496
F18 -0.00111 -0.00040 -0.00019
K1 -0.00047 -0.00080 -0.00069
K2 0.00026 -0.00035 0.00077
Rb1 0.00032 -0.00014 0.00203
Rb2 -0.00033 0.00025 -0.00181
Ag1 -0.00727 -0.01967 -0.00455
Ag2 -0.00588 0.00322 0.00034
Sn1 0.00722 -0.00215 0.00059
Sn2 0.00027 0.00067 0.00374
Sn3 0.00104 0.00039 0.02004
Sn4 0.00462 0.02029 -0.00139
Sn5 0.00219 0.00195 -0.01489
Sn6 0.00174 0.00115 -0.00451

Ag1 moved by -0.00552 -0.01395 0.00001; energy -75652.811683
F1 -0.00522 -0.00017 -0.00211
F2 -0.00320 0.00533 0.00024
F3 0.00128 -0.00117 -0.00032
F4 0.00157 0.00169 0.00277
F5 -0.00251 -0.00062 0.00373
F6 -0.00091 -0.00018 0.00015
F7 -0.00142 0.00172 0.00025
F8 0.00017 -0.00122 0.00001
F9 0.00061 0.00015 -0.00006
F10 0.00056 0.00191 -0.00226
F11 0.00225 -0.00257 0.00056
F12 0.00173 0.00191 -0.00114
F13 -0.00054 -0.00163 -0.00087
F14 0.00062 -0.00026 -0.00002
F15 -0.00279 -0.00149 -0.00515
F16 0.00416 -0.00460 -0.00076
F17 0.00171 0.00180 0.00055
F18 0.00095 0.00184 -0.00214
K1 -0.00026 -0.00015 -0.00027
K2 0.00045 0.00011 0.00003
Rb1 0.00032 -0.00046 0.00075
Rb2 -0.00024 -0.00010 -0.00078
Ag1 0.00567 0.02069 0.00232
Ag2 0.00759 -0.00456 0.00002
Sn1 -0.00939 0.00785 0.00299
Sn2 -0.00078 0.00046 -0.00235
Sn3 0.00071 -0.00605 -0.02096
Sn4 -0.00503 -0.02042 0.00282
Sn5 0.00139 -0.00101 0.02070
Sn6 0.00054 0.00119 0.00134

Ag1 moved by 0.00492 0.00014 0.01417; energy -75652.810900
F1 0.00535 0.00222 -0.00002
F2 0.00092 -0.00093 -0.00056
F3 -0.00048 -0.00033 0.00206
F4 -0.00175 -0.00104 -0.00180
F5 0.00114 0.00275 -0.00350
F6 -0.00123 -0.00039 -0.00090
F7 -0.00238 0.00161 -0.00067
F8 -0.00192 -0.00113 0.00029
F9 0.00088 0.00062 -0.00159
F10 0.00090 -0.00167 -0.00083
F11 -0.00192 0.00175 0.00191
F12 -0.00045 -0.00050 0.00227
F13 -0.00033 -0.00123 0.00001
F14 0.00035 -0.00040 0.00036
F15 -0.00248 -0.00142 -0.00339
F16 0.00231 -0.00485 0.00036
F17 -0.00027 -0.00060 -0.00096
F18 0.00226 0.00251 -0.00573
K1 -0.00035 -0.00036 0.00010
K2 0.00030 -0.00030 0.00104
Rb1 0.00021 -0.00026 0.00243
Rb2 -0.00024 0.00005 -0.00036
Ag1 -0.00686 -0.00487 -0.12854
Ag2 0.00178 -0.00286 -0.00070
Sn1 0.00586 0.00161 -0.00080
Sn2 0.00002 0.00048 -0.00004
Sn3 0.00271 0.01205 0.07473
Sn4 -0.00259 0.00664 -0.00205
Sn5 -0.00297 -0.01078 0.06885
Sn6 0.00120 0.00165 -0.00194

Ag1 moved by -0.00492 -0.00014 -0.01417; energy -75652.810947
F1 -0.00122 0.00072 -0.00029
F2 -0.00477 0.00650 0.00189
F3 0.00250 -0.00055 -0.00010
F4 0.00294 0.00222 0.00568
F5 -0.00262 -0.00133 0.00319
F6 -0.00125 -0.00028 -0.00041
F7 0.00232 -0.00349 0.00034
F8 0.00159 -0.00012 -0.00165
F9 0.00083 0.00062 -0.00096
F10 0.00036 -0.00274 -0.00123
F11 -0.00052 -0.00142 -0.00183
F12 -0.00061 0.00134 0.00073
F13 -0.00020 -0.00098 0.00050
F14 0.00022 -0.00044 0.00105
F15 0.00067 0.00139 0.00034
F16 -0.00102 0.00157 -0.00057
F17 -0.00159 -0.00119 -0.00342
F18 -0.00242 -0.00107 0.00343
K1 -0.00039 -0.00058 -0.00106
K2 0.00042 0.00006 -0.00024
Rb1 0.00043 -0.00035 0.00033
Rb2 -0.00034 0.00010 -0.00222
Ag1 0.00414 0.00294 0.12567
Ag2 -0.00036 0.00168 0.00102
Sn1 -0.00809 0.00422 0.00441
Sn2 -0.00053 0.00065 0.00136
Sn3 -0.00094 -0.01647 -0.07142
Sn4 0.00222 -0.00641 0.00347
Sn5 0.00714 0.01272 -0.06680
Sn6 0.00108 0.00068 -0.00117

Ag2 moved by 0.01500 -0.00002 -0.00001; energy -75652.811418
F1 -0.00099 0.00686 -0.00140
F2 -0.00297 0.00418 0.00030
F3 -0.00007 -0.00044 0.00044
F4 0.00052 0.00056 0.00224
F5 -0.00082 0.00085 0.00026
F6 0.00000 0.00031 0.00164
F7 -0.00113 0.00048 0.00033
F8 -0.00121 -0.00112 -0.00013
F9 -0.00036 -0.00024 -0.00007
F10 0.00324 -0.00895 -0.00082
F11 -0.00090 -0.00205 0.00050
F12 -0.00523 -0.00168 0.00658
F13 -0.00149 -0.00192 -0.00093
F14 0.00148 0.00022 -0.00147
F15 -0.00099 0.00015 -0.00189
F16 0.00089 -0.00388 -0.00066
F17 -0.00443 -0.00405 -0.00703
F18 -0.00018 0.00068 -0.00145
K1 -0.00050 -0.00039 -0.00118
K2 0.00024 -0.00006 0.00104
Rb1 0.00029 -0.00052 0.00147
Rb2 -0.00031 -0.00011 -0.00144
Ag1 0.00259 -0.00862 -0.00124
Ag2 -0.05620 -0.01421 0.00041
Sn1 0.01402 0.02260 0.00211
Sn2 0.00274 -0.00160 -0.01099
Sn3 0.00145 -0.00341 -0.00259
Sn4 0.04343 0.01707 0.00080
Sn5 0.00255 0.00001 0.00521
Sn6 0.00432 -0.00071 0.01003

Ag2 moved by -0.01500 0.00002 0.00001; energy -75652.811382
F1 0.00507 -0.00390 0.00097
F2 -0.00082 0.00129 0.00101
F3 0.00217 -0.00039 0.00162
F4 0.00064 0.00058 0.00159
F5 -0.00062 0.00060 -0.00065
F6 -0.00247 -0.00098 -0.00295
F7 0.00113 -0.00247 -0.00062
F8 0.00089 -0.00006 -0.00129
F9 0.00207 0.00148 -0.00251
F10 -0.00195 0.00438 -0.00118
F11 -0.00168 0.00249 -0.00055
F12 0.00404 0.00245 -0.00348
F13 0.00096 -0.00030 0.00147
F14 -0.00091 -0.00106 0.00289
F15 -0.00078 -0.00014 -0.00104
F16 0.00030 0.00066 0.00052
F17 0.00244 0.00214 0.00252
F18 -0.00001 0.00074 -0.00082
K1 -0.00025 -0.00056 0.00020
K2 0.00047 -0.00018 -0.00022
Rb1 0.00036 -0.00010 0.00132
Rb2 -0.00026 0.00026 -0.00117
Ag1 -0.00504 0.00890 -0.00104
Ag2 0.06055 0.01277 -0.00005
Sn1 -0.01590 -0.01600 0.00148
Sn2 -0.00329 0.00271 0.01230
Sn3 0.00038 -0.00203 0.00179
Sn4 -0.04654 -0.01746 0.00060
Sn5 0.00108 0.00113 0.00046
Sn6 -0.00206 0.00303 -0.01314

Ag2 moved by 0.00552 0.01395 -0.00001; energy -75652.811429
F1 -0.00417 0.00715 -0.00016
F2 -0.00144 0.00107 0.00104
F3 -0.00390 -0.00299 -0.00382
F4 0.00082 0.00050 0.00183
F5 -0.00078 0.00074 -0.00050
F6 -0.00266 -0.00097 -0.00151
F7 0.00062 -0.00283 -0.00064
F8 -0.00429 -0.00492 0.00428
F9 0.00216 0.00150 -0.00358
F10 0.00445 -0.00700 -0.00219
F11 -0.00355 0.00300 0.00131
F12 -0.00092 -0.00050 0.00216
F13 0.00096 -0.00028 0.00247
F14 -0.00104 -0.00102 0.00143
F15 -0.00088 0.00002 -0.00116
F16 -0.00160 0.00102 -0.00135
F17 -0.00072 -0.00177 -0.00270
F18 0.00016 0.00065 -0.00108
K1 -0.00053 -0.00041 -0.00021
K2 0.00019 -0.00005 0.00008
Rb1 0.00037 -0.00048 0.00077
Rb2 -0.00030 -0.00005 -0.00068
Ag1 -0.00636 0.00330 -0.00120
Ag2 -0.03351 -0.04552 0.00013
Sn1 0.02951 0.03746 0.00176
Sn2 -0.00027 0.00162 0.00876
Sn3 0.00058 -0.00168 0.00163
Sn4 0.02494 0.00920 0.00115
Sn5 0.00102 0.00167 0.00076
Sn6 0.00110 0.00156 -0.00874

Ag2 moved by -0.00552 -0.01395 0.00001; energy -75652.811448
F1 0.00838 -0.00429 -0.00025
F2 -0.00232 0.00439 0.00028
F3 0.00606 0.00219 0.00590
F4 0.00033 0.00064 0.00198
F5 -0.00067 0.00070 0.00012
F6 0.00017 0.00029 0.00014
F7 -0.00059 0.00082 0.00034
F8 0.00404 0.00379 -0.00573
F9 -0.00046 -0.00026 0.00103
F10 -0.00321 0.00257 0.00020
F11 0.00098 -0.00257 -0.00134
F12 -0.00022 0.00132 0.00091
F13 -0.00149 -0.00193 -0.00196
F14 0.00159 0.00017 0.00004
F15 -0.00088 -0.00001 -0.00178
F16 0.00280 -0.00424 0.00120
F17 -0.00124 -0.00012 -0.00178
F18 -0.00035 0.00077 -0.00118
K1 -0.00021 -0.00054 -0.00077
K2 0.00052 -0.00019 0.00073
Rb1 0.00027 -0.00013 0.00202
Rb2 -0.00027 0.00020 -0.00192
Ag1 0.00396 -0.00323 -0.00108
Ag2 0.03464 0.04203 0.00027
Sn1 -0.03024 -0.02962 0.00182
Sn2 -0.00025 -0.00043 -0.00730
Sn3 0.00123 -0.00377 -0.00241
Sn4 -0.02637 -0.00888 0.00024
Sn5 0.00259 -0.00054 0.00488
Sn6 0.00118 0.00084 0.00546

Ag2 moved by 0.00492 0.00014 0.01417; energy -75652.811289
F1 0.00056 0.00320 -0.00080
F2 -0.00526 0.00854 -0.00196
F3 0.00205 0.00077 0.00196
F4 0.00026 0.00039 0.00143
F5 -0.00067 0.00116 -0.00070
F6 -0.00420 -0.00111 -0.00380
F7 0.00271 -0.00579 -0.00261
F8 -0.00175 -0.00227 0.00081
F9 0.00329 0.00241 -0.00566
F10 0.00118 -0.00495 -0.00138
F11 -0.00028 -0.00123 0.00284
F12 -0.00456 -0.00072 0.00462
F13 -0.00352 -0.00343 -0.00503
F14 0.00406 0.00077 -0.00374
F15 -0.00099 -0.00034 -0.00223
F16 -0.00011 -0.00169 0.00250
F17 0.00026 -0.00113 -0.00246
F18 0.00018 0.00090 -0.00185
K1 -0.00015 -0.00044 0.00050
K2 0.00004 -0.00009 0.00179
Rb1 0.00041 -0.00043 0.00225
Rb2 -0.00038 0.00006 -0.00054
Ag1 0.00011 -0.00272 -0.00202
Ag2 -0.01900 -0.00483 -0.07146
Sn1 0.00389 0.00913 0.00020
Sn2 -0.00823 0.01212 0.03801
Sn3 0.00145 -0.00346 -0.00144
Sn4 0.01414 0.00580 0.00036
Sn5 0.00156 0.00069 0.00328
Sn6 0.01294 -0.01132 0.04718

Ag2 moved by -0.00492 -0.00014 -0.01417; energy -75652.811285
F1 0.00353 -0.00029 0.00040
F2 0.00154 -0.00316 0.00328
F3 0.00002 -0.00164 0.00006
F4 0.00089 0.00074 0.00236
F5 -0.00077 0.00030 0.00029
F6 0.00171 0.00041 0.00239
F7 -0.00267 0.00376 0.00234
F8 0.00144 0.00104 -0.00221
F9 -0.00156 -0.00116 0.00306
F10 0.00009 0.00053 -0.00064
F11 -0.00241 0.00190 -0.00276
F12 0.00353 0.00153 -0.00161
F13 0.00303 0.00124 0.00564
F14 -0.00353 -0.00164 0.00527
F15 -0.00077 0.00036 -0.00068
F16 0.00126 -0.00133 -0.00275
F17 -0.00219 -0.00075 -0.00199
F18 -0.00038 0.00051 -0.00038
K1 -0.00059 -0.00050 -0.00147
K2 0.00067 -0.00015 -0.00099
Rb1 0.00023 -0.00018 0.00053
Rb2 -0.00019 0.00008 -0.00207
Ag1 -0.00229 0.00259 -0.00022
Ag2 0.01923 0.00522 0.07066
Sn1 -0.00614 -0.00339 0.00334
Sn2 0.00842 -0.01172 -0.03825
Sn3 0.00036 -0.00198 0.00073
Sn4 -0.01468 -0.00551 0.00114
Sn5 0.00205 0.00047 0.00229
Sn6 -0.00985 0.01270 -0.04771

Sn1 moved by 0.01500 -0.00002 -0.00001; energy -75652.810078
F1 0.01743 0.00387 -0.00971
F2 -0.00187 0.00000 0.00215
F3 0.09548 0.04673 0.09117
F4 0.00009 0.00022 0.00193
F5 -0.00262 0.00015 0.00104
F6 -0.00245 -0.00143 -0.00218
F7 0.00015 -0.00283 -0.00185
F8 0.05796 0.05214 -0.06472
F9 0.00221 0.00181 -0.00190
F10 0.00628 0.00698 -0.00580
F11 -0.00291 0.00073 0.00127
F12 -0.00412 0.00572 0.00121
F13 0.00120 0.00019 0.00118
F14 -0.00090 -0.00140 0.00308
F15 -0.00240 -0.00068 -0.00273
F16 -0.00070 -0.00132 -0.00128
F17 -0.00398 0.00405 -0.00316
F18 -0.00018 0.00061 -0.00113
K1 0.00004 -0.00089 -0.00041
K2 0.00057 -0.00040 -0.00010
Rb1 -0.00092 -0.00046 -0.00086
Rb2 -0.00226 0.00031 0.00124
Ag1 0.01711 0.00169 -0.00009
Ag2 0.01562 0.02521 0.00003
Sn1 -0.23441 -0.10395 -0.01886
Sn2 -0.00243 0.00489 0.00373
Sn3 0.01132 -0.00414 -0.00369
Sn4 0.03092 -0.04173 0.00992
Sn5 0.00830 -0.00115 0.00662
Sn6 -0.00252 0.00505 -0.00602

Sn1 moved by -0.01500 0.00002 0.00001; energy -75652.810137
F1 -0.01064 -0.00286 0.00870
F2 -0.00184 0.00543 -0.00084
F3 -0.09062 -0.04520 -0.08373
F4 0.00105 0.00091 0.00184
F5 0.00121 0.00131 -0.00147
F6 -0.00004 0.00076 0.00081
F7 -0.00007 0.00079 0.00157
F8 -0.05820 -0.05170 0.06106
F9 -0.00049 -0.00057 -0.00068
F10 -0.00547 -0.01041 0.00396
F11 0.00028 -0.00020 -0.00129
F12 0.00300 -0.00487 0.00186
F13 -0.00172 -0.00241 -0.00064
F14 0.00145 0.00056 -0.00161
F15 0.00067 0.00070 -0.00015
F16 0.00182 -0.00179 0.00112
F17 0.00204 -0.00592 -0.00132
F18 -0.00005 0.00078 -0.00108
K1 -0.00078 -0.00006 -0.00056
K2 0.00014 0.00016 0.00090
Rb1 0.00155 -0.00014 0.00371
Rb2 0.00169 -0.00017 -0.00389
Ag1 -0.01923 -0.00182 -0.00220
Ag2 -0.01431 -0.02709 0.00034
Sn1 0.22720 0.10739 0.01969
Sn2 0.00189 -0.00378 -0.00224
Sn3 -0.00957 -0.00126 0.00308
Sn4 -0.03110 0.04180 -0.00848
Sn5 -0.00470 0.00233 -0.00117
Sn6 0.00482 -0.00270 0.00276

Sn1 moved by 0.00552 0.01395 -0.00001; energy -75652.809649
F1 0.01713 0.00137 0.00071
F2 -0.00136 -0.00060 0.00242
F3 0.07829 0.05538 0.08049
F4 0.00140 0.00068 0.00178
F5 -0.00155 0.00107 -0.00003
F6 -0.00333 -0.00243 -0.00285
F7 -0.00046 -0.00374 -0.00183
F8 0.07164 0.09352 -0.09957
F9 0.00131 0.00114 -0.00271
F10 -0.00053 0.02488 0.00819
F11 -0.00374 0.00230 0.00173
F12 0.00163 -0.00480 0.00272
F13 0.00062 -0.00033 0.00181
F14 -0.00180 -0.00210 0.00308
F15 -0.00168 0.00027 -0.00246
F16 -0.00135 -0.00019 -0.00175
F17 0.00081 -0.00624 -0.00248
F18 0.00098 0.00097 -0.00149
K1 -0.00047 -0.00012 -0.00028
K2 0.00013 0.00045 0.00038
Rb1 -0.00029 -0.00217 -0.00166
Rb2 -0.00106 -0.00109 0.00169
Ag1 0.00450 -0.00397 -0.00160
Ag2 0.02351 0.03454 -0.00022
Sn1 -0.18612 -0.24346 0.01696
Sn2 0.00277 0.01214 0.00762
Sn3 0.00424 -0.00583 -0.00013
Sn4 -0.01226 0.04161 -0.00482
Sn5 0.00426 -0.00324 0.00446
Sn6 0.00274 0.00999 -0.01008

Sn1 moved by -0.00552 -0.01395 0.00001; energy -75652.809604
F1 -0.01282 0.00116 -0.00108
F2 -0.00246 0.00620 -0.00112
F3 -0.07355 -0.05592 -0.07461
F4 -0.00024 0.00048 0.00205
F5 0.00011 0.00036 -0.00034
F6 0.00087 0.00178 0.00156
F7 0.00043 0.00186 0.00155
F8 -0.06873 -0.09154 0.09154
F9 0.00037 0.00007 0.00021
F10 0.00044 -0.02686 -0.00967
F11 0.00120 -0.00194 -0.00174
F12 -0.00275 0.00564 0.00034
F13 -0.00118 -0.00191 -0.00135
F14 0.00239 0.00127 -0.00170
F15 -0.00008 -0.00028 -0.00051
F16 0.00257 -0.00309 0.00158
F17 -0.00272 0.00439 -0.00199
F18 -0.00117 0.00046 -0.00078
K1 -0.00028 -0.00083 -0.00069
K2 0.00058 -0.00068 0.00044
Rb1 0.00093 0.00156 0.00450
Rb2 0.00049 0.00123 -0.00434
Ag1 -0.00663 0.00386 -0.00068
Ag2 -0.02348 -0.03757 0.00059
Sn1 0.18082 0.24551 -0.01115
Sn2 -0.00327 -0.01108 -0.00643
Sn3 -0.00243 0.00036 -0.00074
Sn4 0.01166 -0.04116 0.00619
Sn5 -0.00063 0.00436 0.00127
Sn6 -0.00042 -0.00768 0.00714

Sn1 moved by 0.00492 0.00014 0.01417; energy -75652.809638
F1 0.00745 0.00075 0.00945
F2 -0.00272 -0.00125 0.00110
F3 0.12217 0.06719 0.14832
F4 0.00185 -0.00023 -0.00128
F5 -0.00303 0.00036 -0.00271
F6 -0.00067 0.00074 -0.00197
F7 0.00180 0.00017 -0.00084
F8 -0.04182 -0.05802 0.08861
F9 0.00097 -0.00095 -0.00340
F10 0.00158 0.00138 0.01154
F11 -0.00014 0.00278 0.00081
F12 -0.00339 0.00115 0.00449
F13 0.00106 0.00169 -0.00070
F14 -0.00122 -0.00192 0.00150
F15 0.00016 0.00008 -0.00410
F16 -0.00225 -0.00233 0.00009
F17 -0.00025 0.00117 0.00081
F18 -0.00200 0.00091 -0.00380
K1 -0.00002 -0.00082 0.00227
K2 0.00032 -0.00024 0.00281
Rb1 -0.00014 -0.00019 0.01181
Rb2 -0.00128 0.00092 0.01071
Ag1 0.00441 -0.00060 -0.00325
Ag2 0.00613 0.00809 -0.00149
Sn1 -0.10271 -0.01704 -0.27813
Sn2 -0.00163 0.00193 0.00519
Sn3 0.00582 -0.00180 0.00325
Sn4 0.00532 -0.00213 -0.00635
Sn5 0.00543 -0.00090 0.00684
Sn6 -0.00119 -0.00089 -0.00154

Sn1 moved by -0.00492 -0.00014 -0.01417; energy -75652.809656
F1 -0.00345 0.00219 -0.00981
F2 -0.00104 0.00670 0.00026
F3 -0.11018 -0.06232 -0.13574
F4 -0.00067 0.00137 0.00511
F5 0.00156 0.00107 0.00234
F6 -0.00182 -0.00142 0.00062
F7 -0.00177 -0.00217 0.00053
F8 0.04450 0.05995 -0.09280
F9 0.00076 0.00223 0.00080
F10 -0.00024 -0.00599 -0.01369
F11 -0.00245 -0.00229 -0.00075
F12 0.00227 -0.00031 -0.00138
F13 -0.00156 -0.00385 0.00124
F14 0.00176 0.00106 -0.00002
F15 -0.00192 -0.00007 0.00114
F16 0.00346 -0.00082 -0.00033
F17 -0.00165 -0.00305 -0.00532
F18 0.00183 0.00051 0.00152
K1 -0.00072 -0.00013 -0.00325
K2 0.00039 0.00000 -0.00199
Rb1 0.00081 -0.00041 -0.00908
Rb2 0.00070 -0.00076 -0.01322
Ag1 -0.00666 0.00047 0.00098
Ag2 -0.00467 -0.00933 0.00196
Sn1 0.08775 0.01422 0.27396
Sn2 0.00114 -0.00094 -0.00371
Sn3 -0.00397 -0.00363 -0.00413
Sn4 -0.00571 0.00242 0.00774
Sn5 -0.00193 0.00210 -0.00117
Sn6 0.00346 0.00319 -0.00176

Sn2 moved by 0.01500 -0.00002 -0.00001; energy -75652.810292
F1 0.00338 -0.00081 -0.00194
F2 -0.00149 0.00166 0.00003
F3 0.00186 -0.00040 0.00157
F4 0.00092 0.00002 0.00114
F5 -0.00022 0.00023 0.00010
F6 0.07892 0.02745 0.07644
F7 0.01484 -0.01265 -0.01884
F8 0.00122 -0.00355 0.00144
F9 0.07538 0.03852 -0.07905
F10 -0.00090 -0.00056 -0.00101
F11 -0.00200 0.00043 0.00023
F12 0.00052 0.00101 -0.00021
F13 -0.00125 -0.00073 -0.00125
F14 -0.00139 -0.00042 0.00309
F15 -0.00501 0.00355 -0.00108
F16 0.00307 0.00621 0.01015
F17 -0.00999 -0.00065 -0.00823
F18 -0.00514 0.00398 -0.00120
K1 -0.00702 -0.00178 0.00048
K2 0.02038 -0.00203 -0.00106
Rb1 -0.00277 0.01094 0.00219
Rb2 0.00052 -0.00108 -0.00159
Ag1 -0.00066 0.00033 -0.00100
Ag2 0.00376 -0.00177 -0.00967
Sn1 -0.00328 0.00696 0.00100
Sn2 -0.20574 -0.04133 0.02338
Sn3 0.00066 -0.00188 0.00035
Sn4 0.00888 -0.00048 0.00248
Sn5 0.02929 -0.03264 0.00397
Sn6 0.00328 0.00146 -0.00185

Sn2 moved by -0.01500 0.00002 0.00001; energy -75652.810294
F1 0.00075 0.00372 0.00152
F2 -0.00229 0.00382 0.00127
F3 0.00021 -0.00046 0.00046
F4 0.00024 0.00111 0.00265
F5 -0.00122 0.00122 -0.00051
F6 -0.08485 -0.03024 -0.08319
F7 -0.01444 0.00946 0.01808
F8 -0.00159 0.00229 -0.00281
F9 -0.07135 -0.03490 0.07197
F10 0.00215 -0.00388 -0.00103
F11 -0.00056 0.00003 -0.00026
F12 -0.00163 -0.00020 0.00325
F13 0.00072 -0.00148 0.00178
F14 0.00196 -0.00043 -0.00166
F15 0.00324 -0.00361 -0.00185
F16 -0.00216 -0.00891 -0.01038
F17 0.00803 -0.00122 0.00357
F18 0.00498 -0.00250 -0.00107
K1 0.00629 0.00083 -0.00137
K2 -0.01966 0.00180 0.00173
Rb1 0.00343 -0.01156 0.00061
Rb2 -0.00109 0.00122 -0.00099
Ag1 -0.00152 -0.00045 -0.00128
Ag2 -0.00227 0.00067 0.01009
Sn1 0.00104 -0.00121 0.00252
Sn2 0.20633 0.04289 -0.01144
Sn3 0.00116 -0.00358 -0.00109
Sn4 -0.00921 0.00092 -0.00082
Sn5 -0.02574 0.03376 0.00161
Sn6 -0.00099 0.00087 -0.00133

Sn2 moved by 0.00552 0.01395 -0.00001; energy -75652.810453
F1 0.00268 -0.00022 -0.00156
F2 -0.00233 0.00310 0.00007
F3 0.00170 -0.00078 0.00204
F4 0.00007 -0.00030 0.00040
F5 -0.00107 -0.00059 0.00156
F6 0.05523 0.03724 0.06069
F7 0.00265 0.01877 0.02259
F8 -0.00475 -0.00964 0.00690
F9 0.06263 0.05021 -0.07368
F10 -0.00065 -0.00033 -0.00027
F11 -0.00157 -0.00027 0.00057
F12 -0.00016 0.00098 0.00101
F13 -0.00090 -0.00085 -0.00074
F14 0.00000 0.00039 0.00128
F15 0.00124 -0.00615 -0.00133
F16 0.01421 -0.00207 -0.01592
F17 -0.00213 0.00161 -0.00182
F18 0.00332 -0.00529 -0.00079
K1 -0.00406 -0.00532 -0.00062
K2 0.00961 -0.00576 -0.00001
Rb1 0.00809 0.02042 0.00285
Rb2 -0.00119 0.00115 -0.00118
Ag1 -0.00044 -0.00001 -0.00134
Ag2 -0.00017 0.00074 0.00887
Sn1 0.00208 0.01438 0.00157
Sn2 -0.11616 -0.15320 -0.00865
Sn3 0.00172 -0.00093 -0.00069
Sn4 0.00283 -0.00392 -0.00017
Sn5 -0.03476 0.04592 -0.00044
Sn6 0.00224 0.00074 -0.00113

Sn2 moved by -0.00552 -0.01395 0.00001; energy -75652.810445
F1 0.00142 0.00320 0.00114
F2 -0.00145 0.00236 0.00124
F3 0.00038 -0.00008 -0.00002
F4 0.00108 0.00143 0.00342
F5 -0.00038 0.00205 -0.00193
F6 -0.05989 -0.03801 -0.06494
F7 -0.00124 -0.02281 -0.02391
F8 0.00451 0.00850 -0.00857
F9 -0.05801 -0.04793 0.06699
F10 0.00193 -0.00413 -0.00176
F11 -0.00101 0.00076 -0.00059
F12 -0.00094 -0.00016 0.00203
F13 0.00037 -0.00134 0.00125
F14 0.00058 -0.00124 0.00013
F15 -0.00303 0.00614 -0.00161
F16 -0.01363 0.00026 0.01534
F17 0.00030 -0.00346 -0.00259
F18 -0.00346 0.00668 -0.00148
K1 0.00332 0.00437 -0.00026
K2 -0.00890 0.00552 0.00083
Rb1 -0.00745 -0.02105 -0.00022
Rb2 0.00061 -0.00100 -0.00141
Ag1 -0.00172 -0.00013 -0.00094
Ag2 0.00158 -0.00200 -0.00862
Sn1 -0.00441 -0.00865 0.00232
Sn2 0.11411 0.15401 0.01876
Sn3 0.00011 -0.00452 -0.00009
Sn4 -0.00317 0.00426 0.00152
Sn5 0.03830 -0.04465 0.00606
Sn6 0.00006 0.00161 -0.00205

Sn2 moved by 0.00492 0.00014 0.01417; energy -75652.809405
F1 0.00154 -0.00179 -0.00080
F2 -0.00294 0.00450 -0.00472
F3 -0.00112 -0.00124 -0.00269
F4 -0.00148 -0.00269 -0.00511
F5 0.00113 0.00407 -0.00675
F6 0.09716 0.04081 0.13529
F7 -0.00443 0.01636 0.02975
F8 0.00104 0.00239 0.00390
F9 -0.04328 -0.03055 0.08592
F10 0.00178 -0.00256 -0.00203
F11 -0.00067 -0.00093 -0.00398
F12 0.00154 0.00166 -0.00410
F13 -0.00499 -0.00252 -0.00907
F14 0.00474 0.00025 -0.00718
F15 0.00125 0.00358 0.00287
F16 0.00703 -0.01236 0.02582
F17 -0.00656 0.00146 0.00101
F18 -0.00417 -0.00163 0.00325
K1 -0.00203 -0.00087 0.01799
K2 0.00613 -0.00056 0.00046
Rb1 -0.00007 0.00396 0.00063
Rb2 -0.00020 -0.00026 0.00268
Ag1 -0.00133 0.00333 -0.00170
Ag2 -0.00959 0.01187 0.03955
Sn1 0.00108 0.01042 0.00489
Sn2 -0.04843 -0.03445 -0.32492
Sn3 0.00094 -0.00347 0.01118
Sn4 -0.00234 -0.00239 0.00318
Sn5 0.00618 -0.00718 -0.01205
Sn6 0.00210 0.00076 0.01676

Sn2 moved by -0.00492 -0.00014 -0.01417; energy -75652.809331
F1 0.00257 0.00466 0.00040
F2 -0.00086 0.00100 0.00602
F3 0.00319 0.00037 0.00472
F4 0.00265 0.00387 0.00892
F5 -0.00259 -0.00265 0.00635
F6 -0.10891 -0.04581 -0.14585
F7 0.00470 -0.01863 -0.02975
F8 -0.00141 -0.00369 -0.00516
F9 0.04752 0.03322 -0.09009
F10 -0.00051 -0.00191 0.00002
F11 -0.00189 0.00139 0.00395
F12 -0.00265 -0.00084 0.00716
F13 0.00450 0.00031 0.00960
F14 -0.00419 -0.00110 0.00859
F15 -0.00302 -0.00362 -0.00583
F16 -0.00611 0.00985 -0.02599
F17 0.00461 -0.00326 -0.00537
F18 0.00402 0.00308 -0.00554
K1 0.00133 -0.00007 -0.01915
K2 -0.00552 0.00032 0.00041
Rb1 0.00072 -0.00463 0.00223
Rb2 -0.00038 0.00041 -0.00522
Ag1 -0.00085 -0.00342 -0.00060
Ag2 0.01039 -0.01245 -0.03786
Sn1 -0.00325 -0.00452 -0.00142
Sn2 0.05542 0.03746 0.33563
Sn3 0.00089 -0.00200 -0.01194
Sn4 0.00206 0.00272 -0.00187
Sn5 -0.00262 0.00837 0.01754
Sn6 0.00019 0.00156 -0.01984

Sn3 moved by 0.01500 -0.00002 -0.00001; energy -75652.810315
F1 0.00355 0.00146 -0.00027
F2 0.01380 0.00198 -0.02120
F3 -0.00561 -0.00259 -0.00751
F4 0.07483 0.04602 0.07639
F5 0.05682 0.03922 -0.06338
F6 -0.00079 -0.00073 -0.00090
F7 -0.00049 -0.00076 -0.00113
F8 -0.00059 -0.00045 -0.00115
F9 0.00105 0.00007 -0.00069
F10 0.00095 -0.00046 0.00146
F11 0.01836 -0.00033 0.01997
F12 0.00111 -0.00192 0.00218
F13 -0.00468 0.00458 -0.00008
F14 -0.00492 0.00392 0.00064
F15 -0.00199 -0.00021 -0.00313
F16 0.00046 -0.00171 0.00057
F17 -0.00075 -0.00111 -0.00193
F18 -0.00108 0.00060 0.00020
K1 -0.00226 0.01041 -0.00001
K2 0.00119 -0.00157 0.00022
Rb1 -0.00503 -0.00181 0.00169
Rb2 0.02362 -0.00028 -0.00197
Ag1 -0.00463 0.00157 0.00217
Ag2 0.00125 -0.00116 0.00057
Sn1 0.00929 0.00229 0.00319
Sn2 -0.00050 0.00153 0.00078
Sn3 -0.20431 -0.05277 -0.01081
Sn4 -0.00148 0.00423 -0.00111
Sn5 0.00311 0.00047 0.00315
Sn6 0.02973 -0.05048 0.00214

Sn3 moved by -0.01500 0.00002 0.00001; energy -75652.810296
F1 0.00054 0.00149 -0.00011
F2 -0.01895 0.00544 0.02338
F3 0.00778 0.00182 0.00983
F4 -0.07149 -0.04219 -0.06828
F5 -0.05928 -0.03983 0.06609
F6 -0.00169 0.00006 -0.00041
F7 0.00050 -0.00124 0.00085
F8 0.00026 -0.00077 -0.00022
F9 0.00067 0.00116 -0.00186
F10 0.00039 -0.00401 -0.00347
F11 -0.01914 -0.00133 -0.01932
F12 -0.00216 0.00280 0.00081
F13 0.00417 -0.00674 0.00062
F14 0.00545 -0.00480 0.00081
F15 0.00024 0.00022 0.00018
F16 0.00074 -0.00146 -0.00073
F17 -0.00115 -0.00075 -0.00253
F18 0.00088 0.00082 -0.00248
K1 0.00152 -0.01136 -0.00097
K2 -0.00047 0.00134 0.00059
Rb1 0.00567 0.00120 0.00100
Rb2 -0.02421 0.00043 -0.00045
Ag1 0.00257 -0.00161 -0.00404
Ag2 0.00018 -0.00003 -0.00021
Sn1 -0.01161 0.00337 0.00009
Sn2 0.00000 -0.00039 0.00059
Sn3 0.20441 0.04671 0.00051
Sn4 0.00110 -0.00383 0.00255
Sn5 0.00051 0.00065 0.00255
Sn6 -0.02741 0.05282 -0.00532

Sn3 moved by 0.00552 0.01395 -0.00001; energy -75652.810134
F1 0.00355 0.00056 0.00079
F2 -0.00650 0.01965 0.01931
F3 -0.00040 0.00113 -0.00216
F4 0.07130 0.06550 0.08537
F5 0.05546 0.06454 -0.07854
F6 -0.00160 -0.00126 -0.00193
F7 -0.00077 -0.00022 -0.00100
F8 -0.00063 -0.00035 -0.00037
F9 0.00043 -0.00075 0.00082
F10 0.00098 0.00075 0.00112
F11 0.00109 0.00801 -0.01191
F12 -0.00411 -0.00752 0.00860
F13 0.00097 -0.00721 0.00020
F14 0.00200 -0.00589 0.00022
F15 -0.00147 0.00012 -0.00224
F16 0.00102 -0.00255 0.00083
F17 -0.00022 -0.00043 -0.00080
F18 0.00014 0.00180 -0.00152
K1 0.00538 0.01951 0.00071
K2 -0.00052 0.00134 0.00036
Rb1 -0.00305 -0.00564 0.00088
Rb2 0.00947 -0.00750 -0.00166
Ag1 -0.00041 0.00304 0.01335
Ag2 0.00028 0.00050 -0.00019
Sn1 0.00137 0.00012 0.00377
Sn2 0.00044 0.00240 -0.00028
Sn3 -0.12091 -0.19412 -0.03062
Sn4 0.00383 0.00704 -0.00477
Sn5 0.00220 -0.00147 0.00443
Sn6 -0.01932 0.03887 -0.00274

Sn3 moved by -0.00552 -0.01395 0.00001; energy -75652.810200
F1 0.00056 0.00232 -0.00117
F2 0.00179 -0.01339 -0.01760
F3 0.00245 -0.00202 0.00415
F4 -0.06643 -0.06246 -0.07634
F5 -0.06018 -0.06539 0.08360
F6 -0.00088 0.00059 0.00059
F7 0.00079 -0.00178 0.00072
F8 0.00031 -0.00087 -0.00103
F9 0.00129 0.00199 -0.00340
F10 0.00028 -0.00517 -0.00314
F11 -0.00301 -0.00818 0.01202
F12 0.00297 0.00830 -0.00533
F13 -0.00141 0.00500 0.00034
F14 -0.00151 0.00506 0.00123
F15 -0.00028 -0.00011 -0.00066
F16 0.00016 -0.00062 -0.00099
F17 -0.00169 -0.00143 -0.00363
F18 -0.00034 -0.00038 -0.00071
K1 -0.00612 -0.02045 -0.00154
K2 0.00124 -0.00157 0.00043
Rb1 0.00369 0.00502 0.00181
Rb2 -0.01005 0.00765 -0.00095
Ag1 -0.00168 -0.00301 -0.01550
Ag2 0.00117 -0.00168 0.00056
Sn1 -0.00363 0.00564 -0.00016
Sn2 -0.00096 -0.00127 0.00169
Sn3 0.12253 0.18879 0.01835
Sn4 -0.00404 -0.00667 0.00591
Sn5 0.00143 0.00259 0.00119
Sn6 0.02155 -0.03652 -0.00040

Sn3 moved by 0.00492 0.00014 0.01417; energy -75652.808985
F1 0.00159 -0.00069 -0.00106
F2 -0.01225 0.01866 0.02688
F3 -0.00570 -0.00100 0.00024
F4 0.10018 0.07415 0.14304
F5 -0.04538 -0.04681 0.09722
F6 -0.00322 -0.00275 -0.00730
F7 -0.00232 -0.00004 -0.00573
F8 -0.00005 0.00049 -0.00567
F9 0.00291 0.00341 -0.00790
F10 0.00294 -0.00289 -0.00227
F11 0.02098 -0.01561 0.03189
F12 -0.00024 0.00368 0.00587
F13 0.00262 0.00190 0.00501
F14 -0.00537 -0.00124 0.00539
F15 -0.00520 -0.00201 -0.00978
F16 0.00299 -0.00312 -0.00422
F17 -0.00215 -0.00097 -0.00556
F18 0.00417 0.00228 -0.00909
K1 -0.00106 0.00348 -0.00021
K2 0.00056 -0.00067 0.00376
Rb1 -0.00102 -0.00041 0.01992
Rb2 0.00707 -0.00033 -0.00284
Ag1 0.00322 0.01869 0.06919
Ag2 -0.00118 0.00211 -0.00006
Sn1 -0.00095 0.00425 0.00712
Sn2 0.00035 0.00034 0.01206
Sn3 -0.07535 -0.04516 -0.37742
Sn4 0.00062 0.00189 0.00217
Sn5 0.00180 -0.00064 0.02488
Sn6 0.00942 -0.01101 -0.01551

Sn3 moved by -0.00492 -0.00014 -0.01417; energy -75652.809027
F1 0.00254 0.00364 0.00063
F2 0.00834 -0.01308 -0.02597
F3 0.00787 0.00013 0.00179
F4 -0.09116 -0.06646 -0.13092
F5 0.04124 0.04607 -0.09556
F6 0.00073 0.00205 0.00597
F7 0.00234 -0.00200 0.00545
F8 -0.00025 -0.00171 0.00423
F9 -0.00118 -0.00214 0.00533
F10 -0.00168 -0.00154 0.00019
F11 -0.02277 0.01511 -0.03193
F12 -0.00080 -0.00283 -0.00296
F13 -0.00311 -0.00408 -0.00445
F14 0.00588 0.00038 -0.00393
F15 0.00341 0.00203 0.00687
F16 -0.00181 -0.00001 0.00406
F17 0.00024 -0.00090 0.00110
F18 -0.00436 -0.00088 0.00688
K1 0.00032 -0.00436 -0.00083
K2 0.00016 0.00043 -0.00300
Rb1 0.00163 -0.00020 -0.01697
Rb2 -0.00752 0.00047 0.00017
Ag1 -0.00534 -0.01990 -0.07515
Ag2 0.00262 -0.00328 0.00048
Sn1 -0.00138 0.00151 -0.00350
Sn2 -0.00087 0.00081 -0.01064
Sn3 0.07114 0.03725 0.37043
Sn4 -0.00099 -0.00161 -0.00065
Sn5 0.00186 0.00182 -0.01951
Sn6 -0.00709 0.01327 0.01246

Sn4 moved by 0.01500 -0.00002 -0.00001; energy -75652.809780
F1 0.03087 -0.00704 0.00855
F2 -0.00376 0.00379 -0.00114
F3 -0.00342 0.00294 0.00048
F4 0.00023 -0.00093 0.00139
F5 -0.00018 0.00156 -0.00004
F6 -0.00057 -0.00020 0.00090
F7 -0.00192 0.00075 0.00169
F8 -0.00436 0.00284 0.00104
F9 -0.00185 -0.00048 0.00106
F10 0.00815 0.00409 0.00023
F11 -0.00034 -0.00140 -0.00084
F12 0.09436 0.02403 -0.08563
F13 -0.00335 -0.00201 -0.00195
F14 0.00071 -0.00044 -0.00083
F15 -0.00051 0.00056 -0.00217
F16 0.00163 -0.00348 0.00082
F17 0.06731 0.03826 0.06940
F18 -0.00052 -0.00066 -0.00145
K1 -0.00191 -0.00063 -0.00330
K2 -0.00074 -0.00044 0.00292
Rb1 0.00053 -0.00071 0.00132
Rb2 0.00008 -0.00044 -0.00077
Ag1 -0.00694 0.00732 -0.00174
Ag2 0.04694 0.00959 -0.00029
Sn1 0.02988 -0.02216 -0.00288
Sn2 0.00881 0.00021 -0.00487
Sn3 -0.00036 0.00203 0.00081
Sn4 -0.27379 -0.06353 0.01108
Sn5 0.00182 0.00620 0.00294
Sn6 0.01320 0.00038 0.00332

Sn4 moved by -0.01500 0.00002 0.00001; energy -75652.809771
F1 -0.02860 0.01220 -0.00952
F2 -0.00011 0.00177 0.00244
F3 0.00549 -0.00380 0.00156
F4 0.00094 0.00207 0.00247
F5 -0.00127 -0.00012 -0.00033
F6 -0.00185 -0.00046 -0.00216
F7 0.00183 -0.00266 -0.00197
F8 0.00403 -0.00403 -0.00246
F9 0.00353 0.00172 -0.00358
F10 -0.00667 -0.00879 -0.00228
F11 -0.00216 0.00179 0.00081
F12 -0.09849 -0.02448 0.09452
F13 0.00279 -0.00021 0.00244
F14 -0.00010 -0.00039 0.00220
F15 -0.00126 -0.00055 -0.00080
F16 -0.00036 0.00021 -0.00097
F17 -0.06995 -0.04179 -0.07716
F18 0.00034 0.00206 -0.00086
K1 0.00117 -0.00032 0.00228
K2 0.00146 0.00020 -0.00206
Rb1 0.00011 0.00010 0.00146
Rb2 -0.00065 0.00059 -0.00183
Ag1 0.00468 -0.00761 -0.00054
Ag2 -0.04301 -0.01001 0.00065
Sn1 -0.03216 0.02822 0.00650
Sn2 -0.00927 0.00090 0.00606
Sn3 0.00221 -0.00745 -0.00169
Sn4 0.27635 0.06387 -0.01168
Sn5 0.00183 -0.00501 0.00281
Sn6 -0.01083 0.00195 -0.00630

Sn4 moved by 0.00552 0.01395 -0.00001; energy -75652.810071
F1 0.00563 0.00376 -0.00525
F2 -0.00281 0.00409 -0.00103
F3 0.00463 -0.00559 0.00004
F4 -0.00110 -0.00118 0.00131
F5 -0.00086 0.00045 0.00034
F6 0.00033 0.00033 0.00029
F7 -0.00146 0.00026 0.00148
F8 0.00350 -0.00613 -0.00135
F9 -0.00096 0.00019 0.00124
F10 0.00839 0.02998 -0.01331
F11 -0.00107 -0.00058 -0.00088
F12 0.05678 0.03079 -0.05519
F13 -0.00203 -0.00173 -0.00174
F14 0.00163 0.00030 -0.00012
F15 -0.00125 -0.00036 -0.00161
F16 0.00087 -0.00225 0.00065
F17 0.06168 0.05687 0.07644
F18 -0.00156 -0.00146 -0.00040
K1 -0.00089 -0.00157 -0.00215
K2 -0.00018 -0.00175 0.00246
Rb1 -0.00004 0.00041 0.00133
Rb2 -0.00067 0.00069 -0.00190
Ag1 0.00995 0.01806 0.00036
Ag2 0.03373 0.00565 -0.00003
Sn1 -0.02839 0.05025 0.01073
Sn2 0.00242 -0.00340 -0.00353
Sn3 0.00419 0.00442 0.00054
Sn4 -0.16007 -0.18931 -0.01206
Sn5 0.00508 0.01065 0.00133
Sn6 0.00455 -0.00184 0.00207

Sn4 moved by -0.00552 -0.01395 0.00001; energy -75652.810046
F1 -0.00237 -0.00002 0.00465
F2 -0.00094 0.00129 0.00232
F3 -0.00252 0.00475 0.00203
F4 0.00224 0.00228 0.00246
F5 -0.00055 0.00103 -0.00079
F6 -0.00279 -0.00101 -0.00163
F7 0.00148 -0.00233 -0.00176
F8 -0.00383 0.00494 -0.00007
F9 0.00267 0.00107 -0.00384
F10 -0.00582 -0.03928 0.01232
F11 -0.00156 0.00116 0.00085
F12 -0.05881 -0.02936 0.05990
F13 0.00150 -0.00046 0.00231
F14 -0.00106 -0.00115 0.00158
F15 -0.00048 0.00041 -0.00127
F16 0.00028 -0.00085 -0.00081
F17 -0.06580 -0.05961 -0.08530
F18 0.00135 0.00284 -0.00184
K1 0.00015 0.00062 0.00114
K2 0.00089 0.00151 -0.00161
Rb1 0.00068 -0.00102 0.00146
Rb2 0.00009 -0.00055 -0.00070
Ag1 -0.01199 -0.01779 -0.00263
Ag2 -0.03146 -0.00693 0.00039
Sn1 0.02636 -0.04475 -0.00719
Sn2 -0.00292 0.00452 0.00500
Sn3 -0.00238 -0.00982 -0.00111
Sn4 0.16123 0.19375 0.01540
Sn5 -0.00145 -0.00943 0.00413
Sn6 -0.00220 0.00417 -0.00533

Sn4 moved by 0.00492 0.00014 0.01417; energy -75652.809702
F1 0.01272 -0.00202 0.01676
F2 -0.00084 0.00357 0.00025
F3 0.00074 0.00231 0.00408
F4 0.00183 0.00290 0.00045
F5 -0.00092 -0.00082 -0.00226
F6 0.00176 -0.00030 -0.00280
F7 -0.00306 0.00015 0.00072
F8 -0.00305 -0.00123 0.00320
F9 -0.00305 -0.00023 -0.00116
F10 0.00177 -0.00266 0.01402
F11 -0.00177 -0.00127 -0.00066
F12 -0.05707 -0.01724 0.09055
F13 0.00172 -0.00114 -0.00188
F14 -0.00198 -0.00021 -0.00316
F15 -0.00079 0.00167 -0.00457
F16 0.00245 -0.00228 -0.00013
F17 0.08947 0.06381 0.13679
F18 -0.00130 -0.00238 -0.00336
K1 -0.00064 0.00005 0.00815
K2 -0.00011 -0.00102 0.01097
Rb1 0.00028 -0.00014 0.00418
Rb2 -0.00009 -0.00029 0.00175
Ag1 -0.00477 0.00113 -0.00343
Ag2 0.01582 0.00309 -0.00047
Sn1 0.01733 -0.01378 -0.00960
Sn2 0.00424 -0.00107 0.00093
Sn3 -0.00121 -0.00582 0.00204
Sn4 -0.07486 -0.03733 -0.27370
Sn5 0.00443 0.00992 0.00782
Sn6 0.00094 0.00263 0.00459

Sn4 moved by -0.00492 -0.00014 -0.01417; energy -75652.809622
F1 -0.00903 0.00550 -0.01712
F2 -0.00296 0.00189 0.00108
F3 0.00135 -0.00317 -0.00200
F4 -0.00065 -0.00174 0.00338
F5 -0.00054 0.00224 0.00189
F6 -0.00426 -0.00037 0.00145
F7 0.00305 -0.00215 -0.00104
F8 0.00274 0.00003 -0.00466
F9 0.00480 0.00149 -0.00143
F10 -0.00045 -0.00190 -0.01617
F11 -0.00080 0.00174 0.00067
F12 0.05237 0.01717 -0.08489
F13 -0.00223 -0.00106 0.00244
F14 0.00248 -0.00064 0.00464
F15 -0.00099 -0.00169 0.00163
F16 -0.00123 -0.00090 -0.00007
F17 -0.09911 -0.07250 -0.15255
F18 0.00113 0.00382 0.00107
K1 -0.00013 -0.00099 -0.00908
K2 0.00083 0.00077 -0.01024
Rb1 0.00036 -0.00047 -0.00138
Rb2 -0.00047 0.00043 -0.00435
Ag1 0.00251 -0.00129 0.00112
Ag2 -0.01421 -0.00424 0.00069
Sn1 -0.01958 0.01965 0.01321
Sn2 -0.00480 0.00219 0.00056
Sn3 0.00303 0.00043 -0.00290
Sn4 0.08606 0.04487 0.28402
Sn5 -0.00078 -0.00879 -0.00209
Sn6 0.00152 -0.00031 -0.00783

Sn5 moved by 0.01500 -0.00002 -0.00001; energy -75652.810302
F1 0.00498 0.00198 0.00073
F2 -0.00235 0.00288 0.00162
F3 0.00101 -0.00033 0.00111
F4 -0.00038 0.00041 0.00055
F5 -0.00180 0.00061 0.00134
F6 -0.00638 0.00401 -0.00060
F7 0.01627 -0.00339 0.02318
F8 -0.00692 -0.00076 0.00212
F9 -0.00354 0.00629 -0.00078
F10 0.00075 -0.00119 -0.00106
F11 -0.00142 0.00020 -0.00074
F12 -0.00057 0.00017 0.00137
F13 -0.00010 -0.00168 -0.00039
F14 0.00080 -0.00086 0.00093
F15 0.05856 0.04018 0.06177
F16 0.02278 -0.00641 -0.02081
F17 0.00080 -0.00293 -0.00540
F18 0.07311 0.04429 -0.07970
K1 0.00049 -0.00199 -0.00016
K2 -0.00158 0.01077 -0.00007
Rb1 0.02378 -0.00068 0.00165
Rb2 -0.00560 -0.00144 -0.00138
Ag1 -0.00297 0.00117 -0.00603
Ag2 0.00144 -0.00172 -0.00032
Sn1 0.00537 0.00290 0.00353
Sn2 0.02724 -0.04964 -0.00368
Sn3 0.00221 -0.00283 -0.00091
Sn4 -0.00019 0.00368 0.00338
Sn5 -0.20674 -0.04589 0.02038
Sn6 0.00092 0.00218 -0.00156

Sn5 moved by -0.01500 0.00002 0.00001; energy -75652.810254
F1 -0.00089 0.00096 -0.00115
F2 -0.00142 0.00259 -0.00032
F3 0.00106 -0.00053 0.00090
F4 0.00154 0.00074 0.00329
F5 0.00036 0.00083 -0.00171
F6 0.00387 -0.00472 -0.00075
F7 -0.01766 0.00338 -0.02437
F8 0.00666 -0.00042 -0.00371
F9 0.00527 -0.00500 -0.00180
F10 0.00054 -0.00329 -0.00096
F11 -0.00117 0.00029 0.00072
F12 -0.00052 0.00065 0.00168
F13 -0.00041 -0.00053 0.00090
F14 -0.00024 0.00002 0.00049
F15 -0.06155 -0.04243 -0.06793
F16 -0.01988 0.00101 0.02000
F17 -0.00264 0.00116 0.00103
F18 -0.07139 -0.04043 0.07316
K1 -0.00123 0.00104 -0.00081
K2 0.00229 -0.01102 0.00089
Rb1 -0.02316 0.00007 0.00098
Rb2 0.00503 0.00158 -0.00113
Ag1 0.00091 -0.00124 0.00339
Ag2 -0.00002 0.00055 0.00068
Sn1 -0.00764 0.00278 0.00027
Sn2 -0.02774 0.05081 0.00508
Sn3 -0.00038 -0.00263 0.00008
Sn4 -0.00017 -0.00333 -0.00204
Sn5 0.20922 0.04694 -0.00522
Sn6 0.00137 0.00016 -0.00160

Sn5 moved by 0.00552 0.01395 -0.00001; energy -75652.810204
F1 0.00520 0.00057 0.00019
F2 -0.00256 0.00340 0.00152
F3 0.00077 -0.00011 0.00069
F4 0.00075 0.00159 0.00205
F5 -0.00124 0.00091 0.00038
F6 0.00055 -0.00595 -0.00010
F7 -0.00336 0.01414 -0.01739
F8 -0.00157 0.00153 -0.00080
F9 0.00228 -0.00587 -0.00127
F10 0.00028 -0.00004 -0.00205
F11 -0.00092 -0.00063 -0.00096
F12 0.00008 0.00027 0.00008
F13 -0.00072 -0.00258 -0.00186
F14 -0.00011 -0.00137 0.00214
F15 0.05637 0.06506 0.07433
F16 0.00238 0.00683 0.01245
F17 -0.00600 -0.00833 -0.01505
F18 0.06734 0.06215 -0.08536
K1 -0.00130 0.00107 -0.00040
K2 0.00637 0.02041 -0.00128
Rb1 0.00993 -0.00797 0.00163
Rb2 -0.00367 -0.00521 -0.00043
Ag1 -0.00028 0.00135 -0.01508
Ag2 0.00047 0.00031 0.00027
Sn1 -0.00037 -0.00025 0.00149
Sn2 -0.02099 0.03961 0.00156
Sn3 0.00131 -0.00477 -0.00174
Sn4 0.00514 0.00949 0.00918
Sn5 -0.11795 -0.18866 0.03651
Sn6 0.00182 0.00304 -0.00064

Sn5 moved by -0.00552 -0.01395 0.00001; energy -75652.810164
F1 -0.00110 0.00229 -0.00061
F2 -0.00122 0.00208 -0.00023
F3 0.00132 -0.00075 0.00134
F4 0.00040 -0.00045 0.00174
F5 -0.00019 0.00053 -0.00081
F6 -0.00310 0.00529 -0.00124
F7 0.00251 -0.01540 0.01678
F8 0.00122 -0.00276 -0.00057
F9 -0.00049 0.00711 -0.00131
F10 0.00095 -0.00439 0.00002
F11 -0.00166 0.00111 0.00093
F12 -0.00117 0.00055 0.00294
F13 0.00020 0.00036 0.00239
F14 0.00067 0.00053 -0.00070
F15 -0.06171 -0.06760 -0.08279
F16 -0.00041 -0.01080 -0.01277
F17 0.00401 0.00648 0.01028
F18 -0.06425 -0.05922 0.07812
K1 0.00056 -0.00202 -0.00055
K2 -0.00564 -0.02063 0.00194
Rb1 -0.00929 0.00737 0.00116
Rb2 0.00310 0.00536 -0.00207
Ag1 -0.00181 -0.00132 0.01263
Ag2 0.00098 -0.00148 0.00008
Sn1 -0.00190 0.00603 0.00206
Sn2 0.02042 -0.03845 -0.00021
Sn3 0.00052 -0.00069 0.00098
Sn4 -0.00532 -0.00905 -0.00745
Sn5 0.12193 0.19061 -0.01949
Sn6 0.00046 -0.00071 -0.00254

Sn5 moved by 0.00492 0.00014 0.01417; energy -75652.809152
F1 0.00381 0.00310 -0.00005
F2 0.00014 0.00188 -0.00439
F3 0.00126 -0.00166 -0.00372
F4 -0.00434 -0.00126 -0.00681
F5 0.00273 0.00255 -0.00764
F6 0.00092 0.00324 0.00410
F7 0.02072 -0.01760 0.04050
F8 -0.00081 -0.00182 0.00387
F9 -0.00493 0.00108 0.00380
F10 -0.00079 0.00041 -0.00266
F11 -0.00379 0.00156 -0.00457
F12 0.00094 0.00012 -0.00182
F13 -0.00214 -0.00420 -0.00673
F14 0.00266 0.00180 -0.00586
F15 0.07774 0.06918 0.12802
F16 -0.00839 0.01437 0.01931
F17 -0.00242 -0.00859 -0.00142
F18 -0.04796 -0.03945 0.09333
K1 0.00002 -0.00095 0.00300
K2 -0.00029 0.00286 -0.00012
Rb1 0.00819 -0.00034 0.00038
Rb2 -0.00229 -0.00015 0.01687
Ag1 -0.00790 -0.01580 0.06886
Ag2 0.00320 -0.00394 -0.00026
Sn1 0.00475 0.00303 0.00498
Sn2 0.00952 -0.01902 -0.01590
Sn3 0.00164 -0.00121 0.02164
Sn4 -0.00007 -0.00002 0.00658
Sn5 -0.05233 0.00899 -0.36314
Sn6 0.00020 0.00183 0.00988

Sn5 moved by -0.00492 -0.00014 -0.01417; energy -75652.809016
F1 0.00032 -0.00015 -0.00028
F2 -0.00391 0.00356 0.00568
F3 0.00085 0.00079 0.00579
F4 0.00552 0.00239 0.01060
F5 -0.00418 -0.00110 0.00721
F6 -0.00342 -0.00393 -0.00546
F7 -0.02188 0.01718 -0.04106
F8 0.00040 0.00056 -0.00518
F9 0.00669 0.00018 -0.00640
F10 0.00204 -0.00484 0.00065
F11 0.00121 -0.00104 0.00456
F12 -0.00204 0.00068 0.00487
F13 0.00162 0.00202 0.00725
F14 -0.00211 -0.00267 0.00729
F15 -0.08609 -0.07594 -0.13879
F16 0.00959 -0.01752 -0.01915
F17 0.00057 0.00669 -0.00291
F18 0.05061 0.04269 -0.09747
K1 -0.00077 0.00002 -0.00392
K2 0.00101 -0.00314 0.00099
Rb1 -0.00768 -0.00028 0.00248
Rb2 0.00176 0.00029 -0.01961
Ag1 0.00512 0.01480 -0.06787
Ag2 -0.00175 0.00274 0.00057
Sn1 -0.00686 0.00273 -0.00151
Sn2 -0.01009 0.02025 0.01720
Sn3 0.00018 -0.00420 -0.02217
Sn4 -0.00030 0.00039 -0.00525
Sn5 0.06148 -0.00367 0.37500
Sn6 0.00209 0.00051 -0.01306

Sn6 moved by 0.01500 -0.00002 -0.00001; energy -75652.810326
F1 0.00366 -0.00095 0.00091
F2 0.01245 -0.00858 0.01824
F3 0.00282 -0.00236 0.00199
F4 -0.00470 0.00412 0.00203
F5 -0.00495 0.00428 -0.00071
F6 -0.00286 -0.00032 -0.00297
F7 0.00027 -0.00188 0.00055
F8 0.00067 -0.00012 -0.00130
F9 -0.00015 0.00096 0.00031
F10 -0.00147 -0.00007 -0.00158
F11 0.00045 0.00851 -0.01007
F12 -0.01092 -0.00003 0.01237
F13 0.07420 0.03633 0.07965
F14 0.07913 0.02614 -0.07375
F15 -0.00039 -0.00049 -0.00165
F16 -0.00004 -0.00151 -0.00035
F17 -0.00042 0.00004 -0.00051
F18 0.00032 0.00010 -0.00019
K1 0.01974 -0.00233 0.00121
K2 -0.00628 -0.00144 -0.00085
Rb1 0.00116 -0.00150 0.00163
Rb2 -0.00353 0.01140 -0.00183
Ag1 -0.00061 0.00040 -0.00124
Ag2 0.00394 -0.00185 0.01110
Sn1 -0.00479 0.00601 0.00060
Sn2 0.00187 0.00089 0.00096
Sn3 0.02947 -0.03606 -0.00120
Sn4 0.01188 -0.00092 -0.00394
Sn5 0.00159 0.00137 0.00186
Sn6 -0.20252 -0.04015 -0.03120

Sn6 moved by -0.01500 0.00002 0.00001; energy -75652.810285
F1 0.00045 0.00385 -0.00130
F2 -0.01588 0.01293 -0.01654
F3 -0.00077 0.00145 0.00001
F4 0.00589 -0.00292 0.00179
F5 0.00350 -0.00291 0.00032
F6 0.00040 -0.00036 0.00164
F7 -0.00026 -0.00011 -0.00083
F8 -0.00100 -0.00109 -0.00011
F9 0.00185 0.00029 -0.00287
F10 0.00271 -0.00435 -0.00042
F11 -0.00335 -0.00751 0.01012
F12 0.00979 0.00081 -0.00903
F13 -0.07257 -0.03628 -0.07465
F14 -0.08217 -0.02912 0.08060
F15 -0.00137 0.00051 -0.00126
F16 0.00125 -0.00168 0.00020
F17 -0.00149 -0.00190 -0.00392
F18 -0.00051 0.00131 -0.00204
K1 -0.02046 0.00139 -0.00204
K2 0.00700 0.00120 0.00157
Rb1 -0.00052 0.00088 0.00115
Rb2 0.00297 -0.01126 -0.00078
Ag1 -0.00156 -0.00052 -0.00103
Ag2 -0.00244 0.00074 -0.01078
Sn1 0.00255 -0.00028 0.00303
Sn2 -0.00239 0.00023 0.00045
Sn3 -0.02771 0.03060 0.00048
Sn4 -0.01213 0.00133 0.00501
Sn5 0.00204 -0.00025 0.00374
Sn6 0.20620 0.04298 0.01754

Sn6 moved by 0.00552 0.01395 -0.00001; energy -75652.810444
F1 0.00273 0.00002 0.00017
F2 -0.00006 0.02327 -0.02325
F3 -0.00137 -0.00767 -0.00152
F4 0.00414 -0.00544 0.00141
F5 0.00145 -0.00539 -0.00025
F6 -0.00151 0.00050 -0.00112
F7 -0.00053 -0.00049 0.00053
F8 0.00067 -0.00016 -0.00184
F9 0.00023 0.00082 -0.00022
F10 -0.00086 -0.00022 -0.00201
F11 0.01114 0.00334 0.01631
F12 -0.00177 0.00321 0.00339
F13 0.06199 0.04869 0.07587
F14 0.05591 0.03653 -0.05934
F15 -0.00122 -0.00132 -0.00314
F16 0.00035 -0.00217 -0.00062
F17 -0.00068 -0.00029 -0.00173
F18 -0.00066 -0.00028 0.00063
K1 0.00879 -0.00595 -0.00008
K2 -0.00331 -0.00489 0.00046
Rb1 -0.00064 0.00081 0.00111
Rb2 0.00780 0.02103 -0.00208
Ag1 -0.00072 0.00000 -0.00077
Ag2 0.00013 -0.00004 -0.00699
Sn1 0.00111 0.01146 -0.00212
Sn2 0.00080 0.00014 0.00030
Sn3 -0.03658 0.04178 0.00348
Sn4 0.00350 -0.00295 0.00081
Sn5 0.00267 0.00237 0.00278
Sn6 -0.11348 -0.15673 -0.00011

Sn6 moved by -0.00552 -0.01395 0.00001; energy -75652.810401
F1 0.00137 0.00292 -0.00057
F2 -0.00225 -0.01997 0.02563
F3 0.00349 0.00685 0.00373
F4 -0.00294 0.00656 0.00241
F5 -0.00292 0.00681 -0.00014
F6 -0.00096 -0.00118 -0.00018
F7 0.00055 -0.00152 -0.00081
F8 -0.00097 -0.00105 0.00044
F9 0.00148 0.00044 -0.00232
F10 0.00213 -0.00425 0.00001
F11 -0.01440 -0.00144 -0.01592
F12 0.00078 -0.00238 -0.00041
F13 -0.05978 -0.05000 -0.07125
F14 -0.05758 -0.03749 0.06367
F15 -0.00054 0.00135 0.00018
F16 0.00084 -0.00100 0.00046
F17 -0.00122 -0.00157 -0.00272
F18 0.00047 0.00168 -0.00291
K1 -0.00953 0.00499 -0.00089
K2 0.00403 0.00464 0.00027
Rb1 0.00128 -0.00142 0.00168
Rb2 -0.00837 -0.02089 -0.00037
Ag1 -0.00144 -0.00015 -0.00152
Ag2 0.00129 -0.00119 0.00746
Sn1 -0.00342 -0.00567 0.00546
Sn2 -0.00131 0.00100 0.00110
Sn3 0.03835 -0.04711 -0.00424
Sn4 -0.00386 0.00331 0.00065
Sn5 0.00096 -0.00123 0.00286
Sn6 0.11446 0.15895 -0.01172

Sn6 moved by 0.00492 0.00014 0.01417; energy -75652.809120
F1 0.00264 0.00277 -0.00112
F2 0.01252 -0.02274 0.04101
F3 0.00329 -0.00253 0.00618
F4 0.00157 0.00521 0.00654
F5 -0.00544 -0.00071 0.00398
F6 -0.00680 -0.00101 -0.01018
F7 0.00128 -0.00338 -0.00518
F8 0.00201 0.00110 -0.00491
F9 0.00503 0.00230 -0.00946
F10 -0.00180 -0.00138 -0.00070
F11 -0.00677 0.01736 0.01953
F12 0.00214 -0.00080 0.00826
F13 0.10041 0.05990 0.14962
F14 -0.04740 -0.02360 0.08530
F15 -0.00247 -0.00375 -0.00815
F16 -0.00047 -0.00037 -0.00426
F17 -0.00225 -0.00247 -0.00672
F18 0.00215 0.00357 -0.00774
K1 0.00727 -0.00129 0.00036
K2 -0.00259 -0.00065 0.01833
Rb1 0.00073 -0.00068 0.00546
Rb2 -0.00161 0.00376 -0.00283
Ag1 -0.00030 -0.00312 -0.00173
Ag2 0.01239 -0.01211 0.04622
Sn1 -0.00639 -0.00309 0.00307
Sn2 0.00023 0.00123 0.01908
Sn3 0.01333 -0.01570 -0.01574
Sn4 0.00821 0.00172 0.00393
Sn5 0.00178 0.00180 0.01396
Sn6 -0.09270 -0.00135 -0.35204

Sn6 moved by -0.00492 -0.00014 -0.01417; energy -75652.809204
F1 0.00147 0.00013 0.00069
F2 -0.01552 0.02653 -0.03943
F3 -0.00130 0.00164 -0.00428
F4 -0.00039 -0.00402 -0.00269
F5 0.00396 0.00212 -0.00434
F6 0.00431 0.00034 0.00886
F7 -0.00130 0.00143 0.00492
F8 -0.00234 -0.00232 0.00351
F9 -0.00331 -0.00107 0.00696
F10 0.00310 -0.00310 -0.00135
F11 0.00399 -0.01668 -0.01979
F12 -0.00304 0.00165 -0.00541
F13 -0.09254 -0.05625 -0.13953
F14 0.04560 0.02186 -0.08260
F15 0.00070 0.00373 0.00522
F16 0.00169 -0.00284 0.00411
F17 0.00036 0.00062 0.00226
F18 -0.00233 -0.00212 0.00550
K1 -0.00789 0.00034 -0.00140
K2 0.00325 0.00041 -0.01736
Rb1 -0.00009 0.00005 -0.00273
Rb2 0.00103 -0.00356 0.00014
Ag1 -0.00190 0.00304 -0.00052
Ag2 -0.01160 0.01177 -0.04825
Sn1 0.00426 0.00890 0.00068
Sn2 -0.00071 -0.00012 -0.01784
Sn3 -0.01146 0.01018 0.01509
Sn4 -0.00877 -0.00142 -0.00239
Sn5 0.00184 -0.00068 -0.00834
Sn6 0.08897 -0.00060 0.34037
```

The force constants are Φ(iα, jβ) = −ΔF(jβ)/Δu(iα), with the forces at rest taken off. In the first cell the force on F1 changes by -0.05971 eV/Å along its shift, so its spring that way is 0.05971/0.015 = 3.981 eV/Å² from this one sense. The two senses are averaged, and symmetry supplies the other atoms.

An exact Φ is symmetric, and each row sums to zero over the atoms, since moving the whole crystal costs nothing. The raw one is asymmetric by 0.00055 eV/Å² in root mean square and 0.0077 at most, and its sums miss zero by up to 0.00087. Both faults were taken out. That repair, weighted by the masses and applied to a mode's eigenvector, measures the mode's noise, which is taken as no less than the root-mean-square asymmetry divided by the mode's mean mass, weighted by the squared displacements. For the lowest mode its size is 2.01e-05 eV/Å²/amu, which is worth 521.47 × √2.01e-05 = 2.3 cm⁻¹. A mode whose frequency is under its own noise can't be told from zero.

Each site's own block of Φ gives the springs that hold it when all other atoms stand still, and the frequencies at which it would rattle alone:

| Site | Atoms | Principal springs (eV/Å²) | Lone frequencies (cm⁻¹) |
| --- | --- | --- | --- |
| F1 | 1 | 2.08 2.16 6.36 | 173 176 302 |
| F2 | 1 | 2.68 3.59 9.83 | 196 227 375 |
| F3 | 1 | 1.32 2.13 15.62 | 137 175 473 |
| F4 | 1 | 1.98 4.34 15.31 | 168 249 468 |
| F5 | 1 | 2.25 3.57 15.03 | 180 226 464 |
| F6 | 1 | 2.13 3.52 14.51 | 175 224 456 |
| F7 | 1 | 2.66 3.60 9.80 | 195 227 374 |
| F8 | 1 | 1.37 1.99 15.54 | 140 169 472 |
| F9 | 1 | 1.90 4.26 14.47 | 165 247 455 |
| F10 | 1 | 1.68 2.42 7.53 | 155 186 328 |
| F11 | 1 | 1.63 2.99 7.06 | 153 207 318 |
| F12 | 1 | 1.04 2.24 14.44 | 122 179 455 |
| F13 | 1 | 2.15 4.19 14.80 | 175 245 460 |
| F14 | 1 | 1.99 3.47 14.16 | 169 223 450 |
| F15 | 1 | 2.08 3.62 14.76 | 173 228 460 |
| F16 | 1 | 1.63 2.92 7.25 | 153 205 322 |
| F17 | 1 | 1.05 2.27 14.44 | 123 180 455 |
| F18 | 1 | 2.28 4.33 15.56 | 181 249 472 |
| K1 | 1 | 1.95 3.43 4.21 | 116 154 171 |
| K2 | 1 | 1.97 3.42 4.22 | 117 154 171 |
| Rb1 | 1 | 2.84 3.37 3.39 | 95 103 104 |
| Rb2 | 1 | 2.98 3.22 3.42 | 97 101 104 |
| Ag1 | 1 | 0.89 1.42 8.95 | 47 60 150 |
| Ag2 | 1 | 2.28 4.40 5.02 | 76 105 112 |
| Sn1 | 1 | 7.65 19.39 22.14 | 132 211 225 |
| Sn2 | 1 | 8.19 15.22 23.92 | 137 187 234 |
| Sn3 | 1 | 9.57 16.23 26.48 | 148 193 246 |
| Sn4 | 1 | 9.68 20.13 20.51 | 149 215 217 |
| Sn5 | 1 | 9.88 16.05 26.67 | 150 192 247 |
| Sn6 | 1 | 8.47 15.09 24.16 | 139 186 235 |

#### The modes

Dividing Φ by the square roots of the two masses gives the dynamical matrix, whose eigenvalues are the squared frequencies. Three are the crystal's rigid translations, which leaves 87 optical modes. The matrix was first split by the point group's representations, so that each mode has a label however close two frequencies lie. By symmetry the optical modes are 87A, allowed in both Raman and infrared spectra.

For the highest mode the eigenvalue is 1.0887 eV/Å²/amu, and 521.47 × √1.0887 = 544.1 cm⁻¹. These are transverse frequencies, without the field of a long polar wave. The number of atoms that take part is the inverse of the sum of the squares of their shares of the kinetic energy.

| Mode | cm⁻¹ | THz | Symmetry | Allowed in | Atoms taking part | Kinetic energy and motion |
| --- | --- | --- | --- | --- | --- | --- |
| 1 | 21.1 | 0.63 | A | Raman and infrared | 7.1 | Sn 37%, Ag 35%, F 15% |
| 2 | 22.8 | 0.68 | A | Raman and infrared | 9.8 | Sn 40%, Ag 27%, F 18% |
| 3 | 30.3 | 0.91 | A | Raman and infrared | 9.6 | Sn 35%, Ag 34%, F 23% |
| 4 | 34.8 | 1.04 | A | Raman and infrared | 11.2 | Sn 40%, F 26%, Ag 26% |
| 5 | 38.3 | 1.15 | A | Raman and infrared | 15.7 | Sn 53%, F 28% |
| 6 | 47.0 | 1.41 | A | Raman and infrared | 11.1 | F 56%, Sn 20%, Ag 19% |
| 7 | 49.8 | 1.49 | A | Raman and infrared | 13.8 | Sn 31%, F 21%, Ag 20% |
| 8 | 54.3 | 1.63 | A | Raman and infrared | 9.0 | F 38%, Ag 33%, Sn 23% |
| 9 | 55.2 | 1.65 | A | Raman and infrared | 11.1 | Sn 44%, F 37% |
| 10 | 64.5 | 1.93 | A | Raman and infrared | 10.4 | Sn 45%, Rb 27%, F 17% |
| 11 | 67.1 | 2.01 | A | Raman and infrared | 10.8 | Sn 52%, Rb 22% |
| 12 | 69.3 | 2.08 | A | Raman and infrared | 8.7 | Ag 42%, F 26%, Sn 21% |
| 13 | 71.7 | 2.15 | A | Raman and infrared | 18.3 | F 49%, Sn 24% |
| 14 | 75.8 | 2.27 | A | Raman and infrared | 13.7 | F 46%, Ag 21% |
| 15 | 79.0 | 2.37 | A | Raman and infrared | 9.7 | F 45%, Sn 34% |
| 16 | 81.1 | 2.43 | A | Raman and infrared | 12.3 | F 32%, Rb 26%, Sn 23% |
| 17 | 82.7 | 2.48 | A | Raman and infrared | 18.0 | F 56%, Sn 15% |
| 18 | 84.4 | 2.53 | A | Raman and infrared | 14.3 | Sn 32%, F 24%, Rb 23% |
| 19 | 87.1 | 2.61 | A | Raman and infrared | 7.0 | Rb 48%, F 29%, Sn 20% |
| 20 | 88.0 | 2.64 | A | Raman and infrared | 16.3 | F 49%, Sn 24% |
| 21 | 91.1 | 2.73 | A | Raman and infrared | 11.5 | Rb 32%, Sn 31%, F 28% |
| 22 | 95.0 | 2.85 | A | Raman and infrared | 10.4 | Sn 39%, Rb 32%, F 19% |
| 23 | 96.4 | 2.89 | A | Raman and infrared | 16.5 | F 50%, Sn 34% |
| 24 | 98.9 | 2.96 | A | Raman and infrared | 17.0 | F 40%, Sn 30% |
| 25 | 101.8 | 3.05 | A | Raman and infrared | 13.3 | Sn 31%, F 22%, Rb 20% |
| 26 | 103.4 | 3.10 | A | Raman and infrared | 18.3 | F 50%, Sn 26% |
| 27 | 105.4 | 3.16 | A | Raman and infrared | 14.7 | F 50%, Sn 33% |
| 28 | 110.4 | 3.31 | A | Raman and infrared | 11.8 | F 56%, Ag 22%, Sn 19% |
| 29 | 114.3 | 3.43 | A | Raman and infrared | 16.8 | F 45%, Sn 33%, K 16% |
| 30 | 117.6 | 3.53 | A | Raman and infrared | 15.2 | F 42%, Sn 29% |
| 31 | 118.0 | 3.54 | A | Raman and infrared | 11.8 | F 54%, Rb 19% |
| 32 | 121.6 | 3.65 | A | Raman and infrared | 17.3 | F 46%, K 21% |
| 33 | 123.1 | 3.69 | A | Raman and infrared | 8.6 | F 54%, Sn 22%, Rb 18% |
| 34 | 125.9 | 3.77 | A | Raman and infrared | 10.7 | F 62%, Ag 16% |
| 35 | 129.8 | 3.89 | A | Raman and infrared | 13.1 | F 67% |
| 36 | 131.4 | 3.94 | A | Raman and infrared | 9.0 | F 57%, K 15% |
| 37 | 136.1 | 4.08 | A | Raman and infrared | 12.3 | F 29%, Sn 25%, K 22% |
| 38 | 137.7 | 4.13 | A | Raman and infrared | 16.2 | F 49%, Sn 26% |
| 39 | 138.9 | 4.16 | A | Raman and infrared | 12.2 | F 59%, Sn 21% |
| 40 | 143.5 | 4.30 | A | Raman and infrared | 10.9 | F 42%, K 26%, Sn 16% |
| 41 | 146.4 | 4.39 | A | Raman and infrared | 13.4 | F 49%, K 18% |
| 42 | 159.0 | 4.77 | A | Raman and infrared | 13.3 | F 53%, Rb 19%, K 15% |
| 43 | 160.0 | 4.80 | A | Raman and infrared | 14.7 | F 53%, Rb 18% |
| 44 | 166.9 | 5.00 | A | Raman and infrared | 8.8 | F 75%, Ag 16% |
| 45 | 174.7 | 5.24 | A | Raman and infrared | 8.2 | F 49%, Ag 30% |
| 46 | 178.9 | 5.36 | A | Raman and infrared | 5.3 | F 83% |
| 47 | 186.1 | 5.58 | A | Raman and infrared | 15.9 | F 76% |
| 48 | 189.4 | 5.68 | A | Raman and infrared | 10.6 | F 90% |
| 49 | 193.1 | 5.79 | A | Raman and infrared | 15.8 | F 59%, K 23%, Sn 17% |
| 50 | 196.6 | 5.89 | A | Raman and infrared | 10.7 | F 74% |
| 51 | 198.5 | 5.95 | A | Raman and infrared | 17.2 | F 67%, K 16%, Sn 15% |
| 52 | 201.5 | 6.04 | A | Raman and infrared | 14.5 | F 73% |
| 53 | 204.4 | 6.13 | A | Raman and infrared | 15.3 | F 69%, K 20% |
| 54 | 205.7 | 6.17 | A | Raman and infrared | 17.6 | F 61%, Sn 19%, K 18% |
| 55 | 208.9 | 6.26 | A | Raman and infrared | 5.9 | F 60%, K 32% |
| 56 | 210.4 | 6.31 | A | Raman and infrared | 5.5 | F 59%, K 30% |
| 57 | 219.6 | 6.58 | A | Raman and infrared | 12.1 | F 81%, Sn 17% |
| 58 | 220.2 | 6.60 | A | Raman and infrared | 11.4 | F 78%, Sn 20% |
| 59 | 220.5 | 6.61 | A | Raman and infrared | 10.5 | F 80%, Sn 16% |
| 60 | 228.1 | 6.84 | A | Raman and infrared | 8.4 | F 59%, Sn 39% |
| 61 | 232.0 | 6.95 | A | Raman and infrared | 12.1 | F 88% |
| 62 | 235.9 | 7.07 | A | Raman and infrared | 11.3 | F 87% |
| 63 | 239.5 | 7.18 | A | Raman and infrared | 6.3 | F 95% |
| 64 | 261.6 | 7.84 | A | Raman and infrared | 12.0 | F 80%, Sn 18% |
| 65 | 265.0 | 7.94 | A | Raman and infrared | 10.9 | F 90% |
| 66 | 288.4 | 8.65 | A | Raman and infrared | 12.9 | F 92% |
| 67 | 295.4 | 8.86 | A | Raman and infrared | 12.1 | F 94% |
| 68 | 298.5 | 8.95 | A | Raman and infrared | 3.6 | F 97%; stretches Sn–F |
| 69 | 303.0 | 9.08 | A | Raman and infrared | 10.7 | F 80%, Sn 18% |
| 70 | 303.4 | 9.10 | A | Raman and infrared | 10.8 | F 81%, Sn 18% |
| 71 | 332.3 | 9.96 | A | Raman and infrared | 3.0 | F 98%; stretches Sn–F |
| 72 | 337.5 | 10.12 | A | Raman and infrared | 3.2 | F 97%; stretches Sn–F |
| 73 | 360.3 | 10.80 | A | Raman and infrared | 2.0 | F 100%; stretches Sn–F |
| 74 | 388.4 | 11.64 | A | Raman and infrared | 3.2 | F 98%; stretches Sn–F |
| 75 | 390.1 | 11.69 | A | Raman and infrared | 3.5 | F 98%; stretches Sn–F |
| 76 | 462.9 | 13.88 | A | Raman and infrared | 6.3 | F 88%; stretches Sn–F |
| 77 | 472.1 | 14.15 | A | Raman and infrared | 5.9 | F 88%; stretches Sn–F |
| 78 | 479.9 | 14.39 | A | Raman and infrared | 3.7 | F 88%; stretches Sn–F |
| 79 | 482.8 | 14.47 | A | Raman and infrared | 3.1 | F 88%; stretches Sn–F |
| 80 | 490.6 | 14.71 | A | Raman and infrared | 3.0 | F 87%; stretches Sn–F |
| 81 | 492.1 | 14.75 | A | Raman and infrared | 3.8 | F 85%, Sn 15%; stretches Sn–F |
| 82 | 494.8 | 14.83 | A | Raman and infrared | 7.9 | F 87%; stretches Sn–F |
| 83 | 504.6 | 15.13 | A | Raman and infrared | 5.8 | F 86%; stretches Sn–F |
| 84 | 508.2 | 15.24 | A | Raman and infrared | 3.2 | F 86%; stretches Sn–F |
| 85 | 512.0 | 15.35 | A | Raman and infrared | 6.6 | F 86%; stretches Sn–F |
| 86 | 515.2 | 15.44 | A | Raman and infrared | 5.8 | F 86%; stretches Sn–F |
| 87 | 544.1 | 16.31 | A | Raman and infrared | 11.3 | F 85%, Sn 15%; stretches Sn–F |

The eigenvectors of the lowest and highest modes follow, weighted by mass and of unit length, with one partner of any degenerate set:

| Atom | 21 cm⁻¹ (A) | 23 cm⁻¹ (A) | 30 cm⁻¹ (A) | 515 cm⁻¹ (A) | 544 cm⁻¹ (A) |
| --- | --- | --- | --- | --- | --- |
| F1 | -0.038 -0.067 -0.025 | -0.037 -0.059 -0.070 | -0.028 -0.163 -0.048 | 0.030 -0.010 -0.003 | 0.001 0.005 0.006 |
| F2 | 0.073 -0.067 0.010 | -0.045 0.067 -0.013 | -0.032 0.045 -0.043 | 0.078 -0.152 -0.002 | 0.019 -0.004 -0.043 |
| F3 | 0.047 -0.028 -0.041 | 0.031 -0.078 -0.034 | 0.059 -0.206 0.012 | 0.354 0.181 0.439 | -0.066 -0.041 -0.115 |
| F4 | 0.101 -0.037 -0.021 | -0.017 0.105 -0.023 | -0.012 0.084 -0.049 | -0.242 -0.203 -0.268 | -0.196 -0.163 -0.235 |
| F5 | 0.127 -0.063 0.014 | 0.029 0.073 -0.008 | 0.015 0.070 -0.029 | 0.129 0.148 -0.186 | 0.162 0.164 -0.234 |
| F6 | -0.014 0.097 -0.010 | 0.068 -0.048 0.037 | 0.000 0.042 -0.055 | -0.120 -0.041 -0.114 | 0.180 0.072 0.199 |
| F7 | -0.032 0.067 -0.002 | 0.057 -0.082 -0.003 | -0.008 0.070 0.035 | 0.044 -0.075 -0.002 | 0.021 -0.007 0.042 |
| F8 | -0.019 -0.012 0.019 | -0.010 0.020 0.012 | 0.048 -0.091 0.012 | 0.113 0.127 -0.190 | -0.054 -0.070 0.124 |
| F9 | 0.000 0.075 0.020 | 0.079 -0.068 0.064 | -0.002 0.068 0.006 | 0.091 0.050 -0.090 | -0.159 -0.096 0.191 |
| F10 | -0.011 -0.029 0.063 | 0.006 -0.020 0.074 | 0.106 -0.055 0.083 | -0.043 0.047 0.009 | -0.001 -0.002 -0.006 |
| F11 | 0.126 -0.007 -0.067 | 0.046 0.132 -0.052 | 0.037 0.068 0.005 | -0.078 0.108 0.000 | -0.018 0.011 -0.035 |
| F12 | -0.049 -0.041 0.004 | -0.052 -0.019 -0.009 | 0.013 -0.107 0.010 | -0.016 -0.017 0.027 | 0.046 0.010 -0.081 |
| F13 | 0.081 -0.053 -0.039 | 0.006 0.078 -0.001 | 0.017 0.052 0.034 | 0.136 0.083 0.146 | -0.179 -0.106 -0.217 |
| F14 | 0.077 -0.026 -0.032 | -0.008 0.125 0.014 | 0.014 0.086 0.053 | -0.107 -0.038 0.103 | 0.166 0.067 -0.182 |
| F15 | 0.009 0.065 -0.017 | 0.109 -0.071 -0.040 | -0.034 0.082 -0.011 | 0.037 0.035 0.041 | 0.158 0.155 0.214 |
| F16 | 0.011 0.095 0.046 | 0.097 -0.041 0.052 | -0.038 0.012 -0.042 | -0.045 0.055 -0.003 | -0.022 0.018 0.036 |
| F17 | 0.005 -0.072 0.009 | -0.014 -0.098 0.019 | 0.124 -0.151 0.007 | -0.005 -0.014 -0.011 | 0.033 0.023 0.077 |
| F18 | -0.019 0.071 0.024 | 0.084 -0.061 0.015 | -0.023 0.047 0.031 | -0.074 -0.056 0.083 | -0.218 -0.177 0.274 |
| K1 | 0.110 -0.070 0.018 | -0.007 0.126 0.079 | 0.021 0.111 -0.030 | 0.001 0.001 0.003 | 0.000 0.001 0.018 |
| K2 | -0.016 0.096 -0.051 | 0.102 -0.094 0.009 | -0.003 0.090 0.078 | 0.000 0.000 0.003 | 0.000 0.002 -0.018 |
| Rb1 | -0.013 0.178 0.011 | 0.202 -0.144 0.004 | -0.048 0.153 -0.072 | 0.001 -0.001 0.004 | 0.001 0.001 -0.013 |
| Rb2 | 0.232 -0.111 -0.016 | 0.003 0.209 -0.064 | -0.007 0.163 0.006 | 0.001 -0.001 -0.001 | 0.001 0.001 0.013 |
| Ag1 | -0.557 0.029 -0.016 | -0.478 0.028 0.001 | 0.022 -0.514 -0.017 | 0.005 -0.015 -0.013 | -0.004 -0.006 0.001 |
| Ag2 | -0.180 0.083 0.057 | -0.176 0.064 -0.035 | 0.090 -0.256 0.025 | 0.011 0.008 0.001 | -0.003 0.001 -0.001 |
| Sn1 | -0.072 -0.040 0.027 | -0.074 -0.033 -0.043 | 0.042 -0.218 -0.012 | -0.190 -0.145 -0.096 | 0.058 0.050 -0.004 |
| Sn2 | -0.056 0.209 0.017 | 0.215 -0.276 0.130 | -0.128 0.220 -0.085 | 0.003 0.012 0.090 | -0.003 -0.001 -0.163 |
| Sn3 | 0.283 -0.174 -0.016 | -0.024 0.252 -0.062 | -0.025 0.198 -0.124 | 0.048 0.027 0.200 | 0.009 0.008 0.205 |
| Sn4 | -0.068 -0.122 0.040 | -0.083 -0.108 0.006 | 0.074 -0.222 0.074 | 0.016 0.005 -0.006 | -0.040 -0.021 0.002 |
| Sn5 | -0.083 0.192 0.037 | 0.213 -0.233 -0.009 | -0.109 0.141 0.058 | 0.016 0.010 -0.060 | 0.021 0.015 -0.213 |
| Sn6 | 0.268 -0.232 -0.104 | -0.022 0.256 -0.002 | -0.026 0.250 0.105 | -0.023 0.005 -0.113 | 0.011 0.007 0.168 |

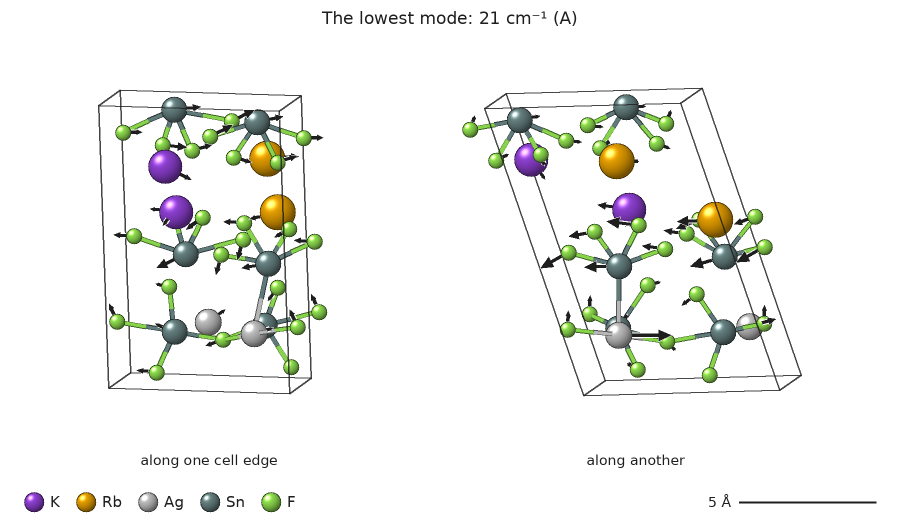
The lowest mode of ordering F1-4 (P1), at 21 cm⁻¹ (A). Its kinetic energy and motion: Sn 37%, Ag 35%, F 15%. The arrows give the atoms' displacements, much enlarged and seen along two edges of the cell. Those under 15% of the largest are left out.

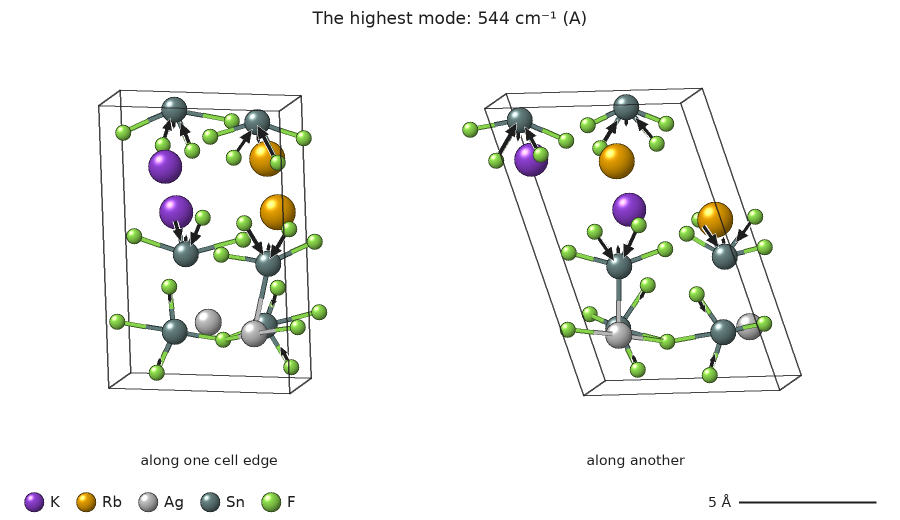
The highest mode of ordering F1-4 (P1), at 544 cm⁻¹ (A). Its kinetic energy and motion: F 85%, Sn 15%; stretches Sn–F. The arrows give the atoms' displacements, much enlarged and seen along two edges of the cell. Those under 15% of the largest are left out.

#### Convergence and error bars

To test the settings, a mode was frozen in, by 0.03 Å for the atom that moves most, in both senses. The table has its normal coordinate Q in Å √amu, and the returned forces projected on it, in eV/(Å √amu). The frequency is 521.47 times the root of (F₋ − F₊)/2Q.

| Mode | k-mesh | Cutoff (eV) | Q | F₊ | F₋ | cm⁻¹ |
| --- | --- | --- | --- | --- | --- | --- |
| 30 cm⁻¹ (A) | 4×4×2 | 500 | 0.60550 | -0.002168 | 0.001948 | 30.40 |
| 30 cm⁻¹ (A) | 5×5×4 | 500 | 0.60550 | -0.002169 | 0.001947 | 30.40 |
| 30 cm⁻¹ (A) | 4×4×2 | 650 | 0.60550 | -0.002133 | 0.001993 | 30.44 |
| 544 cm⁻¹ (A) | 4×4×2 | 500 | 0.33335 | -0.387340 | 0.340343 | 544.79 |
| 544 cm⁻¹ (A) | 5×5×4 | 500 | 0.33335 | -0.387337 | 0.340345 | 544.79 |
| 544 cm⁻¹ (A) | 4×4×2 | 650 | 0.33335 | -0.383605 | 0.343041 | 544.41 |

So the mode at 30 cm⁻¹ (A) moves by 0.00 for the finer mesh, 0.03 for the higher cutoff, 0.06 for freezing the mode in place of single atoms and 0.07 for the noise in the force constants, which add in quadrature to ±0.2 cm⁻¹.

So the mode at 544 cm⁻¹ (A) moves by 0.00 for the finer mesh, 0.39 for the higher cutoff, 0.69 for freezing the mode in place of single atoms and 0.03 for the noise in the force constants, which add in quadrature to ±0.8 cm⁻¹.

The error bars are numerical, and rounded up. They leave out the functional's own error, which is usually the larger, and all effects of temperature.

#### Against the learned potential

The search for structures calculated the same modes in its learned interatomic potential, which is neither PET-MAD nor PET-OMat, and returned the frequencies in the last column.

| Place | DFT (cm⁻¹) | Potential (cm⁻¹) |
| --- | --- | --- |
| 1 | 21 | 20 |
| 2 | 23 | 21 |
| 3 | 30 | 24 |
| 4 | 35 | 30 |
| 5 | 38 | 35 |
| 6 | 47 | 40 |
| 7 | 50 | 50 |
| 8 | 54 | 53 |
| 9 | 55 | 57 |
| 10 | 65 | 60 |
| 11 | 67 | 67 |
| 12 | 69 | 70 |
| 13 | 72 | 73 |
| 14 | 76 | 78 |
| 15 | 79 | 80 |
| 16 | 81 | 81 |
| 17 | 83 | 84 |
| 18 | 84 | 85 |
| 19 | 87 | 87 |
| 20 | 88 | 89 |
| 21 | 91 | 91 |
| 22 | 95 | 94 |
| 23 | 96 | 98 |
| 24 | 99 | 99 |
| 25 | 102 | 103 |
| 26 | 103 | 106 |
| 27 | 105 | 108 |
| 28 | 110 | 109 |
| 29 | 114 | 115 |
| 30 | 118 | 118 |
| 31 | 118 | 120 |
| 32 | 122 | 122 |
| 33 | 123 | 123 |
| 34 | 126 | 124 |
| 35 | 130 | 129 |
| 36 | 131 | 131 |
| 37 | 136 | 134 |
| 38 | 138 | 135 |
| 39 | 139 | 139 |
| 40 | 144 | 142 |
| 41 | 146 | 149 |
| 42 | 159 | 153 |
| 43 | 160 | 156 |
| 44 | 167 | 171 |
| 45 | 175 | 179 |
| 46 | 179 | 182 |
| 47 | 186 | 185 |
| 48 | 189 | 187 |
| 49 | 193 | 189 |
| 50 | 197 | 195 |
| 51 | 198 | 198 |
| 52 | 202 | 200 |
| 53 | 204 | 203 |
| 54 | 206 | 205 |
| 55 | 209 | 209 |
| 56 | 210 | 210 |
| 57 | 220 | 223 |
| 58 | 220 | 224 |
| 59 | 220 | 228 |
| 60 | 228 | 234 |
| 61 | 232 | 235 |
| 62 | 236 | 238 |
| 63 | 240 | 245 |
| 64 | 262 | 268 |
| 65 | 265 | 270 |
| 66 | 288 | 291 |
| 67 | 295 | 298 |
| 68 | 299 | 307 |
| 69 | 303 | 307 |
| 70 | 303 | 312 |
| 71 | 332 | 333 |
| 72 | 338 | 338 |
| 73 | 360 | 374 |
| 74 | 388 | 393 |
| 75 | 390 | 396 |
| 76 | 463 | 473 |
| 77 | 472 | 483 |
| 78 | 480 | 497 |
| 79 | 483 | 498 |
| 80 | 491 | 504 |
| 81 | 492 | 508 |
| 82 | 495 | 509 |
| 83 | 505 | 522 |
| 84 | 508 | 523 |
| 85 | 512 | 529 |
| 86 | 515 | 532 |
| 87 | 544 | 561 |

Paired in order of frequency, the learned potential's 87 optical modes differ from DFT's by 7 cm⁻¹ in root mean square, and by 17 at most. Above 100 cm⁻¹ the potential is 1.4% higher at the median. Its lowest is 20 cm⁻¹ and its highest 561. Each method is on its own relaxed cell.

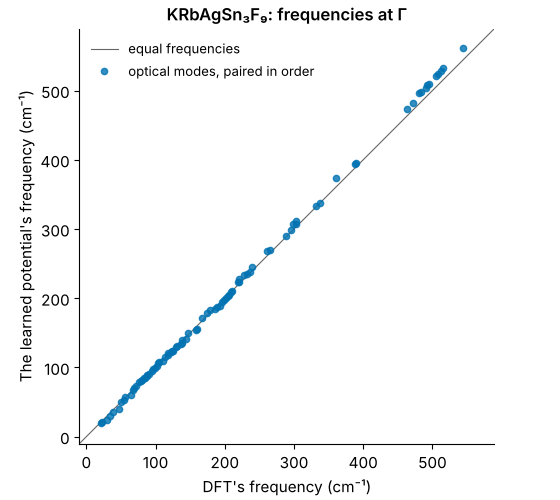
The optical frequencies at Γ of ordering F1-4 (P1), in the learned potential against DFT, paired in order of frequency and not by symmetry. An imaginary frequency is drawn as negative.

```
Our DFT code, r²SCAN+rVV10, a relaxation of the cell and the atoms: 30 atoms (P1 at rest), 4×4×2 k-points, 500 eV, 8 s on one NVIDIA H100 GPU
Our DFT code, r²SCAN+rVV10, the forces and stress at rest: 30 atoms (P1 at rest), 4×4×2 k-points, 500 eV, 4 s on one NVIDIA H100 GPU
Our DFT code, r²SCAN+rVV10, the forces of a displaced cell: 30 atoms (P1 at rest), 4×4×2 k-points, 500 eV, 4 s (median of 180 runs) on one NVIDIA H100 GPU
Our DFT code, r²SCAN+rVV10, the forces of a frozen mode: 30 atoms (P1 at rest), 4×4×2 k-points, 500 eV, 4 s (median of 4 runs) on one NVIDIA H100 GPU
Our DFT code, r²SCAN+rVV10, the forces of a frozen mode: 30 atoms (P1 at rest), 5×5×4 k-points, 500 eV, 5 s (median of 4 runs) on one NVIDIA H100 GPU
Our DFT code, r²SCAN+rVV10, the forces of a frozen mode: 30 atoms (P1 at rest), 4×4×2 k-points, 650 eV, 4 s (median of 4 runs) on one NVIDIA H100 GPU
Our DFT code, r²SCAN+rVV10, a relaxation of the cell and the atoms: 30 atoms (P1 at rest), 4×4×2 k-points, 500 eV, 9 s on one NVIDIA H100 GPU
Our DFT code, r²SCAN+rVV10, the forces and stress at rest: 30 atoms (P1 at rest), 4×4×2 k-points, 500 eV, 4 s on one NVIDIA H100 GPU
Our DFT code, r²SCAN+rVV10, the forces of a displaced cell: 30 atoms (P1 at rest), 4×4×2 k-points, 500 eV, 4 s (median of 180 runs) on one NVIDIA H100 GPU
Our DFT code, r²SCAN+rVV10, the forces of a frozen mode: 30 atoms (P1 at rest), 4×4×2 k-points, 500 eV, 4 s (median of 4 runs) on one NVIDIA H100 GPU
Our DFT code, r²SCAN+rVV10, the forces of a frozen mode: 30 atoms (P1 at rest), 5×5×4 k-points, 500 eV, 5 s (median of 4 runs) on one NVIDIA H100 GPU
Our DFT code, r²SCAN+rVV10, the forces of a frozen mode: 30 atoms (P1 at rest), 4×4×2 k-points, 650 eV, 4 s (median of 4 runs) on one NVIDIA H100 GPU
Our DFT code, r²SCAN+rVV10, a relaxation of the cell and the atoms: 30 atoms (P1 at rest), 4×4×2 k-points, 500 eV, 8 s on one NVIDIA H100 GPU
Our DFT code, r²SCAN+rVV10, the forces and stress at rest: 30 atoms (P1 at rest), 4×4×2 k-points, 500 eV, 4 s on one NVIDIA H100 GPU
Our DFT code, r²SCAN+rVV10, the forces of a displaced cell: 30 atoms (P1 at rest), 4×4×2 k-points, 500 eV, 4 s (median of 180 runs) on one NVIDIA H100 GPU
Our DFT code, r²SCAN+rVV10, the forces of a frozen mode: 30 atoms (P1 at rest), 4×4×2 k-points, 500 eV, 4 s (median of 4 runs) on one NVIDIA H100 GPU
Our DFT code, r²SCAN+rVV10, the forces of a frozen mode: 30 atoms (P1 at rest), 5×5×4 k-points, 500 eV, 5 s (median of 4 runs) on one NVIDIA H100 GPU
Our DFT code, r²SCAN+rVV10, the forces of a frozen mode: 30 atoms (P1 at rest), 4×4×2 k-points, 650 eV, 4 s (median of 4 runs) on one NVIDIA H100 GPU
```

### Limits

Only Γ was calculated, so these modes say nothing of distortions that enlarge the cell. They are harmonic, at 0 K.

## Permittivity and Born charges: polymorph F1 of KRbAgSn3F9

Polymorph F1 of KRbAgSn3F9 has several orderings, and each that is calculated stands for those nearest to it. At 300 K, ordering F1-1 (P1) stands for 66%, ordering F1-3 (P1) stands for 20% and ordering F1-4 (P1) stands for 13% of the polymorph. Orderings that stand for the other 1% weren't taken further.

### Ordering F1-1 (P1)

#### The electrons' response

A steady field polarises the electrons while the nuclei stay where they are. Density-functional perturbation theory gives that response, local fields included, here in r²SCAN in our DFT code, starting from a mesh of 3×3×2 k-points. The cell is the one that was relaxed for the vibrations, in r²SCAN+rVV10, and the axes are its Cartesian ones. The gap in this run is 2.70 eV.

It returned the following, as our script lays it out, with the sites numbered from 0 in the order F1, F2, F3, F4, F5, F6, F7, F8, F9, F10, F11, F12, F13, F14, F15, F16, F17, F18, K1, K2, Rb1, Rb2, Ag1, Ag2, Sn1, Sn2, Sn3, Sn4, Sn5, Sn6.

```
  ε∞ (high-frequency dielectric tensor):
        3.083662    -0.061214    -0.025738
       -0.061214     3.126428    -0.018105
       -0.025738    -0.018105     2.825206
  Born effective charges Z* (e; rows j = field, columns β = displacement):
    site 0:
         -0.864437    -0.163395    -0.008850
          0.372245    -3.700356     0.111993
          0.004385    -0.003109    -0.386283
    site 1:
         -1.523434     1.278568    -0.021056
          1.242415    -2.469090    -0.112312
         -0.089183    -0.124626    -1.087807
    site 2:
         -1.463732    -0.435647    -0.773690
         -0.508218    -1.324668    -0.548378
         -0.398283    -0.286441    -1.007835
    site 3:
         -1.110531    -0.257075    -0.557679
         -0.112770    -0.940246    -0.218884
         -0.462875    -0.447150    -1.597234
    site 4:
         -0.987989    -0.150013     0.347935
         -0.252832    -1.054657     0.541832
          0.487556     0.349320    -1.661912
    site 5:
         -1.091583    -0.272333    -0.577404
         -0.098395    -0.922922    -0.227259
         -0.449303    -0.478652    -1.637149
    site 6:
         -1.506082     1.229957    -0.116948
          1.257031    -2.485489     0.013576
         -0.155509    -0.048821    -1.089247
    site 7:
         -1.690614    -0.231069     0.737308
         -0.269748    -0.888906     0.255340
          0.439307     0.140080    -0.998748
    site 8:
         -1.006646    -0.163138     0.389787
         -0.307328    -1.076620     0.635032
          0.538742     0.386177    -1.671024
    site 9:
         -3.252363     1.328819     0.116417
          0.790220    -1.315735    -0.048178
          0.003614     0.007494    -0.385438
    site 10:
         -1.108403     0.804247     0.067589
          0.813344    -1.761695     0.103014
          0.109268     0.039646    -0.998868
    site 11:
         -1.153953    -0.472906     0.508876
         -0.429065    -1.412327     0.610367
          0.284266     0.358341    -1.000560
    site 12:
         -1.056957    -0.108016    -0.435501
         -0.281028    -0.949715    -0.478263
         -0.597018    -0.250291    -1.612421
    site 13:
         -1.223262    -0.215976     0.732434
         -0.068815    -0.874223     0.147637
          0.546216     0.376495    -1.662025
    site 14:
         -1.071676    -0.116094    -0.436673
         -0.256567    -0.939904    -0.436191
         -0.591373    -0.247447    -1.593054
    site 15:
         -1.123015     0.807866     0.129587
          0.805201    -1.760213     0.032827
          0.091361     0.092700    -0.989321
    site 16:
         -1.690378    -0.425467    -0.813490
         -0.351324    -1.126294    -0.525086
         -0.413134    -0.263907    -0.992274
    site 17:
         -1.194908    -0.165496     0.649690
         -0.065310    -0.872031     0.123438
          0.512479     0.326330    -1.650126
    site 18:
          1.229827     0.030445    -0.005019
          0.029532     1.227463     0.033919
         -0.031066    -0.021327     1.515106
    site 19:
          1.237411     0.027034     0.011438
          0.034230     1.220902     0.021179
         -0.019300    -0.032524     1.501252
    site 20:
          1.291957     0.083278    -0.022144
          0.082019     1.218515    -0.033282
          0.039612     0.009240     1.536305
    site 21:
          1.288258     0.071423    -0.020463
          0.065962     1.218313    -0.050820
          0.014527     0.029579     1.543442
    site 22:
          0.924229     0.110072     0.031258
          0.112011     0.843313     0.022009
         -0.013337    -0.006527     0.457118
    site 23:
          0.574666     0.132032    -0.008508
          0.135287     0.471309    -0.007161
         -0.056325    -0.041326     0.611456
    site 24:
          3.295872    -0.066816     0.207628
          0.062616     3.609145    -0.122954
          0.048589     0.012135     1.561540
    site 25:
          2.796753    -0.586009     0.242952
         -0.803625     2.991309    -0.510734
         -0.003028     0.049597     2.909578
    site 26:
          2.712708    -0.582081     0.331896
         -0.772420     3.185816    -0.444098
          0.019965     0.081168     2.961044
    site 27:
          3.586856    -0.025274    -0.035013
         -0.165001     3.331011     0.230195
          0.028269     0.037948     1.566542
    site 28:
          2.668045    -0.770223    -0.285760
         -0.566329     3.260855     0.471513
          0.079939    -0.016879     2.953737
    site 29:
          2.513380    -0.696712    -0.386597
         -0.493339     3.297138     0.409728
          0.031638    -0.027226     2.904207
  Z* charge neutrality: 0.01676360 e pre-enforcement
  ε∞ is read to err by 0.002988, Z* by 0.003036 e
```

This build chooses its own k-points for the field. Its relative estimates, times the values, put the error of ε∞ at 0.00299 and that of the charges at 0.00304 e.

The principal values of the electronic permittivity ε∞ are 2.821, 3.045 and 3.170, with a mean of 3.012. Their square roots, 1.679, 1.745 and 1.780, are the refractive indices well below the gap and above the vibrations.

#### Born charges

A Born charge Z*(αβ) is the dipole along α that appears for each Å that the atom moves along β, which is also the force along β in a field along α. The charges have to sum to zero over the cell. Our DFT code's raw ones missed that by 0.017 e, which it took off itself. The printed tensors come to the following in e, for one atom of each site:

| Site | Atoms | Mean | Principal values of the symmetric part |
| --- | --- | --- | --- |
| F1 | 1 | -1.650 | -3.71 -0.86 -0.39 |
| F2 | 1 | -1.693 | -3.34 -1.11 -0.62 |
| F3 | 1 | -1.265 | -2.28 -0.93 -0.59 |
| F4 | 1 | -1.216 | -2.05 -0.82 -0.78 |
| F5 | 1 | -1.235 | -2.09 -0.83 -0.79 |
| F6 | 1 | -1.217 | -2.08 -0.81 -0.76 |
| F7 | 1 | -1.694 | -3.33 -1.12 -0.63 |
| F8 | 1 | -1.193 | -2.11 -0.82 -0.65 |
| F9 | 1 | -1.251 | -2.19 -0.81 -0.76 |
| F10 | 1 | -1.651 | -3.72 -0.85 -0.38 |
| F11 | 1 | -1.290 | -2.31 -1.03 -0.54 |
| F12 | 1 | -1.189 | -2.11 -0.82 -0.64 |
| F13 | 1 | -1.206 | -2.07 -0.80 -0.74 |
| F14 | 1 | -1.253 | -2.19 -0.83 -0.75 |
| F15 | 1 | -1.202 | -2.05 -0.81 -0.75 |
| F16 | 1 | -1.291 | -2.31 -1.02 -0.54 |
| F17 | 1 | -1.270 | -2.29 -0.94 -0.58 |
| F18 | 1 | -1.239 | -2.10 -0.84 -0.78 |
| K1 | 1 | 1.324 | 1.20 1.26 1.52 |
| K2 | 1 | 1.320 | 1.20 1.26 1.50 |
| Rb1 | 1 | 1.349 | 1.16 1.35 1.54 |
| Rb2 | 1 | 1.350 | 1.18 1.33 1.54 |
| Ag1 | 1 | 0.742 | 0.46 0.77 1.00 |
| Ag2 | 1 | 0.552 | 0.38 0.59 0.69 |
| Sn1 | 1 | 2.822 | 1.55 3.31 3.61 |
| Sn2 | 1 | 2.899 | 2.19 2.83 3.68 |
| Sn3 | 1 | 2.953 | 2.23 2.88 3.75 |
| Sn4 | 1 | 2.828 | 1.56 3.31 3.62 |
| Sn5 | 1 | 2.961 | 2.23 2.88 3.77 |
| Sn6 | 1 | 2.905 | 2.19 2.83 3.70 |

The mean Born charges are -1.33 on F (nominally -1), +1.32 on K (nominally +1), +1.35 on Rb (nominally +1), +0.65 on Ag (nominally +1) and +2.89 on Sn (nominally +2). A Born charge differs from the ion's own charge because electrons shift along the bonds as their lengths change. The nominal charges are only those assumed for the formula, and needn't be the ions' own.

#### The lattice's part

In a slow field the ions move too, along the modes that were calculated for the vibrations at Γ. A mode with the mass-weighted eigenvector e has the dipole p(α) = Σ Z*(αβ) e(β)/√m, summed over the atoms, and adds 4π(e²/4πε₀) p(α) p(β)/(V ω²) to the permittivity, where e²/4πε₀ = 14.400 eV Å.

For the mode that adds most, at 32 cm⁻¹ (A), |p|² is 0.05524 e²/amu, ω² is 0.00372 eV/Å²/amu and V is 546.01 Å³. So it adds 4π × 14.400 × 0.05524/(546.01 × 0.00372) = 4.927 to the trace, or 1.642 to the mean. All the real modes that carry a dipole follow.

| cm⁻¹ | Symmetry | Dipole p (e/√amu) | Δε xx | yy | zz | yz | xz | xy | Mean |
| --- | --- | --- | --- | --- | --- | --- | --- | --- | --- |
| 20.0 | A | 0.0323 0.0238 0.0059 | 0.234 | 0.127 | 0.008 | 0.032 | 0.043 | 0.173 | 0.123 |
| 22.9 | A | 0.0251 0.0108 0.0003 | 0.108 | 0.020 | 0.000 | 0.001 | 0.001 | 0.047 | 0.043 |
| 30.7 | A | 0.0265 -0.0372 0.0087 | 0.067 | 0.133 | 0.007 | -0.031 | 0.022 | -0.094 | 0.069 |
| 31.8 | A | 0.1300 -0.1958 0.0049 | 1.507 | 3.418 | 0.002 | -0.085 | 0.057 | -2.270 | 1.642 |
| 38.9 | A | -0.0372 0.0580 -0.0012 | 0.082 | 0.200 | 0.000 | -0.004 | 0.003 | -0.128 | 0.094 |
| 45.6 | A | 0.1169 0.0726 -0.0360 | 0.592 | 0.228 | 0.056 | -0.113 | -0.182 | 0.368 | 0.292 |
| 50.9 | A | 0.0187 -0.0533 -0.0021 | 0.012 | 0.099 | 0.000 | 0.004 | -0.001 | -0.035 | 0.037 |
| 55.1 | A | -0.0376 0.0269 0.0571 | 0.042 | 0.021 | 0.097 | 0.046 | -0.064 | -0.030 | 0.053 |
| 57.1 | A | 0.0633 -0.0828 0.0228 | 0.111 | 0.190 | 0.014 | -0.052 | 0.040 | -0.145 | 0.105 |
| 65.2 | A | 0.0806 -0.0866 0.0288 | 0.138 | 0.159 | 0.018 | -0.053 | 0.049 | -0.148 | 0.105 |
| 66.9 | A | -0.0474 0.0351 -0.0076 | 0.045 | 0.025 | 0.001 | -0.005 | 0.007 | -0.033 | 0.024 |
| 71.2 | A | 0.1876 -0.2199 0.0030 | 0.626 | 0.859 | 0.000 | -0.012 | 0.010 | -0.733 | 0.495 |
| 72.7 | A | 0.2272 -0.3695 0.0013 | 0.880 | 2.328 | 0.000 | -0.008 | 0.005 | -1.431 | 1.069 |
| 78.2 | A | 0.0021 -0.0504 0.0364 | 0.000 | 0.037 | 0.019 | -0.027 | 0.001 | -0.002 | 0.019 |
| 81.9 | A | -0.0622 0.0341 -0.0789 | 0.052 | 0.016 | 0.084 | -0.036 | 0.066 | -0.028 | 0.050 |
| 82.1 | A | 0.0274 0.0481 0.0311 | 0.010 | 0.031 | 0.013 | 0.020 | 0.011 | 0.018 | 0.018 |
| 84.3 | A | -0.0870 0.1017 -0.0440 | 0.096 | 0.131 | 0.025 | -0.057 | 0.049 | -0.112 | 0.084 |
| 85.1 | A | 0.0959 -0.1392 -0.0180 | 0.114 | 0.241 | 0.004 | 0.031 | -0.022 | -0.166 | 0.120 |
| 86.6 | A | -0.0262 0.0935 0.0614 | 0.008 | 0.105 | 0.045 | 0.069 | -0.019 | -0.029 | 0.053 |
| 88.1 | A | 0.0521 -0.1488 -0.0421 | 0.032 | 0.257 | 0.021 | 0.073 | -0.025 | -0.090 | 0.103 |
| 93.0 | A | 0.0747 -0.0145 0.0690 | 0.058 | 0.002 | 0.050 | -0.010 | 0.054 | -0.011 | 0.037 |
| 93.9 | A | -0.0295 0.0890 -0.0306 | 0.009 | 0.081 | 0.010 | -0.028 | 0.009 | -0.027 | 0.033 |
| 97.7 | A | 0.0622 -0.0027 0.0405 | 0.037 | 0.000 | 0.016 | -0.001 | 0.024 | -0.002 | 0.017 |
| 99.8 | A | -0.0681 -0.0297 0.1683 | 0.042 | 0.008 | 0.256 | -0.045 | -0.104 | 0.018 | 0.102 |
| 100.8 | A | -0.0860 0.0661 0.0862 | 0.066 | 0.039 | 0.066 | 0.051 | -0.066 | -0.050 | 0.057 |
| 106.0 | A | 0.0886 0.0579 -0.0174 | 0.063 | 0.027 | 0.002 | -0.008 | -0.012 | 0.041 | 0.031 |
| 107.0 | A | 0.0111 0.1303 -0.0064 | 0.001 | 0.133 | 0.000 | -0.007 | -0.001 | 0.011 | 0.045 |
| 110.1 | A | 0.0516 -0.0446 0.0139 | 0.020 | 0.015 | 0.001 | -0.005 | 0.005 | -0.017 | 0.012 |
| 111.1 | A | -0.2293 -0.0975 -0.1186 | 0.384 | 0.069 | 0.103 | 0.084 | 0.199 | 0.163 | 0.185 |
| 114.1 | A | 0.0291 0.0489 0.0305 | 0.006 | 0.017 | 0.006 | 0.010 | 0.006 | 0.010 | 0.010 |
| 119.5 | A | 0.0245 0.0263 0.0088 | 0.004 | 0.004 | 0.000 | 0.001 | 0.001 | 0.004 | 0.003 |
| 121.4 | A | 0.0104 -0.0461 0.0691 | 0.001 | 0.013 | 0.029 | -0.019 | 0.004 | -0.003 | 0.014 |
| 124.2 | A | 0.0052 0.0116 -0.1428 | 0.000 | 0.001 | 0.119 | -0.010 | -0.004 | 0.000 | 0.040 |
| 124.7 | A | 0.0565 0.0603 -0.0890 | 0.018 | 0.021 | 0.046 | -0.031 | -0.029 | 0.020 | 0.028 |
| 128.9 | A | -0.0599 -0.0291 0.0583 | 0.019 | 0.005 | 0.018 | -0.009 | -0.019 | 0.009 | 0.014 |
| 131.0 | A | 0.0079 0.0921 0.1399 | 0.000 | 0.045 | 0.103 | 0.068 | 0.006 | 0.004 | 0.049 |
| 133.8 | A | 0.0572 -0.0101 0.0022 | 0.016 | 0.001 | 0.000 | 0.000 | 0.001 | -0.003 | 0.006 |
| 139.2 | A | 0.0754 0.0841 -0.0841 | 0.026 | 0.033 | 0.033 | -0.033 | -0.029 | 0.029 | 0.031 |
| 141.2 | A | -0.0208 -0.0511 0.0855 | 0.002 | 0.012 | 0.033 | -0.020 | -0.008 | 0.005 | 0.016 |
| 143.4 | A | -0.2581 -0.0888 0.2048 | 0.292 | 0.035 | 0.184 | -0.080 | -0.232 | 0.100 | 0.170 |
| 148.4 | A | 0.1561 0.1451 0.2298 | 0.100 | 0.086 | 0.216 | 0.136 | 0.147 | 0.093 | 0.134 |
| 158.1 | A | 0.3743 -0.5466 -0.0323 | 0.505 | 1.077 | 0.004 | 0.064 | -0.044 | -0.738 | 0.529 |
| 160.6 | A | 0.1972 -0.3632 0.0605 | 0.136 | 0.461 | 0.013 | -0.077 | 0.042 | -0.250 | 0.203 |
| 169.3 | A | -0.1105 0.0231 -0.2092 | 0.038 | 0.002 | 0.138 | -0.015 | 0.073 | -0.008 | 0.059 |
| 175.5 | A | 0.0169 0.0028 0.1502 | 0.001 | 0.000 | 0.066 | 0.001 | 0.007 | 0.000 | 0.022 |
| 179.7 | A | -0.3984 0.5541 0.0014 | 0.443 | 0.857 | 0.000 | 0.002 | -0.002 | -0.616 | 0.433 |
| 187.7 | A | -0.0039 -0.3902 -0.0909 | 0.000 | 0.389 | 0.021 | 0.091 | 0.001 | 0.004 | 0.137 |
| 188.2 | A | -0.3144 0.2669 -0.0472 | 0.252 | 0.181 | 0.006 | -0.032 | 0.038 | -0.214 | 0.146 |
| 196.3 | A | -0.1497 0.1171 0.0293 | 0.052 | 0.032 | 0.002 | 0.008 | -0.010 | -0.041 | 0.029 |
| 196.7 | A | -0.0129 -0.0007 -0.0290 | 0.000 | 0.000 | 0.002 | 0.000 | 0.001 | 0.000 | 0.001 |
| 199.2 | A | -0.0571 0.0264 -0.1466 | 0.007 | 0.002 | 0.049 | -0.009 | 0.019 | -0.003 | 0.019 |
| 201.3 | A | 0.1454 -0.1908 -0.0132 | 0.047 | 0.081 | 0.000 | 0.006 | -0.004 | -0.062 | 0.043 |
| 204.6 | A | -0.3008 0.0764 0.1724 | 0.195 | 0.013 | 0.064 | 0.028 | -0.112 | -0.050 | 0.090 |
| 206.2 | A | -0.0941 0.3113 -0.1187 | 0.019 | 0.205 | 0.030 | -0.078 | 0.024 | -0.062 | 0.085 |
| 211.6 | A | 0.2117 -0.4908 0.0442 | 0.090 | 0.485 | 0.004 | -0.044 | 0.019 | -0.209 | 0.193 |
| 213.4 | A | -0.4018 0.5158 0.0025 | 0.319 | 0.526 | 0.000 | 0.003 | -0.002 | -0.410 | 0.282 |
| 219.6 | A | 0.1748 -0.1764 -0.0299 | 0.057 | 0.058 | 0.002 | 0.010 | -0.010 | -0.058 | 0.039 |
| 221.5 | A | 0.0558 0.0278 0.0831 | 0.006 | 0.001 | 0.013 | 0.004 | 0.009 | 0.003 | 0.007 |
| 223.2 | A | -0.0566 -0.0431 -0.0041 | 0.006 | 0.003 | 0.000 | 0.000 | 0.000 | 0.004 | 0.003 |
| 226.7 | A | 0.3991 0.3086 0.0018 | 0.279 | 0.167 | 0.000 | 0.001 | 0.001 | 0.216 | 0.149 |
| 229.7 | A | -0.1183 0.0649 0.0046 | 0.024 | 0.007 | 0.000 | 0.001 | -0.001 | -0.013 | 0.010 |
| 236.3 | A | 0.0878 -0.0512 -0.0499 | 0.012 | 0.004 | 0.004 | 0.004 | -0.007 | -0.007 | 0.007 |
| 238.2 | A | 0.0606 -0.0692 0.0360 | 0.006 | 0.008 | 0.002 | -0.004 | 0.003 | -0.007 | 0.005 |
| 261.8 | A | -0.0183 -0.0520 0.5159 | 0.000 | 0.004 | 0.350 | -0.035 | -0.012 | 0.001 | 0.118 |
| 266.2 | A | 0.0419 -0.0589 -0.1092 | 0.002 | 0.004 | 0.015 | 0.008 | -0.006 | -0.003 | 0.007 |
| 291.0 | A | 0.0609 0.0734 0.3356 | 0.004 | 0.006 | 0.120 | 0.026 | 0.022 | 0.005 | 0.043 |
| 294.3 | A | 0.1098 -0.1677 -0.0016 | 0.013 | 0.029 | 0.000 | 0.000 | 0.000 | -0.019 | 0.014 |
| 300.5 | A | -0.2957 0.4340 -0.0355 | 0.087 | 0.188 | 0.001 | -0.015 | 0.010 | -0.128 | 0.092 |
| 302.0 | A | 0.0241 0.1400 0.1960 | 0.001 | 0.019 | 0.038 | 0.027 | 0.005 | 0.003 | 0.019 |
| 304.8 | A | 0.0033 0.0429 0.0723 | 0.000 | 0.002 | 0.005 | 0.003 | 0.000 | 0.000 | 0.002 |
| 333.0 | A | 0.1080 -0.2291 0.0145 | 0.009 | 0.043 | 0.000 | -0.003 | 0.001 | -0.020 | 0.017 |
| 338.1 | A | -0.3404 0.4579 0.0139 | 0.091 | 0.165 | 0.000 | 0.005 | -0.004 | -0.123 | 0.086 |
| 349.8 | A | 0.3793 0.2399 0.0243 | 0.106 | 0.042 | 0.000 | 0.004 | 0.007 | 0.067 | 0.050 |
| 389.5 | A | 0.1751 -0.2390 -0.0046 | 0.018 | 0.034 | 0.000 | 0.001 | 0.000 | -0.025 | 0.017 |
| 393.1 | A | 0.2904 -0.3766 0.0220 | 0.049 | 0.083 | 0.000 | -0.005 | 0.004 | -0.064 | 0.044 |
| 465.2 | A | 0.8827 0.6045 0.1224 | 0.324 | 0.152 | 0.006 | 0.031 | 0.045 | 0.222 | 0.161 |
| 472.0 | A | -0.0233 0.0237 0.0150 | 0.000 | 0.000 | 0.000 | 0.000 | 0.000 | 0.000 | 0.000 |
| 480.2 | A | -0.1174 -0.0442 -0.1352 | 0.005 | 0.001 | 0.007 | 0.002 | 0.006 | 0.002 | 0.004 |
| 482.2 | A | -0.3567 -0.2659 -0.3398 | 0.049 | 0.027 | 0.045 | 0.035 | 0.047 | 0.037 | 0.040 |
| 488.3 | A | -0.0600 -0.0511 0.0089 | 0.001 | 0.001 | 0.000 | 0.000 | 0.000 | 0.001 | 0.001 |
| 489.6 | A | -0.2387 -0.1660 -0.4449 | 0.021 | 0.010 | 0.074 | 0.028 | 0.040 | 0.015 | 0.035 |
| 496.3 | A | 0.2266 0.1639 -0.8317 | 0.019 | 0.010 | 0.253 | -0.050 | -0.069 | 0.014 | 0.094 |
| 507.0 | A | -0.1525 0.1912 0.1169 | 0.008 | 0.013 | 0.005 | 0.008 | -0.006 | -0.010 | 0.009 |
| 512.3 | A | -0.2195 0.0395 0.2852 | 0.017 | 0.001 | 0.028 | 0.004 | -0.021 | -0.003 | 0.015 |
| 513.1 | A | -0.2053 -0.2790 0.5755 | 0.014 | 0.027 | 0.113 | -0.055 | -0.040 | 0.020 | 0.051 |
| 515.4 | A | -0.3669 -0.2098 -0.0646 | 0.046 | 0.015 | 0.001 | 0.005 | 0.008 | 0.026 | 0.021 |
| 546.7 | A | -0.0468 0.0414 0.0054 | 0.001 | 0.001 | 0.000 | 0.000 | 0.000 | -0.001 | 0.000 |

With ε∞, the static permittivity is:

```
12.389  -7.040   0.057
-7.040  17.834  -0.195
 0.057  -0.195   6.014
```

Its principal values are 6.01, 7.57 and 22.66, with a mean of 12.08, of which the lattice gives 75%. It is the value at fixed cell shape, harmonic and at 0 K.

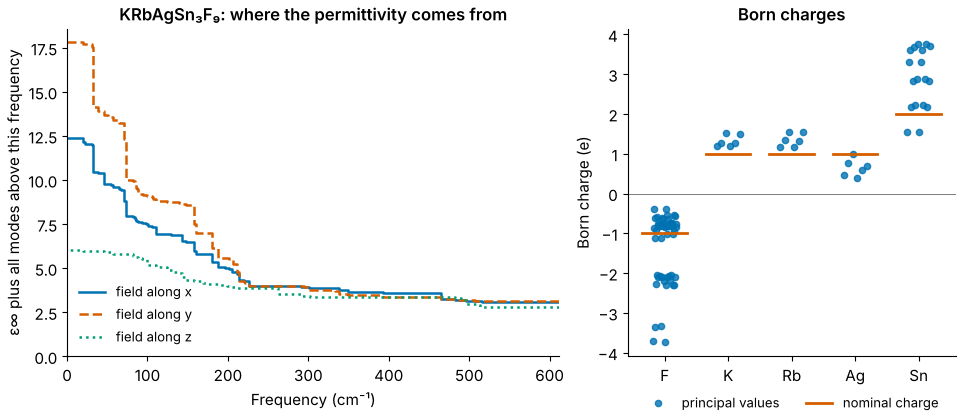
Left: the diagonal entries of the permittivity of ordering F1-1 (P1), as ε∞ plus what each real polar mode adds, summed from the highest mode down, so that they reach the static values at zero frequency. Right: the three principal values of the Born charge of each site, by element.

#### Longitudinal modes

A long longitudinal wave of polarisation carries its own field, which stiffens it. For a wave along the unit vector q, the dynamical matrix gains 4π(e²/4πε₀) (q·p)(q·p)′/(V q·ε∞·q) between any two polar modes. The table has the polar modes' frequencies in cm⁻¹, in order, without that field and for waves along each axis. A row needn't be one mode throughout, since the field mixes them.

| No field | q along x | q along y | q along z |
| --- | --- | --- | --- |
| 20.0 | 20.2 | 20.1 | 20.0 |
| 22.9 | 23.0 | 22.9 | 22.9 |
| 30.7 | 30.7 | 30.7 | 30.7 |
| 31.8 | 33.8 | 34.9 | 31.8 |
| 38.9 | 39.1 | 39.3 | 38.9 |
| 45.6 | 46.9 | 46.0 | 45.8 |
| 50.9 | 51.0 | 51.1 | 50.9 |
| 55.1 | 55.2 | 55.2 | 55.5 |
| 57.1 | 57.4 | 57.4 | 57.2 |
| 65.2 | 65.4 | 65.4 | 65.3 |
| 66.9 | 67.0 | 67.0 | 66.9 |
| 71.2 | 71.7 | 71.6 | 71.2 |
| 72.7 | 77.5 | 78.0 | 72.7 |
| 78.2 | 78.2 | 79.8 | 78.3 |
| 81.9 | 82.0 | 81.9 | 82.0 |
| 82.1 | 82.3 | 82.3 | 82.4 |
| 84.3 | 84.6 | 84.6 | 84.5 |
| 85.1 | 86.2 | 86.0 | 85.1 |
| 86.6 | 86.8 | 87.1 | 86.8 |
| 88.1 | 88.5 | 91.3 | 88.3 |
| 93.0 | 93.3 | 93.0 | 93.2 |
| 93.9 | 94.0 | 95.0 | 94.0 |
| 97.7 | 97.9 | 97.7 | 97.8 |
| 99.8 | 100.0 | 99.8 | 100.5 |
| 100.8 | 101.3 | 101.1 | 102.6 |
| 106.0 | 106.3 | 106.1 | 106.0 |
| 107.0 | 107.0 | 107.9 | 107.0 |
| 110.1 | 110.1 | 110.2 | 110.1 |
| 111.1 | 113.8 | 111.7 | 112.1 |
| 114.1 | 114.6 | 114.2 | 114.1 |
| 119.5 | 119.5 | 119.5 | 119.5 |
| 121.4 | 121.4 | 121.5 | 121.6 |
| 124.2 | 124.2 | 124.2 | 124.5 |
| 124.7 | 124.8 | 124.8 | 125.9 |
| 128.9 | 129.1 | 128.9 | 129.1 |
| 131.0 | 131.0 | 131.2 | 132.3 |
| 133.8 | 133.9 | 133.8 | 133.8 |
| 139.2 | 139.3 | 139.4 | 139.5 |
| 141.2 | 141.2 | 141.2 | 141.4 |
| 143.4 | 145.1 | 143.6 | 145.1 |
| 148.4 | 149.3 | 148.7 | 153.5 |
| 158.1 | 159.9 | 159.7 | 158.2 |
| 160.6 | 164.5 | 166.9 | 160.9 |
| 169.3 | 169.8 | 169.3 | 171.8 |
| 175.5 | 175.5 | 175.5 | 177.9 |
| 179.7 | 183.5 | 183.8 | 179.7 |
| 187.7 | 187.7 | 188.0 | 188.0 |
| 188.2 | 192.3 | 194.7 | 188.6 |
| 196.3 | 196.7 | 196.7 | 196.4 |
| 196.7 | 197.2 | 197.2 | 196.8 |
| 199.2 | 199.3 | 199.2 | 200.2 |
| 201.3 | 201.7 | 202.0 | 201.3 |
| 204.6 | 206.0 | 204.6 | 205.5 |
| 206.2 | 207.3 | 207.4 | 208.4 |
| 211.6 | 212.0 | 212.5 | 211.8 |
| 213.4 | 218.3 | 219.2 | 213.4 |
| 219.6 | 221.3 | 221.5 | 219.7 |
| 221.5 | 222.2 | 223.2 | 221.9 |
| 223.2 | 223.4 | 225.0 | 223.2 |
| 226.7 | 229.5 | 229.7 | 226.7 |
| 229.7 | 235.9 | 236.2 | 229.7 |
| 236.3 | 238.1 | 238.1 | 236.4 |
| 238.2 | 254.7 | 261.1 | 238.3 |
| 261.8 | 261.9 | 264.9 | 265.9 |
| 266.2 | 266.4 | 268.9 | 273.5 |
| 291.0 | 291.2 | 291.2 | 294.3 |
| 294.3 | 294.7 | 294.9 | 296.8 |
| 300.5 | 302.0 | 301.8 | 300.5 |
| 302.0 | 304.8 | 304.8 | 304.4 |
| 304.8 | 305.3 | 313.7 | 308.0 |
| 333.0 | 333.3 | 333.9 | 333.0 |
| 338.1 | 341.4 | 346.8 | 338.1 |
| 349.8 | 357.9 | 361.9 | 349.8 |
| 389.5 | 390.1 | 390.4 | 389.5 |
| 393.1 | 396.9 | 405.6 | 393.1 |
| 465.2 | 472.0 | 472.0 | 465.4 |
| 472.0 | 477.3 | 475.9 | 472.0 |
| 480.2 | 480.4 | 480.2 | 480.3 |
| 482.2 | 487.2 | 486.3 | 483.2 |
| 488.3 | 488.5 | 488.5 | 488.3 |
| 489.6 | 493.7 | 492.2 | 490.8 |
| 496.3 | 501.3 | 498.6 | 505.6 |
| 507.0 | 507.8 | 508.4 | 507.6 |
| 512.3 | 512.6 | 512.3 | 512.5 |
| 513.1 | 513.9 | 514.6 | 515.4 |
| 515.4 | 537.0 | 526.2 | 546.7 |
| 546.7 | 547.1 | 546.8 | 550.8 |

The Lyddane–Sachs–Teller relation checks the bookkeeping: the product of the squared frequencies with the field, over that without it, has to equal ε(0)/ε∞ along q. Along x the product is 4.018, and 12.389/3.084 = 4.018. Along y the product is 5.704, and 17.834/3.126 = 5.704. Along z the product is 2.129, and 6.014/2.825 = 2.129.

Over all directions the highest polar vibration reaches 553 cm⁻¹, against 547 without the field.

#### Error bars

The mean of ε∞ is 3.01 ± 0.01. Worked out again, it changes by 0.003 with ε∞ raised by the program's estimate of its error.

The mean static permittivity is 12.08 ± 0.04. Worked out again, it changes by 0.036 with every frequency raised by 0.08%, as the tests moved the first frozen mode, with its noise added in quadrature; by 0.015 with the Born charges raised by the program's estimate of their error; by 0.003 with ε∞ raised by the program's estimate of its error. In quadrature those give 0.039.

The error bars are numerical, and rounded up. They leave out the functional's own error, which is usually the larger, and all effects of temperature.

### Ordering F1-3 (P1)

#### The electrons' response

A steady field polarises the electrons while the nuclei stay where they are. Density-functional perturbation theory gives that response, local fields included, here in r²SCAN in our DFT code, starting from a mesh of 3×3×2 k-points. The cell is the one that was relaxed for the vibrations, in r²SCAN+rVV10, and the axes are its Cartesian ones. The gap in this run is 2.71 eV.

It returned the following, as our script lays it out, with the sites numbered from 0 in the order F1, F2, F3, F4, F5, F6, F7, F8, F9, F10, F11, F12, F13, F14, F15, F16, F17, F18, K1, K2, Rb1, Rb2, Ag1, Ag2, Sn1, Sn2, Sn3, Sn4, Sn5, Sn6.

```
  ε∞ (high-frequency dielectric tensor):
        3.054694    -0.064997     0.004150
       -0.064997     3.125264    -0.002648
        0.004150    -0.002648     2.828944
  Born effective charges Z* (e; rows j = field, columns β = displacement):
    site 0:
         -0.831098    -0.070981    -0.050743
          0.487253    -3.729098    -0.053332
         -0.030950    -0.005060    -0.375057
    site 1:
         -1.506913     1.266749    -0.005653
          1.252204    -2.483804     0.129253
          0.053957     0.106135    -1.100899
    site 2:
         -1.386494    -0.429809     0.738418
         -0.506559    -1.332158     0.551235
          0.376696     0.278606    -0.986804
    site 3:
         -1.100053    -0.233210     0.572685
         -0.099221    -0.925834     0.234057
          0.463383     0.443791    -1.623925
    site 4:
         -1.007056    -0.148262    -0.365302
         -0.249710    -1.054957    -0.539035
         -0.501549    -0.351976    -1.614740
    site 5:
         -1.201198    -0.216684     0.656465
         -0.068333    -0.877202     0.133203
          0.527083     0.386255    -1.669898
    site 6:
         -1.475566     1.219727    -0.003503
          1.280051    -2.513010    -0.098678
         -0.042743    -0.098051    -1.108244
    site 7:
         -1.705282    -0.256761    -0.834322
         -0.299687    -0.994511    -0.334283
         -0.440583    -0.158483    -0.982202
    site 8:
         -1.068926    -0.126389    -0.451108
         -0.315680    -0.955507    -0.525167
         -0.612976    -0.273221    -1.632879
    site 9:
         -3.213060     1.267027     0.021268
          0.744408    -1.332845    -0.011327
         -0.000151    -0.014229    -0.367331
    site 10:
         -1.137292     0.831933    -0.040668
          0.818735    -1.744606    -0.083430
         -0.107005    -0.025006    -1.001295
    site 11:
         -1.221871    -0.479844    -0.520031
         -0.459706    -1.393157    -0.614680
         -0.318453    -0.367208    -1.024651
    site 12:
         -1.055523    -0.114786     0.433643
         -0.296988    -0.949961     0.496438
          0.598094     0.253837    -1.638273
    site 13:
         -1.222105    -0.234711    -0.689612
         -0.080477    -0.880290    -0.138394
         -0.547190    -0.390897    -1.648651
    site 14:
         -1.034685    -0.157139     0.383736
         -0.268625    -1.058030     0.561537
          0.522414     0.359191    -1.587573
    site 15:
         -1.173953     0.862409     0.032302
          0.828703    -1.715867     0.087727
          0.095407     0.037923    -0.990197
    site 16:
         -1.615792    -0.406902     0.647022
         -0.352864    -0.996118     0.462700
          0.403334     0.262717    -1.023797
    site 17:
         -1.091743    -0.216914    -0.554329
         -0.087897    -0.913214    -0.221125
         -0.447026    -0.437049    -1.638226
    site 18:
          1.251153     0.023229     0.021596
          0.029060     1.212558     0.022780
         -0.037365    -0.027539     1.493633
    site 19:
          1.255406     0.021482    -0.022040
          0.025533     1.210846    -0.030112
          0.020587     0.035039     1.491156
    site 20:
          1.269801     0.067975     0.010503
          0.065874     1.228055     0.046704
         -0.008995    -0.023926     1.559053
    site 21:
          1.263260     0.067628     0.004725
          0.060566     1.239193    -0.044814
          0.033408     0.009629     1.553929
    site 22:
          0.934825     0.075752    -0.022257
          0.078205     0.827582    -0.024666
         -0.001853    -0.011680     0.468281
    site 23:
          0.513795     0.142205     0.002795
          0.137156     0.428740    -0.006263
          0.009306     0.001864     0.608587
    site 24:
          3.360401    -0.012594    -0.110354
          0.088046     3.677150     0.178029
         -0.020052     0.026554     1.535712
    site 25:
          2.574395    -0.704348    -0.240320
         -0.590003     3.163636     0.516997
          0.053983    -0.005933     2.921272
    site 26:
          2.740899    -0.621781    -0.325491
         -0.773520     3.191899     0.426144
         -0.002133    -0.068274     2.948721
    site 27:
          3.502416    -0.115176     0.098433
         -0.172401     3.353325    -0.156960
          0.012168    -0.019272     1.585647
    site 28:
          2.914198    -0.659000     0.275424
         -0.791688     3.025920    -0.499147
         -0.027900     0.050789     2.939680
    site 29:
          2.468061    -0.640823     0.336719
         -0.482434     3.291265    -0.465392
         -0.022896     0.025476     2.908973
  Z* charge neutrality: 0.01744869 e pre-enforcement
  ε∞ is read to err by 0.002397, Z* by 0.003291 e
```

This build chooses its own k-points for the field. Its relative estimates, times the values, put the error of ε∞ at 0.0024 and that of the charges at 0.00329 e.

The principal values of the electronic permittivity ε∞ are 2.829, 3.016 and 3.164, with a mean of 3.003. Their square roots, 1.682, 1.737 and 1.779, are the refractive indices well below the gap and above the vibrations.

#### Born charges

A Born charge Z*(αβ) is the dipole along α that appears for each Å that the atom moves along β, which is also the force along β in a field along α. The charges have to sum to zero over the cell. Our DFT code's raw ones missed that by 0.017 e, which it took off itself. The printed tensors come to the following in e, for one atom of each site:

| Site | Atoms | Mean | Principal values of the symmetric part |
| --- | --- | --- | --- |
| F1 | 1 | -1.645 | -3.74 -0.82 -0.37 |
| F2 | 1 | -1.697 | -3.35 -1.11 -0.63 |
| F3 | 1 | -1.235 | -2.22 -0.91 -0.58 |
| F4 | 1 | -1.217 | -2.07 -0.83 -0.76 |
| F5 | 1 | -1.226 | -2.07 -0.83 -0.77 |
| F6 | 1 | -1.249 | -2.14 -0.83 -0.78 |
| F7 | 1 | -1.699 | -3.35 -1.12 -0.63 |
| F8 | 1 | -1.227 | -2.19 -0.90 -0.59 |
| F9 | 1 | -1.219 | -2.13 -0.78 -0.74 |
| F10 | 1 | -1.638 | -3.65 -0.90 -0.37 |
| F11 | 1 | -1.294 | -2.32 -1.02 -0.54 |
| F12 | 1 | -1.213 | -2.15 -0.83 -0.66 |
| F13 | 1 | -1.215 | -2.10 -0.79 -0.75 |
| F14 | 1 | -1.250 | -2.16 -0.82 -0.77 |
| F15 | 1 | -1.227 | -2.09 -0.83 -0.76 |
| F16 | 1 | -1.293 | -2.33 -1.01 -0.54 |
| F17 | 1 | -1.212 | -2.15 -0.86 -0.63 |
| F18 | 1 | -1.214 | -2.05 -0.83 -0.76 |
| K1 | 1 | 1.319 | 1.20 1.26 1.49 |
| K2 | 1 | 1.319 | 1.20 1.27 1.49 |
| Rb1 | 1 | 1.352 | 1.18 1.32 1.56 |
| Rb2 | 1 | 1.352 | 1.18 1.32 1.56 |
| Ag1 | 1 | 0.744 | 0.47 0.79 0.98 |
| Ag2 | 1 | 0.517 | 0.33 0.61 0.62 |
| Sn1 | 1 | 2.858 | 1.53 3.36 3.69 |
| Sn2 | 1 | 2.886 | 2.15 2.83 3.67 |
| Sn3 | 1 | 2.961 | 2.23 2.88 3.77 |
| Sn4 | 1 | 2.814 | 1.58 3.27 3.59 |
| Sn5 | 1 | 2.960 | 2.24 2.87 3.77 |
| Sn6 | 1 | 2.889 | 2.18 2.82 3.67 |

The mean Born charges are -1.33 on F (nominally -1), +1.32 on K (nominally +1), +1.35 on Rb (nominally +1), +0.63 on Ag (nominally +1) and +2.89 on Sn (nominally +2). A Born charge differs from the ion's own charge because electrons shift along the bonds as their lengths change. The nominal charges are only those assumed for the formula, and needn't be the ions' own.

#### The lattice's part

In a slow field the ions move too, along the modes that were calculated for the vibrations at Γ. A mode with the mass-weighted eigenvector e has the dipole p(α) = Σ Z*(αβ) e(β)/√m, summed over the atoms, and adds 4π(e²/4πε₀) p(α) p(β)/(V ω²) to the permittivity, where e²/4πε₀ = 14.400 eV Å.

For the mode that adds most, at 30 cm⁻¹ (A), |p|² is 0.02017 e²/amu, ω² is 0.00328 eV/Å²/amu and V is 546.58 Å³. So it adds 4π × 14.400 × 0.02017/(546.58 × 0.00328) = 2.035 to the trace, or 0.678 to the mean. All the real modes that carry a dipole follow.

| cm⁻¹ | Symmetry | Dipole p (e/√amu) | Δε xx | yy | zz | yz | xz | xy | Mean |
| --- | --- | --- | --- | --- | --- | --- | --- | --- | --- |
| 20.9 | A | -0.0383 0.0177 -0.0031 | 0.303 | 0.065 | 0.002 | -0.011 | 0.024 | -0.140 | 0.123 |
| 22.7 | A | 0.0459 -0.0131 -0.0011 | 0.367 | 0.030 | 0.000 | 0.003 | -0.009 | -0.105 | 0.132 |
| 29.9 | A | 0.0730 -0.1218 -0.0029 | 0.538 | 1.497 | 0.001 | 0.035 | -0.021 | -0.897 | 0.678 |
| 34.9 | A | -0.1053 0.1124 -0.0040 | 0.821 | 0.936 | 0.001 | -0.033 | 0.031 | -0.876 | 0.586 |
| 37.5 | A | 0.0841 -0.1046 -0.0022 | 0.453 | 0.701 | 0.000 | 0.015 | -0.012 | -0.563 | 0.385 |
| 42.6 | A | 0.0890 -0.0333 -0.0006 | 0.393 | 0.055 | 0.000 | 0.001 | -0.003 | -0.147 | 0.149 |
| 49.9 | A | -0.0246 -0.0621 -0.0137 | 0.022 | 0.140 | 0.007 | 0.031 | 0.012 | 0.055 | 0.056 |
| 51.6 | A | -0.0610 -0.1097 -0.0069 | 0.126 | 0.407 | 0.002 | 0.026 | 0.014 | 0.226 | 0.178 |
| 57.2 | A | 0.0006 0.0188 -0.0740 | 0.000 | 0.010 | 0.151 | -0.038 | -0.001 | 0.000 | 0.054 |
| 65.8 | A | 0.0713 -0.0055 0.0043 | 0.106 | 0.001 | 0.000 | 0.000 | 0.006 | -0.008 | 0.036 |
| 67.4 | A | 0.0430 0.0289 -0.0068 | 0.037 | 0.017 | 0.001 | -0.004 | -0.006 | 0.025 | 0.018 |
| 67.7 | A | 0.0125 0.0238 -0.0034 | 0.003 | 0.011 | 0.000 | -0.002 | -0.001 | 0.006 | 0.005 |
| 72.3 | A | -0.2082 0.2420 -0.0103 | 0.746 | 1.009 | 0.002 | -0.043 | 0.037 | -0.868 | 0.586 |
| 76.7 | A | 0.1571 -0.2862 0.0315 | 0.377 | 1.252 | 0.015 | -0.138 | 0.076 | -0.688 | 0.548 |
| 78.5 | A | 0.1267 -0.2173 -0.0397 | 0.235 | 0.691 | 0.023 | 0.126 | -0.074 | -0.403 | 0.316 |
| 80.8 | A | 0.0282 -0.0151 0.0638 | 0.011 | 0.003 | 0.056 | -0.013 | 0.025 | -0.006 | 0.023 |
| 82.6 | A | -0.0837 0.1524 0.0207 | 0.092 | 0.307 | 0.006 | 0.042 | -0.023 | -0.168 | 0.135 |
| 84.0 | A | 0.0133 0.0678 -0.0053 | 0.002 | 0.059 | 0.000 | -0.005 | -0.001 | 0.011 | 0.020 |
| 84.7 | A | 0.0743 -0.1106 -0.0156 | 0.069 | 0.154 | 0.003 | 0.022 | -0.015 | -0.103 | 0.075 |
| 89.3 | A | -0.1086 0.1129 0.1065 | 0.133 | 0.144 | 0.128 | 0.136 | -0.131 | -0.138 | 0.135 |
| 93.4 | A | -0.0757 0.0655 -0.0477 | 0.059 | 0.044 | 0.023 | -0.032 | 0.037 | -0.051 | 0.042 |
| 95.7 | A | 0.0478 -0.0447 0.0179 | 0.023 | 0.020 | 0.003 | -0.008 | 0.008 | -0.021 | 0.015 |
| 97.7 | A | -0.0528 0.0476 0.0368 | 0.026 | 0.021 | 0.013 | 0.017 | -0.018 | -0.024 | 0.020 |
| 99.2 | A | 0.0602 -0.0753 0.0418 | 0.033 | 0.052 | 0.016 | -0.029 | 0.023 | -0.042 | 0.034 |
| 103.6 | A | -0.0835 0.0172 0.0076 | 0.059 | 0.002 | 0.000 | 0.001 | -0.005 | -0.012 | 0.020 |
| 106.4 | A | 0.0299 0.0566 0.0210 | 0.007 | 0.025 | 0.004 | 0.009 | 0.005 | 0.013 | 0.012 |
| 107.1 | A | 0.0158 -0.0165 0.0065 | 0.002 | 0.002 | 0.000 | -0.001 | 0.001 | -0.002 | 0.001 |
| 111.3 | A | -0.0277 -0.0623 -0.0412 | 0.006 | 0.028 | 0.012 | 0.019 | 0.008 | 0.013 | 0.015 |
| 112.0 | A | -0.0202 -0.0531 -0.0680 | 0.003 | 0.020 | 0.033 | 0.026 | 0.010 | 0.008 | 0.019 |
| 114.2 | A | -0.0058 -0.0979 0.1419 | 0.000 | 0.066 | 0.139 | -0.096 | -0.006 | 0.004 | 0.068 |
| 119.5 | A | 0.1325 0.2287 0.1064 | 0.111 | 0.330 | 0.071 | 0.153 | 0.089 | 0.191 | 0.171 |
| 121.2 | A | 0.0477 0.0931 -0.2011 | 0.014 | 0.053 | 0.248 | -0.115 | -0.059 | 0.027 | 0.105 |
| 122.2 | A | -0.1408 0.0567 -0.0181 | 0.120 | 0.019 | 0.002 | -0.006 | 0.015 | -0.048 | 0.047 |
| 125.8 | A | 0.0405 0.0644 -0.1889 | 0.009 | 0.024 | 0.203 | -0.069 | -0.043 | 0.015 | 0.079 |
| 128.4 | A | -0.0724 -0.0513 -0.0580 | 0.029 | 0.014 | 0.018 | 0.016 | 0.023 | 0.020 | 0.020 |
| 133.0 | A | 0.0963 -0.0439 -0.1630 | 0.047 | 0.010 | 0.135 | 0.036 | -0.080 | -0.021 | 0.064 |
| 134.6 | A | -0.0746 0.0400 0.0996 | 0.028 | 0.008 | 0.049 | 0.020 | -0.037 | -0.015 | 0.028 |
| 137.7 | A | 0.1326 -0.0371 0.1047 | 0.084 | 0.007 | 0.052 | -0.018 | 0.066 | -0.023 | 0.047 |
| 140.7 | A | 0.1067 0.0526 -0.1578 | 0.052 | 0.013 | 0.113 | -0.038 | -0.077 | 0.026 | 0.059 |
| 141.2 | A | 0.1536 -0.0050 0.1070 | 0.106 | 0.000 | 0.052 | -0.002 | 0.074 | -0.003 | 0.053 |
| 145.4 | A | 0.2617 0.1872 0.0497 | 0.292 | 0.149 | 0.011 | 0.040 | 0.055 | 0.209 | 0.151 |
| 160.5 | A | 0.2166 -0.3261 -0.1101 | 0.164 | 0.371 | 0.042 | 0.125 | -0.083 | -0.247 | 0.193 |
| 161.8 | A | 0.3545 -0.5397 0.0971 | 0.432 | 1.002 | 0.032 | -0.180 | 0.118 | -0.658 | 0.489 |
| 166.8 | A | 0.0147 -0.0578 0.1894 | 0.001 | 0.011 | 0.116 | -0.035 | 0.009 | -0.003 | 0.043 |
| 173.8 | A | 0.0560 -0.0328 -0.1383 | 0.009 | 0.003 | 0.057 | 0.014 | -0.023 | -0.005 | 0.023 |
| 179.1 | A | -0.2911 0.3815 -0.0522 | 0.238 | 0.409 | 0.008 | -0.056 | 0.043 | -0.312 | 0.218 |
| 184.3 | A | 0.2656 -0.4661 0.0086 | 0.187 | 0.576 | 0.000 | -0.011 | 0.006 | -0.328 | 0.254 |
| 186.6 | A | -0.3706 0.2814 0.0728 | 0.355 | 0.205 | 0.014 | 0.053 | -0.070 | -0.270 | 0.191 |
| 194.4 | A | -0.0760 0.0916 -0.0432 | 0.014 | 0.020 | 0.004 | -0.009 | 0.008 | -0.017 | 0.013 |
| 195.6 | A | -0.0342 0.2416 0.0145 | 0.003 | 0.137 | 0.000 | 0.008 | -0.001 | -0.019 | 0.047 |
| 197.4 | A | 0.1139 -0.0308 0.0084 | 0.030 | 0.002 | 0.000 | -0.001 | 0.002 | -0.008 | 0.011 |
| 199.3 | A | -0.0217 0.0622 0.0919 | 0.001 | 0.009 | 0.019 | 0.013 | -0.005 | -0.003 | 0.010 |
| 202.3 | A | 0.0268 0.3322 0.1286 | 0.002 | 0.243 | 0.036 | 0.094 | 0.008 | 0.020 | 0.094 |
| 204.0 | A | -0.0431 0.0881 -0.2238 | 0.004 | 0.017 | 0.108 | -0.043 | 0.021 | -0.008 | 0.043 |
| 210.0 | A | 0.2516 -0.2936 0.0422 | 0.129 | 0.176 | 0.004 | -0.025 | 0.022 | -0.151 | 0.103 |
| 212.5 | A | 0.4883 -0.5607 -0.0184 | 0.475 | 0.627 | 0.001 | 0.021 | -0.018 | -0.546 | 0.368 |
| 218.9 | A | -0.3377 -0.2834 0.0022 | 0.214 | 0.151 | 0.000 | -0.001 | -0.001 | 0.180 | 0.122 |
| 221.3 | A | -0.1000 -0.2479 0.0112 | 0.018 | 0.113 | 0.000 | -0.005 | -0.002 | 0.046 | 0.044 |
| 222.3 | A | 0.1526 0.0457 0.0052 | 0.042 | 0.004 | 0.000 | 0.000 | 0.001 | 0.013 | 0.015 |
| 226.2 | A | -0.2651 0.2235 0.0538 | 0.124 | 0.088 | 0.005 | 0.021 | -0.025 | -0.104 | 0.072 |
| 233.1 | A | -0.0013 0.0935 -0.0296 | 0.000 | 0.014 | 0.001 | -0.005 | 0.000 | 0.000 | 0.005 |
| 237.1 | A | 0.0147 0.0129 0.0077 | 0.000 | 0.000 | 0.000 | 0.000 | 0.000 | 0.000 | 0.000 |
| 237.5 | A | -0.0636 -0.1038 -0.0523 | 0.006 | 0.017 | 0.004 | 0.009 | 0.005 | 0.011 | 0.009 |
| 262.7 | A | 0.0005 0.0175 -0.5298 | 0.000 | 0.000 | 0.366 | -0.012 | 0.000 | 0.000 | 0.122 |
| 269.0 | A | -0.1158 0.0085 0.0083 | 0.017 | 0.000 | 0.000 | 0.000 | -0.001 | -0.001 | 0.006 |
| 288.0 | A | 0.0426 -0.0550 0.3504 | 0.002 | 0.003 | 0.133 | -0.021 | 0.016 | -0.003 | 0.046 |
| 291.6 | A | -0.0051 0.1382 0.0083 | 0.000 | 0.020 | 0.000 | 0.001 | 0.000 | -0.001 | 0.007 |
| 301.3 | A | -0.3605 0.3757 0.1054 | 0.129 | 0.140 | 0.011 | 0.039 | -0.038 | -0.134 | 0.093 |
| 302.6 | A | -0.2009 0.2555 -0.1383 | 0.040 | 0.064 | 0.019 | -0.035 | 0.027 | -0.050 | 0.041 |
| 304.1 | A | 0.0758 -0.1796 -0.0301 | 0.006 | 0.031 | 0.001 | 0.005 | -0.002 | -0.013 | 0.013 |
| 332.5 | A | 0.0230 -0.0400 -0.0103 | 0.000 | 0.001 | 0.000 | 0.000 | 0.000 | -0.001 | 0.001 |
| 336.1 | A | 0.3694 -0.4839 0.0029 | 0.109 | 0.187 | 0.000 | -0.001 | 0.001 | -0.142 | 0.098 |
| 362.5 | A | 0.2135 0.4182 -0.0032 | 0.031 | 0.120 | 0.000 | -0.001 | 0.000 | 0.061 | 0.050 |
| 388.8 | A | 0.1075 -0.1661 0.0001 | 0.007 | 0.016 | 0.000 | 0.000 | 0.000 | -0.011 | 0.008 |
| 391.4 | A | -0.3051 0.3999 0.0013 | 0.055 | 0.094 | 0.000 | 0.000 | 0.000 | -0.072 | 0.050 |
| 466.3 | A | 0.8833 0.5860 0.0489 | 0.323 | 0.142 | 0.001 | 0.012 | 0.018 | 0.214 | 0.155 |
| 471.5 | A | 0.0729 0.0488 -0.1039 | 0.002 | 0.001 | 0.004 | -0.002 | -0.003 | 0.001 | 0.002 |
| 481.5 | A | -0.2203 -0.1993 0.2329 | 0.019 | 0.015 | 0.021 | -0.018 | -0.020 | 0.017 | 0.018 |
| 485.6 | A | 0.0252 0.0165 0.1668 | 0.000 | 0.000 | 0.011 | 0.001 | 0.002 | 0.000 | 0.004 |
| 492.5 | A | -0.3874 -0.1945 -0.0524 | 0.056 | 0.014 | 0.001 | 0.004 | 0.008 | 0.028 | 0.024 |
| 494.3 | A | -0.1341 0.0136 -0.5053 | 0.007 | 0.000 | 0.094 | -0.003 | 0.025 | -0.001 | 0.034 |
| 495.8 | A | -0.0890 0.0170 0.8441 | 0.003 | 0.000 | 0.261 | 0.005 | -0.027 | -0.001 | 0.088 |
| 504.8 | A | -0.2581 -0.3686 0.3559 | 0.024 | 0.048 | 0.045 | -0.046 | -0.032 | 0.034 | 0.039 |
| 508.8 | A | -0.1907 -0.3217 -0.3739 | 0.013 | 0.036 | 0.049 | 0.042 | 0.025 | 0.021 | 0.032 |
| 512.3 | A | 0.0116 -0.0232 -0.3722 | 0.000 | 0.000 | 0.048 | 0.003 | -0.001 | 0.000 | 0.016 |
| 515.8 | A | -0.3751 -0.0700 -0.0491 | 0.048 | 0.002 | 0.001 | 0.001 | 0.006 | 0.009 | 0.017 |
| 546.1 | A | 0.0404 0.0848 0.0082 | 0.000 | 0.002 | 0.000 | 0.000 | 0.000 | 0.001 | 0.001 |

With ε∞, the static permittivity is:

```
12.337  -7.042   0.041
-7.042  16.652   0.031
 0.041   0.031   5.946
```

Its principal values are 5.94, 7.13 and 21.86, with a mean of 11.64, of which the lattice gives 74%. It is the value at fixed cell shape, harmonic and at 0 K.

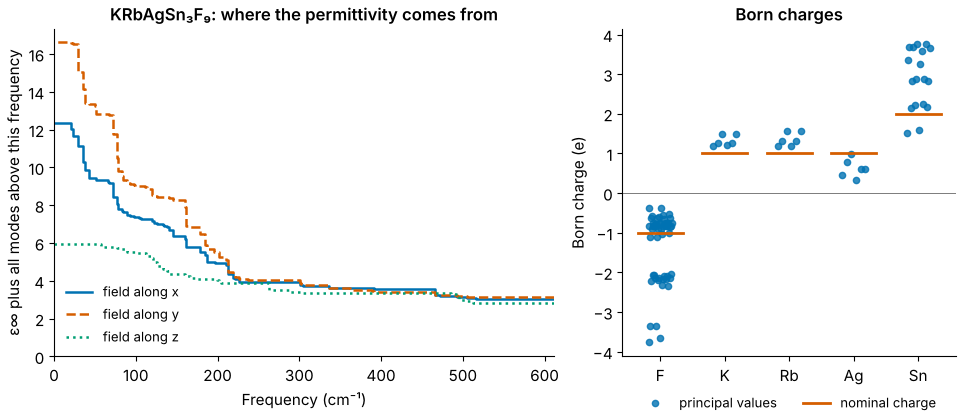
Left: the diagonal entries of the permittivity of ordering F1-3 (P1), as ε∞ plus what each real polar mode adds, summed from the highest mode down, so that they reach the static values at zero frequency. Right: the three principal values of the Born charge of each site, by element.

#### Longitudinal modes

A long longitudinal wave of polarisation carries its own field, which stiffens it. For a wave along the unit vector q, the dynamical matrix gains 4π(e²/4πε₀) (q·p)(q·p)′/(V q·ε∞·q) between any two polar modes. The table has the polar modes' frequencies in cm⁻¹, in order, without that field and for waves along each axis. A row needn't be one mode throughout, since the field mixes them.

| No field | q along x | q along y | q along z |
| --- | --- | --- | --- |
| 20.9 | 21.1 | 20.9 | 20.9 |
| 22.7 | 23.0 | 22.7 | 22.7 |
| 29.9 | 30.4 | 30.9 | 29.9 |
| 34.9 | 35.8 | 35.7 | 34.9 |
| 37.5 | 38.6 | 38.8 | 37.5 |
| 42.6 | 43.7 | 42.7 | 42.6 |
| 49.9 | 49.9 | 50.1 | 49.9 |
| 51.6 | 52.0 | 52.4 | 51.6 |
| 57.2 | 57.2 | 57.2 | 57.8 |
| 65.8 | 66.0 | 65.8 | 65.8 |
| 67.4 | 67.5 | 67.4 | 67.4 |
| 67.7 | 67.7 | 67.7 | 67.7 |
| 72.3 | 74.0 | 73.4 | 72.3 |
| 76.7 | 77.6 | 77.8 | 76.8 |
| 78.5 | 80.3 | 80.8 | 78.6 |
| 80.8 | 81.0 | 81.3 | 81.1 |
| 82.6 | 83.3 | 83.7 | 82.6 |
| 84.0 | 84.0 | 84.3 | 84.0 |
| 84.7 | 85.4 | 87.5 | 84.7 |
| 89.3 | 90.3 | 91.3 | 90.1 |
| 93.4 | 93.9 | 94.0 | 93.6 |
| 95.7 | 95.9 | 95.9 | 95.7 |
| 97.7 | 97.9 | 97.8 | 97.7 |
| 99.2 | 99.5 | 99.7 | 99.3 |
| 103.6 | 104.1 | 103.6 | 103.6 |
| 106.4 | 106.5 | 106.6 | 106.4 |
| 107.1 | 107.2 | 107.2 | 107.1 |
| 111.3 | 111.3 | 111.4 | 111.3 |
| 112.0 | 112.0 | 112.1 | 112.2 |
| 114.2 | 114.2 | 114.5 | 115.0 |
| 119.5 | 120.0 | 120.7 | 119.7 |
| 121.2 | 121.2 | 121.9 | 122.2 |
| 122.2 | 123.1 | 122.8 | 122.9 |
| 125.8 | 125.9 | 126.0 | 127.7 |
| 128.4 | 128.6 | 128.5 | 129.0 |
| 133.0 | 133.3 | 133.1 | 134.0 |
| 134.6 | 134.8 | 134.6 | 135.7 |
| 137.7 | 138.1 | 137.7 | 138.4 |
| 140.7 | 140.8 | 140.8 | 141.1 |
| 141.2 | 142.0 | 141.2 | 144.6 |
| 145.4 | 148.0 | 146.1 | 146.5 |
| 160.5 | 160.8 | 160.8 | 161.0 |
| 161.8 | 166.6 | 166.7 | 162.5 |
| 166.8 | 167.0 | 168.8 | 169.3 |
| 173.8 | 173.8 | 173.8 | 175.7 |
| 179.1 | 180.6 | 180.7 | 179.4 |
| 184.3 | 185.0 | 186.0 | 184.3 |
| 186.6 | 193.0 | 192.0 | 187.0 |
| 194.4 | 195.0 | 194.5 | 194.5 |
| 195.6 | 195.7 | 197.3 | 195.6 |
| 197.4 | 198.3 | 197.7 | 197.4 |
| 199.3 | 199.4 | 199.4 | 199.6 |
| 202.3 | 202.3 | 203.8 | 202.6 |
| 204.0 | 204.0 | 205.1 | 207.8 |
| 210.0 | 210.5 | 210.6 | 210.3 |
| 212.5 | 216.7 | 217.6 | 212.6 |
| 218.9 | 221.1 | 220.7 | 218.9 |
| 221.3 | 222.0 | 222.3 | 221.4 |
| 222.3 | 224.8 | 225.4 | 222.3 |
| 226.2 | 233.1 | 232.9 | 226.3 |
| 233.1 | 237.0 | 237.1 | 233.1 |
| 237.1 | 237.3 | 237.2 | 237.1 |
| 237.5 | 252.5 | 262.4 | 237.7 |
| 262.7 | 262.7 | 264.4 | 269.0 |
| 269.0 | 270.3 | 269.1 | 273.5 |
| 288.0 | 288.1 | 288.1 | 291.6 |
| 291.6 | 291.6 | 292.2 | 295.8 |
| 301.3 | 302.2 | 302.1 | 301.7 |
| 302.6 | 304.0 | 303.8 | 304.0 |
| 304.1 | 310.8 | 314.4 | 306.4 |
| 332.5 | 332.5 | 332.5 | 332.5 |
| 336.1 | 343.2 | 347.4 | 336.1 |
| 362.5 | 364.8 | 373.3 | 362.5 |
| 388.8 | 389.0 | 389.2 | 388.8 |
| 391.4 | 395.3 | 405.9 | 391.4 |
| 466.3 | 471.5 | 471.5 | 466.3 |
| 471.5 | 479.1 | 476.7 | 471.7 |
| 481.5 | 485.2 | 484.6 | 482.0 |
| 485.6 | 485.8 | 485.7 | 485.9 |
| 492.5 | 494.1 | 494.2 | 492.5 |
| 494.3 | 495.7 | 494.4 | 494.7 |
| 495.8 | 500.2 | 495.9 | 503.0 |
| 504.8 | 507.1 | 507.0 | 507.2 |
| 508.8 | 511.2 | 512.3 | 511.1 |
| 512.3 | 512.3 | 515.5 | 515.8 |
| 515.8 | 536.3 | 525.4 | 546.1 |
| 546.1 | 546.4 | 546.7 | 549.5 |

The Lyddane–Sachs–Teller relation checks the bookkeeping: the product of the squared frequencies with the field, over that without it, has to equal ε(0)/ε∞ along q. Along x the product is 4.039, and 12.337/3.055 = 4.039. Along y the product is 5.328, and 16.652/3.125 = 5.328. Along z the product is 2.102, and 5.946/2.829 = 2.102.

Over all directions the highest polar vibration reaches 550 cm⁻¹, against 546 without the field.

#### Error bars

The mean of ε∞ is 3.00 ± 0.01. Worked out again, it changes by 0.002 with ε∞ raised by the program's estimate of its error.

The mean static permittivity is 11.64 ± 0.07. Worked out again, it changes by 0.065 with every frequency raised by 0.26%, as the tests moved the first frozen mode, with its noise added in quadrature; by 0.015 with the Born charges raised by the program's estimate of their error; by 0.002 with ε∞ raised by the program's estimate of its error. In quadrature those give 0.067.

The error bars are numerical, and rounded up. They leave out the functional's own error, which is usually the larger, and all effects of temperature.

### Ordering F1-4 (P1)

#### The electrons' response

A steady field polarises the electrons while the nuclei stay where they are. Density-functional perturbation theory gives that response, local fields included, here in r²SCAN in our DFT code, starting from a mesh of 3×3×2 k-points. The cell is the one that was relaxed for the vibrations, in r²SCAN+rVV10, and the axes are its Cartesian ones. The gap in this run is 2.70 eV.

It returned the following, as our script lays it out, with the sites numbered from 0 in the order F1, F2, F3, F4, F5, F6, F7, F8, F9, F10, F11, F12, F13, F14, F15, F16, F17, F18, K1, K2, Rb1, Rb2, Ag1, Ag2, Sn1, Sn2, Sn3, Sn4, Sn5, Sn6.

```
  ε∞ (high-frequency dielectric tensor):
        3.051625    -0.056905    -0.003609
       -0.056905     3.125238     0.006141
       -0.003609     0.006141     2.827176
  Born effective charges Z* (e; rows j = field, columns β = displacement):
    site 0:
         -3.169123     1.230384    -0.058041
          0.738168    -1.333296     0.021998
         -0.002123     0.018801    -0.374403
    site 1:
         -1.444831     1.189182     0.028939
          1.273469    -2.531411     0.090772
          0.064600     0.116130    -1.102214
    site 2:
         -1.693987    -0.393968    -0.634620
         -0.340705    -0.937690    -0.430051
         -0.412413    -0.250207    -1.013878
    site 3:
         -1.046102    -0.173231    -0.356404
         -0.286539    -1.093663    -0.566737
         -0.519257    -0.380277    -1.606385
    site 4:
         -1.065600    -0.228502     0.527470
         -0.098740    -0.906041     0.220352
          0.432921     0.447243    -1.667141
    site 5:
         -1.062998    -0.104509    -0.458584
         -0.279796    -0.948122    -0.485552
         -0.608133    -0.243446    -1.635713
    site 6:
         -1.476891     1.243749    -0.012762
          1.233013    -2.495203    -0.118170
         -0.069444    -0.106056    -1.107670
    site 7:
         -1.211038    -0.484145     0.510364
         -0.472770    -1.414362     0.613720
          0.321735     0.376671    -1.029697
    site 8:
         -1.209913    -0.222369     0.724126
         -0.076841    -0.865648     0.136395
          0.554972     0.371631    -1.633064
    site 9:
         -0.821008    -0.070363     0.072970
          0.472961    -3.717293     0.070819
          0.038952     0.014612    -0.385812
    site 10:
         -1.181607     0.851641    -0.055744
          0.806332    -1.714272    -0.095380
         -0.117070    -0.052658    -0.981292
    site 11:
         -1.758598    -0.232420     0.869478
         -0.285651    -0.991434     0.323691
          0.449425     0.145880    -0.957168
    site 12:
         -1.194640    -0.204411    -0.689287
         -0.065522    -0.859515    -0.135868
         -0.539033    -0.364934    -1.651898
    site 13:
         -1.080327    -0.107706     0.484858
         -0.287414    -0.936799     0.496007
          0.629816     0.249450    -1.647465
    site 14:
         -1.086138    -0.249877    -0.555075
         -0.115661    -0.918615    -0.238614
         -0.453872    -0.457690    -1.640639
    site 15:
         -1.135554     0.833746     0.043073
          0.814859    -1.755954     0.092404
          0.112042     0.036170    -0.989710
    site 16:
         -1.356102    -0.454628    -0.738816
         -0.540587    -1.390806    -0.583567
         -0.368117    -0.289573    -0.969857
    site 17:
         -1.018032    -0.155474     0.341053
         -0.252472    -1.072888     0.518266
          0.504827     0.353323    -1.646718
    site 18:
          1.236780     0.023849    -0.047688
          0.035409     1.227406     0.016789
          0.035095     0.015866     1.505644
    site 19:
          1.240245     0.023568     0.037093
          0.030879     1.223136    -0.009270
         -0.035007    -0.028413     1.501377
    site 20:
          1.286588     0.073905    -0.018586
          0.069530     1.211022    -0.000424
          0.025605     0.032567     1.557543
    site 21:
          1.280636     0.083557     0.019544
          0.071830     1.219919     0.020220
         -0.034323     0.009627     1.549823
    site 22:
          0.922763     0.066268     0.020335
          0.069190     0.808022     0.031133
          0.000820     0.016172     0.451389
    site 23:
          0.541137     0.144851    -0.002499
          0.138337     0.453223     0.011405
         -0.008414     0.002265     0.628482
    site 24:
          3.491169    -0.126532    -0.116082
         -0.170216     3.330827     0.184788
         -0.019218     0.017312     1.580398
    site 25:
          2.413159    -0.646379    -0.328315
         -0.471408     3.336363     0.451103
          0.033870    -0.021361     2.891671
    site 26:
          2.954012    -0.605028    -0.280291
         -0.774260     2.996894     0.510274
          0.028916    -0.050208     2.961448
    site 27:
          3.359590     0.015303     0.122752
          0.111960     3.677118    -0.228403
          0.023468    -0.042925     1.527781
    site 28:
          2.743189    -0.580062     0.339514
         -0.749800     3.200597    -0.420899
         -0.000623     0.070656     2.971017
    site 29:
          2.543221    -0.740398     0.211224
         -0.597553     3.198486    -0.497200
         -0.070018    -0.006627     2.914149
  Z* charge neutrality: 0.01719174 e pre-enforcement
  ε∞ is read to err by 0.002299, Z* by 0.003223 e
```

This build chooses its own k-points for the field. Its relative estimates, times the values, put the error of ε∞ at 0.0023 and that of the charges at 0.00322 e.

The principal values of the electronic permittivity ε∞ are 2.827, 3.021 and 3.156, with a mean of 3.001. Their square roots, 1.681, 1.738 and 1.777, are the refractive indices well below the gap and above the vibrations.

#### Born charges

A Born charge Z*(αβ) is the dipole along α that appears for each Å that the atom moves along β, which is also the force along β in a field along α. The charges have to sum to zero over the cell. Our DFT code's raw ones missed that by 0.017 e, which it took off itself. The printed tensors come to the following in e, for one atom of each site:

| Site | Atoms | Mean | Principal values of the symmetric part |
| --- | --- | --- | --- |
| F1 | 1 | -1.626 | -3.60 -0.91 -0.37 |
| F2 | 1 | -1.693 | -3.34 -1.12 -0.62 |
| F3 | 1 | -1.215 | -2.17 -0.85 -0.62 |
| F4 | 1 | -1.249 | -2.12 -0.84 -0.79 |
| F5 | 1 | -1.213 | -2.05 -0.81 -0.77 |
| F6 | 1 | -1.216 | -2.10 -0.81 -0.74 |
| F7 | 1 | -1.693 | -3.33 -1.12 -0.63 |
| F8 | 1 | -1.218 | -2.17 -0.82 -0.66 |
| F9 | 1 | -1.236 | -2.16 -0.81 -0.74 |
| F10 | 1 | -1.641 | -3.73 -0.82 -0.38 |
| F11 | 1 | -1.292 | -2.32 -1.01 -0.55 |
| F12 | 1 | -1.236 | -2.22 -0.91 -0.57 |
| F13 | 1 | -1.235 | -2.14 -0.82 -0.75 |
| F14 | 1 | -1.222 | -2.14 -0.80 -0.73 |
| F15 | 1 | -1.215 | -2.07 -0.81 -0.77 |
| F16 | 1 | -1.294 | -2.33 -1.01 -0.54 |
| F17 | 1 | -1.239 | -2.25 -0.90 -0.57 |
| F18 | 1 | -1.246 | -2.09 -0.85 -0.80 |
| K1 | 1 | 1.323 | 1.20 1.26 1.51 |
| K2 | 1 | 1.322 | 1.20 1.26 1.50 |
| Rb1 | 1 | 1.352 | 1.17 1.33 1.56 |
| Rb2 | 1 | 1.350 | 1.17 1.33 1.55 |
| Ag1 | 1 | 0.727 | 0.45 0.78 0.95 |
| Ag2 | 1 | 0.541 | 0.35 0.63 0.65 |
| Sn1 | 1 | 2.801 | 1.57 3.24 3.59 |
| Sn2 | 1 | 2.880 | 2.15 2.81 3.68 |
| Sn3 | 1 | 2.971 | 2.28 2.89 3.75 |
| Sn4 | 1 | 2.855 | 1.52 3.35 3.70 |
| Sn5 | 1 | 2.972 | 2.27 2.90 3.75 |
| Sn6 | 1 | 2.885 | 2.12 2.84 3.70 |

The mean Born charges are -1.33 on F (nominally -1), +1.32 on K (nominally +1), +1.35 on Rb (nominally +1), +0.63 on Ag (nominally +1) and +2.89 on Sn (nominally +2). A Born charge differs from the ion's own charge because electrons shift along the bonds as their lengths change. The nominal charges are only those assumed for the formula, and needn't be the ions' own.

#### The lattice's part

In a slow field the ions move too, along the modes that were calculated for the vibrations at Γ. A mode with the mass-weighted eigenvector e has the dipole p(α) = Σ Z*(αβ) e(β)/√m, summed over the atoms, and adds 4π(e²/4πε₀) p(α) p(β)/(V ω²) to the permittivity, where e²/4πε₀ = 14.400 eV Å.

For the mode that adds most, at 30 cm⁻¹ (A), |p|² is 0.02755 e²/amu, ω² is 0.00339 eV/Å²/amu and V is 547.03 Å³. So it adds 4π × 14.400 × 0.02755/(547.03 × 0.00339) = 2.691 to the trace, or 0.897 to the mean. All the real modes that carry a dipole follow.

| cm⁻¹ | Symmetry | Dipole p (e/√amu) | Δε xx | yy | zz | yz | xz | xy | Mean |
| --- | --- | --- | --- | --- | --- | --- | --- | --- | --- |
| 21.1 | A | -0.0188 0.0003 -0.0004 | 0.071 | 0.000 | 0.000 | 0.000 | 0.001 | -0.001 | 0.024 |
| 22.8 | A | -0.0263 -0.0066 0.0081 | 0.120 | 0.007 | 0.011 | -0.009 | -0.037 | 0.030 | 0.046 |
| 30.3 | A | -0.0848 0.1427 0.0003 | 0.703 | 1.988 | 0.000 | 0.005 | -0.003 | -1.182 | 0.897 |
| 34.8 | A | 0.1136 -0.1059 -0.0056 | 0.956 | 0.832 | 0.002 | 0.044 | -0.047 | -0.892 | 0.597 |
| 38.3 | A | 0.0726 -0.0877 0.0034 | 0.323 | 0.471 | 0.001 | -0.018 | 0.015 | -0.390 | 0.265 |
| 47.0 | A | -0.0924 0.0001 0.0033 | 0.348 | 0.000 | 0.000 | 0.000 | -0.012 | 0.000 | 0.116 |
| 49.8 | A | -0.0254 -0.0029 -0.0474 | 0.023 | 0.000 | 0.081 | 0.005 | 0.044 | 0.003 | 0.035 |
| 54.3 | A | -0.0268 -0.1019 0.0545 | 0.022 | 0.317 | 0.091 | -0.170 | -0.045 | 0.083 | 0.143 |
| 55.2 | A | -0.0113 -0.0621 -0.0809 | 0.004 | 0.114 | 0.194 | 0.149 | 0.027 | 0.021 | 0.104 |
| 64.5 | A | 0.0514 -0.1200 -0.0083 | 0.057 | 0.311 | 0.002 | 0.022 | -0.009 | -0.133 | 0.123 |
| 67.1 | A | -0.0366 0.0518 -0.0120 | 0.027 | 0.054 | 0.003 | -0.012 | 0.009 | -0.038 | 0.028 |
| 69.3 | A | 0.0247 -0.0082 -0.0217 | 0.011 | 0.001 | 0.009 | 0.003 | -0.010 | -0.004 | 0.007 |
| 71.7 | A | -0.1486 0.3154 0.0295 | 0.386 | 1.740 | 0.015 | 0.163 | -0.077 | -0.820 | 0.714 |
| 75.8 | A | -0.1561 0.0502 0.0442 | 0.382 | 0.040 | 0.031 | 0.035 | -0.108 | -0.123 | 0.151 |
| 79.0 | A | -0.1154 0.1519 0.0446 | 0.192 | 0.333 | 0.029 | 0.098 | -0.074 | -0.252 | 0.184 |
| 81.1 | A | 0.0548 -0.0516 -0.0520 | 0.041 | 0.036 | 0.037 | 0.037 | -0.039 | -0.039 | 0.038 |
| 82.7 | A | 0.2096 -0.2545 0.1336 | 0.578 | 0.852 | 0.235 | -0.447 | 0.368 | -0.702 | 0.555 |
| 84.4 | A | 0.0462 -0.0655 0.0579 | 0.027 | 0.054 | 0.042 | -0.048 | 0.034 | -0.038 | 0.041 |
| 87.1 | A | 0.0153 -0.0546 -0.0075 | 0.003 | 0.035 | 0.001 | 0.005 | -0.001 | -0.010 | 0.013 |
| 88.0 | A | -0.0129 0.0314 0.0438 | 0.002 | 0.011 | 0.022 | 0.016 | -0.007 | -0.005 | 0.012 |
| 91.1 | A | 0.0674 -0.0297 -0.0593 | 0.049 | 0.010 | 0.038 | 0.019 | -0.043 | -0.022 | 0.032 |
| 95.0 | A | 0.0142 -0.0353 0.0162 | 0.002 | 0.012 | 0.003 | -0.006 | 0.002 | -0.005 | 0.006 |
| 96.4 | A | 0.0621 -0.0116 0.0529 | 0.037 | 0.001 | 0.027 | -0.006 | 0.032 | -0.007 | 0.022 |
| 98.9 | A | 0.1000 -0.1347 -0.0202 | 0.092 | 0.167 | 0.004 | 0.025 | -0.019 | -0.124 | 0.087 |
| 101.8 | A | 0.0520 0.0715 -0.0097 | 0.024 | 0.044 | 0.001 | -0.006 | -0.004 | 0.032 | 0.023 |
| 103.4 | A | 0.0022 0.0754 0.0094 | 0.000 | 0.048 | 0.001 | 0.006 | 0.000 | 0.001 | 0.016 |
| 105.4 | A | 0.0235 -0.0382 0.0531 | 0.004 | 0.012 | 0.023 | -0.016 | 0.010 | -0.007 | 0.013 |
| 110.4 | A | 0.0532 0.1275 -0.0039 | 0.021 | 0.120 | 0.000 | -0.004 | -0.002 | 0.050 | 0.047 |
| 114.3 | A | 0.0176 0.0849 0.0137 | 0.002 | 0.050 | 0.001 | 0.008 | 0.002 | 0.010 | 0.018 |
| 117.6 | A | -0.0476 -0.2200 0.0152 | 0.015 | 0.315 | 0.002 | -0.022 | -0.005 | 0.068 | 0.110 |
| 118.0 | A | -0.1331 -0.0574 0.0818 | 0.114 | 0.021 | 0.043 | -0.030 | -0.070 | 0.049 | 0.060 |
| 121.6 | A | 0.0442 -0.1115 -0.1730 | 0.012 | 0.076 | 0.182 | 0.117 | -0.046 | -0.030 | 0.090 |
| 123.1 | A | 0.1212 -0.0345 0.1945 | 0.087 | 0.007 | 0.225 | -0.040 | 0.140 | -0.025 | 0.106 |
| 125.9 | A | 0.0508 -0.0308 0.0121 | 0.015 | 0.005 | 0.001 | -0.002 | 0.003 | -0.009 | 0.007 |
| 129.8 | A | -0.0345 -0.0377 -0.0386 | 0.006 | 0.008 | 0.008 | 0.008 | 0.007 | 0.007 | 0.007 |
| 131.4 | A | -0.0646 0.0997 -0.0681 | 0.022 | 0.052 | 0.024 | -0.035 | 0.023 | -0.034 | 0.033 |
| 136.1 | A | -0.0159 0.0879 -0.1215 | 0.001 | 0.038 | 0.072 | -0.052 | 0.009 | -0.007 | 0.037 |
| 137.7 | A | -0.0597 0.1029 0.1131 | 0.017 | 0.050 | 0.061 | 0.055 | -0.032 | -0.029 | 0.043 |
| 138.9 | A | -0.1815 -0.0923 -0.0590 | 0.154 | 0.040 | 0.016 | 0.025 | 0.050 | 0.078 | 0.070 |
| 143.5 | A | -0.1030 -0.1061 -0.2475 | 0.046 | 0.049 | 0.268 | 0.115 | 0.111 | 0.048 | 0.121 |
| 146.4 | A | -0.3086 -0.0837 0.1910 | 0.400 | 0.029 | 0.153 | -0.067 | -0.247 | 0.108 | 0.194 |
| 159.0 | A | 0.3687 -0.5856 -0.0422 | 0.484 | 1.221 | 0.006 | 0.088 | -0.055 | -0.769 | 0.570 |
| 160.0 | A | 0.1262 -0.1815 0.1049 | 0.056 | 0.116 | 0.039 | -0.067 | 0.047 | -0.080 | 0.070 |
| 166.9 | A | -0.0503 0.1093 0.1300 | 0.008 | 0.039 | 0.055 | 0.046 | -0.021 | -0.018 | 0.034 |
| 174.7 | A | -0.0316 0.0057 -0.1684 | 0.003 | 0.000 | 0.084 | -0.003 | 0.016 | -0.001 | 0.029 |
| 178.9 | A | -0.3804 0.5299 0.0358 | 0.407 | 0.789 | 0.004 | 0.053 | -0.038 | -0.567 | 0.400 |
| 186.1 | A | -0.1543 0.2507 0.0180 | 0.062 | 0.163 | 0.001 | 0.012 | -0.007 | -0.100 | 0.075 |
| 189.4 | A | 0.3310 -0.2244 0.0688 | 0.275 | 0.126 | 0.012 | -0.039 | 0.057 | -0.186 | 0.138 |
| 193.1 | A | 0.1709 -0.1503 0.0142 | 0.071 | 0.054 | 0.000 | -0.005 | 0.006 | -0.062 | 0.042 |
| 196.6 | A | -0.0455 0.2911 -0.0040 | 0.005 | 0.197 | 0.000 | -0.003 | 0.000 | -0.031 | 0.067 |
| 198.5 | A | 0.0420 -0.0868 0.0193 | 0.004 | 0.017 | 0.001 | -0.004 | 0.002 | -0.008 | 0.007 |
| 201.5 | A | 0.0238 0.0811 -0.1213 | 0.001 | 0.015 | 0.033 | -0.022 | -0.006 | 0.004 | 0.016 |
| 204.4 | A | 0.0067 -0.2696 0.2144 | 0.000 | 0.157 | 0.099 | -0.124 | 0.003 | -0.004 | 0.085 |
| 205.7 | A | -0.0809 -0.2601 -0.0841 | 0.014 | 0.144 | 0.015 | 0.046 | 0.014 | 0.045 | 0.058 |
| 208.9 | A | -0.3504 0.4088 0.0393 | 0.253 | 0.345 | 0.003 | 0.033 | -0.028 | -0.295 | 0.200 |
| 210.4 | A | 0.4461 -0.4719 -0.0192 | 0.405 | 0.453 | 0.001 | 0.018 | -0.017 | -0.428 | 0.286 |
| 219.6 | A | -0.1181 -0.2590 0.0086 | 0.026 | 0.125 | 0.000 | -0.004 | -0.002 | 0.057 | 0.050 |
| 220.2 | A | -0.3298 -0.2377 0.0030 | 0.202 | 0.105 | 0.000 | -0.001 | -0.002 | 0.145 | 0.102 |
| 220.5 | A | 0.0044 0.0795 0.0470 | 0.000 | 0.012 | 0.004 | 0.007 | 0.000 | 0.001 | 0.005 |
| 228.1 | A | 0.2719 -0.2498 0.0631 | 0.128 | 0.108 | 0.007 | -0.027 | 0.030 | -0.117 | 0.081 |
| 232.0 | A | 0.0387 0.0187 0.0554 | 0.003 | 0.001 | 0.005 | 0.002 | 0.004 | 0.001 | 0.003 |
| 235.9 | A | -0.0021 0.0258 -0.0145 | 0.000 | 0.001 | 0.000 | -0.001 | 0.000 | 0.000 | 0.000 |
| 239.5 | A | -0.1041 -0.1401 0.0605 | 0.017 | 0.031 | 0.006 | -0.013 | -0.010 | 0.023 | 0.018 |
| 261.6 | A | -0.0316 -0.0280 -0.5073 | 0.001 | 0.001 | 0.338 | 0.019 | 0.021 | 0.001 | 0.114 |
| 265.0 | A | -0.1088 -0.0014 0.1280 | 0.015 | 0.000 | 0.021 | 0.000 | -0.018 | 0.000 | 0.012 |
| 288.4 | A | 0.0581 -0.0866 -0.3591 | 0.004 | 0.008 | 0.139 | 0.034 | -0.023 | -0.005 | 0.050 |
| 295.4 | A | -0.0118 -0.1059 0.0078 | 0.000 | 0.012 | 0.000 | -0.001 | 0.000 | 0.001 | 0.004 |
| 298.5 | A | -0.3865 0.4423 -0.0621 | 0.151 | 0.197 | 0.004 | -0.028 | 0.024 | -0.173 | 0.117 |
| 303.0 | A | -0.0448 0.0192 0.1590 | 0.002 | 0.000 | 0.025 | 0.003 | -0.007 | -0.001 | 0.009 |
| 303.4 | A | -0.0407 0.1729 0.0256 | 0.002 | 0.029 | 0.001 | 0.004 | -0.001 | -0.007 | 0.010 |
| 332.3 | A | 0.1538 -0.2009 0.0228 | 0.019 | 0.033 | 0.000 | -0.004 | 0.003 | -0.025 | 0.018 |
| 337.5 | A | -0.3543 0.4426 0.0049 | 0.099 | 0.155 | 0.000 | 0.002 | -0.001 | -0.124 | 0.085 |
| 360.3 | A | -0.2151 -0.4092 -0.0003 | 0.032 | 0.116 | 0.000 | 0.000 | 0.000 | 0.061 | 0.049 |
| 388.4 | A | 0.0255 -0.0049 0.0234 | 0.000 | 0.000 | 0.000 | 0.000 | 0.000 | 0.000 | 0.000 |
| 390.1 | A | 0.2741 -0.4726 0.0048 | 0.044 | 0.132 | 0.000 | -0.001 | 0.001 | -0.077 | 0.059 |
| 462.9 | A | 0.8523 0.5358 -0.0875 | 0.305 | 0.121 | 0.003 | -0.020 | -0.031 | 0.192 | 0.143 |
| 472.1 | A | 0.0959 0.0753 0.1949 | 0.004 | 0.002 | 0.015 | 0.006 | 0.008 | 0.003 | 0.007 |
| 479.9 | A | -0.2473 -0.2067 -0.2675 | 0.024 | 0.017 | 0.028 | 0.022 | 0.026 | 0.020 | 0.023 |
| 482.8 | A | -0.2924 -0.2232 0.0115 | 0.033 | 0.019 | 0.000 | -0.001 | -0.001 | 0.025 | 0.017 |
| 490.6 | A | 0.3818 0.1551 -0.2793 | 0.054 | 0.009 | 0.029 | -0.016 | -0.040 | 0.022 | 0.031 |
| 492.1 | A | -0.0437 -0.1194 -0.2870 | 0.001 | 0.005 | 0.031 | 0.013 | 0.005 | 0.002 | 0.012 |
| 494.8 | A | -0.1027 -0.0003 -0.8824 | 0.004 | 0.000 | 0.286 | 0.000 | 0.033 | 0.000 | 0.097 |
| 504.6 | A | -0.1577 -0.2040 -0.4759 | 0.009 | 0.015 | 0.080 | 0.034 | 0.027 | 0.011 | 0.035 |
| 508.2 | A | 0.2786 0.4274 -0.1606 | 0.027 | 0.064 | 0.009 | -0.024 | -0.016 | 0.041 | 0.033 |
| 512.0 | A | -0.0081 0.0728 -0.4057 | 0.000 | 0.002 | 0.056 | -0.010 | 0.001 | 0.000 | 0.019 |
| 515.2 | A | -0.3694 -0.0482 0.0845 | 0.046 | 0.001 | 0.002 | -0.001 | -0.011 | 0.006 | 0.016 |
| 544.1 | A | 0.0722 0.0912 -0.0068 | 0.002 | 0.003 | 0.000 | 0.000 | 0.000 | 0.002 | 0.001 |

With ε∞, the static permittivity is:

```
11.747  -6.807  -0.061
-6.807  16.633  -0.004
-0.061  -0.004   6.226
```

Its principal values are 6.22, 6.96 and 21.42, with a mean of 11.54, of which the lattice gives 74%. It is the value at fixed cell shape, harmonic and at 0 K.

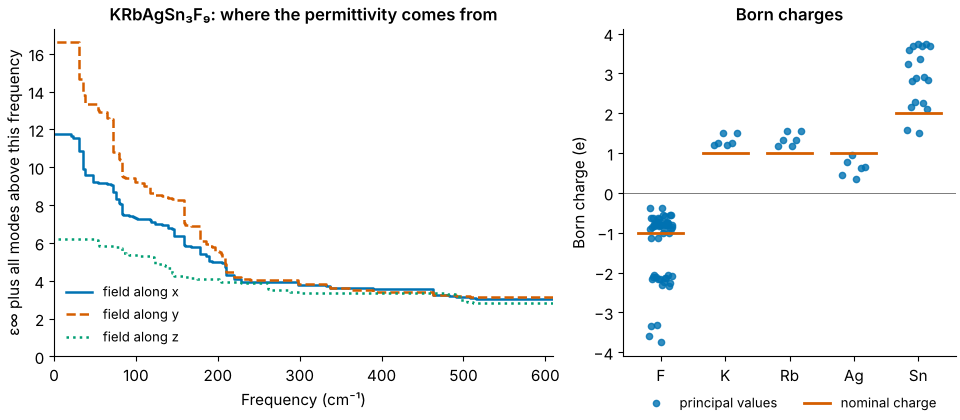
Left: the diagonal entries of the permittivity of ordering F1-4 (P1), as ε∞ plus what each real polar mode adds, summed from the highest mode down, so that they reach the static values at zero frequency. Right: the three principal values of the Born charge of each site, by element.

#### Longitudinal modes

A long longitudinal wave of polarisation carries its own field, which stiffens it. For a wave along the unit vector q, the dynamical matrix gains 4π(e²/4πε₀) (q·p)(q·p)′/(V q·ε∞·q) between any two polar modes. The table has the polar modes' frequencies in cm⁻¹, in order, without that field and for waves along each axis. A row needn't be one mode throughout, since the field mixes them.

| No field | q along x | q along y | q along z |
| --- | --- | --- | --- |
| 21.1 | 21.2 | 21.1 | 21.1 |
| 22.8 | 23.0 | 22.9 | 22.9 |
| 30.3 | 31.0 | 31.8 | 30.3 |
| 34.8 | 36.2 | 35.9 | 34.8 |
| 38.3 | 39.3 | 39.3 | 38.3 |
| 47.0 | 47.9 | 47.0 | 47.0 |
| 49.8 | 49.9 | 49.8 | 50.0 |
| 54.3 | 54.3 | 54.6 | 54.4 |
| 55.2 | 55.2 | 55.5 | 56.2 |
| 64.5 | 64.7 | 65.0 | 64.5 |
| 67.1 | 67.2 | 67.2 | 67.1 |
| 69.3 | 69.3 | 69.3 | 69.3 |
| 71.7 | 72.6 | 74.9 | 71.8 |
| 75.8 | 76.8 | 76.0 | 75.9 |
| 79.0 | 79.6 | 79.8 | 79.1 |
| 81.1 | 81.2 | 81.2 | 81.2 |
| 82.7 | 84.3 | 84.3 | 83.8 |
| 84.4 | 86.7 | 86.7 | 85.2 |
| 87.1 | 87.2 | 87.9 | 87.1 |
| 88.0 | 88.1 | 89.0 | 88.3 |
| 91.1 | 91.6 | 91.2 | 91.4 |
| 95.0 | 95.0 | 95.1 | 95.1 |
| 96.4 | 96.6 | 96.4 | 96.6 |
| 98.9 | 99.6 | 99.8 | 98.9 |
| 101.8 | 102.0 | 102.1 | 101.8 |
| 103.4 | 103.4 | 103.7 | 103.4 |
| 105.4 | 105.5 | 105.5 | 105.6 |
| 110.4 | 110.5 | 110.9 | 110.4 |
| 114.3 | 114.3 | 114.5 | 114.3 |
| 117.6 | 117.6 | 118.0 | 117.6 |
| 118.0 | 118.8 | 119.5 | 118.3 |
| 121.6 | 121.7 | 122.4 | 122.1 |
| 123.1 | 123.7 | 123.2 | 125.8 |
| 125.9 | 126.0 | 125.9 | 126.1 |
| 129.8 | 129.8 | 129.8 | 129.9 |
| 131.4 | 131.6 | 131.8 | 131.7 |
| 136.1 | 136.1 | 136.2 | 136.5 |
| 137.7 | 137.8 | 138.0 | 138.3 |
| 138.9 | 139.7 | 139.2 | 139.1 |
| 143.5 | 143.7 | 143.8 | 145.2 |
| 146.4 | 149.3 | 146.6 | 152.3 |
| 159.0 | 159.9 | 159.9 | 159.0 |
| 160.0 | 164.3 | 165.6 | 161.1 |
| 166.9 | 167.1 | 167.9 | 168.3 |
| 174.7 | 174.7 | 174.7 | 177.1 |
| 178.9 | 182.3 | 183.6 | 179.1 |
| 186.1 | 186.6 | 187.7 | 186.2 |
| 189.4 | 192.0 | 191.2 | 189.7 |
| 193.1 | 195.7 | 193.7 | 193.1 |
| 196.6 | 196.9 | 198.1 | 196.6 |
| 198.5 | 198.6 | 199.1 | 198.5 |
| 201.5 | 201.6 | 201.6 | 202.0 |
| 204.4 | 204.4 | 204.9 | 205.4 |
| 205.7 | 205.7 | 206.5 | 208.0 |
| 208.9 | 209.4 | 209.6 | 209.3 |
| 210.4 | 216.9 | 217.8 | 210.4 |
| 219.6 | 219.7 | 219.9 | 219.6 |
| 220.2 | 220.5 | 220.5 | 220.2 |
| 220.5 | 225.9 | 226.8 | 220.6 |
| 228.1 | 231.9 | 231.9 | 228.3 |
| 232.0 | 235.9 | 235.9 | 232.1 |
| 235.9 | 238.8 | 238.8 | 235.9 |
| 239.5 | 252.5 | 261.3 | 239.7 |
| 261.6 | 261.7 | 264.3 | 264.7 |
| 265.0 | 266.5 | 265.0 | 272.7 |
| 288.4 | 288.5 | 288.7 | 295.4 |
| 295.4 | 295.4 | 295.5 | 296.1 |
| 298.5 | 302.9 | 302.6 | 299.1 |
| 303.0 | 303.3 | 303.0 | 303.4 |
| 303.4 | 307.2 | 312.1 | 306.6 |
| 332.3 | 332.9 | 333.1 | 332.4 |
| 337.5 | 344.2 | 347.1 | 337.5 |
| 360.3 | 362.9 | 370.7 | 360.3 |
| 388.4 | 388.4 | 388.4 | 388.4 |
| 390.1 | 393.0 | 406.6 | 390.1 |
| 462.9 | 471.8 | 471.0 | 463.0 |
| 472.1 | 475.3 | 473.1 | 472.5 |
| 479.9 | 481.1 | 481.0 | 480.6 |
| 482.8 | 486.3 | 486.2 | 482.8 |
| 490.6 | 492.1 | 491.4 | 490.9 |
| 492.1 | 494.5 | 493.7 | 492.3 |
| 494.8 | 499.8 | 494.8 | 501.9 |
| 504.6 | 505.4 | 505.2 | 507.9 |
| 508.2 | 511.2 | 511.9 | 510.1 |
| 512.0 | 512.0 | 515.0 | 515.1 |
| 515.2 | 535.1 | 525.3 | 544.1 |
| 544.1 | 545.0 | 544.9 | 548.7 |

The Lyddane–Sachs–Teller relation checks the bookkeeping: the product of the squared frequencies with the field, over that without it, has to equal ε(0)/ε∞ along q. Along x the product is 3.850, and 11.747/3.052 = 3.850. Along y the product is 5.322, and 16.633/3.125 = 5.322. Along z the product is 2.202, and 6.226/2.827 = 2.202.

Over all directions the highest polar vibration reaches 549 cm⁻¹, against 544 without the field.

#### Error bars

The mean of ε∞ is 3.00 ± 0.01. Worked out again, it changes by 0.002 with ε∞ raised by the program's estimate of its error.

The mean static permittivity is 11.54 ± 0.06. Worked out again, it changes by 0.056 with every frequency raised by 0.22%, as the tests moved the first frozen mode, with its noise added in quadrature; by 0.015 with the Born charges raised by the program's estimate of their error; by 0.002 with ε∞ raised by the program's estimate of its error. In quadrature those give 0.058.

The error bars are numerical, and rounded up. They leave out the functional's own error, which is usually the larger, and all effects of temperature.

Weighted over these orderings, which stand for 99% of the polymorph, the mean of ε∞ is 3.01 ± 0.01, with a spread among them of 0.00, and that of the static permittivity is 11.9 ± 0.1, with a spread among them of 0.2.

```
Our DFT code, r²SCAN, ε∞ and the Born charges: 30 atoms (P1 at rest), 3×3×2 k-points, 500 eV, 7 s on one NVIDIA H100 GPU
Our DFT code, r²SCAN, ε∞ and the Born charges: 30 atoms (P1 at rest), 3×3×2 k-points, 500 eV, 7 s on one NVIDIA H100 GPU
Our DFT code, r²SCAN, ε∞ and the Born charges: 30 atoms (P1 at rest), 3×3×2 k-points, 500 eV, 7 s on one NVIDIA H100 GPU
```

### Limits

The static value is harmonic, at 0 K and fixed cell shape, and leaves out any conduction by ions or electrons.

## Infrared spectrum and reflectivity: polymorph F1 of KRbAgSn3F9

Polymorph F1 of KRbAgSn3F9 has several orderings, and each that is calculated stands for those nearest to it. At 300 K, ordering F1-1 (P1) stands for 66%, ordering F1-3 (P1) stands for 20% and ordering F1-4 (P1) stands for 13% of the polymorph. Orderings that stand for the other 1% weren't taken further.

### Ordering F1-1 (P1)

#### The lines

A vibration absorbs infrared light if it moves charge. Its dipole p is the sum over the atoms of the Born charge times the mass-weighted eigenvector over the root of the mass. The modes are from r²SCAN+rVV10 and the Born charges from r²SCAN, both in our DFT code. A line's strength, averaged over directions, is 974.88 |p|² in km/mol of cells, with p in e/√amu. For the strongest, at 465 cm⁻¹ (A), that is 974.88 × 1.15960 = 1130.5 km/mol, or 565.2 for each of the cell's 2 formula units.

| cm⁻¹ | µm | Symmetry | Strength (km/mol per formula unit) | Share of all (%) | Share along x, y, z (%) | Kinetic energy and motion |
| --- | --- | --- | --- | --- | --- | --- |
| 20.0 | 499.2 | A | 0.801 | 0.0 | 63 34 2 | Ag 55%, Sn 23% |
| 22.9 | 437.0 | A | 0.364 | 0.0 | 84 16 0 | Sn 53%, F 17% |
| 30.7 | 326.1 | A | 1.05 | 0.0 | 32 64 3 | Ag 70%, Sn 18% |
| 31.8 | 314.6 | A | 26.9 | 0.6 | 31 69 0 | Sn 52%, F 37% |
| 38.9 | 256.9 | A | 2.31 | 0.1 | 29 71 0 | Sn 56%, F 26% |
| 45.6 | 219.3 | A | 9.86 | 0.2 | 68 26 6 | Ag 48%, Sn 28%, F 17% |
| 50.9 | 196.3 | A | 1.56 | 0.0 | 11 89 0 | Sn 30%, F 28%, Rb 24% |
| 55.1 | 181.3 | A | 2.63 | 0.1 | 26 13 60 | Sn 45%, F 44% |
| 57.1 | 175.2 | A | 5.55 | 0.1 | 35 60 5 | F 72%, Sn 17% |
| 65.2 | 153.5 | A | 7.23 | 0.2 | 44 51 6 | Sn 43%, Rb 25%, F 21% |
| 66.9 | 149.4 | A | 1.72 | 0.0 | 64 35 2 | Sn 50%, Rb 23%, F 17% |
| 71.2 | 140.4 | A | 40.7 | 0.9 | 42 58 0 | Sn 31%, F 26%, Rb 22% |
| 72.7 | 137.5 | A | 91.7 | 2.1 | 27 73 0 | F 56%, Sn 21% |
| 78.2 | 127.9 | A | 1.89 | 0.0 | 0 66 34 | Ag 31%, F 27%, Rb 21% |
| 81.9 | 122.2 | A | 5.48 | 0.1 | 34 10 55 | Sn 41%, F 30% |
| 82.1 | 121.8 | A | 1.96 | 0.0 | 19 57 24 | F 33%, Sn 23%, K 16% |
| 84.3 | 118.6 | A | 9.67 | 0.2 | 38 52 10 | F 51%, Rb 22%, Sn 18% |
| 85.1 | 117.5 | A | 14.1 | 0.3 | 32 67 1 | F 36%, Rb 25%, Sn 19% |
| 86.6 | 115.5 | A | 6.43 | 0.1 | 5 66 29 | F 54%, Sn 24% |
| 88.1 | 113.5 | A | 13.0 | 0.3 | 10 83 7 | Sn 36%, F 31%, Rb 20% |
| 93.0 | 107.6 | A | 5.15 | 0.1 | 53 2 45 | Sn 35%, Rb 28%, F 24% |
| 93.9 | 106.5 | A | 4.74 | 0.1 | 9 81 10 | Sn 40%, Rb 29%, F 24% |
| 97.7 | 102.3 | A | 2.69 | 0.1 | 70 0 30 | Rb 36%, Sn 29%, F 27% |
| 99.8 | 100.2 | A | 16.5 | 0.4 | 14 3 84 | F 40%, Sn 20%, Rb 18% |
| 100.8 | 99.2 | A | 9.36 | 0.2 | 39 23 39 | F 47%, Sn 32% |
| 106.0 | 94.3 | A | 5.61 | 0.1 | 68 29 3 | F 67%, Sn 26% |
| 107.0 | 93.4 | A | 8.35 | 0.2 | 1 99 0 | F 61%, Sn 15% |
| 110.1 | 90.8 | A | 2.36 | 0.1 | 55 41 4 | F 48%, Sn 28%, Ag 17% |
| 111.1 | 90.0 | A | 37.1 | 0.8 | 69 12 18 | F 36%, Ag 29%, Sn 25% |
| 114.1 | 87.7 | A | 2.03 | 0.0 | 20 57 22 | F 56%, Sn 25%, Rb 15% |
| 119.5 | 83.7 | A | 0.669 | 0.0 | 44 50 6 | K 42%, F 28%, Ag 18% |
| 121.4 | 82.4 | A | 3.41 | 0.1 | 2 30 68 | F 63%, Sn 20% |
| 124.2 | 80.5 | A | 10.0 | 0.2 | 0 1 99 | F 60%, Sn 21% |
| 124.7 | 80.2 | A | 7.19 | 0.2 | 22 25 54 | F 61%, Sn 19% |
| 128.9 | 77.6 | A | 3.82 | 0.1 | 46 11 43 | F 68% |
| 131.0 | 76.4 | A | 13.7 | 0.3 | 0 30 70 | F 62%, Sn 19% |
| 133.8 | 74.7 | A | 1.65 | 0.0 | 97 3 0 | F 49%, Sn 23% |
| 139.2 | 71.8 | A | 9.67 | 0.2 | 29 36 36 | F 35%, Sn 21%, Ag 21% |
| 141.2 | 70.8 | A | 5.05 | 0.1 | 4 25 71 | F 35%, K 22%, Sn 21% |
| 143.4 | 69.7 | A | 56.7 | 1.3 | 57 7 36 | F 43%, K 24%, Sn 21% |
| 148.4 | 67.4 | A | 47.9 | 1.1 | 25 21 54 | F 40%, K 24%, Sn 18% |
| 158.1 | 63.2 | A | 214 | 4.8 | 32 68 0 | F 54%, Rb 20% |
| 160.6 | 62.3 | A | 85.0 | 1.9 | 22 76 2 | F 58%, Rb 19% |
| 169.3 | 59.1 | A | 27.6 | 0.6 | 22 1 77 | F 67%, Ag 24% |
| 175.5 | 57.0 | A | 11.1 | 0.3 | 1 0 99 | F 56%, Ag 25% |
| 179.7 | 55.6 | A | 227 | 5.1 | 34 66 0 | F 80%, Sn 18% |
| 187.7 | 53.3 | A | 78.3 | 1.8 | 0 95 5 | F 82% |
| 188.2 | 53.1 | A | 84.0 | 1.9 | 57 41 1 | F 79% |
| 196.3 | 50.9 | A | 18.0 | 0.4 | 61 37 2 | F 64%, K 22% |
| 196.7 | 50.8 | A | 0.491 | 0.0 | 17 0 83 | F 71%, Sn 15% |
| 199.2 | 50.2 | A | 12.4 | 0.3 | 13 3 84 | F 80% |
| 201.3 | 49.7 | A | 28.1 | 0.6 | 37 63 0 | F 57%, K 28% |
| 204.6 | 48.9 | A | 61.4 | 1.4 | 72 5 24 | F 68%, K 21% |
| 206.2 | 48.5 | A | 58.4 | 1.3 | 7 81 12 | F 59%, K 22%, Sn 17% |
| 211.6 | 47.3 | A | 140 | 3.2 | 16 84 1 | F 65%, K 24% |
| 213.4 | 46.9 | A | 208 | 4.7 | 38 62 0 | F 56%, K 34% |
| 219.6 | 45.5 | A | 30.5 | 0.7 | 49 50 1 | F 85% |
| 221.5 | 45.1 | A | 5.26 | 0.1 | 29 7 64 | F 65%, Sn 31% |
| 223.2 | 44.8 | A | 2.47 | 0.1 | 63 37 0 | F 68%, Sn 28% |
| 226.7 | 44.1 | A | 124 | 2.8 | 63 37 0 | F 77%, Sn 22% |
| 229.7 | 43.5 | A | 8.88 | 0.2 | 77 23 0 | F 95% |
| 236.3 | 42.3 | A | 6.25 | 0.1 | 60 20 19 | F 91% |
| 238.2 | 42.0 | A | 4.75 | 0.1 | 38 49 13 | F 92% |
| 261.8 | 38.2 | A | 131 | 3.0 | 0 1 99 | F 80%, Sn 18% |
| 266.2 | 37.6 | A | 8.36 | 0.2 | 10 20 70 | F 90% |
| 291.0 | 34.4 | A | 59.3 | 1.3 | 3 4 93 | F 94% |
| 294.3 | 34.0 | A | 19.6 | 0.4 | 30 70 0 | F 95% |
| 300.5 | 33.3 | A | 135 | 3.1 | 32 68 0 | F 99%; stretches Sn–F |
| 302.0 | 33.1 | A | 28.6 | 0.6 | 1 33 66 | F 79%, Sn 20% |
| 304.8 | 32.8 | A | 3.45 | 0.1 | 0 26 74 | F 79%, Sn 20% |
| 333.0 | 30.0 | A | 31.4 | 0.7 | 18 82 0 | F 97%; stretches Sn–F |
| 338.1 | 29.6 | A | 159 | 3.6 | 36 64 0 | F 97%; stretches Sn–F |
| 349.8 | 28.6 | A | 98.5 | 2.2 | 71 28 0 | F 100%; stretches Sn–F |
| 389.5 | 25.7 | A | 42.8 | 1.0 | 35 65 0 | F 98%; stretches Sn–F |
| 393.1 | 25.4 | A | 110 | 2.5 | 37 63 0 | F 98%; stretches Sn–F |
| 465.2 | 21.5 | A | 565 | 12.8 | 67 32 1 | F 88%; stretches Sn–F |
| 472.0 | 21.2 | A | 0.648 | 0.0 | 41 42 17 | F 88%; stretches Sn–F |
| 480.2 | 20.8 | A | 16.6 | 0.4 | 41 6 54 | F 87%; stretches Sn–F |
| 482.2 | 20.7 | A | 153 | 3.5 | 41 23 37 | F 88%; stretches Sn–F |
| 488.3 | 20.5 | A | 3.07 | 0.1 | 57 41 1 | F 87%; stretches Sn–F |
| 489.6 | 20.4 | A | 138 | 3.1 | 20 10 70 | F 86%; stretches Sn–F |
| 496.3 | 20.1 | A | 375 | 8.5 | 7 3 90 | F 87%; stretches Sn–F |
| 507.0 | 19.7 | A | 35.8 | 0.8 | 32 50 19 | F 86%; stretches Sn–F |
| 512.3 | 19.5 | A | 63.9 | 1.4 | 37 1 62 | F 86%; stretches Sn–F |
| 513.1 | 19.5 | A | 220 | 5.0 | 9 17 73 | F 87%; stretches Sn–F |
| 515.4 | 19.4 | A | 89.1 | 2.0 | 74 24 2 | F 86%; stretches Sn–F |
| 546.7 | 18.3 | A | 1.92 | 0.0 | 56 44 1 | F 85%, Sn 15%; stretches Sn–F |

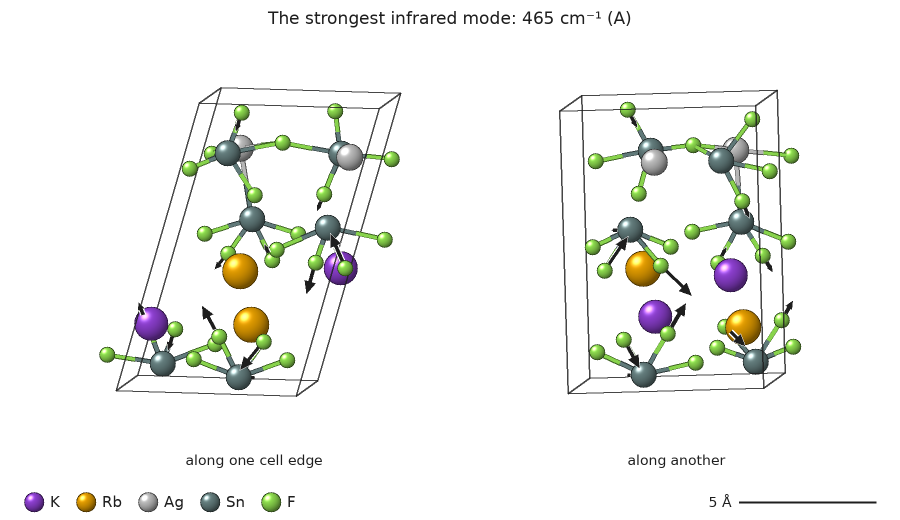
The strongest infrared mode of ordering F1-1 (P1), at 465 cm⁻¹ (A). Its kinetic energy and motion: F 88%; stretches Sn–F. The arrows give the atoms' displacements, much enlarged and seen along two edges of the cell. Those under 15% of the largest are left out.

#### The spectrum

A line's oscillator tensor is S(αβ) = 4π(e²/4πε₀) p(α) p(β)/V, with e²/4πε₀ = 14.400 eV Å and V = 546.01 Å³, times 521.47² to put it in cm⁻². With ε∞, from the permittivity's run, in the last row:

| cm⁻¹ | S xx | yy | zz | yz | xz | xy |
| --- | --- | --- | --- | --- | --- | --- |
| 20.0 | 94 | 51 | 3 | 13 | 17 | 69 |
| 22.9 | 57 | 11 | 0 | 0 | 1 | 24 |
| 30.7 | 63 | 125 | 7 | -29 | 21 | -89 |
| 31.8 | 1523 | 3453 | 2 | -86 | 57 | -2293 |
| 38.9 | 125 | 303 | 0 | -6 | 4 | -195 |
| 45.6 | 1232 | 475 | 117 | -235 | -379 | 765 |
| 50.9 | 32 | 256 | 0 | 10 | -4 | -90 |
| 55.1 | 128 | 65 | 294 | 139 | -194 | -91 |
| 57.1 | 361 | 618 | 47 | -170 | 130 | -472 |
| 65.2 | 586 | 676 | 75 | -224 | 209 | -629 |
| 66.9 | 203 | 111 | 5 | -24 | 32 | -150 |
| 71.2 | 3173 | 4358 | 1 | -59 | 51 | -3718 |
| 72.7 | 4650 | 12307 | 0 | -44 | 27 | -7565 |
| 78.2 | 0 | 229 | 119 | -165 | 7 | -9 |
| 81.9 | 349 | 105 | 561 | -242 | 442 | -191 |
| 82.1 | 68 | 208 | 87 | 135 | 77 | 119 |
| 84.3 | 682 | 932 | 175 | -404 | 345 | -797 |
| 85.1 | 829 | 1747 | 29 | 226 | -156 | -1204 |
| 86.6 | 62 | 788 | 339 | 517 | -145 | -221 |
| 88.1 | 245 | 1996 | 159 | 564 | -198 | -699 |
| 93.0 | 503 | 19 | 429 | -90 | 465 | -98 |
| 93.9 | 79 | 714 | 84 | -245 | 81 | -237 |
| 97.7 | 349 | 1 | 148 | -10 | 227 | -15 |
| 99.8 | 418 | 80 | 2553 | -451 | -1033 | 182 |
| 100.8 | 667 | 393 | 670 | 513 | -669 | -512 |
| 106.0 | 707 | 302 | 27 | -91 | -139 | 462 |
| 107.0 | 11 | 1529 | 4 | -76 | -6 | 130 |
| 110.1 | 239 | 179 | 17 | -56 | 64 | -207 |
| 111.1 | 4740 | 857 | 1267 | 1042 | 2451 | 2016 |
| 114.1 | 76 | 215 | 84 | 134 | 80 | 128 |
| 119.5 | 54 | 62 | 7 | 21 | 19 | 58 |
| 121.4 | 10 | 191 | 430 | -287 | 65 | -43 |
| 124.2 | 2 | 12 | 1838 | -149 | -67 | 5 |
| 124.7 | 287 | 327 | 714 | -483 | -453 | 307 |
| 128.9 | 323 | 76 | 306 | -153 | -315 | 157 |
| 131.0 | 6 | 765 | 1763 | 1161 | 99 | 65 |
| 133.8 | 295 | 9 | 0 | -2 | 12 | -52 |
| 139.2 | 512 | 638 | 637 | -637 | -571 | 572 |
| 141.2 | 39 | 235 | 659 | -394 | -161 | 96 |
| 143.4 | 6002 | 711 | 3779 | -1639 | -4762 | 2065 |
| 148.4 | 2195 | 1897 | 4757 | 3004 | 3231 | 2040 |
| 158.1 | 12629 | 26930 | 94 | 1589 | -1088 | -18442 |
| 160.6 | 3505 | 11889 | 330 | -1980 | 1075 | -6455 |
| 169.3 | 1101 | 48 | 3945 | -436 | 2084 | -230 |
| 175.5 | 26 | 1 | 2033 | 38 | 229 | 4 |
| 179.7 | 14307 | 27673 | 0 | 68 | -49 | -19897 |
| 187.7 | 1 | 13721 | 745 | 3198 | 32 | 138 |
| 188.2 | 8906 | 6420 | 200 | -1135 | 1336 | -7562 |
| 196.3 | 2021 | 1236 | 77 | 309 | -396 | -1580 |
| 196.7 | 15 | 0 | 76 | 2 | 34 | 1 |
| 199.2 | 294 | 63 | 1936 | -349 | 754 | -136 |
| 201.3 | 1905 | 3281 | 16 | 227 | -173 | -2500 |
| 204.6 | 8154 | 527 | 2679 | 1188 | -4674 | -2072 |
| 206.2 | 798 | 8734 | 1270 | -3330 | 1007 | -2640 |
| 211.6 | 4041 | 21709 | 176 | -1955 | 844 | -9366 |
| 213.4 | 14546 | 23978 | 1 | 117 | -91 | -18676 |
| 219.6 | 2752 | 2805 | 81 | 476 | -471 | -2778 |
| 221.5 | 281 | 69 | 622 | 208 | 418 | 140 |
| 223.2 | 288 | 168 | 1 | 16 | 21 | 220 |
| 226.7 | 14353 | 8581 | 0 | 51 | 66 | 11098 |
| 229.7 | 1260 | 380 | 2 | 27 | -49 | -692 |
| 236.3 | 695 | 236 | 224 | 230 | -395 | -405 |
| 238.2 | 331 | 431 | 117 | -225 | 197 | -378 |
| 261.8 | 30 | 244 | 23985 | -2418 | -851 | 86 |
| 266.2 | 159 | 313 | 1075 | 580 | -413 | -223 |
| 291.0 | 334 | 486 | 10152 | 2221 | 1841 | 403 |
| 294.3 | 1086 | 2534 | 0 | 24 | -16 | -1659 |
| 300.5 | 7878 | 16975 | 113 | -1387 | 945 | -11564 |
| 302.0 | 52 | 1767 | 3461 | 2473 | 426 | 304 |
| 304.8 | 1 | 166 | 471 | 279 | 21 | 13 |
| 333.0 | 1051 | 4731 | 19 | -299 | 141 | -2230 |
| 338.1 | 10442 | 18893 | 17 | 575 | -427 | -14046 |
| 349.8 | 12965 | 5187 | 53 | 526 | 831 | 8201 |
| 389.5 | 2764 | 5149 | 2 | 100 | -73 | -3773 |
| 393.1 | 7598 | 12782 | 44 | -747 | 576 | -9855 |
| 465.2 | 70224 | 32928 | 1350 | 6668 | 9738 | 48087 |
| 472.0 | 49 | 51 | 20 | 32 | -31 | -50 |
| 480.2 | 1243 | 176 | 1648 | 538 | 1431 | 468 |
| 482.2 | 11467 | 6372 | 10407 | 8143 | 10924 | 8548 |
| 488.3 | 325 | 235 | 7 | -41 | -48 | 277 |
| 489.6 | 5135 | 2483 | 17841 | 6655 | 9571 | 3570 |
| 496.3 | 4629 | 2420 | 62341 | -12283 | -16987 | 3347 |
| 507.0 | 2096 | 3295 | 1232 | 2015 | -1607 | -2628 |
| 512.3 | 4344 | 141 | 7330 | 1015 | -5642 | -781 |
| 513.1 | 3799 | 7014 | 29850 | -14470 | -10649 | 5162 |
| 515.4 | 12131 | 3966 | 376 | 1221 | 2136 | 6936 |
| 546.7 | 197 | 155 | 3 | 20 | -23 | -175 |
| ε∞ | 3.084 | 3.126 | 2.825 | -0.018 | -0.026 | -0.061 |

Each line is a damped oscillator, which adds S/(ω₀² − ω² − iγω) to ε∞. A harmonic calculation gives no γ, so for drawing and tabulating the curves it is set to 3 cm⁻¹ plus 2% of ω₀, which is a setting and not a result. The peaks' heights rest on that, and their areas don't. With the complex index N = √ε, the reflectivity at normal incidence is |(N − 1)/(N + 1)|² and the absorption coefficient is 4πω Im N, with ω in cm⁻¹. Where a line is strong enough for its longitudinal frequency to lie well above it compared with the damping, the real part of the permittivity along its polarisation is negative over much of the range between the two, so light of that polarisation is strongly reflected there (a reststrahlen band), with a peak reflectivity that depends on the assumed damping. The permittivity has off-diagonal entries, which mix the polarisations, so these curves from its diagonal are approximate.

| cm⁻¹ | ε xx (real, imaginary) | ε yy (real, imaginary) | ε zz (real, imaginary) | Reflectivity along x, y, z (%) | Mean absorption (cm⁻¹) |
| --- | --- | --- | --- | --- | --- |
| 8 | 12.61, 0.12 | 18.18, 0.18 | 6.03, 0.01 | 31.4 38.4 17.7 | 1.32 |
| 16 | 13.60, 0.50 | 19.57, 0.60 | 6.08, 0.03 | 32.9 39.9 17.9 | 9.40 |
| 24 | 13.90, 1.56 | 22.69, 2.02 | 6.14, 0.04 | 33.5 42.8 18.1 | 43.1 |
| 32 | 9.89, 13.65 | 12.02, 30.45 | 6.24, 0.11 | 41.9 56.2 18.3 | 685 |
| 40 | 10.43, 2.24 | 10.42, 3.64 | 6.54, 0.15 | 28.5 29.5 19.2 | 156 |
| 48 | 7.54, 3.39 | 13.93, 2.63 | 6.37, 0.43 | 24.5 33.9 18.8 | 209 |
| 56 | 11.61, 2.74 | 18.17, 4.04 | 6.03, 1.38 | 30.7 39.1 18.5 | 269 |
| 64 | 15.45, 4.10 | 24.77, 6.25 | 6.52, 0.44 | 36.4 45.2 19.2 | 329 |
| 72 | 9.14, 22.75 | 17.82, 48.04 | 7.11, 0.36 | 51.3 63.3 20.7 | 2089 |
| 80 | 4.59, 3.66 | 1.40, 7.17 | 8.19, 1.73 | 20.1 33.1 23.9 | 945 |
| 88 | 4.51, 3.29 | 0.35, 10.30 | 6.78, 1.99 | 18.9 42.0 21.0 | 1232 |
| 96 | 7.32, 2.53 | 3.65, 2.90 | 8.42, 2.90 | 22.9 16.3 25.4 | 669 |
| 104 | 8.40, 3.17 | 7.82, 3.01 | 3.79, 2.47 | 25.7 24.5 15.1 | 729 |
| 112 | 3.63, 8.31 | 6.35, 3.19 | 4.96, 2.78 | 33.3 22.0 18.3 | 1345 |
| 120 | 5.84, 1.49 | 9.12, 1.55 | 7.28, 2.32 | 18.1 25.7 22.5 | 496 |
| 128 | 8.21, 1.63 | 11.33, 1.86 | 5.25, 3.51 | 23.9 29.8 20.7 | 690 |
| 136 | 10.86, 2.39 | 13.68, 2.15 | 5.83, 2.45 | 29.3 33.4 19.5 | 654 |
| 144 | 9.16, 8.93 | 16.97, 4.11 | 4.54, 6.99 | 35.1 38.0 29.6 | 1943 |
| 152 | 10.32, 5.31 | 23.77, 8.79 | 0.22, 3.12 | 31.1 45.3 22.9 | 1843 |
| 160 | 1.81, 13.96 | 1.39, 32.98 | 3.16, 1.50 | 45.6 60.8 10.4 | 4600 |
| 168 | 4.88, 4.08 | 3.86, 6.87 | 4.57, 3.85 | 21.6 29.4 20.6 | 2193 |
| 176 | 10.80, 7.10 | 17.24, 13.48 | 1.80, 2.73 | 33.8 44.2 14.6 | 2515 |
| 184 | 2.96, 8.26 | 1.82, 17.07 | 3.00, 1.03 | 33.7 49.3 8.6 | 3675 |
| 192 | 1.56, 5.83 | -4.45, 10.31 | 3.63, 1.06 | 28.7 53.7 10.8 | 3677 |
| 200 | 6.04, 6.50 | 5.66, 8.67 | 3.98, 2.57 | 28.8 33.5 15.8 | 2796 |
| 208 | 4.24, 9.07 | 8.77, 18.94 | 1.82, 2.12 | 34.7 47.9 11.1 | 4230 |
| 216 | -3.02, 10.18 | -15.83, 18.77 | 2.90, 0.71 | 49.8 71.9 7.5 | 6616 |
| 224 | 0.18, 8.56 | -8.84, 7.76 | 3.36, 0.65 | 39.2 68.1 9.1 | 5096 |
| 232 | -5.65, 4.46 | -8.77, 3.60 | 4.17, 0.48 | 64.7 79.6 11.9 | 5514 |
| 240 | -2.87, 1.57 | -5.36, 1.61 | 4.86, 0.65 | 65.3 81.1 14.4 | 4262 |
| 248 | -0.99, 0.72 | -3.11, 0.88 | 6.21, 1.08 | 53.2 79.1 18.7 | 3168 |
| 256 | 0.20, 0.48 | -1.52, 0.69 | 8.76, 3.97 | 11.7 66.1 27.3 | 2484 |
| 264 | 1.05, 0.44 | -0.40, 0.74 | -0.84, 9.15 | 1.1 32.3 42.8 | 3576 |
| 272 | 1.70, 0.37 | 0.58, 0.62 | -0.06, 2.00 | 2.2 4.4 20.8 | 1734 |
| 280 | 2.42, 0.42 | 1.80, 0.74 | 2.15, 1.23 | 5.1 3.7 6.7 | 949 |
| 288 | 3.27, 0.78 | 3.37, 1.53 | 3.58, 3.17 | 9.0 11.1 17.1 | 1684 |
| 296 | 3.74, 2.10 | 4.23, 4.62 | 0.53, 2.46 | 13.8 22.7 17.5 | 3136 |
| 304 | 1.28, 2.14 | -1.93, 4.99 | 0.45, 1.80 | 11.9 41.7 14.2 | 4487 |
| 312 | 2.24, 0.72 | -0.22, 1.45 | 1.00, 0.55 | 5.0 22.0 1.7 | 1858 |
| 320 | 3.22, 0.63 | 1.61, 1.13 | 1.62, 0.28 | 8.5 5.2 1.7 | 947 |
| 328 | 4.32, 1.14 | 3.48, 2.21 | 2.01, 0.19 | 13.2 13.6 3.1 | 1242 |
| 336 | 4.59, 3.51 | 2.57, 6.34 | 2.28, 0.15 | 19.6 28.8 4.2 | 3212 |
| 344 | 2.84, 3.07 | -1.48, 3.41 | 2.50, 0.13 | 16.1 38.1 5.1 | 3561 |
| 352 | 0.49, 3.61 | -1.17, 2.17 | 2.68, 0.12 | 23.5 36.5 5.9 | 3891 |
| 360 | 1.01, 1.05 | -0.14, 0.84 | 2.84, 0.10 | 5.0 21.7 6.5 | 1821 |
| 368 | 2.02, 0.58 | 0.86, 0.60 | 3.00, 0.10 | 3.8 2.4 7.2 | 825 |
| 376 | 2.79, 0.56 | 1.77, 0.72 | 3.15, 0.10 | 6.8 3.5 7.8 | 718 |
| 384 | 3.57, 1.04 | 2.82, 1.61 | 3.29, 0.10 | 10.6 9.9 8.4 | 1223 |
| 392 | 2.90, 2.47 | 1.33, 4.07 | 3.44, 0.12 | 13.5 22.4 9.0 | 3152 |
| 400 | 2.01, 1.04 | -0.43, 1.57 | 3.59, 0.12 | 5.5 25.9 9.6 | 2348 |
| 408 | 2.73, 0.51 | 0.51, 0.62 | 3.76, 0.13 | 6.5 5.3 10.2 | 972 |
| 416 | 3.32, 0.41 | 1.17, 0.40 | 3.94, 0.15 | 8.7 0.9 10.9 | 577 |
| 424 | 3.89, 0.44 | 1.69, 0.34 | 4.16, 0.18 | 10.9 2.1 11.7 | 509 |
| 432 | 4.54, 0.57 | 2.18, 0.36 | 4.42, 0.22 | 13.2 4.0 12.7 | 560 |
| 440 | 5.39, 0.86 | 2.72, 0.48 | 4.74, 0.29 | 16.2 6.4 13.8 | 730 |
| 448 | 6.70, 1.59 | 3.46, 0.81 | 5.16, 0.40 | 20.4 9.8 15.2 | 1146 |
| 456 | 8.77, 4.07 | 4.54, 1.97 | 5.74, 0.62 | 27.4 15.5 17.1 | 2391 |
| 464 | 5.71, 12.26 | 3.21, 5.82 | 6.46, 1.11 | 40.1 26.5 19.4 | 6809 |
| 472 | -2.08, 6.36 | -0.34, 3.07 | 7.53, 1.82 | 43.4 27.1 22.6 | 7381 |
| 480 | -0.31, 4.21 | 0.60, 2.13 | 8.75, 4.28 | 30.3 15.1 27.7 | 6253 |
| 488 | -0.56, 3.28 | 0.48, 1.72 | 8.29, 7.84 | 29.6 13.4 32.8 | 7057 |
| 496 | -0.19, 2.43 | 0.75, 1.36 | 2.68, 12.25 | 23.7 8.7 42.1 | 8310 |
| 504 | 0.65, 2.08 | 1.20, 1.41 | -1.10, 6.74 | 14.4 7.2 39.6 | 7253 |
| 512 | 0.53, 3.27 | 0.79, 2.06 | -1.36, 7.23 | 21.7 13.4 41.4 | 8815 |
| 520 | -1.22, 2.11 | -0.09, 1.16 | -3.60, 3.47 | 37.6 19.2 56.4 | 9187 |
| 528 | -0.59, 0.83 | 0.34, 0.47 | -2.12, 1.42 | 37.1 7.6 58.6 | 6127 |
| 536 | 0.03, 0.45 | 0.72, 0.26 | -1.05, 0.77 | 19.6 1.2 53.0 | 3814 |
| 544 | 0.44, 0.31 | 0.97, 0.19 | -0.36, 0.49 | 4.8 0.2 39.2 | 2305 |
| 552 | 0.71, 0.22 | 1.14, 0.14 | 0.12, 0.34 | 1.1 0.2 16.4 | 1253 |
| 560 | 0.94, 0.16 | 1.29, 0.10 | 0.47, 0.25 | 0.2 0.5 4.0 | 718 |
| 568 | 1.13, 0.13 | 1.42, 0.08 | 0.73, 0.19 | 0.2 0.8 0.9 | 492 |
| 576 | 1.28, 0.11 | 1.53, 0.07 | 0.95, 0.15 | 0.4 1.1 0.2 | 369 |
| 584 | 1.41, 0.09 | 1.62, 0.06 | 1.12, 0.13 | 0.8 1.4 0.2 | 292 |
| 592 | 1.52, 0.08 | 1.70, 0.05 | 1.26, 0.10 | 1.1 1.7 0.4 | 240 |
| 600 | 1.61, 0.07 | 1.77, 0.04 | 1.38, 0.09 | 1.4 2.0 0.7 | 202 |
| 608 | 1.69, 0.06 | 1.83, 0.04 | 1.49, 0.08 | 1.7 2.2 1.0 | 173 |
| 616 | 1.77, 0.05 | 1.89, 0.04 | 1.58, 0.07 | 2.0 2.5 1.3 | 151 |
| 624 | 1.84, 0.05 | 1.94, 0.03 | 1.66, 0.06 | 2.3 2.7 1.6 | 133 |
| 632 | 1.90, 0.04 | 1.99, 0.03 | 1.73, 0.05 | 2.5 2.9 1.8 | 119 |
| 640 | 1.95, 0.04 | 2.03, 0.03 | 1.79, 0.05 | 2.7 3.1 2.1 | 107 |

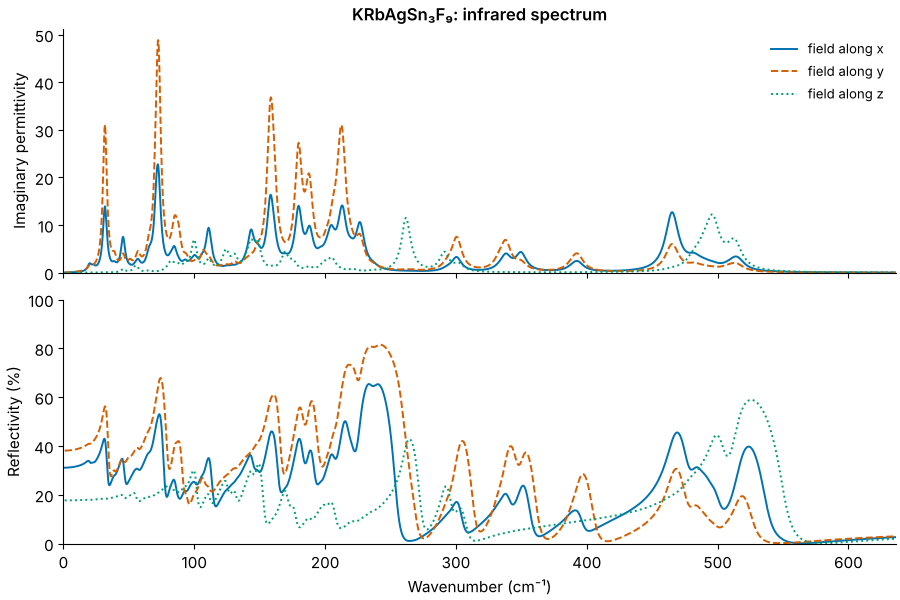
The imaginary permittivity (top) and the reflectivity at normal incidence (bottom) of ordering F1-1 (P1), for light polarised along each Cartesian axis. Each line has an assumed width of 3 cm⁻¹ plus 2% of its frequency.

Without damping, the widest bands of negative permittivity are 516–537 cm⁻¹ along x; 237–261 cm⁻¹ along y; 513–551 cm⁻¹ along z.

#### Error bars

The whole strength is 4425 ± 8 km/mol per formula unit. Worked out again, it changes by 7.3 with the Born charges raised by the program's estimate of their error.

The error bars are numerical, and rounded up. They leave out the functional's own error, which is usually the larger, and all effects of temperature.

### Ordering F1-3 (P1)

#### The lines

A vibration absorbs infrared light if it moves charge. Its dipole p is the sum over the atoms of the Born charge times the mass-weighted eigenvector over the root of the mass. The modes are from r²SCAN+rVV10 and the Born charges from r²SCAN, both in our DFT code. A line's strength, averaged over directions, is 974.88 |p|² in km/mol of cells, with p in e/√amu. For the strongest, at 466 cm⁻¹ (A), that is 974.88 × 1.12593 = 1097.6 km/mol, or 548.8 for each of the cell's 2 formula units.

| cm⁻¹ | µm | Symmetry | Strength (km/mol per formula unit) | Share of all (%) | Share along x, y, z (%) | Kinetic energy and motion |
| --- | --- | --- | --- | --- | --- | --- |
| 20.9 | 478.9 | A | 0.874 | 0.0 | 82 18 1 | Sn 39%, Ag 32%, F 16% |
| 22.7 | 440.2 | A | 1.11 | 0.0 | 92 8 0 | Sn 39%, Ag 27%, F 20% |
| 29.9 | 334.8 | A | 9.83 | 0.2 | 26 74 0 | Ag 50%, Sn 29% |
| 34.9 | 286.7 | A | 11.6 | 0.3 | 47 53 0 | Sn 46%, F 28%, Ag 18% |
| 37.5 | 266.7 | A | 8.78 | 0.2 | 39 61 0 | Sn 52%, F 29% |
| 42.6 | 234.7 | A | 4.40 | 0.1 | 88 12 0 | F 75% |
| 49.9 | 200.5 | A | 2.27 | 0.1 | 13 83 4 | Sn 35%, Ag 22%, F 21% |
| 51.6 | 193.7 | A | 7.71 | 0.2 | 24 76 0 | Ag 46%, F 25%, Sn 22% |
| 57.2 | 174.9 | A | 2.85 | 0.1 | 0 6 94 | Sn 56%, F 34% |
| 65.8 | 151.9 | A | 2.50 | 0.1 | 99 1 0 | Rb 35%, Sn 35%, F 20% |
| 67.4 | 148.4 | A | 1.33 | 0.0 | 68 31 2 | Sn 29%, F 26%, Rb 23% |
| 67.7 | 147.8 | A | 0.359 | 0.0 | 21 77 2 | Sn 45%, Rb 23%, F 17% |
| 72.3 | 138.3 | A | 49.7 | 1.1 | 42 57 0 | F 51%, Ag 22%, Sn 15% |
| 76.7 | 130.3 | A | 52.4 | 1.2 | 23 76 1 | F 37%, Sn 27%, Ag 25% |
| 78.5 | 127.5 | A | 31.6 | 0.7 | 25 73 2 | F 42%, Rb 25%, Sn 17% |
| 80.8 | 123.7 | A | 2.49 | 0.1 | 16 4 80 | Rb 33%, F 26%, Sn 23% |
| 82.6 | 121.1 | A | 14.9 | 0.3 | 23 76 1 | Sn 53%, F 26% |
| 84.0 | 119.1 | A | 2.34 | 0.1 | 4 96 1 | F 29%, Sn 27%, Rb 20% |
| 84.7 | 118.1 | A | 8.78 | 0.2 | 31 68 1 | F 36%, Rb 31%, Sn 20% |
| 89.3 | 112.0 | A | 17.5 | 0.4 | 33 36 32 | F 56%, Sn 22%, Rb 17% |
| 93.4 | 107.1 | A | 5.99 | 0.1 | 47 35 18 | Rb 37%, Sn 29%, F 27% |
| 95.7 | 104.5 | A | 2.24 | 0.1 | 50 43 7 | F 44%, Sn 25%, Rb 21% |
| 97.7 | 102.4 | A | 3.12 | 0.1 | 44 35 21 | F 49%, Sn 37% |
| 99.2 | 100.8 | A | 5.38 | 0.1 | 33 51 16 | F 45%, Sn 29% |
| 103.6 | 96.5 | A | 3.57 | 0.1 | 95 4 1 | F 45%, Sn 36% |
| 106.4 | 94.0 | A | 2.21 | 0.1 | 20 71 10 | K 31%, F 29%, Sn 19% |
| 107.1 | 93.3 | A | 0.276 | 0.0 | 44 48 8 | F 53%, Sn 39% |
| 111.3 | 89.9 | A | 3.10 | 0.1 | 12 61 27 | F 47%, Sn 31% |
| 112.0 | 89.3 | A | 3.83 | 0.1 | 5 36 59 | F 48%, Sn 27% |
| 114.2 | 87.6 | A | 14.5 | 0.3 | 0 32 68 | F 54%, Rb 28% |
| 119.5 | 83.7 | A | 39.6 | 0.9 | 22 64 14 | F 45%, Sn 31%, Ag 18% |
| 121.2 | 82.5 | A | 25.0 | 0.6 | 4 17 79 | F 53%, K 26% |
| 122.2 | 81.8 | A | 11.4 | 0.3 | 85 14 1 | F 69%, Sn 20% |
| 125.8 | 79.5 | A | 20.2 | 0.5 | 4 10 86 | F 59%, Sn 16% |
| 128.4 | 77.9 | A | 5.48 | 0.1 | 47 23 30 | F 67% |
| 133.0 | 75.2 | A | 18.4 | 0.4 | 25 5 70 | F 42%, K 37% |
| 134.6 | 74.3 | A | 8.33 | 0.2 | 33 9 58 | F 37%, Rb 19%, K 17% |
| 137.7 | 72.6 | A | 14.6 | 0.3 | 59 5 37 | F 47%, Sn 25%, K 18% |
| 140.7 | 71.1 | A | 19.0 | 0.4 | 29 7 64 | F 38%, Ag 22%, Sn 20% |
| 141.2 | 70.8 | A | 17.1 | 0.4 | 67 0 33 | F 55%, Sn 22%, Ag 16% |
| 145.4 | 68.8 | A | 51.7 | 1.2 | 65 33 2 | F 51%, K 20% |
| 160.5 | 62.3 | A | 80.6 | 1.8 | 28 64 7 | F 52%, Rb 20% |
| 161.8 | 61.8 | A | 208 | 4.7 | 29 68 2 | F 48%, Rb 22%, K 15% |
| 166.8 | 59.9 | A | 19.2 | 0.4 | 1 8 91 | F 63%, Ag 26% |
| 173.8 | 57.6 | A | 11.4 | 0.3 | 13 5 82 | F 63%, Ag 17% |
| 179.1 | 55.8 | A | 114 | 2.6 | 36 62 1 | F 81%, Sn 16% |
| 184.3 | 54.3 | A | 140 | 3.2 | 24 75 0 | F 75%, K 16% |
| 186.6 | 53.6 | A | 108 | 2.4 | 62 36 2 | F 90% |
| 194.4 | 51.4 | A | 7.81 | 0.2 | 36 52 12 | F 64%, K 23% |
| 195.6 | 51.1 | A | 29.1 | 0.7 | 2 98 0 | F 71%, Sn 18% |
| 197.4 | 50.7 | A | 6.82 | 0.2 | 93 7 1 | F 69%, K 16% |
| 199.3 | 50.2 | A | 6.23 | 0.1 | 4 30 66 | F 78% |
| 202.3 | 49.4 | A | 62.2 | 1.4 | 1 86 13 | F 62%, K 19%, Sn 18% |
| 204.0 | 49.0 | A | 29.1 | 0.7 | 3 13 84 | F 61%, K 20%, Sn 17% |
| 210.0 | 47.6 | A | 73.8 | 1.7 | 42 57 1 | F 57%, K 34% |
| 212.5 | 47.1 | A | 270 | 6.1 | 43 57 0 | F 55%, K 33% |
| 218.9 | 45.7 | A | 94.7 | 2.1 | 59 41 0 | F 72%, Sn 26% |
| 221.3 | 45.2 | A | 34.9 | 0.8 | 14 86 0 | F 78%, Sn 20% |
| 222.3 | 45.0 | A | 12.4 | 0.3 | 92 8 0 | F 77%, Sn 19% |
| 226.2 | 44.2 | A | 60.0 | 1.4 | 57 41 2 | F 58%, Sn 40% |
| 233.1 | 42.9 | A | 4.69 | 0.1 | 0 91 9 | F 94% |
| 237.1 | 42.2 | A | 0.215 | 0.0 | 49 38 14 | F 95% |
| 237.5 | 42.1 | A | 8.55 | 0.2 | 23 61 16 | F 96% |
| 262.7 | 38.1 | A | 137 | 3.1 | 0 0 100 | F 80%, Sn 18% |
| 269.0 | 37.2 | A | 6.60 | 0.1 | 99 1 1 | F 89% |
| 288.0 | 34.7 | A | 62.2 | 1.4 | 1 2 96 | F 92% |
| 291.6 | 34.3 | A | 9.36 | 0.2 | 0 100 0 | F 95% |
| 301.3 | 33.2 | A | 138 | 3.1 | 46 50 4 | F 92%; stretches Sn–F |
| 302.6 | 33.0 | A | 60.8 | 1.4 | 32 52 15 | F 86% |
| 304.1 | 32.9 | A | 19.0 | 0.4 | 15 83 2 | F 82%, Sn 17% |
| 332.5 | 30.1 | A | 1.09 | 0.0 | 24 72 5 | F 97%; stretches Sn–F |
| 336.1 | 29.8 | A | 181 | 4.1 | 37 63 0 | F 97%; stretches Sn–F |
| 362.5 | 27.6 | A | 107 | 2.4 | 21 79 0 | F 100%; stretches Sn–F |
| 388.8 | 25.7 | A | 19.1 | 0.4 | 30 70 0 | F 98%; stretches Sn–F |
| 391.4 | 25.5 | A | 123 | 2.8 | 37 63 0 | F 98%; stretches Sn–F |
| 466.3 | 21.4 | A | 549 | 12.4 | 69 30 0 | F 88%; stretches Sn–F |
| 471.5 | 21.2 | A | 9.02 | 0.2 | 29 13 58 | F 87%; stretches Sn–F |
| 481.5 | 20.8 | A | 69.5 | 1.6 | 34 28 38 | F 88%; stretches Sn–F |
| 485.6 | 20.6 | A | 14.0 | 0.3 | 2 1 97 | F 87%; stretches Sn–F |
| 492.5 | 20.3 | A | 92.9 | 2.1 | 79 20 1 | F 87%; stretches Sn–F |
| 494.3 | 20.2 | A | 133 | 3.0 | 7 0 93 | F 85%, Sn 15%; stretches Sn–F |
| 495.8 | 20.2 | A | 351 | 8.0 | 1 0 99 | F 87%; stretches Sn–F |
| 504.8 | 19.8 | A | 160 | 3.6 | 20 41 38 | F 87%; stretches Sn–F |
| 508.8 | 19.7 | A | 136 | 3.1 | 13 37 50 | F 86%; stretches Sn–F |
| 512.3 | 19.5 | A | 67.8 | 1.5 | 0 0 100 | F 86%; stretches Sn–F |
| 515.8 | 19.4 | A | 72.1 | 1.6 | 95 3 2 | F 86%; stretches Sn–F |
| 546.1 | 18.3 | A | 4.34 | 0.1 | 18 81 1 | F 85%, Sn 15%; stretches Sn–F |

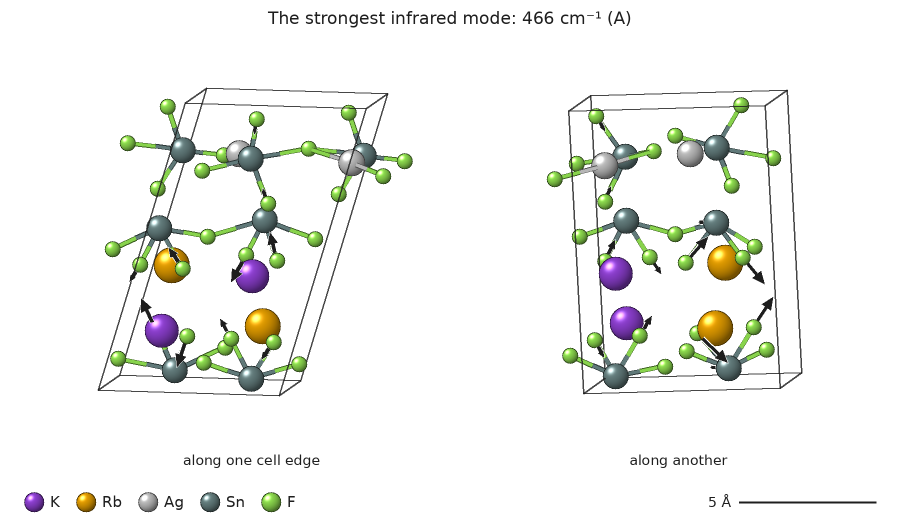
The strongest infrared mode of ordering F1-3 (P1), at 466 cm⁻¹ (A). Its kinetic energy and motion: F 88%; stretches Sn–F. The arrows give the atoms' displacements, much enlarged and seen along two edges of the cell. Those under 15% of the largest are left out.

#### The spectrum

A line's oscillator tensor is S(αβ) = 4π(e²/4πε₀) p(α) p(β)/V, with e²/4πε₀ = 14.400 eV Å and V = 546.58 Å³, times 521.47² to put it in cm⁻². With ε∞, from the permittivity's run, in the last row:

| cm⁻¹ | S xx | yy | zz | yz | xz | xy |
| --- | --- | --- | --- | --- | --- | --- |
| 20.9 | 132 | 28 | 1 | -5 | 11 | -61 |
| 22.7 | 189 | 15 | 0 | 1 | -5 | -54 |
| 29.9 | 480 | 1335 | 1 | 31 | -19 | -800 |
| 34.9 | 999 | 1138 | 1 | -40 | 38 | -1066 |
| 37.5 | 637 | 985 | 0 | 21 | -17 | -792 |
| 42.6 | 714 | 100 | 0 | 2 | -5 | -267 |
| 49.9 | 55 | 347 | 17 | 77 | 30 | 138 |
| 51.6 | 335 | 1083 | 4 | 69 | 38 | 603 |
| 57.2 | 0 | 32 | 494 | -125 | -4 | 1 |
| 65.8 | 458 | 3 | 2 | -2 | 27 | -35 |
| 67.4 | 166 | 75 | 4 | -18 | -26 | 112 |
| 67.7 | 14 | 51 | 1 | -7 | -4 | 27 |
| 72.3 | 3902 | 5274 | 10 | -224 | 193 | -4537 |
| 76.7 | 2222 | 7372 | 89 | -811 | 445 | -4048 |
| 78.5 | 1445 | 4251 | 142 | 776 | -453 | -2479 |
| 80.8 | 72 | 21 | 367 | -87 | 162 | -39 |
| 82.6 | 630 | 2092 | 39 | 284 | -156 | -1148 |
| 84.0 | 16 | 413 | 3 | -33 | -6 | 81 |
| 84.7 | 497 | 1102 | 22 | 155 | -104 | -740 |
| 89.3 | 1062 | 1147 | 1022 | 1083 | -1042 | -1104 |
| 93.4 | 516 | 386 | 204 | -281 | 325 | -447 |
| 95.7 | 206 | 180 | 29 | -72 | 77 | -192 |
| 97.7 | 251 | 204 | 122 | 158 | -175 | -226 |
| 99.2 | 326 | 511 | 157 | -283 | 226 | -408 |
| 103.6 | 628 | 27 | 5 | 12 | -57 | -129 |
| 106.4 | 80 | 288 | 40 | 107 | 57 | 152 |
| 107.1 | 23 | 25 | 4 | -10 | 9 | -24 |
| 111.3 | 69 | 350 | 153 | 231 | 103 | 155 |
| 112.0 | 37 | 254 | 417 | 325 | 124 | 97 |
| 114.2 | 3 | 863 | 1813 | -1251 | -75 | 52 |
| 119.5 | 1581 | 4708 | 1018 | 2190 | 1269 | 2728 |
| 121.2 | 205 | 780 | 3639 | -1685 | -863 | 400 |
| 122.2 | 1786 | 289 | 29 | -92 | 229 | -719 |
| 125.8 | 147 | 373 | 3212 | -1095 | -688 | 235 |
| 128.4 | 472 | 237 | 303 | 268 | 378 | 335 |
| 133.0 | 835 | 173 | 2393 | 644 | -1413 | -380 |
| 134.6 | 501 | 144 | 894 | 359 | -669 | -269 |
| 137.7 | 1583 | 124 | 986 | -349 | 1249 | -443 |
| 140.7 | 1026 | 249 | 2242 | -747 | -1516 | 505 |
| 141.2 | 2124 | 2 | 1030 | -49 | 1479 | -70 |
| 145.4 | 6165 | 3154 | 222 | 837 | 1170 | 4410 |
| 160.5 | 4225 | 9572 | 1091 | 3231 | -2147 | -6360 |
| 161.8 | 11312 | 26224 | 849 | -4719 | 3099 | -17224 |
| 166.8 | 19 | 301 | 3228 | -986 | 250 | -76 |
| 173.8 | 282 | 97 | 1723 | 409 | -697 | -165 |
| 179.1 | 7630 | 13104 | 245 | -1793 | 1368 | -9999 |
| 184.3 | 6349 | 19561 | 7 | -359 | 205 | -11144 |
| 186.6 | 12364 | 7127 | 477 | 1844 | -2428 | -9387 |
| 194.4 | 520 | 755 | 168 | -357 | 296 | -626 |
| 195.6 | 105 | 5256 | 19 | 315 | -45 | -744 |
| 197.4 | 1168 | 85 | 6 | -23 | 86 | -315 |
| 199.3 | 43 | 348 | 760 | 514 | -180 | -122 |
| 202.3 | 65 | 9937 | 1489 | 3847 | 310 | 802 |
| 204.0 | 168 | 700 | 4509 | -1776 | 869 | -342 |
| 210.0 | 5700 | 7763 | 160 | -1116 | 956 | -6652 |
| 212.5 | 21469 | 28298 | 31 | 930 | -810 | -24648 |
| 218.9 | 10266 | 7231 | 0 | -57 | -68 | 8616 |
| 221.3 | 901 | 5531 | 11 | -251 | -101 | 2232 |
| 222.3 | 2096 | 188 | 2 | 21 | 71 | 628 |
| 226.2 | 6326 | 4496 | 261 | 1082 | -1284 | -5333 |
| 233.1 | 0 | 786 | 79 | -249 | 4 | -11 |
| 237.1 | 19 | 15 | 5 | 9 | 10 | 17 |
| 237.5 | 364 | 969 | 246 | 488 | 299 | 594 |
| 262.7 | 0 | 28 | 25267 | -836 | -23 | 1 |
| 269.0 | 1206 | 6 | 6 | 6 | -86 | -88 |
| 288.0 | 163 | 272 | 11054 | -1734 | 1344 | -211 |
| 291.6 | 2 | 1720 | 6 | 104 | -4 | -63 |
| 301.3 | 11698 | 12705 | 1000 | 3564 | -3419 | -12191 |
| 302.6 | 3634 | 5875 | 1723 | -3181 | 2502 | -4620 |
| 304.1 | 518 | 2904 | 81 | 486 | -205 | -1226 |
| 332.5 | 48 | 144 | 10 | 37 | -21 | -83 |
| 336.1 | 12281 | 21078 | 1 | -125 | 96 | -16089 |
| 362.5 | 4103 | 15747 | 1 | -120 | -62 | 8038 |
| 388.8 | 1041 | 2483 | 0 | -1 | 1 | -1607 |
| 391.4 | 8378 | 14398 | 0 | 46 | -35 | -10983 |
| 466.3 | 70237 | 30911 | 216 | 2582 | 3892 | 46595 |
| 471.5 | 479 | 215 | 972 | -457 | -682 | 321 |
| 481.5 | 4369 | 3577 | 4882 | -4179 | -4618 | 3953 |
| 485.6 | 57 | 25 | 2505 | 248 | 378 | 37 |
| 492.5 | 13509 | 3405 | 247 | 918 | 1828 | 6782 |
| 494.3 | 1618 | 17 | 22989 | -620 | 6100 | -164 |
| 495.8 | 712 | 26 | 64137 | 1294 | -6759 | -136 |
| 504.8 | 5996 | 12230 | 11404 | -11809 | -8269 | 8563 |
| 508.8 | 3273 | 9315 | 12588 | 10829 | 6419 | 5522 |
| 512.3 | 12 | 48 | 12470 | 776 | -390 | -24 |
| 515.8 | 12666 | 442 | 217 | 309 | 1657 | 2365 |
| 546.1 | 147 | 648 | 6 | 62 | 30 | 309 |
| ε∞ | 3.055 | 3.125 | 2.829 | -0.003 | 0.004 | -0.065 |

Each line is a damped oscillator, which adds S/(ω₀² − ω² − iγω) to ε∞. A harmonic calculation gives no γ, so for drawing and tabulating the curves it is set to 3 cm⁻¹ plus 2% of ω₀, which is a setting and not a result. The peaks' heights rest on that, and their areas don't. With the complex index N = √ε, the reflectivity at normal incidence is |(N − 1)/(N + 1)|² and the absorption coefficient is 4πω Im N, with ω in cm⁻¹. Where a line is strong enough for its longitudinal frequency to lie well above it compared with the damping, the real part of the permittivity along its polarisation is negative over much of the range between the two, so light of that polarisation is strongly reflected there (a reststrahlen band), with a peak reflectivity that depends on the assumed damping. The permittivity has off-diagonal entries, which mix the polarisations, so these curves from its diagonal are approximate.

| cm⁻¹ | ε xx (real, imaginary) | ε yy (real, imaginary) | ε zz (real, imaginary) | Reflectivity along x, y, z (%) | Mean absorption (cm⁻¹) |
| --- | --- | --- | --- | --- | --- |
| 8 | 12.59, 0.13 | 16.93, 0.15 | 5.96, 0.01 | 31.4 37.1 17.5 | 1.28 |
| 16 | 13.76, 0.58 | 18.03, 0.45 | 6.00, 0.02 | 33.1 38.3 17.7 | 9.00 |
| 24 | 12.28, 2.71 | 20.72, 1.81 | 6.06, 0.03 | 31.6 41.0 17.8 | 59.2 |
| 32 | 13.64, 4.97 | 15.64, 8.67 | 6.17, 0.05 | 34.8 39.5 18.1 | 232 |
| 40 | 7.59, 4.41 | 8.60, 4.54 | 6.34, 0.08 | 26.2 27.8 18.6 | 257 |
| 48 | 8.46, 1.62 | 15.72, 3.21 | 6.71, 0.21 | 24.4 36.3 19.6 | 145 |
| 56 | 9.80, 1.05 | 13.59, 2.21 | 7.24, 1.70 | 26.8 33.3 21.8 | 183 |
| 64 | 13.83, 2.55 | 20.15, 2.72 | 6.11, 0.31 | 33.7 40.7 18.0 | 189 |
| 72 | 13.57, 14.28 | 26.15, 22.30 | 6.95, 0.37 | 43.5 52.5 20.3 | 1161 |
| 80 | 2.30, 7.33 | -3.99, 19.91 | 7.18, 1.60 | 32.1 57.7 21.6 | 1817 |
| 88 | 5.42, 3.88 | 0.31, 6.46 | 7.62, 2.32 | 21.9 33.9 23.3 | 1091 |
| 96 | 5.68, 2.59 | 4.41, 3.12 | 6.49, 1.17 | 19.5 18.2 19.5 | 589 |
| 104 | 6.55, 2.19 | 7.47, 1.92 | 7.80, 0.92 | 20.8 22.5 22.5 | 407 |
| 112 | 8.56, 1.33 | 10.61, 3.63 | 10.02, 3.83 | 24.4 29.8 29.1 | 643 |
| 120 | 9.73, 5.03 | 7.78, 9.42 | 8.65, 8.13 | 30.0 35.3 33.5 | 1780 |
| 128 | 8.90, 2.81 | 7.86, 2.52 | 2.77, 5.60 | 26.2 24.0 26.1 | 1194 |
| 136 | 11.10, 4.91 | 11.41, 2.07 | 2.58, 5.20 | 31.7 30.0 24.9 | 1307 |
| 144 | 8.85, 9.19 | 15.02, 4.97 | 0.26, 2.99 | 35.3 36.3 22.1 | 1932 |
| 152 | 7.98, 3.54 | 18.57, 4.92 | 2.89, 1.01 | 25.5 39.9 8.1 | 937 |
| 160 | 11.94, 13.80 | 23.36, 30.53 | 4.64, 2.66 | 42.5 56.0 17.4 | 3430 |
| 168 | 3.37, 4.42 | 0.52, 9.09 | 2.23, 3.62 | 21.6 39.4 18.7 | 2902 |
| 176 | 10.37, 6.44 | 13.85, 11.12 | 1.91, 1.80 | 32.6 40.5 9.2 | 2178 |
| 184 | 6.99, 14.29 | 4.56, 24.70 | 3.16, 0.88 | 42.8 54.4 8.8 | 4287 |
| 192 | -0.71, 5.51 | -0.45, 9.23 | 4.10, 0.91 | 35.6 41.9 12.1 | 3374 |
| 200 | 4.44, 3.81 | 4.69, 11.02 | 5.07, 2.93 | 20.3 38.4 18.9 | 2828 |
| 208 | 10.95, 10.06 | 7.16, 15.30 | 1.42, 1.99 | 37.7 44.1 10.7 | 3763 |
| 216 | -2.89, 13.57 | -9.99, 16.28 | 2.72, 0.58 | 52.1 65.0 6.6 | 6229 |
| 224 | -5.61, 8.16 | -10.32, 8.54 | 3.60, 0.49 | 57.6 70.6 9.9 | 5965 |
| 232 | -4.97, 2.62 | -7.46, 3.25 | 4.20, 0.49 | 70.6 77.4 12.0 | 5066 |
| 240 | -2.28, 1.15 | -4.86, 1.67 | 4.88, 0.62 | 65.6 78.3 14.4 | 3951 |
| 248 | -0.64, 0.64 | -2.70, 0.85 | 6.17, 1.01 | 44.9 76.5 18.5 | 2853 |
| 256 | 0.50, 0.49 | -1.19, 0.62 | 8.64, 3.41 | 4.7 62.0 26.4 | 2159 |
| 264 | 1.44, 0.59 | -0.02, 0.54 | 0.25, 10.70 | 2.2 20.2 42.9 | 3382 |
| 272 | 1.65, 0.72 | 1.05, 0.55 | -0.08, 2.27 | 3.2 1.6 22.0 | 1846 |
| 280 | 2.49, 0.53 | 2.19, 0.72 | 2.47, 1.73 | 5.5 4.9 9.6 | 1088 |
| 288 | 3.50, 0.85 | 3.59, 1.54 | 1.53, 4.82 | 10.0 11.8 25.1 | 2355 |
| 296 | 4.96, 2.51 | 4.89, 3.57 | 0.42, 1.58 | 17.7 20.3 13.1 | 2592 |
| 304 | 0.24, 4.76 | -0.84, 6.82 | 0.65, 1.33 | 29.1 38.8 9.1 | 5235 |
| 312 | 0.83, 1.21 | -0.38, 1.83 | 1.19, 0.44 | 7.1 24.8 1.1 | 2382 |
| 320 | 2.16, 0.77 | 1.65, 1.22 | 1.72, 0.24 | 4.9 5.8 2.0 | 1072 |
| 328 | 3.40, 1.31 | 3.65, 2.21 | 2.07, 0.17 | 10.6 13.9 3.3 | 1322 |
| 336 | 2.21, 4.01 | 1.54, 6.90 | 2.33, 0.13 | 20.5 32.1 4.4 | 3936 |
| 344 | 0.92, 1.28 | -0.63, 2.29 | 2.54, 0.11 | 7.1 28.8 5.2 | 2645 |
| 352 | 1.99, 0.71 | 1.42, 1.59 | 2.72, 0.10 | 4.1 8.0 6.0 | 1287 |
| 360 | 2.60, 1.23 | 2.35, 3.92 | 2.88, 0.09 | 7.9 19.9 6.7 | 2192 |
| 368 | 2.11, 0.84 | -0.69, 2.44 | 3.02, 0.09 | 5.0 29.6 7.3 | 2433 |
| 376 | 2.82, 0.57 | 0.79, 1.20 | 3.17, 0.09 | 6.9 7.1 7.9 | 1202 |
| 384 | 3.57, 1.06 | 2.20, 1.92 | 3.31, 0.10 | 10.6 10.1 8.5 | 1451 |
| 392 | 2.50, 2.34 | 0.17, 4.07 | 3.45, 0.10 | 12.5 27.0 9.0 | 3456 |
| 400 | 2.14, 0.81 | -0.56, 1.30 | 3.61, 0.11 | 5.0 29.6 9.6 | 2171 |
| 408 | 2.80, 0.44 | 0.39, 0.58 | 3.77, 0.13 | 6.6 6.9 10.3 | 945 |
| 416 | 3.33, 0.37 | 1.04, 0.39 | 3.96, 0.15 | 8.7 0.9 11.0 | 567 |
| 424 | 3.85, 0.41 | 1.56, 0.33 | 4.17, 0.18 | 10.7 1.6 11.8 | 497 |
| 432 | 4.45, 0.52 | 2.03, 0.35 | 4.42, 0.22 | 12.9 3.4 12.7 | 539 |
| 440 | 5.24, 0.78 | 2.56, 0.45 | 4.73, 0.28 | 15.7 5.7 13.8 | 688 |
| 448 | 6.44, 1.42 | 3.24, 0.72 | 5.13, 0.38 | 19.6 8.8 15.1 | 1048 |
| 456 | 8.38, 3.46 | 4.24, 1.62 | 5.68, 0.55 | 26.0 13.8 16.8 | 2078 |
| 464 | 7.22, 11.13 | 3.87, 5.00 | 6.45, 0.91 | 38.1 23.7 19.2 | 5879 |
| 472 | -2.42, 7.17 | -0.22, 3.31 | 7.48, 1.66 | 45.5 26.9 22.3 | 7646 |
| 480 | -0.61, 3.44 | 0.63, 1.83 | 8.91, 3.40 | 30.3 12.9 26.9 | 5629 |
| 488 | 0.67, 3.18 | 1.19, 1.48 | 10.30, 7.27 | 20.5 7.7 33.6 | 5731 |
| 496 | -0.23, 3.25 | 1.65, 1.74 | 3.03, 14.93 | 26.8 8.9 45.7 | 9150 |
| 504 | 0.20, 2.69 | 1.42, 3.11 | -2.33, 8.71 | 21.1 17.4 46.5 | 9497 |
| 512 | -0.05, 2.73 | -0.61, 2.21 | -3.81, 6.00 | 23.4 28.5 51.9 | 10126 |
| 520 | -1.08, 1.90 | -0.24, 0.84 | -3.33, 2.47 | 36.3 25.0 60.2 | 8623 |
| 528 | -0.51, 0.77 | 0.31, 0.42 | -1.86, 1.15 | 35.8 8.2 59.5 | 5737 |
| 536 | 0.07, 0.42 | 0.69, 0.28 | -0.90, 0.67 | 17.6 1.5 52.2 | 3580 |
| 544 | 0.46, 0.29 | 0.93, 0.25 | -0.27, 0.44 | 4.2 0.4 36.6 | 2196 |
| 552 | 0.74, 0.21 | 1.06, 0.18 | 0.17, 0.32 | 0.9 0.2 13.6 | 1187 |
| 560 | 0.96, 0.16 | 1.22, 0.12 | 0.51, 0.24 | 0.2 0.3 3.3 | 696 |
| 568 | 1.14, 0.12 | 1.36, 0.09 | 0.76, 0.19 | 0.2 0.6 0.7 | 482 |
| 576 | 1.29, 0.10 | 1.47, 0.07 | 0.97, 0.15 | 0.4 1.0 0.1 | 365 |
| 584 | 1.41, 0.09 | 1.57, 0.06 | 1.14, 0.12 | 0.8 1.3 0.2 | 290 |
| 592 | 1.52, 0.07 | 1.66, 0.05 | 1.28, 0.10 | 1.1 1.6 0.4 | 239 |
| 600 | 1.61, 0.06 | 1.73, 0.05 | 1.40, 0.09 | 1.4 1.9 0.7 | 201 |
| 608 | 1.69, 0.06 | 1.80, 0.04 | 1.50, 0.08 | 1.7 2.1 1.0 | 173 |
| 616 | 1.76, 0.05 | 1.86, 0.04 | 1.59, 0.07 | 2.0 2.4 1.3 | 151 |
| 624 | 1.83, 0.04 | 1.91, 0.03 | 1.67, 0.06 | 2.3 2.6 1.6 | 133 |
| 632 | 1.89, 0.04 | 1.96, 0.03 | 1.73, 0.05 | 2.5 2.8 1.9 | 119 |
| 640 | 1.94, 0.04 | 2.01, 0.03 | 1.80, 0.05 | 2.7 3.0 2.1 | 107 |

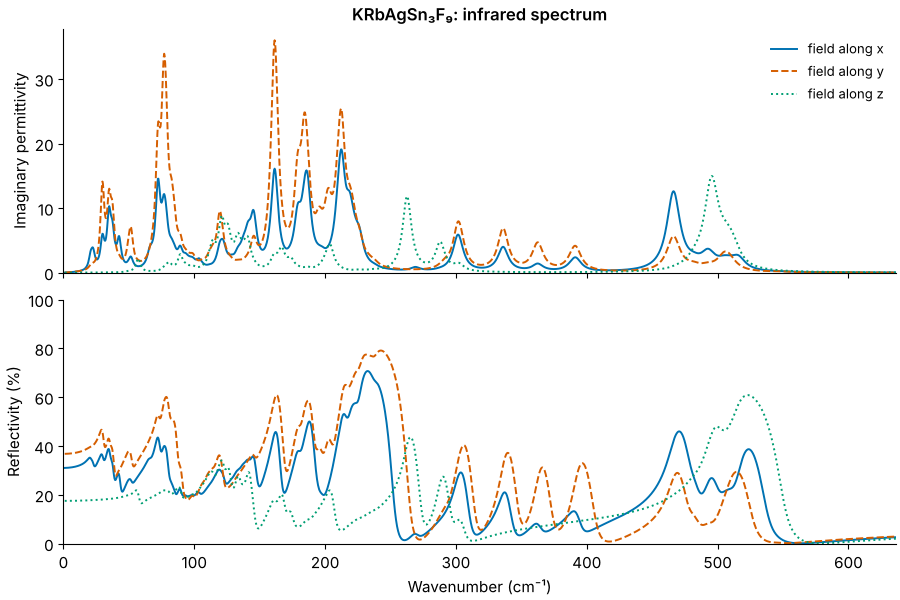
The imaginary permittivity (top) and the reflectivity at normal incidence (bottom) of ordering F1-3 (P1), for light polarised along each Cartesian axis. Each line has an assumed width of 3 cm⁻¹ plus 2% of its frequency.

Without damping, the widest bands of negative permittivity are 226–252 cm⁻¹ along x; 238–264 cm⁻¹ along y; 513–549 cm⁻¹ along z.

#### Error bars

The whole strength is 4414 ± 8 km/mol per formula unit. Worked out again, it changes by 7.8 with the Born charges raised by the program's estimate of their error.

The error bars are numerical, and rounded up. They leave out the functional's own error, which is usually the larger, and all effects of temperature.

### Ordering F1-4 (P1)

#### The lines

A vibration absorbs infrared light if it moves charge. Its dipole p is the sum over the atoms of the Born charge times the mass-weighted eigenvector over the root of the mass. The modes are from r²SCAN+rVV10 and the Born charges from r²SCAN, both in our DFT code. A line's strength, averaged over directions, is 974.88 |p|² in km/mol of cells, with p in e/√amu. For the strongest, at 463 cm⁻¹ (A), that is 974.88 × 1.02123 = 995.6 km/mol, or 497.8 for each of the cell's 2 formula units.

| cm⁻¹ | µm | Symmetry | Strength (km/mol per formula unit) | Share of all (%) | Share along x, y, z (%) | Kinetic energy and motion |
| --- | --- | --- | --- | --- | --- | --- |
| 21.1 | 473.1 | A | 0.172 | 0.0 | 100 0 0 | Sn 37%, Ag 35%, F 15% |
| 22.8 | 437.7 | A | 0.391 | 0.0 | 87 5 8 | Sn 40%, Ag 27%, F 18% |
| 30.3 | 329.6 | A | 13.4 | 0.3 | 26 74 0 | Sn 35%, Ag 34%, F 23% |
| 34.8 | 287.0 | A | 11.8 | 0.3 | 53 46 0 | Sn 40%, F 26%, Ag 26% |
| 38.3 | 260.9 | A | 6.32 | 0.1 | 41 59 0 | Sn 53%, F 28% |
| 47.0 | 212.8 | A | 4.17 | 0.1 | 100 0 0 | F 56%, Sn 20%, Ag 19% |
| 49.8 | 200.8 | A | 1.41 | 0.0 | 22 0 78 | Sn 31%, F 21%, Ag 20% |
| 54.3 | 184.3 | A | 6.86 | 0.2 | 5 74 21 | F 38%, Ag 33%, Sn 23% |
| 55.2 | 181.3 | A | 5.13 | 0.1 | 1 37 62 | Sn 44%, F 37% |
| 64.5 | 155.0 | A | 8.35 | 0.2 | 15 84 0 | Sn 45%, Rb 27%, F 17% |
| 67.1 | 149.0 | A | 2.03 | 0.0 | 32 64 3 | Sn 52%, Rb 22% |
| 69.3 | 144.4 | A | 0.558 | 0.0 | 53 6 41 | Ag 42%, F 26%, Sn 21% |
| 71.7 | 139.5 | A | 59.7 | 1.4 | 18 81 1 | F 49%, Sn 24% |
| 75.8 | 132.0 | A | 14.1 | 0.3 | 84 9 7 | F 46%, Ag 21% |
| 79.0 | 126.5 | A | 18.7 | 0.4 | 35 60 5 | F 45%, Sn 34% |
| 81.1 | 123.3 | A | 4.08 | 0.1 | 36 32 32 | F 32%, Rb 26%, Sn 23% |
| 82.7 | 120.9 | A | 61.7 | 1.4 | 35 51 14 | F 56%, Sn 15% |
| 84.4 | 118.5 | A | 4.77 | 0.1 | 22 44 34 | Sn 32%, F 24%, Rb 23% |
| 87.1 | 114.8 | A | 1.59 | 0.0 | 7 91 2 | Rb 48%, F 29%, Sn 20% |
| 88.0 | 113.6 | A | 1.50 | 0.0 | 5 32 62 | F 49%, Sn 24% |
| 91.1 | 109.8 | A | 4.36 | 0.1 | 51 10 39 | Rb 32%, Sn 31%, F 28% |
| 95.0 | 105.2 | A | 0.835 | 0.0 | 12 73 15 | Sn 39%, Rb 32%, F 19% |
| 96.4 | 103.7 | A | 3.31 | 0.1 | 57 2 41 | F 50%, Sn 34% |
| 98.9 | 101.1 | A | 13.9 | 0.3 | 35 64 1 | F 40%, Sn 30% |
| 101.8 | 98.3 | A | 3.85 | 0.1 | 34 65 1 | Sn 31%, F 22%, Rb 20% |
| 103.4 | 96.7 | A | 2.82 | 0.1 | 0 98 2 | F 50%, Sn 26% |
| 105.4 | 94.8 | A | 2.36 | 0.1 | 11 30 58 | F 50%, Sn 33% |
| 110.4 | 90.6 | A | 9.31 | 0.2 | 15 85 0 | F 56%, Ag 22%, Sn 19% |
| 114.3 | 87.5 | A | 3.75 | 0.1 | 4 94 2 | F 45%, Sn 33%, K 16% |
| 117.6 | 85.0 | A | 24.8 | 0.6 | 4 95 0 | F 42%, Sn 29% |
| 118.0 | 84.7 | A | 13.5 | 0.3 | 64 12 24 | F 54%, Rb 19% |
| 121.6 | 82.2 | A | 21.6 | 0.5 | 4 28 68 | F 46%, K 21% |
| 123.1 | 81.2 | A | 26.2 | 0.6 | 27 2 70 | F 54%, Sn 22%, Rb 18% |
| 125.9 | 79.4 | A | 1.79 | 0.0 | 70 26 4 | F 62%, Ag 16% |
| 129.8 | 77.1 | A | 2.00 | 0.0 | 29 35 36 | F 67% |
| 131.4 | 76.1 | A | 9.14 | 0.2 | 22 53 25 | F 57%, K 15% |
| 136.1 | 73.5 | A | 11.1 | 0.3 | 1 34 65 | F 29%, Sn 25%, K 22% |
| 137.7 | 72.6 | A | 13.1 | 0.3 | 13 39 47 | F 49%, Sn 26% |
| 138.9 | 72.0 | A | 21.9 | 0.5 | 73 19 8 | F 59%, Sn 21% |
| 143.5 | 69.7 | A | 40.5 | 0.9 | 13 14 74 | F 42%, K 26%, Sn 16% |
| 146.4 | 68.3 | A | 67.6 | 1.5 | 69 5 26 | F 49%, K 18% |
| 159.0 | 62.9 | A | 234 | 5.3 | 28 71 0 | F 53%, Rb 19%, K 15% |
| 160.0 | 62.5 | A | 29.2 | 0.7 | 27 55 18 | F 53%, Rb 18% |
| 166.9 | 59.9 | A | 15.3 | 0.3 | 8 38 54 | F 75%, Ag 16% |
| 174.7 | 57.2 | A | 14.3 | 0.3 | 3 0 96 | F 49%, Ag 30% |
| 178.9 | 55.9 | A | 208 | 4.7 | 34 66 0 | F 83% |
| 186.1 | 53.7 | A | 42.4 | 1.0 | 27 72 0 | F 76% |
| 189.4 | 52.8 | A | 80.2 | 1.8 | 67 31 3 | F 90% |
| 193.1 | 51.8 | A | 25.3 | 0.6 | 56 43 0 | F 59%, K 23%, Sn 17% |
| 196.6 | 50.9 | A | 42.3 | 1.0 | 2 98 0 | F 74% |
| 198.5 | 50.4 | A | 4.71 | 0.1 | 18 78 4 | F 67%, K 16%, Sn 15% |
| 201.5 | 49.6 | A | 10.7 | 0.2 | 3 30 67 | F 73% |
| 204.4 | 48.9 | A | 57.9 | 1.3 | 0 61 39 | F 69%, K 20% |
| 205.7 | 48.6 | A | 39.6 | 0.9 | 8 83 9 | F 61%, Sn 19%, K 18% |
| 208.9 | 47.9 | A | 142 | 3.2 | 42 57 1 | F 60%, K 32% |
| 210.4 | 47.5 | A | 206 | 4.7 | 47 53 0 | F 59%, K 30% |
| 219.6 | 45.5 | A | 39.5 | 0.9 | 17 83 0 | F 81%, Sn 17% |
| 220.2 | 45.4 | A | 80.6 | 1.8 | 66 34 0 | F 78%, Sn 20% |
| 220.5 | 45.4 | A | 4.17 | 0.1 | 0 74 26 | F 80%, Sn 16% |
| 228.1 | 43.8 | A | 68.4 | 1.6 | 53 44 3 | F 59%, Sn 39% |
| 232.0 | 43.1 | A | 2.40 | 0.1 | 31 7 62 | F 88% |
| 235.9 | 42.4 | A | 0.428 | 0.0 | 1 76 24 | F 87% |
| 239.5 | 41.7 | A | 16.6 | 0.4 | 32 58 11 | F 95% |
| 261.6 | 38.2 | A | 126 | 2.9 | 0 0 99 | F 80%, Sn 18% |
| 265.0 | 37.7 | A | 13.8 | 0.3 | 42 0 58 | F 90% |
| 288.4 | 34.7 | A | 68.2 | 1.5 | 2 5 92 | F 92% |
| 295.4 | 33.9 | A | 5.56 | 0.1 | 1 98 1 | F 94% |
| 298.5 | 33.5 | A | 170 | 3.9 | 43 56 1 | F 97%; stretches Sn–F |
| 303.0 | 33.0 | A | 13.5 | 0.3 | 7 1 91 | F 80%, Sn 18% |
| 303.4 | 33.0 | A | 15.7 | 0.4 | 5 93 2 | F 81%, Sn 18% |
| 332.3 | 30.1 | A | 31.5 | 0.7 | 37 63 1 | F 98%; stretches Sn–F |
| 337.5 | 29.6 | A | 157 | 3.6 | 39 61 0 | F 97%; stretches Sn–F |
| 360.3 | 27.8 | A | 104 | 2.4 | 22 78 0 | F 100%; stretches Sn–F |
| 388.4 | 25.7 | A | 0.596 | 0.0 | 53 2 45 | F 98%; stretches Sn–F |
| 390.1 | 25.6 | A | 145 | 3.3 | 25 75 0 | F 98%; stretches Sn–F |
| 462.9 | 21.6 | A | 498 | 11.3 | 71 28 1 | F 88%; stretches Sn–F |
| 472.1 | 21.2 | A | 25.8 | 0.6 | 17 11 72 | F 88%; stretches Sn–F |
| 479.9 | 20.8 | A | 85.5 | 1.9 | 35 24 41 | F 88%; stretches Sn–F |
| 482.8 | 20.7 | A | 66.0 | 1.5 | 63 37 0 | F 88%; stretches Sn–F |
| 490.6 | 20.4 | A | 121 | 2.7 | 59 10 31 | F 87%; stretches Sn–F |
| 492.1 | 20.3 | A | 48.0 | 1.1 | 2 14 84 | F 85%, Sn 15%; stretches Sn–F |
| 494.8 | 20.2 | A | 385 | 8.7 | 1 0 99 | F 87%; stretches Sn–F |
| 504.6 | 19.8 | A | 143 | 3.2 | 8 14 77 | F 86%; stretches Sn–F |
| 508.2 | 19.7 | A | 139 | 3.2 | 27 64 9 | F 86%; stretches Sn–F |
| 512.0 | 19.5 | A | 82.8 | 1.9 | 0 3 97 | F 86%; stretches Sn–F |
| 515.2 | 19.4 | A | 71.1 | 1.6 | 94 2 5 | F 86%; stretches Sn–F |
| 544.1 | 18.4 | A | 6.62 | 0.2 | 38 61 0 | F 85%, Sn 15%; stretches Sn–F |

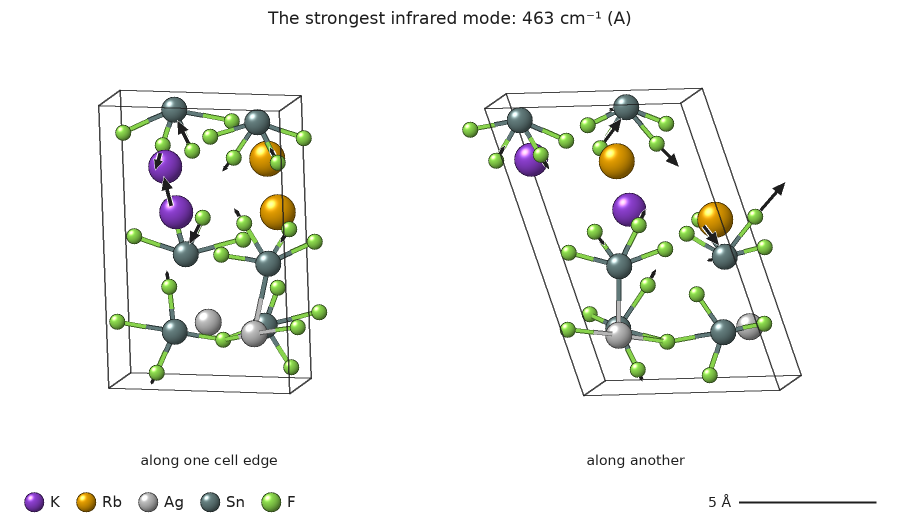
The strongest infrared mode of ordering F1-4 (P1), at 463 cm⁻¹ (A). Its kinetic energy and motion: F 88%; stretches Sn–F. The arrows give the atoms' displacements, much enlarged and seen along two edges of the cell. Those under 15% of the largest are left out.

#### The spectrum

A line's oscillator tensor is S(αβ) = 4π(e²/4πε₀) p(α) p(β)/V, with e²/4πε₀ = 14.400 eV Å and V = 547.03 Å³, times 521.47² to put it in cm⁻². With ε∞, from the permittivity's run, in the last row:

| cm⁻¹ | S xx | yy | zz | yz | xz | xy |
| --- | --- | --- | --- | --- | --- | --- |
| 21.1 | 32 | 0 | 0 | 0 | 1 | 0 |
| 22.8 | 62 | 4 | 6 | -5 | -19 | 16 |
| 30.3 | 647 | 1831 | 0 | 4 | -3 | -1088 |
| 34.8 | 1160 | 1009 | 3 | 53 | -57 | -1082 |
| 38.3 | 475 | 691 | 1 | -27 | 22 | -573 |
| 47.0 | 769 | 0 | 1 | 0 | -27 | -1 |
| 49.8 | 58 | 1 | 202 | 12 | 108 | 7 |
| 54.3 | 64 | 934 | 267 | -500 | -131 | 245 |
| 55.2 | 12 | 346 | 589 | 452 | 82 | 63 |
| 64.5 | 238 | 1296 | 6 | 90 | -39 | -555 |
| 67.1 | 121 | 241 | 13 | -56 | 39 | -171 |
| 69.3 | 55 | 6 | 42 | 16 | -48 | -18 |
| 71.7 | 1986 | 8949 | 78 | 837 | -394 | -4216 |
| 75.8 | 2192 | 227 | 176 | 200 | -620 | -706 |
| 79.0 | 1197 | 2077 | 179 | 610 | -463 | -1577 |
| 81.1 | 270 | 240 | 243 | 241 | -256 | -254 |
| 82.7 | 3954 | 5828 | 1607 | -3060 | 2520 | -4800 |
| 84.4 | 192 | 386 | 302 | -341 | 241 | -272 |
| 87.1 | 21 | 268 | 5 | 37 | -10 | -75 |
| 88.0 | 15 | 89 | 172 | 124 | -51 | -36 |
| 91.1 | 409 | 79 | 316 | 158 | -360 | -180 |
| 95.0 | 18 | 112 | 24 | -51 | 21 | -45 |
| 96.4 | 347 | 12 | 252 | -55 | 296 | -65 |
| 98.9 | 899 | 1631 | 37 | 245 | -182 | -1211 |
| 101.8 | 244 | 459 | 8 | -62 | -45 | 334 |
| 103.4 | 0 | 512 | 8 | 64 | 2 | 15 |
| 105.4 | 50 | 132 | 254 | -183 | 112 | -81 |
| 110.4 | 254 | 1463 | 1 | -44 | -18 | 610 |
| 114.3 | 28 | 648 | 17 | 104 | 22 | 134 |
| 117.6 | 204 | 4355 | 21 | -302 | -65 | 942 |
| 118.0 | 1593 | 296 | 602 | -422 | -979 | 687 |
| 121.6 | 176 | 1118 | 2693 | 1735 | -687 | -443 |
| 123.1 | 1321 | 107 | 3402 | -603 | 2120 | -376 |
| 125.9 | 232 | 85 | 13 | -33 | 55 | -141 |
| 129.8 | 107 | 128 | 134 | 131 | 120 | 117 |
| 131.4 | 376 | 894 | 418 | -611 | 396 | -580 |
| 136.1 | 23 | 695 | 1327 | -961 | 173 | -125 |
| 137.7 | 320 | 953 | 1150 | 1047 | -607 | -553 |
| 138.9 | 2964 | 767 | 313 | 490 | 963 | 1508 |
| 143.5 | 955 | 1013 | 5512 | 2363 | 2295 | 984 |
| 146.4 | 8568 | 630 | 3283 | -1438 | -5304 | 2323 |
| 159.0 | 12229 | 30846 | 160 | 2222 | -1399 | -19422 |
| 160.0 | 1433 | 2963 | 990 | -1712 | 1191 | -2060 |
| 166.9 | 228 | 1074 | 1520 | 1278 | -589 | -495 |
| 174.7 | 90 | 3 | 2551 | -86 | 479 | -16 |
| 178.9 | 13014 | 25262 | 115 | 1707 | -1225 | -18132 |
| 186.1 | 2143 | 5653 | 29 | 407 | -250 | -3480 |
| 189.4 | 9855 | 4528 | 425 | -1388 | 2047 | -6680 |
| 193.1 | 2628 | 2031 | 18 | -192 | 219 | -2311 |
| 196.6 | 186 | 7621 | 1 | -104 | 16 | -1192 |
| 198.5 | 159 | 677 | 33 | -151 | 73 | -328 |
| 201.5 | 51 | 591 | 1323 | -885 | -260 | 174 |
| 204.4 | 4 | 6538 | 4137 | -5200 | 129 | -162 |
| 205.7 | 589 | 6083 | 636 | 1966 | 612 | 1893 |
| 208.9 | 11046 | 15034 | 139 | 1446 | -1239 | -12887 |
| 210.4 | 17901 | 20028 | 33 | 815 | -771 | -18935 |
| 219.6 | 1254 | 6034 | 7 | -201 | -92 | 2751 |
| 220.2 | 9784 | 5083 | 1 | -63 | -88 | 7052 |
| 220.5 | 2 | 568 | 199 | 336 | 18 | 31 |
| 228.1 | 6651 | 5613 | 358 | -1417 | 1543 | -6110 |
| 232.0 | 135 | 32 | 276 | 93 | 193 | 65 |
| 235.9 | 0 | 60 | 19 | -34 | 3 | -5 |
| 239.5 | 976 | 1766 | 329 | -763 | -567 | 1313 |
| 261.6 | 90 | 70 | 23153 | 1277 | 1440 | 79 |
| 265.0 | 1065 | 0 | 1473 | -16 | -1253 | 14 |
| 288.4 | 304 | 675 | 11601 | 2798 | -1878 | -453 |
| 295.4 | 13 | 1009 | 6 | -75 | -8 | 113 |
| 298.5 | 13440 | 17598 | 347 | -2473 | 2161 | -15379 |
| 303.0 | 180 | 33 | 2275 | 275 | -640 | -77 |
| 303.4 | 149 | 2690 | 59 | 397 | -94 | -634 |
| 332.3 | 2129 | 3630 | 47 | -411 | 315 | -2780 |
| 337.5 | 11291 | 17619 | 2 | 197 | -158 | -14105 |
| 360.3 | 4161 | 15063 | 0 | 13 | 7 | 7917 |
| 388.4 | 59 | 2 | 49 | -10 | 54 | -11 |
| 390.1 | 6758 | 20088 | 2 | -206 | 120 | -11651 |
| 462.9 | 65348 | 25825 | 689 | -4218 | -6709 | 41080 |
| 472.1 | 827 | 510 | 3417 | 1320 | 1681 | 649 |
| 479.9 | 5502 | 3845 | 6439 | 4976 | 5952 | 4600 |
| 482.8 | 7690 | 4481 | 12 | -230 | -302 | 5870 |
| 490.6 | 13110 | 2165 | 7017 | -3898 | -9591 | 5327 |
| 492.1 | 172 | 1282 | 7412 | 3083 | 1129 | 470 |
| 494.8 | 949 | 0 | 70039 | 21 | 8155 | 3 |
| 504.6 | 2238 | 3742 | 20374 | 8731 | 6752 | 2894 |
| 508.2 | 6982 | 16432 | 2321 | -6175 | -4025 | 10711 |
| 512.0 | 6 | 476 | 14806 | -2656 | 296 | -53 |
| 515.2 | 12271 | 209 | 642 | -367 | -2808 | 1603 |
| 544.1 | 469 | 749 | 4 | -56 | -44 | 592 |
| ε∞ | 3.052 | 3.125 | 2.827 | 0.006 | -0.004 | -0.057 |

Each line is a damped oscillator, which adds S/(ω₀² − ω² − iγω) to ε∞. A harmonic calculation gives no γ, so for drawing and tabulating the curves it is set to 3 cm⁻¹ plus 2% of ω₀, which is a setting and not a result. The peaks' heights rest on that, and their areas don't. With the complex index N = √ε, the reflectivity at normal incidence is |(N − 1)/(N + 1)|² and the absorption coefficient is 4πω Im N, with ω in cm⁻¹. Where a line is strong enough for its longitudinal frequency to lie well above it compared with the damping, the real part of the permittivity along its polarisation is negative over much of the range between the two, so light of that polarisation is strongly reflected there (a reststrahlen band), with a peak reflectivity that depends on the assumed damping. The permittivity has off-diagonal entries, which mix the polarisations, so these curves from its diagonal are approximate.

| cm⁻¹ | ε xx (real, imaginary) | ε yy (real, imaginary) | ε zz (real, imaginary) | Reflectivity along x, y, z (%) | Mean absorption (cm⁻¹) |
| --- | --- | --- | --- | --- | --- |
| 8 | 11.93, 0.10 | 16.91, 0.14 | 6.25, 0.01 | 30.4 37.1 18.4 | 1.14 |
| 16 | 12.68, 0.32 | 17.97, 0.42 | 6.31, 0.03 | 31.5 38.2 18.5 | 6.70 |
| 24 | 13.54, 1.48 | 21.27, 1.72 | 6.37, 0.09 | 33.0 41.5 18.7 | 40.8 |
| 32 | 12.85, 6.34 | 11.98, 11.83 | 6.59, 0.08 | 35.0 40.3 19.3 | 326 |
| 40 | 6.20, 3.47 | 8.51, 4.44 | 6.95, 0.17 | 22.2 27.6 20.3 | 242 |
| 48 | 7.20, 4.01 | 14.80, 1.52 | 7.96, 0.96 | 24.9 34.7 22.9 | 219 |
| 56 | 9.53, 1.01 | 14.31, 5.03 | 4.84, 3.09 | 26.2 35.6 18.9 | 350 |
| 64 | 12.62, 2.17 | 21.32, 7.80 | 6.20, 0.46 | 31.9 43.3 18.3 | 329 |
| 72 | 12.96, 9.09 | 10.50, 29.89 | 7.24, 0.90 | 37.8 56.1 21.2 | 1393 |
| 80 | 8.71, 9.99 | 9.73, 14.60 | 8.48, 3.25 | 36.5 43.0 26.0 | 1351 |
| 88 | 2.67, 3.20 | 0.64, 5.12 | 4.55, 1.91 | 16.6 28.8 15.3 | 1035 |
| 96 | 6.28, 2.59 | 7.96, 3.34 | 5.47, 1.19 | 20.8 25.2 16.8 | 538 |
| 104 | 6.21, 1.46 | 7.68, 3.71 | 6.57, 0.92 | 19.1 25.2 19.5 | 488 |
| 112 | 8.51, 1.53 | 10.26, 4.84 | 8.07, 1.09 | 24.4 30.5 23.2 | 558 |
| 120 | 8.34, 3.59 | 5.97, 6.62 | 10.15, 6.33 | 26.1 29.0 32.2 | 1394 |
| 128 | 8.78, 2.15 | 9.37, 2.58 | 3.92, 2.99 | 25.4 26.9 17.0 | 798 |
| 136 | 12.36, 3.93 | 12.00, 4.13 | 6.69, 4.80 | 32.5 32.2 25.6 | 1150 |
| 144 | 12.32, 8.97 | 13.63, 4.23 | 3.21, 9.50 | 37.2 34.3 36.4 | 2184 |
| 152 | 7.57, 5.20 | 21.12, 6.83 | 0.38, 2.08 | 27.5 42.7 16.4 | 1631 |
| 160 | 2.42, 13.84 | 1.56, 32.46 | 2.59, 2.06 | 44.8 60.5 11.3 | 4654 |
| 168 | 5.03, 3.39 | 4.07, 7.17 | 2.76, 2.19 | 20.0 30.1 12.1 | 1959 |
| 176 | 11.32, 8.02 | 15.66, 14.91 | 1.99, 2.45 | 35.4 44.8 12.9 | 2670 |
| 184 | 5.00, 7.72 | 1.09, 12.55 | 2.94, 0.73 | 31.4 44.4 7.7 | 3129 |
| 192 | 0.82, 8.94 | 3.53, 10.27 | 3.82, 0.84 | 38.5 37.7 11.1 | 3336 |
| 200 | 5.53, 4.55 | 6.27, 11.42 | 5.14, 2.31 | 23.7 38.6 17.7 | 2714 |
| 208 | 9.02, 17.00 | 3.04, 26.06 | 1.64, 2.21 | 45.8 56.1 11.7 | 5587 |
| 216 | -3.14, 8.73 | -9.47, 11.11 | 2.89, 0.63 | 49.2 65.9 7.3 | 5560 |
| 224 | -4.46, 6.52 | -9.05, 6.94 | 3.70, 0.55 | 54.5 70.2 10.3 | 5468 |
| 232 | -4.67, 3.34 | -7.35, 3.49 | 4.19, 0.67 | 64.3 75.9 12.1 | 5080 |
| 240 | -2.21, 1.57 | -4.56, 2.19 | 4.90, 0.75 | 57.4 71.7 14.6 | 3950 |
| 248 | -0.70, 0.72 | -2.76, 0.94 | 6.22, 1.11 | 44.2 75.1 18.7 | 2939 |
| 256 | 0.52, 0.56 | -1.19, 0.65 | 8.78, 4.05 | 4.8 60.8 27.5 | 2297 |
| 264 | 1.26, 0.87 | -0.01, 0.57 | -0.78, 8.88 | 3.5 19.4 42.2 | 3436 |
| 272 | 1.69, 0.52 | 1.09, 0.57 | 0.26, 2.01 | 2.6 1.7 17.2 | 1596 |
| 280 | 2.59, 0.55 | 2.30, 0.78 | 2.65, 1.63 | 6.0 5.4 9.5 | 1061 |
| 288 | 3.67, 1.11 | 3.82, 1.74 | 2.03, 4.96 | 11.0 13.0 24.7 | 2426 |
| 296 | 4.35, 4.09 | 4.62, 6.00 | 0.30, 1.69 | 21.1 26.9 15.0 | 3668 |
| 304 | 0.08, 2.35 | -1.47, 4.03 | 0.72, 1.34 | 20.6 38.0 8.7 | 4325 |
| 312 | 1.45, 0.81 | 0.25, 1.34 | 1.20, 0.45 | 3.2 13.6 1.2 | 1660 |
| 320 | 2.54, 0.68 | 1.99, 1.09 | 1.73, 0.25 | 6.0 5.7 2.1 | 909 |
| 328 | 3.65, 1.33 | 3.78, 2.17 | 2.09, 0.18 | 11.4 14.1 3.4 | 1295 |
| 336 | 2.97, 3.78 | 2.70, 6.03 | 2.33, 0.14 | 19.1 27.6 4.4 | 3381 |
| 344 | 0.84, 1.59 | -0.45, 2.68 | 2.55, 0.12 | 9.9 27.2 5.3 | 2865 |
| 352 | 1.98, 0.85 | 1.70, 1.96 | 2.73, 0.10 | 4.6 10.2 6.1 | 1472 |
| 360 | 2.17, 1.47 | 1.09, 4.63 | 2.89, 0.10 | 7.8 25.5 6.8 | 2800 |
| 368 | 2.08, 0.65 | -0.22, 1.78 | 3.05, 0.09 | 4.3 22.4 7.4 | 1935 |
| 376 | 2.75, 0.50 | 1.35, 1.21 | 3.19, 0.10 | 6.5 5.6 8.0 | 1038 |
| 384 | 3.40, 0.95 | 2.80, 2.47 | 3.34, 0.11 | 9.8 13.4 8.6 | 1558 |
| 392 | 2.40, 1.64 | -0.63, 4.47 | 3.48, 0.12 | 9.0 32.9 9.1 | 3509 |
| 400 | 2.56, 0.58 | -0.72, 1.30 | 3.64, 0.12 | 5.9 33.5 9.7 | 2114 |
| 408 | 3.12, 0.38 | 0.30, 0.60 | 3.81, 0.13 | 7.9 9.1 10.4 | 977 |
| 416 | 3.61, 0.36 | 0.97, 0.40 | 4.00, 0.16 | 9.8 1.0 11.1 | 584 |
| 424 | 4.14, 0.43 | 1.51, 0.35 | 4.23, 0.19 | 11.8 1.5 12.0 | 520 |
| 432 | 4.78, 0.59 | 2.01, 0.37 | 4.50, 0.24 | 14.1 3.3 12.9 | 579 |
| 440 | 5.68, 0.94 | 2.57, 0.49 | 4.83, 0.31 | 17.1 5.8 14.1 | 773 |
| 448 | 7.11, 1.88 | 3.31, 0.86 | 5.28, 0.43 | 21.7 9.3 15.6 | 1271 |
| 456 | 9.09, 5.41 | 4.27, 2.26 | 5.89, 0.67 | 29.7 15.5 17.5 | 2924 |
| 464 | 1.74, 11.65 | 1.54, 4.76 | 6.68, 1.20 | 42.2 24.8 20.0 | 7363 |
| 472 | -0.96, 4.74 | 0.66, 2.15 | 7.57, 2.28 | 35.4 14.8 23.1 | 5944 |
| 480 | 0.57, 4.08 | 1.22, 2.16 | 8.50, 3.95 | 25.1 12.2 26.9 | 5602 |
| 488 | 0.15, 3.91 | 1.01, 1.75 | 9.95, 8.16 | 26.6 10.2 34.5 | 6728 |
| 496 | -0.50, 2.70 | 1.42, 1.54 | 1.32, 13.81 | 27.8 7.7 45.9 | 9063 |
| 504 | 0.47, 2.43 | 1.71, 2.70 | -2.35, 8.38 | 17.8 14.5 46.3 | 8897 |
| 512 | -0.05, 2.88 | -0.51, 2.40 | -3.62, 5.47 | 24.0 27.3 51.4 | 10044 |
| 520 | -1.07, 1.78 | -0.24, 0.87 | -3.13, 2.31 | 36.8 24.5 59.7 | 8452 |
| 528 | -0.44, 0.74 | 0.33, 0.43 | -1.74, 1.09 | 33.9 7.8 58.8 | 5542 |
| 536 | 0.13, 0.43 | 0.71, 0.29 | -0.83, 0.64 | 14.6 1.4 51.1 | 3445 |
| 544 | 0.49, 0.33 | 0.92, 0.27 | -0.22, 0.43 | 4.0 0.5 34.4 | 2175 |
| 552 | 0.74, 0.22 | 1.06, 0.17 | 0.21, 0.31 | 1.0 0.2 11.9 | 1140 |
| 560 | 0.96, 0.16 | 1.23, 0.12 | 0.53, 0.23 | 0.2 0.3 2.9 | 676 |
| 568 | 1.14, 0.13 | 1.37, 0.09 | 0.78, 0.18 | 0.2 0.6 0.6 | 472 |
| 576 | 1.29, 0.10 | 1.48, 0.07 | 0.98, 0.15 | 0.5 1.0 0.1 | 358 |
| 584 | 1.42, 0.09 | 1.58, 0.06 | 1.15, 0.12 | 0.8 1.3 0.2 | 286 |
| 592 | 1.52, 0.07 | 1.66, 0.05 | 1.29, 0.10 | 1.1 1.6 0.4 | 235 |
| 600 | 1.61, 0.06 | 1.73, 0.05 | 1.40, 0.09 | 1.4 1.9 0.7 | 199 |
| 608 | 1.70, 0.06 | 1.80, 0.04 | 1.50, 0.07 | 1.7 2.1 1.1 | 171 |
| 616 | 1.77, 0.05 | 1.86, 0.04 | 1.59, 0.06 | 2.0 2.4 1.3 | 149 |
| 624 | 1.83, 0.04 | 1.91, 0.03 | 1.67, 0.06 | 2.3 2.6 1.6 | 132 |
| 632 | 1.89, 0.04 | 1.96, 0.03 | 1.74, 0.05 | 2.5 2.8 1.9 | 118 |
| 640 | 1.95, 0.04 | 2.01, 0.03 | 1.80, 0.04 | 2.7 3.0 2.1 | 106 |

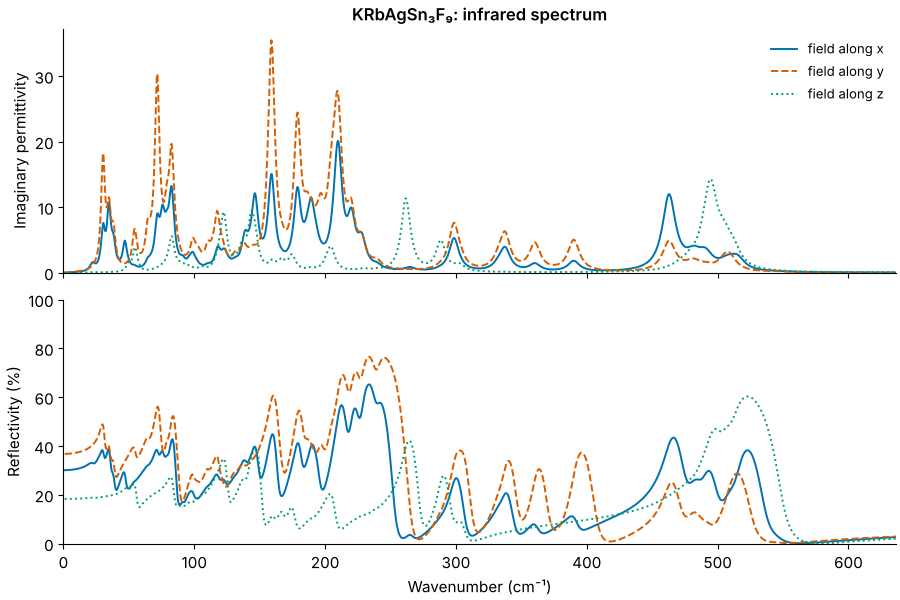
The imaginary permittivity (top) and the reflectivity at normal incidence (bottom) of ordering F1-4 (P1), for light polarised along each Cartesian axis. Each line has an assumed width of 3 cm⁻¹ plus 2% of its frequency.

Without damping, the widest bands of negative permittivity are 515–535 cm⁻¹ along x; 240–264 cm⁻¹ along y; 512–548 cm⁻¹ along z.

#### Error bars

The whole strength is 4412 ± 8 km/mol per formula unit. Worked out again, it changes by 7.7 with the Born charges raised by the program's estimate of their error.

The error bars are numerical, and rounded up. They leave out the functional's own error, which is usually the larger, and all effects of temperature.

### The polymorph's average

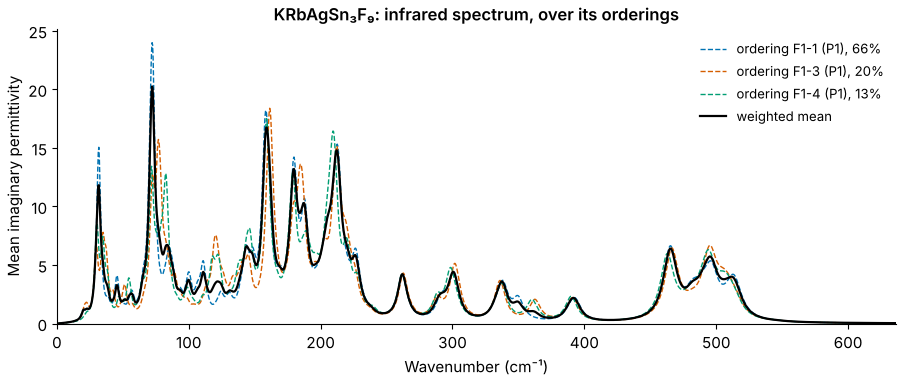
The infrared spectrum of each ordering that was calculated, with the share of the polymorph that it stands for at 300 K, and their mean, weighted by those shares alone. Real disorder would also widen the lines.

### Limits

Widths are assumed. Overtones, combinations, free carriers and the shifts that a powder's grains cause are left out.

## Raman spectrum: polymorph F1 of KRbAgSn3F9

Polymorph F1 of KRbAgSn3F9 has several orderings, and each that is calculated stands for those nearest to it. At 300 K, ordering F1-1 (P1) stands for 66%, ordering F1-3 (P1) stands for 20% and ordering F1-4 (P1) stands for 13% of the polymorph. Orderings that stand for the other 1% weren't taken further.

### Ordering F1-1 (P1)

#### The Raman tensors

A vibration scatters light if it changes the polarisability. The modes are from r²SCAN+rVV10. Third-order perturbation theory in r²SCAN, in our DFT code, gives how a shift of each atom changes the cell's polarisability. It also gives an estimate of its own error.

It returned these slopes of the polarisability in Å², for a shift of each atom along each axis, and 0.0235 Å² as its estimate of any one's error. They were then made to sum to zero over the atoms, and averaged over the symmetry.

| Atom | Shift | xx | yy | zz | yz | xz | xy |
| --- | --- | --- | --- | --- | --- | --- | --- |
| F1 | x | 1.9438 | 0.0312 | 0.4175 | -0.0709 | -0.1853 | -1.1500 |
| F1 | y | 0.0116 | 0.9136 | 0.2872 | 0.2269 | -0.0465 | -0.8132 |
| F1 | z | 0.0656 | -0.2358 | 0.3268 | 0.0157 | 0.1265 | 0.0979 |
| F2 | x | -0.8501 | -0.0437 | -0.2786 | 1.3304 | -0.9094 | -0.5801 |
| F2 | y | -0.1277 | -0.5664 | -0.5735 | -1.9742 | 1.4991 | 0.7779 |
| F2 | z | -0.8156 | -0.9982 | -1.8142 | -0.4189 | -0.0807 | -0.0169 |
| F3 | x | -3.4885 | -1.4261 | -0.6397 | -0.9615 | -1.9654 | -1.3347 |
| F3 | y | -2.8736 | -1.7523 | -0.5706 | -1.1061 | -1.2137 | -0.9426 |
| F3 | z | -5.9566 | -4.3182 | -1.8248 | -1.2150 | -1.9760 | -1.9631 |
| F4 | x | -1.8482 | -0.8877 | -1.7741 | -0.2037 | -1.1832 | -0.0812 |
| F4 | y | -1.4473 | -2.0400 | -1.8659 | -0.4307 | -0.9070 | 0.2627 |
| F4 | z | -1.6503 | -0.7250 | -3.8412 | -0.8491 | -1.3992 | 0.1075 |
| F5 | x | 2.0065 | 2.4592 | 2.2285 | -1.2158 | -0.6305 | -0.1831 |
| F5 | y | 0.3541 | 1.5168 | 1.5243 | -1.1590 | -0.2744 | 0.3847 |
| F5 | z | -1.1253 | -2.7559 | -4.7013 | 1.5953 | 0.9931 | -0.4189 |
| F6 | x | 1.3901 | 0.5370 | 1.6469 | 0.2279 | 1.0955 | -0.1389 |
| F6 | y | 1.5008 | 1.6992 | 1.8971 | 0.3993 | 1.1250 | -0.5200 |
| F6 | z | 1.4349 | 0.3267 | 3.9140 | 0.6976 | 1.4479 | -0.5133 |
| F7 | x | 0.2337 | 0.7289 | 0.6622 | -1.4509 | 0.8919 | -0.3951 |
| F7 | y | 0.5704 | 0.0956 | 0.0751 | 1.9587 | -1.3354 | 0.8993 |
| F7 | z | 0.9621 | 0.7861 | 1.7854 | -0.0293 | 0.4304 | -0.0256 |
| F8 | x | -7.1175 | -1.6256 | -0.6348 | 0.7283 | 2.1789 | -1.1092 |
| F8 | y | -0.9134 | 0.8949 | -0.2070 | 0.4143 | 0.6183 | -0.1782 |
| F8 | z | 6.6778 | 2.9096 | 1.9869 | -0.6768 | -1.7340 | 1.3339 |
| F9 | x | -1.5814 | -2.6278 | -2.3534 | 1.5799 | 0.6770 | 0.3719 |
| F9 | y | -0.2099 | -1.4809 | -1.4700 | 1.2074 | 0.3400 | -0.3077 |
| F9 | z | 0.1105 | 2.7826 | 4.4749 | -2.0861 | -1.1633 | 0.1600 |
| F10 | x | 0.7560 | -1.0452 | -0.4084 | 0.1538 | -0.1305 | 0.9085 |
| F10 | y | -0.0265 | -2.1455 | -0.2860 | 0.0795 | 0.1971 | -0.1831 |
| F10 | z | 0.0479 | 0.0164 | -0.3184 | -0.0752 | -0.0184 | -0.2017 |
| F11 | x | 0.7450 | 0.3810 | 0.4129 | 0.6288 | -0.8601 | 0.2754 |
| F11 | y | -0.3733 | -0.3980 | -0.0588 | -1.4034 | 0.6582 | 0.1692 |
| F11 | z | -0.4275 | -0.3072 | -1.1088 | 0.0968 | 0.0395 | -0.3082 |
| F12 | x | 0.5641 | 2.4134 | 0.4037 | -1.0216 | -1.0974 | 1.6299 |
| F12 | y | 3.1199 | 4.9135 | 0.5066 | -1.4967 | -1.1561 | 2.1719 |
| F12 | z | -4.5251 | -5.3676 | -1.9905 | 1.4187 | 1.2944 | -2.3127 |
| F13 | x | -1.4201 | -2.2576 | -2.3384 | -1.1994 | -0.8849 | 0.3618 |
| F13 | y | -0.0547 | -0.6548 | -0.8469 | -0.6057 | -0.2887 | -0.3508 |
| F13 | z | -0.1997 | -1.7852 | -3.9472 | -1.1956 | -1.2431 | -0.0519 |
| F14 | x | 2.1684 | 0.8783 | 2.2063 | 0.0639 | -1.7893 | -0.4122 |
| F14 | y | 1.5523 | 1.7855 | 1.6352 | -0.1607 | -1.1428 | -0.4933 |
| F14 | z | -2.5654 | -0.3747 | -4.5247 | 0.3650 | 2.3578 | 0.7772 |
| F15 | x | 2.0000 | 2.1031 | 2.3737 | 0.9503 | 0.9274 | -0.2126 |
| F15 | y | 0.2850 | 0.8211 | 0.8973 | 0.6470 | 0.2800 | 0.4930 |
| F15 | z | 0.7742 | 1.5813 | 3.8888 | 0.9865 | 1.4013 | 0.2846 |
| F16 | x | -0.0149 | 0.3236 | -0.1358 | -0.7136 | 0.8765 | -0.2512 |
| F16 | y | -0.6206 | -0.7017 | -0.4170 | 1.3944 | -0.6194 | -0.3012 |
| F16 | z | 0.5059 | 0.1732 | 1.0357 | 0.0001 | -0.0949 | 0.2491 |
| F17 | x | 3.6668 | 2.7533 | 0.7379 | 1.1680 | 2.0445 | 1.6246 |
| F17 | y | 1.5598 | 1.3926 | 0.3729 | 1.0869 | 0.9467 | 1.1450 |
| F17 | z | 6.2760 | 4.5128 | 1.8178 | 1.3984 | 1.9371 | 2.0311 |
| F18 | x | -2.3916 | -1.0924 | -2.2260 | -0.1167 | 1.7099 | 0.2153 |
| F18 | y | -1.5227 | -1.9177 | -1.5553 | 0.2330 | 0.8468 | 0.2297 |
| F18 | z | 2.9980 | 1.1760 | 4.7525 | -0.3012 | -1.9591 | -0.2186 |
| K1 | x | 0.1742 | -0.0107 | 0.0430 | 0.1451 | -0.1083 | -0.1453 |
| K1 | y | -0.1866 | 0.2244 | -0.0368 | -0.2688 | 0.1400 | 0.0214 |
| K1 | z | -0.1969 | -0.3999 | 1.1566 | 0.0475 | 0.0467 | -0.0810 |
| K2 | x | -0.2316 | 0.0503 | -0.0182 | -0.1644 | 0.1241 | 0.1747 |
| K2 | y | 0.1522 | -0.1853 | 0.0041 | 0.2122 | -0.1215 | -0.0165 |
| K2 | z | 0.3282 | 0.0354 | -1.0707 | -0.0379 | -0.0988 | -0.0890 |
| Rb1 | x | -0.2582 | 0.0124 | -0.0540 | 0.0180 | -0.3792 | 0.1466 |
| Rb1 | y | 0.1875 | -0.2230 | 0.0345 | -0.3524 | 0.0014 | -0.0790 |
| Rb1 | z | -0.1511 | -0.1784 | 1.6235 | 0.0500 | -0.0438 | -0.1964 |
| Rb2 | x | 0.2716 | -0.0394 | 0.0473 | 0.0199 | 0.3400 | -0.1165 |
| Rb2 | y | -0.1632 | 0.2364 | 0.0186 | 0.4075 | -0.0360 | 0.0277 |
| Rb2 | z | 0.3671 | 0.1320 | -1.6577 | 0.1084 | -0.0218 | 0.1992 |
| Ag1 | x | 4.0503 | -0.3132 | 0.6201 | -0.1451 | 0.1413 | -0.3874 |
| Ag1 | y | -2.0272 | -4.2576 | -0.7669 | -0.1568 | 0.0000 | -1.1538 |
| Ag1 | z | 0.0759 | -0.1287 | 0.0471 | 0.8882 | -0.6605 | -0.0361 |
| Ag2 | x | -1.1171 | 1.1497 | -0.4826 | -0.0093 | 0.0660 | 1.8125 |
| Ag2 | y | -1.9627 | 1.7912 | 0.6705 | -0.0775 | 0.0017 | -1.3736 |
| Ag2 | z | -0.1517 | 0.1486 | -0.0235 | -0.6884 | 0.4552 | 0.0720 |
| Sn1 | x | 3.8093 | -2.8092 | 1.9078 | 0.1226 | -0.3054 | -2.3657 |
| Sn1 | y | -1.8951 | 5.6876 | 0.5906 | 0.5770 | 0.1994 | 0.1646 |
| Sn1 | z | -1.4632 | 1.5932 | -0.0055 | 0.3441 | 2.4912 | 0.4725 |
| Sn2 | x | 1.6846 | 0.5420 | -0.5057 | -0.5401 | -1.3137 | -0.9041 |
| Sn2 | y | 0.0462 | -2.1629 | 1.3934 | -1.7352 | -0.2233 | 0.2833 |
| Sn2 | z | -2.1137 | -3.8182 | -3.5641 | 1.5886 | -0.5692 | 0.4203 |
| Sn3 | x | -1.0383 | 0.7053 | 0.2414 | -0.1152 | 1.0894 | 0.5674 |
| Sn3 | y | 0.4047 | 1.9798 | -0.3702 | 1.8908 | -0.3164 | 0.4039 |
| Sn3 | z | 2.7014 | 3.4464 | 1.3394 | -0.3022 | 0.5060 | 0.6947 |
| Sn4 | x | -3.3204 | -0.7135 | -1.1769 | 0.1662 | -0.5828 | 2.3064 |
| Sn4 | y | 5.3117 | -4.6170 | -1.5071 | 0.3333 | 0.1980 | -1.3101 |
| Sn4 | z | -1.4746 | 1.3580 | -0.0024 | -2.2674 | -1.3035 | 0.7406 |
| Sn5 | x | -2.3605 | 0.2481 | 0.1829 | 0.6046 | -1.6773 | 0.2311 |
| Sn5 | y | 0.0120 | 1.2823 | -0.3734 | -1.2822 | 0.3712 | 0.0446 |
| Sn5 | z | -3.8747 | -2.3341 | -1.5538 | -0.6149 | 0.1330 | -0.2972 |
| Sn6 | x | 1.5740 | -0.4249 | -1.1056 | 0.0207 | 1.8404 | -0.8588 |
| Sn6 | y | -0.6637 | -2.1315 | 0.9979 | 1.1415 | 0.2582 | 0.5441 |
| Sn6 | z | 3.3661 | 2.7487 | 3.7993 | 1.1567 | -1.2939 | -0.9101 |

Summing over the atoms with a mode's eigenvector, over the roots of the masses, gives its Raman tensor, in Å²/√amu. A degenerate mode has one for each partner.

| cm⁻¹ | Symmetry | xx | yy | zz | yz | xz | xy |
| --- | --- | --- | --- | --- | --- | --- | --- |
| 20.0 | A | 0.103 | -0.154 | -0.009 | 0.017 | -0.014 | -0.067 |
| 22.9 | A | -0.024 | -0.029 | -0.005 | -0.031 | 0.033 | -0.010 |
| 30.7 | A | -0.211 | -0.062 | -0.071 | -0.013 | -0.015 | -0.136 |
| 31.8 | A | 0.354 | 0.361 | -0.087 | -0.010 | -0.011 | -0.001 |
| 38.9 | A | 0.081 | 0.022 | -0.013 | -0.135 | -0.164 | 0.043 |
| 45.6 | A | 0.160 | -0.156 | 0.002 | -0.018 | 0.007 | -0.079 |
| 50.9 | A | -0.139 | 0.037 | 0.027 | 0.010 | -0.107 | -0.054 |
| 55.1 | A | 0.061 | 0.025 | 0.004 | 0.070 | -0.040 | 0.028 |
| 57.1 | A | -0.161 | -0.167 | -0.046 | 0.018 | 0.007 | -0.066 |
| 65.2 | A | -0.039 | 0.152 | -0.057 | 0.047 | 0.022 | 0.111 |
| 66.9 | A | -0.235 | 0.114 | 0.008 | -0.017 | -0.054 | 0.051 |
| 71.2 | A | 0.210 | -0.097 | -0.057 | 0.015 | 0.006 | 0.092 |
| 72.7 | A | -0.166 | -0.287 | -0.020 | 0.044 | 0.093 | 0.253 |
| 78.2 | A | 0.098 | 0.124 | -0.198 | -0.030 | 0.044 | 0.041 |
| 81.9 | A | 0.148 | 0.018 | -0.116 | 0.130 | 0.104 | 0.063 |
| 82.1 | A | -0.211 | -0.218 | -0.043 | -0.036 | -0.014 | -0.019 |
| 84.3 | A | -0.180 | -0.403 | 0.063 | 0.017 | 0.063 | -0.182 |
| 85.1 | A | 0.213 | 0.135 | -0.027 | -0.064 | -0.071 | 0.185 |
| 86.6 | A | 0.020 | 0.189 | -0.079 | 0.146 | 0.203 | -0.046 |
| 88.1 | A | 0.181 | 0.076 | -0.285 | -0.100 | -0.108 | -0.070 |
| 93.0 | A | 0.222 | -0.123 | -0.147 | 0.092 | -0.157 | 0.001 |
| 93.9 | A | 0.265 | 0.030 | -0.131 | -0.060 | -0.030 | 0.129 |
| 97.7 | A | -0.098 | 0.037 | -0.078 | -0.077 | 0.004 | -0.008 |
| 99.8 | A | -0.324 | -0.155 | -0.078 | 0.010 | -0.040 | -0.126 |
| 100.8 | A | 0.549 | 0.228 | 0.201 | 0.045 | 0.108 | 0.333 |
| 106.0 | A | -0.020 | -0.013 | 0.111 | -0.033 | 0.059 | -0.070 |
| 107.0 | A | 0.205 | -0.041 | 0.109 | 0.058 | 0.098 | 0.097 |
| 110.1 | A | 0.085 | 0.177 | 0.365 | 0.053 | 0.100 | -0.313 |
| 111.1 | A | -0.078 | 0.190 | 0.252 | 0.009 | 0.004 | 0.065 |
| 114.1 | A | 0.111 | -0.010 | 0.724 | -0.100 | -0.151 | -0.004 |
| 119.5 | A | 0.005 | 0.043 | 0.492 | 0.047 | 0.046 | -0.080 |
| 121.4 | A | -0.140 | 0.103 | 0.066 | -0.032 | -0.050 | 0.043 |
| 124.2 | A | -0.038 | 0.020 | -0.134 | -0.047 | -0.089 | -0.045 |
| 124.7 | A | 0.004 | -0.091 | -0.120 | 0.072 | 0.068 | -0.028 |
| 128.9 | A | 0.058 | 0.155 | 0.113 | 0.033 | 0.007 | 0.104 |
| 131.0 | A | -0.152 | 0.397 | 0.031 | -0.049 | -0.067 | 0.151 |
| 133.8 | A | -0.638 | 0.414 | 0.008 | 0.043 | 0.015 | 0.160 |
| 139.2 | A | -0.336 | 0.095 | -0.255 | -0.021 | 0.070 | 0.058 |
| 141.2 | A | 0.079 | 0.002 | 0.119 | 0.040 | 0.034 | -0.017 |
| 143.4 | A | -0.020 | -0.189 | -0.213 | 0.014 | 0.007 | -0.093 |
| 148.4 | A | 0.008 | -0.124 | -0.087 | -0.019 | -0.011 | -0.062 |
| 158.1 | A | 0.004 | -0.013 | -0.085 | 0.193 | -0.133 | -0.020 |
| 160.6 | A | -0.022 | -0.031 | -0.052 | -0.318 | 0.216 | -0.010 |
| 169.3 | A | -0.104 | 0.028 | -0.008 | -0.071 | 0.047 | 0.018 |
| 175.5 | A | -0.188 | 0.057 | 0.007 | 0.022 | -0.016 | 0.018 |
| 179.7 | A | -0.385 | -0.453 | -0.332 | 0.023 | 0.027 | 0.037 |
| 187.7 | A | -0.196 | 0.013 | -0.072 | 0.016 | -0.036 | -0.147 |
| 188.2 | A | 0.108 | 0.027 | 0.257 | 0.027 | 0.006 | 0.215 |
| 196.3 | A | 0.347 | 0.378 | -0.167 | 0.019 | -0.004 | 0.082 |
| 196.7 | A | 0.521 | 0.398 | -0.217 | -0.020 | 0.042 | 0.213 |
| 199.2 | A | -0.179 | 0.067 | 0.081 | -0.159 | 0.099 | 0.043 |
| 201.3 | A | -0.264 | -0.198 | -0.026 | 0.076 | -0.064 | 0.002 |
| 204.6 | A | -0.092 | -0.014 | 0.019 | -0.205 | 0.143 | -0.116 |
| 206.2 | A | -0.129 | 0.133 | 0.018 | 0.062 | -0.056 | -0.200 |
| 211.6 | A | -0.005 | -0.023 | 0.031 | 0.204 | -0.132 | -0.057 |
| 213.4 | A | 0.100 | -0.044 | 0.000 | 0.259 | -0.174 | 0.004 |
| 219.6 | A | -0.052 | -0.015 | -0.059 | 0.065 | 0.017 | -0.009 |
| 221.5 | A | 0.296 | -0.288 | 0.035 | -0.071 | 0.038 | -0.115 |
| 223.2 | A | -0.092 | 0.107 | 0.048 | 0.088 | -0.074 | 0.032 |
| 226.7 | A | -0.287 | 0.180 | 0.015 | 0.007 | -0.003 | 0.104 |
| 229.7 | A | -0.067 | -0.251 | 0.078 | -0.007 | -0.051 | -0.003 |
| 236.3 | A | 0.212 | -0.053 | 0.016 | 0.066 | -0.060 | -0.103 |
| 238.2 | A | -0.057 | 0.241 | 0.047 | -0.067 | 0.009 | 0.004 |
| 261.8 | A | -0.039 | 0.089 | -0.018 | 0.086 | -0.063 | 0.026 |
| 266.2 | A | 0.184 | 0.134 | -0.138 | -0.015 | 0.005 | 0.012 |
| 291.0 | A | 0.100 | -0.023 | -0.005 | 0.026 | -0.027 | -0.035 |
| 294.3 | A | -0.371 | -0.286 | -0.232 | -0.036 | 0.017 | -0.049 |
| 300.5 | A | 0.319 | 0.212 | -0.071 | -0.058 | -0.043 | 0.041 |
| 302.0 | A | 0.087 | 0.134 | -0.086 | 0.029 | -0.081 | -0.044 |
| 304.8 | A | -0.202 | -0.294 | 0.221 | 0.070 | 0.092 | 0.147 |
| 333.0 | A | -0.080 | -0.142 | -0.046 | 0.513 | -0.337 | 0.033 |
| 338.1 | A | 0.197 | 0.241 | 0.065 | 0.196 | -0.171 | -0.089 |
| 349.8 | A | -0.090 | -0.126 | 0.000 | -0.014 | 0.014 | -0.032 |
| 389.5 | A | 0.068 | 0.100 | 0.022 | 0.347 | -0.232 | 0.145 |
| 393.1 | A | 0.200 | -0.045 | -0.029 | -0.242 | 0.139 | 0.169 |
| 465.2 | A | -0.219 | 0.118 | -0.033 | -0.113 | 0.041 | 0.035 |
| 472.0 | A | -0.378 | -0.149 | 0.044 | -0.949 | -1.376 | -0.159 |
| 480.2 | A | 1.308 | 1.092 | 0.146 | 0.502 | 0.895 | 0.640 |
| 482.2 | A | -0.753 | 0.007 | -0.082 | -0.242 | -0.161 | -0.055 |
| 488.3 | A | 0.968 | 0.607 | 0.036 | -0.114 | -0.243 | 0.343 |
| 489.6 | A | -0.051 | -0.027 | 0.012 | -0.009 | -0.076 | -0.038 |
| 496.3 | A | -0.027 | -0.123 | 0.054 | -0.438 | 0.282 | -0.074 |
| 507.0 | A | -1.639 | -1.028 | 0.255 | 0.394 | 0.607 | -0.799 |
| 512.3 | A | 0.878 | 1.178 | 0.614 | -0.344 | 0.060 | 0.310 |
| 513.1 | A | -0.806 | 0.181 | -0.254 | -0.482 | 0.329 | 0.166 |
| 515.4 | A | -0.895 | 0.598 | 0.032 | -0.086 | 0.141 | 0.184 |
| 546.7 | A | -2.409 | -2.246 | -3.187 | 0.109 | 0.208 | -0.161 |

#### The lines of a powder

A powder sees only a tensor's mean a and its anisotropy γ, summed in squares over any partners. The activity, here for each primitive cell, is 45a² + 7γ², and the depolarisation ratio is 3γ²/(45a² + 4γ²), which is 0.75 unless the mode keeps the whole symmetry. For the strongest line, at 32 cm⁻¹ (A), a² = 0.0439 and γ² = 0.1985 Å⁴/amu, so 45a² + 7γ² = 3.36. A line's area is the activity times (ν₀ − ν)⁴ (n + 1)/ν, where ν₀ is the laser's 18,797 cm⁻¹ and n is the mode's occupation, here 6.072 at 300 K. These modes include polar ones. Light that is sent straight back makes a wave along its own path, whose field mixes those modes and moves some of their scattering to other frequencies. So the waves were found for 300 directions, and each one's scattering was shared among the modes that it is made of, with a weight of 1/(1 + (Δ/15 cm⁻¹)⁴) for its distance Δ from each. That usually lowers a polar line's activity, and mixing can raise it. The depolarisation ratios are those of the plain tensors. For this line the activity that is seen becomes 3.17. As the share of the light that is sent straight back, this line's is 93.6 × 10⁻⁹ per cm and steradian.

| cm⁻¹ | Symmetry | a² | γ² | Activity (Å⁴/amu) | Activity seen | Depolarisation | Area (strongest = 100) | Kinetic energy and motion |
| --- | --- | --- | --- | --- | --- | --- | --- | --- |
| 20.0 | A | 0.0004 | 0.0647 | 0.471 | 0.493 | 0.70 | 38.2 | Ag 55%, Sn 23% |
| 22.9 | A | 0.0004 | 0.0069 | 0.0655 | 0.0696 | 0.47 | 4.2 | Sn 53%, F 17% |
| 30.7 | A | 0.0131 | 0.0776 | 1.13 | 1.47 | 0.26 | 49.8 | Ag 70%, Sn 18% |
| 31.8 | A | 0.0439 | 0.199 | 3.36 | 3.17 | 0.22 | 100.0 | Sn 52%, F 37% |
| 38.9 | A | 0.0009 | 0.147 | 1.07 | 0.982 | 0.70 | 20.9 | Sn 56%, F 26% |
| 45.6 | A | 0 | 0.0947 | 0.663 | 0.541 | 0.75 | 8.5 | Ag 48%, Sn 28%, F 17% |
| 50.9 | A | 0.0006 | 0.0729 | 0.538 | 0.528 | 0.68 | 6.8 | Sn 30%, F 28%, Rb 24% |
| 55.1 | A | 0.0009 | 0.0245 | 0.212 | 0.249 | 0.53 | 2.7 | Sn 45%, F 44% |
| 57.1 | A | 0.0156 | 0.0281 | 0.897 | 0.896 | 0.10 | 9.2 | F 72%, Sn 17% |
| 65.2 | A | 0.0003 | 0.0850 | 0.611 | 0.602 | 0.72 | 4.8 | Sn 43%, Rb 25%, F 21% |
| 66.9 | A | 0.0014 | 0.114 | 0.862 | 0.812 | 0.66 | 6.2 | Sn 50%, Rb 23%, F 17% |
| 71.2 | A | 0.0004 | 0.110 | 0.786 | 1.00 | 0.72 | 6.8 | Sn 31%, F 26%, Rb 22% |
| 72.7 | A | 0.0247 | 0.277 | 3.05 | 2.89 | 0.37 | 19.0 | F 56%, Sn 21% |
| 78.2 | A | 0.0001 | 0.110 | 0.771 | 0.947 | 0.75 | 5.4 | Ag 31%, F 27%, Rb 21% |
| 81.9 | A | 0.0003 | 0.147 | 1.04 | 1.47 | 0.73 | 7.8 | Sn 41%, F 30% |
| 82.1 | A | 0.0248 | 0.0349 | 1.36 | 1.22 | 0.08 | 6.4 | F 33%, Sn 23%, K 16% |
| 84.3 | A | 0.0302 | 0.275 | 3.28 | 1.98 | 0.34 | 9.9 | F 51%, Rb 22%, Sn 18% |
| 85.1 | A | 0.0114 | 0.175 | 1.74 | 1.83 | 0.43 | 9.0 | F 36%, Rb 25%, Sn 19% |
| 86.6 | A | 0.0019 | 0.249 | 1.83 | 2.10 | 0.69 | 10.0 | F 54%, Sn 24% |
| 88.1 | A | 0.0001 | 0.259 | 1.82 | 2.27 | 0.75 | 10.5 | Sn 36%, F 31%, Rb 20% |
| 93.0 | A | 0.0003 | 0.228 | 1.60 | 2.09 | 0.74 | 8.7 | Sn 35%, Rb 28%, F 24% |
| 93.9 | A | 0.0030 | 0.183 | 1.41 | 1.08 | 0.63 | 4.4 | Sn 40%, Rb 29%, F 24% |
| 97.7 | A | 0.0022 | 0.0342 | 0.337 | 0.380 | 0.44 | 1.5 | Rb 36%, Sn 29%, F 27% |
| 99.8 | A | 0.0346 | 0.100 | 2.26 | 3.79 | 0.15 | 14.0 | F 40%, Sn 20%, Rb 18% |
| 100.8 | A | 0.106 | 0.487 | 8.18 | 5.74 | 0.22 | 20.7 | F 47%, Sn 32% |
| 106.0 | A | 0.0007 | 0.0447 | 0.344 | 0.405 | 0.64 | 1.3 | F 67%, Sn 26% |
| 107.0 | A | 0.0083 | 0.114 | 1.17 | 1.38 | 0.41 | 4.5 | F 61%, Sn 15% |
| 110.1 | A | 0.0437 | 0.394 | 4.72 | 4.67 | 0.33 | 14.4 | F 48%, Sn 28%, Ag 17% |
| 111.1 | A | 0.0147 | 0.105 | 1.40 | 2.46 | 0.29 | 7.5 | F 36%, Ag 29%, Sn 25% |
| 114.1 | A | 0.0756 | 0.563 | 7.35 | 6.21 | 0.30 | 18.0 | F 56%, Sn 25%, Rb 15% |
| 119.5 | A | 0.0324 | 0.253 | 3.23 | 3.27 | 0.31 | 8.7 | K 42%, F 28%, Ag 18% |
| 121.4 | A | 0.0001 | 0.0674 | 0.476 | 0.464 | 0.74 | 1.2 | F 63%, Sn 20% |
| 124.2 | A | 0.0026 | 0.0547 | 0.498 | 0.508 | 0.49 | 1.3 | F 60%, Sn 21% |
| 124.7 | A | 0.0047 | 0.0445 | 0.524 | 0.518 | 0.34 | 1.3 | F 61%, Sn 19% |
| 128.9 | A | 0.0117 | 0.0430 | 0.829 | 0.822 | 0.18 | 1.9 | F 68% |
| 131.0 | A | 0.0084 | 0.323 | 2.64 | 2.81 | 0.58 | 6.4 | F 62%, Sn 19% |
| 133.8 | A | 0.0052 | 0.929 | 6.74 | 6.65 | 0.71 | 14.5 | F 49%, Sn 23% |
| 139.2 | A | 0.0274 | 0.183 | 2.52 | 2.37 | 0.28 | 4.8 | F 35%, Sn 21%, Ag 21% |
| 141.2 | A | 0.0044 | 0.0197 | 0.337 | 0.500 | 0.21 | 1.0 | F 35%, K 22%, Sn 21% |
| 143.4 | A | 0.0198 | 0.0599 | 1.31 | 1.01 | 0.16 | 2.0 | F 43%, K 24%, Sn 21% |
| 148.4 | A | 0.0046 | 0.0267 | 0.394 | 0.400 | 0.26 | 0.7 | F 40%, K 24%, Sn 18% |
| 158.1 | A | 0.0010 | 0.173 | 1.26 | 1.97 | 0.70 | 3.2 | F 54%, Rb 20% |
| 160.6 | A | 0.0012 | 0.444 | 3.16 | 2.66 | 0.73 | 4.2 | F 58%, Rb 19% |
| 169.3 | A | 0.0008 | 0.0364 | 0.290 | 0.449 | 0.60 | 0.7 | F 67%, Ag 24% |
| 175.5 | A | 0.0017 | 0.0535 | 0.451 | 0.598 | 0.55 | 0.8 | F 56%, Ag 25% |
| 179.7 | A | 0.152 | 0.0189 | 6.98 | 5.53 | 0.01 | 7.3 | F 80%, Sn 18% |
| 187.7 | A | 0.0072 | 0.103 | 1.05 | 1.65 | 0.42 | 2.0 | F 82% |
| 188.2 | A | 0.0171 | 0.182 | 2.04 | 2.32 | 0.36 | 2.8 | F 79% |
| 196.3 | A | 0.0347 | 0.303 | 3.68 | 3.02 | 0.33 | 3.5 | F 64%, K 22% |
| 196.7 | A | 0.0548 | 0.613 | 6.76 | 6.21 | 0.37 | 7.1 | F 71%, Sn 15% |
| 199.2 | A | 0.0001 | 0.175 | 1.23 | 1.42 | 0.74 | 1.6 | F 80% |
| 201.3 | A | 0.0264 | 0.0753 | 1.72 | 1.85 | 0.15 | 2.0 | F 57%, K 28% |
| 204.6 | A | 0.0008 | 0.238 | 1.71 | 1.53 | 0.72 | 1.6 | F 68%, K 21% |
| 206.2 | A | 0.0001 | 0.193 | 1.35 | 1.32 | 0.75 | 1.4 | F 59%, K 22%, Sn 17% |
| 211.6 | A | 0 | 0.189 | 1.33 | 1.93 | 0.75 | 1.9 | F 65%, K 24% |
| 213.4 | A | 0.0003 | 0.308 | 2.17 | 1.63 | 0.74 | 1.6 | F 56%, K 34% |
| 219.6 | A | 0.0018 | 0.0156 | 0.189 | 0.321 | 0.33 | 0.3 | F 85% |
| 221.5 | A | 0.0002 | 0.316 | 2.22 | 2.05 | 0.74 | 1.9 | F 65%, Sn 31% |
| 223.2 | A | 0.0004 | 0.0742 | 0.539 | 0.665 | 0.70 | 0.6 | F 68%, Sn 28% |
| 226.7 | A | 0.0009 | 0.201 | 1.45 | 1.22 | 0.71 | 1.1 | F 77%, Sn 22% |
| 229.7 | A | 0.0064 | 0.0892 | 0.913 | 0.822 | 0.41 | 0.7 | F 95% |
| 236.3 | A | 0.0034 | 0.112 | 0.940 | 0.942 | 0.56 | 0.8 | F 91% |
| 238.2 | A | 0.0060 | 0.0825 | 0.846 | 0.823 | 0.41 | 0.7 | F 92% |
| 261.8 | A | 0.0001 | 0.0504 | 0.358 | 0.475 | 0.73 | 0.3 | F 80%, Sn 18% |
| 266.2 | A | 0.0036 | 0.0910 | 0.799 | 0.813 | 0.52 | 0.6 | F 90% |
| 291.0 | A | 0.0006 | 0.0211 | 0.174 | 0.782 | 0.57 | 0.5 | F 94% |
| 294.3 | A | 0.0879 | 0.0268 | 4.14 | 2.63 | 0.02 | 1.6 | F 95% |
| 300.5 | A | 0.0236 | 0.143 | 2.06 | 1.14 | 0.26 | 0.7 | F 99%; stretches Sn–F |
| 302.0 | A | 0.0020 | 0.0682 | 0.569 | 0.934 | 0.56 | 0.5 | F 79%, Sn 20% |
| 304.8 | A | 0.0084 | 0.331 | 2.70 | 2.56 | 0.58 | 1.5 | F 79%, Sn 20% |
| 333.0 | A | 0.0079 | 1.14 | 8.33 | 8.46 | 0.70 | 4.2 | F 97%; stretches Sn–F |
| 338.1 | A | 0.0281 | 0.252 | 3.03 | 2.44 | 0.33 | 1.2 | F 97%; stretches Sn–F |
| 349.8 | A | 0.0052 | 0.0169 | 0.350 | 0.652 | 0.17 | 0.3 | F 100%; stretches Sn–F |
| 389.5 | A | 0.0040 | 0.591 | 4.32 | 4.46 | 0.70 | 1.8 | F 98%; stretches Sn–F |
| 393.1 | A | 0.0018 | 0.375 | 2.71 | 1.88 | 0.71 | 0.7 | F 98%; stretches Sn–F |
| 465.2 | A | 0.0020 | 0.132 | 1.02 | 3.90 | 0.64 | 1.2 | F 88%; stretches Sn–F |
| 472.0 | A | 0.0260 | 8.59 | 61.3 | 58.9 | 0.73 | 17.9 | F 88%; stretches Sn–F |
| 480.2 | A | 0.721 | 5.53 | 71.2 | 71.5 | 0.30 | 21.3 | F 87%; stretches Sn–F |
| 482.2 | A | 0.0763 | 0.780 | 8.89 | 7.75 | 0.36 | 2.3 | F 88%; stretches Sn–F |
| 488.3 | A | 0.288 | 1.23 | 21.6 | 20.8 | 0.21 | 6.1 | F 87%; stretches Sn–F |
| 489.6 | A | 0.0005 | 0.0247 | 0.194 | 2.12 | 0.62 | 0.6 | F 86%; stretches Sn–F |
| 496.3 | A | 0.0010 | 0.854 | 6.03 | 9.60 | 0.74 | 2.7 | F 87%; stretches Sn–F |
| 507.0 | A | 0.646 | 6.29 | 73.1 | 60.9 | 0.35 | 16.8 | F 86%; stretches Sn–F |
| 512.3 | A | 0.792 | 0.894 | 41.9 | 34.4 | 0.07 | 9.4 | F 86%; stretches Sn–F |
| 513.1 | A | 0.0859 | 1.84 | 16.7 | 20.4 | 0.49 | 5.6 | F 87%; stretches Sn–F |
| 515.4 | A | 0.0078 | 1.89 | 13.6 | 15.5 | 0.72 | 4.2 | F 86%; stretches Sn–F |
| 546.7 | A | 6.83 | 1.00 | 315 | 291 | 0.01 | 72.7 | F 85%, Sn 15%; stretches Sn–F |

The Raman tensors are static ones, which hold for a laser well below the crystal's electronic transitions. On its k-mesh, r²SCAN+rVV10 gives a gap of 2.62 eV and a smallest direct gap of 2.81 eV. The r²SCAN run for the field gives a gap of 2.70 eV on its own mesh. The laser's 2.33 eV is 0.29 eV below the smallest calculated gap, where the approach to resonance can already strengthen some lines more than others.

These gaps are only a guide to where absorption starts, since semilocal functionals tend to make gaps too small, a k-mesh can miss the band edges, and excitons are left out. The modes' frequencies and symmetries don't depend on the laser, but the strengths are those of scattering far from resonance, and a spectrum measured with this laser may have different ones.

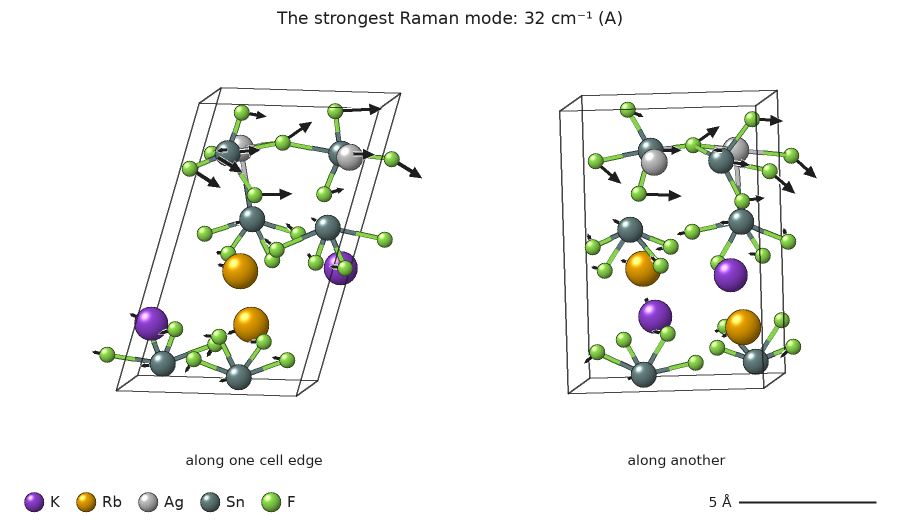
The strongest Raman mode of ordering F1-1 (P1), at 32 cm⁻¹ (A). Its kinetic energy and motion: Sn 52%, F 37%. The arrows give the atoms' displacements, much enlarged and seen along two edges of the cell. Those under 15% of the largest are left out.

With each line a Lorentzian of 6 cm⁻¹, an assumed width, the spectrum's peaks are as follows, in % of the tallest.

| cm⁻¹ | Height |
| --- | --- |
| 20 | 33.9 |
| 32 | 100.0 |
| 51 | 12.1 |
| 56 | 12.7 |
| 72 | 22.3 |
| 85 | 29.8 |
| 93 | 19.1 |
| 100 | 28.7 |
| 111 | 24.6 |
| 134 | 14.9 |
| 160 | 5.3 |
| 170 | 2.1 |
| 180 | 6.2 |
| 188 | 5.1 |
| 197 | 9.0 |
| 212 | 3.4 |
| 222 | 2.7 |
| 237 | 1.4 |
| 266 | 0.6 |
| 294 | 1.5 |
| 304 | 1.6 |
| 333 | 3.1 |
| 349 | 0.4 |
| 390 | 1.5 |
| 472 | 14.1 |
| 480 | 17.3 |
| 488 | 7.6 |
| 496 | 4.4 |
| 507 | 14.5 |
| 512 | 14.3 |
| 547 | 47.9 |

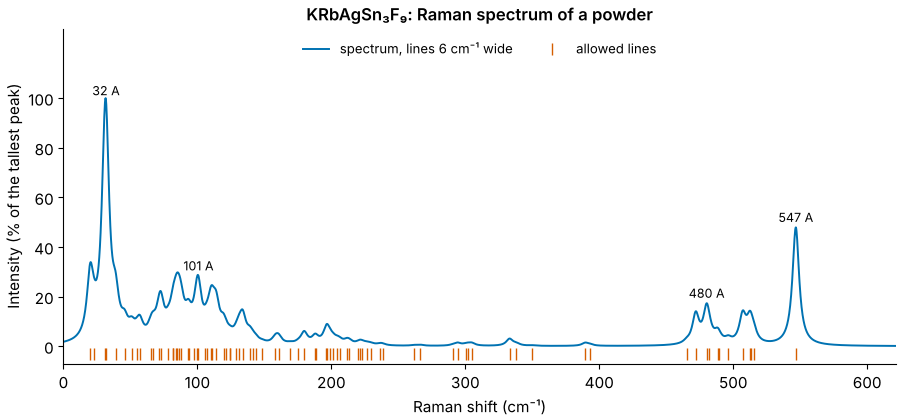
The Stokes Raman spectrum of a powder of ordering F1-1 (P1), for a laser at 532 nm and 300 K, with resonance left out, with an assumed width of 6 cm⁻¹. The ticks mark every real line that symmetry allows.

#### Error bars

The program's estimate of 0.0235 Å² is 0% of the largest slope, 7.12 Å². An area goes as a slope's square, so the strongest lines' areas are within about 1%, and weak lines' less well.

The error bars are numerical, and rounded up. They leave out the functional's own error, which is usually the larger, and all effects of temperature.

### Ordering F1-3 (P1)

#### The Raman tensors

A vibration scatters light if it changes the polarisability. The modes are from r²SCAN+rVV10. Third-order perturbation theory in r²SCAN, in our DFT code, gives how a shift of each atom changes the cell's polarisability. It also gives an estimate of its own error.

It returned these slopes of the polarisability in Å², for a shift of each atom along each axis, and 0.0362 Å² as its estimate of any one's error. They were then made to sum to zero over the atoms, and averaged over the symmetry.

| Atom | Shift | xx | yy | zz | yz | xz | xy |
| --- | --- | --- | --- | --- | --- | --- | --- |
| F1 | x | -1.8386 | -0.8658 | -0.3709 | -0.0373 | -0.0847 | 0.6865 |
| F1 | y | 2.1684 | 1.1357 | -0.2227 | 0.1825 | 0.0704 | 0.8006 |
| F1 | z | 0.0233 | -0.1048 | 0.3334 | 0.1086 | 0.1760 | 0.1562 |
| F2 | x | 0.9154 | -0.2433 | 0.0877 | 1.3871 | -0.8437 | 0.6174 |
| F2 | y | -0.2665 | 0.8043 | 0.5892 | -2.0407 | 1.3689 | -0.8863 |
| F2 | z | -0.7804 | -1.1449 | -1.9060 | 0.4706 | 0.0184 | -0.0084 |
| F3 | x | 3.4794 | 1.9561 | 0.5561 | -1.0058 | -1.6978 | 1.5614 |
| F3 | y | 2.9471 | 2.3622 | 0.4785 | -1.2387 | -1.1730 | 1.3746 |
| F3 | z | -6.1500 | -5.0425 | -1.8222 | 1.2808 | 1.8784 | -2.2985 |
| F4 | x | 1.8937 | 0.8320 | 1.8169 | -0.1849 | -1.1666 | 0.0380 |
| F4 | y | 1.4419 | 2.0220 | 1.8932 | -0.4557 | -0.8442 | -0.2939 |
| F4 | z | -1.8331 | -0.7759 | -4.1901 | 0.9034 | 1.3800 | 0.1373 |
| F5 | x | -2.1599 | -2.4276 | -2.2254 | -1.1966 | -0.6779 | 0.2214 |
| F5 | y | -0.4639 | -1.4810 | -1.5411 | -1.1852 | -0.3180 | -0.3599 |
| F5 | z | -1.4370 | -2.7248 | -4.5522 | -1.6613 | -1.0967 | -0.4232 |
| F6 | x | -1.9634 | -0.7627 | -2.1711 | -0.0659 | 1.6052 | 0.4406 |
| F6 | y | -1.5479 | -1.7672 | -1.7082 | 0.1313 | 1.1026 | 0.4773 |
| F6 | z | 2.3525 | 0.3740 | 4.3704 | -0.3042 | -2.0017 | -0.7654 |
| F7 | x | 1.0136 | -0.0574 | 0.0210 | -1.5365 | 0.8086 | 0.5138 |
| F7 | y | -0.3390 | 0.4502 | 0.5684 | 2.0794 | -1.2446 | -0.8003 |
| F7 | z | 0.9588 | 0.8414 | 1.9318 | 0.3740 | 0.0497 | -0.0815 |
| F8 | x | 6.3656 | 2.0144 | 0.6706 | 0.9353 | 2.3359 | 1.3173 |
| F8 | y | 0.9251 | -0.5725 | 0.1960 | 0.6344 | 0.6728 | 0.4643 |
| F8 | z | 7.0396 | 3.7517 | 1.7830 | 0.9393 | 2.0062 | 1.7757 |
| F9 | x | 1.3113 | 2.3463 | 2.5105 | 1.4007 | 0.9634 | -0.3600 |
| F9 | y | 0.1185 | 0.7785 | 0.9192 | 0.6287 | 0.3332 | 0.4046 |
| F9 | z | -0.1198 | 1.6305 | 3.9752 | 1.4076 | 1.3953 | 0.0583 |
| F10 | x | 3.8569 | 2.2861 | 0.1548 | 0.1077 | -0.1187 | -1.1392 |
| F10 | y | -2.7074 | 1.9807 | 0.3833 | 0.0928 | 0.1695 | 0.1001 |
| F10 | z | 0.1069 | 0.0362 | -0.3334 | 0.1210 | 0.0491 | -0.0682 |
| F11 | x | -0.9280 | -0.3397 | -0.4367 | 0.6038 | -0.9076 | -0.0894 |
| F11 | y | 0.7233 | 0.3728 | 0.0828 | -1.3059 | 0.7938 | -0.2558 |
| F11 | z | -0.4562 | -0.3611 | -1.1032 | 0.0201 | -0.0154 | -0.3232 |
| F12 | x | -0.4657 | -2.5903 | -0.5250 | -1.1963 | -1.2229 | -1.7422 |
| F12 | y | -2.5457 | -4.3280 | -0.6112 | -1.5872 | -1.2320 | -2.0856 |
| F12 | z | -3.8108 | -5.0086 | -2.0246 | -1.4768 | -1.3238 | -2.2159 |
| F13 | x | 1.3370 | 2.3387 | 2.3949 | -1.2929 | -0.9419 | -0.3329 |
| F13 | y | 0.0474 | 0.6644 | 0.8867 | -0.6188 | -0.3214 | 0.3514 |
| F13 | z | -0.0044 | -1.8009 | -3.9860 | 1.2684 | 1.3028 | -0.0978 |
| F14 | x | -2.0704 | -0.8475 | -2.1704 | 0.0615 | -1.6536 | 0.4066 |
| F14 | y | -1.4795 | -1.8239 | -1.6826 | -0.1262 | -1.1359 | 0.5281 |
| F14 | z | -2.0691 | -0.3033 | -4.1857 | -0.3546 | -2.0692 | 0.7433 |
| F15 | x | -2.2421 | -2.4874 | -2.2453 | 1.2605 | 0.7263 | 0.3107 |
| F15 | y | -0.5752 | -1.5363 | -1.4896 | 1.1876 | 0.3280 | -0.3969 |
| F15 | z | 1.3498 | 2.4755 | 4.3151 | -1.7454 | -1.1593 | 0.2968 |
| F16 | x | -0.9544 | -0.2436 | -0.3457 | -0.5747 | 0.9151 | -0.1380 |
| F16 | y | 0.7752 | 0.3213 | -0.0634 | 1.3324 | -0.8431 | -0.1192 |
| F16 | z | 0.5678 | 0.3062 | 1.0693 | -0.0902 | 0.0229 | 0.2863 |
| F17 | x | -3.4285 | -2.9272 | -0.7665 | 1.2049 | 1.6905 | -1.7541 |
| F17 | y | -1.4213 | -1.1406 | -0.4504 | 0.9109 | 0.8621 | -0.9897 |
| F17 | z | 5.0665 | 4.0325 | 2.0732 | -1.2838 | -1.5154 | 1.8612 |
| F18 | x | 1.8187 | 0.7421 | 1.7653 | 0.1575 | 1.1492 | 0.0013 |
| F18 | y | 1.4325 | 1.9687 | 1.9001 | 0.4618 | 0.7870 | -0.2581 |
| F18 | z | 1.9672 | 0.7454 | 4.3094 | 0.8556 | 1.2786 | -0.0962 |
| K1 | x | 0.2140 | -0.0246 | 0.0057 | 0.1552 | -0.1604 | -0.1609 |
| K1 | y | -0.1913 | 0.1646 | 0.0090 | -0.2016 | 0.1511 | 0.0492 |
| K1 | z | -0.2305 | -0.2585 | 1.0694 | 0.0036 | 0.0938 | -0.0073 |
| K2 | x | 0.2116 | -0.0538 | 0.0136 | -0.1426 | 0.1419 | -0.1643 |
| K2 | y | -0.1419 | 0.1762 | 0.0109 | 0.2147 | -0.1491 | 0.0307 |
| K2 | z | 0.3337 | 0.1507 | -1.0839 | 0.0404 | 0.1001 | -0.0362 |
| Rb1 | x | -0.2347 | 0.0430 | -0.0582 | -0.0146 | 0.3471 | 0.1343 |
| Rb1 | y | 0.1480 | -0.2659 | -0.0140 | 0.3856 | -0.0220 | -0.0229 |
| Rb1 | z | 0.3285 | 0.1320 | -1.6555 | -0.1038 | 0.0050 | 0.1942 |
| Rb2 | x | -0.1659 | 0.0174 | -0.0843 | 0.0333 | -0.3418 | 0.1456 |
| Rb2 | y | 0.1539 | -0.2758 | 0.0229 | -0.3978 | 0.0072 | -0.0395 |
| Rb2 | z | -0.1519 | -0.2884 | 1.6585 | -0.0427 | -0.0289 | -0.2248 |
| Ag1 | x | -4.5435 | -1.3074 | 0.0053 | -0.1979 | 0.3347 | 0.4347 |
| Ag1 | y | 0.9478 | 4.0467 | 1.0178 | -0.2919 | -0.0290 | 0.9156 |
| Ag1 | z | -0.1661 | 0.2778 | 0.0440 | -1.0687 | 0.5528 | -0.0245 |
| Ag2 | x | 1.3319 | -0.9232 | 0.4521 | -0.0870 | 0.0110 | -2.4600 |
| Ag2 | y | 1.1826 | -2.2439 | -0.7267 | -0.1080 | 0.0935 | 1.9443 |
| Ag2 | z | -0.0255 | -0.1606 | -0.0649 | 0.3017 | -0.6547 | 0.0584 |
| Sn1 | x | -4.1313 | 3.4626 | -1.6476 | 0.2065 | -0.3899 | 2.7640 |
| Sn1 | y | 2.0728 | -6.0544 | -0.3695 | 0.5111 | 0.0177 | 0.1562 |
| Sn1 | z | -0.7505 | 1.3114 | 0.0435 | -0.3780 | -2.8001 | 0.4119 |
| Sn2 | x | -2.3047 | -0.3648 | 0.9263 | -0.1555 | -1.7767 | 0.8178 |
| Sn2 | y | 0.3801 | 1.4187 | -1.2517 | -1.0494 | -0.1679 | -0.8321 |
| Sn2 | z | -2.7289 | -2.7497 | -3.6376 | -1.4815 | 0.7609 | 0.7982 |
| Sn3 | x | 1.2624 | -0.4435 | -0.4872 | -0.2190 | 0.9633 | -0.7607 |
| Sn3 | y | -0.5038 | -2.1348 | 0.2441 | 1.8440 | -0.3258 | -0.5367 |
| Sn3 | z | 3.0979 | 3.1213 | 1.6380 | 0.4419 | -0.2853 | 0.5772 |
| Sn4 | x | 1.7009 | 0.3386 | 1.3015 | 0.1973 | -0.6120 | -1.2616 |
| Sn4 | y | -3.9011 | 4.0566 | 1.7159 | 0.4700 | 0.3449 | 1.3168 |
| Sn4 | z | -1.7862 | 1.2681 | -0.0163 | 2.1761 | 0.9900 | 0.6287 |
| Sn5 | x | 2.1028 | 0.0594 | -0.3409 | 0.1584 | -1.1757 | -0.8537 |
| Sn5 | y | -0.0372 | -1.2825 | 0.3443 | -1.6801 | 0.4010 | -0.4712 |
| Sn5 | z | -3.3848 | -2.9302 | -1.6500 | 0.5971 | -0.1382 | -0.5223 |
| Sn6 | x | -1.3843 | 0.4729 | 1.1931 | 0.0379 | 1.7796 | 0.8053 |
| Sn6 | y | 0.6570 | 2.1833 | -1.1311 | 1.2200 | 0.3023 | -0.5658 |
| Sn6 | z | 2.6926 | 3.1994 | 3.5976 | -1.3192 | 1.0289 | -0.7903 |

Summing over the atoms with a mode's eigenvector, over the roots of the masses, gives its Raman tensor, in Å²/√amu. A degenerate mode has one for each partner.

| cm⁻¹ | Symmetry | xx | yy | zz | yz | xz | xy |
| --- | --- | --- | --- | --- | --- | --- | --- |
| 20.9 | A | 0.133 | -0.008 | 0.025 | 0.003 | 0.020 | -0.023 |
| 22.7 | A | -0.075 | 0.060 | -0.029 | -0.040 | 0.039 | 0.046 |
| 29.9 | A | 0.085 | 0.102 | 0.091 | -0.022 | -0.015 | 0.198 |
| 34.9 | A | 0.215 | 0.159 | -0.075 | 0.077 | 0.084 | 0.016 |
| 37.5 | A | -0.248 | -0.221 | 0.052 | 0.102 | 0.122 | 0.021 |
| 42.6 | A | 0.141 | 0.277 | 0.015 | 0.015 | 0.053 | 0.019 |
| 49.9 | A | 0.127 | -0.014 | 0.017 | 0.025 | -0.107 | -0.001 |
| 51.6 | A | 0.263 | -0.020 | 0.031 | 0.012 | 0.056 | 0.010 |
| 57.2 | A | -0.032 | -0.092 | 0.000 | 0.122 | 0.016 | -0.013 |
| 65.8 | A | -0.289 | -0.023 | -0.032 | -0.029 | -0.018 | 0.132 |
| 67.4 | A | 0.090 | -0.220 | 0.021 | -0.021 | -0.041 | -0.033 |
| 67.7 | A | 0.031 | -0.108 | 0.005 | 0.020 | 0.035 | -0.024 |
| 72.3 | A | -0.099 | -0.375 | 0.062 | -0.068 | -0.064 | 0.219 |
| 76.7 | A | -0.378 | -0.216 | 0.172 | 0.058 | 0.066 | -0.122 |
| 78.5 | A | -0.052 | 0.169 | 0.185 | -0.109 | -0.047 | -0.100 |
| 80.8 | A | -0.024 | 0.247 | 0.069 | 0.067 | 0.042 | 0.011 |
| 82.6 | A | 0.074 | 0.105 | -0.054 | 0.174 | 0.202 | 0.049 |
| 84.0 | A | -0.098 | 0.101 | -0.145 | -0.050 | -0.022 | -0.046 |
| 84.7 | A | -0.104 | -0.291 | -0.051 | 0.002 | 0.029 | -0.196 |
| 89.3 | A | 0.061 | -0.057 | -0.042 | -0.063 | 0.123 | 0.088 |
| 93.4 | A | -0.174 | 0.213 | -0.198 | 0.053 | 0.005 | -0.066 |
| 95.7 | A | 0.069 | 0.183 | -0.124 | -0.171 | -0.050 | -0.026 |
| 97.7 | A | -0.530 | -0.192 | 0.223 | -0.103 | -0.115 | -0.174 |
| 99.2 | A | 0.074 | 0.040 | -0.131 | -0.013 | -0.202 | -0.036 |
| 103.6 | A | -0.388 | -0.382 | -0.274 | 0.016 | 0.048 | -0.352 |
| 106.4 | A | -0.087 | -0.014 | -0.158 | -0.012 | -0.037 | -0.228 |
| 107.1 | A | 0.009 | 0.040 | -0.061 | 0.045 | 0.023 | -0.014 |
| 111.3 | A | 0.202 | 0.111 | 0.735 | 0.043 | 0.024 | -0.061 |
| 112.0 | A | -0.025 | -0.265 | -0.480 | 0.014 | 0.002 | 0.251 |
| 114.2 | A | 0.135 | -0.009 | -0.008 | -0.095 | -0.078 | 0.065 |
| 119.5 | A | -0.209 | -0.005 | 0.208 | 0.014 | 0.039 | -0.060 |
| 121.2 | A | -0.050 | 0.096 | 0.237 | -0.147 | -0.133 | 0.014 |
| 122.2 | A | -0.108 | -0.132 | -0.098 | -0.020 | -0.017 | -0.195 |
| 125.8 | A | -0.235 | -0.117 | -0.037 | 0.085 | 0.094 | -0.032 |
| 128.4 | A | 0.186 | -0.193 | 0.021 | 0.002 | 0.021 | -0.129 |
| 133.0 | A | 0.045 | -0.096 | -0.161 | -0.029 | 0.070 | -0.031 |
| 134.6 | A | -0.045 | 0.011 | 0.133 | -0.025 | 0.041 | 0.021 |
| 137.7 | A | -0.108 | -0.236 | -0.340 | -0.018 | -0.040 | -0.074 |
| 140.7 | A | 0.134 | -0.222 | 0.024 | 0.051 | -0.013 | -0.085 |
| 141.2 | A | 0.252 | -0.632 | 0.098 | 0.006 | -0.017 | -0.227 |
| 145.4 | A | -0.062 | 0.070 | 0.124 | -0.017 | 0.021 | -0.011 |
| 160.5 | A | -0.046 | -0.024 | 0.089 | -0.279 | 0.207 | -0.021 |
| 161.8 | A | -0.043 | 0.170 | 0.107 | 0.145 | -0.121 | 0.058 |
| 166.8 | A | -0.163 | -0.202 | -0.053 | -0.171 | 0.097 | -0.038 |
| 173.8 | A | -0.162 | -0.209 | -0.045 | 0.053 | -0.057 | -0.063 |
| 179.1 | A | 0.432 | 0.322 | 0.281 | -0.002 | 0.045 | -0.015 |
| 184.3 | A | -0.196 | -0.309 | 0.291 | 0.014 | -0.041 | 0.135 |
| 186.6 | A | 0.292 | 0.114 | 0.137 | -0.019 | -0.004 | -0.097 |
| 194.4 | A | -0.177 | -0.108 | -0.011 | 0.111 | -0.089 | -0.060 |
| 195.6 | A | -0.500 | -0.401 | 0.057 | 0.031 | 0.031 | -0.129 |
| 197.4 | A | 0.294 | 0.326 | -0.189 | -0.035 | 0.010 | 0.142 |
| 199.3 | A | 0.024 | -0.012 | 0.020 | 0.144 | -0.117 | 0.045 |
| 202.3 | A | 0.160 | -0.019 | 0.027 | -0.018 | -0.001 | 0.273 |
| 204.0 | A | 0.099 | 0.017 | -0.002 | 0.013 | -0.043 | 0.165 |
| 210.0 | A | 0.164 | 0.039 | -0.018 | 0.369 | -0.259 | -0.021 |
| 212.5 | A | 0.188 | 0.015 | -0.017 | -0.170 | 0.103 | -0.010 |
| 218.9 | A | -0.048 | 0.255 | -0.034 | -0.038 | 0.023 | 0.072 |
| 221.3 | A | 0.121 | 0.067 | 0.069 | -0.029 | 0.057 | -0.101 |
| 222.3 | A | -0.054 | -0.010 | -0.016 | -0.042 | 0.021 | 0.046 |
| 226.2 | A | 0.282 | -0.197 | 0.032 | 0.004 | -0.023 | -0.154 |
| 233.1 | A | 0.190 | 0.085 | -0.035 | -0.124 | 0.045 | 0.007 |
| 237.1 | A | 0.374 | -0.263 | -0.057 | 0.010 | -0.025 | -0.111 |
| 237.5 | A | -0.279 | -0.176 | 0.054 | 0.002 | 0.040 | 0.011 |
| 262.7 | A | 0.055 | -0.045 | 0.004 | 0.081 | -0.060 | -0.023 |
| 269.0 | A | 0.054 | 0.035 | -0.162 | 0.010 | 0.007 | 0.006 |
| 288.0 | A | -0.037 | 0.095 | -0.007 | -0.076 | -0.025 | 0.017 |
| 291.6 | A | -0.091 | -0.048 | -0.256 | 0.017 | -0.014 | -0.040 |
| 301.3 | A | 0.141 | -0.450 | 0.070 | -0.083 | -0.047 | -0.029 |
| 302.6 | A | 0.158 | -0.201 | -0.047 | 0.064 | -0.042 | -0.056 |
| 304.1 | A | -0.364 | -0.211 | 0.176 | 0.019 | 0.028 | 0.182 |
| 332.5 | A | 0.029 | -0.011 | -0.002 | 0.492 | -0.404 | 0.019 |
| 336.1 | A | 0.197 | 0.264 | 0.094 | -0.033 | 0.039 | -0.113 |
| 362.5 | A | -0.901 | -0.332 | 0.027 | -0.027 | 0.007 | 0.081 |
| 388.8 | A | -0.182 | -0.038 | 0.009 | 0.439 | -0.219 | -0.072 |
| 391.4 | A | 0.432 | -0.052 | -0.027 | 0.175 | -0.084 | 0.197 |
| 466.3 | A | -0.078 | -0.236 | -0.033 | -0.079 | -0.042 | -0.172 |
| 471.5 | A | 0.042 | 0.034 | 0.079 | 0.771 | 1.312 | -0.025 |
| 481.5 | A | 0.542 | -0.148 | 0.110 | -0.153 | -0.161 | 0.008 |
| 485.6 | A | 0.423 | 0.535 | 0.053 | -0.710 | -0.866 | 0.236 |
| 492.5 | A | 2.338 | 1.195 | -0.010 | 0.052 | 0.059 | 0.788 |
| 494.3 | A | 0.813 | 0.026 | 0.055 | 0.363 | 0.403 | 0.050 |
| 495.8 | A | 0.363 | 0.413 | -0.010 | -0.093 | 0.684 | 0.213 |
| 504.8 | A | -0.356 | -0.429 | 0.353 | 0.375 | 0.039 | -0.531 |
| 508.8 | A | 0.351 | -0.629 | 0.280 | -0.802 | -0.141 | -0.492 |
| 512.3 | A | 0.048 | 0.523 | 0.203 | -0.163 | 0.115 | 0.161 |
| 515.8 | A | -0.979 | -1.144 | -0.537 | -0.026 | 0.182 | -0.477 |
| 546.1 | A | 2.327 | 2.311 | 3.197 | 0.036 | 0.016 | 0.195 |

#### The lines of a powder

A powder sees only a tensor's mean a and its anisotropy γ, summed in squares over any partners. The activity, here for each primitive cell, is 45a² + 7γ², and the depolarisation ratio is 3γ²/(45a² + 4γ²), which is 0.75 unless the mode keeps the whole symmetry. For the strongest line, at 546 cm⁻¹ (A), a² = 6.8225 and γ² = 0.8899 Å⁴/amu, so 45a² + 7γ² = 313.24. A line's area is the activity times (ν₀ − ν)⁴ (n + 1)/ν, where ν₀ is the laser's 18,797 cm⁻¹ and n is the mode's occupation, here 0.079 at 300 K. These modes include polar ones. Light that is sent straight back makes a wave along its own path, whose field mixes those modes and moves some of their scattering to other frequencies. So the waves were found for 300 directions, and each one's scattering was shared among the modes that it is made of, with a weight of 1/(1 + (Δ/15 cm⁻¹)⁴) for its distance Δ from each. That usually lowers a polar line's activity, and mixing can raise it. The depolarisation ratios are those of the plain tensors. For this line the activity that is seen becomes 254.61. As the share of the light that is sent straight back, this line's is 59.6 × 10⁻⁹ per cm and steradian.

| cm⁻¹ | Symmetry | a² | γ² | Activity (Å⁴/amu) | Activity seen | Depolarisation | Area (strongest = 100) | Kinetic energy and motion |
| --- | --- | --- | --- | --- | --- | --- | --- | --- |
| 20.9 | A | 0.0025 | 0.0191 | 0.246 | 0.236 | 0.30 | 26.4 | Sn 39%, Ag 32%, F 16% |
| 22.7 | A | 0.0002 | 0.0298 | 0.218 | 0.221 | 0.70 | 21.0 | Sn 39%, Ag 27%, F 20% |
| 29.9 | A | 0.0086 | 0.119 | 1.22 | 1.47 | 0.42 | 81.9 | Ag 50%, Sn 29% |
| 34.9 | A | 0.0099 | 0.110 | 1.22 | 1.09 | 0.37 | 44.9 | Sn 46%, F 28%, Ag 18% |
| 37.5 | A | 0.0194 | 0.160 | 1.99 | 2.10 | 0.32 | 75.6 | Sn 52%, F 29% |
| 42.6 | A | 0.0209 | 0.0615 | 1.37 | 1.17 | 0.16 | 32.8 | F 75% |
| 49.9 | A | 0.0019 | 0.0525 | 0.451 | 0.394 | 0.54 | 8.2 | Sn 35%, Ag 22%, F 21% |
| 51.6 | A | 0.0083 | 0.0785 | 0.923 | 0.925 | 0.34 | 18.1 | Ag 46%, F 25%, Sn 22% |
| 57.2 | A | 0.0017 | 0.0527 | 0.446 | 0.485 | 0.55 | 7.8 | Sn 56%, F 34% |
| 65.8 | A | 0.0132 | 0.124 | 1.46 | 1.48 | 0.34 | 18.4 | Rb 35%, Sn 35%, F 20% |
| 67.4 | A | 0.0013 | 0.0890 | 0.683 | 0.661 | 0.64 | 7.8 | Sn 29%, F 26%, Rb 23% |
| 67.7 | A | 0.0006 | 0.0229 | 0.187 | 0.285 | 0.58 | 3.4 | Sn 45%, Rb 23%, F 17% |
| 72.3 | A | 0.0189 | 0.316 | 3.06 | 3.21 | 0.45 | 33.4 | F 51%, Ag 22%, Sn 15% |
| 76.7 | A | 0.0198 | 0.307 | 3.04 | 1.93 | 0.43 | 18.0 | F 37%, Sn 27%, Ag 25% |
| 78.5 | A | 0.0102 | 0.126 | 1.34 | 1.64 | 0.39 | 14.7 | F 42%, Rb 25%, Sn 17% |
| 80.8 | A | 0.0095 | 0.0757 | 0.957 | 1.10 | 0.31 | 9.3 | Rb 33%, F 26%, Sn 23% |
| 82.6 | A | 0.0017 | 0.242 | 1.77 | 1.51 | 0.69 | 12.3 | Sn 53%, F 26% |
| 84.0 | A | 0.0022 | 0.0667 | 0.568 | 0.844 | 0.54 | 6.7 | F 29%, Sn 27%, Rb 20% |
| 84.7 | A | 0.0222 | 0.165 | 2.15 | 1.88 | 0.30 | 14.6 | F 36%, Rb 31%, Sn 20% |
| 89.3 | A | 0.0002 | 0.0927 | 0.656 | 1.61 | 0.73 | 11.4 | F 56%, Sn 22%, Rb 17% |
| 93.4 | A | 0.0028 | 0.181 | 1.40 | 1.91 | 0.64 | 12.4 | Rb 37%, Sn 29%, F 27% |
| 95.7 | A | 0.0018 | 0.169 | 1.27 | 1.38 | 0.67 | 8.6 | F 44%, Sn 25%, Rb 21% |
| 97.7 | A | 0.0276 | 0.589 | 5.37 | 4.15 | 0.49 | 24.9 | F 49%, Sn 37% |
| 99.2 | A | 0 | 0.164 | 1.15 | 1.25 | 0.75 | 7.3 | F 45%, Sn 29% |
| 103.6 | A | 0.121 | 0.392 | 8.19 | 7.93 | 0.17 | 42.8 | F 45%, Sn 36% |
| 106.4 | A | 0.0074 | 0.175 | 1.56 | 1.55 | 0.51 | 7.9 | K 31%, F 29%, Sn 19% |
| 107.1 | A | 0 | 0.0164 | 0.115 | 0.118 | 0.74 | 0.6 | F 53%, Sn 39% |
| 111.3 | A | 0.122 | 0.359 | 8.00 | 9.06 | 0.16 | 43.0 | F 47%, Sn 31% |
| 112.0 | A | 0.0658 | 0.345 | 5.38 | 4.35 | 0.24 | 20.4 | F 48%, Sn 27% |
| 114.2 | A | 0.0015 | 0.0787 | 0.619 | 0.610 | 0.62 | 2.8 | F 54%, Rb 28% |
| 119.5 | A | 0 | 0.146 | 1.03 | 0.969 | 0.75 | 4.1 | F 45%, Sn 31%, Ag 18% |
| 121.2 | A | 0.0088 | 0.180 | 1.66 | 1.66 | 0.48 | 6.8 | F 53%, K 26% |
| 122.2 | A | 0.0127 | 0.117 | 1.39 | 1.58 | 0.34 | 6.3 | F 69%, Sn 20% |
| 125.8 | A | 0.0168 | 0.0809 | 1.32 | 1.28 | 0.22 | 4.9 | F 59%, Sn 16% |
| 128.4 | A | 0 | 0.160 | 1.12 | 1.28 | 0.75 | 4.7 | F 67% |
| 133.0 | A | 0.0050 | 0.0533 | 0.597 | 0.597 | 0.37 | 2.1 | F 42%, K 37% |
| 134.6 | A | 0.0011 | 0.0331 | 0.280 | 0.428 | 0.55 | 1.5 | F 37%, Rb 19%, K 17% |
| 137.7 | A | 0.0519 | 0.0623 | 2.77 | 2.37 | 0.07 | 7.7 | F 47%, Sn 25%, K 18% |
| 140.7 | A | 0.0005 | 0.130 | 0.929 | 1.90 | 0.72 | 6.0 | F 38%, Ag 22%, Sn 20% |
| 141.2 | A | 0.0089 | 0.825 | 6.17 | 4.70 | 0.67 | 14.7 | F 55%, Sn 22%, Ag 16% |
| 145.4 | A | 0.0020 | 0.0299 | 0.297 | 0.661 | 0.43 | 2.0 | F 51%, K 20% |
| 160.5 | A | 0 | 0.379 | 2.66 | 2.68 | 0.75 | 6.7 | F 52%, Rb 20% |
| 161.8 | A | 0.0060 | 0.153 | 1.34 | 1.84 | 0.52 | 4.6 | F 48%, Rb 22%, K 15% |
| 166.8 | A | 0.0195 | 0.138 | 1.84 | 1.83 | 0.29 | 4.3 | F 63%, Ag 26% |
| 173.8 | A | 0.0192 | 0.0513 | 1.22 | 0.989 | 0.14 | 2.2 | F 63%, Ag 17% |
| 179.1 | A | 0.119 | 0.0254 | 5.53 | 3.55 | 0.01 | 7.4 | F 81%, Sn 16% |
| 184.3 | A | 0.0051 | 0.365 | 2.78 | 3.46 | 0.65 | 6.9 | F 75%, K 16% |
| 186.6 | A | 0.0328 | 0.0577 | 1.88 | 2.76 | 0.10 | 5.4 | F 90% |
| 194.4 | A | 0.0098 | 0.0919 | 1.08 | 1.93 | 0.34 | 3.5 | F 64%, K 23% |
| 195.6 | A | 0.0790 | 0.321 | 5.80 | 3.88 | 0.20 | 7.0 | F 71%, Sn 18% |
| 197.4 | A | 0.0206 | 0.314 | 3.13 | 2.51 | 0.43 | 4.5 | F 69%, K 16% |
| 199.3 | A | 0.0001 | 0.110 | 0.776 | 0.941 | 0.74 | 1.6 | F 78% |
| 202.3 | A | 0.0032 | 0.250 | 1.90 | 1.77 | 0.66 | 3.0 | F 62%, K 19%, Sn 18% |
| 204.0 | A | 0.0014 | 0.0961 | 0.738 | 1.12 | 0.64 | 1.9 | F 61%, K 20%, Sn 17% |
| 210.0 | A | 0.0038 | 0.637 | 4.63 | 4.32 | 0.70 | 6.9 | F 57%, K 34% |
| 212.5 | A | 0.0039 | 0.155 | 1.26 | 1.39 | 0.59 | 2.2 | F 55%, K 33% |
| 218.9 | A | 0.0033 | 0.110 | 0.917 | 0.843 | 0.56 | 1.3 | F 72%, Sn 26% |
| 221.3 | A | 0.0074 | 0.0458 | 0.653 | 0.563 | 0.27 | 0.8 | F 78%, Sn 20% |
| 222.3 | A | 0.0007 | 0.0144 | 0.132 | 0.354 | 0.48 | 0.5 | F 77%, Sn 19% |
| 226.2 | A | 0.0015 | 0.246 | 1.79 | 1.72 | 0.70 | 2.4 | F 58%, Sn 40% |
| 233.1 | A | 0.0064 | 0.0904 | 0.922 | 0.960 | 0.42 | 1.3 | F 94% |
| 237.1 | A | 0.0003 | 0.357 | 2.51 | 2.34 | 0.74 | 3.1 | F 95% |
| 237.5 | A | 0.0179 | 0.0924 | 1.45 | 1.41 | 0.24 | 1.9 | F 96% |
| 262.7 | A | 0 | 0.0396 | 0.278 | 0.264 | 0.75 | 0.3 | F 80%, Sn 18% |
| 269.0 | A | 0.0006 | 0.0437 | 0.332 | 0.386 | 0.65 | 0.4 | F 89% |
| 288.0 | A | 0.0003 | 0.0346 | 0.255 | 0.505 | 0.69 | 0.5 | F 92% |
| 291.6 | A | 0.0174 | 0.0422 | 1.08 | 0.974 | 0.13 | 0.9 | F 95% |
| 301.3 | A | 0.0063 | 0.342 | 2.68 | 1.73 | 0.62 | 1.6 | F 92%; stretches Sn–F |
| 302.6 | A | 0.0009 | 0.124 | 0.908 | 1.37 | 0.69 | 1.2 | F 86% |
| 304.1 | A | 0.0177 | 0.335 | 3.14 | 2.82 | 0.47 | 2.5 | F 82%, Sn 17% |
| 332.5 | A | 0 | 1.22 | 8.52 | 8.55 | 0.75 | 6.7 | F 97%; stretches Sn–F |
| 336.1 | A | 0.0342 | 0.0684 | 2.02 | 1.73 | 0.11 | 1.3 | F 97%; stretches Sn–F |
| 362.5 | A | 0.162 | 0.680 | 12.0 | 9.99 | 0.20 | 6.9 | F 100%; stretches Sn–F |
| 388.8 | A | 0.0049 | 0.767 | 5.59 | 5.52 | 0.70 | 3.5 | F 98%; stretches Sn–F |
| 391.4 | A | 0.0139 | 0.452 | 3.79 | 2.53 | 0.56 | 1.6 | F 98%; stretches Sn–F |
| 466.3 | A | 0.0134 | 0.147 | 1.63 | 6.01 | 0.37 | 2.9 | F 88%; stretches Sn–F |
| 471.5 | A | 0.0027 | 6.95 | 48.8 | 44.0 | 0.75 | 21.1 | F 87%; stretches Sn–F |
| 481.5 | A | 0.0283 | 0.513 | 4.86 | 5.60 | 0.46 | 2.6 | F 88%; stretches Sn–F |
| 485.6 | A | 0.113 | 4.12 | 33.9 | 34.9 | 0.57 | 16.0 | F 87%; stretches Sn–F |
| 492.5 | A | 1.38 | 6.02 | 104 | 86.7 | 0.21 | 39.1 | F 87%; stretches Sn–F |
| 494.3 | A | 0.0887 | 1.49 | 14.4 | 22.1 | 0.45 | 9.9 | F 85%, Sn 15%; stretches Sn–F |
| 495.8 | A | 0.0652 | 1.72 | 15.0 | 17.2 | 0.53 | 7.7 | F 87%; stretches Sn–F |
| 504.8 | A | 0.0208 | 1.83 | 13.8 | 17.5 | 0.67 | 7.6 | F 87%; stretches Sn–F |
| 508.8 | A | 0 | 3.61 | 25.3 | 22.3 | 0.75 | 9.6 | F 86%; stretches Sn–F |
| 512.3 | A | 0.0665 | 0.373 | 5.60 | 12.0 | 0.25 | 5.1 | F 86%; stretches Sn–F |
| 515.8 | A | 0.787 | 1.08 | 42.9 | 35.8 | 0.08 | 15.2 | F 86%; stretches Sn–F |
| 546.1 | A | 6.82 | 0.890 | 313 | 255 | 0.01 | 100.0 | F 85%, Sn 15%; stretches Sn–F |

The Raman tensors are static ones, which hold for a laser well below the crystal's electronic transitions. On its k-mesh, r²SCAN+rVV10 gives a gap of 2.63 eV and a smallest direct gap of 2.83 eV. The r²SCAN run for the field gives a gap of 2.71 eV on its own mesh. The laser's 2.33 eV is 0.30 eV below the smallest calculated gap, where the approach to resonance can already strengthen some lines more than others.

These gaps are only a guide to where absorption starts, since semilocal functionals tend to make gaps too small, a k-mesh can miss the band edges, and excitons are left out. The modes' frequencies and symmetries don't depend on the laser, but the strengths are those of scattering far from resonance, and a spectrum measured with this laser may have different ones.

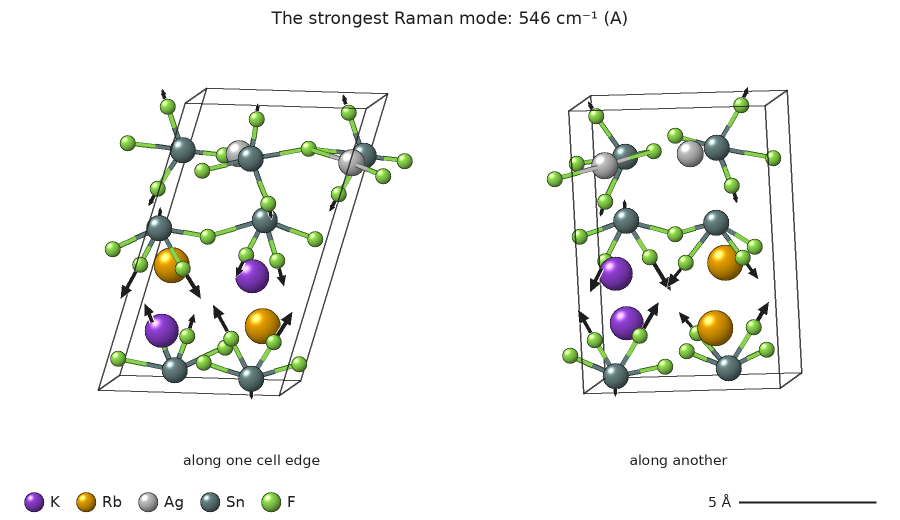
The strongest Raman mode of ordering F1-3 (P1), at 546 cm⁻¹ (A). Its kinetic energy and motion: F 85%, Sn 15%; stretches Sn–F. The arrows give the atoms' displacements, much enlarged and seen along two edges of the cell. Those under 15% of the largest are left out.

With each line a Lorentzian of 6 cm⁻¹, an assumed width, the spectrum's peaks are as follows, in % of the tallest.

| cm⁻¹ | Height |
| --- | --- |
| 22 | 47.2 |
| 30 | 89.0 |
| 37 | 100.0 |
| 51 | 31.5 |
| 67 | 34.7 |
| 72 | 44.1 |
| 78 | 44.3 |
| 83 | 42.8 |
| 89 | 29.8 |
| 98 | 46.3 |
| 104 | 53.9 |
| 112 | 61.1 |
| 121 | 22.2 |
| 141 | 22.2 |
| 161 | 11.1 |
| 180 | 9.8 |
| 185 | 11.6 |
| 196 | 13.4 |
| 210 | 8.5 |
| 219 | 3.7 |
| 226 | 3.7 |
| 237 | 4.9 |
| 263 | 0.7 |
| 269 | 0.7 |
| 292 | 1.4 |
| 303 | 4.0 |
| 333 | 6.0 |
| 362 | 5.7 |
| 389 | 3.7 |
| 472 | 18.9 |
| 486 | 21.2 |
| 493 | 43.1 |
| 509 | 15.7 |
| 515 | 17.2 |
| 546 | 78.6 |

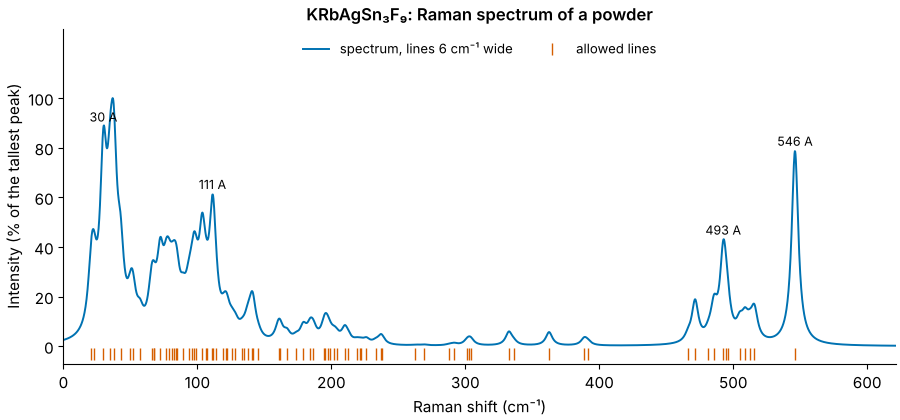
The Stokes Raman spectrum of a powder of ordering F1-3 (P1), for a laser at 532 nm and 300 K, with resonance left out, with an assumed width of 6 cm⁻¹. The ticks mark every real line that symmetry allows.

#### Error bars

The program's estimate of 0.0362 Å² is 1% of the largest slope, 7.04 Å². An area goes as a slope's square, so the strongest lines' areas are within about 2%, and weak lines' less well.

The error bars are numerical, and rounded up. They leave out the functional's own error, which is usually the larger, and all effects of temperature.

### Ordering F1-4 (P1)

#### The Raman tensors

A vibration scatters light if it changes the polarisability. The modes are from r²SCAN+rVV10. Third-order perturbation theory in r²SCAN, in our DFT code, gives how a shift of each atom changes the cell's polarisability. It also gives an estimate of its own error.

It returned these slopes of the polarisability in Å², for a shift of each atom along each axis, and 0.0309 Å² as its estimate of any one's error. They were then made to sum to zero over the atoms, and averaged over the symmetry.

| Atom | Shift | xx | yy | zz | yz | xz | xy |
| --- | --- | --- | --- | --- | --- | --- | --- |
| F1 | x | -4.4556 | -2.6274 | -0.0659 | 0.1752 | -0.1458 | 1.0641 |
| F1 | y | 2.8933 | -1.8406 | -0.3255 | 0.1168 | 0.2068 | -0.0745 |
| F1 | z | 0.0257 | 0.0438 | -0.3896 | -0.1319 | -0.0834 | -0.0641 |
| F2 | x | -1.2171 | -0.1664 | -0.1721 | -1.5140 | 0.7265 | -0.4499 |
| F2 | y | 0.3603 | -0.2627 | -0.5426 | 2.0424 | -1.1300 | 0.6790 |
| F2 | z | 0.9612 | 0.7728 | 1.8677 | -0.4056 | -0.1137 | -0.0892 |
| F3 | x | 3.9354 | 2.9757 | 0.8173 | 1.1882 | 1.6543 | 1.7039 |
| F3 | y | 1.2179 | 0.8179 | 0.4345 | 0.8223 | 0.7861 | 0.8301 |
| F3 | z | 4.8270 | 3.6910 | 2.0468 | 1.1941 | 1.4141 | 1.7104 |
| F4 | x | 2.2801 | 2.6553 | 2.3059 | 1.3461 | 0.7436 | -0.2729 |
| F4 | y | 0.6816 | 1.7275 | 1.5655 | 1.2873 | 0.3644 | 0.4226 |
| F4 | z | 1.3704 | 2.5192 | 4.2115 | 1.7173 | 1.0617 | 0.3094 |
| F5 | x | -1.6710 | -0.6651 | -1.7710 | 0.1964 | 1.0067 | -0.0048 |
| F5 | y | -1.4061 | -1.9256 | -1.8808 | 0.4766 | 0.7321 | 0.2098 |
| F5 | z | 1.7601 | 0.6015 | 4.1981 | -0.8711 | -1.1456 | -0.1074 |
| F6 | x | -1.3802 | -2.2829 | -2.3431 | -1.2531 | -1.0516 | 0.2739 |
| F6 | y | -0.0230 | -0.5864 | -0.8114 | -0.6100 | -0.3115 | -0.3479 |
| F6 | z | -0.0435 | -1.8316 | -4.0400 | -1.2272 | -1.3692 | -0.1631 |
| F7 | x | -1.0579 | 0.0383 | -0.2307 | 1.3355 | -0.7620 | -0.5020 |
| F7 | y | 0.4055 | -0.5907 | -0.4673 | -1.9997 | 1.2635 | 0.7105 |
| F7 | z | -0.7895 | -1.2049 | -1.8857 | -0.4866 | -0.0540 | -0.0059 |
| F8 | x | 0.2620 | 2.6023 | 0.5662 | -1.2289 | -1.1784 | 1.7355 |
| F8 | y | 2.4659 | 4.5396 | 0.6458 | -1.6502 | -1.2450 | 2.1615 |
| F8 | z | -3.4351 | -4.9092 | -2.0370 | 1.4793 | 1.2901 | -2.1676 |
| F9 | x | 2.0576 | 0.8531 | 2.1116 | 0.1017 | -1.6692 | -0.3797 |
| F9 | y | 1.3654 | 1.7977 | 1.6180 | -0.1144 | -1.0853 | -0.4934 |
| F9 | z | -2.1864 | -0.3754 | -4.2544 | 0.3388 | 2.2472 | 0.7094 |
| F10 | x | 1.6686 | 1.0572 | 0.2591 | -0.0413 | -0.0845 | -0.4867 |
| F10 | y | -2.4578 | -1.5468 | 0.2074 | 0.2261 | 0.1337 | -0.8156 |
| F10 | z | -0.0071 | -0.0340 | 0.3958 | -0.1380 | -0.2488 | 0.2227 |
| F11 | x | 1.0688 | 0.1479 | 0.4198 | -0.5663 | 0.9055 | 0.1992 |
| F11 | y | -0.8322 | -0.2731 | 0.0757 | 1.3668 | -0.9047 | 0.1100 |
| F11 | z | 0.5098 | 0.3086 | 0.9828 | 0.1089 | -0.0315 | 0.2855 |
| F12 | x | -6.7404 | -2.0703 | -0.6746 | 0.9328 | 2.4356 | -1.2690 |
| F12 | y | -0.5617 | 0.6820 | -0.1644 | 0.6154 | 0.5838 | -0.4138 |
| F12 | z | 7.2759 | 3.7471 | 1.7444 | -0.9303 | -2.0864 | 1.7783 |
| F13 | x | 1.9860 | 0.7502 | 2.1802 | -0.1142 | 1.6856 | -0.4160 |
| F13 | y | 1.4759 | 1.7097 | 1.6341 | 0.1029 | 1.0500 | -0.4204 |
| F13 | z | 2.6272 | 0.4167 | 4.4882 | 0.3165 | 2.2102 | -0.7249 |
| F14 | x | -1.3351 | -2.2275 | -2.4665 | 1.3304 | 1.0669 | 0.3279 |
| F14 | y | -0.0806 | -0.6386 | -0.8502 | 0.5745 | 0.3146 | -0.3987 |
| F14 | z | -0.0850 | 1.5902 | 4.1357 | -1.3236 | -1.4902 | 0.0793 |
| F15 | x | -1.7981 | -0.7823 | -1.8113 | -0.2252 | -1.0519 | -0.0484 |
| F15 | y | -1.4477 | -2.0058 | -1.9579 | -0.4681 | -0.8230 | 0.2513 |
| F15 | z | -1.6585 | -0.6281 | -4.0619 | -0.9297 | -1.2796 | 0.1527 |
| F16 | x | 0.9726 | 0.2557 | 0.5054 | 0.6156 | -0.9299 | 0.1068 |
| F16 | y | -0.7534 | -0.2775 | -0.0939 | -1.3300 | 0.8641 | 0.2599 |
| F16 | z | -0.4327 | -0.3910 | -1.0416 | 0.0031 | -0.0131 | -0.3109 |
| F17 | x | -3.1737 | -2.0936 | -0.5227 | -1.0099 | -1.6115 | -1.6296 |
| F17 | y | -3.0675 | -2.9423 | -0.5052 | -1.3355 | -1.2052 | -1.6003 |
| F17 | z | -6.0589 | -5.3248 | -1.7959 | -1.3242 | -1.8901 | -2.4648 |
| F18 | x | 2.1805 | 2.5225 | 2.3282 | -1.2247 | -0.7110 | -0.1860 |
| F18 | y | 0.5128 | 1.5375 | 1.5105 | -1.1860 | -0.3397 | 0.3678 |
| F18 | z | -1.4916 | -2.7511 | -4.5246 | 1.5506 | 1.0109 | -0.4270 |
| K1 | x | -0.1474 | 0.0088 | 0.0043 | 0.1840 | -0.1617 | 0.1132 |
| K1 | y | 0.1484 | -0.2670 | -0.0718 | -0.2359 | 0.1322 | -0.0348 |
| K1 | z | -0.4292 | -0.3214 | 1.1491 | -0.0053 | -0.0846 | -0.0471 |
| K2 | x | -0.1327 | 0.0575 | 0.0223 | -0.1735 | 0.1505 | 0.1220 |
| K2 | y | 0.1176 | -0.2795 | -0.0636 | 0.2593 | -0.1331 | -0.0194 |
| K2 | z | 0.5157 | 0.2006 | -1.1478 | -0.0281 | -0.0683 | -0.0013 |
| Rb1 | x | 0.1556 | -0.0431 | -0.0029 | 0.0436 | 0.3189 | -0.0892 |
| Rb1 | y | -0.1413 | 0.3887 | 0.0741 | 0.3803 | -0.0275 | 0.0114 |
| Rb1 | z | 0.1507 | 0.1036 | -1.6264 | 0.0451 | -0.0290 | 0.1595 |
| Rb2 | x | 0.0720 | -0.0082 | 0.0403 | -0.0186 | -0.3254 | -0.0995 |
| Rb2 | y | -0.1223 | 0.3888 | 0.0464 | -0.4081 | 0.0031 | 0.0361 |
| Rb2 | z | 0.0755 | -0.2806 | 1.6171 | 0.0253 | 0.0546 | -0.2215 |
| Ag1 | x | 4.6503 | 1.6809 | -0.1785 | -0.2434 | 0.4074 | -0.4711 |
| Ag1 | y | -0.6770 | -4.1626 | -1.0872 | -0.3415 | -0.0599 | -0.9182 |
| Ag1 | z | -0.1758 | 0.3951 | 0.0609 | 1.0856 | -0.5772 | -0.0738 |
| Ag2 | x | -1.2314 | 0.9852 | -0.3728 | -0.1263 | 0.0188 | 2.5093 |
| Ag2 | y | -1.0129 | 2.2577 | 0.6704 | -0.1158 | 0.1162 | -1.8349 |
| Ag2 | z | -0.0301 | -0.2183 | -0.1108 | -0.3478 | 0.8205 | 0.1015 |
| Sn1 | x | -1.8839 | -0.4312 | -1.4212 | 0.2427 | -0.7334 | 1.1205 |
| Sn1 | y | 3.5115 | -4.0467 | -1.7874 | 0.5650 | 0.4453 | -1.4253 |
| Sn1 | z | -2.1186 | 1.5338 | 0.0134 | -2.0704 | -0.9704 | 0.8006 |
| Sn2 | x | 1.3742 | -0.4775 | -1.2131 | -0.0296 | 1.7945 | -0.8432 |
| Sn2 | y | -0.6376 | -2.4764 | 1.1154 | 1.2324 | 0.2868 | 0.6899 |
| Sn2 | z | 2.7781 | 3.3354 | 3.8254 | 1.3378 | -1.0899 | -0.7083 |
| Sn3 | x | -2.0441 | -0.1726 | 0.4138 | -0.0138 | -1.1689 | 0.8909 |
| Sn3 | y | -0.0411 | 1.1497 | -0.3367 | -1.8028 | 0.3578 | 0.6550 |
| Sn3 | z | -3.2291 | -2.8554 | -1.4227 | -0.4976 | 0.1445 | -0.5888 |
| Sn4 | x | 4.1265 | -3.3684 | 1.6177 | 0.2966 | -0.4695 | -2.9115 |
| Sn4 | y | -2.1026 | 6.2486 | 0.3002 | 0.5773 | 0.0105 | -0.2019 |
| Sn4 | z | -0.8301 | 1.4766 | 0.0532 | 0.4297 | 2.8925 | 0.5639 |
| Sn5 | x | -1.0693 | 0.4425 | 0.5639 | -0.1385 | 0.9600 | 0.7381 |
| Sn5 | y | 0.5768 | 2.2466 | -0.2008 | 1.9008 | -0.2535 | 0.7282 |
| Sn5 | z | 3.0304 | 3.0125 | 1.4391 | -0.3695 | 0.2593 | 0.5561 |
| Sn6 | x | 2.5480 | 0.3834 | -0.9095 | -0.0674 | -1.8202 | -0.8459 |
| Sn6 | y | -0.3681 | -1.3699 | 1.2488 | -0.9482 | -0.1328 | 0.8760 |
| Sn6 | z | -2.9064 | -2.6226 | -3.8908 | 1.4549 | -0.7807 | 0.7363 |

Summing over the atoms with a mode's eigenvector, over the roots of the masses, gives its Raman tensor, in Å²/√amu. A degenerate mode has one for each partner.

| cm⁻¹ | Symmetry | xx | yy | zz | yz | xz | xy |
| --- | --- | --- | --- | --- | --- | --- | --- |
| 21.1 | A | -0.119 | -0.042 | -0.041 | -0.014 | 0.017 | -0.013 |
| 22.8 | A | -0.078 | 0.019 | -0.048 | 0.056 | -0.039 | -0.006 |
| 30.3 | A | -0.027 | 0.109 | 0.077 | 0.032 | 0.021 | 0.204 |
| 34.8 | A | 0.238 | 0.186 | -0.084 | -0.038 | -0.074 | 0.045 |
| 38.3 | A | 0.243 | 0.208 | -0.052 | 0.078 | 0.155 | -0.013 |
| 47.0 | A | 0.099 | 0.367 | -0.010 | -0.006 | -0.074 | 0.031 |
| 49.8 | A | -0.065 | 0.024 | -0.012 | 0.052 | 0.037 | 0.004 |
| 54.3 | A | -0.343 | -0.077 | -0.022 | 0.072 | 0.022 | -0.045 |
| 55.2 | A | -0.201 | -0.195 | -0.003 | -0.111 | 0.008 | -0.037 |
| 64.5 | A | 0.198 | -0.128 | -0.106 | -0.031 | -0.009 | -0.086 |
| 67.1 | A | 0.027 | 0.095 | -0.029 | 0.039 | 0.053 | -0.050 |
| 69.3 | A | -0.056 | -0.444 | 0.102 | 0.071 | 0.046 | 0.044 |
| 71.7 | A | -0.069 | 0.043 | 0.084 | -0.086 | -0.069 | -0.240 |
| 75.8 | A | -0.122 | 0.034 | -0.033 | -0.073 | -0.066 | -0.059 |
| 79.0 | A | -0.229 | -0.114 | -0.032 | 0.046 | 0.053 | -0.059 |
| 81.1 | A | -0.074 | -0.092 | -0.055 | 0.056 | -0.074 | -0.007 |
| 82.7 | A | -0.097 | -0.123 | -0.154 | -0.123 | -0.124 | 0.203 |
| 84.4 | A | 0.261 | 0.069 | 0.093 | 0.076 | 0.067 | 0.010 |
| 87.1 | A | 0.294 | 0.116 | -0.130 | -0.013 | -0.005 | -0.069 |
| 88.0 | A | 0.352 | 0.008 | 0.150 | -0.055 | -0.160 | -0.037 |
| 91.1 | A | -0.187 | 0.229 | -0.066 | -0.021 | -0.019 | -0.108 |
| 95.0 | A | 0.033 | 0.141 | -0.105 | 0.140 | -0.080 | 0.121 |
| 96.4 | A | -0.380 | -0.320 | 0.119 | 0.149 | 0.089 | -0.295 |
| 98.9 | A | -0.014 | -0.128 | 0.146 | -0.154 | -0.166 | -0.052 |
| 101.8 | A | -0.171 | -0.445 | -0.079 | -0.029 | -0.067 | -0.119 |
| 103.4 | A | 0.219 | -0.085 | 0.194 | 0.042 | -0.005 | 0.309 |
| 105.4 | A | -0.116 | -0.071 | -0.016 | 0.066 | -0.002 | -0.139 |
| 110.4 | A | 0.027 | -0.004 | 0.467 | -0.012 | 0.000 | 0.057 |
| 114.3 | A | 0.243 | 0.278 | 0.648 | 0.018 | 0.026 | -0.093 |
| 117.6 | A | -0.287 | 0.095 | 0.518 | -0.045 | -0.100 | -0.142 |
| 118.0 | A | 0.003 | 0.208 | 0.380 | 0.101 | 0.102 | 0.104 |
| 121.6 | A | -0.091 | -0.001 | 0.128 | 0.080 | 0.092 | -0.040 |
| 123.1 | A | -0.020 | -0.067 | -0.134 | 0.024 | 0.032 | -0.170 |
| 125.9 | A | 0.154 | 0.186 | 0.146 | 0.031 | 0.109 | 0.063 |
| 129.8 | A | -0.265 | -0.071 | 0.015 | -0.017 | 0.010 | -0.050 |
| 131.4 | A | -0.082 | 0.217 | -0.067 | -0.043 | -0.033 | 0.075 |
| 136.1 | A | -0.009 | -0.121 | -0.179 | -0.010 | 0.055 | -0.076 |
| 137.7 | A | -0.065 | -0.417 | -0.206 | 0.030 | 0.043 | -0.153 |
| 138.9 | A | 0.149 | -0.627 | 0.112 | -0.037 | -0.003 | -0.245 |
| 143.5 | A | -0.050 | -0.015 | -0.039 | -0.034 | -0.051 | -0.012 |
| 146.4 | A | -0.116 | -0.078 | -0.033 | 0.034 | 0.028 | -0.044 |
| 159.0 | A | 0.024 | -0.074 | -0.128 | 0.084 | -0.070 | -0.063 |
| 160.0 | A | 0.076 | 0.131 | -0.050 | -0.315 | 0.223 | 0.043 |
| 166.9 | A | -0.318 | -0.269 | -0.060 | 0.153 | -0.082 | -0.057 |
| 174.7 | A | -0.210 | -0.274 | -0.026 | -0.087 | 0.085 | -0.088 |
| 178.9 | A | -0.467 | -0.288 | -0.186 | -0.013 | 0.063 | 0.068 |
| 186.1 | A | -0.147 | -0.316 | 0.332 | -0.024 | 0.040 | 0.127 |
| 189.4 | A | 0.071 | -0.010 | 0.116 | 0.029 | 0.002 | -0.087 |
| 193.1 | A | -0.271 | -0.140 | -0.023 | -0.132 | 0.083 | -0.136 |
| 196.6 | A | 0.304 | 0.178 | 0.079 | 0.047 | 0.013 | 0.035 |
| 198.5 | A | 0.414 | 0.336 | -0.168 | 0.022 | 0.020 | 0.134 |
| 201.5 | A | -0.123 | -0.029 | 0.007 | 0.201 | -0.158 | -0.094 |
| 204.4 | A | -0.041 | -0.074 | 0.008 | 0.043 | -0.059 | 0.062 |
| 205.7 | A | 0.089 | -0.008 | -0.001 | 0.020 | 0.025 | 0.282 |
| 208.9 | A | 0.175 | 0.056 | -0.033 | -0.280 | 0.191 | -0.025 |
| 210.4 | A | -0.110 | -0.023 | 0.031 | -0.222 | 0.140 | -0.010 |
| 219.6 | A | -0.185 | -0.060 | -0.113 | 0.011 | 0.030 | 0.093 |
| 220.2 | A | -0.036 | -0.298 | 0.081 | -0.060 | 0.038 | -0.058 |
| 220.5 | A | 0.028 | 0.060 | 0.044 | 0.053 | -0.054 | 0.003 |
| 228.1 | A | 0.275 | -0.159 | 0.050 | -0.006 | 0.031 | -0.170 |
| 232.0 | A | -0.061 | -0.087 | 0.010 | -0.145 | 0.075 | -0.031 |
| 235.9 | A | -0.430 | 0.294 | 0.086 | -0.029 | -0.023 | 0.137 |
| 239.5 | A | 0.346 | 0.216 | -0.071 | 0.028 | 0.036 | 0.010 |
| 261.6 | A | 0.024 | -0.067 | 0.021 | -0.087 | 0.060 | -0.024 |
| 265.0 | A | -0.137 | -0.001 | 0.121 | 0.031 | -0.018 | -0.002 |
| 288.4 | A | 0.089 | -0.111 | -0.009 | -0.050 | -0.050 | -0.036 |
| 295.4 | A | -0.103 | 0.002 | -0.305 | -0.031 | 0.025 | -0.051 |
| 298.5 | A | -0.355 | 0.430 | -0.020 | -0.050 | -0.092 | 0.089 |
| 303.0 | A | 0.022 | 0.118 | -0.036 | 0.069 | 0.026 | -0.026 |
| 303.4 | A | -0.348 | -0.302 | 0.156 | 0.022 | -0.027 | 0.133 |
| 332.3 | A | -0.102 | -0.062 | -0.014 | 0.487 | -0.369 | 0.004 |
| 337.5 | A | 0.160 | 0.209 | 0.055 | 0.212 | -0.180 | -0.098 |
| 360.3 | A | -1.008 | -0.437 | 0.037 | 0.035 | -0.001 | 0.049 |
| 388.4 | A | 0.024 | -0.049 | 0.006 | -0.413 | 0.225 | 0.005 |
| 390.1 | A | 0.433 | -0.001 | -0.051 | 0.031 | -0.022 | 0.184 |
| 462.9 | A | 0.045 | 0.272 | 0.073 | -0.097 | -0.082 | 0.183 |
| 472.1 | A | -0.065 | 0.014 | -0.094 | 0.872 | 1.404 | 0.058 |
| 479.9 | A | -0.760 | -0.272 | -0.141 | -0.426 | -0.362 | -0.168 |
| 482.8 | A | -0.337 | 0.282 | -0.006 | 0.479 | 0.467 | 0.020 |
| 490.6 | A | 2.460 | 1.166 | 0.054 | -0.133 | -0.136 | 0.693 |
| 492.1 | A | -0.456 | -0.702 | 0.006 | -0.429 | -0.485 | -0.381 |
| 494.8 | A | -0.396 | -0.515 | -0.008 | -0.017 | 0.767 | -0.248 |
| 504.6 | A | 0.646 | 0.173 | -0.127 | 0.588 | -0.009 | 0.258 |
| 508.2 | A | 0.083 | -0.984 | 0.255 | 0.542 | 0.116 | -0.719 |
| 512.0 | A | 0.085 | 0.506 | 0.222 | 0.215 | -0.069 | 0.155 |
| 515.2 | A | 0.790 | 0.807 | 0.312 | -0.054 | 0.237 | 0.412 |
| 544.1 | A | -2.345 | -2.330 | -3.240 | 0.021 | -0.002 | -0.209 |

#### The lines of a powder

A powder sees only a tensor's mean a and its anisotropy γ, summed in squares over any partners. The activity, here for each primitive cell, is 45a² + 7γ², and the depolarisation ratio is 3γ²/(45a² + 4γ²), which is 0.75 unless the mode keeps the whole symmetry. For the strongest line, at 544 cm⁻¹ (A), a² = 6.9608 and γ² = 0.9467 Å⁴/amu, so 45a² + 7γ² = 319.86. A line's area is the activity times (ν₀ − ν)⁴ (n + 1)/ν, where ν₀ is the laser's 18,797 cm⁻¹ and n is the mode's occupation, here 0.079 at 300 K. These modes include polar ones. Light that is sent straight back makes a wave along its own path, whose field mixes those modes and moves some of their scattering to other frequencies. So the waves were found for 300 directions, and each one's scattering was shared among the modes that it is made of, with a weight of 1/(1 + (Δ/15 cm⁻¹)⁴) for its distance Δ from each. That usually lowers a polar line's activity, and mixing can raise it. The depolarisation ratios are those of the plain tensors. For this line the activity that is seen becomes 251.48. As the share of the light that is sent straight back, this line's is 59.1 × 10⁻⁹ per cm and steradian.

| cm⁻¹ | Symmetry | a² | γ² | Activity (Å⁴/amu) | Activity seen | Depolarisation | Area (strongest = 100) | Kinetic energy and motion |
| --- | --- | --- | --- | --- | --- | --- | --- | --- |
| 21.1 | A | 0.0045 | 0.0080 | 0.261 | 0.259 | 0.10 | 28.5 | Sn 37%, Ag 35%, F 15% |
| 22.8 | A | 0.0013 | 0.0216 | 0.208 | 0.208 | 0.45 | 19.7 | Sn 40%, Ag 27%, F 18% |
| 30.3 | A | 0.0028 | 0.144 | 1.13 | 1.39 | 0.61 | 75.7 | Sn 35%, Ag 34%, F 23% |
| 34.8 | A | 0.0129 | 0.116 | 1.40 | 1.13 | 0.33 | 47.3 | Sn 40%, F 26%, Ag 26% |
| 38.3 | A | 0.0177 | 0.169 | 1.98 | 2.09 | 0.34 | 72.5 | Sn 53%, F 28% |
| 47.0 | A | 0.0231 | 0.132 | 1.96 | 1.85 | 0.25 | 43.5 | F 56%, Sn 20%, Ag 19% |
| 49.8 | A | 0.0003 | 0.0183 | 0.143 | 0.161 | 0.63 | 3.4 | Sn 31%, F 21%, Ag 20% |
| 54.3 | A | 0.0218 | 0.112 | 1.76 | 1.66 | 0.23 | 29.8 | F 38%, Ag 33%, Sn 23% |
| 55.2 | A | 0.0177 | 0.0792 | 1.35 | 1.46 | 0.21 | 25.3 | Sn 44%, F 37% |
| 64.5 | A | 0.0001 | 0.125 | 0.883 | 0.858 | 0.74 | 11.1 | Sn 45%, Rb 27%, F 17% |
| 67.1 | A | 0.0010 | 0.0321 | 0.268 | 0.274 | 0.56 | 3.3 | Sn 52%, Rb 22% |
| 69.3 | A | 0.0176 | 0.264 | 2.64 | 2.65 | 0.43 | 30.0 | Ag 42%, F 26%, Sn 21% |
| 71.7 | A | 0.0004 | 0.228 | 1.61 | 1.15 | 0.74 | 12.3 | F 49%, Sn 24% |
| 75.8 | A | 0.0016 | 0.0580 | 0.478 | 0.712 | 0.57 | 6.8 | F 46%, Ag 21% |
| 79.0 | A | 0.0156 | 0.0547 | 1.08 | 1.21 | 0.18 | 10.8 | F 45%, Sn 34% |
| 81.1 | A | 0.0054 | 0.0272 | 0.434 | 0.517 | 0.23 | 4.4 | F 32%, Rb 26%, Sn 23% |
| 82.7 | A | 0.0155 | 0.218 | 2.22 | 2.03 | 0.42 | 16.6 | F 56%, Sn 15% |
| 84.4 | A | 0.0198 | 0.0637 | 1.34 | 1.63 | 0.17 | 12.8 | Sn 32%, F 24%, Rb 23% |
| 87.1 | A | 0.0088 | 0.151 | 1.45 | 1.52 | 0.45 | 11.3 | Rb 48%, F 29%, Sn 20% |
| 88.0 | A | 0.0288 | 0.180 | 2.56 | 2.46 | 0.27 | 17.9 | F 49%, Sn 24% |
| 91.1 | A | 0.0001 | 0.175 | 1.23 | 1.45 | 0.75 | 9.9 | Rb 32%, Sn 31%, F 28% |
| 95.0 | A | 0.0005 | 0.168 | 1.20 | 1.52 | 0.72 | 9.6 | Sn 39%, Rb 32%, F 19% |
| 96.4 | A | 0.0374 | 0.573 | 5.69 | 4.90 | 0.43 | 30.3 | F 50%, Sn 34% |
| 98.9 | A | 0 | 0.219 | 1.54 | 1.40 | 0.75 | 8.3 | F 40%, Sn 30% |
| 101.8 | A | 0.0536 | 0.168 | 3.59 | 3.85 | 0.16 | 21.6 | Sn 31%, F 22%, Rb 20% |
| 103.4 | A | 0.0119 | 0.377 | 3.17 | 2.88 | 0.55 | 15.7 | F 50%, Sn 26% |
| 105.4 | A | 0.0045 | 0.0787 | 0.755 | 0.776 | 0.46 | 4.1 | F 50%, Sn 33% |
| 110.4 | A | 0.0266 | 0.218 | 2.73 | 2.90 | 0.32 | 14.1 | F 56%, Ag 22%, Sn 19% |
| 114.3 | A | 0.152 | 0.179 | 8.08 | 9.11 | 0.07 | 41.6 | F 45%, Sn 33%, K 16% |
| 117.6 | A | 0.0118 | 0.583 | 4.62 | 3.29 | 0.61 | 14.3 | F 42%, Sn 29% |
| 118.0 | A | 0.0387 | 0.201 | 3.15 | 2.95 | 0.24 | 12.7 | F 54%, Rb 19% |
| 121.6 | A | 0.0002 | 0.0862 | 0.610 | 1.02 | 0.74 | 4.2 | F 46%, K 21% |
| 123.1 | A | 0.0054 | 0.102 | 0.954 | 1.25 | 0.47 | 5.0 | F 54%, Sn 22%, Rb 18% |
| 125.9 | A | 0.0264 | 0.0514 | 1.55 | 1.27 | 0.11 | 4.9 | F 62%, Ag 16% |
| 129.8 | A | 0.0115 | 0.0704 | 1.01 | 1.06 | 0.27 | 3.9 | F 67% |
| 131.4 | A | 0.0005 | 0.111 | 0.800 | 1.01 | 0.71 | 3.6 | F 57%, K 15% |
| 136.1 | A | 0.0106 | 0.0491 | 0.820 | 1.000 | 0.22 | 3.4 | F 29%, Sn 25%, K 22% |
| 137.7 | A | 0.0525 | 0.173 | 3.57 | 3.35 | 0.17 | 11.0 | F 49%, Sn 26% |
| 138.9 | A | 0.0149 | 0.760 | 5.99 | 5.08 | 0.61 | 16.5 | F 59%, Sn 21% |
| 143.5 | A | 0.0012 | 0.0127 | 0.143 | 0.392 | 0.36 | 1.2 | F 42%, K 26%, Sn 16% |
| 146.4 | A | 0.0057 | 0.0168 | 0.374 | 0.491 | 0.16 | 1.5 | F 49%, K 18% |
| 159.0 | A | 0.0035 | 0.0658 | 0.618 | 1.62 | 0.47 | 4.2 | F 53%, Rb 19%, K 15% |
| 160.0 | A | 0.0027 | 0.478 | 3.47 | 3.17 | 0.70 | 8.1 | F 53%, Rb 18% |
| 166.9 | A | 0.0466 | 0.156 | 3.19 | 2.37 | 0.17 | 5.6 | F 75%, Ag 16% |
| 174.7 | A | 0.0288 | 0.117 | 2.12 | 1.92 | 0.20 | 4.2 | F 49%, Ag 30% |
| 178.9 | A | 0.0983 | 0.0872 | 5.03 | 3.41 | 0.05 | 7.2 | F 83% |
| 186.1 | A | 0.0019 | 0.394 | 2.84 | 3.56 | 0.71 | 7.0 | F 76% |
| 189.4 | A | 0.0035 | 0.0372 | 0.417 | 1.83 | 0.36 | 3.5 | F 90% |
| 193.1 | A | 0.0210 | 0.175 | 2.17 | 1.67 | 0.32 | 3.1 | F 59%, K 23%, Sn 17% |
| 196.6 | A | 0.0350 | 0.0489 | 1.92 | 2.04 | 0.08 | 3.7 | F 74% |
| 198.5 | A | 0.0376 | 0.355 | 4.18 | 3.33 | 0.34 | 5.9 | F 67%, K 16%, Sn 15% |
| 201.5 | A | 0.0023 | 0.236 | 1.75 | 1.72 | 0.68 | 3.0 | F 73% |
| 204.4 | A | 0.0013 | 0.0324 | 0.284 | 0.664 | 0.52 | 1.1 | F 69%, K 20% |
| 205.7 | A | 0.0007 | 0.251 | 1.79 | 1.52 | 0.73 | 2.6 | F 61%, Sn 19%, K 18% |
| 208.9 | A | 0.0044 | 0.379 | 2.85 | 2.54 | 0.66 | 4.2 | F 60%, K 32% |
| 210.4 | A | 0.0012 | 0.223 | 1.61 | 1.77 | 0.71 | 2.9 | F 59%, K 30% |
| 219.6 | A | 0.0143 | 0.0411 | 0.930 | 0.739 | 0.15 | 1.1 | F 81%, Sn 17% |
| 220.2 | A | 0.0071 | 0.139 | 1.29 | 1.05 | 0.47 | 1.6 | F 78%, Sn 20% |
| 220.5 | A | 0.0019 | 0.0178 | 0.211 | 0.306 | 0.34 | 0.5 | F 80%, Sn 16% |
| 228.1 | A | 0.0031 | 0.231 | 1.75 | 1.91 | 0.65 | 2.7 | F 59%, Sn 39% |
| 232.0 | A | 0.0021 | 0.0906 | 0.729 | 0.854 | 0.59 | 1.2 | F 88% |
| 235.9 | A | 0.0003 | 0.477 | 3.35 | 3.27 | 0.75 | 4.4 | F 87% |
| 239.5 | A | 0.0267 | 0.143 | 2.21 | 1.90 | 0.24 | 2.5 | F 95% |
| 261.6 | A | 0.0001 | 0.0431 | 0.304 | 0.276 | 0.74 | 0.3 | F 80%, Sn 18% |
| 265.0 | A | 0 | 0.0540 | 0.379 | 0.372 | 0.75 | 0.4 | F 90% |
| 288.4 | A | 0.0001 | 0.0490 | 0.348 | 0.672 | 0.73 | 0.7 | F 92% |
| 295.4 | A | 0.0183 | 0.0853 | 1.42 | 1.45 | 0.22 | 1.4 | F 94% |
| 298.5 | A | 0.0003 | 0.522 | 3.67 | 2.01 | 0.74 | 1.9 | F 97%; stretches Sn–F |
| 303.0 | A | 0.0012 | 0.0367 | 0.311 | 1.41 | 0.55 | 1.3 | F 80%, Sn 18% |
| 303.4 | A | 0.0272 | 0.290 | 3.25 | 3.00 | 0.36 | 2.7 | F 81%, Sn 18% |
| 332.3 | A | 0.0035 | 1.13 | 8.04 | 8.35 | 0.72 | 6.6 | F 98%; stretches Sn–F |
| 337.5 | A | 0.0199 | 0.279 | 2.85 | 2.54 | 0.42 | 2.0 | F 97%; stretches Sn–F |
| 360.3 | A | 0.220 | 0.831 | 15.7 | 12.5 | 0.19 | 8.8 | F 100%; stretches Sn–F |
| 388.4 | A | 0 | 0.668 | 4.68 | 4.64 | 0.75 | 2.9 | F 98%; stretches Sn–F |
| 390.1 | A | 0.0161 | 0.319 | 2.96 | 1.85 | 0.48 | 1.2 | F 98%; stretches Sn–F |
| 462.9 | A | 0.0169 | 0.195 | 2.13 | 7.54 | 0.38 | 3.7 | F 88%; stretches Sn–F |
| 472.1 | A | 0.0024 | 8.21 | 57.6 | 49.8 | 0.75 | 24.0 | F 88%; stretches Sn–F |
| 479.9 | A | 0.153 | 1.34 | 16.3 | 19.1 | 0.33 | 9.0 | F 88%; stretches Sn–F |
| 482.8 | A | 0.0004 | 1.63 | 11.4 | 11.3 | 0.75 | 5.3 | F 88%; stretches Sn–F |
| 490.6 | A | 1.50 | 5.90 | 109 | 91.6 | 0.19 | 41.8 | F 87%; stretches Sn–F |
| 492.1 | A | 0.147 | 2.08 | 21.2 | 26.9 | 0.42 | 12.2 | F 85%, Sn 15%; stretches Sn–F |
| 494.8 | A | 0.0939 | 2.16 | 19.3 | 20.4 | 0.50 | 9.2 | F 87%; stretches Sn–F |
| 504.6 | A | 0.0532 | 1.69 | 14.2 | 18.3 | 0.55 | 8.0 | F 86%; stretches Sn–F |
| 508.2 | A | 0.0462 | 3.82 | 28.9 | 27.0 | 0.66 | 11.8 | F 86%; stretches Sn–F |
| 512.0 | A | 0.0734 | 0.364 | 5.85 | 10.1 | 0.23 | 4.3 | F 86%; stretches Sn–F |
| 515.2 | A | 0.405 | 0.923 | 24.7 | 21.7 | 0.13 | 9.3 | F 86%; stretches Sn–F |
| 544.1 | A | 6.96 | 0.947 | 320 | 251 | 0.01 | 100.0 | F 85%, Sn 15%; stretches Sn–F |

The Raman tensors are static ones, which hold for a laser well below the crystal's electronic transitions. On its k-mesh, r²SCAN+rVV10 gives a gap of 2.62 eV and a smallest direct gap of 2.81 eV. The r²SCAN run for the field gives a gap of 2.70 eV on its own mesh. The laser's 2.33 eV is 0.29 eV below the smallest calculated gap, where the approach to resonance can already strengthen some lines more than others.

These gaps are only a guide to where absorption starts, since semilocal functionals tend to make gaps too small, a k-mesh can miss the band edges, and excitons are left out. The modes' frequencies and symmetries don't depend on the laser, but the strengths are those of scattering far from resonance, and a spectrum measured with this laser may have different ones.

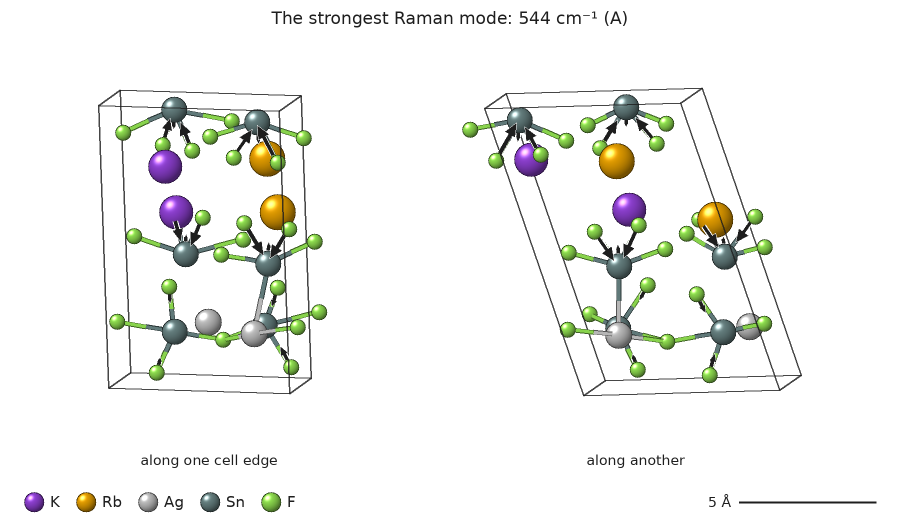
The strongest Raman mode of ordering F1-4 (P1), at 544 cm⁻¹ (A). Its kinetic energy and motion: F 85%, Sn 15%; stretches Sn–F. The arrows give the atoms' displacements, much enlarged and seen along two edges of the cell. Those under 15% of the largest are left out.

With each line a Lorentzian of 6 cm⁻¹, an assumed width, the spectrum's peaks are as follows, in % of the tallest.

| cm⁻¹ | Height |
| --- | --- |
| 22 | 52.7 |
| 31 | 95.8 |
| 38 | 100.0 |
| 47 | 60.1 |
| 54 | 61.5 |
| 70 | 47.2 |
| 84 | 48.0 |
| 87 | 49.7 |
| 96 | 55.5 |
| 102 | 51.2 |
| 114 | 58.4 |
| 130 | 16.7 |
| 138 | 29.7 |
| 160 | 13.4 |
| 167 | 9.0 |
| 179 | 10.5 |
| 186 | 11.0 |
| 198 | 12.1 |
| 206 | 8.7 |
| 209 | 9.1 |
| 220 | 4.6 |
| 228 | 4.5 |
| 236 | 6.1 |
| 264 | 1.0 |
| 303 | 4.5 |
| 332 | 6.6 |
| 360 | 8.1 |
| 389 | 3.7 |
| 472 | 24.4 |
| 481 | 17.5 |
| 491 | 51.6 |
| 508 | 18.7 |
| 514 | 14.7 |
| 544 | 88.1 |

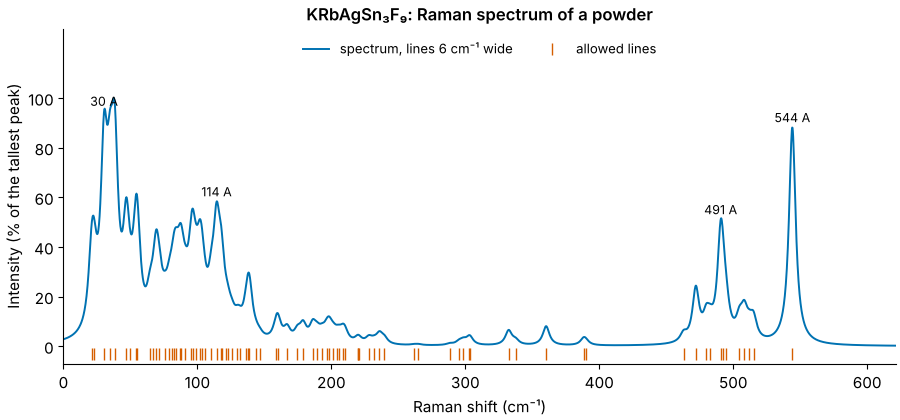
The Stokes Raman spectrum of a powder of ordering F1-4 (P1), for a laser at 532 nm and 300 K, with resonance left out, with an assumed width of 6 cm⁻¹. The ticks mark every real line that symmetry allows.

#### Error bars

The program's estimate of 0.0309 Å² is 0% of the largest slope, 7.28 Å². An area goes as a slope's square, so the strongest lines' areas are within about 1%, and weak lines' less well.

The error bars are numerical, and rounded up. They leave out the functional's own error, which is usually the larger, and all effects of temperature.

### The polymorph's average

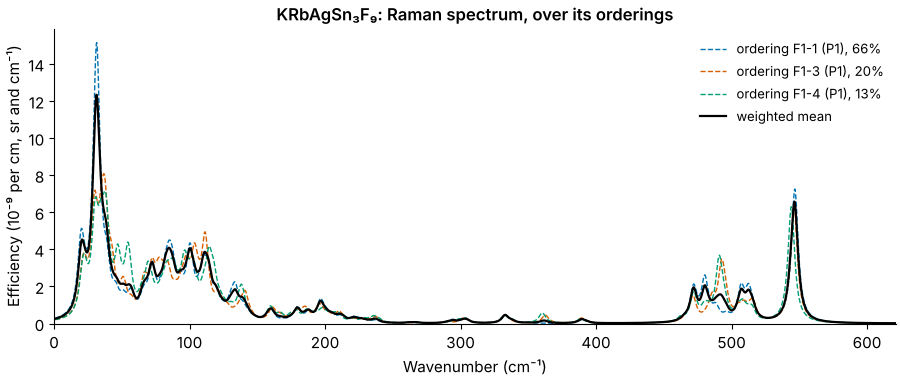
The Raman spectrum of each ordering that was calculated, with the share of the polymorph that it stands for at 300 K, and their mean, weighted by those shares alone. Real disorder would also widen the lines.

```
Our DFT code, r²SCAN, the Raman tensors by third-order perturbation theory: 30 atoms (P1 at rest), 4×4×2 k-points, 500 eV, 24 s on one NVIDIA H100 GPU
Our DFT code, r²SCAN, the Raman tensors by third-order perturbation theory: 30 atoms (P1 at rest), 4×4×2 k-points, 500 eV, 24 s on one NVIDIA H100 GPU
Our DFT code, r²SCAN, the Raman tensors by third-order perturbation theory: 30 atoms (P1 at rest), 4×4×2 k-points, 500 eV, 24 s on one NVIDIA H100 GPU
```

### Limits

The polarisability is the static one. Widths are assumed, and overtones and longitudinal lines are left out.

## The vibrations under pressure: polymorph F1 of KRbAgSn3F9

### Ordering F1-1 (P1)

It stands for 66% of the polymorph at 300 K. Its modes are its own, so what follows isn't averaged with other orderings.

The modes are from r²SCAN+rVV10, in our DFT code.

Pressure shortens bonds and usually raises their frequencies, and a mode that falls instead may point to a coming distortion. The elastic constants and the atoms' shifts under strain, from strained cells, gave the cell and the atoms for a small pressure of each sign. Each of those cells then had its force constants calculated as the relaxed one had, by displacements of 0.015 Å in r²SCAN+rVV10, in our DFT code.

### The squeezed cell

Its vectors, as rows in Å, are:

```
 7.3959   0.0018  -0.0144
 2.6863   6.8922  -0.0134
 1.1141   3.2545  10.5784
```

It returned this stress in GPa, positive in tension:

```
-0.3910  -0.0005  -0.0003
-0.0005  -0.3901   0.0013
-0.0003   0.0013  -0.3886
```

So its pressure is +0.3904 GPa from the relaxed cell's -0.0005, at a volume -1.20% from it. The largest force left on an atom is 5.1 meV/Å. Its displaced cells returned these forces in eV/Å, with the shifts in Å:

```
at rest
F1 0.00055 0.00076 -0.00082
F2 0.00014 0.00085 0.00077
F3 0.00138 0.00177 0.00200
F4 0.00040 0.00051 0.00025
F5 -0.00022 -0.00010 0.00068
F6 -0.00099 -0.00049 -0.00090
F7 -0.00083 -0.00010 -0.00087
F8 0.00313 0.00037 -0.00258
F9 0.00068 0.00047 -0.00078
F10 -0.00153 -0.00085 0.00100
F11 0.00051 -0.00152 0.00006
F12 -0.00123 -0.00226 0.00205
F13 0.00063 0.00064 0.00071
F14 -0.00071 -0.00026 0.00094
F15 -0.00045 -0.00032 -0.00050
F16 0.00195 -0.00091 -0.00007
F17 -0.00240 -0.00038 -0.00179
F18 0.00010 -0.00004 -0.00063
K1 0.00013 0.00037 -0.00024
K2 -0.00024 -0.00017 0.00024
Rb1 -0.00003 -0.00028 -0.00135
Rb2 0.00029 -0.00016 0.00082
Ag1 -0.00031 0.00043 0.00085
Ag2 -0.00025 -0.00007 0.00021
Sn1 -0.00441 -0.00236 0.00101
Sn2 -0.00049 -0.00024 0.00316
Sn3 -0.00020 0.00016 -0.00212
Sn4 0.00393 0.00311 -0.00086
Sn5 -0.00056 0.00085 0.00151
Sn6 0.00101 0.00022 -0.00276

F1 moved by 0.01500 0.00000 -0.00003
F1 -0.04415 0.02671 0.00635
F2 0.00196 -0.00067 0.00076
F3 0.00340 -0.00373 0.00743
F4 0.00124 0.00094 0.00155
F5 -0.00089 -0.00027 0.00137
F6 -0.00019 -0.00014 0.00022
F7 0.00101 -0.00216 -0.00083
F8 0.00991 -0.01222 -0.00708
F9 0.00025 0.00060 -0.00007
F10 0.00374 -0.00235 0.00085
F11 -0.00126 -0.00009 -0.00008
F12 0.00613 -0.01001 -0.00865
F13 0.00019 0.00076 0.00001
F14 -0.00017 -0.00027 0.00058
F15 -0.00116 -0.00042 -0.00092
F16 -0.00046 0.00135 -0.00025
F17 0.00687 -0.00963 0.00377
F18 0.00139 0.00027 -0.00234
K1 0.00021 0.00053 -0.00097
K2 -0.00005 -0.00013 -0.00008
Rb1 0.00017 -0.00025 -0.00065
Rb2 0.00033 0.00003 0.00155
Ag1 0.00125 -0.00039 0.00132
Ag2 0.00286 0.00301 0.00033
Sn1 0.00237 0.00499 -0.00138
Sn2 -0.00205 -0.00158 0.00025
Sn3 0.00055 0.00051 -0.00351
Sn4 0.00775 0.00321 -0.00122
Sn5 -0.00055 0.00206 0.00275
Sn6 -0.00067 -0.00067 -0.00108

F1 moved by -0.01500 0.00000 0.00003
F1 0.04501 -0.02422 -0.00783
F2 -0.00168 0.00239 0.00079
F3 -0.00067 0.00733 -0.00358
F4 -0.00046 0.00006 -0.00107
F5 0.00046 0.00006 0.00000
F6 -0.00179 -0.00084 -0.00201
F7 -0.00268 0.00198 -0.00091
F8 -0.00383 0.01328 0.00212
F9 0.00110 0.00033 -0.00151
F10 -0.00678 0.00061 0.00117
F11 0.00229 -0.00296 0.00020
F12 -0.00843 0.00534 0.01240
F13 0.00106 0.00051 0.00142
F14 -0.00124 -0.00025 0.00131
F15 0.00026 -0.00022 -0.00009
F16 0.00437 -0.00319 0.00009
F17 -0.01140 0.00862 -0.00713
F18 -0.00120 -0.00035 0.00112
K1 0.00007 0.00022 0.00049
K2 -0.00044 -0.00021 0.00054
Rb1 -0.00024 -0.00031 -0.00206
Rb2 0.00026 -0.00035 0.00008
Ag1 -0.00194 0.00119 0.00034
Ag2 -0.00333 -0.00320 0.00010
Sn1 -0.01146 -0.00974 0.00344
Sn2 0.00112 0.00108 0.00610
Sn3 -0.00098 -0.00019 -0.00076
Sn4 0.00047 0.00231 -0.00061
Sn5 -0.00065 -0.00040 0.00030
Sn6 0.00270 0.00110 -0.00448

F1 moved by 0.00545 0.01398 -0.00003
F1 0.00831 -0.06777 0.00331
F2 -0.00075 0.00111 0.00125
F3 0.00004 0.00218 -0.00051
F4 0.00062 0.00098 0.00101
F5 -0.00025 -0.00036 0.00043
F6 -0.00094 -0.00003 0.00002
F7 -0.00153 -0.00078 -0.00088
F8 -0.00213 0.00604 0.00012
F9 0.00125 0.00047 -0.00156
F10 -0.02509 0.01404 0.00244
F11 0.00088 -0.00104 0.00045
F12 -0.00159 -0.00328 0.00209
F13 0.00143 0.00067 0.00165
F14 -0.00100 -0.00025 0.00054
F15 -0.00038 -0.00063 -0.00030
F16 0.00136 0.00066 0.00019
F17 -0.00378 0.00011 -0.00205
F18 0.00044 0.00040 -0.00203
K1 0.00006 0.00034 0.00021
K2 -0.00027 -0.00021 0.00113
Rb1 -0.00008 -0.00040 -0.00238
Rb2 0.00022 -0.00018 0.00048
Ag1 0.00201 -0.00212 0.00136
Ag2 -0.00526 -0.00172 -0.00147
Sn1 0.00697 0.02191 -0.00290
Sn2 0.00058 0.00091 0.00243
Sn3 0.00164 0.00215 -0.00122
Sn4 0.01298 0.02252 -0.00296
Sn5 0.00211 0.00287 0.00172
Sn6 0.00213 0.00141 -0.00258

F1 moved by -0.00545 -0.01398 0.00003
F1 -0.00683 0.06776 -0.00379
F2 0.00102 0.00059 0.00028
F3 0.00274 0.00122 0.00453
F4 0.00016 0.00003 -0.00053
F5 -0.00016 0.00017 0.00091
F6 -0.00104 -0.00094 -0.00181
F7 -0.00014 0.00061 -0.00083
F8 0.00828 -0.00539 -0.00520
F9 0.00008 0.00045 0.00000
F10 0.02193 -0.01570 -0.00046
F11 0.00016 -0.00200 -0.00034
F12 -0.00102 -0.00106 0.00215
F13 -0.00019 0.00060 -0.00025
F14 -0.00040 -0.00026 0.00133
F15 -0.00049 0.00000 -0.00070
F16 0.00255 -0.00249 -0.00034
F17 -0.00111 -0.00069 -0.00156
F18 -0.00026 -0.00048 0.00080
K1 0.00021 0.00040 -0.00066
K2 -0.00021 -0.00013 -0.00066
Rb1 0.00001 -0.00015 -0.00030
Rb2 0.00037 -0.00015 0.00114
Ag1 -0.00295 0.00258 0.00025
Ag2 0.00486 0.00163 0.00187
Sn1 -0.01663 -0.02262 0.00403
Sn2 -0.00150 -0.00134 0.00390
Sn3 -0.00208 -0.00185 -0.00301
Sn4 -0.00396 -0.01861 0.00087
Sn5 -0.00330 -0.00123 0.00131
Sn6 -0.00010 -0.00095 -0.00294

F1 moved by 0.00150 0.00439 0.01426
F1 0.01006 -0.01959 -0.03077
F2 0.00029 0.00011 0.00137
F3 0.00363 -0.00473 0.00404
F4 0.00077 0.00103 0.00188
F5 -0.00033 -0.00022 0.00161
F6 -0.00094 -0.00030 0.00011
F7 -0.00115 -0.00021 -0.00114
F8 -0.00271 0.00968 -0.00319
F9 0.00208 0.00124 -0.00078
F10 -0.00758 0.00309 0.00155
F11 0.00001 -0.00095 0.00050
F12 -0.00936 0.00501 0.00687
F13 0.00077 0.00049 0.00157
F14 -0.00070 -0.00026 0.00138
F15 -0.00152 -0.00100 -0.00011
F16 0.00201 -0.00083 -0.00025
F17 0.00231 -0.00627 -0.00254
F18 0.00010 0.00004 -0.00002
K1 -0.00020 0.00092 -0.00157
K2 -0.00016 -0.00003 -0.00065
Rb1 0.00039 -0.00110 -0.00350
Rb2 0.00020 -0.00037 -0.00054
Ag1 0.00204 0.00171 0.00043
Ag2 -0.00121 -0.00171 -0.00046
Sn1 -0.00096 -0.00751 0.01466
Sn2 -0.00175 -0.00136 0.00261
Sn3 0.00078 0.00006 -0.00336
Sn4 0.00104 0.01932 0.01263
Sn5 0.00081 0.00240 0.00125
Sn6 0.00125 0.00136 -0.00358

F1 moved by -0.00150 -0.00439 -0.01426
F1 -0.00928 0.02173 0.02904
F2 -0.00001 0.00160 0.00018
F3 -0.00098 0.00834 -0.00010
F4 0.00001 -0.00002 -0.00140
F5 -0.00011 0.00001 -0.00023
F6 -0.00105 -0.00068 -0.00190
F7 -0.00051 0.00000 -0.00061
F8 0.00879 -0.00882 -0.00200
F9 -0.00070 -0.00028 -0.00079
F10 0.00456 -0.00483 0.00046
F11 0.00102 -0.00209 -0.00037
F12 0.00722 -0.00964 -0.00291
F13 0.00049 0.00079 -0.00014
F14 -0.00072 -0.00026 0.00052
F15 0.00058 0.00034 -0.00090
F16 0.00189 -0.00098 0.00008
F17 -0.00705 0.00550 -0.00106
F18 0.00011 -0.00011 -0.00124
K1 0.00046 -0.00016 0.00108
K2 -0.00032 -0.00031 0.00112
Rb1 -0.00044 0.00051 0.00077
Rb2 0.00039 0.00005 0.00217
Ag1 -0.00269 -0.00085 0.00133
Ag2 0.00074 0.00152 0.00089
Sn1 -0.00789 0.00247 -0.01241
Sn2 0.00073 0.00085 0.00372
Sn3 -0.00120 0.00027 -0.00090
Sn4 0.00706 -0.01338 -0.01420
Sn5 -0.00188 -0.00069 0.00179
Sn6 0.00078 -0.00093 -0.00198

F2 moved by 0.01500 0.00000 -0.00003
F1 0.00237 -0.00091 -0.00034
F2 -0.08064 0.05307 -0.00653
F3 0.00559 0.00505 0.00735
F4 -0.00273 -0.00325 -0.00091
F5 0.01920 -0.00834 -0.00289
F6 -0.00105 0.00006 0.00014
F7 -0.00104 0.00003 -0.00072
F8 0.00301 0.00064 -0.00260
F9 0.00096 0.00029 -0.00020
F10 -0.00235 -0.00181 0.00105
F11 0.01084 -0.01526 -0.00105
F12 0.00238 0.00068 -0.00305
F13 0.01816 -0.01243 0.00296
F14 -0.00466 0.00105 0.00116
F15 0.00014 -0.00045 0.00000
F16 0.00282 -0.00170 -0.00014
F17 -0.00290 -0.00024 -0.00191
F18 -0.00020 0.00034 -0.00089
K1 0.00065 0.00113 -0.00193
K2 -0.00293 -0.00214 0.00128
Rb1 0.00039 0.00021 -0.00002
Rb2 0.00142 0.00000 0.00104
Ag1 -0.00099 0.00121 -0.00195
Ag2 -0.00149 0.00081 0.00328
Sn1 -0.00607 -0.00329 -0.00143
Sn2 -0.00032 -0.00117 0.00333
Sn3 0.02079 -0.01261 0.01653
Sn4 0.00360 0.00244 0.00100
Sn5 -0.00038 0.00043 0.00009
Sn6 0.01540 -0.00382 -0.01267

F2 moved by -0.01500 0.00000 0.00003
F1 -0.00128 0.00241 -0.00129
F2 0.08015 -0.05033 0.00723
F3 -0.00272 -0.00142 -0.00320
F4 0.00342 0.00436 0.00139
F5 -0.01885 0.00783 0.00398
F6 -0.00093 -0.00104 -0.00195
F7 -0.00063 -0.00022 -0.00103
F8 0.00326 0.00010 -0.00256
F9 0.00040 0.00065 -0.00139
F10 -0.00071 0.00011 0.00095
F11 -0.00979 0.01217 0.00122
F12 -0.00492 -0.00528 0.00729
F13 -0.01760 0.01422 -0.00179
F14 0.00326 -0.00175 0.00072
F15 -0.00106 -0.00019 -0.00102
F16 0.00109 -0.00012 -0.00002
F17 -0.00190 -0.00052 -0.00168
F18 0.00039 -0.00041 -0.00036
K1 -0.00041 -0.00038 0.00145
K2 0.00249 0.00176 -0.00080
Rb1 -0.00043 -0.00079 -0.00268
Rb2 -0.00111 -0.00046 0.00048
Ag1 0.00038 -0.00037 0.00364
Ag2 0.00097 -0.00092 -0.00283
Sn1 -0.00278 -0.00144 0.00341
Sn2 -0.00066 0.00067 0.00304
Sn3 -0.01980 0.01098 -0.01990
Sn4 0.00428 0.00380 -0.00276
Sn5 -0.00073 0.00126 0.00296
Sn6 -0.01382 0.00527 0.00749

F2 moved by 0.00545 0.01398 -0.00003
F1 -0.00022 0.00097 -0.00148
F2 0.01953 -0.09233 -0.00804
F3 0.00590 0.00301 0.00687
F4 -0.00516 0.02097 0.00269
F5 -0.00074 -0.00391 0.00111
F6 -0.00058 -0.00068 0.00033
F7 -0.00079 0.00023 -0.00046
F8 0.00248 -0.00006 -0.00162
F9 0.00054 0.00078 -0.00004
F10 -0.00230 0.00134 0.00090
F11 -0.00826 0.01302 -0.00055
F12 0.00252 -0.00077 -0.00283
F13 -0.00401 -0.00087 -0.00067
F14 -0.00155 0.02262 -0.00194
F15 -0.00051 0.00002 -0.00049
F16 0.00150 -0.00037 0.00046
F17 -0.00208 -0.00044 -0.00199
F18 0.00047 -0.00028 -0.00122
K1 0.00084 0.00042 0.00121
K2 -0.00300 -0.00188 0.00130
Rb1 0.00062 -0.00006 -0.00320
Rb2 0.00089 0.00084 0.00102
Ag1 -0.00025 -0.00073 0.00294
Ag2 0.00073 -0.00163 -0.00379
Sn1 -0.00380 -0.00212 0.00019
Sn2 -0.00090 0.00049 0.00067
Sn3 0.00221 0.01155 -0.01174
Sn4 0.00279 0.00084 0.00157
Sn5 -0.00110 0.00079 0.00256
Sn6 -0.00576 0.02824 0.01621

F2 moved by -0.00545 -0.01398 0.00003
F1 0.00131 0.00054 -0.00016
F2 -0.01846 0.09273 0.00881
F3 -0.00302 0.00056 -0.00275
F4 0.00617 -0.02076 -0.00246
F5 0.00015 0.00378 0.00026
F6 -0.00140 -0.00030 -0.00213
F7 -0.00088 -0.00042 -0.00129
F8 0.00378 0.00080 -0.00354
F9 0.00082 0.00017 -0.00155
F10 -0.00075 -0.00302 0.00110
F11 0.00923 -0.01602 0.00073
F12 -0.00504 -0.00375 0.00701
F13 0.00531 0.00202 0.00206
F14 0.00013 -0.02220 0.00355
F15 -0.00039 -0.00067 -0.00052
F16 0.00241 -0.00145 -0.00062
F17 -0.00272 -0.00032 -0.00160
F18 -0.00027 0.00021 -0.00004
K1 -0.00057 0.00035 -0.00168
K2 0.00250 0.00159 -0.00082
Rb1 -0.00068 -0.00053 0.00049
Rb2 -0.00053 -0.00135 0.00051
Ag1 -0.00034 0.00158 -0.00122
Ag2 -0.00125 0.00150 0.00420
Sn1 -0.00503 -0.00260 0.00181
Sn2 -0.00008 -0.00099 0.00569
Sn3 -0.00191 -0.01191 0.00773
Sn4 0.00508 0.00539 -0.00333
Sn5 -0.00002 0.00091 0.00050
Sn6 0.00643 -0.02584 -0.02075

F2 moved by 0.00150 0.00439 0.01426
F1 0.00026 0.00135 -0.00060
F2 0.00112 -0.03568 -0.05137
F3 0.00439 0.00304 0.00345
F4 -0.00465 0.01648 -0.00190
F5 -0.00917 0.00377 -0.00207
F6 0.00089 0.00094 0.00334
F7 -0.00051 0.00017 0.00113
F8 0.00186 -0.00012 -0.00059
F9 -0.00025 -0.00001 0.00179
F10 -0.00179 -0.00010 0.00068
F11 -0.00120 0.00430 -0.00719
F12 -0.00195 -0.00262 0.00090
F13 0.00633 -0.00616 -0.00331
F14 0.00061 -0.00281 -0.00342
F15 0.00043 0.00018 0.00151
F16 0.00154 -0.00083 0.00186
F17 -0.00116 0.00029 -0.00002
F18 -0.00154 -0.00135 0.00272
K1 -0.00083 0.00258 -0.00309
K2 0.00118 0.00081 0.00102
Rb1 0.00141 -0.00188 -0.00545
Rb2 -0.00126 -0.00096 0.00223
Ag1 0.00046 -0.00059 0.00072
Ag2 0.00070 -0.00098 -0.00361
Sn1 -0.00253 -0.00153 0.00104
Sn2 -0.00137 -0.00062 -0.00321
Sn3 0.02445 -0.02215 0.02745
Sn4 0.00179 0.00126 -0.00031
Sn5 -0.00021 0.00130 -0.00324
Sn6 -0.01903 0.04191 0.03950

F2 moved by -0.00150 -0.00439 -0.01426
F1 0.00083 0.00016 -0.00105
F2 0.00023 0.03608 0.05301
F3 -0.00147 0.00057 0.00065
F4 0.00546 -0.01577 0.00243
F5 0.00877 -0.00393 0.00351
F6 -0.00290 -0.00195 -0.00519
F7 -0.00116 -0.00036 -0.00289
F8 0.00440 0.00085 -0.00458
F9 0.00161 0.00095 -0.00338
F10 -0.00128 -0.00157 0.00131
F11 0.00215 -0.00720 0.00733
F12 -0.00053 -0.00191 0.00321
F13 -0.00504 0.00739 0.00476
F14 -0.00201 0.00218 0.00533
F15 -0.00134 -0.00083 -0.00253
F16 0.00237 -0.00098 -0.00203
F17 -0.00364 -0.00105 -0.00358
F18 0.00176 0.00129 -0.00400
K1 0.00112 -0.00187 0.00264
K2 -0.00165 -0.00115 -0.00056
Rb1 -0.00150 0.00134 0.00278
Rb2 0.00177 0.00058 -0.00065
Ag1 -0.00106 0.00142 0.00101
Ag2 -0.00122 0.00086 0.00402
Sn1 -0.00629 -0.00318 0.00098
Sn2 0.00041 0.00015 0.00958
Sn3 -0.02484 0.02226 -0.03230
Sn4 0.00607 0.00495 -0.00141
Sn5 -0.00092 0.00039 0.00632
Sn6 0.01992 -0.03970 -0.04475

F3 moved by 0.01500 0.00000 -0.00003
F1 0.00257 -0.00148 0.00212
F2 0.00422 0.00395 0.00238
F3 -0.06373 -0.03082 -0.07346
F4 0.00083 0.00083 0.00154
F5 -0.00086 -0.00012 0.00055
F6 -0.00050 0.00017 0.00066
F7 -0.00074 -0.00023 0.00026
F8 -0.00225 -0.00232 -0.00541
F9 0.00034 0.00015 0.00012
F10 -0.00165 -0.00630 -0.00308
F11 0.00059 -0.00288 0.00107
F12 0.00003 -0.00189 0.00125
F13 0.00281 0.00181 0.00345
F14 0.00120 -0.00063 0.00157
F15 0.00012 -0.00019 0.00070
F16 0.00247 -0.00049 0.00076
F17 -0.00262 -0.00090 -0.00234
F18 -0.00041 -0.00029 0.00034
K1 -0.00001 0.00039 -0.00130
K2 0.00186 0.00020 -0.00281
Rb1 0.00010 -0.00030 -0.00252
Rb2 -0.00013 0.00017 0.00026
Ag1 -0.00001 -0.00289 0.00096
Ag2 -0.00458 0.00152 0.00240
Sn1 0.06691 0.03883 0.07798
Sn2 -0.00027 -0.00008 0.00164
Sn3 0.00185 -0.00571 -0.00350
Sn4 0.00132 0.00564 0.00099
Sn5 -0.00020 0.00115 0.00003
Sn6 -0.00928 0.00269 -0.00663

F3 moved by -0.01500 0.00000 0.00003
F1 -0.00149 0.00298 -0.00367
F2 -0.00407 -0.00237 -0.00096
F3 0.06578 0.03285 0.07423
F4 -0.00003 0.00018 -0.00103
F5 0.00044 -0.00006 0.00082
F6 -0.00149 -0.00116 -0.00247
F7 -0.00093 0.00004 -0.00200
F8 0.00846 0.00301 0.00025
F9 0.00102 0.00079 -0.00170
F10 -0.00137 0.00454 0.00502
F11 0.00040 -0.00008 -0.00098
F12 -0.00249 -0.00264 0.00287
F13 -0.00160 -0.00056 -0.00211
F14 -0.00263 0.00013 0.00028
F15 -0.00103 -0.00046 -0.00170
F16 0.00143 -0.00132 -0.00091
F17 -0.00216 0.00015 -0.00123
F18 0.00061 0.00022 -0.00159
K1 0.00027 0.00035 0.00084
K2 -0.00236 -0.00054 0.00325
Rb1 -0.00017 -0.00027 -0.00018
Rb2 0.00072 -0.00048 0.00138
Ag1 -0.00061 0.00374 0.00073
Ag2 0.00414 -0.00166 -0.00197
Sn1 -0.07490 -0.04188 -0.07265
Sn2 -0.00073 -0.00041 0.00469
Sn3 -0.00230 0.00609 -0.00075
Sn4 0.00652 0.00060 -0.00272
Sn5 -0.00092 0.00054 0.00299
Sn6 0.01144 -0.00233 0.00127

F3 moved by 0.00545 0.01398 -0.00003
F1 -0.00389 0.00244 -0.00640
F2 0.00459 0.00202 0.00220
F3 -0.05274 -0.06202 -0.07789
F4 0.00302 0.00261 0.00490
F5 0.00003 0.00204 0.00238
F6 -0.00042 0.00019 0.00095
F7 -0.00042 -0.00073 0.00032
F8 -0.00063 -0.00232 -0.00344
F9 0.00009 0.00011 0.00039
F10 -0.00284 0.00929 0.00648
F11 -0.00246 0.00105 0.00118
F12 -0.00111 -0.00105 0.00078
F13 0.00082 0.00061 0.00119
F14 -0.00096 -0.00043 0.00029
F15 0.00005 -0.00014 0.00039
F16 0.00209 0.00002 0.00084
F17 -0.00329 -0.00027 -0.00215
F18 -0.00020 -0.00030 0.00002
K1 0.00014 0.00038 -0.00098
K2 0.00073 0.00181 -0.00295
Rb1 -0.00006 -0.00028 -0.00302
Rb2 0.00042 -0.00059 0.00006
Ag1 -0.00023 -0.00335 0.00118
Ag2 -0.00511 0.00091 0.00144
Sn1 0.05904 0.05374 0.08100
Sn2 0.00029 0.00021 0.00083
Sn3 -0.00113 -0.00901 -0.00943
Sn4 0.00754 -0.00212 0.00014
Sn5 -0.00068 0.00111 0.00105
Sn6 -0.00269 0.00405 -0.00174

F3 moved by -0.00545 -0.01398 0.00003
F1 0.00498 -0.00091 0.00475
F2 -0.00444 -0.00037 -0.00076
F3 0.05362 0.06470 0.07784
F4 -0.00229 -0.00162 -0.00452
F5 -0.00044 -0.00227 -0.00107
F6 -0.00157 -0.00118 -0.00276
F7 -0.00125 0.00054 -0.00206
F8 0.00684 0.00305 -0.00175
F9 0.00127 0.00083 -0.00197
F10 -0.00036 -0.01073 -0.00426
F11 0.00357 -0.00416 -0.00109
F12 -0.00136 -0.00345 0.00333
F13 0.00043 0.00067 0.00025
F14 -0.00043 -0.00009 0.00160
F15 -0.00096 -0.00050 -0.00139
F16 0.00182 -0.00185 -0.00099
F17 -0.00150 -0.00047 -0.00141
F18 0.00040 0.00023 -0.00127
K1 0.00013 0.00036 0.00051
K2 -0.00121 -0.00215 0.00336
Rb1 -0.00001 -0.00029 0.00033
Rb2 0.00017 0.00027 0.00158
Ag1 -0.00039 0.00421 0.00052
Ag2 0.00465 -0.00105 -0.00100
Sn1 -0.06574 -0.05770 -0.07495
Sn2 -0.00128 -0.00071 0.00551
Sn3 0.00071 0.00944 0.00542
Sn4 0.00036 0.00831 -0.00188
Sn5 -0.00044 0.00057 0.00196
Sn6 0.00468 -0.00366 -0.00383

F3 moved by 0.00150 0.00439 0.01426
F1 0.00442 -0.00336 0.00035
F2 0.00640 0.00407 0.00114
F3 -0.08902 -0.07298 -0.16062
F4 0.00072 -0.00053 0.00208
F5 0.00141 0.00630 0.00249
F6 -0.00028 0.00061 0.00210
F7 -0.00056 -0.00076 0.00133
F8 0.00331 0.00149 0.00323
F9 -0.00018 -0.00022 0.00163
F10 -0.00216 0.00799 0.00212
F11 -0.00102 -0.00070 -0.00071
F12 -0.00067 -0.00060 -0.00084
F13 -0.00172 0.00041 0.00048
F14 0.00385 -0.00075 0.00033
F15 0.00022 -0.00026 0.00303
F16 0.00221 -0.00003 0.00172
F17 -0.00296 -0.00080 -0.00188
F18 -0.00039 -0.00034 0.00274
K1 0.00006 0.00041 -0.00234
K2 0.00007 0.00064 -0.00043
Rb1 -0.00028 -0.00040 -0.00479
Rb2 0.00051 -0.00051 -0.00038
Ag1 0.00042 -0.00310 0.00181
Ag2 -0.00677 0.00163 0.00157
Sn1 0.08795 0.06905 0.14487
Sn2 0.00082 0.00001 -0.00153
Sn3 -0.00268 -0.01411 -0.00188
Sn4 0.00447 0.00124 0.00232
Sn5 -0.00071 0.00148 -0.00322
Sn6 -0.00748 0.00409 0.00326

F3 moved by -0.00150 -0.00439 -0.01426
F1 -0.00323 0.00475 -0.00195
F2 -0.00636 -0.00251 0.00032
F3 0.08379 0.07063 0.15442
F4 0.00007 0.00155 -0.00155
F5 -0.00182 -0.00670 -0.00126
F6 -0.00172 -0.00160 -0.00392
F7 -0.00112 0.00057 -0.00309
F8 0.00295 -0.00070 -0.00810
F9 0.00155 0.00117 -0.00322
F10 -0.00097 -0.00947 -0.00010
F11 0.00204 -0.00235 0.00084
F12 -0.00180 -0.00390 0.00495
F13 0.00299 0.00089 0.00098
F14 -0.00531 0.00027 0.00154
F15 -0.00113 -0.00039 -0.00407
F16 0.00170 -0.00179 -0.00187
F17 -0.00183 0.00006 -0.00171
F18 0.00059 0.00028 -0.00402
K1 0.00021 0.00034 0.00188
K2 -0.00047 -0.00091 0.00050
Rb1 0.00022 -0.00017 0.00209
Rb2 0.00006 0.00019 0.00200
Ag1 -0.00104 0.00392 -0.00012
Ag2 0.00627 -0.00177 -0.00113
Sn1 -0.08879 -0.06811 -0.13221
Sn2 -0.00181 -0.00049 0.00790
Sn3 0.00236 0.01476 -0.00243
Sn4 0.00341 0.00498 -0.00403
Sn5 -0.00040 0.00019 0.00629
Sn6 0.00958 -0.00372 -0.00893

F4 moved by 0.01500 0.00000 -0.00003
F1 0.00139 0.00068 -0.00049
F2 -0.00290 -0.00411 -0.00274
F3 0.00180 0.00442 0.00147
F4 -0.09972 -0.04676 -0.07105
F5 0.00926 0.00804 0.00040
F6 -0.00066 -0.00053 0.00141
F7 -0.00085 0.00036 0.00108
F8 0.00280 0.00047 -0.00242
F9 0.00115 0.00043 0.00073
F10 -0.00177 -0.00111 -0.00011
F11 0.01768 -0.00700 0.00843
F12 -0.00055 -0.00239 -0.00012
F13 0.00031 -0.00102 -0.00034
F14 0.00375 0.00223 -0.00114
F15 -0.00061 -0.00026 0.00045
F16 0.00244 -0.00146 0.00062
F17 -0.00209 -0.00007 -0.00123
F18 -0.00029 0.00026 0.00063
K1 -0.00044 0.00068 -0.00077
K2 0.00065 -0.00119 0.00056
Rb1 0.00314 0.00143 -0.00524
Rb2 0.00798 -0.00318 0.00227
Ag1 -0.00064 0.00215 -0.00112
Ag2 -0.00030 0.00006 0.00009
Sn1 -0.00402 -0.00328 0.00132
Sn2 -0.00143 -0.00017 0.00007
Sn3 0.06501 0.04434 0.06738
Sn4 0.00201 0.00288 0.00051
Sn5 0.00020 -0.00023 -0.00162
Sn6 -0.00330 0.00431 0.00096

F4 moved by -0.01500 0.00000 0.00003
F1 -0.00031 0.00084 -0.00115
F2 0.00325 0.00566 0.00421
F3 0.00096 -0.00092 0.00253
F4 0.09935 0.04482 0.06812
F5 -0.00957 -0.00802 0.00103
F6 -0.00131 -0.00045 -0.00324
F7 -0.00080 -0.00056 -0.00284
F8 0.00347 0.00026 -0.00274
F9 0.00020 0.00051 -0.00233
F10 -0.00130 -0.00059 0.00212
F11 -0.01610 0.00376 -0.00800
F12 -0.00193 -0.00213 0.00427
F13 0.00095 0.00232 0.00177
F14 -0.00522 -0.00284 0.00304
F15 -0.00029 -0.00037 -0.00145
F16 0.00146 -0.00035 -0.00078
F17 -0.00270 -0.00069 -0.00236
F18 0.00050 -0.00034 -0.00188
K1 0.00072 0.00007 0.00031
K2 -0.00112 0.00097 -0.00007
Rb1 -0.00322 -0.00196 0.00246
Rb2 -0.00829 0.00321 -0.00075
Ag1 0.00003 -0.00131 0.00284
Ag2 -0.00020 -0.00020 0.00033
Sn1 -0.00480 -0.00143 0.00071
Sn2 0.00045 -0.00032 0.00631
Sn3 -0.06398 -0.04146 -0.06832
Sn4 0.00588 0.00335 -0.00228
Sn5 -0.00133 0.00192 0.00467
Sn6 0.00530 -0.00375 -0.00654

F4 moved by 0.00545 0.01398 -0.00003
F1 0.00126 0.00104 -0.00033
F2 -0.00461 0.02168 0.00898
F3 0.00183 0.00470 0.00016
F4 -0.08035 -0.11773 -0.08929
F5 0.01063 0.00954 0.00006
F6 -0.00094 -0.00043 0.00004
F7 -0.00034 -0.00031 0.00132
F8 0.00283 0.00046 -0.00244
F9 0.00071 -0.00003 0.00037
F10 -0.00141 -0.00152 -0.00025
F11 0.00033 -0.00588 -0.00160
F12 -0.00098 -0.00241 0.00108
F13 -0.00208 0.00132 -0.00097
F14 0.00436 0.00302 -0.00151
F15 -0.00027 0.00047 0.00332
F16 0.00211 -0.00089 0.00083
F17 -0.00177 0.00000 -0.00082
F18 0.00025 0.00053 0.00164
K1 0.00031 -0.00017 -0.00106
K2 0.00180 0.01596 0.00339
Rb1 0.00288 0.00306 -0.00634
Rb2 -0.00232 0.00238 0.00107
Ag1 -0.00032 0.00202 -0.00175
Ag2 0.00002 -0.00015 -0.00009
Sn1 -0.00378 -0.00354 0.00306
Sn2 -0.00109 0.00030 0.00083
Sn3 0.06685 0.06996 0.08357
Sn4 0.00219 0.00333 -0.00023
Sn5 -0.00088 -0.00062 -0.00413
Sn6 0.00276 -0.00613 0.00106

F4 moved by -0.00545 -0.01398 0.00003
F1 -0.00017 0.00047 -0.00131
F2 0.00469 -0.01928 -0.00716
F3 0.00092 -0.00122 0.00387
F4 0.07734 0.11710 0.08455
F5 -0.01075 -0.00961 0.00136
F6 -0.00104 -0.00056 -0.00183
F7 -0.00133 0.00012 -0.00307
F8 0.00343 0.00028 -0.00271
F9 0.00064 0.00097 -0.00194
F10 -0.00166 -0.00016 0.00225
F11 0.00057 0.00288 0.00165
F12 -0.00148 -0.00211 0.00302
F13 0.00336 -0.00005 0.00240
F14 -0.00587 -0.00355 0.00342
F15 -0.00063 -0.00111 -0.00436
F16 0.00180 -0.00094 -0.00099
F17 -0.00303 -0.00076 -0.00277
F18 -0.00006 -0.00061 -0.00294
K1 -0.00004 0.00091 0.00060
K2 -0.00243 -0.01795 -0.00320
Rb1 -0.00290 -0.00363 0.00349
Rb2 0.00296 -0.00274 0.00056
Ag1 -0.00028 -0.00118 0.00345
Ag2 -0.00052 0.00000 0.00051
Sn1 -0.00505 -0.00117 -0.00106
Sn2 0.00011 -0.00079 0.00549
Sn3 -0.06337 -0.06703 -0.08239
Sn4 0.00567 0.00288 -0.00149
Sn5 -0.00024 0.00231 0.00722
Sn6 -0.00067 0.00650 -0.00666

F4 moved by 0.00150 0.00439 0.01426
F1 0.00202 0.00115 0.00075
F2 -0.00239 0.01045 0.00033
F3 0.00274 0.00701 0.00177
F4 -0.09321 -0.10202 -0.13340
F5 0.00259 0.00232 -0.00943
F6 0.00112 -0.00032 0.00244
F7 0.00045 0.00064 0.00365
F8 0.00222 0.00028 0.00070
F9 -0.00103 -0.00012 0.00195
F10 -0.00112 -0.00176 0.00101
F11 0.00423 -0.00537 -0.00340
F12 -0.00128 -0.00217 0.00108
F13 -0.00170 0.00040 -0.00212
F14 0.00281 0.00195 -0.00260
F15 0.00074 0.00265 0.00546
F16 0.00161 -0.00215 0.00240
F17 -0.00113 0.00064 0.00061
F18 -0.00072 -0.00109 0.00267
K1 0.00046 0.00003 -0.00112
K2 0.00022 0.00409 0.00350
Rb1 -0.00021 0.00012 0.00051
Rb2 -0.00248 0.00144 0.00319
Ag1 0.00033 0.00367 -0.00284
Ag2 -0.00038 0.00049 -0.00041
Sn1 -0.00435 -0.00279 -0.00206
Sn2 -0.00184 -0.00001 -0.00372
Sn3 0.08747 0.08113 0.13713
Sn4 0.00215 0.00270 -0.00204
Sn5 -0.00134 -0.00147 -0.00878
Sn6 0.00200 -0.00191 0.00271

F4 moved by -0.00150 -0.00439 -0.01426
F1 -0.00091 0.00036 -0.00238
F2 0.00265 -0.00864 0.00114
F3 0.00002 -0.00344 0.00221
F4 0.08645 0.09666 0.12691
F5 -0.00307 -0.00259 0.01066
F6 -0.00312 -0.00066 -0.00423
F7 -0.00213 -0.00083 -0.00544
F8 0.00405 0.00046 -0.00588
F9 0.00239 0.00106 -0.00351
F10 -0.00193 0.00007 0.00096
F11 -0.00329 0.00231 0.00341
F12 -0.00116 -0.00235 0.00300
F13 0.00294 0.00087 0.00354
F14 -0.00421 -0.00245 0.00450
F15 -0.00163 -0.00333 -0.00651
F16 0.00231 0.00033 -0.00256
F17 -0.00368 -0.00139 -0.00421
F18 0.00092 0.00102 -0.00391
K1 -0.00019 0.00072 0.00062
K2 -0.00072 -0.00466 -0.00301
Rb1 0.00027 -0.00057 -0.00356
Rb2 0.00311 -0.00178 -0.00159
Ag1 -0.00089 -0.00278 0.00455
Ag2 -0.00013 -0.00062 0.00085
Sn1 -0.00448 -0.00195 0.00413
Sn2 0.00088 -0.00049 0.01007
Sn3 -0.08039 -0.07439 -0.13376
Sn4 0.00567 0.00353 0.00034
Sn5 0.00023 0.00319 0.01186
Sn6 0.00002 0.00234 -0.00822

F5 moved by 0.01500 0.00000 -0.00003
F1 -0.00014 0.00098 -0.00093
F2 0.01881 -0.00690 -0.00806
F3 0.00073 0.00227 0.00360
F4 0.00975 0.00820 -0.00011
F5 -0.10770 -0.03753 0.07771
F6 -0.00046 -0.00066 -0.00268
F7 -0.00053 -0.00035 -0.00167
F8 0.00359 0.00040 -0.00274
F9 0.00117 0.00026 -0.00356
F10 -0.00096 -0.00026 0.00091
F11 -0.00330 -0.00645 0.00409
F12 -0.00021 -0.00292 0.00443
F13 0.00528 0.00288 0.00286
F14 -0.00111 -0.00220 0.00209
F15 -0.00092 0.00005 -0.00180
F16 0.00158 -0.00022 -0.00191
F17 -0.00260 -0.00074 -0.00239
F18 -0.00016 -0.00008 -0.00142
K1 -0.00046 0.00067 0.00039
K2 0.00063 -0.00166 0.00005
Rb1 0.00366 0.00178 0.00353
Rb2 0.01122 -0.00436 -0.00076
Ag1 0.00050 -0.00035 0.00317
Ag2 -0.00034 0.00011 0.00055
Sn1 -0.00459 -0.00345 -0.00013
Sn2 -0.00158 0.00012 0.00670
Sn3 0.06811 0.03982 -0.07854
Sn4 0.00434 0.00441 -0.00272
Sn5 -0.00027 0.00041 0.00482
Sn6 -0.00404 0.00576 -0.00548

F5 moved by -0.01500 0.00000 0.00003
F1 0.00122 0.00054 -0.00070
F2 -0.01921 0.00891 0.00994
F3 0.00203 0.00125 0.00038
F4 -0.00908 -0.00741 0.00068
F5 0.10857 0.04007 -0.08032
F6 -0.00151 -0.00033 0.00084
F7 -0.00113 0.00015 -0.00008
F8 0.00267 0.00034 -0.00242
F9 0.00018 0.00068 0.00195
F10 -0.00209 -0.00143 0.00108
F11 0.00426 0.00356 -0.00405
F12 -0.00225 -0.00161 -0.00028
F13 -0.00398 -0.00153 -0.00142
F14 -0.00030 0.00166 -0.00019
F15 0.00001 -0.00069 0.00078
F16 0.00231 -0.00159 0.00175
F17 -0.00219 -0.00001 -0.00119
F18 0.00037 0.00000 0.00018
K1 0.00072 0.00007 -0.00085
K2 -0.00111 0.00119 0.00044
Rb1 -0.00373 -0.00241 -0.00636
Rb2 -0.00961 0.00365 0.00229
Ag1 -0.00109 0.00119 -0.00146
Ag2 -0.00016 -0.00025 -0.00013
Sn1 -0.00422 -0.00126 0.00217
Sn2 0.00060 -0.00060 -0.00032
Sn3 -0.07007 -0.04182 0.07823
Sn4 0.00352 0.00183 0.00096
Sn5 -0.00084 0.00128 -0.00178
Sn6 0.00607 -0.00545 -0.00013

F5 moved by 0.00545 0.01398 -0.00003
F1 0.00015 0.00063 -0.00090
F2 -0.00040 -0.00295 0.00231
F3 0.00112 0.00414 0.00832
F4 0.01114 0.00993 -0.00027
F5 -0.07404 -0.10789 0.08581
F6 -0.00081 -0.00104 -0.00191
F7 -0.00089 0.00025 -0.00163
F8 0.00340 0.00042 -0.00236
F9 0.00064 0.00037 -0.00156
F10 -0.00113 0.00029 0.00087
F11 -0.00453 0.01741 -0.00903
F12 -0.00034 -0.00289 0.00324
F13 0.00554 0.00332 0.00303
F14 -0.00306 0.00022 0.00249
F15 -0.00040 0.00033 -0.00266
F16 0.00200 -0.00077 -0.00196
F17 -0.00274 -0.00066 -0.00258
F18 -0.00001 0.00082 -0.00434
K1 0.00020 -0.00024 0.00043
K2 0.00177 0.01954 -0.00225
Rb1 0.00324 0.00315 0.00381
Rb2 -0.00193 0.00198 0.00040
Ag1 0.00086 -0.00067 0.00334
Ag2 -0.00044 0.00002 0.00038
Sn1 -0.00567 -0.00425 -0.00216
Sn2 -0.00082 0.00045 0.00508
Sn3 0.06172 0.05897 -0.08462
Sn4 0.00436 0.00400 -0.00117
Sn5 -0.00113 -0.00017 0.00686
Sn6 0.00220 -0.00473 -0.00699

F5 moved by -0.00545 -0.01398 0.00003
F1 0.00095 0.00088 -0.00074
F2 0.00083 0.00460 -0.00084
F3 0.00163 -0.00058 -0.00424
F4 -0.01066 -0.00905 0.00086
F5 0.07670 0.10784 -0.08912
F6 -0.00117 0.00005 0.00010
F7 -0.00078 -0.00043 -0.00012
F8 0.00286 0.00032 -0.00279
F9 0.00071 0.00057 0.00000
F10 -0.00192 -0.00197 0.00112
F11 0.00575 -0.02100 0.00946
F12 -0.00212 -0.00163 0.00087
F13 -0.00419 -0.00203 -0.00158
F14 0.00162 -0.00074 -0.00059
F15 -0.00050 -0.00097 0.00161
F16 0.00190 -0.00106 0.00179
F17 -0.00206 -0.00009 -0.00102
F18 0.00020 -0.00089 0.00305
K1 0.00006 0.00098 -0.00089
K2 -0.00216 -0.01815 0.00251
Rb1 -0.00337 -0.00373 -0.00667
Rb2 0.00244 -0.00225 0.00124
Ag1 -0.00146 0.00151 -0.00163
Ag2 -0.00006 -0.00016 0.00004
Sn1 -0.00317 -0.00048 0.00415
Sn2 -0.00015 -0.00094 0.00125
Sn3 -0.06516 -0.05995 0.08507
Sn4 0.00350 0.00222 -0.00055
Sn5 0.00002 0.00186 -0.00376
Sn6 -0.00024 0.00526 0.00140

F5 moved by 0.00150 0.00439 0.01426
F1 0.00109 0.00021 0.00016
F2 -0.00355 0.00145 -0.00162
F3 0.00117 0.00436 0.00533
F4 0.00337 0.00283 -0.00979
F5 0.05413 0.02768 -0.09858
F6 0.00044 -0.00002 0.00118
F7 -0.00013 0.00056 0.00113
F8 0.00194 0.00002 0.00113
F9 -0.00202 0.00060 0.00281
F10 -0.00265 -0.00198 0.00205
F11 0.00115 -0.00195 -0.00474
F12 -0.00185 -0.00241 0.00190
F13 -0.00006 0.00034 -0.00145
F14 -0.00004 0.00051 -0.00090
F15 0.00063 0.00095 0.00157
F16 0.00141 -0.00232 0.00323
F17 -0.00173 0.00022 0.00002
F18 -0.00067 -0.00289 0.00329
K1 0.00011 0.00026 -0.00058
K2 0.00035 0.00739 0.00150
Rb1 0.00205 0.00179 0.00391
Rb2 0.00177 -0.00028 0.00306
Ag1 -0.00224 0.00087 -0.00248
Ag2 -0.00042 0.00022 -0.00033
Sn1 -0.00444 -0.00217 -0.00281
Sn2 0.00077 -0.00066 -0.00281
Sn3 -0.05591 -0.03941 0.10190
Sn4 0.00383 0.00300 -0.00259
Sn5 0.00000 0.00202 -0.00592
Sn6 0.00147 -0.00121 0.00041

F5 moved by -0.00150 -0.00439 -0.01426
F1 0.00001 0.00129 -0.00180
F2 0.00390 0.00020 0.00308
F3 0.00156 -0.00073 -0.00122
F4 -0.00257 -0.00180 0.01024
F5 -0.05137 -0.02539 0.09870
F6 -0.00244 -0.00096 -0.00298
F7 -0.00156 -0.00076 -0.00288
F8 0.00433 0.00072 -0.00633
F9 0.00342 0.00033 -0.00441
F10 -0.00042 0.00030 -0.00006
F11 -0.00015 -0.00092 0.00476
F12 -0.00061 -0.00210 0.00220
F13 0.00130 0.00093 0.00287
F14 -0.00136 -0.00102 0.00278
F15 -0.00154 -0.00162 -0.00257
F16 0.00251 0.00051 -0.00341
F17 -0.00307 -0.00098 -0.00361
F18 0.00086 0.00286 -0.00456
K1 0.00016 0.00049 0.00009
K2 -0.00085 -0.00780 -0.00112
Rb1 -0.00245 -0.00261 -0.00730
Rb2 -0.00128 -0.00001 -0.00145
Ag1 0.00161 -0.00005 0.00419
Ag2 -0.00010 -0.00035 0.00077
Sn1 -0.00441 -0.00255 0.00485
Sn2 -0.00176 0.00017 0.00919
Sn3 0.05279 0.03731 -0.10399
Sn4 0.00404 0.00323 0.00088
Sn5 -0.00112 -0.00034 0.00900
Sn6 0.00056 0.00165 -0.00592

F6 moved by 0.01500 0.00000 -0.00003
F1 0.00135 0.00049 -0.00076
F2 0.00009 0.00131 0.00263
F3 0.00188 0.00219 0.00258
F4 0.00072 0.00044 0.00247
F5 0.00032 -0.00011 0.00216
F6 -0.08840 -0.04202 -0.06238
F7 -0.00380 -0.00525 -0.00438
F8 0.00472 -0.00022 -0.00653
F9 0.00916 0.00784 -0.00071
F10 -0.00124 -0.00102 0.00080
F11 0.00097 -0.00204 0.00088
F12 -0.00145 -0.00242 0.00236
F13 0.00051 0.00069 0.00170
F14 -0.00110 -0.00003 0.00221
F15 -0.00073 -0.00197 -0.00147
F16 0.01734 -0.00597 0.00662
F17 -0.00239 0.00173 -0.00297
F18 0.00438 0.00234 -0.00248
K1 0.00112 -0.00057 0.00009
K2 -0.00077 0.00010 -0.00034
Rb1 0.00677 -0.00319 -0.00027
Rb2 0.00335 0.00154 -0.00302
Ag1 -0.00043 0.00066 0.00081
Ag2 -0.00110 0.00165 -0.00200
Sn1 -0.00725 -0.00281 0.00281
Sn2 0.05582 0.03924 0.06431
Sn3 -0.00122 0.00031 -0.00516
Sn4 0.00483 0.00280 0.00016
Sn5 -0.00525 0.00499 0.00535
Sn6 0.00179 -0.00073 -0.00546

F6 moved by -0.01500 0.00000 0.00003
F1 -0.00024 0.00102 -0.00087
F2 0.00020 0.00039 -0.00107
F3 0.00089 0.00135 0.00143
F4 0.00007 0.00058 -0.00194
F5 -0.00075 -0.00010 -0.00075
F6 0.08708 0.04356 0.06342
F7 0.00207 0.00520 0.00270
F8 0.00157 0.00095 0.00131
F9 -0.00791 -0.00711 -0.00094
F10 -0.00182 -0.00068 0.00120
F11 0.00006 -0.00101 -0.00075
F12 -0.00101 -0.00210 0.00175
F13 0.00074 0.00057 -0.00028
F14 -0.00032 -0.00049 -0.00032
F15 -0.00018 0.00130 0.00045
F16 -0.01395 0.00434 -0.00704
F17 -0.00241 -0.00247 -0.00062
F18 -0.00412 -0.00233 0.00121
K1 -0.00087 0.00120 -0.00058
K2 0.00028 -0.00044 0.00080
Rb1 -0.00605 0.00231 -0.00235
Rb2 -0.00275 -0.00190 0.00472
Ag1 -0.00018 0.00020 0.00089
Ag2 0.00059 -0.00177 0.00240
Sn1 -0.00161 -0.00191 -0.00073
Sn2 -0.05768 -0.04187 -0.06067
Sn3 0.00083 0.00002 0.00087
Sn4 0.00304 0.00342 -0.00188
Sn5 0.00415 -0.00343 -0.00228
Sn6 0.00025 0.00116 -0.00009

F6 moved by 0.00545 0.01398 -0.00003
F1 0.00116 0.00099 -0.00075
F2 0.00064 0.00062 0.00293
F3 0.00219 0.00236 0.00309
F4 0.00047 0.00057 0.00119
F5 -0.00017 -0.00060 0.00183
F6 -0.07107 -0.11472 -0.08440
F7 -0.00533 0.01984 0.00627
F8 0.00381 -0.00027 -0.00457
F9 0.01034 0.00957 -0.00125
F10 -0.00069 -0.00157 0.00085
F11 0.00065 -0.00154 0.00118
F12 -0.00149 -0.00245 0.00237
F13 0.00082 0.00127 0.00446
F14 -0.00062 0.00016 0.00339
F15 -0.00322 0.00044 -0.00213
F16 0.00203 -0.00458 -0.00189
F17 -0.00219 0.00207 -0.00436
F18 0.00509 0.00301 -0.00292
K1 0.00232 0.01660 0.00403
K2 -0.00009 -0.00065 -0.00072
Rb1 -0.00270 0.00247 -0.00111
Rb2 0.00309 0.00337 -0.00424
Ag1 -0.00042 0.00086 0.00081
Ag2 -0.00133 0.00203 -0.00329
Sn1 -0.00670 -0.00279 0.00200
Sn2 0.05707 0.06613 0.08182
Sn3 -0.00081 0.00074 -0.00443
Sn4 0.00511 0.00276 0.00213
Sn5 0.00109 -0.00552 0.00587
Sn6 0.00092 -0.00118 -0.00816

F6 moved by -0.00545 -0.01398 0.00003
F1 -0.00006 0.00053 -0.00089
F2 -0.00035 0.00106 -0.00137
F3 0.00058 0.00117 0.00093
F4 0.00031 0.00046 -0.00071
F5 -0.00026 0.00038 -0.00047
F6 0.07248 0.11559 0.08769
F7 0.00387 -0.02072 -0.00826
F8 0.00243 0.00101 -0.00057
F9 -0.00928 -0.00878 -0.00041
F10 -0.00237 -0.00014 0.00115
F11 0.00038 -0.00150 -0.00105
F12 -0.00097 -0.00206 0.00173
F13 0.00042 -0.00001 -0.00301
F14 -0.00078 -0.00067 -0.00146
F15 0.00228 -0.00109 0.00112
F16 0.00199 0.00271 0.00179
F17 -0.00260 -0.00279 0.00073
F18 -0.00479 -0.00307 0.00165
K1 -0.00190 -0.01432 -0.00415
K2 -0.00040 0.00031 0.00118
Rb1 0.00259 -0.00300 -0.00160
Rb2 -0.00256 -0.00370 0.00602
Ag1 -0.00019 0.00000 0.00089
Ag2 0.00082 -0.00216 0.00371
Sn1 -0.00213 -0.00193 0.00002
Sn2 -0.06155 -0.06929 -0.08088
Sn3 0.00042 -0.00041 0.00020
Sn4 0.00276 0.00347 -0.00381
Sn5 -0.00227 0.00730 -0.00278
Sn6 0.00111 0.00162 0.00257

F6 moved by 0.00150 0.00439 0.01426
F1 0.00178 0.00135 -0.00006
F2 0.00131 0.00165 0.00533
F3 0.00312 0.00327 0.00478
F4 0.00264 0.00061 0.00359
F5 -0.00188 -0.00063 0.00339
F6 -0.07889 -0.09747 -0.12830
F7 -0.00351 0.00885 -0.00212
F8 0.00263 0.00054 -0.00362
F9 0.00376 0.00303 -0.01129
F10 -0.00023 -0.00235 0.00152
F11 0.00007 -0.00261 0.00280
F12 -0.00195 -0.00291 0.00557
F13 0.00188 0.00344 0.00687
F14 -0.00169 -0.00165 0.00466
F15 -0.00295 -0.00043 -0.00335
F16 0.00514 -0.00415 -0.00379
F17 -0.00188 0.00305 -0.00272
F18 0.00379 0.00216 -0.00418
K1 0.00073 0.00527 0.00351
K2 0.00005 -0.00049 -0.00094
Rb1 -0.00300 0.00145 0.00122
Rb2 0.00012 -0.00005 0.00291
Ag1 -0.00075 0.00137 0.00058
Ag2 -0.00079 0.00343 -0.00429
Sn1 -0.00721 -0.00308 0.00017
Sn2 0.07313 0.07536 0.13493
Sn3 -0.00159 0.00036 -0.00907
Sn4 0.00490 0.00404 -0.00296
Sn5 0.00056 -0.00143 0.00773
Sn6 0.00070 -0.00200 -0.01288

F6 moved by -0.00150 -0.00439 -0.01426
F1 -0.00070 0.00015 -0.00158
F2 -0.00100 0.00005 -0.00374
F3 -0.00035 0.00026 -0.00077
F4 -0.00183 0.00039 -0.00310
F5 0.00145 0.00042 -0.00203
F6 0.08395 0.10306 0.13382
F7 0.00188 -0.00913 0.00046
F8 0.00361 0.00020 -0.00151
F9 -0.00237 -0.00202 0.00986
F10 -0.00284 0.00066 0.00049
F11 0.00095 -0.00042 -0.00268
F12 -0.00052 -0.00162 -0.00144
F13 -0.00063 -0.00213 -0.00541
F14 0.00028 0.00112 -0.00278
F15 0.00205 -0.00022 0.00234
F16 -0.00114 0.00233 0.00373
F17 -0.00291 -0.00384 -0.00083
F18 -0.00359 -0.00225 0.00291
K1 -0.00043 -0.00421 -0.00397
K2 -0.00054 0.00014 0.00143
Rb1 0.00290 -0.00200 -0.00390
Rb2 0.00034 -0.00040 -0.00094
Ag1 0.00014 -0.00052 0.00110
Ag2 0.00025 -0.00360 0.00470
Sn1 -0.00158 -0.00164 0.00182
Sn2 -0.08112 -0.08256 -0.13656
Sn3 0.00117 -0.00002 0.00482
Sn4 0.00295 0.00221 0.00118
Sn5 -0.00168 0.00314 -0.00473
Sn6 0.00131 0.00241 0.00730

F7 moved by 0.01500 0.00000 -0.00003
F1 0.00238 -0.00071 -0.00090
F2 -0.00006 0.00098 0.00110
F3 0.00147 0.00218 0.00216
F4 0.00037 0.00105 0.00143
F5 0.00009 -0.00028 0.00146
F6 -0.00388 -0.00434 -0.00224
F7 -0.07996 0.04784 -0.00980
F8 0.00584 0.00328 -0.00743
F9 0.02121 -0.00806 -0.00326
F10 -0.00159 -0.00163 0.00034
F11 0.00137 -0.00236 0.00050
F12 -0.00182 -0.00267 0.00262
F13 0.00120 0.00051 0.00129
F14 -0.00104 0.00005 0.00082
F15 0.01617 -0.01323 0.00214
F16 0.01254 -0.01444 -0.00084
F17 0.00022 0.00330 0.00294
F18 -0.00363 0.00124 -0.00023
K1 -0.00242 -0.00150 0.00080
K2 0.00022 0.00050 -0.00154
Rb1 0.00261 0.00095 -0.00051
Rb2 0.00069 0.00036 0.00200
Ag1 -0.00162 0.00074 0.00279
Ag2 -0.00138 0.00151 -0.00375
Sn1 -0.00712 -0.00265 0.00329
Sn2 0.02129 -0.01395 0.02100
Sn3 -0.00027 -0.00031 -0.00226
Sn4 0.00432 0.00350 -0.00146
Sn5 0.01124 -0.00132 -0.00796
Sn6 0.00157 -0.00053 -0.00449

F7 moved by -0.01500 0.00000 0.00003
F1 -0.00130 0.00222 -0.00074
F2 0.00035 0.00072 0.00046
F3 0.00129 0.00136 0.00185
F4 0.00042 -0.00003 -0.00093
F5 -0.00052 0.00007 -0.00007
F6 0.00199 0.00327 0.00046
F7 0.07929 -0.04931 0.00881
F8 0.00045 -0.00249 0.00221
F9 -0.02075 0.00934 0.00196
F10 -0.00147 -0.00007 0.00165
F11 -0.00034 -0.00068 -0.00037
F12 -0.00064 -0.00185 0.00149
F13 0.00006 0.00076 0.00014
F14 -0.00036 -0.00057 0.00107
F15 -0.01646 0.01210 -0.00289
F16 -0.00865 0.01268 0.00063
F17 -0.00508 -0.00413 -0.00663
F18 0.00381 -0.00114 -0.00102
K1 0.00265 0.00228 -0.00128
K2 -0.00068 -0.00084 0.00201
Rb1 -0.00235 -0.00133 -0.00207
Rb2 -0.00013 -0.00068 -0.00038
Ag1 0.00101 0.00010 -0.00112
Ag2 0.00087 -0.00163 0.00419
Sn1 -0.00172 -0.00206 -0.00124
Sn2 -0.02363 0.01542 -0.01567
Sn3 -0.00011 0.00064 -0.00202
Sn4 0.00355 0.00273 -0.00024
Sn5 -0.01199 0.00216 0.01078
Sn6 0.00045 0.00097 -0.00106

F7 moved by 0.00545 0.01398 -0.00003
F1 -0.00071 0.00028 -0.00077
F2 0.00018 0.00118 0.00106
F3 0.00129 0.00133 0.00160
F4 0.00081 0.00032 0.00147
F5 -0.00034 0.00027 0.00151
F6 -0.00704 0.02070 0.00123
F7 0.01513 -0.09191 -0.00791
F8 0.00715 0.00257 -0.00766
F9 0.00103 -0.00389 -0.00064
F10 -0.00244 0.00137 0.00150
F11 0.00007 -0.00094 0.00019
F12 -0.00108 -0.00245 0.00243
F13 0.00059 0.00095 0.00070
F14 -0.00034 -0.00050 0.00033
F15 -0.00537 -0.00137 -0.00179
F16 -0.00692 0.01390 -0.00124
F17 0.00204 0.00233 0.00349
F18 -0.00041 0.01979 -0.00384
K1 -0.00254 -0.00138 0.00082
K2 0.00045 -0.00013 0.00177
Rb1 0.00202 0.00175 -0.00064
Rb2 0.00100 0.00009 -0.00091
Ag1 0.00044 -0.00023 -0.00197
Ag2 0.00004 -0.00149 0.00324
Sn1 -0.00512 -0.00247 0.00298
Sn2 0.00132 0.01449 -0.00640
Sn3 -0.00051 0.00035 -0.00461
Sn4 0.00259 0.00210 -0.00345
Sn5 -0.00361 0.02244 0.01919
Sn6 0.00027 0.00056 -0.00166

F7 moved by -0.00545 -0.01398 0.00003
F1 0.00181 0.00123 -0.00087
F2 0.00011 0.00052 0.00050
F3 0.00148 0.00221 0.00241
F4 -0.00003 0.00069 -0.00097
F5 -0.00009 -0.00048 -0.00012
F6 0.00483 -0.02088 -0.00280
F7 -0.01761 0.09291 0.00702
F8 -0.00080 -0.00179 0.00239
F9 0.00049 0.00476 -0.00092
F10 -0.00062 -0.00307 0.00049
F11 0.00096 -0.00211 -0.00007
F12 -0.00139 -0.00208 0.00168
F13 0.00066 0.00033 0.00073
F14 -0.00107 -0.00002 0.00156
F15 0.00443 0.00085 0.00080
F16 0.01087 -0.01576 0.00103
F17 -0.00695 -0.00315 -0.00722
F18 0.00061 -0.02068 0.00286
K1 0.00283 0.00208 -0.00130
K2 -0.00094 -0.00023 -0.00131
Rb1 -0.00179 -0.00208 -0.00194
Rb2 -0.00042 -0.00039 0.00254
Ag1 -0.00103 0.00108 0.00368
Ag2 -0.00057 0.00137 -0.00284
Sn1 -0.00373 -0.00225 -0.00092
Sn2 -0.00302 -0.01425 0.01241
Sn3 0.00012 -0.00001 0.00035
Sn4 0.00529 0.00413 0.00176
Sn5 0.00381 -0.02280 -0.01703
Sn6 0.00175 -0.00013 -0.00390

F7 moved by 0.00150 0.00439 0.01426
F1 0.00016 0.00059 -0.00105
F2 0.00031 0.00132 0.00275
F3 0.00243 0.00243 0.00373
F4 0.00242 0.00197 0.00452
F5 -0.00101 -0.00046 0.00317
F6 -0.00620 0.01494 -0.00389
F7 -0.00395 -0.03349 -0.05261
F8 0.00295 -0.00037 -0.00376
F9 -0.00775 0.00395 -0.00434
F10 -0.00133 -0.00037 0.00162
F11 0.00025 -0.00154 0.00189
F12 -0.00188 -0.00315 0.00387
F13 0.00158 0.00117 0.00284
F14 -0.00235 -0.00164 0.00429
F15 0.00535 -0.00718 -0.00388
F16 0.00072 0.00484 -0.00740
F17 0.00031 0.00158 -0.00020
F18 0.00141 -0.00334 -0.00469
K1 0.00148 0.00139 0.00034
K2 -0.00112 0.00193 -0.00263
Rb1 -0.00073 -0.00068 0.00044
Rb2 0.00193 -0.00194 -0.00328
Ag1 -0.00032 0.00117 -0.00090
Ag2 -0.00034 0.00022 -0.00131
Sn1 -0.00632 -0.00359 0.00139
Sn2 0.02335 -0.02257 0.03624
Sn3 -0.00110 -0.00073 -0.00824
Sn4 0.00480 0.00404 -0.00146
Sn5 -0.01646 0.03885 0.04034
Sn6 0.00142 0.00062 -0.00780

F7 moved by -0.00150 -0.00439 -0.01426
F1 0.00094 0.00092 -0.00058
F2 -0.00002 0.00038 -0.00118
F3 0.00034 0.00111 0.00028
F4 -0.00159 -0.00093 -0.00398
F5 0.00057 0.00025 -0.00179
F6 0.00420 -0.01566 0.00204
F7 0.00145 0.03434 0.05068
F8 0.00332 0.00112 -0.00139
F9 0.00911 -0.00307 0.00270
F10 -0.00172 -0.00133 0.00038
F11 0.00078 -0.00150 -0.00176
F12 -0.00058 -0.00137 0.00025
F13 -0.00033 0.00011 -0.00141
F14 0.00092 0.00110 -0.00239
F15 -0.00627 0.00656 0.00284
F16 0.00324 -0.00677 0.00722
F17 -0.00524 -0.00244 -0.00348
F18 -0.00123 0.00336 0.00341
K1 -0.00121 -0.00065 -0.00079
K2 0.00062 -0.00224 0.00308
Rb1 0.00075 0.00017 -0.00311
Rb2 -0.00132 0.00159 0.00487
Ag1 -0.00027 -0.00034 0.00258
Ag2 -0.00018 -0.00033 0.00170
Sn1 -0.00251 -0.00112 0.00063
Sn2 -0.02438 0.02235 -0.02938
Sn3 0.00069 0.00104 0.00395
Sn4 0.00307 0.00218 -0.00025
Sn5 0.01624 -0.03865 -0.03735
Sn6 0.00061 -0.00019 0.00222

F8 moved by 0.01500 0.00000 -0.00003
F1 0.00747 -0.00764 -0.00510
F2 0.00002 0.00019 -0.00035
F3 -0.00401 -0.00018 0.00334
F4 0.00006 0.00032 -0.00063
F5 0.00024 0.00001 -0.00067
F6 0.00059 -0.00036 -0.00160
F7 0.00185 0.00308 -0.00230
F8 -0.11049 -0.01569 0.10202
F9 0.00206 0.00182 -0.00387
F10 -0.00265 -0.00512 0.00520
F11 0.00076 -0.00124 -0.00017
F12 -0.00113 -0.00316 0.00246
F13 0.00045 0.00045 -0.00009
F14 -0.00012 0.00038 -0.00101
F15 -0.00050 -0.00015 -0.00051
F16 0.00412 -0.00309 -0.00078
F17 -0.00123 0.00000 -0.00033
F18 -0.00013 -0.00022 -0.00103
K1 -0.00011 0.00062 0.00066
K2 -0.00012 -0.00019 0.00162
Rb1 0.00211 -0.00025 0.00415
Rb2 0.00022 -0.00013 0.00196
Ag1 0.00013 -0.00278 0.00048
Ag2 -0.00542 0.00118 -0.00173
Sn1 0.11327 0.02540 -0.10497
Sn2 -0.00984 0.00092 0.00730
Sn3 -0.00014 0.00068 -0.00052
Sn4 -0.00019 0.00698 -0.00319
Sn5 0.00091 -0.00219 0.00052
Sn6 0.00181 0.00036 -0.00090

F8 moved by -0.01500 0.00000 0.00003
F1 -0.00627 0.00893 0.00334
F2 0.00027 0.00150 0.00190
F3 0.00669 0.00366 0.00067
F4 0.00073 0.00070 0.00112
F5 -0.00067 -0.00021 0.00203
F6 -0.00258 -0.00061 -0.00017
F7 -0.00355 -0.00336 0.00064
F8 0.11248 0.01532 -0.10044
F9 -0.00075 -0.00091 0.00239
F10 -0.00039 0.00331 -0.00310
F11 0.00027 -0.00179 0.00028
F12 -0.00132 -0.00136 0.00164
F13 0.00080 0.00083 0.00151
F14 -0.00128 -0.00090 0.00289
F15 -0.00040 -0.00048 -0.00050
F16 -0.00027 0.00135 0.00066
F17 -0.00356 -0.00077 -0.00325
F18 0.00033 0.00013 -0.00023
K1 0.00037 0.00013 -0.00114
K2 -0.00036 -0.00015 -0.00115
Rb1 -0.00221 -0.00031 -0.00682
Rb2 0.00036 -0.00019 -0.00034
Ag1 -0.00074 0.00362 0.00121
Ag2 0.00497 -0.00133 0.00215
Sn1 -0.11783 -0.02857 0.10021
Sn2 0.00902 -0.00141 -0.00117
Sn3 -0.00025 -0.00036 -0.00371
Sn4 0.00800 -0.00073 0.00148
Sn5 -0.00204 0.00389 0.00253
Sn6 0.00019 0.00009 -0.00462

F8 moved by 0.00545 0.01398 -0.00003
F1 -0.00880 0.00811 0.00478
F2 0.00035 0.00008 0.00003
F3 -0.00306 -0.00064 0.00434
F4 0.00037 0.00049 -0.00019
F5 -0.00003 -0.00002 -0.00017
F6 -0.00095 -0.00087 -0.00081
F7 0.00279 0.00218 -0.00271
F8 -0.05234 -0.03703 0.06422
F9 0.00087 0.00081 -0.00188
F10 -0.00179 0.00753 -0.00773
F11 0.00037 -0.00103 -0.00010
F12 -0.00199 -0.00185 0.00268
F13 0.00037 0.00051 0.00010
F14 -0.00025 0.00014 -0.00049
F15 -0.00026 0.00023 -0.00064
F16 0.00248 -0.00067 -0.00069
F17 -0.00224 0.00092 -0.00119
F18 0.00098 0.00062 -0.00162
K1 0.00028 0.00000 0.00017
K2 -0.00020 -0.00016 0.00115
Rb1 0.00088 0.00077 0.00135
Rb2 0.00032 -0.00015 0.00154
Ag1 -0.00076 -0.00289 0.00029
Ag2 -0.00403 0.00041 -0.00118
Sn1 0.06382 0.02785 -0.06259
Sn2 -0.00501 0.00275 0.00454
Sn3 -0.00050 0.00017 -0.00155
Sn4 0.00843 -0.00329 -0.00265
Sn5 -0.00183 -0.00561 0.00213
Sn6 0.00171 0.00062 -0.00112

F8 moved by -0.00545 -0.01398 0.00003
F1 0.00994 -0.00658 -0.00641
F2 -0.00006 0.00162 0.00152
F3 0.00578 0.00419 -0.00034
F4 0.00042 0.00052 0.00068
F5 -0.00041 -0.00019 0.00154
F6 -0.00102 -0.00011 -0.00100
F7 -0.00456 -0.00242 0.00108
F8 0.05757 0.03833 -0.06743
F9 0.00047 0.00013 0.00031
F10 -0.00135 -0.00904 0.00943
F11 0.00066 -0.00201 0.00021
F12 -0.00047 -0.00266 0.00142
F13 0.00088 0.00076 0.00133
F14 -0.00116 -0.00066 0.00239
F15 -0.00063 -0.00087 -0.00035
F16 0.00145 -0.00118 0.00055
F17 -0.00257 -0.00167 -0.00240
F18 -0.00079 -0.00070 0.00040
K1 -0.00001 0.00074 -0.00064
K2 -0.00029 -0.00018 -0.00069
Rb1 -0.00097 -0.00136 -0.00411
Rb2 0.00027 -0.00017 0.00009
Ag1 0.00016 0.00380 0.00141
Ag2 0.00357 -0.00057 0.00161
Sn1 -0.07157 -0.03329 0.06297
Sn2 0.00410 -0.00328 0.00178
Sn3 0.00011 0.00014 -0.00268
Sn4 -0.00053 0.00951 0.00093
Sn5 0.00070 0.00735 0.00082
Sn6 0.00030 -0.00018 -0.00442

F8 moved by 0.00150 0.00439 0.01426
F1 -0.00682 0.00755 -0.00047
F2 0.00019 0.00161 0.00226
F3 -0.00255 0.00123 0.00846
F4 0.00055 0.00059 0.00340
F5 -0.00031 0.00020 0.00412
F6 -0.00477 -0.00121 -0.00133
F7 -0.00432 -0.00278 -0.00112
F8 0.08099 0.01756 -0.11913
F9 0.00239 0.00039 -0.00133
F10 -0.00171 -0.00886 0.00279
F11 0.00050 -0.00205 0.00111
F12 -0.00087 -0.00189 0.00217
F13 0.00122 0.00101 0.00250
F14 -0.00121 -0.00084 0.00303
F15 -0.00128 -0.00192 -0.00118
F16 0.00332 0.00072 -0.00135
F17 -0.00357 -0.00031 -0.00411
F18 0.00143 0.00210 -0.00131
K1 0.00031 -0.00004 -0.00123
K2 -0.00012 0.00000 -0.00209
Rb1 0.00152 0.00008 0.00599
Rb2 0.00036 -0.00015 -0.00092
Ag1 -0.00064 0.00176 0.00134
Ag2 0.00319 -0.00124 0.00137
Sn1 -0.07602 -0.01655 0.09585
Sn2 0.00556 0.00069 0.00687
Sn3 -0.00024 -0.00126 -0.00691
Sn4 0.00476 0.00269 0.00240
Sn5 -0.00151 0.00055 0.00534
Sn6 -0.00036 0.00034 -0.00656

F8 moved by -0.00150 -0.00439 -0.01426
F1 0.00802 -0.00614 -0.00112
F2 0.00009 0.00010 -0.00068
F3 0.00544 0.00230 -0.00476
F4 0.00024 0.00042 -0.00286
F5 -0.00013 -0.00041 -0.00270
F6 0.00271 0.00022 -0.00046
F7 0.00261 0.00255 -0.00063
F8 -0.07964 -0.01832 0.11661
F9 -0.00100 0.00055 -0.00028
F10 -0.00138 0.00727 -0.00076
F11 0.00053 -0.00099 -0.00098
F12 -0.00160 -0.00262 0.00194
F13 0.00004 0.00027 -0.00107
F14 -0.00022 0.00031 -0.00112
F15 0.00037 0.00126 0.00015
F16 0.00062 -0.00253 0.00117
F17 -0.00122 -0.00044 0.00051
F18 -0.00120 -0.00214 0.00003
K1 -0.00004 0.00077 0.00075
K2 -0.00037 -0.00034 0.00255
Rb1 -0.00140 -0.00067 -0.00790
Rb2 0.00023 -0.00017 0.00253
Ag1 0.00002 -0.00088 0.00035
Ag2 -0.00366 0.00109 -0.00094
Sn1 0.07167 0.01333 -0.09717
Sn2 -0.00646 -0.00114 -0.00042
Sn3 -0.00015 0.00160 0.00260
Sn4 0.00310 0.00356 -0.00411
Sn5 0.00037 0.00109 -0.00223
Sn6 0.00238 0.00009 0.00097

F9 moved by 0.01500 0.00000 -0.00003
F1 0.00013 0.00154 0.00044
F2 0.00042 0.00059 -0.00015
F3 0.00103 0.00126 0.00128
F4 0.00086 0.00036 -0.00154
F5 0.00028 -0.00034 -0.00215
F6 0.00759 0.00682 -0.00081
F7 0.02054 -0.00817 -0.00966
F8 0.00454 0.00004 -0.00085
F9 -0.10776 -0.03651 0.07584
F10 -0.00162 -0.00059 0.00105
F11 0.00019 -0.00086 -0.00197
F12 -0.00076 -0.00166 0.00157
F13 0.00015 0.00091 -0.00073
F14 -0.00079 -0.00017 -0.00018
F15 0.00427 0.00187 0.00137
F16 -0.00094 -0.00698 0.00412
F17 -0.00263 0.00007 -0.00046
F18 -0.00027 -0.00191 0.00044
K1 0.00107 -0.00120 -0.00034
K2 -0.00077 0.00008 0.00097
Rb1 0.00881 -0.00376 -0.00314
Rb2 0.00367 0.00149 0.00496
Ag1 0.00002 -0.00009 0.00096
Ag2 0.00079 -0.00199 0.00331
Sn1 -0.00354 -0.00086 -0.00092
Sn2 0.06778 0.04094 -0.07137
Sn3 -0.00121 0.00049 0.00156
Sn4 0.00318 0.00144 -0.00265
Sn5 -0.00605 0.00706 -0.00153
Sn6 0.00100 0.00014 0.00055

F9 moved by -0.01500 0.00000 0.00003
F1 0.00098 -0.00005 -0.00209
F2 -0.00014 0.00111 0.00171
F3 0.00172 0.00227 0.00273
F4 -0.00008 0.00066 0.00207
F5 -0.00071 0.00013 0.00355
F6 -0.00947 -0.00759 -0.00106
F7 -0.02140 0.00763 0.00761
F8 0.00170 0.00071 -0.00433
F9 0.10736 0.03470 -0.07343
F10 -0.00145 -0.00110 0.00094
F11 0.00085 -0.00218 0.00211
F12 -0.00170 -0.00286 0.00254
F13 0.00111 0.00036 0.00215
F14 -0.00062 -0.00034 0.00205
F15 -0.00522 -0.00259 -0.00239
F16 0.00493 0.00502 -0.00421
F17 -0.00217 -0.00080 -0.00311
F18 0.00047 0.00186 -0.00170
K1 -0.00080 0.00208 -0.00016
K2 0.00029 -0.00041 -0.00052
Rb1 -0.00985 0.00356 0.00055
Rb2 -0.00308 -0.00176 -0.00323
Ag1 -0.00064 0.00095 0.00074
Ag2 -0.00130 0.00187 -0.00291
Sn1 -0.00530 -0.00386 0.00298
Sn2 -0.06691 -0.03904 0.07379
Sn3 0.00081 -0.00016 -0.00584
Sn4 0.00468 0.00479 0.00093
Sn5 0.00492 -0.00523 0.00463
Sn6 0.00102 0.00029 -0.00610

F9 moved by 0.00545 0.01398 -0.00003
F1 0.00052 0.00100 0.00038
F2 0.00008 0.00112 -0.00013
F3 0.00096 0.00134 0.00116
F4 0.00053 -0.00003 -0.00084
F5 -0.00022 -0.00022 -0.00020
F6 0.00922 0.00866 -0.00114
F7 -0.00139 -0.00410 0.00069
F8 0.00491 0.00009 -0.00211
F9 -0.07305 -0.10138 0.08376
F10 -0.00184 -0.00025 0.00114
F11 0.00058 -0.00143 -0.00193
F12 -0.00082 -0.00173 0.00182
F13 0.00060 0.00113 -0.00165
F14 -0.00064 0.00037 -0.00251
F15 0.00455 0.00237 0.00160
F16 -0.00384 0.01810 -0.00768
F17 -0.00270 0.00187 0.00330
F18 -0.00224 0.00046 0.00093
K1 0.00208 0.01756 -0.00406
K2 -0.00022 -0.00068 0.00107
Rb1 -0.00228 0.00194 -0.00184
Rb2 0.00309 0.00283 0.00514
Ag1 -0.00017 0.00017 0.00090
Ag2 0.00086 -0.00208 0.00324
Sn1 -0.00376 -0.00107 0.00079
Sn2 0.06212 0.05702 -0.07625
Sn3 -0.00051 0.00081 0.00001
Sn4 0.00216 0.00095 -0.00453
Sn5 0.00088 -0.00444 -0.00322
Sn6 0.00054 -0.00041 0.00213

F9 moved by -0.00545 -0.01398 0.00003
F1 0.00057 0.00050 -0.00202
F2 0.00022 0.00057 0.00169
F3 0.00180 0.00219 0.00285
F4 0.00026 0.00105 0.00133
F5 -0.00020 0.00000 0.00156
F6 -0.01090 -0.00949 -0.00076
F7 -0.00043 0.00396 -0.00235
F8 0.00133 0.00065 -0.00304
F9 0.07132 0.10204 -0.08111
F10 -0.00122 -0.00145 0.00085
F11 0.00045 -0.00160 0.00206
F12 -0.00165 -0.00279 0.00229
F13 0.00064 0.00014 0.00312
F14 -0.00076 -0.00089 0.00443
F15 -0.00556 -0.00303 -0.00263
F16 0.00754 -0.01937 0.00725
F17 -0.00210 -0.00265 -0.00695
F18 0.00247 -0.00053 -0.00219
K1 -0.00191 -0.01845 0.00395
K2 -0.00026 0.00034 -0.00061
Rb1 0.00228 -0.00255 -0.00088
Rb2 -0.00245 -0.00314 -0.00338
Ag1 -0.00045 0.00069 0.00079
Ag2 -0.00137 0.00195 -0.00284
Sn1 -0.00507 -0.00365 0.00122
Sn2 -0.05999 -0.05619 0.07819
Sn3 0.00011 -0.00049 -0.00425
Sn4 0.00573 0.00529 0.00286
Sn5 -0.00192 0.00604 0.00630
Sn6 0.00148 0.00084 -0.00773

F9 moved by 0.00150 0.00439 0.01426
F1 0.00123 -0.00024 -0.00020
F2 0.00070 0.00149 0.00286
F3 0.00213 0.00251 0.00382
F4 0.00190 0.00095 0.00232
F5 -0.00286 0.00010 0.00428
F6 0.00214 0.00177 -0.01138
F7 -0.00381 -0.00012 -0.00383
F8 0.00069 0.00033 -0.00267
F9 0.04891 0.02430 -0.08435
F10 -0.00182 -0.00110 0.00160
F11 -0.00005 -0.00263 0.00352
F12 -0.00254 -0.00356 0.00602
F13 0.00174 0.00194 0.00303
F14 -0.00168 -0.00288 0.00481
F15 -0.00131 -0.00068 -0.00270
F16 0.00235 -0.00044 -0.00512
F17 -0.00312 0.00127 -0.00040
F18 0.00085 0.00065 -0.00250
K1 0.00054 0.00604 0.00074
K2 -0.00028 -0.00023 -0.00036
Rb1 0.00146 -0.00040 0.00101
Rb2 0.00179 0.00109 0.00448
Ag1 -0.00102 0.00098 0.00052
Ag2 -0.00182 0.00168 -0.00381
Sn1 -0.00580 -0.00213 -0.00103
Sn2 -0.04844 -0.03461 0.09540
Sn3 0.00108 -0.00029 -0.00821
Sn4 0.00542 0.00378 -0.00306
Sn5 0.00000 -0.00041 0.00519
Sn6 0.00164 0.00085 -0.01002

F9 moved by -0.00150 -0.00439 -0.01426
F1 -0.00014 0.00176 -0.00144
F2 -0.00040 0.00021 -0.00130
F3 0.00064 0.00103 0.00020
F4 -0.00109 0.00006 -0.00183
F5 0.00239 -0.00030 -0.00288
F6 -0.00412 -0.00276 0.00962
F7 0.00205 -0.00003 0.00217
F8 0.00556 0.00041 -0.00247
F9 -0.05029 -0.02556 0.08372
F10 -0.00124 -0.00060 0.00040
F11 0.00106 -0.00042 -0.00337
F12 0.00007 -0.00096 -0.00187
F13 -0.00048 -0.00065 -0.00162
F14 0.00027 0.00232 -0.00291
F15 0.00042 0.00005 0.00170
F16 0.00159 -0.00154 0.00503
F17 -0.00164 -0.00208 -0.00324
F18 -0.00066 -0.00072 0.00125
K1 -0.00025 -0.00517 -0.00116
K2 -0.00020 -0.00011 0.00085
Rb1 -0.00144 -0.00020 -0.00370
Rb2 -0.00093 -0.00121 -0.00228
Ag1 0.00041 -0.00012 0.00116
Ag2 0.00133 -0.00178 0.00421
Sn1 -0.00302 -0.00259 0.00304
Sn2 0.04984 0.03619 -0.09078
Sn3 -0.00146 0.00062 0.00393
Sn4 0.00245 0.00245 0.00132
Sn5 -0.00113 0.00209 -0.00218
Sn6 0.00039 -0.00040 0.00444

F10 moved by 0.01500 0.00000 -0.00003
F1 0.00582 -0.02647 0.00065
F2 -0.00069 0.00035 0.00074
F3 0.00119 0.00055 0.00180
F4 0.00015 0.00072 0.00063
F5 0.00035 0.00011 -0.00063
F6 -0.00069 0.00030 0.00020
F7 -0.00089 -0.00104 -0.00036
F8 0.00194 0.00070 -0.00277
F9 0.00059 0.00017 -0.00098
F10 -0.06253 0.03198 0.00474
F11 0.00171 -0.00259 0.00027
F12 0.00241 -0.00929 0.00487
F13 0.00100 0.00050 0.00144
F14 -0.00049 0.00027 0.00002
F15 0.00009 -0.00030 0.00008
F16 0.00249 -0.00072 0.00036
F17 -0.00229 -0.00190 -0.00442
F18 -0.00021 0.00004 -0.00106
K1 0.00008 0.00034 0.00050
K2 -0.00029 -0.00023 0.00075
Rb1 -0.00007 -0.00033 -0.00158
Rb2 0.00015 -0.00016 -0.00020
Ag1 -0.00245 0.00306 0.00126
Ag2 -0.00370 -0.00410 -0.00147
Sn1 0.01834 -0.00209 -0.00094
Sn2 0.00098 0.00037 0.00314
Sn3 0.00271 0.00178 -0.00227
Sn4 0.02990 0.00534 -0.00440
Sn5 0.00198 0.00178 0.00291
Sn6 0.00242 0.00085 -0.00327

F10 moved by -0.01500 0.00000 0.00003
F1 -0.00472 0.02809 -0.00226
F2 0.00096 0.00137 0.00079
F3 0.00146 0.00313 0.00223
F4 0.00061 0.00027 -0.00014
F5 -0.00077 -0.00030 0.00197
F6 -0.00128 -0.00127 -0.00199
F7 -0.00077 0.00086 -0.00136
F8 0.00422 0.00024 -0.00252
F9 0.00076 0.00077 -0.00058
F10 0.06102 -0.03470 -0.00393
F11 -0.00068 -0.00046 -0.00016
F12 -0.00476 0.00484 -0.00084
F13 0.00025 0.00077 -0.00002
F14 -0.00089 -0.00077 0.00185
F15 -0.00099 -0.00033 -0.00107
F16 0.00141 -0.00112 -0.00050
F17 -0.00239 0.00109 0.00082
F18 0.00040 -0.00012 -0.00016
K1 0.00018 0.00041 -0.00097
K2 -0.00019 -0.00012 -0.00030
Rb1 0.00001 -0.00024 -0.00111
Rb2 0.00042 -0.00015 0.00181
Ag1 0.00225 -0.00210 0.00050
Ag2 0.00311 0.00389 0.00192
Sn1 -0.02546 -0.00452 0.00332
Sn2 -0.00198 -0.00085 0.00318
Sn3 -0.00302 -0.00140 -0.00197
Sn4 -0.02567 0.00325 0.00362
Sn5 -0.00305 -0.00007 0.00011
Sn6 -0.00047 -0.00045 -0.00226

F10 moved by 0.00545 0.01398 -0.00003
F1 0.00109 0.00624 -0.00101
F2 -0.00105 0.00319 0.00080
F3 -0.00364 0.01311 0.00721
F4 0.00006 0.00000 -0.00031
F5 0.00053 0.00089 -0.00126
F6 -0.00105 -0.00086 -0.00177
F7 -0.00159 0.00207 -0.00091
F8 -0.00120 0.01015 -0.01295
F9 0.00088 0.00087 -0.00129
F10 0.00669 -0.05200 0.00843
F11 0.00170 -0.00444 -0.00010
F12 -0.01090 0.00877 -0.00286
F13 0.00119 0.00116 0.00190
F14 -0.00071 -0.00063 0.00184
F15 0.00025 0.00016 0.00098
F16 0.00258 -0.00296 -0.00034
F17 -0.00695 0.00366 0.00412
F18 -0.00029 -0.00048 0.00023
K1 0.00020 0.00051 -0.00082
K2 -0.00001 -0.00014 -0.00076
Rb1 0.00021 -0.00031 -0.00029
Rb2 0.00035 0.00001 0.00169
Ag1 -0.00058 0.00174 0.00124
Ag2 0.00381 0.00158 0.00030
Sn1 -0.00315 0.00154 0.00066
Sn2 -0.00188 -0.00151 0.00501
Sn3 0.00087 -0.00012 -0.00070
Sn4 0.01354 0.00718 -0.00336
Sn5 -0.00014 0.00149 0.00009
Sn6 -0.00084 -0.00089 -0.00578

F10 moved by -0.00545 -0.01398 0.00003
F1 0.00003 -0.00476 -0.00064
F2 0.00133 -0.00150 0.00075
F3 0.00654 -0.00992 -0.00343
F4 0.00072 0.00101 0.00080
F5 -0.00095 -0.00109 0.00260
F6 -0.00094 -0.00013 -0.00004
F7 -0.00009 -0.00225 -0.00083
F8 0.00754 -0.00965 0.00816
F9 0.00047 0.00008 -0.00029
F10 -0.01056 0.05097 -0.00659
F11 -0.00066 0.00139 0.00022
F12 0.00821 -0.01302 0.00677
F13 0.00005 0.00012 -0.00050
F14 -0.00069 0.00011 0.00005
F15 -0.00115 -0.00080 -0.00197
F16 0.00133 0.00112 0.00018
F17 0.00210 -0.00436 -0.00754
F18 0.00049 0.00041 -0.00148
K1 0.00007 0.00023 0.00035
K2 -0.00048 -0.00021 0.00124
Rb1 -0.00028 -0.00026 -0.00241
Rb2 0.00023 -0.00032 -0.00006
Ag1 0.00001 -0.00084 0.00048
Ag2 -0.00428 -0.00177 0.00013
Sn1 -0.00512 -0.00685 0.00148
Sn2 0.00091 0.00101 0.00135
Sn3 -0.00120 0.00051 -0.00356
Sn4 -0.00553 -0.00074 0.00160
Sn5 -0.00096 0.00023 0.00298
Sn6 0.00285 0.00129 0.00022

F10 moved by 0.00150 0.00439 0.01426
F1 0.00050 0.00440 -0.00081
F2 -0.00017 0.00147 0.00051
F3 -0.00404 0.01222 0.00302
F4 -0.00075 -0.00050 0.00047
F5 -0.00007 0.00011 0.00119
F6 -0.00121 -0.00070 -0.00063
F7 -0.00170 0.00137 -0.00044
F8 0.00572 -0.00687 -0.00138
F9 0.00080 0.00073 -0.00039
F10 0.00627 -0.01153 -0.02772
F11 0.00063 -0.00206 -0.00021
F12 0.00123 -0.00534 -0.00086
F13 0.00085 0.00080 0.00173
F14 0.00033 0.00042 0.00147
F15 0.00023 0.00000 0.00137
F16 0.00228 -0.00233 0.00007
F17 -0.00933 0.00635 0.00337
F18 -0.00010 -0.00027 0.00063
K1 0.00026 0.00042 -0.00156
K2 0.00026 -0.00067 -0.00167
Rb1 -0.00014 -0.00024 -0.00229
Rb2 -0.00019 0.00050 -0.00056
Ag1 0.00190 0.00140 0.00046
Ag2 0.00038 0.00146 0.00007
Sn1 0.00266 -0.00992 0.01461
Sn2 -0.00034 -0.00110 0.00293
Sn3 0.00128 0.00035 -0.00213
Sn4 -0.00507 0.00885 0.01334
Sn5 -0.00109 0.00164 -0.00062
Sn6 -0.00139 -0.00096 -0.00397

F10 moved by -0.00150 -0.00439 -0.01426
F1 0.00062 -0.00289 -0.00084
F2 0.00046 0.00022 0.00106
F3 0.00686 -0.00902 0.00094
F4 0.00157 0.00154 0.00002
F5 -0.00036 -0.00032 0.00018
F6 -0.00078 -0.00029 -0.00118
F7 0.00002 -0.00153 -0.00131
F8 0.00051 0.00751 -0.00380
F9 0.00056 0.00022 -0.00119
F10 -0.00898 0.00967 0.02989
F11 0.00040 -0.00097 0.00033
F12 -0.00366 0.00081 0.00501
F13 0.00040 0.00047 -0.00032
F14 -0.00177 -0.00096 0.00042
F15 -0.00113 -0.00064 -0.00236
F16 0.00163 0.00050 -0.00023
F17 0.00438 -0.00679 -0.00670
F18 0.00031 0.00020 -0.00189
K1 0.00001 0.00032 0.00109
K2 -0.00075 0.00035 0.00216
Rb1 0.00007 -0.00032 -0.00041
Rb2 0.00079 -0.00084 0.00221
Ag1 -0.00254 -0.00053 0.00119
Ag2 -0.00082 -0.00163 0.00034
Sn1 -0.01180 0.00541 -0.01281
Sn2 -0.00064 0.00059 0.00344
Sn3 -0.00171 -0.00005 -0.00211
Sn4 0.01292 -0.00254 -0.01522
Sn5 -0.00004 0.00007 0.00367
Sn6 0.00346 0.00143 -0.00158

F11 moved by 0.01500 0.00000 -0.00003
F1 -0.00122 0.00183 -0.00149
F2 0.01045 -0.01253 0.00209
F3 0.00147 -0.00150 0.00139
F4 0.01696 -0.00607 0.00436
F5 -0.00395 -0.00418 0.00301
F6 -0.00054 -0.00053 -0.00141
F7 0.00002 -0.00090 -0.00100
F8 0.00337 0.00012 -0.00254
F9 0.00035 0.00067 -0.00140
F10 -0.00034 -0.00004 0.00075
F11 -0.05848 0.03678 0.01031
F12 -0.00088 -0.00381 0.00393
F13 -0.00295 0.00251 -0.00013
F14 0.01542 -0.01349 -0.00362
F15 -0.00095 -0.00021 -0.00076
F16 0.00075 0.00071 -0.00027
F17 -0.00147 -0.00023 -0.00144
F18 0.00089 -0.00014 -0.00141
K1 0.00069 0.00093 0.00120
K2 -0.00273 -0.00180 -0.00080
Rb1 0.00014 0.00014 -0.00260
Rb2 0.00090 -0.00057 0.00061
Ag1 0.00170 -0.00350 0.00207
Ag2 0.00020 -0.00263 -0.00057
Sn1 -0.00367 -0.00233 0.00242
Sn2 -0.00092 -0.00012 0.00335
Sn3 0.01881 -0.00601 -0.01860
Sn4 0.00354 0.00189 -0.00359
Sn5 -0.00140 0.00127 0.00308
Sn6 0.00384 0.01372 0.00305

F11 moved by -0.01500 0.00000 0.00003
F1 0.00232 -0.00032 -0.00014
F2 -0.01019 0.01427 -0.00049
F3 0.00128 0.00505 0.00261
F4 -0.01680 0.00733 -0.00413
F5 0.00362 0.00384 -0.00164
F6 -0.00145 -0.00046 -0.00041
F7 -0.00169 0.00071 -0.00075
F8 0.00288 0.00061 -0.00260
F9 0.00100 0.00027 -0.00017
F10 -0.00273 -0.00165 0.00125
F11 0.06043 -0.04138 -0.01024
F12 -0.00158 -0.00070 0.00020
F13 0.00420 -0.00108 0.00154
F14 -0.01630 0.01252 0.00520
F15 0.00005 -0.00043 -0.00024
F16 0.00317 -0.00253 0.00011
F17 -0.00332 -0.00052 -0.00214
F18 -0.00069 0.00007 0.00015
K1 -0.00040 -0.00020 -0.00169
K2 0.00222 0.00150 0.00128
Rb1 -0.00023 -0.00071 -0.00011
Rb2 -0.00007 0.00036 0.00091
Ag1 -0.00228 0.00437 -0.00036
Ag2 -0.00073 0.00250 0.00098
Sn1 -0.00516 -0.00238 -0.00039
Sn2 -0.00004 -0.00037 0.00299
Sn3 -0.02067 0.00830 0.01496
Sn4 0.00432 0.00434 0.00183
Sn5 0.00027 0.00042 -0.00005
Sn6 -0.00146 -0.01373 -0.00850

F11 moved by 0.00545 0.01398 -0.00003
F1 0.00124 0.00110 -0.00064
F2 -0.00885 0.01544 0.00226
F3 0.00011 0.00367 0.00177
F4 0.00158 -0.00437 -0.00070
F5 -0.00638 0.01978 -0.00512
F6 -0.00131 -0.00034 -0.00216
F7 -0.00131 0.00050 -0.00113
F8 0.00347 0.00067 -0.00323
F9 0.00117 0.00039 -0.00211
F10 -0.00209 -0.00308 0.00126
F11 0.01536 -0.06286 0.00344
F12 -0.00072 -0.00014 0.00321
F13 0.00024 0.01784 0.00429
F14 -0.00616 -0.00134 0.00308
F15 0.00017 -0.00029 0.00059
F16 0.00296 -0.00212 -0.00041
F17 -0.00228 0.00007 -0.00132
F18 -0.00023 0.00028 -0.00024
K1 0.00078 0.00034 -0.00188
K2 -0.00282 -0.00222 -0.00104
Rb1 0.00058 0.00012 -0.00004
Rb2 0.00046 0.00084 0.00052
Ag1 -0.00317 0.00231 -0.00070
Ag2 -0.00251 0.00213 0.00048
Sn1 -0.00572 -0.00237 0.00172
Sn2 -0.00059 -0.00067 0.00495
Sn3 0.00324 0.00971 0.00897
Sn4 0.00358 0.00388 -0.00276
Sn5 -0.00044 0.00036 0.00006
Sn6 0.00963 0.00037 -0.01313

F11 moved by -0.00545 -0.01398 0.00003
F1 -0.00015 0.00040 -0.00100
F2 0.00922 -0.01383 -0.00067
F3 0.00265 -0.00018 0.00223
F4 -0.00063 0.00534 0.00119
F5 0.00573 -0.01936 0.00614
F6 -0.00067 -0.00065 0.00035
F7 -0.00036 -0.00069 -0.00061
F8 0.00278 0.00006 -0.00192
F9 0.00018 0.00054 0.00055
F10 -0.00097 0.00139 0.00075
F11 -0.01429 0.06006 -0.00324
F12 -0.00173 -0.00438 0.00093
F13 0.00102 -0.01723 -0.00311
F14 0.00469 0.00096 -0.00121
F15 -0.00107 -0.00034 -0.00160
F16 0.00094 0.00031 0.00025
F17 -0.00251 -0.00082 -0.00226
F18 0.00043 -0.00034 -0.00102
K1 -0.00052 0.00038 0.00140
K2 0.00236 0.00184 0.00152
Rb1 -0.00065 -0.00067 -0.00268
Rb2 0.00032 -0.00099 0.00100
Ag1 0.00256 -0.00151 0.00240
Ag2 0.00204 -0.00226 -0.00005
Sn1 -0.00311 -0.00234 0.00031
Sn2 -0.00038 0.00019 0.00138
Sn3 -0.00444 -0.00852 -0.01304
Sn4 0.00429 0.00235 0.00100
Sn5 -0.00069 0.00133 0.00298
Sn6 -0.00706 -0.00105 0.00799

F11 moved by 0.00150 0.00439 0.01426
F1 0.00065 0.00131 -0.00045
F2 -0.00395 0.00543 -0.00584
F3 0.00194 0.00318 0.00081
F4 0.00831 -0.00563 -0.00287
F5 0.00182 -0.00490 -0.00288
F6 -0.00032 0.00039 0.00112
F7 -0.00058 0.00008 0.00084
F8 0.00302 0.00039 -0.00170
F9 -0.00109 -0.00083 0.00284
F10 -0.00152 -0.00181 0.00086
F11 0.01596 -0.02187 -0.03769
F12 -0.00169 -0.00209 0.00130
F13 -0.00132 0.01403 -0.00123
F14 -0.00985 0.00653 -0.00110
F15 0.00143 0.00056 0.00280
F16 0.00212 -0.00166 0.00130
F17 -0.00165 0.00025 -0.00026
F18 -0.00084 -0.00049 0.00162
K1 0.00137 -0.00147 -0.00383
K2 -0.00290 -0.00205 0.00007
Rb1 -0.00108 0.00108 -0.00401
Rb2 0.00197 0.00125 0.00208
Ag1 -0.00300 0.00281 0.00186
Ag2 -0.00113 -0.00036 0.00312
Sn1 -0.00405 -0.00202 0.00089
Sn2 0.00017 -0.00032 -0.00083
Sn3 -0.01901 0.02493 0.02816
Sn4 0.00268 0.00218 -0.00125
Sn5 -0.00117 0.00048 -0.00303
Sn6 0.01366 -0.01941 0.01729

F11 moved by -0.00150 -0.00439 -0.01426
F1 0.00043 0.00021 -0.00120
F2 0.00420 -0.00365 0.00743
F3 0.00079 0.00033 0.00317
F4 -0.00754 0.00665 0.00340
F5 -0.00223 0.00461 0.00430
F6 -0.00166 -0.00138 -0.00292
F7 -0.00109 -0.00027 -0.00258
F8 0.00324 0.00035 -0.00346
F9 0.00246 0.00179 -0.00443
F10 -0.00153 0.00010 0.00113
F11 -0.01437 0.01868 0.03806
F12 -0.00076 -0.00240 0.00279
F13 0.00253 -0.01304 0.00266
F14 0.00858 -0.00706 0.00302
F15 -0.00235 -0.00121 -0.00383
F16 0.00178 -0.00016 -0.00146
F17 -0.00312 -0.00098 -0.00330
F18 0.00104 0.00041 -0.00287
K1 -0.00112 0.00225 0.00339
K2 0.00244 0.00172 0.00038
Rb1 0.00103 -0.00168 0.00131
Rb2 -0.00140 -0.00159 -0.00046
Ag1 0.00234 -0.00194 -0.00009
Ag2 0.00060 0.00021 -0.00262
Sn1 -0.00479 -0.00270 0.00117
Sn2 -0.00116 -0.00019 0.00717
Sn3 0.01807 -0.02413 -0.03264
Sn4 0.00519 0.00404 -0.00039
Sn5 0.00006 0.00122 0.00607
Sn6 -0.01167 0.01980 -0.02323

F12 moved by 0.01500 0.00000 -0.00003
F1 0.00777 -0.00234 -0.00920
F2 0.00385 0.00352 -0.00122
F3 0.00264 0.00142 0.00258
F4 0.00109 0.00050 0.00011
F5 0.00080 0.00045 -0.00026
F6 -0.00121 -0.00068 -0.00158
F7 -0.00143 0.00030 -0.00162
F8 0.00322 -0.00048 -0.00194
F9 0.00115 0.00073 -0.00230
F10 0.00205 -0.01250 0.00677
F11 0.00086 -0.00113 -0.00060
F12 -0.05438 -0.03679 0.06579
F13 0.00027 0.00080 0.00081
F14 -0.00033 -0.00013 -0.00021
F15 -0.00047 -0.00033 -0.00087
F16 0.00231 -0.00118 -0.00020
F17 -0.00617 -0.00359 0.00038
F18 0.00034 0.00015 -0.00136
K1 0.00029 0.00033 0.00066
K2 -0.00058 0.00012 0.00053
Rb1 -0.00014 -0.00020 -0.00065
Rb2 0.00172 0.00024 0.00336
Ag1 -0.00332 0.00117 0.00027
Ag2 -0.00114 -0.00367 -0.00118
Sn1 -0.00872 0.00408 -0.00072
Sn2 0.00013 0.00028 0.00485
Sn3 -0.00709 0.00137 -0.00147
Sn4 0.05492 0.05229 -0.06147
Sn5 -0.00066 0.00060 0.00200
Sn6 0.00222 -0.00534 -0.00127

F12 moved by -0.01500 0.00000 0.00003
F1 -0.00680 0.00398 0.00785
F2 -0.00347 -0.00175 0.00267
F3 0.00012 0.00213 0.00143
F4 -0.00030 0.00050 0.00037
F5 -0.00122 -0.00065 0.00160
F6 -0.00077 -0.00030 -0.00022
F7 -0.00025 -0.00049 -0.00013
F8 0.00303 0.00122 -0.00321
F9 0.00021 0.00021 0.00073
F10 -0.00514 0.01076 -0.00478
F11 0.00018 -0.00194 0.00070
F12 0.05166 0.03329 -0.06345
F13 0.00097 0.00047 0.00061
F14 -0.00108 -0.00038 0.00209
F15 -0.00043 -0.00031 -0.00014
F16 0.00160 -0.00064 0.00005
F17 0.00138 0.00287 -0.00396
F18 -0.00014 -0.00022 0.00010
K1 -0.00002 0.00041 -0.00112
K2 0.00009 -0.00046 -0.00005
Rb1 0.00008 -0.00037 -0.00205
Rb2 -0.00111 -0.00055 -0.00168
Ag1 0.00265 -0.00030 0.00142
Ag2 0.00064 0.00348 0.00160
Sn1 -0.00012 -0.00883 0.00274
Sn2 -0.00110 -0.00076 0.00149
Sn3 0.00664 -0.00101 -0.00270
Sn4 -0.04668 -0.04718 0.06124
Sn5 -0.00044 0.00109 0.00103
Sn6 -0.00018 0.00570 -0.00424

F12 moved by 0.00545 0.01398 -0.00003
F1 -0.00388 0.00126 0.00344
F2 0.00430 0.00221 -0.00074
F3 0.00220 0.00270 0.00347
F4 0.00052 0.00041 0.00033
F5 -0.00045 -0.00030 0.00038
F6 -0.00122 -0.00070 -0.00172
F7 -0.00143 0.00001 -0.00196
F8 0.00232 0.00078 -0.00212
F9 0.00140 0.00087 -0.00276
F10 -0.00675 0.00831 -0.00329
F11 -0.00085 0.00136 -0.00072
F12 -0.05188 -0.09616 0.09984
F13 0.00135 0.00216 -0.00006
F14 0.00110 0.00066 -0.00238
F15 -0.00079 -0.00046 -0.00143
F16 0.00222 -0.00081 -0.00025
F17 -0.00613 -0.00462 -0.00059
F18 0.00048 0.00028 -0.00198
K1 0.00017 0.00034 0.00145
K2 -0.00007 -0.00056 0.00106
Rb1 -0.00005 -0.00025 -0.00052
Rb2 0.00108 0.00186 0.00562
Ag1 -0.00309 0.00213 0.00049
Ag2 -0.00087 -0.00519 -0.00178
Sn1 -0.00228 -0.00756 -0.00131
Sn2 -0.00012 0.00050 0.00499
Sn3 -0.00259 0.00271 -0.00333
Sn4 0.06675 0.09677 -0.09916
Sn5 -0.00002 0.00068 0.00317
Sn6 -0.00145 -0.00939 0.00187

F12 moved by -0.00545 -0.01398 0.00003
F1 0.00507 0.00019 -0.00518
F2 -0.00391 -0.00052 0.00220
F3 0.00057 0.00082 0.00054
F4 0.00025 0.00061 0.00016
F5 0.00003 0.00009 0.00099
F6 -0.00076 -0.00029 -0.00007
F7 -0.00023 -0.00020 0.00022
F8 0.00393 -0.00006 -0.00303
F9 -0.00005 0.00007 0.00120
F10 0.00385 -0.01017 0.00542
F11 0.00181 -0.00431 0.00080
F12 0.05175 0.09498 -0.10229
F13 -0.00011 -0.00087 0.00143
F14 -0.00246 -0.00115 0.00417
F15 -0.00011 -0.00019 0.00042
F16 0.00168 -0.00101 0.00010
F17 0.00141 0.00391 -0.00300
F18 -0.00028 -0.00035 0.00072
K1 0.00010 0.00040 -0.00191
K2 -0.00041 0.00022 -0.00058
Rb1 -0.00002 -0.00032 -0.00218
Rb2 -0.00049 -0.00215 -0.00403
Ag1 0.00248 -0.00128 0.00121
Ag2 0.00036 0.00500 0.00221
Sn1 -0.00655 0.00291 0.00332
Sn2 -0.00085 -0.00096 0.00133
Sn3 0.00219 -0.00236 -0.00093
Sn4 -0.06161 -0.09372 0.10404
Sn5 -0.00109 0.00100 -0.00013
Sn6 0.00342 0.00969 -0.00719

F12 moved by 0.00150 0.00439 0.01426
F1 -0.01112 0.00491 0.00547
F2 -0.00350 -0.00185 0.00067
F3 0.00084 0.00106 -0.00004
F4 -0.00165 0.00030 -0.00040
F5 0.00192 0.00016 0.00013
F6 -0.00076 -0.00033 0.00223
F7 -0.00047 0.00011 0.00048
F8 0.00327 0.00101 -0.00252
F9 0.00045 0.00054 0.00259
F10 -0.00055 -0.00372 -0.00186
F11 0.00185 -0.00018 -0.00123
F12 0.04557 0.04880 -0.10565
F13 -0.00109 -0.00226 0.00013
F14 0.00026 0.00153 -0.00014
F15 0.00003 -0.00009 0.00101
F16 0.00175 -0.00106 0.00089
F17 -0.00422 -0.00395 0.00399
F18 -0.00016 -0.00044 0.00101
K1 0.00036 0.00050 -0.00236
K2 -0.00046 0.00001 -0.00050
Rb1 -0.00001 -0.00034 -0.00296
Rb2 0.00081 0.00105 0.00580
Ag1 0.00114 -0.00005 0.00147
Ag2 0.00000 0.00314 0.00112
Sn1 -0.00244 -0.00520 0.00410
Sn2 -0.00085 -0.00166 -0.00200
Sn3 0.00071 -0.00029 0.00135
Sn4 -0.03295 -0.04756 0.08677
Sn5 -0.00172 0.00125 -0.00134
Sn6 0.00298 0.00458 0.00178

F12 moved by -0.00150 -0.00439 -0.01426
F1 0.01191 -0.00326 -0.00698
F2 0.00386 0.00358 0.00089
F3 0.00192 0.00247 0.00406
F4 0.00247 0.00072 0.00091
F5 -0.00238 -0.00037 0.00127
F6 -0.00122 -0.00065 -0.00409
F7 -0.00120 -0.00030 -0.00225
F8 0.00299 -0.00026 -0.00264
F9 0.00091 0.00040 -0.00423
F10 -0.00255 0.00210 0.00380
F11 -0.00085 -0.00289 0.00137
F12 -0.04579 -0.05027 0.10818
F13 0.00235 0.00358 0.00130
F14 -0.00170 -0.00208 0.00206
F15 -0.00095 -0.00056 -0.00204
F16 0.00215 -0.00075 -0.00106
F17 -0.00061 0.00308 -0.00734
F18 0.00037 0.00037 -0.00229
K1 -0.00009 0.00024 0.00190
K2 -0.00002 -0.00035 0.00097
Rb1 -0.00005 -0.00023 0.00027
Rb2 -0.00029 -0.00153 -0.00491
Ag1 -0.00177 0.00092 0.00023
Ag2 -0.00050 -0.00332 -0.00070
Sn1 -0.00640 0.00045 -0.00206
Sn2 -0.00012 0.00118 0.00842
Sn3 -0.00111 0.00060 -0.00567
Sn4 0.03901 0.05082 -0.08633
Sn5 0.00059 0.00044 0.00440
Sn6 -0.00097 -0.00414 -0.00745

F13 moved by 0.01500 0.00000 -0.00003
F1 0.00012 0.00178 -0.00094
F2 0.01833 -0.01134 0.00869
F3 0.00356 0.00112 -0.00049
F4 0.00008 -0.00227 -0.00129
F5 0.00438 0.00327 -0.00155
F6 -0.00111 -0.00023 0.00035
F7 -0.00027 -0.00035 0.00014
F8 0.00295 0.00017 -0.00188
F9 0.00021 0.00064 0.00038
F10 -0.00117 -0.00038 0.00105
F11 -0.00306 -0.00062 -0.00191
F12 -0.00159 -0.00133 0.00000
F13 -0.13375 -0.02597 -0.08746
F14 0.01216 0.00633 0.00105
F15 0.00062 -0.00082 0.00368
F16 0.00148 -0.00021 0.00175
F17 -0.00148 0.00002 -0.00110
F18 0.00089 -0.00011 0.00133
K1 0.00499 0.00197 -0.00521
K2 0.01442 -0.00378 0.00350
Rb1 -0.00047 0.00008 -0.00225
Rb2 0.00181 -0.00344 0.00101
Ag1 0.00019 0.00012 0.00073
Ag2 0.00128 -0.00189 -0.00311
Sn1 -0.00412 -0.00114 0.00365
Sn2 -0.00058 -0.00022 -0.00001
Sn3 -0.00567 0.00424 0.00189
Sn4 0.00279 0.00122 0.00031
Sn5 -0.00237 0.00085 -0.00272
Sn6 0.08528 0.03229 0.08040

F13 moved by -0.01500 0.00000 0.00003
F1 0.00099 -0.00029 -0.00069
F2 -0.01745 0.01257 -0.00687
F3 -0.00083 0.00242 0.00453
F4 0.00072 0.00331 0.00179
F5 -0.00486 -0.00356 0.00294
F6 -0.00088 -0.00074 -0.00214
F7 -0.00141 0.00017 -0.00189
F8 0.00330 0.00057 -0.00327
F9 0.00115 0.00030 -0.00194
F10 -0.00191 -0.00131 0.00095
F11 0.00409 -0.00255 0.00197
F12 -0.00087 -0.00318 0.00410
F13 0.13225 0.02475 0.08386
F14 -0.01331 -0.00660 0.00092
F15 -0.00151 0.00018 -0.00472
F16 0.00244 -0.00162 -0.00191
F17 -0.00333 -0.00078 -0.00249
F18 -0.00070 0.00004 -0.00262
K1 -0.00467 -0.00117 0.00456
K2 -0.01648 0.00389 -0.00331
Rb1 0.00041 -0.00065 -0.00045
Rb2 -0.00125 0.00318 0.00063
Ag1 -0.00081 0.00074 0.00096
Ag2 -0.00179 0.00176 0.00354
Sn1 -0.00472 -0.00358 -0.00166
Sn2 -0.00040 -0.00028 0.00635
Sn3 0.00522 -0.00381 -0.00620
Sn4 0.00507 0.00500 -0.00203
Sn5 0.00125 0.00083 0.00579
Sn6 -0.07978 -0.02961 -0.08069

F13 moved by 0.00545 0.01398 -0.00003
F1 0.00051 0.00111 -0.00102
F2 -0.00585 -0.00005 -0.00280
F3 0.00327 0.00108 0.00088
F4 -0.00127 0.00078 -0.00077
F5 0.00347 0.00300 -0.00120
F6 -0.00097 0.00022 0.00206
F7 -0.00074 0.00016 -0.00008
F8 0.00289 0.00024 -0.00194
F9 0.00076 0.00093 0.00073
F10 -0.00152 -0.00012 0.00102
F11 0.00089 0.01601 0.00739
F12 -0.00122 -0.00049 -0.00198
F13 -0.07254 -0.06849 -0.06495
F14 0.01026 0.00547 0.00139
F15 -0.00052 -0.00081 0.00030
F16 0.00189 -0.00076 0.00139
F17 -0.00190 -0.00007 -0.00156
F18 0.00036 -0.00038 0.00024
K1 0.00318 0.00330 -0.00423
K2 -0.00082 0.00107 0.00060
Rb1 0.00005 -0.00081 -0.00199
Rb2 0.00024 0.00683 0.00211
Ag1 -0.00015 0.00028 0.00085
Ag2 0.00099 -0.00143 -0.00202
Sn1 -0.00427 -0.00143 0.00179
Sn2 -0.00096 -0.00095 -0.00046
Sn3 0.00217 -0.00585 0.00164
Sn4 0.00260 0.00080 0.00114
Sn5 -0.00101 0.00122 -0.00036
Sn6 0.06018 0.03913 0.06182

F13 moved by -0.00545 -0.01398 0.00003
F1 0.00059 0.00039 -0.00061
F2 0.00602 0.00186 0.00428
F3 -0.00052 0.00247 0.00312
F4 0.00208 0.00023 0.00127
F5 -0.00399 -0.00323 0.00259
F6 -0.00101 -0.00120 -0.00389
F7 -0.00093 -0.00036 -0.00167
F8 0.00337 0.00050 -0.00323
F9 0.00059 0.00001 -0.00234
F10 -0.00154 -0.00159 0.00098
F11 0.00012 -0.01847 -0.00699
F12 -0.00125 -0.00406 0.00616
F13 0.07120 0.07002 0.06352
F14 -0.01140 -0.00595 0.00057
F15 -0.00037 0.00016 -0.00130
F16 0.00202 -0.00106 -0.00156
F17 -0.00291 -0.00069 -0.00202
F18 -0.00016 0.00032 -0.00150
K1 -0.00286 -0.00256 0.00364
K2 0.00043 -0.00144 -0.00011
Rb1 -0.00011 0.00024 -0.00070
Rb2 0.00034 -0.00804 -0.00060
Ag1 -0.00047 0.00058 0.00084
Ag2 -0.00151 0.00130 0.00248
Sn1 -0.00456 -0.00329 0.00024
Sn2 -0.00001 0.00046 0.00685
Sn3 -0.00246 0.00612 -0.00592
Sn4 0.00529 0.00545 -0.00291
Sn5 -0.00011 0.00046 0.00339
Sn6 -0.05588 -0.03863 -0.06459

F13 moved by 0.00150 0.00439 0.01426
F1 -0.00013 0.00209 -0.00034
F2 0.00020 -0.00153 -0.00407
F3 0.00461 0.00099 0.00132
F4 -0.00114 -0.00070 -0.00236
F5 0.00292 0.00239 -0.00272
F6 -0.00003 0.00316 0.00497
F7 -0.00026 -0.00024 0.00150
F8 0.00231 0.00000 -0.00042
F9 -0.00065 -0.00128 0.00274
F10 -0.00083 0.00034 0.00167
F11 -0.00012 0.00803 -0.00080
F12 -0.00113 -0.00249 0.00044
F13 -0.10598 -0.05640 -0.12968
F14 0.00188 0.00151 -0.00944
F15 0.00351 -0.00121 0.00555
F16 0.00169 0.00004 0.00338
F17 -0.00059 0.00057 0.00173
F18 -0.00144 -0.00045 0.00213
K1 0.00087 0.00102 0.00148
K2 -0.00189 0.00049 0.00274
Rb1 -0.00009 -0.00020 -0.00259
Rb2 0.00027 -0.00010 0.00372
Ag1 0.00051 -0.00026 0.00060
Ag2 0.00269 -0.00181 -0.00396
Sn1 -0.00361 -0.00198 -0.00077
Sn2 -0.00114 -0.00131 -0.00592
Sn3 0.00055 -0.00122 0.00384
Sn4 0.00193 0.00051 -0.00200
Sn5 -0.00308 0.00094 -0.00612
Sn6 0.09814 0.04909 0.13339

F13 moved by -0.00150 -0.00439 -0.01426
F1 0.00123 -0.00057 -0.00131
F2 -0.00008 0.00329 0.00551
F3 -0.00182 0.00252 0.00266
F4 0.00193 0.00171 0.00286
F5 -0.00335 -0.00258 0.00411
F6 -0.00195 -0.00419 -0.00682
F7 -0.00141 0.00004 -0.00324
F8 0.00396 0.00074 -0.00474
F9 0.00200 0.00223 -0.00430
F10 -0.00222 -0.00202 0.00033
F11 0.00114 -0.01093 0.00087
F12 -0.00133 -0.00200 0.00364
F13 0.09897 0.05438 0.12457
F14 -0.00337 -0.00207 0.01118
F15 -0.00446 0.00060 -0.00659
F16 0.00221 -0.00186 -0.00356
F17 -0.00420 -0.00132 -0.00533
F18 0.00165 0.00038 -0.00337
K1 -0.00042 -0.00017 -0.00233
K2 0.00147 -0.00086 -0.00227
Rb1 0.00002 -0.00037 -0.00013
Rb2 0.00031 -0.00032 -0.00211
Ag1 -0.00112 0.00111 0.00110
Ag2 -0.00315 0.00168 0.00441
Sn1 -0.00523 -0.00273 0.00283
Sn2 0.00018 0.00084 0.01229
Sn3 -0.00092 0.00152 -0.00804
Sn4 0.00593 0.00568 0.00031
Sn5 0.00199 0.00074 0.00918
Sn6 -0.08798 -0.04550 -0.13173

F14 moved by 0.01500 0.00000 -0.00003
F1 0.00109 0.00023 -0.00070
F2 -0.00381 0.00158 0.00234
F3 0.00332 0.00074 0.00697
F4 0.00492 0.00430 0.00234
F5 -0.00063 -0.00248 0.00215
F6 -0.00139 -0.00026 -0.00198
F7 -0.00118 0.00043 -0.00273
F8 0.00372 0.00064 -0.00325
F9 0.00060 0.00057 -0.00184
F10 -0.00132 -0.00094 0.00212
F11 0.01614 -0.01334 -0.00746
F12 -0.00085 -0.00048 0.00250
F13 0.01322 0.00717 0.00015
F14 -0.12059 -0.02968 0.07932
F15 0.00029 -0.00036 -0.00233
F16 0.00276 -0.00156 -0.00118
F17 -0.00311 -0.00052 -0.00238
F18 0.00081 -0.00054 -0.00471
K1 0.00490 0.00196 0.00428
K2 0.01716 -0.00486 -0.00293
Rb1 -0.00045 -0.00008 -0.00049
Rb2 0.00151 -0.00312 0.00053
Ag1 -0.00054 0.00069 0.00099
Ag2 -0.00174 0.00169 0.00307
Sn1 -0.00725 -0.00323 -0.00238
Sn2 0.00027 -0.00127 0.00610
Sn3 -0.00464 0.00340 -0.00659
Sn4 0.00533 0.00319 -0.00121
Sn5 -0.00174 0.00089 0.00567
Sn6 0.07321 0.03526 -0.07636

F14 moved by -0.01500 0.00000 0.00003
F1 0.00002 0.00128 -0.00093
F2 0.00411 0.00027 -0.00087
F3 -0.00053 0.00279 -0.00290
F4 -0.00407 -0.00319 -0.00182
F5 0.00018 0.00224 -0.00077
F6 -0.00060 -0.00073 0.00018
F7 -0.00049 -0.00061 0.00098
F8 0.00255 0.00011 -0.00191
F9 0.00076 0.00036 0.00028
F10 -0.00173 -0.00076 -0.00011
F11 -0.01557 0.01070 0.00786
F12 -0.00161 -0.00403 0.00161
F13 -0.01224 -0.00615 0.00137
F14 0.12047 0.03192 -0.08155
F15 -0.00119 -0.00028 0.00128
F16 0.00116 -0.00027 0.00101
F17 -0.00170 -0.00023 -0.00121
F18 -0.00063 0.00047 0.00343
K1 -0.00468 -0.00127 -0.00494
K2 -0.01610 0.00402 0.00313
Rb1 0.00038 -0.00049 -0.00220
Rb2 -0.00091 0.00272 0.00111
Ag1 -0.00007 0.00018 0.00071
Ag2 0.00122 -0.00181 -0.00262
Sn1 -0.00161 -0.00151 0.00435
Sn2 -0.00123 0.00078 0.00025
Sn3 0.00430 -0.00316 0.00231
Sn4 0.00254 0.00304 -0.00051
Sn5 0.00063 0.00080 -0.00259
Sn6 -0.07337 -0.03720 0.07507

F14 moved by 0.00545 0.01398 -0.00003
F1 0.00073 0.00057 -0.00078
F2 0.00001 0.02255 -0.00780
F3 0.00172 0.00137 0.00334
F4 0.00444 0.00424 0.00219
F5 -0.00217 0.00022 0.00180
F6 -0.00092 -0.00008 -0.00280
F7 -0.00067 -0.00027 -0.00282
F8 0.00395 0.00063 -0.00350
F9 0.00072 0.00110 -0.00393
F10 -0.00096 -0.00144 0.00221
F11 -0.00577 -0.00237 0.00408
F12 -0.00097 -0.00074 0.00373
F13 0.01114 0.00640 0.00062
F14 -0.07156 -0.08824 0.07366
F15 -0.00032 -0.00067 -0.00155
F16 0.00220 -0.00091 -0.00117
F17 -0.00296 -0.00061 -0.00230
F18 -0.00004 -0.00048 -0.00149
K1 0.00337 0.00348 0.00391
K2 -0.00158 0.00144 0.00012
Rb1 -0.00001 -0.00087 -0.00053
Rb2 0.00036 0.01031 -0.00121
Ag1 -0.00066 0.00083 0.00090
Ag2 -0.00162 0.00152 0.00339
Sn1 -0.00634 -0.00252 -0.00056
Sn2 -0.00046 -0.00173 0.00784
Sn3 0.00334 -0.00711 -0.00526
Sn4 0.00556 0.00332 -0.00292
Sn5 -0.00090 0.00154 0.00386
Sn6 0.06039 0.04849 -0.07303

F14 moved by -0.00545 -0.01398 0.00003
F1 0.00036 0.00095 -0.00086
F2 0.00033 -0.02171 0.00967
F3 0.00103 0.00217 0.00066
F4 -0.00355 -0.00321 -0.00168
F5 0.00172 -0.00042 -0.00042
F6 -0.00106 -0.00090 0.00095
F7 -0.00100 0.00006 0.00106
F8 0.00232 0.00011 -0.00166
F9 0.00063 -0.00017 0.00233
F10 -0.00209 -0.00026 -0.00020
F11 0.00691 -0.00079 -0.00403
F12 -0.00149 -0.00375 0.00041
F13 -0.01015 -0.00516 0.00087
F14 0.07333 0.08840 -0.07576
F15 -0.00059 0.00002 0.00054
F16 0.00171 -0.00091 0.00100
F17 -0.00183 -0.00015 -0.00128
F18 0.00022 0.00042 0.00026
K1 -0.00316 -0.00272 -0.00451
K2 0.00099 -0.00173 0.00037
Rb1 -0.00006 0.00030 -0.00216
Rb2 0.00024 -0.00959 0.00270
Ag1 0.00004 0.00003 0.00079
Ag2 0.00111 -0.00164 -0.00294
Sn1 -0.00249 -0.00219 0.00258
Sn2 -0.00051 0.00123 -0.00145
Sn3 -0.00386 0.00750 0.00095
Sn4 0.00232 0.00291 0.00117
Sn5 -0.00021 0.00016 -0.00083
Sn6 -0.06123 -0.04895 0.07144

F14 moved by 0.00150 0.00439 0.01426
F1 0.00025 0.00043 -0.00026
F2 0.00036 0.00498 -0.00552
F3 0.00208 0.00073 0.00197
F4 -0.00041 -0.00012 -0.00198
F5 0.00026 0.00118 -0.00129
F6 0.00024 0.00163 0.00151
F7 -0.00089 -0.00073 0.00207
F8 0.00153 -0.00030 -0.00036
F9 -0.00036 -0.00244 0.00318
F10 -0.00223 0.00022 0.00160
F11 -0.00591 0.00221 -0.00140
F12 -0.00224 -0.00473 0.00248
F13 0.00384 0.00276 -0.00978
F14 0.05605 0.01982 -0.08794
F15 0.00143 -0.00025 0.00173
F16 0.00124 -0.00016 0.00199
F17 -0.00151 0.00003 0.00110
F18 -0.00374 0.00061 0.00554
K1 0.00144 0.00158 0.00367
K2 0.00009 -0.00007 0.00254
Rb1 0.00001 -0.00060 -0.00226
Rb2 0.00035 0.00524 0.00252
Ag1 -0.00001 -0.00034 0.00049
Ag2 0.00068 -0.00220 -0.00363
Sn1 -0.00338 -0.00108 0.00042
Sn2 -0.00051 0.00139 -0.00395
Sn3 0.00133 -0.00224 0.00189
Sn4 0.00345 0.00164 -0.00425
Sn5 0.00127 0.00112 -0.00544
Sn6 -0.05473 -0.03034 0.09338

F14 moved by -0.00150 -0.00439 -0.01426
F1 0.00084 0.00108 -0.00138
F2 -0.00005 -0.00312 0.00702
F3 0.00069 0.00278 0.00204
F4 0.00119 0.00114 0.00247
F5 -0.00069 -0.00138 0.00267
F6 -0.00223 -0.00264 -0.00331
F7 -0.00078 0.00054 -0.00383
F8 0.00474 0.00104 -0.00480
F9 0.00171 0.00342 -0.00477
F10 -0.00083 -0.00192 0.00041
F11 0.00691 -0.00527 0.00144
F12 -0.00022 0.00021 0.00162
F13 -0.00257 -0.00146 0.01116
F14 -0.05437 -0.01825 0.08885
F15 -0.00236 -0.00039 -0.00273
F16 0.00267 -0.00167 -0.00215
F17 -0.00329 -0.00079 -0.00472
F18 0.00401 -0.00071 -0.00689
K1 -0.00154 -0.00102 -0.00481
K2 -0.00069 -0.00024 -0.00206
Rb1 -0.00008 0.00003 -0.00046
Rb2 0.00022 -0.00561 -0.00095
Ag1 -0.00060 0.00119 0.00122
Ag2 -0.00121 0.00206 0.00409
Sn1 -0.00544 -0.00363 0.00162
Sn2 -0.00046 -0.00190 0.01033
Sn3 -0.00171 0.00255 -0.00611
Sn4 0.00443 0.00458 0.00254
Sn5 -0.00242 0.00056 0.00853
Sn6 0.05411 0.02881 -0.09703

F15 moved by 0.01500 0.00000 -0.00003
F1 -0.00017 0.00110 -0.00195
F2 0.00075 0.00054 0.00173
F3 0.00196 0.00208 0.00255
F4 0.00024 0.00075 0.00141
F5 -0.00068 0.00014 0.00180
F6 -0.00128 -0.00335 -0.00263
F7 0.01523 -0.01149 0.00697
F8 0.00308 0.00058 -0.00350
F9 0.00544 0.00408 -0.00330
F10 -0.00099 -0.00031 0.00149
F11 0.00001 -0.00065 0.00184
F12 -0.00124 -0.00261 0.00268
F13 0.00168 0.00014 0.00494
F14 0.00005 -0.00040 0.00292
F15 -0.13457 -0.02843 -0.08559
F16 -0.00202 0.00085 -0.00157
F17 0.00059 -0.00101 -0.00337
F18 0.01388 0.00689 -0.00086
K1 0.01598 -0.00328 0.00339
K2 0.00450 0.00127 -0.00431
Rb1 0.00149 -0.00368 -0.00099
Rb2 -0.00018 0.00022 -0.00004
Ag1 0.00133 -0.00010 -0.00160
Ag2 -0.00014 0.00013 -0.00014
Sn1 -0.00464 -0.00390 0.00173
Sn2 -0.00556 0.00354 0.00699
Sn3 -0.00014 -0.00021 -0.00561
Sn4 0.00314 0.00408 0.00073
Sn5 0.08307 0.03266 0.08127
Sn6 -0.00075 0.00033 -0.00698

F15 moved by -0.01500 0.00000 0.00003
F1 0.00125 0.00043 0.00031
F2 -0.00045 0.00114 -0.00017
F3 0.00081 0.00145 0.00146
F4 0.00056 0.00025 -0.00094
F5 0.00024 -0.00034 -0.00043
F6 -0.00072 0.00234 0.00081
F7 -0.01742 0.01173 -0.00897
F8 0.00318 0.00015 -0.00165
F9 -0.00404 -0.00306 0.00170
F10 -0.00207 -0.00138 0.00051
F11 0.00100 -0.00237 -0.00171
F12 -0.00121 -0.00190 0.00143
F13 -0.00044 0.00112 -0.00350
F14 -0.00144 -0.00012 -0.00099
F15 0.13657 0.03051 0.08972
F16 0.00593 -0.00255 0.00149
F17 -0.00533 0.00025 -0.00024
F18 -0.01397 -0.00723 -0.00045
K1 -0.01415 0.00360 -0.00356
K2 -0.00503 -0.00167 0.00496
Rb1 -0.00153 0.00305 -0.00172
Rb2 0.00076 -0.00055 0.00166
Ag1 -0.00192 0.00094 0.00329
Ag2 -0.00036 -0.00027 0.00057
Sn1 -0.00418 -0.00082 0.00029
Sn2 0.00463 -0.00411 -0.00059
Sn3 -0.00025 0.00055 0.00136
Sn4 0.00471 0.00214 -0.00244
Sn5 -0.08788 -0.03342 -0.08363
Sn6 0.00277 0.00012 0.00140

F15 moved by 0.00545 0.01398 -0.00003
F1 0.00020 0.00060 -0.00180
F2 0.00024 0.00114 0.00151
F3 0.00172 0.00201 0.00220
F4 0.00039 0.00137 0.00337
F5 -0.00003 0.00050 0.00217
F6 -0.00263 -0.00016 -0.00189
F7 -0.00667 -0.00088 -0.00449
F8 0.00327 0.00094 -0.00465
F9 0.00452 0.00366 -0.00286
F10 -0.00132 -0.00017 0.00134
F11 0.00044 -0.00122 0.00157
F12 -0.00124 -0.00252 0.00256
F13 0.00053 0.00016 0.00148
F14 -0.00047 -0.00064 0.00182
F15 -0.07562 -0.07243 -0.06637
F16 0.00332 0.01538 0.00803
F17 0.00021 -0.00092 -0.00219
F18 0.01187 0.00586 -0.00040
K1 -0.00031 0.00167 0.00011
K2 0.00266 0.00273 -0.00339
Rb1 -0.00024 0.00771 -0.00028
Rb2 0.00042 -0.00079 0.00022
Ag1 0.00124 -0.00030 -0.00104
Ag2 -0.00019 -0.00014 0.00018
Sn1 -0.00523 -0.00388 0.00236
Sn2 0.00170 -0.00564 0.00682
Sn3 -0.00083 -0.00090 -0.00627
Sn4 0.00332 0.00382 -0.00081
Sn5 0.05816 0.04236 0.06526
Sn6 0.00058 0.00067 -0.00457

F15 moved by -0.00545 -0.01398 0.00003
F1 0.00090 0.00091 0.00015
F2 0.00005 0.00056 0.00005
F3 0.00105 0.00152 0.00180
F4 0.00040 -0.00035 -0.00284
F5 -0.00040 -0.00070 -0.00076
F6 0.00062 -0.00082 0.00008
F7 0.00510 0.00058 0.00283
F8 0.00300 -0.00019 -0.00054
F9 -0.00307 -0.00270 0.00127
F10 -0.00174 -0.00151 0.00066
F11 0.00059 -0.00182 -0.00143
F12 -0.00122 -0.00200 0.00156
F13 0.00071 0.00112 -0.00008
F14 -0.00094 0.00012 0.00006
F15 0.07763 0.07164 0.06854
F16 0.00057 -0.01775 -0.00849
F17 -0.00498 0.00015 -0.00139
F18 -0.01195 -0.00596 -0.00090
K1 0.00048 -0.00090 -0.00060
K2 -0.00320 -0.00305 0.00397
Rb1 0.00018 -0.00737 -0.00236
Rb2 0.00016 0.00047 0.00139
Ag1 -0.00183 0.00115 0.00271
Ag2 -0.00031 0.00000 0.00025
Sn1 -0.00361 -0.00085 -0.00030
Sn2 -0.00277 0.00521 -0.00044
Sn3 0.00043 0.00123 0.00197
Sn4 0.00454 0.00241 -0.00092
Sn5 -0.06185 -0.04088 -0.06527
Sn6 0.00145 -0.00023 -0.00096

F15 moved by 0.00150 0.00439 0.01426
F1 0.00005 0.00106 -0.00077
F2 0.00065 0.00077 0.00301
F3 0.00263 0.00231 0.00536
F4 0.00130 0.00437 0.00602
F5 -0.00137 -0.00162 0.00384
F6 -0.00242 -0.00165 -0.00354
F7 -0.00045 -0.00245 -0.00499
F8 0.00316 0.00039 -0.00382
F9 0.00358 0.00287 -0.00424
F10 -0.00093 0.00064 0.00250
F11 0.00026 -0.00022 0.00348
F12 -0.00158 -0.00315 0.00402
F13 0.00461 -0.00026 0.00680
F14 -0.00236 -0.00077 0.00372
F15 -0.10209 -0.05729 -0.12532
F16 0.00150 0.00895 -0.00007
F17 0.00307 -0.00101 -0.00147
F18 0.00285 0.00130 -0.01043
K1 -0.00127 0.00103 0.00231
K2 0.00033 0.00055 0.00225
Rb1 -0.00015 -0.00067 0.00152
Rb2 0.00029 -0.00013 -0.00019
Ag1 0.00314 -0.00006 -0.00244
Ag2 0.00021 -0.00057 -0.00036
Sn1 -0.00576 -0.00404 -0.00070
Sn2 0.00039 -0.00152 0.00855
Sn3 -0.00121 -0.00157 -0.01163
Sn4 0.00332 0.00285 -0.00380
Sn5 0.08955 0.04934 0.13068
Sn6 -0.00133 0.00054 -0.01032

F15 moved by -0.00150 -0.00439 -0.01426
F1 0.00104 0.00045 -0.00085
F2 -0.00037 0.00093 -0.00146
F3 0.00013 0.00123 -0.00133
F4 -0.00053 -0.00331 -0.00548
F5 0.00094 0.00141 -0.00249
F6 0.00043 0.00068 0.00174
F7 -0.00107 0.00220 0.00336
F8 0.00308 0.00033 -0.00132
F9 -0.00223 -0.00195 0.00266
F10 -0.00214 -0.00235 -0.00051
F11 0.00078 -0.00282 -0.00335
F12 -0.00089 -0.00137 0.00010
F13 -0.00332 0.00150 -0.00533
F14 0.00094 0.00025 -0.00185
F15 0.10957 0.06021 0.13071
F16 0.00241 -0.01093 -0.00005
F17 -0.00791 0.00027 -0.00210
F18 -0.00257 -0.00133 0.00931
K1 0.00148 -0.00027 -0.00278
K2 -0.00100 -0.00099 -0.00139
Rb1 0.00009 0.00016 -0.00422
Rb2 0.00030 -0.00019 0.00184
Ag1 -0.00380 0.00088 0.00411
Ag2 -0.00072 0.00044 0.00077
Sn1 -0.00307 -0.00064 0.00270
Sn2 -0.00140 0.00106 -0.00226
Sn3 0.00081 0.00187 0.00734
Sn4 0.00456 0.00336 0.00204
Sn5 -0.09891 -0.05101 -0.13468
Sn6 0.00333 -0.00010 0.00475

F16 moved by 0.01500 0.00000 -0.00003
F1 -0.00187 0.00106 -0.00059
F2 0.00101 0.00002 0.00050
F3 0.00190 0.00171 0.00223
F4 0.00089 0.00048 -0.00016
F5 -0.00058 0.00010 0.00008
F6 0.01495 -0.00667 0.00274
F7 0.00979 -0.01382 0.00089
F8 0.00533 0.00006 -0.00131
F9 -0.00231 -0.00442 0.00146
F10 -0.00098 -0.00039 0.00115
F11 -0.00070 0.00004 -0.00011
F12 -0.00088 -0.00210 0.00175
F13 0.00014 0.00075 0.00044
F14 0.00010 -0.00031 0.00012
F15 -0.00443 0.00261 -0.00148
F16 -0.04992 0.03327 0.00528
F17 -0.00114 -0.00230 -0.00198
F18 0.01522 -0.01276 -0.00627
K1 -0.00243 -0.00110 -0.00133
K2 0.00042 0.00023 0.00150
Rb1 0.00182 0.00008 -0.00224
Rb2 0.00037 0.00036 -0.00053
Ag1 0.00053 -0.00279 -0.00072
Ag2 0.00116 -0.00304 0.00042
Sn1 -0.00373 -0.00297 -0.00091
Sn2 0.00425 0.00629 -0.00820
Sn3 -0.00050 0.00050 -0.00246
Sn4 0.00358 0.00206 -0.00034
Sn5 0.00776 0.00267 0.01182
Sn6 0.00025 0.00035 -0.00175

F16 moved by -0.01500 0.00000 0.00003
F1 0.00296 0.00045 -0.00105
F2 -0.00072 0.00167 0.00106
F3 0.00086 0.00182 0.00177
F4 -0.00009 0.00054 0.00067
F5 0.00015 -0.00030 0.00129
F6 -0.01634 0.00547 -0.00432
F7 -0.01140 0.01352 -0.00267
F8 0.00093 0.00066 -0.00387
F9 0.00356 0.00546 -0.00302
F10 -0.00206 -0.00130 0.00086
F11 0.00172 -0.00307 0.00023
F12 -0.00158 -0.00241 0.00235
F13 0.00110 0.00052 0.00098
F14 -0.00151 -0.00021 0.00177
F15 0.00352 -0.00342 0.00048
F16 0.05350 -0.03486 -0.00557
F17 -0.00361 0.00152 -0.00160
F18 -0.01548 0.01312 0.00537
K1 0.00272 0.00181 0.00085
K2 -0.00092 -0.00056 -0.00101
Rb1 -0.00217 -0.00081 -0.00033
Rb2 0.00023 -0.00069 0.00215
Ag1 -0.00109 0.00362 0.00241
Ag2 -0.00169 0.00287 -0.00001
Sn1 -0.00510 -0.00174 0.00297
Sn2 -0.00431 -0.00775 0.01412
Sn3 0.00009 -0.00017 -0.00179
Sn4 0.00428 0.00416 -0.00140
Sn5 -0.00934 -0.00002 -0.00892
Sn6 0.00178 0.00009 -0.00378

F16 moved by 0.00545 0.01398 -0.00003
F1 0.00179 0.00162 -0.00111
F2 -0.00028 0.00138 0.00057
F3 0.00195 0.00253 0.00266
F4 0.00005 0.00072 -0.00112
F5 0.00029 -0.00013 -0.00097
F6 -0.00020 -0.00444 -0.00174
F7 -0.00964 0.01472 0.00070
F8 0.00186 0.00132 -0.00063
F9 -0.00588 0.01927 -0.00512
F10 -0.00115 -0.00280 0.00029
F11 0.00158 -0.00276 -0.00034
F12 -0.00135 -0.00200 0.00175
F13 0.00111 0.00057 0.00150
F14 -0.00102 -0.00005 0.00138
F15 -0.00030 0.01702 0.00394
F16 0.01555 -0.07175 0.01089
F17 -0.00558 0.00086 -0.00244
F18 -0.00530 -0.00181 0.00187
K1 -0.00202 -0.00121 -0.00131
K2 0.00028 -0.00005 -0.00122
Rb1 0.00066 0.00086 -0.00191
Rb2 0.00090 0.00011 0.00221
Ag1 -0.00344 0.00375 0.00194
Ag2 -0.00243 0.00125 -0.00068
Sn1 -0.00588 -0.00234 -0.00198
Sn2 0.01364 -0.00300 0.00887
Sn3 -0.00002 -0.00050 0.00056
Sn4 0.00417 0.00366 0.00073
Sn5 -0.00023 0.02337 -0.01563
Sn6 0.00087 -0.00019 -0.00366

F16 moved by -0.00545 -0.01398 0.00003
F1 -0.00069 -0.00010 -0.00052
F2 0.00056 0.00033 0.00098
F3 0.00080 0.00100 0.00134
F4 0.00074 0.00030 0.00164
F5 -0.00072 -0.00007 0.00233
F6 -0.00192 0.00350 -0.00006
F7 0.00794 -0.01487 -0.00249
F8 0.00439 -0.00058 -0.00454
F9 0.00747 -0.01897 0.00385
F10 -0.00191 0.00109 0.00170
F11 -0.00055 -0.00028 0.00047
F12 -0.00110 -0.00251 0.00235
F13 0.00014 0.00070 -0.00008
F14 -0.00040 -0.00048 0.00052
F15 -0.00059 -0.01705 -0.00469
F16 -0.01044 0.06842 -0.01104
F17 0.00077 -0.00159 -0.00115
F18 0.00557 0.00159 -0.00312
K1 0.00226 0.00199 0.00082
K2 -0.00076 -0.00027 0.00170
Rb1 -0.00098 -0.00164 -0.00065
Rb2 -0.00031 -0.00045 -0.00057
Ag1 0.00280 -0.00291 -0.00026
Ag2 0.00193 -0.00136 0.00111
Sn1 -0.00296 -0.00237 0.00404
Sn2 -0.01433 0.00202 -0.00260
Sn3 -0.00038 0.00082 -0.00481
Sn4 0.00369 0.00256 -0.00246
Sn5 -0.00219 -0.01949 0.01806
Sn6 0.00116 0.00063 -0.00187

F16 moved by 0.00150 0.00439 0.01426
F1 0.00080 0.00134 -0.00115
F2 -0.00005 0.00159 0.00249
F3 0.00233 0.00262 0.00372
F4 0.00096 0.00125 0.00202
F5 -0.00180 -0.00136 0.00407
F6 0.00556 -0.00607 -0.00431
F7 -0.00442 0.00378 -0.00738
F8 0.00201 0.00030 -0.00305
F9 0.00257 -0.00259 -0.00491
F10 -0.00102 -0.00187 0.00102
F11 0.00068 -0.00219 0.00142
F12 -0.00139 -0.00232 0.00300
F13 0.00254 0.00145 0.00400
F14 -0.00185 -0.00089 0.00348
F15 -0.00179 0.01414 -0.00175
F16 0.01159 -0.01416 -0.03532
F17 -0.00241 0.00067 -0.00308
F18 -0.01071 0.00740 -0.00129
K1 -0.00222 -0.00127 -0.00056
K2 0.00079 -0.00181 -0.00339
Rb1 0.00141 0.00095 0.00017
Rb2 -0.00075 0.00118 -0.00160
Ag1 -0.00054 -0.00077 0.00268
Ag2 -0.00209 0.00056 0.00270
Sn1 -0.00655 -0.00302 0.00027
Sn2 -0.01085 0.01488 0.02844
Sn3 0.00059 0.00037 -0.00583
Sn4 0.00461 0.00391 -0.00073
Sn5 0.01177 -0.01814 0.02201
Sn6 0.00020 0.00003 -0.00715

F16 moved by -0.00150 -0.00439 -0.01426
F1 0.00028 0.00015 -0.00046
F2 0.00034 0.00009 -0.00094
F3 0.00039 0.00089 0.00026
F4 -0.00016 -0.00023 -0.00153
F5 0.00134 0.00113 -0.00268
F6 -0.00753 0.00509 0.00249
F7 0.00282 -0.00411 0.00560
F8 0.00424 0.00043 -0.00209
F9 -0.00124 0.00361 0.00332
F10 -0.00206 0.00021 0.00100
F11 0.00034 -0.00083 -0.00129
F12 -0.00107 -0.00220 0.00112
F13 -0.00128 -0.00017 -0.00257
F14 0.00044 0.00038 -0.00160
F15 0.00094 -0.01447 0.00075
F16 -0.00816 0.01251 0.03496
F17 -0.00234 -0.00142 -0.00048
F18 0.01073 -0.00744 0.00000
K1 0.00246 0.00201 0.00010
K2 -0.00126 0.00144 0.00383
Rb1 -0.00145 -0.00150 -0.00287
Rb2 0.00132 -0.00148 0.00322
Ag1 -0.00005 0.00162 -0.00104
Ag2 0.00163 -0.00068 -0.00239
Sn1 -0.00227 -0.00170 0.00166
Sn2 0.01027 -0.01571 -0.02203
Sn3 -0.00098 -0.00002 0.00157
Sn4 0.00325 0.00230 -0.00103
Sn5 -0.01281 0.01972 -0.01850
Sn6 0.00182 0.00040 0.00161

F17 moved by 0.01500 0.00000 -0.00003
F1 0.00959 -0.00412 0.00457
F2 -0.00036 0.00139 0.00196
F3 0.00114 0.00089 0.00169
F4 0.00070 0.00107 0.00138
F5 -0.00042 -0.00039 0.00150
F6 -0.00098 -0.00026 -0.00044
F7 0.00186 0.00375 0.00066
F8 0.00429 0.00010 -0.00385
F9 0.00044 0.00022 -0.00147
F10 -0.00150 -0.00573 -0.00471
F11 0.00144 -0.00176 0.00080
F12 -0.00500 -0.00481 0.00135
F13 0.00155 0.00082 0.00245
F14 -0.00141 -0.00059 0.00205
F15 0.00255 0.00133 0.00452
F16 0.00321 -0.00485 0.00097
F17 -0.07918 -0.02535 -0.07781
F18 0.00218 -0.00062 0.00107
K1 0.00202 0.00045 -0.00232
K2 -0.00036 -0.00011 -0.00100
Rb1 -0.00042 -0.00005 -0.00200
Rb2 0.00040 -0.00022 -0.00039
Ag1 -0.00382 0.00194 0.00127
Ag2 -0.00110 -0.00499 0.00145
Sn1 -0.00801 0.00287 0.00198
Sn2 0.00185 -0.00495 0.00425
Sn3 0.00009 -0.00009 -0.00276
Sn4 0.07700 0.03955 0.07439
Sn5 -0.00955 0.00366 -0.00653
Sn6 0.00180 0.00083 -0.00502

F17 moved by -0.01500 0.00000 0.00003
F1 -0.00868 0.00585 -0.00642
F2 0.00064 0.00031 -0.00041
F3 0.00160 0.00264 0.00230
F4 0.00009 -0.00004 -0.00088
F5 -0.00001 0.00018 -0.00012
F6 -0.00101 -0.00071 -0.00138
F7 -0.00343 -0.00382 -0.00229
F8 0.00196 0.00066 -0.00131
F9 0.00091 0.00070 -0.00011
F10 -0.00158 0.00406 0.00672
F11 -0.00041 -0.00129 -0.00069
F12 0.00256 0.00034 0.00279
F13 -0.00030 0.00045 -0.00103
F14 -0.00001 0.00007 -0.00016
F15 -0.00340 -0.00194 -0.00540
F16 0.00073 0.00292 -0.00110
F17 0.07585 0.02600 0.07828
F18 -0.00197 0.00051 -0.00226
K1 -0.00175 0.00029 0.00190
K2 -0.00012 -0.00023 0.00146
Rb1 0.00035 -0.00053 -0.00071
Rb2 0.00018 -0.00010 0.00201
Ag1 0.00321 -0.00107 0.00043
Ag2 0.00058 0.00481 -0.00104
Sn1 -0.00080 -0.00763 0.00007
Sn2 -0.00278 0.00447 0.00213
Sn3 -0.00047 0.00041 -0.00147
Sn4 -0.07057 -0.03501 -0.08011
Sn5 0.00836 -0.00192 0.00932
Sn6 0.00023 -0.00038 -0.00052

F17 moved by 0.00545 0.01398 -0.00003
F1 -0.00463 0.00263 -0.00480
F2 0.00009 0.00094 0.00188
F3 0.00080 0.00173 0.00143
F4 0.00080 0.00098 0.00154
F5 -0.00063 -0.00036 0.00165
F6 0.00099 0.00127 0.00197
F7 0.00367 0.00272 0.00091
F8 0.00392 0.00142 -0.00337
F9 0.00099 0.00249 -0.00007
F10 -0.00289 0.00193 0.00405
F11 0.00099 -0.00121 0.00079
F12 -0.00559 -0.00627 -0.00039
F13 0.00133 0.00087 0.00217
F14 -0.00109 -0.00056 0.00181
F15 0.00004 -0.00004 0.00081
F16 0.00059 -0.00037 0.00093
F17 -0.05365 -0.04888 -0.07460
F18 -0.00022 -0.00065 -0.00081
K1 0.00100 0.00211 -0.00237
K2 -0.00027 -0.00013 -0.00059
Rb1 0.00011 -0.00084 -0.00185
Rb2 0.00030 -0.00020 -0.00054
Ag1 -0.00332 0.00205 0.00098
Ag2 -0.00031 -0.00469 0.00247
Sn1 -0.00294 -0.00570 0.00283
Sn2 -0.00183 -0.01088 -0.00097
Sn3 0.00030 0.00025 -0.00367
Sn4 0.06558 0.05377 0.07200
Sn5 -0.00541 0.00514 0.00001
Sn6 0.00127 0.00048 -0.00420

F17 moved by -0.00545 -0.01398 0.00003
F1 0.00578 -0.00117 0.00323
F2 0.00019 0.00076 -0.00033
F3 0.00195 0.00179 0.00256
F4 -0.00001 0.00004 -0.00104
F5 0.00019 0.00015 -0.00027
F6 -0.00294 -0.00223 -0.00368
F7 -0.00516 -0.00281 -0.00251
F8 0.00236 -0.00069 -0.00180
F9 0.00035 -0.00153 -0.00147
F10 -0.00015 -0.00362 -0.00214
F11 0.00004 -0.00182 -0.00068
F12 0.00318 0.00179 0.00449
F13 -0.00008 0.00040 -0.00075
F14 -0.00032 0.00003 0.00007
F15 -0.00095 -0.00061 -0.00184
F16 0.00325 -0.00139 -0.00106
F17 0.05047 0.04823 0.07421
F18 0.00039 0.00058 -0.00045
K1 -0.00073 -0.00135 0.00193
K2 -0.00022 -0.00021 0.00107
Rb1 -0.00018 0.00026 -0.00086
Rb2 0.00028 -0.00012 0.00216
Ag1 0.00272 -0.00120 0.00072
Ag2 -0.00021 0.00449 -0.00204
Sn1 -0.00589 0.00102 -0.00080
Sn2 0.00087 0.01024 0.00713
Sn3 -0.00069 0.00007 -0.00057
Sn4 -0.05952 -0.04769 -0.07697
Sn5 0.00426 -0.00338 0.00303
Sn6 0.00076 -0.00003 -0.00132

F17 moved by 0.00150 0.00439 0.01426
F1 0.00397 -0.00084 -0.00270
F2 0.00003 0.00072 0.00295
F3 0.00067 0.00159 0.00185
F4 0.00107 0.00144 0.00275
F5 -0.00091 -0.00076 0.00303
F6 -0.00150 -0.00211 -0.00020
F7 0.00520 0.00451 -0.00027
F8 0.00474 0.00077 -0.00528
F9 0.00203 0.00591 -0.00070
F10 -0.00438 0.00687 0.00511
F11 0.00098 -0.00106 0.00166
F12 -0.00050 -0.00304 0.00650
F13 0.00151 0.00069 0.00462
F14 -0.00137 -0.00065 0.00428
F15 -0.00183 -0.00009 0.00023
F16 0.00133 -0.00128 -0.00089
F17 -0.08811 -0.06019 -0.15093
F18 0.00603 -0.00104 0.00076
K1 0.00139 0.00122 -0.00321
K2 -0.00044 -0.00014 -0.00203
Rb1 -0.00012 -0.00023 -0.00236
Rb2 0.00023 -0.00041 -0.00236
Ag1 -0.00343 0.00248 0.00181
Ag2 -0.00072 -0.00668 0.00189
Sn1 -0.00424 -0.00407 0.00443
Sn2 -0.00109 -0.01177 0.00747
Sn3 0.00051 -0.00002 -0.00597
Sn4 0.09184 0.06224 0.13220
Sn5 -0.01441 0.00452 0.00358
Sn6 0.00154 0.00142 -0.00825

F17 moved by -0.00150 -0.00439 -0.01426
F1 -0.00287 0.00237 0.00114
F2 0.00026 0.00099 -0.00138
F3 0.00208 0.00193 0.00215
F4 -0.00027 -0.00041 -0.00225
F5 0.00047 0.00054 -0.00165
F6 -0.00049 0.00113 -0.00163
F7 -0.00660 -0.00451 -0.00136
F8 0.00151 -0.00003 0.00013
F9 -0.00070 -0.00485 -0.00081
F10 0.00146 -0.00887 -0.00332
F11 0.00004 -0.00197 -0.00154
F12 -0.00200 -0.00144 -0.00262
F13 -0.00025 0.00059 -0.00317
F14 -0.00004 0.00012 -0.00236
F15 0.00091 -0.00057 -0.00130
F16 0.00257 -0.00052 0.00071
F17 0.09163 0.06410 0.15744
F18 -0.00573 0.00090 -0.00193
K1 -0.00118 -0.00048 0.00302
K2 -0.00006 -0.00020 0.00249
Rb1 0.00006 -0.00035 -0.00034
Rb2 0.00036 0.00009 0.00399
Ag1 0.00285 -0.00163 -0.00012
Ag2 0.00021 0.00653 -0.00147
Sn1 -0.00462 -0.00059 -0.00245
Sn2 0.00009 0.01107 -0.00104
Sn3 -0.00090 0.00034 0.00170
Sn4 -0.09236 -0.06053 -0.14430
Sn5 0.01309 -0.00275 -0.00039
Sn6 0.00048 -0.00097 0.00267

F18 moved by 0.01500 0.00000 -0.00003
F1 0.00183 0.00063 -0.00092
F2 -0.00015 0.00136 -0.00109
F3 0.00087 0.00164 0.00157
F4 0.00000 0.00082 -0.00068
F5 -0.00048 -0.00011 -0.00011
F6 0.00324 0.00312 0.00140
F7 -0.00455 0.00075 0.00067
F8 0.00290 0.00141 -0.00149
F9 0.00031 -0.00190 0.00078
F10 -0.00184 -0.00115 0.00091
F11 0.00130 -0.00217 -0.00081
F12 -0.00099 -0.00194 0.00165
F13 0.00141 0.00060 -0.00097
F14 0.00002 -0.00068 -0.00307
F15 0.01362 0.00717 -0.00141
F16 0.01750 -0.01294 -0.00947
F17 -0.00032 -0.00150 0.00448
F18 -0.12948 -0.03272 0.08996
K1 0.01696 -0.00428 -0.00310
K2 0.00498 0.00171 0.00556
Rb1 0.00121 -0.00304 -0.00176
Rb2 -0.00018 0.00012 0.00153
Ag1 -0.00119 0.00185 0.00324
Ag2 -0.00029 -0.00019 0.00050
Sn1 -0.00355 -0.00234 0.00055
Sn2 -0.00468 0.00261 -0.00091
Sn3 0.00056 -0.00084 0.00106
Sn4 0.00160 0.00252 -0.00372
Sn5 0.07951 0.03933 -0.08551
Sn6 -0.00015 0.00016 0.00114

F18 moved by -0.01500 0.00000 0.00003
F1 -0.00076 0.00088 -0.00071
F2 0.00045 0.00033 0.00265
F3 0.00189 0.00189 0.00243
F4 0.00079 0.00019 0.00117
F5 0.00004 -0.00009 0.00146
F6 -0.00528 -0.00419 -0.00324
F7 0.00288 -0.00108 -0.00234
F8 0.00336 -0.00068 -0.00366
F9 0.00105 0.00287 -0.00236
F10 -0.00123 -0.00054 0.00109
F11 -0.00028 -0.00085 0.00094
F12 -0.00147 -0.00258 0.00246
F13 -0.00016 0.00067 0.00244
F14 -0.00142 0.00017 0.00499
F15 -0.01423 -0.00754 0.00031
F16 -0.01318 0.01074 0.00901
F17 -0.00449 0.00076 -0.00814
F18 0.12835 0.02984 -0.08663
K1 -0.01829 0.00555 0.00290
K2 -0.00541 -0.00199 -0.00488
Rb1 -0.00129 0.00255 -0.00095
Rb2 0.00077 -0.00044 0.00009
Ag1 0.00059 -0.00101 -0.00156
Ag2 -0.00021 0.00005 -0.00008
Sn1 -0.00527 -0.00237 0.00147
Sn2 0.00364 -0.00301 0.00729
Sn3 -0.00096 0.00117 -0.00531
Sn4 0.00627 0.00371 0.00202
Sn5 -0.07833 -0.03532 0.08385
Sn6 0.00216 0.00027 -0.00672

F18 moved by 0.00545 0.01398 -0.00003
F1 0.00130 0.00104 -0.00092
F2 0.00038 0.00066 -0.00111
F3 0.00096 0.00155 0.00162
F4 0.00053 0.00108 -0.00128
F5 -0.00035 0.00076 -0.00266
F6 0.00269 0.00302 0.00119
F7 -0.00112 0.02040 -0.00997
F8 0.00289 0.00147 -0.00034
F9 -0.00120 0.00078 0.00027
F10 -0.00157 -0.00142 0.00087
F11 0.00070 -0.00141 -0.00079
F12 -0.00097 -0.00190 0.00142
F13 0.00084 0.00030 -0.00021
F14 -0.00090 -0.00068 0.00024
F15 0.01132 0.00571 -0.00127
F16 -0.00456 -0.00215 0.00422
F17 -0.00216 -0.00120 -0.00026
F18 -0.07735 -0.08545 0.07956
K1 -0.00087 0.00165 -0.00040
K2 0.00339 0.00307 0.00498
Rb1 -0.00017 0.00884 -0.00226
Rb2 0.00036 -0.00081 0.00143
Ag1 -0.00090 0.00129 0.00320
Ag2 -0.00010 -0.00027 0.00049
Sn1 -0.00315 -0.00243 -0.00083
Sn2 0.00304 -0.00699 0.00069
Sn3 -0.00035 -0.00136 0.00264
Sn4 0.00276 0.00314 -0.00179
Sn5 0.06391 0.05042 -0.07814
Sn6 0.00064 0.00089 -0.00061

F18 moved by -0.00545 -0.01398 0.00003
F1 -0.00022 0.00046 -0.00071
F2 -0.00009 0.00105 0.00268
F3 0.00180 0.00198 0.00239
F4 0.00026 -0.00007 0.00181
F5 -0.00007 -0.00097 0.00407
F6 -0.00477 -0.00402 -0.00302
F7 -0.00059 -0.01986 0.00790
F8 0.00338 -0.00074 -0.00486
F9 0.00258 0.00016 -0.00185
F10 -0.00150 -0.00026 0.00113
F11 0.00032 -0.00162 0.00092
F12 -0.00149 -0.00262 0.00270
F13 0.00041 0.00097 0.00163
F14 -0.00050 0.00016 0.00162
F15 -0.01194 -0.00633 0.00020
F16 0.00836 0.00045 -0.00430
F17 -0.00262 0.00044 -0.00330
F18 0.07453 0.08517 -0.07685
K1 0.00125 -0.00095 -0.00009
K2 -0.00382 -0.00343 -0.00437
Rb1 0.00009 -0.01044 -0.00039
Rb2 0.00023 0.00049 0.00018
Ag1 0.00030 -0.00045 -0.00152
Ag2 -0.00041 0.00012 -0.00006
Sn1 -0.00569 -0.00228 0.00289
Sn2 -0.00390 0.00645 0.00571
Sn3 -0.00005 0.00169 -0.00695
Sn4 0.00510 0.00308 0.00006
Sn5 -0.06236 -0.04818 0.07729
Sn6 0.00138 -0.00046 -0.00493

F18 moved by 0.00150 0.00439 0.01426
F1 -0.00088 0.00005 0.00018
F2 -0.00003 0.00028 0.00376
F3 0.00218 0.00201 0.00510
F4 0.00165 0.00257 0.00236
F5 -0.00101 -0.00333 0.00472
F6 -0.00163 -0.00109 -0.00312
F7 -0.00051 0.00257 -0.00666
F8 0.00267 -0.00018 -0.00224
F9 0.00110 0.00179 -0.00283
F10 -0.00197 0.00002 0.00195
F11 -0.00018 -0.00078 0.00192
F12 -0.00184 -0.00326 0.00393
F13 0.00258 0.00069 0.00295
F14 -0.00467 0.00025 0.00726
F15 0.00278 0.00177 -0.01065
F16 -0.00579 0.00355 -0.00009
F17 -0.00079 -0.00140 0.00000
F18 0.05992 0.01943 -0.10367
K1 0.00072 0.00040 0.00194
K2 0.00229 0.00172 0.00622
Rb1 0.00008 0.00589 0.00094
Rb2 0.00037 -0.00059 0.00020
Ag1 -0.00019 -0.00159 -0.00260
Ag2 -0.00005 -0.00042 -0.00037
Sn1 -0.00471 -0.00262 -0.00200
Sn2 0.00097 -0.00248 0.00685
Sn3 -0.00013 0.00191 -0.00961
Sn4 0.00417 0.00280 -0.00312
Sn5 -0.05997 -0.03077 0.10643
Sn6 0.00284 0.00080 -0.00977

F18 moved by -0.00150 -0.00439 -0.01426
F1 0.00197 0.00147 -0.00182
F2 0.00031 0.00141 -0.00218
F3 0.00059 0.00152 -0.00106
F4 -0.00085 -0.00153 -0.00187
F5 0.00058 0.00308 -0.00333
F6 -0.00034 0.00011 0.00133
F7 -0.00118 -0.00291 0.00498
F8 0.00358 0.00091 -0.00291
F9 0.00025 -0.00086 0.00125
F10 -0.00109 -0.00171 0.00006
F11 0.00120 -0.00225 -0.00179
F12 -0.00062 -0.00127 0.00019
F13 -0.00130 0.00058 -0.00153
F14 0.00319 -0.00074 -0.00528
F15 -0.00371 -0.00245 0.00969
F16 0.00977 -0.00537 0.00000
F17 -0.00405 0.00069 -0.00364
F18 -0.06344 -0.02182 0.10388
K1 -0.00033 0.00030 -0.00242
K2 -0.00235 -0.00185 -0.00500
Rb1 -0.00014 -0.00646 -0.00357
Rb2 0.00021 0.00026 0.00145
Ag1 -0.00038 0.00245 0.00428
Ag2 -0.00046 0.00029 0.00078
Sn1 -0.00414 -0.00210 0.00399
Sn2 -0.00197 0.00201 -0.00055
Sn3 -0.00027 -0.00156 0.00532
Sn4 0.00369 0.00343 0.00139
Sn5 0.06204 0.03469 -0.10585
Sn6 -0.00079 -0.00035 0.00418

K1 moved by 0.01500 0.00000 -0.00003
F1 0.00061 0.00065 -0.00113
F2 0.00068 0.00139 -0.00047
F3 0.00124 0.00182 0.00193
F4 -0.00018 0.00092 0.00052
F5 -0.00081 0.00020 0.00062
F6 0.00002 0.00141 -0.00098
F7 -0.00336 -0.00202 0.00141
F8 0.00289 0.00061 -0.00244
F9 0.00160 0.00222 -0.00102
F10 -0.00158 -0.00075 0.00111
F11 0.00105 -0.00102 0.00117
F12 -0.00108 -0.00229 0.00228
F13 0.00543 0.00198 0.00055
F14 0.00412 0.00140 0.00159
F15 0.01380 -0.00639 -0.00174
F16 -0.00063 -0.00218 -0.00185
F17 -0.00049 -0.00018 -0.00072
F18 0.01860 -0.00833 0.00040
K1 -0.06082 0.00623 0.00031
K2 0.00618 -0.00010 0.00016
Rb1 0.00200 -0.00527 -0.00129
Rb2 -0.00014 0.00264 0.00076
Ag1 -0.00056 0.00036 0.00069
Ag2 -0.00024 -0.00002 0.00021
Sn1 -0.00396 -0.00269 0.00097
Sn2 -0.00231 0.00624 0.00315
Sn3 0.00076 -0.00123 -0.00227
Sn4 0.00216 0.00295 -0.00166
Sn5 0.02088 0.00259 0.00042
Sn6 -0.00585 -0.00115 -0.00268

K1 moved by -0.01500 0.00000 0.00003
F1 0.00047 0.00087 -0.00050
F2 -0.00037 0.00030 0.00202
F3 0.00152 0.00171 0.00207
F4 0.00098 0.00008 -0.00004
F5 0.00038 -0.00040 0.00073
F6 -0.00197 -0.00233 -0.00083
F7 0.00171 0.00177 -0.00311
F8 0.00337 0.00012 -0.00271
F9 -0.00027 -0.00136 -0.00056
F10 -0.00148 -0.00094 0.00089
F11 -0.00004 -0.00200 -0.00105
F12 -0.00139 -0.00223 0.00183
F13 -0.00425 -0.00075 0.00105
F14 -0.00544 -0.00187 0.00049
F15 -0.01631 0.00620 0.00046
F16 0.00453 0.00041 0.00173
F17 -0.00428 -0.00058 -0.00292
F18 -0.01668 0.00769 -0.00190
K1 0.06096 -0.00537 -0.00049
K2 -0.00666 -0.00024 0.00039
Rb1 -0.00207 0.00471 -0.00142
Rb2 0.00072 -0.00296 0.00086
Ag1 -0.00005 0.00049 0.00100
Ag2 -0.00026 -0.00012 0.00021
Sn1 -0.00486 -0.00203 0.00105
Sn2 0.00132 -0.00672 0.00324
Sn3 -0.00115 0.00156 -0.00195
Sn4 0.00571 0.00328 -0.00003
Sn5 -0.02199 -0.00090 0.00241
Sn6 0.00786 0.00160 -0.00293

K1 moved by 0.00545 0.01398 -0.00003
F1 0.00072 0.00063 -0.00039
F2 0.00105 0.00079 0.00251
F3 0.00135 0.00179 0.00201
F4 0.00046 0.00002 0.00018
F5 -0.00015 -0.00072 0.00074
F6 -0.00153 0.01513 -0.00122
F7 -0.00353 -0.00181 0.00147
F8 0.00326 0.00000 -0.00280
F9 -0.00047 0.02062 -0.00112
F10 -0.00158 -0.00066 0.00105
F11 0.00123 -0.00155 -0.00134
F12 -0.00121 -0.00229 0.00227
F13 0.00383 0.00348 0.00039
F14 0.00256 0.00285 0.00156
F15 0.00184 -0.00006 -0.00072
F16 -0.00032 -0.00247 -0.00185
F17 -0.00164 0.00140 -0.00111
F18 0.00188 0.00014 -0.00063
K1 -0.01652 -0.05625 0.00085
K2 0.00215 -0.00151 0.00013
Rb1 -0.00390 0.00340 -0.00139
Rb2 0.00267 0.00581 0.00085
Ag1 -0.00035 0.00041 0.00079
Ag2 -0.00043 -0.00012 -0.00002
Sn1 -0.00459 -0.00204 0.00096
Sn2 0.00868 0.01754 0.00216
Sn3 -0.00138 0.00181 -0.00224
Sn4 0.00324 0.00197 -0.00122
Sn5 0.00543 -0.00352 0.00148
Sn6 -0.00274 -0.00480 -0.00335

K1 moved by -0.00545 -0.01398 0.00003
F1 0.00038 0.00088 -0.00125
F2 -0.00076 0.00088 -0.00096
F3 0.00141 0.00175 0.00200
F4 0.00032 0.00101 0.00030
F5 -0.00027 0.00050 0.00062
F6 -0.00060 -0.01778 -0.00093
F7 0.00182 0.00165 -0.00318
F8 0.00299 0.00074 -0.00234
F9 0.00191 -0.01790 -0.00081
F10 -0.00148 -0.00104 0.00095
F11 -0.00020 -0.00146 0.00146
F12 -0.00125 -0.00223 0.00183
F13 -0.00263 -0.00223 0.00118
F14 -0.00391 -0.00336 0.00048
F15 -0.00267 -0.00057 -0.00030
F16 0.00427 0.00062 0.00172
F17 -0.00316 -0.00215 -0.00252
F18 -0.00178 -0.00020 -0.00063
K1 0.01686 0.05684 -0.00077
K2 -0.00264 0.00117 0.00034
Rb1 0.00384 -0.00397 -0.00132
Rb2 -0.00209 -0.00613 0.00086
Ag1 -0.00026 0.00045 0.00090
Ag2 -0.00007 -0.00001 0.00043
Sn1 -0.00423 -0.00267 0.00106
Sn2 -0.00965 -0.01802 0.00399
Sn3 0.00098 -0.00148 -0.00198
Sn4 0.00464 0.00426 -0.00046
Sn5 -0.00655 0.00519 0.00160
Sn6 0.00476 0.00525 -0.00229

K1 moved by 0.00150 0.00439 0.01426
F1 -0.00009 0.00143 -0.00215
F2 -0.00120 0.00294 -0.00201
F3 0.00035 0.00140 0.00011
F4 -0.00009 -0.00030 -0.00039
F5 0.00040 0.00014 0.00018
F6 -0.00085 0.00851 0.00153
F7 -0.00065 0.00009 0.00006
F8 0.00403 0.00033 -0.00376
F9 0.00022 0.00239 0.00136
F10 -0.00086 -0.00166 -0.00012
F11 0.00211 -0.00377 -0.00349
F12 -0.00039 -0.00089 -0.00052
F13 -0.00318 -0.00076 0.00386
F14 0.00485 0.00339 0.00444
F15 0.00336 -0.00108 0.00194
F16 0.00024 -0.00206 -0.00064
F17 -0.00415 -0.00121 -0.00422
F18 -0.00246 0.00111 0.00156
K1 -0.00406 -0.01663 -0.03257
K2 0.00032 -0.00067 -0.00027
Rb1 -0.00131 0.00092 -0.00378
Rb2 0.00111 0.00174 0.00062
Ag1 -0.00007 0.00033 0.00147
Ag2 -0.00072 0.00065 0.00136
Sn1 -0.00432 -0.00266 0.00376
Sn2 0.00197 0.00383 0.00380
Sn3 -0.00041 0.00068 0.00123
Sn4 0.00568 0.00442 0.00899
Sn5 -0.00052 -0.00031 0.00137
Sn6 0.00067 -0.00234 0.01626

K1 moved by -0.00150 -0.00439 -0.01426
F1 0.00119 0.00008 0.00052
F2 0.00148 -0.00122 0.00355
F3 0.00240 0.00213 0.00388
F4 0.00088 0.00132 0.00089
F5 -0.00083 -0.00036 0.00121
F6 -0.00118 -0.00987 -0.00330
F7 -0.00101 -0.00027 -0.00183
F8 0.00223 0.00041 -0.00141
F9 0.00115 -0.00154 -0.00297
F10 -0.00222 -0.00003 0.00211
F11 -0.00106 0.00070 0.00357
F12 -0.00208 -0.00363 0.00463
F13 0.00422 0.00190 -0.00205
F14 -0.00583 -0.00370 -0.00185
F15 -0.00425 0.00043 -0.00291
F16 0.00368 0.00024 0.00046
F17 -0.00054 0.00050 0.00031
F18 0.00256 -0.00113 -0.00278
K1 0.00410 0.01774 0.03094
K2 -0.00079 0.00032 0.00071
Rb1 0.00125 -0.00150 0.00107
Rb2 -0.00051 -0.00202 0.00098
Ag1 -0.00054 0.00052 0.00024
Ag2 0.00022 -0.00079 -0.00092
Sn1 -0.00451 -0.00205 -0.00172
Sn2 -0.00297 -0.00440 0.00263
Sn3 0.00001 -0.00034 -0.00547
Sn4 0.00219 0.00181 -0.01078
Sn5 -0.00059 0.00202 0.00178
Sn6 0.00134 0.00272 -0.02151

K2 moved by 0.01500 0.00000 -0.00003
F1 0.00075 0.00064 -0.00072
F2 -0.00257 -0.00102 0.00311
F3 0.00350 0.00199 0.00202
F4 0.00126 0.00239 0.00006
F5 0.00066 0.00172 0.00068
F6 -0.00152 -0.00010 -0.00064
F7 -0.00039 0.00047 -0.00200
F8 0.00325 0.00037 -0.00246
F9 0.00015 0.00069 -0.00083
F10 -0.00159 -0.00057 0.00146
F11 -0.00196 -0.00337 -0.00195
F12 -0.00156 -0.00194 0.00176
F13 0.01687 -0.00629 -0.00050
F14 0.01510 -0.00785 0.00214
F15 0.00435 0.00099 -0.00079
F16 0.00263 -0.00061 0.00084
F17 -0.00252 -0.00036 -0.00198
F18 0.00524 0.00178 0.00057
K1 0.00655 0.00044 -0.00039
K2 -0.05991 0.00529 0.00027
Rb1 -0.00042 0.00220 -0.00143
Rb2 0.00238 -0.00522 0.00084
Ag1 -0.00021 0.00042 0.00086
Ag2 -0.00045 -0.00028 0.00000
Sn1 -0.00606 -0.00256 0.00055
Sn2 0.00027 -0.00135 0.00303
Sn3 -0.00236 0.00767 -0.00220
Sn4 0.00434 0.00270 -0.00082
Sn5 -0.00760 -0.00051 0.00193
Sn6 0.02174 0.00225 -0.00344

K2 moved by -0.01500 0.00000 0.00003
F1 0.00035 0.00086 -0.00092
F2 0.00284 0.00277 -0.00159
F3 -0.00074 0.00154 0.00203
F4 -0.00050 -0.00145 0.00045
F5 -0.00108 -0.00183 0.00070
F6 -0.00047 -0.00086 -0.00114
F7 -0.00130 -0.00065 0.00025
F8 0.00301 0.00037 -0.00270
F9 0.00121 0.00024 -0.00073
F10 -0.00148 -0.00112 0.00055
F11 0.00299 0.00027 0.00203
F12 -0.00090 -0.00256 0.00234
F13 -0.01401 0.00709 0.00218
F14 -0.01818 0.00788 0.00000
F15 -0.00519 -0.00160 -0.00039
F16 0.00129 -0.00122 -0.00100
F17 -0.00228 -0.00040 -0.00160
F18 -0.00513 -0.00191 -0.00205
K1 -0.00628 0.00030 -0.00016
K2 0.05946 -0.00568 -0.00006
Rb1 0.00036 -0.00277 -0.00127
Rb2 -0.00179 0.00490 0.00079
Ag1 -0.00041 0.00044 0.00083
Ag2 -0.00007 0.00015 0.00043
Sn1 -0.00280 -0.00216 0.00142
Sn2 -0.00124 0.00086 0.00329
Sn3 0.00198 -0.00734 -0.00209
Sn4 0.00353 0.00353 -0.00090
Sn5 0.00649 0.00219 0.00119
Sn6 -0.01972 -0.00182 -0.00190

K2 moved by 0.00545 0.01398 -0.00003
F1 0.00066 0.00066 -0.00063
F2 -0.00263 -0.00088 0.00308
F3 0.00249 0.00369 0.00219
F4 -0.00022 0.01944 -0.00063
F5 -0.00128 0.01898 0.00241
F6 -0.00093 -0.00094 -0.00096
F7 -0.00004 -0.00007 0.00076
F8 0.00315 0.00039 -0.00236
F9 0.00071 -0.00005 -0.00069
F10 -0.00160 -0.00069 0.00066
F11 -0.00195 -0.00360 -0.00192
F12 -0.00108 -0.00264 0.00225
F13 0.00261 0.00086 0.00045
F14 0.00125 0.00007 0.00087
F15 0.00268 0.00251 -0.00075
F16 0.00256 -0.00085 -0.00135
F17 -0.00239 -0.00035 -0.00185
F18 0.00367 0.00320 0.00053
K1 0.00253 -0.00097 -0.00035
K2 -0.01679 -0.06023 0.00045
Rb1 0.00212 0.00497 -0.00149
Rb2 -0.00363 0.00362 0.00080
Ag1 -0.00039 0.00031 0.00074
Ag2 -0.00029 -0.00011 0.00012
Sn1 -0.00531 -0.00402 0.00018
Sn2 -0.00147 0.00111 0.00293
Sn3 0.00944 0.02029 -0.00309
Sn4 0.00381 0.00357 -0.00088
Sn5 -0.00442 -0.00413 0.00142
Sn6 0.00674 -0.00415 -0.00288

K2 moved by -0.00545 -0.01398 0.00003
F1 0.00044 0.00085 -0.00100
F2 0.00297 0.00254 -0.00156
F3 0.00026 -0.00017 0.00188
F4 0.00116 -0.01664 0.00138
F5 0.00075 -0.02105 -0.00084
F6 -0.00105 -0.00005 -0.00083
F7 -0.00163 -0.00010 -0.00250
F8 0.00310 0.00035 -0.00278
F9 0.00063 0.00099 -0.00086
F10 -0.00146 -0.00100 0.00134
F11 0.00292 0.00059 0.00201
F12 -0.00137 -0.00188 0.00185
F13 -0.00144 0.00041 0.00098
F14 -0.00257 -0.00061 0.00102
F15 -0.00354 -0.00314 -0.00038
F16 0.00134 -0.00099 0.00120
F17 -0.00241 -0.00041 -0.00174
F18 -0.00353 -0.00329 -0.00196
K1 -0.00226 0.00171 -0.00012
K2 0.01629 0.06002 -0.00032
Rb1 -0.00219 -0.00553 -0.00129
Rb2 0.00421 -0.00394 0.00082
Ag1 -0.00021 0.00054 0.00097
Ag2 -0.00021 -0.00003 0.00031
Sn1 -0.00353 -0.00070 0.00180
Sn2 0.00050 -0.00160 0.00338
Sn3 -0.00984 -0.01997 -0.00095
Sn4 0.00405 0.00265 -0.00083
Sn5 0.00331 0.00581 0.00171
Sn6 -0.00471 0.00461 -0.00270

K2 moved by 0.00150 0.00439 0.01426
F1 0.00028 0.00176 -0.00193
F2 0.00029 0.00103 0.00196
F3 -0.00124 0.00021 0.00276
F4 0.00048 0.00953 0.00212
F5 -0.00074 0.00382 0.00329
F6 -0.00151 -0.00140 -0.00183
F7 -0.00228 0.00211 -0.00370
F8 0.00445 0.00080 -0.00510
F9 0.00140 0.00088 -0.00162
F10 -0.00106 -0.00202 -0.00071
F11 -0.00121 -0.00307 -0.00029
F12 -0.00091 -0.00166 0.00114
F13 0.00427 -0.00010 0.00307
F14 -0.00317 0.00093 0.00318
F15 -0.00384 -0.00142 0.00215
F16 0.00331 -0.00284 -0.00360
F17 -0.00356 -0.00076 -0.00382
F18 0.00590 0.00368 0.00357
K1 0.00067 -0.00011 -0.00072
K2 -0.00436 -0.01887 -0.03460
Rb1 0.00070 0.00126 -0.00119
Rb2 -0.00101 0.00111 -0.00164
Ag1 -0.00060 0.00089 0.00177
Ag2 0.00018 -0.00045 0.00094
Sn1 -0.00246 -0.00156 0.01136
Sn2 -0.00067 -0.00011 0.00686
Sn3 0.00259 0.00488 -0.00302
Sn4 0.00363 0.00377 0.00199
Sn5 -0.00061 -0.00111 0.02055
Sn6 0.00106 -0.00119 -0.00296

K2 moved by -0.00150 -0.00439 -0.01426
F1 0.00081 -0.00024 0.00030
F2 -0.00001 0.00066 -0.00038
F3 0.00388 0.00320 0.00170
F4 0.00034 -0.00823 -0.00170
F5 0.00029 -0.00398 -0.00185
F6 -0.00047 0.00042 0.00001
F7 0.00062 -0.00233 0.00197
F8 0.00181 -0.00006 -0.00006
F9 -0.00005 0.00006 0.00004
F10 -0.00200 0.00032 0.00270
F11 0.00223 0.00004 0.00043
F12 -0.00155 -0.00287 0.00299
F13 -0.00305 0.00138 -0.00168
F14 0.00184 -0.00150 -0.00133
F15 0.00315 0.00091 -0.00356
F16 0.00057 0.00104 0.00349
F17 -0.00122 0.00001 0.00024
F18 -0.00618 -0.00399 -0.00561
K1 -0.00042 0.00086 0.00028
K2 0.00420 0.01843 0.03617
Rb1 -0.00078 -0.00187 -0.00150
Rb2 0.00159 -0.00143 0.00327
Ag1 -0.00001 -0.00004 -0.00008
Ag2 -0.00067 0.00030 -0.00052
Sn1 -0.00636 -0.00317 -0.00926
Sn2 -0.00030 -0.00039 -0.00053
Sn3 -0.00296 -0.00448 -0.00132
Sn4 0.00423 0.00246 -0.00373
Sn5 -0.00050 0.00286 -0.01781
Sn6 0.00096 0.00161 -0.00269

Rb1 moved by 0.01500 0.00000 -0.00003
F1 0.00076 0.00063 -0.00036
F2 0.00055 0.00140 0.00211
F3 0.00152 0.00169 0.00176
F4 0.00358 0.00236 -0.00085
F5 0.00349 0.00202 0.00208
F6 0.00496 -0.00565 -0.00308
F7 0.00147 0.00089 -0.00230
F8 0.00529 0.00052 -0.00135
F9 0.01056 -0.00581 0.00157
F10 -0.00157 -0.00057 0.00081
F11 0.00071 -0.00094 -0.00124
F12 -0.00134 -0.00223 0.00208
F13 0.00019 0.00089 0.00061
F14 -0.00112 -0.00006 0.00097
F15 0.00105 -0.00111 -0.00055
F16 0.00410 -0.00073 0.00112
F17 -0.00279 -0.00006 -0.00193
F18 0.00136 -0.00069 -0.00047
K1 0.00217 -0.00457 -0.00026
K2 -0.00063 0.00229 0.00029
Rb1 -0.05251 -0.00130 -0.00447
Rb2 0.00587 -0.00006 0.00063
Ag1 -0.00018 0.00030 0.00093
Ag2 -0.00044 -0.00022 0.00016
Sn1 -0.00630 -0.00209 0.00110
Sn2 0.02282 0.00099 0.00353
Sn3 -0.00557 -0.00132 -0.00129
Sn4 0.00444 0.00251 -0.00064
Sn5 -0.00426 0.01196 0.00180
Sn6 0.00184 -0.00104 -0.00275

Rb1 moved by -0.01500 0.00000 0.00003
F1 0.00035 0.00087 -0.00128
F2 -0.00028 0.00031 -0.00055
F3 0.00124 0.00185 0.00225
F4 -0.00280 -0.00137 0.00148
F5 -0.00389 -0.00218 -0.00056
F6 -0.00784 0.00502 0.00119
F7 -0.00348 -0.00127 0.00044
F8 0.00099 0.00022 -0.00385
F9 -0.00811 0.00635 -0.00324
F10 -0.00150 -0.00112 0.00119
F11 0.00034 -0.00211 0.00136
F12 -0.00112 -0.00229 0.00203
F13 0.00106 0.00037 0.00079
F14 -0.00029 -0.00044 0.00090
F15 -0.00197 0.00051 -0.00047
F16 0.00010 -0.00094 -0.00140
F17 -0.00201 -0.00068 -0.00164
F18 -0.00115 0.00056 -0.00081
K1 -0.00190 0.00531 -0.00020
K2 0.00015 -0.00263 0.00017
Rb1 0.05231 0.00085 0.00219
Rb2 -0.00528 -0.00026 0.00107
Ag1 -0.00043 0.00055 0.00076
Ag2 -0.00007 0.00009 0.00025
Sn1 -0.00256 -0.00263 0.00097
Sn2 -0.02381 -0.00149 0.00257
Sn3 0.00516 0.00164 -0.00304
Sn4 0.00342 0.00371 -0.00108
Sn5 0.00315 -0.01029 0.00127
Sn6 0.00019 0.00147 -0.00277

Rb1 moved by 0.00545 0.01398 -0.00003
F1 0.00065 0.00057 -0.00140
F2 0.00075 0.00111 -0.00038
F3 0.00141 0.00175 0.00180
F4 0.00311 0.00390 -0.00076
F5 0.00310 0.00335 0.00237
F6 -0.00122 0.00129 -0.00088
F7 0.00098 0.00167 -0.00241
F8 0.00395 0.00148 -0.00209
F9 0.00063 0.00185 -0.00076
F10 -0.00159 -0.00075 0.00098
F11 0.00098 -0.00107 0.00083
F12 -0.00120 -0.00224 0.00201
F13 0.00080 0.00008 0.00092
F14 -0.00066 -0.00086 0.00082
F15 -0.00306 0.00763 -0.00331
F16 0.00322 0.00033 0.00114
F17 -0.00231 -0.00090 -0.00161
F18 -0.00204 0.01097 0.00247
K1 -0.00378 0.00407 -0.00026
K2 0.00193 0.00507 0.00025
Rb1 -0.02003 -0.05084 -0.00254
Rb2 0.00246 -0.00147 0.00074
Ag1 -0.00033 0.00028 0.00085
Ag2 -0.00021 -0.00010 0.00033
Sn1 -0.00483 -0.00335 0.00073
Sn2 0.00781 -0.00713 0.00381
Sn3 -0.00351 -0.00508 -0.00148
Sn4 0.00351 0.00356 -0.00089
Sn5 0.00919 0.02354 0.00136
Sn6 0.00024 0.00126 -0.00264

Rb1 moved by -0.00545 -0.01398 0.00003
F1 0.00045 0.00093 -0.00024
F2 -0.00047 0.00060 0.00194
F3 0.00135 0.00178 0.00219
F4 -0.00237 -0.00292 0.00142
F5 -0.00347 -0.00353 -0.00082
F6 -0.00074 -0.00230 -0.00094
F7 -0.00294 -0.00211 0.00056
F8 0.00234 -0.00074 -0.00306
F9 0.00068 -0.00088 -0.00083
F10 -0.00148 -0.00093 0.00102
F11 0.00005 -0.00198 -0.00070
F12 -0.00127 -0.00227 0.00211
F13 0.00043 0.00120 0.00048
F14 -0.00074 0.00033 0.00105
F15 0.00214 -0.00930 0.00226
F16 0.00094 -0.00193 -0.00142
F17 -0.00247 0.00015 -0.00196
F18 0.00226 -0.00990 -0.00375
K1 0.00405 -0.00332 -0.00021
K2 -0.00241 -0.00541 0.00030
Rb1 0.02001 0.05016 0.00001
Rb2 -0.00188 0.00115 0.00088
Ag1 -0.00028 0.00057 0.00083
Ag2 -0.00029 -0.00004 0.00010
Sn1 -0.00403 -0.00138 0.00136
Sn2 -0.00879 0.00666 0.00255
Sn3 0.00311 0.00541 -0.00285
Sn4 0.00435 0.00266 -0.00085
Sn5 -0.01033 -0.02184 0.00143
Sn6 0.00178 -0.00082 -0.00287

Rb1 moved by 0.00150 0.00439 0.01426
F1 0.00123 -0.00061 -0.00280
F2 0.00160 -0.00147 -0.00314
F3 0.00027 0.00048 -0.00099
F4 -0.00253 -0.00211 0.00364
F5 0.00568 0.00463 0.00557
F6 -0.00015 0.00000 0.00163
F7 0.00042 0.00081 0.00024
F8 0.00847 0.00148 0.00328
F9 -0.00122 0.00120 0.00167
F10 -0.00177 0.00034 -0.00028
F11 -0.00054 0.00043 -0.00278
F12 -0.00055 -0.00167 0.00017
F13 -0.00017 0.00013 -0.00026
F14 0.00012 0.00006 -0.00023
F15 -0.00095 0.00323 0.00118
F16 0.00139 -0.00083 0.00200
F17 -0.00299 -0.00081 -0.00261
F18 -0.00097 0.00246 0.00287
K1 -0.00107 0.00154 -0.00266
K2 0.00037 0.00139 0.00040
Rb1 -0.00876 -0.01621 -0.04471
Rb2 0.00074 -0.00054 0.00100
Ag1 0.00003 -0.00001 0.00176
Ag2 -0.00082 0.00017 0.00101
Sn1 -0.00742 -0.00384 0.01199
Sn2 0.00312 -0.00209 0.00221
Sn3 -0.00093 -0.00048 0.01662
Sn4 0.00382 0.00340 0.00187
Sn5 0.00280 0.00787 -0.00011
Sn6 0.00075 0.00103 0.00146

Rb1 moved by -0.00150 -0.00439 -0.01426
F1 -0.00015 0.00215 0.00118
F2 -0.00129 0.00314 0.00466
F3 0.00249 0.00305 0.00499
F4 0.00316 0.00297 -0.00276
F5 -0.00571 -0.00453 -0.00345
F6 -0.00180 -0.00102 -0.00344
F7 -0.00223 -0.00110 -0.00203
F8 -0.00246 -0.00072 -0.00932
F9 0.00255 -0.00022 -0.00325
F10 -0.00129 -0.00204 0.00228
F11 0.00155 -0.00344 0.00288
F12 -0.00190 -0.00284 0.00394
F13 0.00142 0.00114 0.00169
F14 -0.00153 -0.00059 0.00212
F15 0.00003 -0.00397 -0.00216
F16 0.00253 -0.00096 -0.00218
F17 -0.00182 0.00005 -0.00100
F18 0.00118 -0.00250 -0.00417
K1 0.00133 -0.00079 0.00218
K2 -0.00084 -0.00169 0.00005
Rb1 0.00888 0.01569 0.04154
Rb2 -0.00014 0.00021 0.00060
Ag1 -0.00064 0.00086 -0.00006
Ag2 0.00032 -0.00032 -0.00057
Sn1 -0.00138 -0.00084 -0.01006
Sn2 -0.00416 0.00163 0.00425
Sn3 0.00052 0.00076 -0.02059
Sn4 0.00405 0.00281 -0.00358
Sn5 -0.00394 -0.00630 0.00324
Sn6 0.00126 -0.00057 -0.00699

Rb2 moved by 0.01500 0.00000 -0.00003
F1 0.00058 0.00067 -0.00089
F2 0.00155 0.00118 -0.00098
F3 0.00095 0.00206 0.00219
F4 0.00903 -0.00569 -0.00165
F5 0.00963 -0.00630 0.00319
F6 0.00207 0.00137 -0.00197
F7 -0.00041 0.00051 0.00061
F8 0.00306 0.00042 -0.00251
F9 0.00403 0.00210 -0.00030
F10 -0.00166 -0.00073 0.00047
F11 0.00088 -0.00168 0.00186
F12 0.00017 -0.00199 0.00239
F13 0.00216 -0.00004 0.00074
F14 0.00049 -0.00063 0.00102
F15 -0.00093 0.00001 -0.00055
F16 0.00201 -0.00029 -0.00135
F17 -0.00228 -0.00041 -0.00186
F18 -0.00037 0.00021 -0.00056
K1 -0.00030 0.00309 -0.00017
K2 0.00184 -0.00519 0.00019
Rb1 0.00554 -0.00013 -0.00156
Rb2 -0.05216 0.00204 0.00018
Ag1 -0.00057 0.00043 0.00081
Ag2 -0.00022 0.00001 0.00034
Sn1 -0.00403 -0.00292 0.00101
Sn2 -0.00562 -0.00167 0.00353
Sn3 0.02358 0.00119 -0.00232
Sn4 0.00283 0.00317 -0.00111
Sn5 0.00043 -0.00066 0.00145
Sn6 -0.00231 0.00986 -0.00218

Rb2 moved by -0.01500 0.00000 0.00003
F1 0.00051 0.00085 -0.00074
F2 -0.00098 0.00065 0.00263
F3 0.00181 0.00146 0.00180
F4 -0.00723 0.00632 0.00225
F5 -0.01122 0.00651 -0.00175
F6 -0.00404 -0.00233 0.00005
F7 -0.00123 -0.00071 -0.00236
F8 0.00320 0.00032 -0.00264
F9 -0.00270 -0.00120 -0.00141
F10 -0.00139 -0.00097 0.00154
F11 -0.00010 -0.00146 -0.00165
F12 -0.00265 -0.00255 0.00173
F13 -0.00090 0.00127 0.00070
F14 -0.00192 0.00017 0.00089
F15 0.00002 -0.00064 -0.00044
F16 0.00187 -0.00152 0.00120
F17 -0.00251 -0.00035 -0.00173
F18 0.00058 -0.00029 -0.00068
K1 0.00057 -0.00235 -0.00029
K2 -0.00233 0.00485 0.00028
Rb1 -0.00561 -0.00044 -0.00122
Rb2 0.05288 -0.00245 0.00111
Ag1 -0.00003 0.00042 0.00089
Ag2 -0.00028 -0.00015 0.00009
Sn1 -0.00479 -0.00179 0.00102
Sn2 0.00465 0.00119 0.00290
Sn3 -0.02398 -0.00085 -0.00169
Sn4 0.00505 0.00307 -0.00066
Sn5 -0.00155 0.00236 0.00157
Sn6 0.00432 -0.00940 -0.00339

Rb2 moved by 0.00545 0.01398 -0.00003
F1 0.00074 0.00064 -0.00104
F2 0.00093 0.00206 -0.00092
F3 0.00152 0.00133 0.00186
F4 0.00035 0.00206 0.00029
F5 -0.00013 0.00112 0.00075
F6 0.00175 0.00311 -0.00225
F7 -0.00020 0.00017 -0.00213
F8 0.00313 0.00039 -0.00254
F9 0.00339 0.00344 -0.00043
F10 -0.00158 -0.00065 0.00141
F11 0.00017 -0.00057 0.00184
F12 -0.00036 -0.00031 0.00285
F13 -0.00191 0.00953 -0.00145
F14 -0.00300 0.01004 0.00323
F15 -0.00026 -0.00098 -0.00028
F16 0.00247 -0.00060 0.00069
F17 -0.00241 -0.00041 -0.00204
F18 0.00018 -0.00070 -0.00080
K1 0.00259 0.00631 -0.00021
K2 -0.00420 0.00362 0.00024
Rb1 0.00208 -0.00157 -0.00138
Rb2 -0.01671 -0.04841 -0.00064
Ag1 -0.00042 0.00050 0.00089
Ag2 -0.00039 -0.00017 0.00028
Sn1 -0.00473 -0.00179 0.00121
Sn2 -0.00367 -0.00531 0.00378
Sn3 0.00815 -0.00714 -0.00197
Sn4 0.00352 0.00153 -0.00083
Sn5 -0.00145 0.00202 0.00164
Sn6 0.01044 0.02070 -0.00204

Rb2 moved by -0.00545 -0.01398 0.00003
F1 0.00035 0.00087 -0.00059
F2 -0.00041 -0.00015 0.00257
F3 0.00123 0.00221 0.00213
F4 0.00040 -0.00102 0.00022
F5 -0.00025 -0.00136 0.00064
F6 -0.00368 -0.00406 0.00027
F7 -0.00146 -0.00038 0.00038
F8 0.00313 0.00035 -0.00262
F9 -0.00208 -0.00254 -0.00129
F10 -0.00148 -0.00106 0.00059
F11 0.00068 -0.00266 -0.00163
F12 -0.00211 -0.00422 0.00131
F13 0.00317 -0.00726 0.00297
F14 0.00157 -0.01171 -0.00124
F15 -0.00063 0.00033 -0.00070
F16 0.00143 -0.00121 -0.00085
F17 -0.00239 -0.00035 -0.00153
F18 0.00000 0.00063 -0.00043
K1 -0.00232 -0.00557 -0.00035
K2 0.00371 -0.00397 0.00024
Rb1 -0.00215 0.00100 -0.00132
Rb2 0.01723 0.04821 0.00195
Ag1 -0.00019 0.00036 0.00080
Ag2 -0.00012 0.00003 0.00016
Sn1 -0.00410 -0.00292 0.00083
Sn2 0.00270 0.00483 0.00264
Sn3 -0.00854 0.00746 -0.00230
Sn4 0.00436 0.00472 -0.00094
Sn5 0.00033 -0.00032 0.00136
Sn6 -0.00840 -0.02026 -0.00326

Rb2 moved by 0.00150 0.00439 0.01426
F1 0.00131 0.00011 -0.00213
F2 0.00066 0.00140 0.00164
F3 0.00091 0.00105 0.00101
F4 0.00170 0.00080 0.00262
F5 -0.00176 0.00049 0.00304
F6 -0.00378 -0.00311 0.00201
F7 0.00047 -0.00221 -0.00479
F8 0.00422 0.00068 -0.00450
F9 0.00523 0.00410 0.00112
F10 -0.00251 0.00049 -0.00054
F11 0.00027 -0.00139 0.00194
F12 0.00147 0.00245 0.00659
F13 0.00000 0.00466 0.00250
F14 -0.00172 0.00127 0.00401
F15 -0.00120 -0.00081 -0.00129
F16 0.00084 0.00108 -0.00268
F17 -0.00355 -0.00132 -0.00464
F18 0.00082 0.00013 -0.00150
K1 0.00086 0.00219 -0.00038
K2 -0.00150 0.00107 -0.00221
Rb1 0.00034 -0.00068 -0.00112
Rb2 -0.00487 -0.01675 -0.03726
Ag1 -0.00045 0.00064 0.00145
Ag2 -0.00012 -0.00102 0.00137
Sn1 -0.00421 -0.00227 0.00386
Sn2 -0.00143 -0.00082 0.02121
Sn3 0.00234 -0.00179 -0.00334
Sn4 0.00173 0.00022 0.00986
Sn5 -0.00073 0.00160 0.00537
Sn6 0.00464 0.00774 -0.00321

Rb2 moved by -0.00150 -0.00439 -0.01426
F1 -0.00021 0.00140 0.00050
F2 -0.00026 0.00039 -0.00003
F3 0.00187 0.00248 0.00301
F4 -0.00094 0.00026 -0.00212
F5 0.00138 -0.00074 -0.00167
F6 0.00195 0.00229 -0.00419
F7 -0.00216 0.00204 0.00307
F8 0.00203 0.00006 -0.00065
F9 -0.00420 -0.00341 -0.00333
F10 -0.00056 -0.00217 0.00253
F11 0.00073 -0.00167 -0.00178
F12 -0.00384 -0.00677 -0.00164
F13 0.00127 -0.00326 -0.00110
F14 0.00029 -0.00179 -0.00208
F15 0.00029 0.00017 0.00027
F16 0.00308 -0.00292 0.00254
F17 -0.00124 0.00057 0.00106
F18 -0.00062 -0.00019 0.00024
K1 -0.00060 -0.00148 -0.00006
K2 0.00101 -0.00141 0.00269
Rb1 -0.00042 0.00012 -0.00155
Rb2 0.00537 0.01603 0.03925
Ag1 -0.00016 0.00022 0.00024
Ag2 -0.00038 0.00087 -0.00095
Sn1 -0.00462 -0.00244 -0.00185
Sn2 0.00047 0.00038 -0.01512
Sn3 -0.00268 0.00208 -0.00103
Sn4 0.00610 0.00596 -0.01148
Sn5 -0.00038 0.00007 -0.00234
Sn6 -0.00257 -0.00716 -0.00242

Ag1 moved by 0.01500 0.00000 -0.00003
F1 0.00223 0.00292 0.00091
F2 -0.00057 0.00120 0.00154
F3 0.00167 0.00174 0.00275
F4 0.00005 0.00060 0.00087
F5 0.00058 0.00084 -0.00172
F6 -0.00112 -0.00057 -0.00134
F7 -0.00218 0.00125 -0.00115
F8 0.00355 -0.00029 -0.00277
F9 0.00101 0.00049 -0.00159
F10 -0.00399 -0.00022 0.00337
F11 0.00251 -0.00539 -0.00177
F12 -0.00418 -0.00410 0.00448
F13 0.00113 0.00061 0.00153
F14 -0.00094 -0.00054 0.00137
F15 0.00119 0.00070 0.00268
F16 0.00279 -0.00461 0.00070
F17 -0.00593 -0.00226 -0.00419
F18 -0.00082 -0.00034 -0.00030
K1 -0.00012 0.00042 0.00003
K2 -0.00015 -0.00031 -0.00005
Rb1 0.00009 -0.00036 -0.00099
Rb2 0.00002 -0.00018 0.00069
Ag1 -0.01605 0.00591 0.00954
Ag2 0.00282 -0.01047 0.00011
Sn1 -0.00676 0.00952 -0.00093
Sn2 -0.00007 -0.00016 0.00563
Sn3 -0.00239 -0.00007 0.00222
Sn4 0.02454 0.00262 -0.00334
Sn5 -0.00044 0.00016 -0.01348
Sn6 0.00150 0.00087 -0.00483

Ag1 moved by -0.01500 0.00000 0.00003
F1 -0.00096 -0.00116 -0.00248
F2 0.00079 0.00058 -0.00001
F3 0.00107 0.00180 0.00126
F4 0.00070 0.00038 -0.00044
F5 -0.00098 -0.00103 0.00305
F6 -0.00087 -0.00041 -0.00048
F7 0.00046 -0.00136 -0.00057
F8 0.00268 0.00104 -0.00239
F9 0.00035 0.00045 0.00000
F10 0.00070 -0.00142 -0.00142
F11 -0.00145 0.00230 0.00189
F12 0.00177 -0.00045 -0.00033
F13 0.00013 0.00066 -0.00010
F14 -0.00047 0.00003 0.00053
F15 -0.00207 -0.00133 -0.00365
F16 0.00115 0.00274 -0.00087
F17 0.00111 0.00149 0.00052
F18 0.00097 0.00025 -0.00087
K1 0.00039 0.00032 -0.00049
K2 -0.00034 -0.00004 0.00051
Rb1 -0.00015 -0.00021 -0.00171
Rb2 0.00056 -0.00014 0.00093
Ag1 0.01469 -0.00463 -0.00801
Ag2 -0.00318 0.00986 0.00032
Sn1 -0.00194 -0.01444 0.00297
Sn2 -0.00090 -0.00033 0.00076
Sn3 0.00206 0.00034 -0.00593
Sn4 -0.01636 0.00365 0.00163
Sn5 -0.00044 0.00149 0.01614
Sn6 0.00053 -0.00043 -0.00076

Ag1 moved by 0.00545 0.01398 -0.00003
F1 0.00044 -0.00042 0.00179
F2 0.00061 -0.00045 0.00043
F3 -0.00158 -0.00082 0.00000
F4 0.00188 0.00151 0.00315
F5 -0.00062 -0.00056 0.00055
F6 -0.00083 -0.00018 -0.00027
F7 -0.00104 -0.00034 -0.00002
F8 0.00032 -0.00209 -0.00040
F9 0.00031 0.00041 -0.00047
F10 -0.00009 -0.00031 0.00243
F11 -0.00241 0.00040 0.00108
F12 -0.00163 -0.00147 0.00194
F13 0.00052 0.00059 0.00038
F14 -0.00056 -0.00006 0.00023
F15 -0.00031 -0.00048 0.00044
F16 -0.00071 0.00221 -0.00203
F17 -0.00227 0.00004 -0.00112
F18 0.00108 0.00019 -0.00271
K1 -0.00002 0.00039 -0.00023
K2 -0.00021 -0.00034 0.00062
Rb1 -0.00010 -0.00041 -0.00160
Rb2 0.00020 -0.00010 0.00095
Ag1 -0.00115 -0.01417 0.00951
Ag2 -0.00821 0.00664 0.00021
Sn1 0.00217 0.01591 -0.00158
Sn2 0.00029 0.00009 0.00148
Sn3 -0.00116 -0.00079 -0.01361
Sn4 0.01499 -0.00440 -0.00287
Sn5 -0.00108 -0.00166 0.00231
Sn6 0.00116 0.00062 -0.00060

Ag1 moved by -0.00545 -0.01398 0.00003
F1 0.00074 0.00223 -0.00337
F2 -0.00038 0.00222 0.00110
F3 0.00438 0.00437 0.00410
F4 -0.00112 -0.00052 -0.00271
F5 0.00024 0.00039 0.00073
F6 -0.00117 -0.00082 -0.00155
F7 -0.00068 0.00025 -0.00170
F8 0.00595 0.00276 -0.00481
F9 0.00104 0.00053 -0.00112
F10 -0.00319 -0.00145 -0.00048
F11 0.00348 -0.00349 -0.00095
F12 -0.00083 -0.00301 0.00218
F13 0.00073 0.00069 0.00105
F14 -0.00086 -0.00047 0.00167
F15 -0.00054 -0.00015 -0.00138
F16 0.00467 -0.00409 0.00188
F17 -0.00253 -0.00076 -0.00247
F18 -0.00092 -0.00029 0.00152
K1 0.00029 0.00035 -0.00024
K2 -0.00027 -0.00001 -0.00016
Rb1 0.00004 -0.00015 -0.00108
Rb2 0.00038 -0.00022 0.00067
Ag1 0.00018 0.01569 -0.00772
Ag2 0.00811 -0.00711 0.00021
Sn1 -0.01116 -0.02079 0.00359
Sn2 -0.00126 -0.00059 0.00492
Sn3 0.00074 0.00091 0.00983
Sn4 -0.00698 0.01040 0.00113
Sn5 0.00003 0.00330 0.00017
Sn6 0.00085 -0.00018 -0.00500

Ag1 moved by 0.00150 0.00439 0.01426
F1 0.00092 0.00070 -0.00068
F2 -0.00238 0.00363 -0.00018
F3 0.00058 0.00127 0.00225
F4 -0.00103 -0.00111 -0.00179
F5 0.00184 0.00142 -0.00342
F6 -0.00098 -0.00042 -0.00096
F7 0.00094 -0.00376 -0.00141
F8 0.00191 -0.00082 -0.00125
F9 0.00067 0.00047 -0.00102
F10 -0.00065 -0.00041 0.00097
F11 0.00078 -0.00295 0.00184
F12 -0.00187 -0.00216 0.00273
F13 0.00049 0.00067 0.00036
F14 -0.00053 -0.00019 0.00035
F15 -0.00275 -0.00139 -0.00292
F16 -0.00035 0.00176 0.00082
F17 -0.00195 -0.00025 -0.00065
F18 0.00268 0.00155 -0.00541
K1 -0.00006 0.00038 0.00039
K2 -0.00022 -0.00034 0.00131
Rb1 0.00003 -0.00035 -0.00052
Rb2 0.00023 -0.00008 0.00145
Ag1 0.00827 0.00059 -0.12925
Ag2 -0.00306 0.00220 -0.00107
Sn1 -0.00242 0.00517 -0.00172
Sn2 -0.00040 0.00017 0.00210
Sn3 0.00185 -0.01069 0.06655
Sn4 0.00894 -0.00005 -0.00346
Sn5 -0.01279 0.00489 0.07726
Sn6 0.00129 0.00009 -0.00266

Ag1 moved by -0.00150 -0.00439 -0.01426
F1 0.00013 0.00082 -0.00103
F2 0.00261 -0.00184 0.00172
F3 0.00223 0.00231 0.00183
F4 0.00179 0.00211 0.00220
F5 -0.00226 -0.00161 0.00474
F6 -0.00102 -0.00057 -0.00088
F7 -0.00270 0.00369 -0.00029
F8 0.00438 0.00156 -0.00397
F9 0.00070 0.00048 -0.00058
F10 -0.00241 -0.00124 0.00108
F11 0.00037 -0.00021 -0.00180
F12 -0.00061 -0.00238 0.00142
F13 0.00078 0.00061 0.00110
F14 -0.00090 -0.00034 0.00157
F15 0.00189 0.00077 0.00203
F16 0.00433 -0.00373 -0.00092
F17 -0.00293 -0.00052 -0.00300
F18 -0.00252 -0.00164 0.00422
K1 0.00032 0.00036 -0.00086
K2 -0.00027 0.00000 -0.00086
Rb1 -0.00009 -0.00023 -0.00217
Rb2 0.00036 -0.00024 0.00017
Ag1 -0.00795 -0.00070 0.13058
Ag2 0.00256 -0.00232 0.00154
Sn1 -0.00648 -0.00994 0.00374
Sn2 -0.00057 -0.00067 0.00434
Sn3 -0.00229 0.01196 -0.07452
Sn4 -0.00099 0.00628 0.00173
Sn5 0.01076 -0.00313 -0.07018
Sn6 0.00073 0.00035 -0.00297

Ag2 moved by 0.01500 0.00000 -0.00003
F1 0.00365 -0.00594 -0.00012
F2 -0.00109 0.00239 0.00144
F3 -0.00304 -0.00180 -0.00333
F4 0.00035 0.00082 0.00003
F5 -0.00031 -0.00028 0.00057
F6 -0.00184 -0.00131 -0.00109
F7 -0.00195 0.00065 -0.00106
F8 -0.00211 -0.00169 0.00222
F9 0.00172 0.00126 -0.00279
F10 -0.00495 0.00484 0.00023
F11 0.00098 -0.00416 -0.00008
F12 -0.00211 -0.00255 0.00250
F13 0.00218 0.00140 0.00340
F14 -0.00219 -0.00115 0.00236
F15 -0.00034 -0.00030 -0.00003
F16 0.00340 -0.00382 -0.00131
F17 -0.00322 -0.00009 -0.00227
F18 0.00006 0.00015 -0.00046
K1 0.00015 0.00017 -0.00067
K2 -0.00044 -0.00014 0.00070
Rb1 -0.00022 -0.00017 -0.00197
Rb2 0.00033 -0.00032 0.00099
Ag1 0.00260 -0.00930 0.00063
Ag2 -0.04996 -0.00822 0.00616
Sn1 0.03547 0.01184 0.00135
Sn2 -0.00019 -0.00064 0.01067
Sn3 0.00055 -0.00035 0.00011
Sn4 0.01783 0.02138 -0.00029
Sn5 0.00022 -0.00010 -0.00063
Sn6 0.00448 -0.00257 -0.01728

Ag2 moved by -0.01500 0.00000 0.00003
F1 -0.00254 0.00733 -0.00150
F2 0.00138 -0.00071 0.00010
F3 0.00571 0.00529 0.00729
F4 0.00045 0.00020 0.00047
F5 -0.00012 0.00006 0.00079
F6 -0.00015 0.00033 -0.00070
F7 0.00028 -0.00085 -0.00067
F8 0.00825 0.00240 -0.00733
F9 -0.00035 -0.00030 0.00119
F10 0.00187 -0.00650 0.00175
F11 0.00005 0.00109 0.00024
F12 -0.00034 -0.00192 0.00160
F13 -0.00091 -0.00011 -0.00196
F14 0.00077 0.00063 -0.00050
F15 -0.00056 -0.00035 -0.00097
F16 0.00055 0.00197 0.00113
F17 -0.00154 -0.00062 -0.00129
F18 0.00014 -0.00022 -0.00080
K1 0.00012 0.00057 0.00020
K2 -0.00006 -0.00020 -0.00021
Rb1 0.00015 -0.00040 -0.00074
Rb2 0.00026 -0.00001 0.00064
Ag1 -0.00341 0.01056 0.00106
Ag2 0.05206 0.00755 -0.00552
Sn1 -0.04676 -0.01709 0.00058
Sn2 -0.00085 0.00018 -0.00441
Sn3 -0.00094 0.00070 -0.00433
Sn4 -0.00970 -0.01438 -0.00142
Sn5 -0.00134 0.00181 0.00365
Sn6 -0.00252 0.00299 0.01166

Ag2 moved by 0.00545 0.01398 -0.00003
F1 0.00455 -0.00444 -0.00158
F2 0.00050 -0.00046 0.00061
F3 0.00125 0.00087 0.00145
F4 0.00050 0.00050 0.00074
F5 -0.00008 -0.00015 0.00091
F6 0.00029 0.00069 0.00184
F7 0.00024 -0.00183 -0.00020
F8 0.00240 -0.00034 -0.00211
F9 -0.00074 -0.00056 0.00079
F10 -0.00644 0.00431 0.00166
F11 -0.00170 0.00063 -0.00097
F12 -0.00483 -0.00611 0.00688
F13 -0.00051 0.00021 0.00037
F14 0.00037 0.00035 -0.00107
F15 -0.00023 -0.00046 -0.00080
F16 -0.00026 0.00041 -0.00038
F17 -0.00724 -0.00307 -0.00707
F18 -0.00003 -0.00012 -0.00084
K1 0.00019 0.00023 0.00032
K2 -0.00051 -0.00012 0.00004
Rb1 -0.00024 -0.00022 -0.00133
Rb2 0.00038 -0.00035 -0.00001
Ag1 -0.00885 0.00757 0.00074
Ag2 -0.02635 -0.04683 0.00567
Sn1 0.01665 0.00373 0.00164
Sn2 -0.00175 0.00419 -0.01174
Sn3 -0.00085 0.00127 -0.00437
Sn4 0.03338 0.03732 -0.00043
Sn5 -0.00077 0.00171 0.00384
Sn6 0.00067 0.00106 0.00542

Ag2 moved by -0.00545 -0.01398 0.00003
F1 -0.00348 0.00598 -0.00004
F2 -0.00020 0.00216 0.00094
F3 0.00146 0.00264 0.00253
F4 0.00029 0.00052 -0.00025
F5 -0.00035 -0.00007 0.00047
F6 -0.00229 -0.00168 -0.00367
F7 -0.00189 0.00163 -0.00153
F8 0.00383 0.00108 -0.00303
F9 0.00210 0.00150 -0.00234
F10 0.00348 -0.00606 0.00032
F11 0.00274 -0.00372 0.00112
F12 0.00245 0.00170 -0.00281
F13 0.00176 0.00107 0.00104
F14 -0.00180 -0.00088 0.00298
F15 -0.00068 -0.00019 -0.00020
F16 0.00421 -0.00224 0.00018
F17 0.00252 0.00238 0.00353
F18 0.00023 0.00005 -0.00040
K1 0.00008 0.00052 -0.00081
K2 0.00003 -0.00022 0.00043
Rb1 0.00018 -0.00035 -0.00138
Rb2 0.00020 0.00003 0.00165
Ag1 0.00792 -0.00635 0.00096
Ag2 0.02536 0.04402 -0.00547
Sn1 -0.02629 -0.00841 0.00036
Sn2 0.00082 -0.00463 0.01819
Sn3 0.00043 -0.00094 0.00014
Sn4 -0.02410 -0.02898 -0.00119
Sn5 -0.00037 -0.00002 -0.00084
Sn6 0.00135 -0.00055 -0.01090

Ag2 moved by 0.00150 0.00439 0.01426
F1 0.00188 -0.00252 -0.00122
F2 0.00321 -0.00485 -0.00181
F3 0.00349 0.00198 0.00292
F4 0.00032 0.00025 -0.00012
F5 0.00015 -0.00007 0.00017
F6 -0.00266 -0.00287 -0.00342
F7 -0.00425 0.00390 -0.00318
F8 0.00114 -0.00053 -0.00095
F9 0.00316 0.00208 -0.00517
F10 -0.00467 0.00141 0.00104
F11 -0.00096 -0.00015 0.00247
F12 -0.00369 -0.00503 0.00511
F13 -0.00294 -0.00059 -0.00302
F14 0.00237 0.00212 -0.00456
F15 -0.00073 -0.00027 -0.00118
F16 0.00137 -0.00139 0.00272
F17 -0.00271 0.00062 -0.00246
F18 0.00035 0.00011 -0.00137
K1 0.00015 0.00010 0.00117
K2 -0.00053 -0.00017 0.00093
Rb1 -0.00014 -0.00013 -0.00058
Rb2 0.00045 -0.00020 0.00169
Ag1 -0.00308 0.00278 -0.00051
Ag2 -0.00297 -0.00995 -0.07988
Sn1 0.00170 -0.00020 0.00002
Sn2 0.00775 -0.01509 0.04744
Sn3 -0.00096 0.00102 -0.00317
Sn4 0.01321 0.01317 -0.00186
Sn5 -0.00045 0.00046 0.00208
Sn6 -0.00998 0.01402 0.04670

Ag2 moved by -0.00150 -0.00439 -0.01426
F1 -0.00077 0.00407 -0.00042
F2 -0.00285 0.00645 0.00334
F3 -0.00072 0.00155 0.00112
F4 0.00048 0.00078 0.00064
F5 -0.00059 -0.00014 0.00122
F6 0.00071 0.00189 0.00170
F7 0.00262 -0.00414 0.00142
F8 0.00513 0.00126 -0.00423
F9 -0.00182 -0.00115 0.00363
F10 0.00158 -0.00311 0.00097
F11 0.00192 -0.00271 -0.00242
F12 0.00121 0.00046 -0.00095
F13 0.00416 0.00184 0.00431
F14 -0.00375 -0.00263 0.00638
F15 -0.00019 -0.00038 0.00014
F16 0.00240 -0.00032 -0.00280
F17 -0.00205 -0.00135 -0.00113
F18 -0.00013 -0.00017 0.00009
K1 0.00012 0.00064 -0.00162
K2 0.00004 -0.00017 -0.00045
Rb1 0.00007 -0.00044 -0.00212
Rb2 0.00014 -0.00011 -0.00007
Ag1 0.00247 -0.00194 0.00216
Ag2 0.00103 0.01149 0.08128
Sn1 -0.01053 -0.00451 0.00204
Sn2 -0.00832 0.01354 -0.03920
Sn3 0.00054 -0.00067 -0.00114
Sn4 -0.00524 -0.00679 0.00005
Sn5 -0.00069 0.00126 0.00103
Sn6 0.01300 -0.01450 -0.05498

Sn1 moved by 0.01500 0.00000 -0.00003
F1 0.00759 0.01063 -0.00102
F2 -0.00154 0.00219 0.00253
F3 0.07177 0.04019 0.07324
F4 0.00078 0.00104 0.00011
F5 -0.00039 -0.00138 0.00107
F6 -0.00384 -0.00186 -0.00318
F7 -0.00359 0.00025 -0.00269
F8 0.11644 0.02717 -0.09762
F9 0.00159 0.00084 -0.00248
F10 0.01961 -0.00737 0.00839
F11 0.00130 -0.00326 0.00090
F12 -0.00553 0.00173 0.00335
F13 0.00096 0.00069 0.00156
F14 -0.00354 -0.00123 0.00264
F15 -0.00068 -0.00111 -0.00163
F16 0.00269 -0.00278 -0.00184
F17 -0.00601 0.00262 -0.00214
F18 0.00095 0.00100 -0.00132
K1 0.00058 0.00001 -0.00008
K2 -0.00187 -0.00049 0.00256
Rb1 -0.00191 0.00001 -0.00446
Rb2 0.00068 -0.00065 0.00114
Ag1 -0.00275 0.00849 0.00075
Ag2 0.04198 0.00723 0.00018
Sn1 -0.28895 -0.07106 0.02196
Sn2 0.01068 -0.00144 0.01044
Sn3 -0.00102 0.00637 -0.00304
Sn4 0.03564 -0.02082 -0.00602
Sn5 -0.00352 0.00338 0.00373
Sn6 0.01188 -0.00041 -0.00704

Sn1 moved by -0.01500 0.00000 0.00003
F1 -0.00624 -0.00937 -0.00063
F2 0.00173 -0.00042 -0.00097
F3 -0.07003 -0.03844 -0.07276
F4 0.00000 -0.00001 0.00036
F5 -0.00003 0.00115 0.00026
F6 0.00181 0.00085 0.00132
F7 0.00183 -0.00036 0.00094
F8 -0.11468 -0.02801 0.09943
F9 -0.00018 0.00013 0.00084
F10 -0.02422 0.00759 -0.00674
F11 -0.00019 0.00013 -0.00076
F12 0.00306 -0.00621 0.00075
F13 0.00036 0.00061 -0.00007
F14 0.00208 0.00070 -0.00071
F15 -0.00021 0.00046 0.00066
F16 0.00131 0.00089 0.00168
F17 0.00121 -0.00336 -0.00143
F18 -0.00076 -0.00107 0.00008
K1 -0.00032 0.00074 -0.00040
K2 0.00138 0.00014 -0.00203
Rb1 0.00185 -0.00058 0.00172
Rb2 -0.00009 0.00033 0.00050
Ag1 0.00205 -0.00771 0.00094
Ag2 -0.04025 -0.00683 0.00029
Sn1 0.28465 0.06726 -0.02310
Sn2 -0.01160 0.00092 -0.00387
Sn3 0.00064 -0.00598 -0.00110
Sn4 -0.02782 0.02733 0.00433
Sn5 0.00241 -0.00169 -0.00079
Sn6 -0.00978 0.00082 0.00127

Sn1 moved by 0.00545 0.01398 -0.00003
F1 0.01035 0.02185 -0.01201
F2 -0.00130 0.00185 0.00213
F3 0.06360 0.05670 0.07679
F4 -0.00031 -0.00014 0.00017
F5 -0.00131 -0.00207 0.00161
F6 -0.00245 -0.00124 -0.00228
F7 -0.00208 -0.00004 -0.00271
F8 0.06966 0.03150 -0.06120
F9 0.00240 0.00134 -0.00154
F10 0.00714 0.00061 -0.00512
F11 0.00078 -0.00211 0.00071
F12 0.00322 -0.00838 0.00145
F13 0.00188 0.00114 0.00109
F14 -0.00253 -0.00045 0.00282
F15 -0.00199 -0.00157 -0.00217
F16 0.00161 -0.00128 -0.00139
F17 0.00120 -0.00455 -0.00250
F18 0.00044 0.00028 -0.00114
K1 -0.00001 0.00067 -0.00057
K2 -0.00102 -0.00187 0.00239
Rb1 -0.00047 -0.00126 -0.00368
Rb2 -0.00010 0.00043 0.00083
Ag1 0.01004 0.01748 0.00274
Ag2 0.02844 0.00321 0.00064
Sn1 -0.17173 -0.17020 -0.00748
Sn2 0.00168 -0.00366 0.00568
Sn3 0.00295 0.01107 -0.00386
Sn4 -0.02511 0.04796 0.00818
Sn5 -0.00030 0.00667 0.00656
Sn6 0.00530 -0.00394 -0.00614

Sn1 moved by -0.00545 -0.01398 0.00003
F1 -0.00831 -0.02457 0.01142
F2 0.00161 -0.00025 -0.00058
F3 -0.06311 -0.05398 -0.07699
F4 0.00113 0.00119 0.00038
F5 0.00086 0.00182 -0.00020
F6 0.00045 0.00027 0.00051
F7 0.00045 -0.00024 0.00096
F8 -0.06463 -0.03008 0.05787
F9 -0.00104 -0.00040 -0.00003
F10 -0.01103 -0.00144 0.00697
F11 0.00019 -0.00084 -0.00057
F12 -0.00569 0.00389 0.00265
F13 -0.00061 0.00013 0.00031
F14 0.00110 -0.00005 -0.00098
F15 0.00106 0.00091 0.00110
F16 0.00226 -0.00044 0.00122
F17 -0.00597 0.00382 -0.00105
F18 -0.00020 -0.00032 -0.00017
K1 0.00028 0.00007 0.00011
K2 0.00053 0.00153 -0.00185
Rb1 0.00040 0.00070 0.00091
Rb2 0.00068 -0.00075 0.00080
Ag1 -0.01054 -0.01641 -0.00103
Ag2 -0.02834 -0.00353 -0.00020
Sn1 0.16540 0.16899 0.01102
Sn2 -0.00263 0.00319 0.00058
Sn3 -0.00336 -0.01063 -0.00057
Sn4 0.03317 -0.04198 -0.00995
Sn5 -0.00087 -0.00496 -0.00333
Sn6 -0.00325 0.00437 0.00067

Sn1 moved by 0.00150 0.00439 0.01426
F1 0.00113 0.00539 0.01005
F2 -0.00259 0.00121 0.00141
F3 0.08809 0.06756 0.13484
F4 0.00045 0.00227 -0.00352
F5 -0.00164 -0.00349 -0.00190
F6 0.00027 -0.00035 -0.00241
F7 0.00096 0.00108 -0.00161
F8 -0.07713 -0.01712 0.09659
F9 -0.00067 0.00124 -0.00298
F10 -0.00091 -0.00011 0.01285
F11 0.00193 -0.00149 -0.00011
F12 -0.00142 -0.00594 0.00560
F13 0.00352 0.00060 -0.00120
F14 -0.00443 -0.00066 0.00135
F15 -0.00025 0.00039 -0.00310
F16 -0.00002 -0.00338 -0.00021
F17 -0.00029 -0.00024 0.00089
F18 -0.00025 -0.00170 -0.00317
K1 0.00005 0.00044 0.00240
K2 -0.00086 -0.00135 0.01139
Rb1 -0.00007 -0.00094 0.00912
Rb2 0.00017 0.00023 0.00362
Ag1 0.00110 0.00374 -0.00051
Ag2 0.00848 0.00138 -0.00090
Sn1 -0.02617 -0.06913 -0.27489
Sn2 0.00014 -0.00245 0.00793
Sn3 0.00241 0.01071 0.00278
Sn4 0.00291 0.00901 -0.00817
Sn5 -0.00070 0.00552 0.00621
Sn6 0.00579 -0.00244 -0.00234

Sn1 moved by -0.00150 -0.00439 -0.01426
F1 -0.00002 -0.00365 -0.01178
F2 0.00288 0.00045 0.00010
F3 -0.09367 -0.06989 -0.14163
F4 0.00034 -0.00127 0.00401
F5 0.00123 0.00330 0.00325
F6 -0.00226 -0.00062 0.00062
F7 -0.00263 -0.00129 -0.00011
F8 0.07864 0.01624 -0.09835
F9 0.00199 -0.00030 0.00143
F10 -0.00200 -0.00174 -0.01076
F11 -0.00091 -0.00153 0.00020
F12 -0.00105 0.00146 -0.00155
F13 -0.00231 0.00067 0.00260
F14 0.00305 0.00015 0.00050
F15 -0.00066 -0.00103 0.00211
F16 0.00389 0.00155 0.00011
F17 -0.00447 -0.00053 -0.00443
F18 0.00045 0.00161 0.00194
K1 0.00022 0.00031 -0.00289
K2 0.00037 0.00102 -0.01100
Rb1 -0.00002 0.00034 -0.01177
Rb2 0.00042 -0.00055 -0.00198
Ag1 -0.00172 -0.00282 0.00219
Ag2 -0.00894 -0.00157 0.00125
Sn1 0.03017 0.07176 0.28438
Sn2 -0.00099 0.00188 -0.00167
Sn3 -0.00283 -0.01041 -0.00695
Sn4 0.00499 -0.00274 0.00645
Sn5 -0.00044 -0.00368 -0.00320
Sn6 -0.00375 0.00288 -0.00310

Sn2 moved by 0.01500 0.00000 -0.00003
F1 -0.00106 0.00251 -0.00248
F2 0.00032 0.00034 0.00000
F3 0.00161 0.00252 0.00314
F4 -0.00053 0.00023 -0.00099
F5 -0.00132 -0.00004 0.00212
F6 0.05623 0.04205 0.06258
F7 0.02243 -0.00757 0.02433
F8 -0.00634 -0.00086 0.00523
F9 0.06707 0.03861 -0.06981
F10 -0.00005 -0.00294 0.00165
F11 0.00007 -0.00146 0.00080
F12 -0.00062 -0.00211 0.00158
F13 0.00054 0.00017 0.00020
F14 0.00004 -0.00054 0.00095
F15 -0.00555 0.00406 -0.00038
F16 0.00568 0.01294 -0.01556
F17 -0.00011 -0.00276 -0.00197
F18 -0.00405 0.00529 -0.00029
K1 -0.00168 0.01092 -0.00070
K2 0.00051 -0.00152 0.00037
Rb1 0.02329 -0.00047 0.00016
Rb2 -0.00484 -0.00158 0.00071
Ag1 0.00011 0.00110 0.00069
Ag2 0.00013 -0.00155 0.00906
Sn1 0.00676 -0.00435 0.00090
Sn2 -0.19007 -0.05110 -0.01471
Sn3 0.00150 0.00008 -0.00249
Sn4 0.00161 0.00780 -0.00089
Sn5 0.02779 -0.05110 -0.00176
Sn6 0.00052 0.00130 -0.00242

Sn2 moved by -0.01500 0.00000 0.00003
F1 0.00210 -0.00095 0.00086
F2 -0.00002 0.00135 0.00156
F3 0.00115 0.00100 0.00088
F4 0.00134 0.00079 0.00148
F5 0.00088 -0.00017 -0.00076
F6 -0.05727 -0.04093 -0.06148
F7 -0.02251 0.00517 -0.02492
F8 0.01250 0.00155 -0.01012
F9 -0.06764 -0.04001 0.07234
F10 -0.00302 0.00122 0.00037
F11 0.00095 -0.00158 -0.00068
F12 -0.00184 -0.00240 0.00254
F13 0.00071 0.00111 0.00124
F14 -0.00145 0.00001 0.00096
F15 0.00467 -0.00470 -0.00062
F16 -0.00286 -0.01365 0.01584
F17 -0.00473 0.00193 -0.00166
F18 0.00425 -0.00541 -0.00095
K1 0.00195 -0.01018 0.00022
K2 -0.00100 0.00118 0.00010
Rb1 -0.02334 -0.00010 -0.00270
Rb2 0.00542 0.00126 0.00083
Ag1 -0.00071 -0.00025 0.00101
Ag2 -0.00053 0.00137 -0.00847
Sn1 -0.01550 -0.00029 0.00083
Sn2 0.18961 0.05198 0.01216
Sn3 -0.00190 0.00024 -0.00175
Sn4 0.00628 -0.00158 -0.00079
Sn5 -0.02900 0.05291 0.00480
Sn6 0.00149 -0.00086 -0.00312

Sn2 moved by 0.00545 0.01398 -0.00003
F1 -0.00126 0.00299 -0.00287
F2 -0.00066 0.00174 -0.00011
F3 0.00162 0.00245 0.00252
F4 0.00014 0.00093 -0.00011
F5 -0.00029 0.00049 0.00061
F6 0.05920 0.06893 0.08132
F7 -0.00597 0.01693 -0.01838
F8 0.00081 0.00254 0.00017
F9 0.06081 0.05615 -0.07594
F10 -0.00043 -0.00308 0.00081
F11 0.00048 -0.00199 0.00041
F12 -0.00052 -0.00166 0.00029
F13 0.00063 -0.00024 -0.00030
F14 -0.00139 -0.00148 0.00300
F15 0.00129 -0.00556 -0.00001
F16 0.00993 -0.00091 0.01007
F17 -0.00594 -0.01006 -0.00972
F18 0.00118 -0.00584 -0.00060
K1 0.00550 0.01963 -0.00169
K2 -0.00100 0.00110 -0.00002
Rb1 0.00960 -0.00771 -0.00052
Rb2 -0.00290 -0.00523 0.00168
Ag1 -0.00008 0.00099 0.00110
Ag2 -0.00060 0.00393 -0.01205
Sn1 -0.00147 -0.00609 -0.00003
Sn2 -0.11784 -0.18157 0.01998
Sn3 0.00054 -0.00076 -0.00151
Sn4 0.00816 0.01308 0.00310
Sn5 -0.02114 0.03864 0.00209
Sn6 0.00161 0.00163 -0.00331

Sn2 moved by -0.00545 -0.01398 0.00003
F1 0.00236 -0.00149 0.00125
F2 0.00094 -0.00004 0.00168
F3 0.00114 0.00109 0.00148
F4 0.00066 0.00009 0.00063
F5 -0.00015 -0.00069 0.00078
F6 -0.05769 -0.06716 -0.07751
F7 0.00520 -0.01782 0.01705
F8 0.00549 -0.00177 -0.00536
F9 -0.06256 -0.05658 0.07902
F10 -0.00265 0.00140 0.00121
F11 0.00056 -0.00107 -0.00028
F12 -0.00192 -0.00284 0.00384
F13 0.00063 0.00153 0.00173
F14 -0.00003 0.00095 -0.00111
F15 -0.00213 0.00489 -0.00100
F16 -0.00636 -0.00045 -0.01016
F17 0.00119 0.00935 0.00640
F18 -0.00104 0.00576 -0.00064
K1 -0.00524 -0.01889 0.00135
K2 0.00051 -0.00144 0.00048
Rb1 -0.00966 0.00712 -0.00220
Rb2 0.00348 0.00490 -0.00014
Ag1 -0.00053 -0.00013 0.00059
Ag2 0.00001 -0.00414 0.01242
Sn1 -0.00734 0.00138 0.00211
Sn2 0.11594 0.17988 -0.02451
Sn3 -0.00093 0.00108 -0.00277
Sn4 -0.00041 -0.00686 -0.00513
Sn5 0.02007 -0.03689 0.00100
Sn6 0.00042 -0.00119 -0.00223

Sn2 moved by 0.00150 0.00439 0.01426
F1 -0.00276 0.00176 -0.00181
F2 0.00000 -0.00148 -0.00509
F3 -0.00001 0.00014 -0.00185
F4 -0.00267 -0.00058 -0.00605
F5 0.00312 0.00073 -0.00591
F6 0.07988 0.08382 0.13844
F7 0.01469 -0.01109 0.02909
F8 0.00660 0.00091 0.00139
F9 -0.05098 -0.03524 0.09318
F10 -0.00123 0.00035 0.00009
F11 0.00068 0.00008 -0.00440
F12 0.00057 -0.00082 -0.00426
F13 -0.00241 -0.00221 -0.00759
F14 0.00183 0.00302 -0.00695
F15 0.00379 0.00027 0.00398
F16 -0.00640 0.00914 0.02661
F17 -0.00255 -0.00788 0.00117
F18 -0.00340 -0.00298 0.00383
K1 0.00182 0.00540 0.00014
K2 -0.00061 0.00007 0.00390
Rb1 0.00315 -0.00216 -0.00236
Rb2 -0.00031 -0.00126 0.01917
Ag1 0.00206 -0.00205 0.00039
Ag2 0.00677 -0.01635 0.04359
Sn1 0.00310 -0.00354 0.00482
Sn2 -0.05003 -0.03204 -0.33772
Sn3 -0.00033 0.00089 0.00944
Sn4 0.00182 0.00311 0.00279
Sn5 -0.00698 0.00877 -0.01382
Sn6 0.00076 0.00121 0.01579

Sn2 moved by -0.00150 -0.00439 -0.01426
F1 0.00390 -0.00026 0.00017
F2 0.00026 0.00319 0.00666
F3 0.00276 0.00340 0.00586
F4 0.00344 0.00161 0.00657
F5 -0.00352 -0.00094 0.00729
F6 -0.07471 -0.07790 -0.13185
F7 -0.01620 0.01054 -0.03114
F8 -0.00026 -0.00016 -0.00668
F9 0.04977 0.03405 -0.09280
F10 -0.00184 -0.00205 0.00189
F11 0.00037 -0.00313 0.00453
F12 -0.00302 -0.00367 0.00835
F13 0.00367 0.00346 0.00903
F14 -0.00325 -0.00353 0.00887
F15 -0.00465 -0.00094 -0.00497
F16 0.00974 -0.01040 -0.02674
F17 -0.00228 0.00720 -0.00485
F18 0.00356 0.00288 -0.00504
K1 -0.00152 -0.00457 -0.00067
K2 0.00012 -0.00041 -0.00347
Rb1 -0.00317 0.00156 -0.00043
Rb2 0.00088 0.00091 -0.01738
Ag1 -0.00270 0.00294 0.00132
Ag2 -0.00758 0.01715 -0.04473
Sn1 -0.01206 -0.00116 -0.00269
Sn2 0.04517 0.02551 0.33550
Sn3 -0.00006 -0.00057 -0.01370
Sn4 0.00603 0.00303 -0.00445
Sn5 0.00584 -0.00698 0.01700
Sn6 0.00129 -0.00077 -0.02147

Sn3 moved by 0.01500 0.00000 -0.00003
F1 0.00133 0.00244 -0.00038
F2 0.01965 -0.00371 0.02573
F3 0.00348 0.00002 -0.00028
F4 0.06416 0.04396 0.06589
F5 0.06969 0.04222 -0.07870
F6 -0.00202 -0.00075 -0.00214
F7 -0.00092 -0.00039 -0.00170
F8 0.00318 0.00002 -0.00252
F9 -0.00033 0.00053 0.00066
F10 0.00132 -0.00084 0.00227
F11 0.02106 -0.00624 -0.02077
F12 -0.00807 -0.00213 0.00361
F13 -0.00484 0.00522 0.00062
F14 -0.00516 0.00537 0.00127
F15 -0.00039 -0.00102 -0.00135
F16 0.00166 -0.00061 0.00068
F17 -0.00212 0.00005 -0.00121
F18 0.00085 -0.00049 -0.00049
K1 0.00109 -0.00127 -0.00006
K2 -0.00242 0.01103 -0.00006
Rb1 -0.00540 -0.00175 -0.00109
Rb2 0.02407 -0.00048 0.00097
Ag1 -0.00254 0.00033 0.00294
Ag2 0.00048 -0.00104 -0.00035
Sn1 -0.00525 0.00136 0.00267
Sn2 0.00121 -0.00012 0.00279
Sn3 -0.21111 -0.04532 0.00443
Sn4 0.00967 0.00220 0.00139
Sn5 -0.00150 0.00192 0.00191
Sn6 0.02914 -0.05055 -0.00672

Sn3 moved by -0.01500 0.00000 0.00003
F1 -0.00021 -0.00095 -0.00126
F2 -0.02096 0.00757 -0.02518
F3 -0.00066 0.00360 0.00436
F4 -0.06484 -0.04544 -0.06887
F5 -0.06850 -0.04017 0.07596
F6 0.00003 -0.00024 0.00036
F7 -0.00076 0.00021 -0.00004
F8 0.00308 0.00072 -0.00264
F9 0.00170 0.00041 -0.00221
F10 -0.00441 -0.00082 -0.00028
F11 -0.01840 0.00105 0.02026
F12 0.00566 -0.00236 0.00034
F13 0.00606 -0.00398 0.00078
F14 0.00376 -0.00585 0.00060
F15 -0.00051 0.00036 0.00033
F16 0.00225 -0.00121 -0.00085
F17 -0.00268 -0.00080 -0.00239
F18 -0.00065 0.00043 -0.00078
K1 -0.00082 0.00201 -0.00041
K2 0.00193 -0.01138 0.00054
Rb1 0.00534 0.00118 -0.00153
Rb2 -0.02349 0.00016 0.00050
Ag1 0.00191 0.00058 -0.00166
Ag2 -0.00099 0.00090 0.00078
Sn1 -0.00360 -0.00608 -0.00070
Sn2 -0.00218 -0.00037 0.00354
Sn3 0.21050 0.04573 0.00107
Sn4 -0.00184 0.00392 -0.00290
Sn5 0.00039 -0.00024 0.00111
Sn6 -0.02711 0.05104 0.00118

Sn3 moved by 0.00545 0.01398 -0.00003
F1 0.00114 0.00325 -0.00137
F2 -0.00394 0.01513 -0.01567
F3 -0.00343 -0.00597 -0.01039
F4 0.06188 0.06830 0.07738
F5 0.06439 0.06017 -0.08529
F6 -0.00123 -0.00007 -0.00135
F7 -0.00131 0.00015 -0.00210
F8 0.00363 0.00007 -0.00397
F9 0.00061 0.00102 -0.00091
F10 0.00099 -0.00177 0.00177
F11 0.00150 0.00846 0.01361
F12 -0.00263 -0.00012 0.00146
F13 0.00236 -0.00513 0.00123
F14 0.00077 -0.00672 0.00101
F15 -0.00079 -0.00150 -0.00215
F16 0.00216 -0.00157 0.00059
F17 -0.00253 -0.00004 -0.00179
F18 -0.00056 -0.00136 0.00159
K1 -0.00082 0.00193 -0.00020
K2 0.00596 0.02131 -0.00146
Rb1 -0.00336 -0.00552 -0.00026
Rb2 0.00988 -0.00794 0.00127
Ag1 -0.00131 -0.00032 -0.00937
Ag2 -0.00046 0.00087 0.00048
Sn1 0.00114 0.00765 0.00888
Sn2 0.00005 -0.00109 0.00403
Sn3 -0.11869 -0.19075 0.02619
Sn4 0.00442 -0.00015 -0.00125
Sn5 0.00036 0.00225 0.00023
Sn6 -0.02019 0.03946 -0.00223

Sn3 moved by -0.00545 -0.01398 0.00003
F1 -0.00007 -0.00172 -0.00028
F2 0.00342 -0.01278 0.01695
F3 0.00610 0.00950 0.01406
F4 -0.06498 -0.07000 -0.08257
F5 -0.06180 -0.05902 0.08176
F6 -0.00076 -0.00092 -0.00048
F7 -0.00035 -0.00034 0.00034
F8 0.00263 0.00067 -0.00123
F9 0.00075 -0.00008 -0.00069
F10 -0.00405 0.00002 0.00021
F11 0.00037 -0.01234 -0.01368
F12 0.00014 -0.00441 0.00268
F13 -0.00118 0.00642 0.00019
F14 -0.00211 0.00620 0.00087
F15 -0.00012 0.00085 0.00115
F16 0.00174 -0.00023 -0.00077
F17 -0.00226 -0.00072 -0.00180
F18 0.00077 0.00130 -0.00284
K1 0.00109 -0.00118 -0.00026
K2 -0.00644 -0.02163 0.00177
Rb1 0.00330 0.00496 -0.00235
Rb2 -0.00931 0.00763 0.00037
Ag1 0.00074 0.00131 0.01077
Ag2 -0.00001 -0.00102 -0.00007
Sn1 -0.00980 -0.01228 -0.00651
Sn2 -0.00103 0.00060 0.00235
Sn3 0.11915 0.19239 -0.01883
Sn4 0.00340 0.00639 -0.00051
Sn5 -0.00147 -0.00057 0.00277
Sn6 0.02215 -0.03901 -0.00338

Sn3 moved by 0.00150 0.00439 0.01426
F1 -0.00060 0.00295 -0.00252
F2 0.01607 -0.01123 0.02868
F3 -0.00146 -0.00778 0.00081
F4 0.08043 0.07803 0.13074
F5 -0.05422 -0.03812 0.10282
F6 -0.00392 -0.00161 -0.00729
F7 -0.00109 -0.00253 -0.00656
F8 0.00479 0.00025 -0.00790
F9 0.00416 0.00144 -0.00753
F10 -0.00093 0.00039 0.00079
F11 -0.01515 0.01895 0.03140
F12 -0.00100 -0.00306 0.00579
F13 0.00509 0.00113 0.00567
F14 -0.00440 -0.00387 0.00586
F15 -0.00389 -0.00359 -0.00926
F16 0.00168 0.00175 -0.00443
F17 -0.00305 -0.00163 -0.00515
F18 0.00290 0.00326 -0.00888
K1 -0.00032 0.00081 0.00319
K2 0.00166 0.00530 -0.00075
Rb1 -0.00013 -0.00150 0.01729
Rb2 0.00266 -0.00231 -0.00021
Ag1 0.00347 -0.01373 0.07359
Ag2 0.00178 -0.00289 0.00000
Sn1 -0.00357 -0.00054 0.00877
Sn2 -0.00067 0.00029 0.01480
Sn3 -0.03181 -0.03464 -0.37692
Sn4 0.00847 0.00262 0.00114
Sn5 -0.00153 0.00174 0.02424
Sn6 -0.00543 0.01010 -0.01820

Sn3 moved by -0.00150 -0.00439 -0.01426
F1 0.00168 -0.00141 0.00090
F2 -0.01583 0.01315 -0.02673
F3 0.00421 0.01117 0.00324
F4 -0.08727 -0.08364 -0.13827
F5 0.05671 0.04043 -0.10387
F6 0.00196 0.00062 0.00547
F7 -0.00054 0.00231 0.00481
F8 0.00146 0.00047 0.00277
F9 -0.00284 -0.00050 0.00595
F10 -0.00215 -0.00208 0.00127
F11 0.01686 -0.02266 -0.03116
F12 -0.00151 -0.00150 -0.00157
F13 -0.00388 0.00015 -0.00427
F14 0.00303 0.00337 -0.00400
F15 0.00298 0.00297 0.00823
F16 0.00220 -0.00355 0.00426
F17 -0.00173 0.00087 0.00157
F18 -0.00269 -0.00334 0.00758
K1 0.00060 -0.00007 -0.00361
K2 -0.00218 -0.00573 0.00128
Rb1 0.00007 0.00096 -0.02016
Rb2 -0.00211 0.00201 0.00193
Ag1 -0.00401 0.01359 -0.06855
Ag2 -0.00228 0.00274 0.00037
Sn1 -0.00521 -0.00407 -0.00675
Sn2 -0.00031 -0.00077 -0.00846
Sn3 0.03546 0.04063 0.37918
Sn4 -0.00052 0.00359 -0.00298
Sn5 0.00036 -0.00004 -0.02097
Sn6 0.00747 -0.00971 0.01250

Sn4 moved by 0.01500 0.00000 -0.00003
F1 0.00392 0.00897 -0.00668
F2 -0.00016 -0.00029 -0.00110
F3 -0.00124 0.00662 0.00132
F4 -0.00153 -0.00060 -0.00103
F5 0.00017 0.00018 0.00048
F6 -0.00010 0.00040 -0.00024
F7 -0.00040 -0.00171 0.00048
F8 -0.00097 0.00678 -0.00325
F9 -0.00007 -0.00114 0.00137
F10 0.02813 -0.00275 -0.01179
F11 0.00009 -0.00171 -0.00115
F12 0.04943 0.04754 -0.05727
F13 -0.00052 -0.00036 -0.00097
F14 0.00069 0.00093 -0.00008
F15 -0.00127 -0.00068 -0.00099
F16 0.00157 -0.00048 0.00055
F17 0.07215 0.03889 0.07719
F18 -0.00220 -0.00038 -0.00003
K1 -0.00163 0.00031 0.00176
K2 0.00016 -0.00046 -0.00004
Rb1 0.00048 -0.00093 -0.00134
Rb2 -0.00082 -0.00018 -0.00136
Ag1 0.01998 0.00424 0.00273
Ag2 0.01348 0.02509 0.00063
Sn1 0.02742 -0.04614 0.01004
Sn2 -0.00283 0.00524 -0.00053
Sn3 0.00556 -0.00150 0.00241
Sn4 -0.21898 -0.08913 -0.01187
Sn5 0.01081 -0.00020 0.00061
Sn6 -0.00136 0.00340 0.00012

Sn4 moved by -0.01500 0.00000 0.00003
F1 -0.00333 -0.00639 0.00520
F2 0.00053 0.00192 0.00265
F3 0.00397 -0.00311 0.00266
F4 0.00235 0.00163 0.00158
F5 -0.00065 -0.00042 0.00095
F6 -0.00189 -0.00141 -0.00155
F7 -0.00119 0.00147 -0.00223
F8 0.00721 -0.00602 -0.00190
F9 0.00142 0.00210 -0.00291
F10 -0.02739 -0.00149 0.01269
F11 0.00085 -0.00125 0.00128
F12 -0.05217 -0.05083 0.05973
F13 0.00176 0.00165 0.00236
F14 -0.00210 -0.00146 0.00196
F15 0.00031 0.00002 -0.00007
F16 0.00227 -0.00126 -0.00072
F17 -0.07541 -0.03788 -0.07661
F18 0.00245 0.00032 -0.00125
K1 0.00191 0.00043 -0.00228
K2 -0.00065 0.00011 0.00051
Rb1 -0.00055 0.00036 -0.00138
Rb2 0.00140 -0.00014 0.00304
Ag1 -0.02093 -0.00340 -0.00106
Ag2 -0.01404 -0.02586 -0.00021
Sn1 -0.03609 0.04115 -0.00797
Sn2 0.00186 -0.00576 0.00681
Sn3 -0.00596 0.00188 -0.00686
Sn4 0.22270 0.09468 0.00856
Sn5 -0.01203 0.00193 0.00261
Sn6 0.00336 -0.00299 -0.00559

Sn4 moved by 0.00545 0.01398 -0.00003
F1 0.00169 0.02502 0.00689
F2 -0.00064 -0.00153 -0.00102
F3 0.00277 -0.00259 0.00156
F4 -0.00053 0.00041 -0.00072
F5 0.00113 0.00043 0.00022
F6 -0.00098 -0.00043 0.00030
F7 -0.00035 -0.00177 0.00084
F8 0.00523 -0.00510 -0.00123
F9 -0.00113 -0.00165 0.00126
F10 0.00962 0.00236 0.00092
F11 -0.00075 -0.00045 -0.00154
F12 0.06488 0.09447 -0.09952
F13 -0.00154 -0.00136 -0.00171
F14 -0.00015 0.00034 -0.00090
F15 0.00016 -0.00009 -0.00111
F16 0.00088 0.00011 0.00075
F17 0.06010 0.05088 0.07270
F18 -0.00129 0.00007 -0.00070
K1 -0.00065 -0.00073 0.00208
K2 -0.00048 0.00034 0.00062
Rb1 -0.00041 0.00015 -0.00121
Rb2 -0.00007 -0.00178 -0.00229
Ag1 0.00671 -0.00537 0.00071
Ag2 0.02074 0.03488 0.00017
Sn1 -0.01546 0.03557 -0.00413
Sn2 0.00302 0.00997 -0.00101
Sn3 0.00109 -0.00341 0.00013
Sn4 -0.16288 -0.23755 0.02266
Sn5 0.00522 -0.00203 0.00108
Sn6 0.00406 0.01083 0.00415

Sn4 moved by -0.00545 -0.01398 0.00003
F1 -0.00180 -0.02137 -0.00817
F2 0.00088 0.00334 0.00257
F3 -0.00002 0.00613 0.00244
F4 0.00132 0.00060 0.00118
F5 -0.00156 -0.00064 0.00113
F6 -0.00105 -0.00060 -0.00219
F7 -0.00136 0.00169 -0.00260
F8 0.00100 0.00585 -0.00392
F9 0.00252 0.00264 -0.00289
F10 -0.01256 -0.00436 0.00109
F11 0.00181 -0.00270 0.00166
F12 -0.06452 -0.09563 0.09685
F13 0.00283 0.00266 0.00319
F14 -0.00130 -0.00089 0.00286
F15 -0.00107 -0.00054 0.00013
F16 0.00309 -0.00204 -0.00092
F17 -0.06293 -0.05137 -0.07281
F18 0.00150 -0.00016 -0.00050
K1 0.00093 0.00148 -0.00262
K2 -0.00001 -0.00068 -0.00016
Rb1 0.00034 -0.00072 -0.00150
Rb2 0.00065 0.00146 0.00397
Ag1 -0.00719 0.00628 0.00099
Ag2 -0.02258 -0.03693 0.00020
Sn1 0.00637 -0.04012 0.00611
Sn2 -0.00400 -0.01054 0.00759
Sn3 -0.00149 0.00372 -0.00428
Sn4 0.16861 0.24016 -0.02135
Sn5 -0.00642 0.00373 0.00185
Sn6 -0.00203 -0.01046 -0.00992

Sn4 moved by 0.00150 0.00439 0.01426
F1 0.00065 0.00634 0.01562
F2 0.00171 0.00190 0.00003
F3 0.00362 0.00068 0.00474
F4 0.00145 0.00062 -0.00141
F5 -0.00154 0.00042 -0.00112
F6 -0.00003 0.00218 -0.00351
F7 -0.00126 -0.00304 -0.00013
F8 0.00163 -0.00240 0.00166
F9 -0.00160 -0.00330 -0.00121
F10 -0.00210 -0.00091 0.01619
F11 -0.00244 -0.00207 -0.00033
F12 -0.03876 -0.05238 0.08853
F13 0.00107 0.00165 -0.00182
F14 -0.00088 -0.00202 -0.00240
F15 0.00127 -0.00078 -0.00360
F16 0.00211 0.00084 -0.00015
F17 0.09404 0.06514 0.14119
F18 -0.00305 0.00012 -0.00265
K1 -0.00085 -0.00005 0.01051
K2 -0.00028 -0.00005 0.00324
Rb1 0.00005 -0.00024 0.00142
Rb2 0.00001 -0.00050 0.01049
Ag1 -0.00077 -0.00256 -0.00121
Ag2 0.00685 0.01094 -0.00081
Sn1 -0.01327 0.02131 -0.01095
Sn2 0.00062 0.00714 0.00417
Sn3 0.00214 -0.00207 0.00074
Sn4 -0.06065 -0.04873 -0.27772
Sn5 0.00929 -0.00122 0.00624
Sn6 0.00095 0.00304 0.00423

Sn4 moved by -0.00150 -0.00439 -0.01426
F1 0.00017 -0.00435 -0.01730
F2 -0.00141 -0.00021 0.00150
F3 -0.00087 0.00285 -0.00077
F4 -0.00067 0.00039 0.00189
F5 0.00113 -0.00063 0.00248
F6 -0.00195 -0.00315 0.00171
F7 -0.00040 0.00287 -0.00158
F8 0.00462 0.00314 -0.00677
F9 0.00293 0.00422 -0.00034
F10 -0.00075 -0.00097 -0.01411
F11 0.00350 -0.00096 0.00040
F12 0.03831 0.05097 -0.08664
F13 0.00018 -0.00037 0.00322
F14 -0.00052 0.00154 0.00426
F15 -0.00214 0.00014 0.00260
F16 0.00179 -0.00269 0.00003
F17 -0.09016 -0.06113 -0.13423
F18 0.00323 -0.00020 0.00144
K1 0.00112 0.00079 -0.01091
K2 -0.00021 -0.00030 -0.00275
Rb1 -0.00012 -0.00033 -0.00414
Rb2 0.00059 0.00021 -0.00890
Ag1 0.00017 0.00346 0.00293
Ag2 -0.00744 -0.01125 0.00135
Sn1 0.00437 -0.02600 0.01297
Sn2 -0.00156 -0.00759 0.00210
Sn3 -0.00261 0.00247 -0.00492
Sn4 0.05803 0.04699 0.26755
Sn5 -0.01042 0.00289 -0.00331
Sn6 0.00105 -0.00281 -0.00974

Sn5 moved by 0.01500 0.00000 -0.00003
F1 0.00062 0.00363 -0.00029
F2 0.00032 0.00020 0.00135
F3 0.00174 0.00150 0.00190
F4 0.00117 -0.00012 -0.00043
F5 0.00006 -0.00085 0.00151
F6 -0.00570 0.00317 -0.00036
F7 0.01063 -0.00818 -0.01660
F8 0.00461 -0.00156 -0.00316
F9 -0.00481 0.00408 -0.00075
F10 0.00098 -0.00136 0.00036
F11 -0.00033 -0.00105 -0.00062
F12 -0.00135 -0.00165 0.00069
F13 -0.00117 0.00086 -0.00182
F14 -0.00190 -0.00016 0.00299
F15 0.08691 0.03202 0.08252
F16 0.01072 -0.00361 0.01264
F17 -0.01135 -0.00205 -0.01462
F18 0.07785 0.03584 -0.08226
K1 0.02156 -0.00156 -0.00179
K2 -0.00729 -0.00157 0.00126
Rb1 -0.00374 0.01165 -0.00109
Rb2 0.00128 -0.00150 0.00092
Ag1 -0.00038 -0.00020 -0.01136
Ag2 0.00053 -0.00061 0.00042
Sn1 -0.00739 -0.00088 0.00075
Sn2 0.02791 -0.03338 0.00371
Sn3 -0.00115 0.00152 -0.00348
Sn4 0.01530 0.00486 0.00755
Sn5 -0.21902 -0.03925 0.02212
Sn6 0.00337 0.00019 -0.00212

Sn5 moved by -0.01500 0.00000 0.00003
F1 0.00053 -0.00214 -0.00133
F2 -0.00004 0.00150 0.00022
F3 0.00102 0.00203 0.00211
F4 -0.00037 0.00115 0.00096
F5 -0.00050 0.00062 -0.00010
F6 0.00372 -0.00408 -0.00145
F7 -0.01258 0.00893 0.01510
F8 0.00166 0.00231 -0.00204
F9 0.00615 -0.00321 -0.00082
F10 -0.00405 -0.00029 0.00165
F11 0.00135 -0.00198 0.00076
F12 -0.00111 -0.00287 0.00345
F13 0.00244 0.00042 0.00324
F14 0.00047 -0.00035 -0.00110
F15 -0.08403 -0.03024 -0.07788
F16 -0.00639 0.00080 -0.01266
F17 0.00658 0.00138 0.01137
F18 -0.08000 -0.03820 0.08591
K1 -0.02132 0.00230 0.00147
K2 0.00680 0.00123 -0.00089
Rb1 0.00367 -0.01221 -0.00163
Rb2 -0.00070 0.00117 0.00069
Ag1 -0.00039 0.00105 0.01330
Ag2 -0.00104 0.00044 0.00001
Sn1 -0.00144 -0.00378 0.00132
Sn2 -0.02887 0.03296 0.00270
Sn3 0.00075 -0.00119 -0.00077
Sn4 -0.00758 0.00124 -0.00963
Sn5 0.21658 0.04076 -0.03051
Sn6 -0.00134 0.00025 -0.00344

Sn5 moved by 0.00545 0.01398 -0.00003
F1 0.00170 0.00343 0.00027
F2 -0.00018 0.00070 0.00144
F3 0.00180 0.00183 0.00253
F4 -0.00032 -0.00079 -0.00185
F5 -0.00052 -0.00124 0.00244
F6 0.00124 -0.00711 -0.00091
F7 0.00109 0.02123 0.02481
F8 0.00081 -0.00573 -0.00101
F9 0.00440 -0.00567 -0.00030
F10 0.00025 -0.00076 0.00136
F11 0.00060 -0.00198 -0.00039
F12 -0.00150 -0.00211 0.00200
F13 -0.00001 0.00109 -0.00021
F14 -0.00111 0.00045 0.00177
F15 0.06259 0.04074 0.06684
F16 0.00695 0.01801 -0.02031
F17 -0.00310 0.00224 -0.00427
F18 0.06221 0.04884 -0.07598
K1 0.00955 -0.00531 -0.00061
K2 -0.00406 -0.00516 0.00013
Rb1 0.00899 0.02270 -0.00106
Rb2 -0.00075 0.00107 0.00122
Ag1 -0.00093 -0.00204 0.00117
Ag2 -0.00085 0.00095 -0.00038
Sn1 -0.00308 0.00306 0.00356
Sn2 -0.03867 0.04435 -0.00124
Sn3 0.00047 0.00167 -0.00216
Sn4 0.00710 0.00128 0.00115
Sn5 -0.11674 -0.17560 0.00312
Sn6 0.00208 -0.00015 -0.00313

Sn5 moved by -0.00545 -0.01398 0.00003
F1 -0.00062 -0.00189 -0.00190
F2 0.00047 0.00099 0.00011
F3 0.00096 0.00171 0.00150
F4 0.00112 0.00182 0.00233
F5 0.00009 0.00102 -0.00109
F6 -0.00318 0.00614 -0.00088
F7 -0.00419 -0.01909 -0.02555
F8 0.00540 0.00643 -0.00398
F9 -0.00309 0.00662 -0.00126
F10 -0.00330 -0.00096 0.00064
F11 0.00042 -0.00104 0.00051
F12 -0.00096 -0.00240 0.00210
F13 0.00128 0.00018 0.00165
F14 -0.00032 -0.00097 0.00015
F15 -0.06096 -0.04112 -0.06465
F16 -0.00162 -0.02226 0.02078
F17 -0.00181 -0.00301 0.00059
F18 -0.06463 -0.04955 0.07878
K1 -0.00927 0.00606 0.00013
K2 0.00357 0.00482 0.00025
Rb1 -0.00904 -0.02326 -0.00149
Rb2 0.00134 -0.00139 0.00041
Ag1 0.00025 0.00290 0.00093
Ag2 0.00036 -0.00108 0.00081
Sn1 -0.00565 -0.00777 -0.00174
Sn2 0.03765 -0.04484 0.00757
Sn3 -0.00086 -0.00135 -0.00202
Sn4 0.00078 0.00496 -0.00281
Sn5 0.11589 0.17777 -0.00947
Sn6 -0.00006 0.00059 -0.00245

Sn5 moved by 0.00150 0.00439 0.01426
F1 0.00207 0.00131 -0.00084
F2 -0.00132 0.00237 -0.00414
F3 0.00009 0.00186 -0.00248
F4 -0.00286 -0.00454 -0.00898
F5 0.00280 0.00375 -0.00783
F6 0.00342 0.00039 0.00402
F7 -0.00953 0.02925 0.04042
F8 0.00148 -0.00043 0.00141
F9 -0.00100 -0.00524 0.00451
F10 0.00031 -0.00280 -0.00056
F11 0.00202 -0.00374 -0.00414
F12 -0.00086 -0.00072 -0.00133
F13 -0.00363 0.00044 -0.00666
F14 0.00312 0.00082 -0.00649
F15 0.10071 0.05007 0.13608
F16 0.01310 -0.01558 0.01881
F17 -0.01002 0.00184 -0.00011
F18 -0.06307 -0.03411 0.10699
K1 0.00186 -0.00109 -0.00056
K2 -0.00096 -0.00201 0.01953
Rb1 0.00312 0.00669 -0.00299
Rb2 -0.00011 0.00042 0.00472
Ag1 -0.01398 0.00629 0.07237
Ag2 -0.00248 0.00343 -0.00019
Sn1 -0.00184 0.00347 0.00507
Sn2 -0.01605 0.01602 -0.01378
Sn3 0.00045 -0.00076 0.02074
Sn4 0.00382 0.00253 0.00457
Sn5 -0.01232 -0.05930 -0.38739
Sn6 0.00163 -0.00062 0.00920

Sn5 moved by -0.00150 -0.00439 -0.01426
F1 -0.00099 0.00021 -0.00087
F2 0.00163 -0.00071 0.00571
F3 0.00267 0.00166 0.00646
F4 0.00364 0.00553 0.00949
F5 -0.00324 -0.00395 0.00925
F6 -0.00538 -0.00136 -0.00580
F7 0.00684 -0.02765 -0.04189
F8 0.00485 0.00124 -0.00667
F9 0.00234 0.00614 -0.00606
F10 -0.00339 0.00112 0.00254
F11 -0.00102 0.00073 0.00427
F12 -0.00159 -0.00380 0.00543
F13 0.00485 0.00084 0.00809
F14 -0.00450 -0.00133 0.00838
F15 -0.09315 -0.04726 -0.12964
F16 -0.00921 0.01376 -0.01931
F17 0.00521 -0.00267 -0.00364
F18 0.05989 0.03165 -0.10549
K1 -0.00156 0.00181 0.00002
K2 0.00046 0.00161 -0.01886
Rb1 -0.00314 -0.00715 0.00020
Rb2 0.00068 -0.00073 -0.00314
Ag1 0.01432 -0.00553 -0.07440
Ag2 0.00200 -0.00359 0.00066
Sn1 -0.00704 -0.00832 -0.00296
Sn2 0.01501 -0.01642 0.02024
Sn3 -0.00085 0.00116 -0.02526
Sn4 0.00404 0.00376 -0.00619
Sn5 0.00622 0.05818 0.38417
Sn6 0.00038 0.00106 -0.01475

Sn6 moved by 0.01500 0.00000 -0.00003
F1 -0.00115 0.00262 -0.00097
F2 0.01492 -0.01203 -0.01775
F3 -0.00902 0.00182 -0.00604
F4 -0.00391 0.00398 0.00065
F5 -0.00525 0.00321 0.00068
F6 -0.00022 -0.00089 -0.00119
F7 -0.00027 -0.00111 -0.00019
F8 0.00393 0.00080 -0.00423
F9 0.00067 -0.00003 0.00003
F10 -0.00009 -0.00340 -0.00093
F11 0.00301 0.00671 0.01056
F12 -0.00005 -0.00536 0.00496
F13 0.08138 0.02970 0.07756
F14 0.07370 0.03763 -0.07777
F15 -0.00222 -0.00010 -0.00282
F16 0.00119 -0.00077 -0.00089
F17 -0.00161 -0.00041 -0.00130
F18 -0.00105 0.00002 0.00140
K1 -0.00672 -0.00098 0.00055
K2 0.02049 -0.00210 -0.00137
Rb1 0.00079 -0.00143 -0.00136
Rb2 -0.00301 0.01124 0.00146
Ag1 0.00018 0.00040 0.00110
Ag2 0.00330 -0.00182 -0.01176
Sn1 0.00645 -0.00193 0.00492
Sn2 -0.00097 0.00058 0.00266
Sn3 0.02789 -0.03352 -0.00150
Sn4 0.00156 0.00728 -0.00199
Sn5 0.00180 0.00108 0.00183
Sn6 -0.20572 -0.04120 0.02369

Sn6 moved by -0.01500 0.00000 0.00003
F1 0.00223 -0.00109 -0.00068
F2 -0.01427 0.01255 0.01886
F3 0.01171 0.00168 0.00979
F4 0.00470 -0.00304 -0.00016
F5 0.00485 -0.00337 0.00069
F6 -0.00177 -0.00011 -0.00066
F7 -0.00140 0.00092 -0.00157
F8 0.00232 -0.00008 -0.00093
F9 0.00070 0.00099 -0.00163
F10 -0.00297 0.00169 0.00291
F11 -0.00231 -0.00923 -0.01053
F12 -0.00245 0.00081 -0.00082
F13 -0.08368 -0.03063 -0.08161
F14 -0.07288 -0.03580 0.07515
F15 0.00129 -0.00054 0.00181
F16 0.00273 -0.00106 0.00073
F17 -0.00319 -0.00035 -0.00229
F18 0.00127 -0.00009 -0.00265
K1 0.00699 0.00173 -0.00094
K2 -0.02096 0.00177 0.00170
Rb1 -0.00086 0.00087 -0.00134
Rb2 0.00361 -0.01157 0.00019
Ag1 -0.00080 0.00046 0.00060
Ag2 -0.00371 0.00172 0.01223
Sn1 -0.01524 -0.00267 -0.00260
Sn2 -0.00001 -0.00108 0.00370
Sn3 -0.02837 0.03383 -0.00280
Sn4 0.00630 -0.00107 0.00021
Sn5 -0.00291 0.00061 0.00121
Sn6 0.20906 0.04213 -0.01859

Sn6 moved by 0.00545 0.01398 -0.00003
F1 -0.00088 0.00293 -0.00013
F2 0.00202 0.02396 0.02510
F3 0.00001 0.00474 0.00182
F4 0.00257 -0.00601 0.00030
F5 0.00320 -0.00594 0.00088
F6 -0.00160 -0.00169 -0.00273
F7 -0.00132 0.00015 -0.00034
F8 0.00354 0.00088 -0.00317
F9 0.00060 -0.00030 0.00033
F10 -0.00041 -0.00306 -0.00054
F11 0.01391 -0.00225 -0.01558
F12 -0.00588 -0.01088 0.01009
F13 0.05826 0.03917 0.06273
F14 0.06107 0.04914 -0.07247
F15 -0.00099 0.00017 -0.00117
F16 0.00180 -0.00132 -0.00042
F17 -0.00154 -0.00035 -0.00052
F18 -0.00037 0.00068 0.00046
K1 -0.00364 -0.00465 -0.00089
K2 0.00918 -0.00600 -0.00031
Rb1 -0.00090 0.00080 -0.00092
Rb2 0.00806 0.02096 0.00210
Ag1 0.00048 0.00057 0.00070
Ag2 -0.00153 0.00105 0.00939
Sn1 -0.00104 -0.00616 0.00102
Sn2 0.00035 0.00108 0.00350
Sn3 -0.03735 0.04567 -0.00492
Sn4 0.00599 0.01408 -0.00148
Sn5 0.00027 0.00057 0.00092
Sn6 -0.11388 -0.15798 -0.01376

Sn6 moved by -0.00545 -0.01398 0.00003
F1 0.00200 -0.00142 -0.00152
F2 -0.00022 -0.02451 -0.02469
F3 0.00284 -0.00120 0.00224
F4 -0.00181 0.00700 0.00019
F5 -0.00359 0.00571 0.00048
F6 -0.00039 0.00069 0.00093
F7 -0.00035 -0.00034 -0.00141
F8 0.00271 -0.00014 -0.00198
F9 0.00076 0.00126 -0.00190
F10 -0.00267 0.00143 0.00252
F11 -0.01350 0.00053 0.01528
F12 0.00350 0.00643 -0.00625
F13 -0.05927 -0.03803 -0.06428
F14 -0.05964 -0.04866 0.07022
F15 0.00007 -0.00081 0.00014
F16 0.00212 -0.00052 0.00026
F17 -0.00325 -0.00040 -0.00309
F18 0.00058 -0.00075 -0.00174
K1 0.00391 0.00539 0.00051
K2 -0.00967 0.00565 0.00080
Rb1 0.00083 -0.00136 -0.00179
Rb2 -0.00748 -0.02129 -0.00063
Ag1 -0.00109 0.00027 0.00100
Ag2 0.00102 -0.00129 -0.00912
Sn1 -0.00778 0.00143 0.00096
Sn2 -0.00132 -0.00156 0.00282
Sn3 0.03689 -0.04521 0.00067
Sn4 0.00177 -0.00791 0.00006
Sn5 -0.00138 0.00112 0.00214
Sn6 0.11438 0.15849 0.01716

Sn6 moved by 0.00150 0.00439 0.01426
F1 0.00174 0.00096 -0.00142
F2 -0.00858 0.03020 0.04475
F3 -0.00263 0.00528 0.00784
F4 0.00471 0.00096 0.00455
F5 -0.00160 -0.00525 0.00517
F6 -0.00377 -0.00535 -0.00992
F7 -0.00266 0.00179 -0.00611
F8 0.00500 0.00151 -0.00700
F9 0.00381 0.00402 -0.00921
F10 -0.00168 -0.00442 0.00030
F11 0.01027 -0.01484 0.01884
F12 -0.00135 -0.00093 0.00788
F13 0.09067 0.04557 0.12955
F14 -0.05317 -0.02991 0.09535
F15 -0.00459 -0.00047 -0.00771
F16 0.00288 -0.00234 -0.00427
F17 -0.00429 -0.00101 -0.00643
F18 0.00368 0.00092 -0.00792
K1 -0.00079 -0.00173 0.01850
K2 0.00168 -0.00176 0.00000
Rb1 -0.00029 0.00019 0.00300
Rb2 0.00333 0.00666 0.00069
Ag1 -0.00202 0.00350 0.00022
Ag2 -0.01485 0.01447 0.05258
Sn1 -0.00747 -0.00553 0.00228
Sn2 0.00016 -0.00052 0.02218
Sn3 -0.01600 0.01689 -0.01865
Sn4 0.00740 0.01274 0.00367
Sn5 0.00033 0.00017 0.01342
Sn6 -0.00993 -0.07178 -0.35216

Sn6 moved by -0.00150 -0.00439 -0.01426
F1 -0.00064 0.00054 -0.00019
F2 0.01017 -0.03067 -0.04375
F3 0.00547 -0.00167 -0.00366
F4 -0.00394 0.00004 -0.00408
F5 0.00119 0.00508 -0.00384
F6 0.00178 0.00438 0.00810
F7 0.00096 -0.00194 0.00434
F8 0.00124 -0.00077 0.00184
F9 -0.00243 -0.00309 0.00758
F10 -0.00139 0.00268 0.00173
F11 -0.00935 0.01204 -0.01848
F12 -0.00120 -0.00374 -0.00360
F13 -0.09776 -0.04754 -0.13577
F14 0.05455 0.03151 -0.09564
F15 0.00370 -0.00018 0.00669
F16 0.00105 0.00050 0.00410
F17 -0.00051 0.00026 0.00286
F18 -0.00351 -0.00100 0.00665
K1 0.00107 0.00253 -0.01915
K2 -0.00220 0.00145 0.00055
Rb1 0.00024 -0.00076 -0.00565
Rb2 -0.00280 -0.00709 0.00101
Ag1 0.00137 -0.00259 0.00145
Ag2 0.01342 -0.01385 -0.04972
Sn1 -0.00140 0.00074 -0.00041
Sn2 -0.00112 -0.00001 -0.01565
Sn3 0.01568 -0.01666 0.01430
Sn4 0.00056 -0.00631 -0.00552
Sn5 -0.00144 0.00152 -0.01037
Sn6 0.01721 0.07461 0.35430
```

### The stretched cell

Its vectors, as rows in Å, are:

```
 7.4578   0.0189  -0.0109
 2.7246   6.9443  -0.0059
 1.1362   3.2884  10.6781
```

It returned this stress in GPa, positive in tension:

```
 0.3749  -0.0006  -0.0003
-0.0006   0.3759   0.0014
-0.0003   0.0014   0.3773
```

So its pressure is -0.3755 GPa from the relaxed cell's -0.0005, at a volume +1.20% from it. The largest force left on an atom is 5.0 meV/Å. Its displaced cells returned these forces in eV/Å, with the shifts in Å:

```
at rest
F1 0.00060 0.00064 -0.00050
F2 0.00014 0.00078 0.00078
F3 0.00131 0.00149 0.00200
F4 0.00029 0.00044 0.00022
F5 -0.00015 -0.00006 0.00057
F6 -0.00092 -0.00045 -0.00090
F7 -0.00081 -0.00001 -0.00086
F8 0.00285 0.00051 -0.00266
F9 0.00059 0.00043 -0.00075
F10 -0.00143 -0.00098 0.00074
F11 0.00052 -0.00150 0.00007
F12 -0.00132 -0.00198 0.00209
F13 0.00057 0.00059 0.00066
F14 -0.00063 -0.00019 0.00091
F15 -0.00035 -0.00027 -0.00045
F16 0.00197 -0.00098 -0.00007
F17 -0.00214 -0.00040 -0.00182
F18 0.00003 -0.00008 -0.00049
K1 0.00011 0.00036 -0.00017
K2 -0.00022 -0.00014 0.00019
Rb1 -0.00003 -0.00028 -0.00125
Rb2 0.00031 -0.00016 0.00073
Ag1 -0.00021 0.00030 0.00083
Ag2 -0.00022 -0.00002 0.00021
Sn1 -0.00440 -0.00207 0.00097
Sn2 -0.00039 -0.00025 0.00308
Sn3 -0.00016 0.00024 -0.00219
Sn4 0.00377 0.00307 -0.00083
Sn5 -0.00065 0.00084 0.00150
Sn6 0.00097 0.00013 -0.00262

F1 moved by 0.01500 0.00004 -0.00002
F1 -0.04460 0.02810 0.00629
F2 0.00204 -0.00086 0.00079
F3 0.00344 -0.00454 0.00750
F4 0.00120 0.00093 0.00165
F5 -0.00084 -0.00024 0.00128
F6 -0.00021 -0.00019 0.00006
F7 0.00102 -0.00198 -0.00088
F8 0.00919 -0.01183 -0.00784
F9 0.00015 0.00054 0.00000
F10 0.00384 -0.00246 0.00066
F11 -0.00131 -0.00001 -0.00007
F12 0.00661 -0.01036 -0.00845
F13 0.00012 0.00070 -0.00006
F14 -0.00010 -0.00019 0.00054
F15 -0.00106 -0.00037 -0.00090
F16 -0.00030 0.00121 -0.00023
F17 0.00662 -0.00944 0.00413
F18 0.00130 0.00022 -0.00209
K1 0.00020 0.00050 -0.00091
K2 -0.00003 -0.00010 -0.00015
Rb1 0.00016 -0.00025 -0.00062
Rb2 0.00037 0.00001 0.00152
Ag1 0.00096 -0.00087 0.00108
Ag2 0.00264 0.00311 0.00038
Sn1 0.00283 0.00575 -0.00103
Sn2 -0.00188 -0.00150 0.00034
Sn3 0.00060 0.00066 -0.00361
Sn4 0.00834 0.00228 -0.00124
Sn5 -0.00064 0.00190 0.00279
Sn6 -0.00062 -0.00070 -0.00093

F1 moved by -0.01500 -0.00004 0.00002
F1 0.04554 -0.02576 -0.00716
F2 -0.00176 0.00244 0.00078
F3 -0.00085 0.00761 -0.00366
F4 -0.00063 -0.00006 -0.00123
F5 0.00054 0.00012 -0.00013
F6 -0.00163 -0.00072 -0.00185
F7 -0.00264 0.00198 -0.00084
F8 -0.00365 0.01315 0.00274
F9 0.00103 0.00032 -0.00151
F10 -0.00668 0.00045 0.00084
F11 0.00236 -0.00300 0.00022
F12 -0.00905 0.00622 0.01227
F13 0.00103 0.00049 0.00139
F14 -0.00117 -0.00019 0.00129
F15 0.00037 -0.00017 -0.00001
F16 0.00426 -0.00318 0.00007
F17 -0.01065 0.00839 -0.00753
F18 -0.00123 -0.00039 0.00115
K1 0.00003 0.00022 0.00056
K2 -0.00041 -0.00018 0.00052
Rb1 -0.00023 -0.00031 -0.00188
Rb2 0.00026 -0.00034 -0.00005
Ag1 -0.00149 0.00141 0.00056
Ag2 -0.00304 -0.00320 0.00003
Sn1 -0.01191 -0.00994 0.00301
Sn2 0.00114 0.00100 0.00586
Sn3 -0.00095 -0.00020 -0.00081
Sn4 -0.00043 0.00312 -0.00051
Sn5 -0.00073 -0.00025 0.00023
Sn6 0.00257 0.00095 -0.00436

F1 moved by 0.00548 0.01396 -0.00001
F1 0.00956 -0.06810 0.00239
F2 -0.00073 0.00098 0.00127
F3 -0.00043 0.00240 -0.00096
F4 0.00054 0.00095 0.00105
F5 -0.00024 -0.00036 0.00037
F6 -0.00091 -0.00007 -0.00010
F7 -0.00156 -0.00058 -0.00094
F8 -0.00240 0.00607 0.00059
F9 0.00121 0.00048 -0.00162
F10 -0.02499 0.01397 0.00209
F11 0.00080 -0.00099 0.00039
F12 -0.00199 -0.00307 0.00231
F13 0.00142 0.00063 0.00163
F14 -0.00093 -0.00018 0.00048
F15 -0.00035 -0.00058 -0.00030
F16 0.00159 0.00046 0.00029
F17 -0.00347 -0.00019 -0.00216
F18 0.00034 0.00034 -0.00175
K1 0.00003 0.00034 0.00023
K2 -0.00026 -0.00020 0.00110
Rb1 -0.00009 -0.00040 -0.00227
Rb2 0.00022 -0.00018 0.00042
Ag1 0.00172 -0.00229 0.00104
Ag2 -0.00612 -0.00134 -0.00126
Sn1 0.00794 0.02121 -0.00214
Sn2 0.00053 0.00092 0.00237
Sn3 0.00180 0.00221 -0.00140
Sn4 0.01294 0.02358 -0.00258
Sn5 0.00184 0.00263 0.00171
Sn6 0.00201 0.00136 -0.00227

F1 moved by -0.00548 -0.01396 0.00001
F1 -0.00804 0.06788 -0.00247
F2 0.00100 0.00058 0.00027
F3 0.00305 0.00045 0.00496
F4 0.00003 -0.00007 -0.00063
F5 -0.00004 0.00026 0.00075
F6 -0.00093 -0.00083 -0.00169
F7 -0.00007 0.00059 -0.00075
F8 0.00801 -0.00515 -0.00583
F9 -0.00005 0.00036 0.00013
F10 0.02204 -0.01590 -0.00062
F11 0.00026 -0.00200 -0.00026
F12 -0.00079 -0.00071 0.00199
F13 -0.00030 0.00055 -0.00033
F14 -0.00033 -0.00019 0.00133
F15 -0.00032 0.00005 -0.00059
F16 0.00237 -0.00242 -0.00043
F17 -0.00091 -0.00045 -0.00151
F18 -0.00028 -0.00050 0.00080
K1 0.00020 0.00037 -0.00056
K2 -0.00018 -0.00007 -0.00073
Rb1 0.00002 -0.00016 -0.00022
Rb2 0.00040 -0.00016 0.00103
Ag1 -0.00248 0.00251 0.00055
Ag2 0.00577 0.00135 0.00164
Sn1 -0.01755 -0.02133 0.00336
Sn2 -0.00126 -0.00136 0.00379
Sn3 -0.00216 -0.00176 -0.00298
Sn4 -0.00418 -0.01982 0.00064
Sn5 -0.00320 -0.00100 0.00130
Sn6 -0.00007 -0.00108 -0.00296

F1 moved by 0.00152 0.00439 0.01426
F1 0.01022 -0.02091 -0.02915
F2 0.00032 -0.00005 0.00131
F3 0.00370 -0.00515 0.00374
F4 0.00067 0.00098 0.00185
F5 -0.00022 -0.00016 0.00140
F6 -0.00090 -0.00033 -0.00001
F7 -0.00122 0.00006 -0.00105
F8 -0.00330 0.01021 -0.00251
F9 0.00179 0.00111 -0.00079
F10 -0.00761 0.00312 0.00110
F11 0.00000 -0.00092 0.00040
F12 -0.00955 0.00535 0.00625
F13 0.00067 0.00042 0.00143
F14 -0.00060 -0.00016 0.00125
F15 -0.00122 -0.00083 -0.00003
F16 0.00209 -0.00097 -0.00013
F17 0.00278 -0.00660 -0.00219
F18 0.00002 -0.00004 0.00016
K1 -0.00016 0.00083 -0.00145
K2 -0.00016 0.00000 -0.00067
Rb1 0.00028 -0.00094 -0.00318
Rb2 0.00024 -0.00038 -0.00060
Ag1 0.00173 0.00108 0.00029
Ag2 -0.00149 -0.00125 -0.00046
Sn1 -0.00081 -0.00490 0.01382
Sn2 -0.00133 -0.00119 0.00249
Sn3 0.00080 0.00014 -0.00336
Sn4 0.00164 0.01801 0.01214
Sn5 0.00043 0.00223 0.00111
Sn6 0.00122 0.00123 -0.00317

F1 moved by -0.00152 -0.00439 -0.01426
F1 -0.00924 0.02265 0.02803
F2 -0.00004 0.00162 0.00025
F3 -0.00119 0.00821 0.00022
F4 -0.00010 -0.00010 -0.00143
F5 -0.00008 0.00004 -0.00024
F6 -0.00094 -0.00058 -0.00178
F7 -0.00039 -0.00010 -0.00068
F8 0.00880 -0.00904 -0.00283
F9 -0.00058 -0.00024 -0.00071
F10 0.00478 -0.00512 0.00039
F11 0.00105 -0.00208 -0.00025
F12 0.00723 -0.00942 -0.00219
F13 0.00048 0.00077 -0.00010
F14 -0.00067 -0.00022 0.00058
F15 0.00049 0.00027 -0.00088
F16 0.00185 -0.00098 -0.00004
F17 -0.00699 0.00578 -0.00146
F18 0.00005 -0.00011 -0.00114
K1 0.00038 -0.00011 0.00109
K2 -0.00028 -0.00027 0.00104
Rb1 -0.00033 0.00036 0.00066
Rb2 0.00039 0.00005 0.00207
Ag1 -0.00218 -0.00047 0.00142
Ag2 0.00109 0.00117 0.00088
Sn1 -0.00803 0.00042 -0.01170
Sn2 0.00052 0.00068 0.00368
Sn3 -0.00114 0.00033 -0.00104
Sn4 0.00606 -0.01201 -0.01364
Sn5 -0.00170 -0.00053 0.00190
Sn6 0.00073 -0.00098 -0.00210

F2 moved by 0.01500 0.00004 -0.00002
F1 0.00250 -0.00104 0.00000
F2 -0.07580 0.04986 -0.00556
F3 0.00509 0.00445 0.00683
F4 -0.00282 -0.00305 -0.00103
F5 0.01880 -0.00826 -0.00293
F6 -0.00096 0.00009 0.00010
F7 -0.00102 0.00012 -0.00072
F8 0.00281 0.00080 -0.00269
F9 0.00086 0.00025 -0.00023
F10 -0.00218 -0.00189 0.00091
F11 0.01110 -0.01553 -0.00094
F12 0.00205 0.00104 -0.00289
F13 0.01690 -0.01187 0.00266
F14 -0.00450 0.00104 0.00122
F15 0.00023 -0.00039 0.00004
F16 0.00281 -0.00175 -0.00015
F17 -0.00274 -0.00037 -0.00204
F18 -0.00026 0.00028 -0.00075
K1 0.00062 0.00107 -0.00177
K2 -0.00288 -0.00210 0.00124
Rb1 0.00038 0.00020 0.00006
Rb2 0.00070 -0.00049 0.00067
Ag1 -0.00096 0.00110 -0.00209
Ag2 -0.00149 0.00092 0.00339
Sn1 -0.00614 -0.00298 -0.00142
Sn2 -0.00022 -0.00113 0.00333
Sn3 0.01958 -0.01119 0.01569
Sn4 0.00364 0.00260 0.00086
Sn5 -0.00048 0.00045 0.00012
Sn6 0.01440 -0.00223 -0.01192

F2 moved by -0.01500 -0.00004 0.00002
F1 -0.00131 0.00231 -0.00100
F2 0.07529 -0.04728 0.00634
F3 -0.00237 -0.00139 -0.00270
F4 0.00330 0.00402 0.00145
F5 -0.01835 0.00784 0.00380
F6 -0.00087 -0.00099 -0.00191
F7 -0.00060 -0.00014 -0.00100
F8 0.00291 0.00023 -0.00263
F9 0.00033 0.00061 -0.00129
F10 -0.00068 -0.00008 0.00059
F11 -0.01004 0.01248 0.00114
F12 -0.00475 -0.00508 0.00718
F13 -0.01640 0.01354 -0.00158
F14 0.00325 -0.00159 0.00059
F15 -0.00094 -0.00015 -0.00096
F16 0.00114 -0.00020 -0.00001
F17 -0.00154 -0.00044 -0.00159
F18 0.00032 -0.00043 -0.00023
K1 -0.00041 -0.00035 0.00142
K2 0.00248 0.00179 -0.00087
Rb1 -0.00042 -0.00077 -0.00256
Rb2 -0.00031 0.00005 0.00071
Ag1 0.00052 -0.00052 0.00374
Ag2 0.00105 -0.00092 -0.00295
Sn1 -0.00268 -0.00118 0.00333
Sn2 -0.00055 0.00062 0.00287
Sn3 -0.01856 0.00978 -0.01927
Sn4 0.00391 0.00357 -0.00256
Sn5 -0.00081 0.00122 0.00290
Sn6 -0.01290 0.00346 0.00700

F2 moved by 0.00548 0.01396 -0.00001
F1 -0.00025 0.00083 -0.00121
F2 0.01834 -0.08678 -0.00618
F3 0.00530 0.00247 0.00626
F4 -0.00514 0.01989 0.00250
F5 -0.00074 -0.00383 0.00102
F6 -0.00052 -0.00063 0.00030
F7 -0.00075 0.00028 -0.00047
F8 0.00216 0.00002 -0.00170
F9 0.00046 0.00073 -0.00007
F10 -0.00225 0.00122 0.00057
F11 -0.00851 0.01337 -0.00052
F12 0.00251 -0.00016 -0.00294
F13 -0.00374 -0.00100 -0.00077
F14 -0.00167 0.02147 -0.00182
F15 -0.00042 0.00005 -0.00046
F16 0.00154 -0.00043 0.00045
F17 -0.00171 -0.00038 -0.00193
F18 0.00040 -0.00031 -0.00106
K1 0.00078 0.00042 0.00122
K2 -0.00295 -0.00185 0.00125
Rb1 0.00061 -0.00008 -0.00305
Rb2 0.00015 0.00032 0.00063
Ag1 -0.00011 -0.00092 0.00307
Ag2 0.00083 -0.00164 -0.00394
Sn1 -0.00369 -0.00161 0.00025
Sn2 -0.00082 0.00043 0.00064
Sn3 0.00340 0.01104 -0.01154
Sn4 0.00241 0.00072 0.00180
Sn5 -0.00117 0.00078 0.00255
Sn6 -0.00442 0.02556 0.01517

F2 moved by -0.00548 -0.01396 0.00001
F1 0.00144 0.00045 0.00022
F2 -0.01734 0.08712 0.00702
F3 -0.00259 0.00055 -0.00216
F4 0.00592 -0.01977 -0.00230
F5 0.00029 0.00379 0.00013
F6 -0.00132 -0.00028 -0.00210
F7 -0.00087 -0.00029 -0.00126
F8 0.00354 0.00100 -0.00361
F9 0.00073 0.00013 -0.00145
F10 -0.00061 -0.00317 0.00092
F11 0.00950 -0.01633 0.00071
F12 -0.00521 -0.00382 0.00719
F13 0.00493 0.00207 0.00206
F14 0.00038 -0.02096 0.00338
F15 -0.00028 -0.00060 -0.00046
F16 0.00241 -0.00152 -0.00060
F17 -0.00257 -0.00043 -0.00171
F18 -0.00033 0.00015 0.00008
K1 -0.00055 0.00031 -0.00155
K2 0.00249 0.00162 -0.00087
Rb1 -0.00067 -0.00051 0.00055
Rb2 0.00028 -0.00083 0.00076
Ag1 -0.00030 0.00151 -0.00139
Ag2 -0.00127 0.00161 0.00434
Sn1 -0.00511 -0.00254 0.00168
Sn2 0.00004 -0.00093 0.00555
Sn3 -0.00303 -0.01126 0.00738
Sn4 0.00514 0.00544 -0.00349
Sn5 -0.00013 0.00090 0.00048
Sn6 0.00509 -0.02343 -0.01951

F2 moved by 0.00152 0.00439 0.01426
F1 0.00031 0.00123 -0.00037
F2 0.00158 -0.03236 -0.04852
F3 0.00384 0.00249 0.00298
F4 -0.00474 0.01573 -0.00201
F5 -0.00894 0.00382 -0.00218
F6 0.00090 0.00094 0.00320
F7 -0.00050 0.00022 0.00105
F8 0.00161 -0.00001 -0.00071
F9 -0.00032 -0.00004 0.00173
F10 -0.00177 -0.00027 0.00051
F11 -0.00131 0.00452 -0.00692
F12 -0.00195 -0.00237 0.00087
F13 0.00609 -0.00618 -0.00332
F14 0.00072 -0.00290 -0.00334
F15 0.00050 0.00021 0.00151
F16 0.00159 -0.00091 0.00178
F17 -0.00094 0.00029 -0.00006
F18 -0.00155 -0.00134 0.00272
K1 -0.00080 0.00247 -0.00297
K2 0.00114 0.00080 0.00094
Rb1 0.00136 -0.00183 -0.00523
Rb2 -0.00166 -0.00127 0.00199
Ag1 0.00054 -0.00075 0.00070
Ag2 0.00072 -0.00093 -0.00368
Sn1 -0.00252 -0.00118 0.00105
Sn2 -0.00124 -0.00061 -0.00302
Sn3 0.02366 -0.02145 0.02677
Sn4 0.00164 0.00123 -0.00021
Sn5 -0.00032 0.00127 -0.00303
Sn6 -0.01763 0.03915 0.03775

F2 moved by -0.00152 -0.00439 -0.01426
F1 0.00088 0.00005 -0.00064
F2 -0.00030 0.03275 0.05024
F3 -0.00109 0.00056 0.00110
F4 0.00533 -0.01514 0.00249
F5 0.00867 -0.00389 0.00340
F6 -0.00277 -0.00187 -0.00505
F7 -0.00112 -0.00024 -0.00278
F8 0.00409 0.00103 -0.00462
F9 0.00150 0.00090 -0.00325
F10 -0.00109 -0.00168 0.00098
F11 0.00228 -0.00738 0.00708
F12 -0.00070 -0.00161 0.00330
F13 -0.00492 0.00733 0.00466
F14 -0.00197 0.00242 0.00519
F15 -0.00121 -0.00077 -0.00243
F16 0.00236 -0.00104 -0.00194
F17 -0.00335 -0.00110 -0.00358
F18 0.00164 0.00120 -0.00373
K1 0.00104 -0.00179 0.00265
K2 -0.00157 -0.00107 -0.00059
Rb1 -0.00145 0.00128 0.00276
Rb2 0.00223 0.00090 -0.00057
Ag1 -0.00096 0.00133 0.00100
Ag2 -0.00116 0.00091 0.00408
Sn1 -0.00627 -0.00297 0.00089
Sn2 0.00048 0.00013 0.00923
Sn3 -0.02398 0.02173 -0.03175
Sn4 0.00590 0.00491 -0.00144
Sn5 -0.00099 0.00040 0.00608
Sn6 0.01854 -0.03728 -0.04277

F3 moved by 0.01500 0.00004 -0.00002
F1 0.00273 -0.00207 0.00270
F2 0.00380 0.00350 0.00207
F3 -0.06581 -0.02921 -0.07617
F4 0.00070 0.00074 0.00153
F5 -0.00077 0.00008 0.00052
F6 -0.00039 0.00025 0.00075
F7 -0.00059 -0.00033 0.00025
F8 -0.00270 -0.00213 -0.00534
F9 0.00020 0.00009 0.00020
F10 -0.00177 -0.00632 -0.00347
F11 0.00053 -0.00270 0.00096
F12 -0.00011 -0.00166 0.00123
F13 0.00264 0.00168 0.00320
F14 0.00128 -0.00047 0.00142
F15 0.00016 -0.00015 0.00068
F16 0.00241 -0.00046 0.00077
F17 -0.00229 -0.00094 -0.00234
F18 -0.00044 -0.00031 0.00046
K1 -0.00002 0.00037 -0.00121
K2 0.00191 0.00021 -0.00272
Rb1 0.00010 -0.00030 -0.00242
Rb2 -0.00010 0.00017 0.00018
Ag1 0.00022 -0.00287 0.00107
Ag2 -0.00470 0.00148 0.00242
Sn1 0.06979 0.03784 0.08054
Sn2 -0.00011 0.00000 0.00142
Sn3 0.00171 -0.00569 -0.00375
Sn4 0.00100 0.00552 0.00102
Sn5 -0.00037 0.00106 0.00016
Sn6 -0.00900 0.00262 -0.00612

F3 moved by -0.01500 -0.00004 0.00002
F1 -0.00154 0.00332 -0.00361
F2 -0.00364 -0.00205 -0.00062
F3 0.06758 0.03073 0.07671
F4 -0.00012 0.00014 -0.00107
F5 0.00048 -0.00017 0.00064
F6 -0.00146 -0.00116 -0.00256
F7 -0.00103 0.00032 -0.00197
F8 0.00835 0.00311 0.00002
F9 0.00098 0.00077 -0.00171
F10 -0.00106 0.00428 0.00489
F11 0.00048 -0.00023 -0.00084
F12 -0.00252 -0.00232 0.00295
F13 -0.00153 -0.00052 -0.00196
F14 -0.00256 0.00011 0.00038
F15 -0.00087 -0.00040 -0.00158
F16 0.00154 -0.00149 -0.00091
F17 -0.00197 0.00014 -0.00128
F18 0.00051 0.00016 -0.00144
K1 0.00024 0.00035 0.00088
K2 -0.00236 -0.00048 0.00307
Rb1 -0.00015 -0.00027 -0.00008
Rb2 0.00073 -0.00050 0.00130
Ag1 -0.00065 0.00347 0.00059
Ag2 0.00433 -0.00152 -0.00201
Sn1 -0.07764 -0.04036 -0.07508
Sn2 -0.00068 -0.00049 0.00475
Sn3 -0.00207 0.00622 -0.00065
Sn4 0.00651 0.00065 -0.00269
Sn5 -0.00093 0.00061 0.00284
Sn6 0.01108 -0.00243 0.00104

F3 moved by 0.00548 0.01396 -0.00001
F1 -0.00430 0.00286 -0.00627
F2 0.00416 0.00166 0.00192
F3 -0.05173 -0.05790 -0.07634
F4 0.00274 0.00247 0.00451
F5 0.00016 0.00207 0.00222
F6 -0.00033 0.00026 0.00097
F7 -0.00029 -0.00080 0.00026
F8 -0.00112 -0.00228 -0.00367
F9 0.00000 0.00007 0.00041
F10 -0.00275 0.00865 0.00643
F11 -0.00219 0.00088 0.00105
F12 -0.00113 -0.00079 0.00088
F13 0.00074 0.00055 0.00112
F14 -0.00078 -0.00037 0.00030
F15 0.00009 -0.00012 0.00035
F16 0.00204 -0.00002 0.00079
F17 -0.00301 -0.00023 -0.00217
F18 -0.00023 -0.00031 0.00012
K1 0.00011 0.00036 -0.00088
K2 0.00072 0.00185 -0.00267
Rb1 -0.00005 -0.00029 -0.00283
Rb2 0.00047 -0.00059 -0.00001
Ag1 -0.00020 -0.00340 0.00133
Ag2 -0.00495 0.00081 0.00149
Sn1 0.05889 0.05090 0.07947
Sn2 0.00038 0.00022 0.00079
Sn3 -0.00144 -0.00899 -0.00920
Sn4 0.00738 -0.00235 0.00020
Sn5 -0.00080 0.00104 0.00115
Sn6 -0.00258 0.00377 -0.00173

F3 moved by -0.00548 -0.01396 0.00001
F1 0.00548 -0.00156 0.00526
F2 -0.00399 -0.00014 -0.00044
F3 0.05260 0.06027 0.07655
F4 -0.00222 -0.00161 -0.00418
F5 -0.00044 -0.00222 -0.00113
F6 -0.00152 -0.00116 -0.00279
F7 -0.00133 0.00078 -0.00198
F8 0.00678 0.00329 -0.00168
F9 0.00119 0.00079 -0.00192
F10 -0.00023 -0.01038 -0.00473
F11 0.00331 -0.00395 -0.00094
F12 -0.00152 -0.00316 0.00330
F13 0.00040 0.00064 0.00021
F14 -0.00047 -0.00002 0.00153
F15 -0.00079 -0.00043 -0.00125
F16 0.00191 -0.00194 -0.00093
F17 -0.00126 -0.00056 -0.00145
F18 0.00030 0.00016 -0.00109
K1 0.00011 0.00035 0.00054
K2 -0.00115 -0.00213 0.00299
Rb1 -0.00001 -0.00028 0.00035
Rb2 0.00016 0.00026 0.00149
Ag1 -0.00025 0.00401 0.00032
Ag2 0.00456 -0.00085 -0.00107
Sn1 -0.06574 -0.05457 -0.07379
Sn2 -0.00118 -0.00072 0.00540
Sn3 0.00111 0.00956 0.00502
Sn4 0.00020 0.00847 -0.00188
Sn5 -0.00050 0.00062 0.00184
Sn6 0.00450 -0.00355 -0.00356

F3 moved by 0.00152 0.00439 0.01426
F1 0.00439 -0.00380 0.00042
F2 0.00579 0.00349 0.00078
F3 -0.09113 -0.06915 -0.16162
F4 0.00052 -0.00067 0.00189
F5 0.00158 0.00622 0.00224
F6 -0.00015 0.00068 0.00215
F7 -0.00043 -0.00086 0.00128
F8 0.00302 0.00131 0.00310
F9 -0.00029 -0.00028 0.00167
F10 -0.00217 0.00819 0.00237
F11 -0.00093 -0.00072 -0.00075
F12 -0.00068 -0.00042 -0.00079
F13 -0.00187 0.00034 0.00043
F14 0.00384 -0.00053 0.00014
F15 0.00028 -0.00022 0.00294
F16 0.00216 -0.00004 0.00168
F17 -0.00270 -0.00078 -0.00186
F18 -0.00045 -0.00038 0.00281
K1 0.00005 0.00039 -0.00225
K2 0.00022 0.00084 -0.00121
Rb1 -0.00026 -0.00042 -0.00465
Rb2 0.00057 -0.00052 -0.00047
Ag1 0.00053 -0.00302 0.00188
Ag2 -0.00676 0.00156 0.00166
Sn1 0.09008 0.06581 0.14696
Sn2 0.00088 0.00002 -0.00156
Sn3 -0.00281 -0.01328 -0.00176
Sn4 0.00439 0.00098 0.00231
Sn5 -0.00082 0.00144 -0.00302
Sn6 -0.00685 0.00380 0.00320

F3 moved by -0.00152 -0.00439 -0.01426
F1 -0.00312 0.00496 -0.00140
F2 -0.00572 -0.00205 0.00071
F3 0.08557 0.06663 0.15519
F4 0.00006 0.00155 -0.00142
F5 -0.00187 -0.00651 -0.00122
F6 -0.00170 -0.00160 -0.00397
F7 -0.00120 0.00085 -0.00301
F8 0.00269 -0.00024 -0.00814
F9 0.00149 0.00115 -0.00319
F10 -0.00076 -0.00991 -0.00085
F11 0.00197 -0.00229 0.00090
F12 -0.00196 -0.00353 0.00496
F13 0.00303 0.00086 0.00093
F14 -0.00516 0.00019 0.00167
F15 -0.00099 -0.00033 -0.00387
F16 0.00179 -0.00192 -0.00183
F17 -0.00158 -0.00002 -0.00178
F18 0.00053 0.00023 -0.00381
K1 0.00018 0.00032 0.00191
K2 -0.00059 -0.00105 0.00119
Rb1 0.00020 -0.00015 0.00216
Rb2 0.00005 0.00019 0.00193
Ag1 -0.00097 0.00359 -0.00023
Ag2 0.00633 -0.00160 -0.00123
Sn1 -0.09072 -0.06470 -0.13420
Sn2 -0.00166 -0.00051 0.00777
Sn3 0.00258 0.01406 -0.00270
Sn4 0.00316 0.00517 -0.00396
Sn5 -0.00048 0.00022 0.00607
Sn6 0.00887 -0.00359 -0.00858

F4 moved by 0.01500 0.00004 -0.00002
F1 0.00150 0.00056 -0.00017
F2 -0.00289 -0.00398 -0.00273
F3 0.00171 0.00398 0.00142
F4 -0.09621 -0.04618 -0.06996
F5 0.00911 0.00808 0.00041
F6 -0.00056 -0.00048 0.00140
F7 -0.00084 0.00045 0.00101
F8 0.00255 0.00060 -0.00247
F9 0.00104 0.00037 0.00071
F10 -0.00170 -0.00124 -0.00014
F11 0.01696 -0.00685 0.00817
F12 -0.00057 -0.00211 -0.00030
F13 0.00025 -0.00104 -0.00038
F14 0.00363 0.00217 -0.00112
F15 -0.00049 -0.00019 0.00054
F16 0.00244 -0.00152 0.00061
F17 -0.00187 -0.00011 -0.00129
F18 -0.00036 0.00020 0.00077
K1 -0.00044 0.00065 -0.00069
K2 0.00090 -0.00144 0.00048
Rb1 0.00300 0.00121 -0.00458
Rb2 0.00622 -0.00245 0.00197
Ag1 -0.00057 0.00201 -0.00123
Ag2 -0.00028 0.00010 0.00006
Sn1 -0.00405 -0.00295 0.00128
Sn2 -0.00131 -0.00018 0.00007
Sn3 0.06412 0.04348 0.06615
Sn4 0.00192 0.00280 0.00061
Sn5 0.00007 -0.00018 -0.00161
Sn6 -0.00329 0.00422 0.00102

F4 moved by -0.01500 -0.00004 0.00002
F1 -0.00033 0.00072 -0.00083
F2 0.00323 0.00540 0.00423
F3 0.00090 -0.00102 0.00257
F4 0.09558 0.04421 0.06703
F5 -0.00929 -0.00797 0.00080
F6 -0.00128 -0.00042 -0.00323
F7 -0.00077 -0.00047 -0.00274
F8 0.00316 0.00042 -0.00285
F9 0.00014 0.00049 -0.00225
F10 -0.00116 -0.00073 0.00164
F11 -0.01539 0.00365 -0.00773
F12 -0.00208 -0.00185 0.00452
F13 0.00089 0.00225 0.00171
F14 -0.00495 -0.00263 0.00296
F15 -0.00022 -0.00035 -0.00144
F16 0.00149 -0.00042 -0.00077
F17 -0.00241 -0.00070 -0.00235
F18 0.00044 -0.00036 -0.00175
K1 0.00067 0.00007 0.00036
K2 -0.00133 0.00125 -0.00010
Rb1 -0.00307 -0.00175 0.00201
Rb2 -0.00639 0.00242 -0.00061
Ag1 0.00014 -0.00143 0.00291
Ag2 -0.00016 -0.00013 0.00035
Sn1 -0.00475 -0.00120 0.00068
Sn2 0.00053 -0.00032 0.00615
Sn3 -0.06305 -0.04052 -0.06729
Sn4 0.00564 0.00336 -0.00231
Sn5 -0.00139 0.00186 0.00464
Sn6 0.00521 -0.00384 -0.00632

F4 moved by 0.00548 0.01396 -0.00001
F1 0.00139 0.00094 -0.00001
F2 -0.00441 0.02052 0.00858
F3 0.00172 0.00431 0.00009
F4 -0.07848 -0.11228 -0.08797
F5 0.01060 0.00938 0.00010
F6 -0.00085 -0.00040 0.00005
F7 -0.00034 -0.00019 0.00125
F8 0.00257 0.00059 -0.00248
F9 0.00060 -0.00006 0.00040
F10 -0.00139 -0.00163 -0.00026
F11 0.00035 -0.00578 -0.00162
F12 -0.00105 -0.00219 0.00099
F13 -0.00209 0.00126 -0.00101
F14 0.00420 0.00293 -0.00149
F15 -0.00013 0.00053 0.00330
F16 0.00213 -0.00099 0.00082
F17 -0.00159 -0.00004 -0.00089
F18 0.00014 0.00046 0.00173
K1 0.00029 -0.00017 -0.00098
K2 0.00156 0.01264 0.00287
Rb1 0.00261 0.00289 -0.00552
Rb2 -0.00228 0.00246 0.00099
Ag1 -0.00025 0.00190 -0.00188
Ag2 0.00003 -0.00010 -0.00011
Sn1 -0.00376 -0.00324 0.00297
Sn2 -0.00096 0.00029 0.00079
Sn3 0.06549 0.06931 0.08225
Sn4 0.00212 0.00330 -0.00017
Sn5 -0.00097 -0.00058 -0.00403
Sn6 0.00276 -0.00604 0.00122

F4 moved by -0.00548 -0.01396 0.00001
F1 -0.00020 0.00034 -0.00100
F2 0.00450 -0.01831 -0.00677
F3 0.00088 -0.00137 0.00394
F4 0.07532 0.11139 0.08322
F5 -0.01059 -0.00935 0.00111
F6 -0.00099 -0.00051 -0.00184
F7 -0.00128 0.00018 -0.00298
F8 0.00313 0.00043 -0.00283
F9 0.00058 0.00093 -0.00190
F10 -0.00147 -0.00032 0.00176
F11 0.00057 0.00282 0.00169
F12 -0.00157 -0.00177 0.00317
F13 0.00325 -0.00008 0.00234
F14 -0.00555 -0.00331 0.00333
F15 -0.00057 -0.00107 -0.00424
F16 0.00182 -0.00096 -0.00098
F17 -0.00269 -0.00077 -0.00275
F18 -0.00007 -0.00062 -0.00276
K1 -0.00006 0.00088 0.00065
K2 -0.00214 -0.01437 -0.00275
Rb1 -0.00262 -0.00345 0.00289
Rb2 0.00294 -0.00283 0.00048
Ag1 -0.00017 -0.00132 0.00355
Ag2 -0.00046 0.00006 0.00052
Sn1 -0.00504 -0.00090 -0.00105
Sn2 0.00019 -0.00079 0.00537
Sn3 -0.06200 -0.06626 -0.08128
Sn4 0.00542 0.00284 -0.00148
Sn5 -0.00034 0.00225 0.00710
Sn6 -0.00076 0.00623 -0.00653

F4 moved by 0.00152 0.00439 0.01426
F1 0.00221 0.00106 0.00105
F2 -0.00242 0.00991 0.00019
F3 0.00266 0.00632 0.00170
F4 -0.09149 -0.09927 -0.13158
F5 0.00264 0.00228 -0.00955
F6 0.00121 -0.00026 0.00249
F7 0.00039 0.00072 0.00350
F8 0.00195 0.00046 0.00060
F9 -0.00108 -0.00018 0.00198
F10 -0.00110 -0.00190 0.00085
F11 0.00413 -0.00534 -0.00338
F12 -0.00147 -0.00191 0.00110
F13 -0.00174 0.00036 -0.00218
F14 0.00282 0.00197 -0.00259
F15 0.00088 0.00262 0.00543
F16 0.00171 -0.00219 0.00233
F17 -0.00101 0.00054 0.00049
F18 -0.00083 -0.00111 0.00282
K1 0.00043 0.00004 -0.00107
K2 0.00010 0.00264 0.00351
Rb1 0.00025 0.00048 -0.00045
Rb2 -0.00263 0.00150 0.00327
Ag1 0.00039 0.00356 -0.00312
Ag2 -0.00037 0.00052 -0.00045
Sn1 -0.00433 -0.00262 -0.00196
Sn2 -0.00171 -0.00002 -0.00363
Sn3 0.08578 0.08025 0.13641
Sn4 0.00212 0.00288 -0.00203
Sn5 -0.00140 -0.00140 -0.00860
Sn6 0.00195 -0.00194 0.00286

F4 moved by -0.00152 -0.00439 -0.01426
F1 -0.00100 0.00023 -0.00205
F2 0.00268 -0.00826 0.00131
F3 -0.00005 -0.00330 0.00228
F4 0.08464 0.09384 0.12501
F5 -0.00299 -0.00247 0.01056
F6 -0.00306 -0.00064 -0.00429
F7 -0.00203 -0.00073 -0.00525
F8 0.00376 0.00057 -0.00594
F9 0.00227 0.00104 -0.00348
F10 -0.00175 -0.00006 0.00061
F11 -0.00317 0.00233 0.00342
F12 -0.00114 -0.00204 0.00304
F13 0.00288 0.00082 0.00350
F14 -0.00408 -0.00233 0.00442
F15 -0.00157 -0.00321 -0.00638
F16 0.00226 0.00023 -0.00248
F17 -0.00327 -0.00135 -0.00414
F18 0.00090 0.00096 -0.00379
K1 -0.00021 0.00068 0.00071
K2 -0.00056 -0.00313 -0.00314
Rb1 -0.00020 -0.00095 -0.00235
Rb2 0.00329 -0.00185 -0.00183
Ag1 -0.00077 -0.00293 0.00479
Ag2 -0.00007 -0.00055 0.00087
Sn1 -0.00447 -0.00156 0.00395
Sn2 0.00096 -0.00049 0.00983
Sn3 -0.07871 -0.07341 -0.13318
Sn4 0.00539 0.00328 0.00040
Sn5 0.00011 0.00311 0.01166
Sn6 -0.00001 0.00219 -0.00808

F5 moved by 0.01500 0.00004 -0.00002
F1 -0.00010 0.00081 -0.00055
F2 0.01838 -0.00693 -0.00787
F3 0.00068 0.00206 0.00371
F4 0.00943 0.00812 -0.00015
F5 -0.10410 -0.03726 0.07615
F6 -0.00042 -0.00063 -0.00264
F7 -0.00052 -0.00026 -0.00164
F8 0.00327 0.00056 -0.00284
F9 0.00112 0.00024 -0.00348
F10 -0.00090 -0.00039 0.00063
F11 -0.00327 -0.00644 0.00409
F12 -0.00025 -0.00261 0.00435
F13 0.00500 0.00272 0.00276
F14 -0.00104 -0.00209 0.00205
F15 -0.00082 0.00007 -0.00176
F16 0.00163 -0.00029 -0.00185
F17 -0.00232 -0.00075 -0.00240
F18 -0.00021 -0.00006 -0.00137
K1 -0.00046 0.00065 0.00043
K2 0.00087 -0.00179 -0.00001
Rb1 0.00339 0.00147 0.00287
Rb2 0.00920 -0.00349 -0.00074
Ag1 0.00062 -0.00046 0.00322
Ag2 -0.00031 0.00016 0.00057
Sn1 -0.00460 -0.00318 -0.00025
Sn2 -0.00145 0.00008 0.00652
Sn3 0.06753 0.03930 -0.07673
Sn4 0.00407 0.00427 -0.00256
Sn5 -0.00039 0.00040 0.00481
Sn6 -0.00400 0.00569 -0.00533

F5 moved by -0.01500 -0.00004 0.00002
F1 0.00129 0.00048 -0.00045
F2 -0.01875 0.00880 0.00975
F3 0.00193 0.00091 0.00027
F4 -0.00897 -0.00747 0.00066
F5 0.10522 0.03982 -0.07895
F6 -0.00142 -0.00028 0.00080
F7 -0.00109 0.00024 -0.00008
F8 0.00244 0.00047 -0.00248
F9 0.00006 0.00062 0.00195
F10 -0.00195 -0.00156 0.00086
F11 0.00424 0.00359 -0.00403
F12 -0.00237 -0.00136 -0.00014
F13 -0.00382 -0.00146 -0.00142
F14 -0.00022 0.00169 -0.00022
F15 0.00011 -0.00061 0.00085
F16 0.00231 -0.00166 0.00169
F17 -0.00196 -0.00006 -0.00123
F18 0.00028 -0.00010 0.00040
K1 0.00068 0.00006 -0.00076
K2 -0.00131 0.00140 0.00039
Rb1 -0.00345 -0.00209 -0.00548
Rb2 -0.00765 0.00282 0.00211
Ag1 -0.00103 0.00104 -0.00154
Ag2 -0.00012 -0.00019 -0.00016
Sn1 -0.00418 -0.00097 0.00220
Sn2 0.00068 -0.00057 -0.00031
Sn3 -0.06942 -0.04114 0.07622
Sn4 0.00346 0.00189 0.00087
Sn5 -0.00091 0.00128 -0.00179
Sn6 0.00595 -0.00555 0.00002

F5 moved by 0.00548 0.01396 -0.00001
F1 0.00018 0.00046 -0.00053
F2 -0.00049 -0.00298 0.00236
F3 0.00120 0.00382 0.00823
F4 0.01094 0.00965 -0.00033
F5 -0.07240 -0.10336 0.08396
F6 -0.00076 -0.00100 -0.00192
F7 -0.00086 0.00031 -0.00161
F8 0.00311 0.00057 -0.00249
F9 0.00059 0.00033 -0.00156
F10 -0.00109 0.00015 0.00062
F11 -0.00445 0.01682 -0.00870
F12 -0.00037 -0.00257 0.00317
F13 0.00524 0.00317 0.00293
F14 -0.00296 0.00027 0.00246
F15 -0.00033 0.00034 -0.00257
F16 0.00203 -0.00081 -0.00188
F17 -0.00245 -0.00068 -0.00259
F18 -0.00001 0.00077 -0.00415
K1 0.00020 -0.00023 0.00049
K2 0.00166 0.01653 -0.00209
Rb1 0.00286 0.00291 0.00311
Rb2 -0.00186 0.00207 0.00030
Ag1 0.00098 -0.00077 0.00340
Ag2 -0.00042 0.00006 0.00040
Sn1 -0.00569 -0.00386 -0.00224
Sn2 -0.00071 0.00042 0.00499
Sn3 0.06078 0.05867 -0.08264
Sn4 0.00410 0.00386 -0.00106
Sn5 -0.00123 -0.00017 0.00676
Sn6 0.00223 -0.00476 -0.00685

F5 moved by -0.00548 -0.01396 0.00001
F1 0.00102 0.00082 -0.00047
F2 0.00090 0.00449 -0.00087
F3 0.00141 -0.00080 -0.00415
F4 -0.01068 -0.00891 0.00086
F5 0.07517 0.10358 -0.08746
F6 -0.00108 0.00008 0.00011
F7 -0.00076 -0.00032 -0.00011
F8 0.00260 0.00045 -0.00283
F9 0.00059 0.00053 0.00007
F10 -0.00177 -0.00210 0.00086
F11 0.00568 -0.02035 0.00914
F12 -0.00226 -0.00140 0.00100
F13 -0.00401 -0.00196 -0.00158
F14 0.00167 -0.00065 -0.00062
F15 -0.00037 -0.00088 0.00162
F16 0.00191 -0.00115 0.00172
F17 -0.00183 -0.00013 -0.00105
F18 0.00007 -0.00093 0.00313
K1 0.00002 0.00094 -0.00082
K2 -0.00200 -0.01524 0.00225
Rb1 -0.00297 -0.00349 -0.00575
Rb2 0.00242 -0.00236 0.00117
Ag1 -0.00140 0.00137 -0.00173
Ag2 -0.00002 -0.00010 0.00001
Sn1 -0.00313 -0.00030 0.00415
Sn2 -0.00006 -0.00091 0.00118
Sn3 -0.06413 -0.05953 0.08288
Sn4 0.00344 0.00229 -0.00060
Sn5 -0.00006 0.00184 -0.00369
Sn6 -0.00035 0.00512 0.00156

F5 moved by 0.00152 0.00439 0.01426
F1 0.00115 0.00012 0.00038
F2 -0.00350 0.00139 -0.00161
F3 0.00121 0.00400 0.00518
F4 0.00336 0.00281 -0.00988
F5 0.05301 0.02776 -0.09498
F6 0.00049 0.00004 0.00118
F7 -0.00018 0.00058 0.00108
F8 0.00170 0.00019 0.00097
F9 -0.00206 0.00051 0.00279
F10 -0.00242 -0.00205 0.00178
F11 0.00118 -0.00191 -0.00470
F12 -0.00211 -0.00214 0.00191
F13 -0.00016 0.00027 -0.00147
F14 0.00004 0.00056 -0.00095
F15 0.00073 0.00095 0.00164
F16 0.00145 -0.00234 0.00308
F17 -0.00153 0.00018 -0.00006
F18 -0.00079 -0.00285 0.00338
K1 0.00007 0.00025 -0.00055
K2 0.00037 0.00671 0.00173
Rb1 0.00132 0.00117 0.00245
Rb2 0.00194 -0.00028 0.00314
Ag1 -0.00215 0.00071 -0.00256
Ag2 -0.00039 0.00029 -0.00035
Sn1 -0.00445 -0.00189 -0.00275
Sn2 0.00084 -0.00063 -0.00270
Sn3 -0.05416 -0.03822 0.09960
Sn4 0.00376 0.00305 -0.00254
Sn5 -0.00008 0.00201 -0.00575
Sn6 0.00140 -0.00126 0.00054

F5 moved by -0.00152 -0.00439 -0.01426
F1 0.00005 0.00115 -0.00139
F2 0.00385 0.00012 0.00308
F3 0.00138 -0.00092 -0.00108
F4 -0.00278 -0.00192 0.01028
F5 -0.05028 -0.02548 0.09490
F6 -0.00235 -0.00095 -0.00298
F7 -0.00145 -0.00061 -0.00281
F8 0.00402 0.00084 -0.00633
F9 0.00328 0.00034 -0.00432
F10 -0.00045 0.00009 -0.00030
F11 -0.00016 -0.00093 0.00475
F12 -0.00051 -0.00182 0.00225
F13 0.00129 0.00091 0.00278
F14 -0.00130 -0.00094 0.00277
F15 -0.00144 -0.00152 -0.00254
F16 0.00251 0.00040 -0.00326
F17 -0.00276 -0.00099 -0.00359
F18 0.00086 0.00273 -0.00437
K1 0.00015 0.00047 0.00019
K2 -0.00081 -0.00705 -0.00144
Rb1 -0.00166 -0.00196 -0.00555
Rb2 -0.00140 -0.00002 -0.00169
Ag1 0.00170 -0.00014 0.00425
Ag2 -0.00005 -0.00032 0.00077
Sn1 -0.00438 -0.00226 0.00472
Sn2 -0.00163 0.00014 0.00891
Sn3 0.05122 0.03635 -0.10194
Sn4 0.00379 0.00311 0.00090
Sn5 -0.00122 -0.00035 0.00880
Sn6 0.00054 0.00153 -0.00576

F6 moved by 0.01500 0.00004 -0.00002
F1 0.00131 0.00037 -0.00048
F2 0.00010 0.00122 0.00259
F3 0.00185 0.00193 0.00263
F4 0.00064 0.00038 0.00246
F5 0.00035 -0.00008 0.00204
F6 -0.08579 -0.04133 -0.06177
F7 -0.00377 -0.00498 -0.00441
F8 0.00429 0.00002 -0.00627
F9 0.00891 0.00777 -0.00058
F10 -0.00110 -0.00119 0.00049
F11 0.00095 -0.00199 0.00088
F12 -0.00158 -0.00215 0.00241
F13 0.00046 0.00067 0.00166
F14 -0.00102 0.00003 0.00217
F15 -0.00064 -0.00189 -0.00142
F16 0.01663 -0.00589 0.00643
F17 -0.00216 0.00159 -0.00305
F18 0.00414 0.00218 -0.00234
K1 0.00130 -0.00086 0.00011
K2 -0.00073 0.00013 -0.00039
Rb1 0.00546 -0.00256 -0.00024
Rb2 0.00326 0.00131 -0.00258
Ag1 -0.00036 0.00056 0.00079
Ag2 -0.00112 0.00170 -0.00215
Sn1 -0.00715 -0.00259 0.00273
Sn2 0.05568 0.03835 0.06330
Sn3 -0.00116 0.00036 -0.00522
Sn4 0.00474 0.00281 0.00027
Sn5 -0.00521 0.00493 0.00527
Sn6 0.00171 -0.00080 -0.00532

F6 moved by -0.01500 -0.00004 0.00002
F1 -0.00010 0.00091 -0.00053
F2 0.00018 0.00034 -0.00101
F3 0.00077 0.00107 0.00138
F4 -0.00008 0.00050 -0.00199
F5 -0.00065 -0.00004 -0.00085
F6 0.08470 0.04288 0.06281
F7 0.00209 0.00510 0.00276
F8 0.00144 0.00100 0.00089
F9 -0.00784 -0.00713 -0.00099
F10 -0.00175 -0.00078 0.00099
F11 0.00010 -0.00101 -0.00073
F12 -0.00106 -0.00182 0.00177
F13 0.00069 0.00051 -0.00035
F14 -0.00025 -0.00041 -0.00034
F15 -0.00006 0.00133 0.00051
F16 -0.01317 0.00412 -0.00684
F17 -0.00213 -0.00238 -0.00059
F18 -0.00402 -0.00227 0.00134
K1 -0.00108 0.00149 -0.00047
K2 0.00029 -0.00041 0.00075
Rb1 -0.00480 0.00171 -0.00218
Rb2 -0.00263 -0.00167 0.00411
Ag1 -0.00008 0.00005 0.00087
Ag2 0.00067 -0.00172 0.00254
Sn1 -0.00170 -0.00157 -0.00073
Sn2 -0.05736 -0.04096 -0.05982
Sn3 0.00085 0.00012 0.00079
Sn4 0.00281 0.00335 -0.00193
Sn5 0.00393 -0.00338 -0.00222
Sn6 0.00024 0.00105 0.00005

F6 moved by 0.00548 0.01396 -0.00001
F1 0.00110 0.00083 -0.00048
F2 0.00064 0.00056 0.00288
F3 0.00217 0.00210 0.00314
F4 0.00038 0.00049 0.00119
F5 -0.00013 -0.00055 0.00175
F6 -0.06939 -0.10892 -0.08239
F7 -0.00506 0.01872 0.00603
F8 0.00349 -0.00003 -0.00453
F9 0.01016 0.00931 -0.00108
F10 -0.00054 -0.00175 0.00052
F11 0.00062 -0.00151 0.00116
F12 -0.00160 -0.00218 0.00242
F13 0.00078 0.00125 0.00434
F14 -0.00058 0.00022 0.00328
F15 -0.00307 0.00047 -0.00208
F16 0.00199 -0.00459 -0.00192
F17 -0.00195 0.00192 -0.00447
F18 0.00479 0.00284 -0.00277
K1 0.00203 0.01352 0.00333
K2 -0.00007 -0.00061 -0.00077
Rb1 -0.00264 0.00249 -0.00099
Rb2 0.00287 0.00313 -0.00362
Ag1 -0.00037 0.00076 0.00079
Ag2 -0.00134 0.00208 -0.00342
Sn1 -0.00666 -0.00260 0.00199
Sn2 0.05622 0.06503 0.08003
Sn3 -0.00075 0.00079 -0.00452
Sn4 0.00500 0.00282 0.00224
Sn5 0.00106 -0.00537 0.00585
Sn6 0.00087 -0.00125 -0.00791

F6 moved by -0.00548 -0.01396 0.00001
F1 0.00009 0.00046 -0.00052
F2 -0.00035 0.00098 -0.00131
F3 0.00046 0.00089 0.00087
F4 0.00018 0.00040 -0.00076
F5 -0.00017 0.00042 -0.00060
F6 0.07090 0.10992 0.08563
F7 0.00363 -0.01939 -0.00799
F8 0.00221 0.00105 -0.00078
F9 -0.00927 -0.00861 -0.00051
F10 -0.00231 -0.00022 0.00096
F11 0.00042 -0.00148 -0.00102
F12 -0.00102 -0.00178 0.00174
F13 0.00035 -0.00008 -0.00299
F14 -0.00069 -0.00059 -0.00141
F15 0.00234 -0.00101 0.00116
F16 0.00207 0.00258 0.00182
F17 -0.00232 -0.00269 0.00080
F18 -0.00463 -0.00298 0.00177
K1 -0.00165 -0.01143 -0.00336
K2 -0.00038 0.00033 0.00113
Rb1 0.00255 -0.00302 -0.00151
Rb2 -0.00229 -0.00347 0.00523
Ag1 -0.00006 -0.00016 0.00087
Ag2 0.00090 -0.00211 0.00382
Sn1 -0.00214 -0.00156 -0.00005
Sn2 -0.06043 -0.06813 -0.07913
Sn3 0.00044 -0.00031 0.00014
Sn4 0.00255 0.00334 -0.00386
Sn5 -0.00243 0.00712 -0.00278
Sn6 0.00108 0.00152 0.00261

F6 moved by 0.00152 0.00439 0.01426
F1 0.00165 0.00115 0.00015
F2 0.00127 0.00156 0.00519
F3 0.00314 0.00298 0.00484
F4 0.00252 0.00056 0.00362
F5 -0.00178 -0.00061 0.00330
F6 -0.07764 -0.09377 -0.12518
F7 -0.00347 0.00843 -0.00213
F8 0.00256 0.00067 -0.00392
F9 0.00357 0.00285 -0.01133
F10 -0.00009 -0.00253 0.00114
F11 0.00011 -0.00252 0.00273
F12 -0.00208 -0.00267 0.00559
F13 0.00182 0.00336 0.00672
F14 -0.00162 -0.00151 0.00455
F15 -0.00282 -0.00038 -0.00331
F16 0.00503 -0.00426 -0.00377
F17 -0.00163 0.00279 -0.00278
F18 0.00362 0.00206 -0.00400
K1 0.00052 0.00359 0.00344
K2 0.00007 -0.00044 -0.00100
Rb1 -0.00314 0.00151 0.00143
Rb2 0.00057 0.00041 0.00174
Ag1 -0.00067 0.00127 0.00056
Ag2 -0.00091 0.00342 -0.00462
Sn1 -0.00731 -0.00301 0.00038
Sn2 0.07228 0.07397 0.13337
Sn3 -0.00154 0.00042 -0.00904
Sn4 0.00484 0.00414 -0.00282
Sn5 0.00047 -0.00140 0.00765
Sn6 0.00068 -0.00206 -0.01252

F6 moved by -0.00152 -0.00439 -0.01426
F1 -0.00047 0.00012 -0.00116
F2 -0.00096 0.00000 -0.00359
F3 -0.00053 0.00000 -0.00084
F4 -0.00194 0.00032 -0.00318
F5 0.00148 0.00048 -0.00216
F6 0.08273 0.09931 0.13063
F7 0.00189 -0.00853 0.00048
F8 0.00313 0.00035 -0.00137
F9 -0.00235 -0.00193 0.00996
F10 -0.00279 0.00057 0.00036
F11 0.00092 -0.00047 -0.00259
F12 -0.00056 -0.00130 -0.00140
F13 -0.00069 -0.00214 -0.00536
F14 0.00036 0.00112 -0.00274
F15 0.00212 -0.00016 0.00240
F16 -0.00100 0.00231 0.00372
F17 -0.00264 -0.00363 -0.00082
F18 -0.00355 -0.00223 0.00300
K1 -0.00026 -0.00260 -0.00376
K2 -0.00051 0.00016 0.00139
Rb1 0.00306 -0.00206 -0.00390
Rb2 -0.00005 -0.00084 0.00004
Ag1 0.00024 -0.00067 0.00109
Ag2 0.00045 -0.00349 0.00502
Sn1 -0.00145 -0.00115 0.00154
Sn2 -0.07999 -0.08103 -0.13508
Sn3 0.00121 0.00006 0.00464
Sn4 0.00269 0.00204 0.00111
Sn5 -0.00178 0.00309 -0.00467
Sn6 0.00125 0.00229 0.00722

F7 moved by 0.01500 0.00004 -0.00002
F1 0.00242 -0.00088 -0.00066
F2 -0.00007 0.00093 0.00109
F3 0.00153 0.00196 0.00224
F4 0.00025 0.00095 0.00134
F5 0.00014 -0.00022 0.00127
F6 -0.00381 -0.00397 -0.00231
F7 -0.07527 0.04553 -0.00805
F8 0.00593 0.00342 -0.00770
F9 0.01995 -0.00786 -0.00311
F10 -0.00153 -0.00181 0.00003
F11 0.00135 -0.00231 0.00050
F12 -0.00198 -0.00240 0.00266
F13 0.00112 0.00047 0.00123
F14 -0.00094 0.00011 0.00078
F15 0.01553 -0.01277 0.00208
F16 0.01270 -0.01482 -0.00080
F17 0.00005 0.00288 0.00230
F18 -0.00368 0.00111 -0.00008
K1 -0.00244 -0.00148 0.00085
K2 0.00025 0.00050 -0.00155
Rb1 0.00150 0.00017 -0.00084
Rb2 0.00069 0.00033 0.00186
Ag1 -0.00156 0.00067 0.00293
Ag2 -0.00138 0.00163 -0.00389
Sn1 -0.00727 -0.00255 0.00346
Sn2 0.01995 -0.01227 0.01997
Sn3 -0.00025 -0.00023 -0.00227
Sn4 0.00441 0.00347 -0.00134
Sn5 0.01095 0.00003 -0.00767
Sn6 0.00147 -0.00059 -0.00434

F7 moved by -0.01500 -0.00004 0.00002
F1 -0.00124 0.00216 -0.00034
F2 0.00036 0.00063 0.00048
F3 0.00109 0.00103 0.00177
F4 0.00032 -0.00007 -0.00089
F5 -0.00044 0.00010 -0.00010
F6 0.00206 0.00298 0.00052
F7 0.07460 -0.04675 0.00703
F8 -0.00018 -0.00234 0.00230
F9 -0.01961 0.00904 0.00187
F10 -0.00133 -0.00015 0.00145
F11 -0.00031 -0.00069 -0.00035
F12 -0.00065 -0.00156 0.00151
F13 0.00002 0.00071 0.00010
F14 -0.00032 -0.00049 0.00104
F15 -0.01565 0.01176 -0.00274
F16 -0.00877 0.01293 0.00060
F17 -0.00440 -0.00376 -0.00604
F18 0.00373 -0.00110 -0.00090
K1 0.00263 0.00223 -0.00121
K2 -0.00066 -0.00079 0.00192
Rb1 -0.00129 -0.00059 -0.00155
Rb2 -0.00009 -0.00066 -0.00040
Ag1 0.00113 -0.00009 -0.00129
Ag2 0.00094 -0.00165 0.00432
Sn1 -0.00154 -0.00160 -0.00148
Sn2 -0.02205 0.01365 -0.01473
Sn3 -0.00006 0.00071 -0.00215
Sn4 0.00314 0.00269 -0.00030
Sn5 -0.01188 0.00080 0.01047
Sn6 0.00046 0.00085 -0.00093

F7 moved by 0.00548 0.01396 -0.00001
F1 -0.00057 0.00022 -0.00034
F2 0.00018 0.00107 0.00103
F3 0.00108 0.00100 0.00149
F4 0.00070 0.00028 0.00140
F5 -0.00028 0.00028 0.00132
F6 -0.00684 0.01955 0.00106
F7 0.01461 -0.08634 -0.00677
F8 0.00688 0.00249 -0.00766
F9 0.00085 -0.00381 -0.00049
F10 -0.00233 0.00132 0.00127
F11 0.00009 -0.00093 0.00017
F12 -0.00113 -0.00213 0.00245
F13 0.00055 0.00089 0.00065
F14 -0.00029 -0.00042 0.00030
F15 -0.00503 -0.00144 -0.00182
F16 -0.00708 0.01412 -0.00115
F17 0.00185 0.00200 0.00293
F18 -0.00060 0.01926 -0.00363
K1 -0.00254 -0.00138 0.00089
K2 0.00044 -0.00008 0.00171
Rb1 0.00093 0.00101 -0.00094
Rb2 0.00099 0.00006 -0.00091
Ag1 0.00053 -0.00041 -0.00212
Ag2 0.00012 -0.00148 0.00335
Sn1 -0.00486 -0.00207 0.00278
Sn2 0.00241 0.01333 -0.00601
Sn3 -0.00045 0.00041 -0.00458
Sn4 0.00243 0.00197 -0.00336
Sn5 -0.00293 0.02077 0.01845
Sn6 0.00028 0.00046 -0.00148

F7 moved by -0.00548 -0.01396 0.00001
F1 0.00178 0.00105 -0.00067
F2 0.00010 0.00049 0.00054
F3 0.00153 0.00200 0.00251
F4 -0.00013 0.00060 -0.00096
F5 -0.00002 -0.00040 -0.00015
F6 0.00478 -0.01970 -0.00264
F7 -0.01699 0.08747 0.00582
F8 -0.00109 -0.00143 0.00223
F9 0.00049 0.00460 -0.00100
F10 -0.00053 -0.00328 0.00021
F11 0.00096 -0.00207 -0.00003
F12 -0.00151 -0.00184 0.00173
F13 0.00059 0.00030 0.00068
F14 -0.00098 0.00004 0.00152
F15 0.00429 0.00101 0.00093
F16 0.01107 -0.01612 0.00095
F17 -0.00624 -0.00287 -0.00670
F18 0.00067 -0.02021 0.00293
K1 0.00278 0.00205 -0.00124
K2 -0.00089 -0.00022 -0.00135
Rb1 -0.00075 -0.00138 -0.00146
Rb2 -0.00036 -0.00037 0.00238
Ag1 -0.00094 0.00100 0.00379
Ag2 -0.00057 0.00147 -0.00297
Sn1 -0.00397 -0.00208 -0.00080
Sn2 -0.00388 -0.01311 0.01188
Sn3 0.00014 0.00008 0.00017
Sn4 0.00512 0.00419 0.00174
Sn5 0.00289 -0.02106 -0.01626
Sn6 0.00167 -0.00021 -0.00380

F7 moved by 0.00152 0.00439 0.01426
F1 0.00019 0.00043 -0.00060
F2 0.00029 0.00122 0.00265
F3 0.00229 0.00207 0.00365
F4 0.00222 0.00186 0.00434
F5 -0.00093 -0.00043 0.00298
F6 -0.00615 0.01441 -0.00388
F7 -0.00245 -0.03113 -0.05007
F8 0.00256 -0.00022 -0.00381
F9 -0.00763 0.00397 -0.00420
F10 -0.00122 -0.00047 0.00130
F11 0.00026 -0.00151 0.00180
F12 -0.00195 -0.00282 0.00386
F13 0.00151 0.00111 0.00273
F14 -0.00224 -0.00151 0.00414
F15 0.00525 -0.00708 -0.00389
F16 0.00069 0.00481 -0.00713
F17 0.00015 0.00123 -0.00067
F18 0.00136 -0.00334 -0.00452
K1 0.00139 0.00132 0.00042
K2 -0.00105 0.00189 -0.00260
Rb1 -0.00135 -0.00107 0.00035
Rb2 0.00187 -0.00185 -0.00322
Ag1 -0.00026 0.00101 -0.00100
Ag2 -0.00028 0.00022 -0.00130
Sn1 -0.00617 -0.00321 0.00130
Sn2 0.02266 -0.02167 0.03489
Sn3 -0.00101 -0.00061 -0.00805
Sn4 0.00463 0.00395 -0.00139
Sn5 -0.01598 0.03690 0.03929
Sn6 0.00137 0.00052 -0.00740

F7 moved by -0.00152 -0.00439 -0.01426
F1 0.00101 0.00084 -0.00040
F2 0.00000 0.00034 -0.00108
F3 0.00033 0.00093 0.00036
F4 -0.00161 -0.00095 -0.00385
F5 0.00063 0.00031 -0.00181
F6 0.00429 -0.01505 0.00203
F7 0.00001 0.03207 0.04811
F8 0.00316 0.00126 -0.00151
F9 0.00880 -0.00316 0.00263
F10 -0.00163 -0.00151 0.00019
F11 0.00079 -0.00150 -0.00165
F12 -0.00068 -0.00114 0.00033
F13 -0.00037 0.00008 -0.00140
F14 0.00096 0.00112 -0.00230
F15 -0.00597 0.00656 0.00294
F16 0.00331 -0.00687 0.00695
F17 -0.00455 -0.00213 -0.00306
F18 -0.00131 0.00327 0.00351
K1 -0.00117 -0.00061 -0.00074
K2 0.00060 -0.00213 0.00295
Rb1 0.00136 0.00055 -0.00281
Rb2 -0.00121 0.00149 0.00465
Ag1 -0.00015 -0.00043 0.00265
Ag2 -0.00016 -0.00022 0.00167
Sn1 -0.00265 -0.00095 0.00065
Sn2 -0.02347 0.02142 -0.02819
Sn3 0.00068 0.00107 0.00361
Sn4 0.00292 0.00221 -0.00025
Sn5 0.01553 -0.03661 -0.03629
Sn6 0.00058 -0.00026 0.00210

F8 moved by 0.01500 0.00004 -0.00002
F1 0.00705 -0.00756 -0.00510
F2 0.00010 0.00005 -0.00030
F3 -0.00425 -0.00061 0.00340
F4 -0.00001 0.00026 -0.00065
F5 0.00026 0.00005 -0.00073
F6 0.00050 -0.00032 -0.00138
F7 0.00223 0.00304 -0.00241
F8 -0.10651 -0.01880 0.10186
F9 0.00182 0.00158 -0.00332
F10 -0.00272 -0.00559 0.00502
F11 0.00067 -0.00113 -0.00016
F12 -0.00118 -0.00282 0.00247
F13 0.00035 0.00040 -0.00015
F14 0.00000 0.00045 -0.00106
F15 -0.00045 -0.00006 -0.00050
F16 0.00375 -0.00263 -0.00068
F17 -0.00096 -0.00008 -0.00043
F18 -0.00013 -0.00023 -0.00097
K1 -0.00013 0.00059 0.00067
K2 -0.00010 -0.00016 0.00152
Rb1 0.00202 -0.00011 0.00387
Rb2 0.00024 -0.00014 0.00182
Ag1 0.00031 -0.00292 0.00042
Ag2 -0.00526 0.00116 -0.00187
Sn1 0.10991 0.02911 -0.10419
Sn2 -0.00950 0.00117 0.00653
Sn3 -0.00010 0.00070 -0.00073
Sn4 -0.00034 0.00683 -0.00313
Sn5 0.00075 -0.00258 0.00091
Sn6 0.00170 0.00033 -0.00074

F8 moved by -0.01500 -0.00004 0.00002
F1 -0.00577 0.00863 0.00396
F2 0.00019 0.00150 0.00186
F3 0.00679 0.00355 0.00061
F4 0.00059 0.00062 0.00108
F5 -0.00057 -0.00017 0.00187
F6 -0.00236 -0.00058 -0.00040
F7 -0.00389 -0.00315 0.00078
F8 0.10842 0.01855 -0.10072
F9 -0.00068 -0.00076 0.00190
F10 -0.00012 0.00351 -0.00343
F11 0.00037 -0.00186 0.00029
F12 -0.00144 -0.00115 0.00169
F13 0.00079 0.00079 0.00147
F14 -0.00126 -0.00083 0.00288
F15 -0.00025 -0.00048 -0.00041
F16 0.00015 0.00074 0.00056
F17 -0.00331 -0.00074 -0.00321
F18 0.00020 0.00007 -0.00001
K1 0.00035 0.00012 -0.00102
K2 -0.00034 -0.00012 -0.00115
Rb1 -0.00212 -0.00046 -0.00634
Rb2 0.00038 -0.00019 -0.00036
Ag1 -0.00074 0.00351 0.00124
Ag2 0.00488 -0.00121 0.00228
Sn1 -0.11492 -0.03157 0.09966
Sn2 0.00887 -0.00168 -0.00054
Sn3 -0.00020 -0.00024 -0.00365
Sn4 0.00783 -0.00066 0.00149
Sn5 -0.00207 0.00427 0.00211
Sn6 0.00021 -0.00006 -0.00450

F8 moved by 0.00548 0.01396 -0.00001
F1 -0.00867 0.00787 0.00537
F2 0.00039 -0.00008 0.00004
F3 -0.00315 -0.00109 0.00409
F4 0.00026 0.00042 -0.00017
F5 0.00004 0.00002 -0.00024
F6 -0.00085 -0.00077 -0.00077
F7 0.00293 0.00200 -0.00268
F8 -0.05423 -0.04056 0.06748
F9 0.00069 0.00064 -0.00162
F10 -0.00204 0.00806 -0.00791
F11 0.00032 -0.00092 -0.00009
F12 -0.00215 -0.00151 0.00269
F13 0.00028 0.00045 -0.00001
F14 -0.00013 0.00024 -0.00062
F15 -0.00016 0.00033 -0.00070
F16 0.00224 -0.00028 -0.00064
F17 -0.00192 0.00081 -0.00116
F18 0.00097 0.00061 -0.00168
K1 0.00026 0.00000 0.00029
K2 -0.00018 -0.00014 0.00114
Rb1 0.00090 0.00091 0.00171
Rb2 0.00033 -0.00016 0.00142
Ag1 -0.00078 -0.00331 0.00023
Ag2 -0.00401 0.00042 -0.00124
Sn1 0.06564 0.03149 -0.06637
Sn2 -0.00462 0.00280 0.00398
Sn3 -0.00042 0.00032 -0.00176
Sn4 0.00827 -0.00336 -0.00257
Sn5 -0.00191 -0.00577 0.00266
Sn6 0.00171 0.00053 -0.00089

F8 moved by -0.00548 -0.01396 0.00001
F1 0.00991 -0.00656 -0.00637
F2 -0.00011 0.00164 0.00153
F3 0.00573 0.00409 -0.00008
F4 0.00031 0.00046 0.00061
F5 -0.00035 -0.00014 0.00138
F6 -0.00098 -0.00014 -0.00104
F7 -0.00465 -0.00207 0.00106
F8 0.05875 0.04204 -0.07056
F9 0.00048 0.00022 0.00012
F10 -0.00091 -0.00981 0.00909
F11 0.00073 -0.00208 0.00023
F12 -0.00048 -0.00244 0.00147
F13 0.00086 0.00073 0.00133
F14 -0.00114 -0.00062 0.00245
F15 -0.00053 -0.00088 -0.00019
F16 0.00174 -0.00171 0.00051
F17 -0.00238 -0.00161 -0.00248
F18 -0.00092 -0.00077 0.00074
K1 -0.00003 0.00072 -0.00064
K2 -0.00026 -0.00014 -0.00078
Rb1 -0.00098 -0.00151 -0.00426
Rb2 0.00030 -0.00017 0.00004
Ag1 0.00035 0.00396 0.00144
Ag2 0.00362 -0.00047 0.00165
Sn1 -0.07318 -0.03630 0.06636
Sn2 0.00389 -0.00333 0.00218
Sn3 0.00010 0.00014 -0.00262
Sn4 -0.00069 0.00951 0.00091
Sn5 0.00061 0.00750 0.00027
Sn6 0.00022 -0.00027 -0.00437

F8 moved by 0.00152 0.00439 0.01426
F1 -0.00739 0.00822 0.00050
F2 0.00019 0.00151 0.00223
F3 -0.00250 0.00070 0.00839
F4 0.00047 0.00055 0.00335
F5 -0.00027 0.00021 0.00396
F6 -0.00436 -0.00113 -0.00159
F7 -0.00443 -0.00263 -0.00109
F8 0.08017 0.01968 -0.11962
F9 0.00243 0.00043 -0.00136
F10 -0.00149 -0.00868 0.00184
F11 0.00050 -0.00201 0.00110
F12 -0.00101 -0.00161 0.00228
F13 0.00116 0.00095 0.00242
F14 -0.00115 -0.00076 0.00298
F15 -0.00128 -0.00200 -0.00114
F16 0.00338 0.00066 -0.00134
F17 -0.00324 -0.00044 -0.00412
F18 0.00129 0.00199 -0.00122
K1 0.00023 0.00005 -0.00112
K2 -0.00010 0.00003 -0.00213
Rb1 0.00128 0.00029 0.00543
Rb2 0.00037 -0.00017 -0.00097
Ag1 -0.00068 0.00138 0.00136
Ag2 0.00320 -0.00111 0.00135
Sn1 -0.07452 -0.01913 0.09713
Sn2 0.00468 0.00028 0.00692
Sn3 -0.00020 -0.00108 -0.00688
Sn4 0.00476 0.00244 0.00227
Sn5 -0.00119 0.00112 0.00531
Sn6 -0.00030 0.00026 -0.00627

F8 moved by -0.00152 -0.00439 -0.01426
F1 0.00872 -0.00706 -0.00147
F2 0.00009 0.00006 -0.00064
F3 0.00522 0.00230 -0.00468
F4 0.00010 0.00034 -0.00286
F5 -0.00004 -0.00033 -0.00275
F6 0.00245 0.00022 -0.00022
F7 0.00276 0.00256 -0.00064
F8 -0.07928 -0.02034 0.11703
F9 -0.00121 0.00043 -0.00018
F10 -0.00139 0.00680 -0.00030
F11 0.00055 -0.00100 -0.00095
F12 -0.00163 -0.00235 0.00189
F13 0.00000 0.00024 -0.00108
F14 -0.00014 0.00037 -0.00112
F15 0.00056 0.00143 0.00022
F16 0.00060 -0.00260 0.00117
F17 -0.00104 -0.00037 0.00046
F18 -0.00119 -0.00211 0.00022
K1 0.00000 0.00065 0.00077
K2 -0.00035 -0.00031 0.00249
Rb1 -0.00117 -0.00085 -0.00715
Rb2 0.00026 -0.00016 0.00242
Ag1 0.00024 -0.00075 0.00030
Ag2 -0.00359 0.00106 -0.00093
Sn1 0.07011 0.01666 -0.09860
Sn2 -0.00540 -0.00075 -0.00064
Sn3 -0.00010 0.00157 0.00242
Sn4 0.00278 0.00375 -0.00392
Sn5 -0.00013 0.00051 -0.00221
Sn6 0.00223 0.00000 0.00096

F9 moved by 0.01500 0.00004 -0.00002
F1 0.00016 0.00148 0.00053
F2 0.00040 0.00053 -0.00013
F3 0.00092 0.00100 0.00125
F4 0.00073 0.00028 -0.00153
F5 0.00038 -0.00027 -0.00222
F6 0.00751 0.00683 -0.00090
F7 0.01934 -0.00776 -0.00941
F8 0.00410 0.00014 -0.00078
F9 -0.10370 -0.03652 0.07445
F10 -0.00153 -0.00071 0.00083
F11 0.00023 -0.00088 -0.00190
F12 -0.00078 -0.00139 0.00156
F13 0.00010 0.00086 -0.00077
F14 -0.00073 -0.00007 -0.00022
F15 0.00416 0.00181 0.00142
F16 -0.00094 -0.00685 0.00408
F17 -0.00235 0.00013 -0.00035
F18 -0.00035 -0.00192 0.00058
K1 0.00126 -0.00139 -0.00027
K2 -0.00073 0.00012 0.00091
Rb1 0.00699 -0.00299 -0.00283
Rb2 0.00346 0.00128 0.00430
Ag1 0.00014 -0.00024 0.00094
Ag2 0.00080 -0.00193 0.00338
Sn1 -0.00343 -0.00060 -0.00109
Sn2 0.06716 0.04012 -0.06981
Sn3 -0.00115 0.00054 0.00141
Sn4 0.00287 0.00144 -0.00259
Sn5 -0.00601 0.00695 -0.00154
Sn6 0.00097 0.00003 0.00067

F9 moved by -0.01500 -0.00004 0.00002
F1 0.00104 -0.00022 -0.00154
F2 -0.00013 0.00103 0.00170
F3 0.00170 0.00199 0.00275
F4 -0.00016 0.00061 0.00201
F5 -0.00068 0.00015 0.00340
F6 -0.00924 -0.00752 -0.00098
F7 -0.02020 0.00740 0.00739
F8 0.00158 0.00089 -0.00457
F9 0.10310 0.03472 -0.07203
F10 -0.00134 -0.00124 0.00065
F11 0.00082 -0.00213 0.00206
F12 -0.00186 -0.00258 0.00262
F13 0.00105 0.00033 0.00209
F14 -0.00054 -0.00030 0.00203
F15 -0.00490 -0.00244 -0.00234
F16 0.00497 0.00477 -0.00417
F17 -0.00194 -0.00092 -0.00327
F18 0.00041 0.00178 -0.00157
K1 -0.00104 0.00221 -0.00010
K2 0.00029 -0.00039 -0.00055
Rb1 -0.00793 0.00274 0.00043
Rb2 -0.00283 -0.00156 -0.00273
Ag1 -0.00058 0.00084 0.00072
Ag2 -0.00125 0.00192 -0.00299
Sn1 -0.00539 -0.00356 0.00306
Sn2 -0.06612 -0.03826 0.07215
Sn3 0.00084 -0.00007 -0.00584
Sn4 0.00467 0.00472 0.00094
Sn5 0.00470 -0.00514 0.00461
Sn6 0.00097 0.00023 -0.00593

F9 moved by 0.00548 0.01396 -0.00001
F1 0.00054 0.00097 0.00052
F2 0.00007 0.00105 -0.00011
F3 0.00085 0.00108 0.00114
F4 0.00040 -0.00009 -0.00087
F5 -0.00013 -0.00017 -0.00034
F6 0.00920 0.00848 -0.00125
F7 -0.00151 -0.00387 0.00078
F8 0.00439 0.00016 -0.00201
F9 -0.07156 -0.09726 0.08202
F10 -0.00174 -0.00038 0.00091
F11 0.00061 -0.00142 -0.00186
F12 -0.00085 -0.00146 0.00182
F13 0.00054 0.00108 -0.00161
F14 -0.00055 0.00049 -0.00254
F15 0.00442 0.00232 0.00165
F16 -0.00354 0.01712 -0.00740
F17 -0.00233 0.00181 0.00316
F18 -0.00228 0.00040 0.00107
K1 0.00192 0.01479 -0.00335
K2 -0.00017 -0.00064 0.00101
Rb1 -0.00226 0.00204 -0.00171
Rb2 0.00281 0.00268 0.00445
Ag1 -0.00005 0.00003 0.00089
Ag2 0.00086 -0.00204 0.00334
Sn1 -0.00367 -0.00080 0.00060
Sn2 0.06131 0.05671 -0.07482
Sn3 -0.00047 0.00086 -0.00006
Sn4 0.00197 0.00091 -0.00440
Sn5 0.00076 -0.00434 -0.00322
Sn6 0.00048 -0.00050 0.00220

F9 moved by -0.00548 -0.01396 0.00001
F1 0.00066 0.00030 -0.00153
F2 0.00022 0.00050 0.00168
F3 0.00177 0.00191 0.00287
F4 0.00017 0.00098 0.00131
F5 -0.00017 0.00005 0.00148
F6 -0.01074 -0.00924 -0.00065
F7 -0.00025 0.00390 -0.00242
F8 0.00130 0.00087 -0.00330
F9 0.06968 0.09770 -0.07930
F10 -0.00112 -0.00159 0.00057
F11 0.00043 -0.00157 0.00201
F12 -0.00179 -0.00251 0.00236
F13 0.00060 0.00010 0.00297
F14 -0.00071 -0.00086 0.00439
F15 -0.00521 -0.00288 -0.00258
F16 0.00729 -0.01855 0.00698
F17 -0.00195 -0.00264 -0.00686
F18 0.00238 -0.00055 -0.00206
K1 -0.00179 -0.01556 0.00332
K2 -0.00027 0.00037 -0.00065
Rb1 0.00226 -0.00264 -0.00080
Rb2 -0.00213 -0.00300 -0.00286
Ag1 -0.00039 0.00058 0.00077
Ag2 -0.00130 0.00202 -0.00295
Sn1 -0.00514 -0.00335 0.00135
Sn2 -0.05901 -0.05587 0.07665
Sn3 0.00015 -0.00039 -0.00433
Sn4 0.00559 0.00526 0.00279
Sn5 -0.00199 0.00593 0.00626
Sn6 0.00146 0.00076 -0.00751

F9 moved by 0.00152 0.00439 0.01426
F1 0.00131 -0.00044 0.00005
F2 0.00063 0.00138 0.00280
F3 0.00208 0.00221 0.00382
F4 0.00173 0.00090 0.00229
F5 -0.00275 0.00010 0.00411
F6 0.00228 0.00186 -0.01153
F7 -0.00369 0.00008 -0.00373
F8 0.00084 0.00049 -0.00283
F9 0.04782 0.02427 -0.08223
F10 -0.00175 -0.00123 0.00126
F11 -0.00003 -0.00255 0.00340
F12 -0.00267 -0.00331 0.00603
F13 0.00167 0.00184 0.00295
F14 -0.00161 -0.00279 0.00477
F15 -0.00122 -0.00064 -0.00262
F16 0.00245 -0.00053 -0.00504
F17 -0.00279 0.00109 -0.00063
F18 0.00078 0.00060 -0.00238
K1 0.00055 0.00585 0.00114
K2 -0.00027 -0.00020 -0.00041
Rb1 0.00166 -0.00040 0.00126
Rb2 0.00114 0.00065 0.00307
Ag1 -0.00094 0.00088 0.00051
Ag2 -0.00171 0.00176 -0.00392
Sn1 -0.00581 -0.00192 -0.00096
Sn2 -0.04764 -0.03392 0.09436
Sn3 0.00109 -0.00019 -0.00811
Sn4 0.00536 0.00383 -0.00288
Sn5 -0.00011 -0.00045 0.00510
Sn6 0.00159 0.00078 -0.00971

F9 moved by -0.00152 -0.00439 -0.01426
F1 -0.00012 0.00173 -0.00105
F2 -0.00033 0.00018 -0.00123
F3 0.00054 0.00079 0.00019
F4 -0.00114 -0.00002 -0.00185
F5 0.00241 -0.00021 -0.00294
F6 -0.00412 -0.00277 0.00977
F7 0.00199 -0.00005 0.00209
F8 0.00486 0.00053 -0.00248
F9 -0.04928 -0.02555 0.08169
F10 -0.00111 -0.00074 0.00023
F11 0.00105 -0.00045 -0.00323
F12 0.00003 -0.00066 -0.00182
F13 -0.00052 -0.00063 -0.00163
F14 0.00034 0.00238 -0.00293
F15 0.00052 0.00010 0.00171
F16 0.00153 -0.00158 0.00495
F17 -0.00146 -0.00195 -0.00305
F18 -0.00072 -0.00076 0.00140
K1 -0.00031 -0.00503 -0.00143
K2 -0.00017 -0.00008 0.00080
Rb1 -0.00164 -0.00019 -0.00374
Rb2 -0.00029 -0.00080 -0.00110
Ag1 0.00051 -0.00028 0.00113
Ag2 0.00129 -0.00176 0.00430
Sn1 -0.00299 -0.00224 0.00290
Sn2 0.04919 0.03545 -0.08986
Sn3 -0.00139 0.00066 0.00368
Sn4 0.00218 0.00233 0.00120
Sn5 -0.00120 0.00212 -0.00211
Sn6 0.00036 -0.00051 0.00442

F10 moved by 0.01500 0.00004 -0.00002
F1 0.00592 -0.02662 0.00085
F2 -0.00062 0.00020 0.00067
F3 0.00089 0.00038 0.00170
F4 0.00000 0.00058 0.00054
F5 0.00038 0.00011 -0.00058
F6 -0.00059 0.00038 0.00023
F7 -0.00090 -0.00092 -0.00034
F8 0.00148 0.00056 -0.00264
F9 0.00049 0.00013 -0.00098
F10 -0.06207 0.03304 0.00341
F11 0.00167 -0.00234 0.00037
F12 0.00221 -0.00890 0.00540
F13 0.00088 0.00046 0.00129
F14 -0.00037 0.00037 -0.00010
F15 0.00022 -0.00024 0.00019
F16 0.00249 -0.00088 0.00028
F17 -0.00174 -0.00246 -0.00487
F18 -0.00032 -0.00004 -0.00088
K1 0.00004 0.00032 0.00061
K2 -0.00025 -0.00021 0.00064
Rb1 -0.00007 -0.00035 -0.00148
Rb2 0.00018 -0.00017 -0.00027
Ag1 -0.00251 0.00261 0.00101
Ag2 -0.00367 -0.00498 -0.00126
Sn1 0.01953 -0.00223 -0.00069
Sn2 0.00110 0.00029 0.00322
Sn3 0.00246 0.00179 -0.00234
Sn4 0.02894 0.00665 -0.00362
Sn5 0.00190 0.00187 0.00275
Sn6 0.00235 0.00062 -0.00311

F10 moved by -0.01500 -0.00004 0.00002
F1 -0.00473 0.02799 -0.00183
F2 0.00089 0.00137 0.00087
F3 0.00161 0.00277 0.00233
F4 0.00054 0.00028 -0.00011
F5 -0.00066 -0.00022 0.00171
F6 -0.00124 -0.00127 -0.00202
F7 -0.00071 0.00092 -0.00136
F8 0.00411 0.00067 -0.00280
F9 0.00068 0.00073 -0.00051
F10 0.06074 -0.03594 -0.00287
F11 -0.00063 -0.00067 -0.00024
F12 -0.00472 0.00500 -0.00130
F13 0.00026 0.00073 0.00003
F14 -0.00088 -0.00073 0.00192
F15 -0.00091 -0.00030 -0.00108
F16 0.00145 -0.00109 -0.00042
F17 -0.00242 0.00161 0.00123
F18 0.00037 -0.00013 -0.00007
K1 0.00018 0.00039 -0.00095
K2 -0.00018 -0.00008 -0.00029
Rb1 0.00002 -0.00023 -0.00100
Rb2 0.00044 -0.00015 0.00172
Ag1 0.00248 -0.00190 0.00070
Ag2 0.00317 0.00488 0.00169
Sn1 -0.02657 -0.00390 0.00291
Sn2 -0.00190 -0.00078 0.00294
Sn3 -0.00270 -0.00127 -0.00205
Sn4 -0.02504 0.00185 0.00273
Sn5 -0.00316 -0.00017 0.00026
Sn6 -0.00047 -0.00038 -0.00214

F10 moved by 0.00548 0.01396 -0.00001
F1 0.00117 0.00611 -0.00060
F2 -0.00099 0.00309 0.00075
F3 -0.00371 0.01235 0.00762
F4 -0.00005 -0.00007 -0.00036
F5 0.00058 0.00091 -0.00125
F6 -0.00100 -0.00084 -0.00178
F7 -0.00164 0.00227 -0.00088
F8 -0.00185 0.01095 -0.01283
F9 0.00080 0.00083 -0.00127
F10 0.00793 -0.05300 0.00759
F11 0.00169 -0.00428 -0.00007
F12 -0.01085 0.00850 -0.00346
F13 0.00105 0.00106 0.00173
F14 -0.00068 -0.00056 0.00184
F15 0.00041 0.00026 0.00114
F16 0.00263 -0.00310 -0.00032
F17 -0.00717 0.00396 0.00416
F18 -0.00037 -0.00053 0.00038
K1 0.00018 0.00049 -0.00077
K2 0.00000 -0.00008 -0.00083
Rb1 0.00020 -0.00028 -0.00017
Rb2 0.00038 -0.00001 0.00156
Ag1 -0.00099 0.00137 0.00105
Ag2 0.00380 0.00140 0.00035
Sn1 -0.00366 0.00282 0.00058
Sn2 -0.00171 -0.00146 0.00494
Sn3 0.00075 -0.00002 -0.00074
Sn4 0.01402 0.00731 -0.00293
Sn5 -0.00014 0.00143 0.00004
Sn6 -0.00076 -0.00089 -0.00549

F10 moved by -0.00548 -0.01396 0.00001
F1 0.00006 -0.00487 -0.00041
F2 0.00126 -0.00153 0.00081
F3 0.00645 -0.00968 -0.00385
F4 0.00062 0.00095 0.00080
F5 -0.00088 -0.00103 0.00236
F6 -0.00085 -0.00007 -0.00003
F7 0.00000 -0.00227 -0.00084
F8 0.00765 -0.01019 0.00787
F9 0.00038 0.00003 -0.00024
F10 -0.01166 0.05174 -0.00624
F11 -0.00063 0.00126 0.00021
F12 0.00800 -0.01222 0.00742
F13 0.00009 0.00013 -0.00042
F14 -0.00058 0.00019 -0.00001
F15 -0.00110 -0.00080 -0.00202
F16 0.00133 0.00113 0.00017
F17 0.00282 -0.00471 -0.00764
F18 0.00044 0.00038 -0.00135
K1 0.00005 0.00023 0.00043
K2 -0.00044 -0.00020 0.00120
Rb1 -0.00026 -0.00029 -0.00233
Rb2 0.00025 -0.00031 -0.00009
Ag1 0.00060 -0.00072 0.00063
Ag2 -0.00419 -0.00148 0.00005
Sn1 -0.00455 -0.00761 0.00146
Sn2 0.00094 0.00094 0.00127
Sn3 -0.00101 0.00055 -0.00367
Sn4 -0.00632 -0.00094 0.00124
Sn5 -0.00113 0.00026 0.00300
Sn6 0.00269 0.00112 0.00021

F10 moved by 0.00152 0.00439 0.01426
F1 0.00062 0.00416 -0.00063
F2 -0.00005 0.00127 0.00060
F3 -0.00425 0.01207 0.00357
F4 -0.00065 -0.00041 0.00046
F5 -0.00004 0.00016 0.00110
F6 -0.00119 -0.00072 -0.00074
F7 -0.00175 0.00153 -0.00050
F8 0.00541 -0.00647 -0.00213
F9 0.00075 0.00071 -0.00045
F10 0.00553 -0.01211 -0.02644
F11 0.00060 -0.00201 -0.00012
F12 0.00143 -0.00558 -0.00048
F13 0.00073 0.00073 0.00157
F14 0.00023 0.00033 0.00144
F15 0.00035 0.00006 0.00144
F16 0.00232 -0.00241 0.00000
F17 -0.00941 0.00679 0.00317
F18 -0.00011 -0.00028 0.00067
K1 0.00025 0.00040 -0.00146
K2 0.00022 -0.00053 -0.00166
Rb1 -0.00014 -0.00022 -0.00217
Rb2 -0.00008 0.00035 -0.00046
Ag1 0.00130 0.00113 0.00038
Ag2 0.00066 0.00132 0.00003
Sn1 0.00117 -0.00792 0.01400
Sn2 -0.00025 -0.00102 0.00307
Sn3 0.00110 0.00025 -0.00230
Sn4 -0.00244 0.00765 0.01244
Sn5 -0.00115 0.00154 -0.00056
Sn6 -0.00114 -0.00078 -0.00386

F10 moved by -0.00152 -0.00439 -0.01426
F1 0.00060 -0.00288 -0.00038
F2 0.00034 0.00028 0.00097
F3 0.00693 -0.00943 0.00036
F4 0.00124 0.00131 -0.00002
F5 -0.00027 -0.00029 0.00005
F6 -0.00066 -0.00019 -0.00107
F7 0.00012 -0.00153 -0.00123
F8 0.00026 0.00741 -0.00322
F9 0.00044 0.00016 -0.00106
F10 -0.00815 0.01000 0.02807
F11 0.00044 -0.00098 0.00027
F12 -0.00403 0.00162 0.00470
F13 0.00041 0.00045 -0.00027
F14 -0.00152 -0.00073 0.00039
F15 -0.00104 -0.00060 -0.00233
F16 0.00163 0.00044 -0.00015
F17 0.00497 -0.00727 -0.00657
F18 0.00019 0.00012 -0.00166
K1 -0.00002 0.00032 0.00111
K2 -0.00066 0.00027 0.00205
Rb1 0.00008 -0.00035 -0.00032
Rb2 0.00071 -0.00070 0.00194
Ag1 -0.00176 -0.00052 0.00124
Ag2 -0.00104 -0.00139 0.00037
Sn1 -0.01029 0.00402 -0.01224
Sn2 -0.00053 0.00051 0.00314
Sn3 -0.00144 0.00021 -0.00209
Sn4 0.01011 -0.00148 -0.01423
Sn5 -0.00016 0.00014 0.00357
Sn6 0.00312 0.00106 -0.00141

F11 moved by 0.01500 0.00004 -0.00002
F1 -0.00124 0.00165 -0.00116
F2 0.01070 -0.01298 0.00207
F3 0.00133 -0.00146 0.00139
F4 0.01616 -0.00591 0.00421
F5 -0.00386 -0.00402 0.00288
F6 -0.00050 -0.00051 -0.00137
F7 0.00002 -0.00080 -0.00099
F8 0.00300 0.00023 -0.00261
F9 0.00030 0.00064 -0.00136
F10 -0.00029 -0.00019 0.00045
F11 -0.05540 0.03463 0.00923
F12 -0.00062 -0.00329 0.00388
F13 -0.00296 0.00243 -0.00029
F14 0.01455 -0.01293 -0.00346
F15 -0.00085 -0.00017 -0.00073
F16 0.00081 0.00060 -0.00025
F17 -0.00121 -0.00018 -0.00142
F18 0.00081 -0.00017 -0.00127
K1 0.00064 0.00089 0.00122
K2 -0.00264 -0.00170 -0.00082
Rb1 0.00016 0.00012 -0.00246
Rb2 0.00029 -0.00096 0.00090
Ag1 0.00181 -0.00357 0.00225
Ag2 0.00034 -0.00253 -0.00073
Sn1 -0.00355 -0.00197 0.00235
Sn2 -0.00084 -0.00014 0.00320
Sn3 0.01753 -0.00432 -0.01832
Sn4 0.00317 0.00176 -0.00342
Sn5 -0.00145 0.00121 0.00307
Sn6 0.00378 0.01363 0.00356

F11 moved by -0.01500 -0.00004 0.00002
F1 0.00244 -0.00037 0.00017
F2 -0.01044 0.01458 -0.00045
F3 0.00127 0.00446 0.00262
F4 -0.01619 0.00703 -0.00401
F5 0.00367 0.00377 -0.00173
F6 -0.00135 -0.00040 -0.00045
F7 -0.00164 0.00078 -0.00074
F8 0.00269 0.00079 -0.00270
F9 0.00088 0.00022 -0.00014
F10 -0.00258 -0.00177 0.00103
F11 0.05737 -0.03910 -0.00915
F12 -0.00201 -0.00067 0.00032
F13 0.00410 -0.00110 0.00160
F14 -0.01533 0.01212 0.00499
F15 0.00015 -0.00037 -0.00017
F16 0.00314 -0.00256 0.00010
F17 -0.00307 -0.00062 -0.00221
F18 -0.00074 0.00001 0.00028
K1 -0.00039 -0.00018 -0.00157
K2 0.00218 0.00146 0.00120
Rb1 -0.00024 -0.00069 -0.00004
Rb2 0.00055 0.00072 0.00048
Ag1 -0.00222 0.00419 -0.00058
Ag2 -0.00079 0.00250 0.00113
Sn1 -0.00526 -0.00218 -0.00040
Sn2 0.00008 -0.00035 0.00298
Sn3 -0.01928 0.00668 0.01450
Sn4 0.00437 0.00441 0.00173
Sn5 0.00013 0.00046 -0.00006
Sn6 -0.00149 -0.01382 -0.00874

F11 moved by 0.00548 0.01396 -0.00001
F1 0.00131 0.00096 -0.00032
F2 -0.00903 0.01567 0.00232
F3 0.00016 0.00326 0.00178
F4 0.00139 -0.00433 -0.00078
F5 -0.00636 0.01924 -0.00501
F6 -0.00122 -0.00031 -0.00208
F7 -0.00126 0.00057 -0.00110
F8 0.00324 0.00086 -0.00331
F9 0.00106 0.00035 -0.00201
F10 -0.00178 -0.00315 0.00098
F11 0.01439 -0.06001 0.00345
F12 -0.00106 -0.00017 0.00338
F13 0.00012 0.01687 0.00413
F14 -0.00578 -0.00140 0.00308
F15 0.00025 -0.00024 0.00060
F16 0.00293 -0.00214 -0.00041
F17 -0.00208 -0.00001 -0.00139
F18 -0.00028 0.00022 -0.00013
K1 0.00072 0.00035 -0.00173
K2 -0.00267 -0.00214 -0.00105
Rb1 0.00056 0.00011 0.00004
Rb2 -0.00018 0.00039 0.00082
Ag1 -0.00302 0.00217 -0.00083
Ag2 -0.00243 0.00223 0.00076
Sn1 -0.00582 -0.00221 0.00169
Sn2 -0.00050 -0.00068 0.00484
Sn3 0.00475 0.00847 0.00847
Sn4 0.00356 0.00399 -0.00286
Sn5 -0.00052 0.00039 0.00008
Sn6 0.00958 0.00073 -0.01343

F11 moved by -0.00548 -0.01396 0.00001
F1 -0.00013 0.00030 -0.00069
F2 0.00940 -0.01420 -0.00072
F3 0.00245 -0.00031 0.00222
F4 -0.00066 0.00516 0.00122
F5 0.00584 -0.01876 0.00583
F6 -0.00062 -0.00060 0.00026
F7 -0.00036 -0.00059 -0.00062
F8 0.00246 0.00016 -0.00200
F9 0.00011 0.00050 0.00052
F10 -0.00108 0.00120 0.00051
F11 -0.01334 0.05731 -0.00324
F12 -0.00156 -0.00379 0.00082
F13 0.00103 -0.01630 -0.00304
F14 0.00445 0.00115 -0.00127
F15 -0.00095 -0.00030 -0.00151
F16 0.00101 0.00020 0.00026
F17 -0.00219 -0.00080 -0.00225
F18 0.00035 -0.00037 -0.00086
K1 -0.00050 0.00034 0.00138
K2 0.00225 0.00183 0.00143
Rb1 -0.00063 -0.00066 -0.00255
Rb2 0.00097 -0.00056 0.00056
Ag1 0.00259 -0.00162 0.00250
Ag2 0.00203 -0.00226 -0.00034
Sn1 -0.00298 -0.00193 0.00027
Sn2 -0.00027 0.00020 0.00134
Sn3 -0.00581 -0.00718 -0.01271
Sn4 0.00399 0.00216 0.00117
Sn5 -0.00078 0.00129 0.00294
Sn6 -0.00708 -0.00159 0.00856

F11 moved by 0.00152 0.00439 0.01426
F1 0.00070 0.00112 -0.00022
F2 -0.00392 0.00547 -0.00556
F3 0.00178 0.00277 0.00080
F4 0.00794 -0.00562 -0.00291
F5 0.00189 -0.00471 -0.00300
F6 -0.00026 0.00041 0.00106
F7 -0.00055 0.00013 0.00077
F8 0.00276 0.00055 -0.00180
F9 -0.00112 -0.00083 0.00275
F10 -0.00126 -0.00194 0.00067
F11 0.01460 -0.02055 -0.03651
F12 -0.00182 -0.00182 0.00137
F13 -0.00143 0.01352 -0.00125
F14 -0.00943 0.00647 -0.00105
F15 0.00146 0.00058 0.00275
F16 0.00213 -0.00169 0.00122
F17 -0.00143 0.00024 -0.00031
F18 -0.00088 -0.00052 0.00168
K1 0.00127 -0.00135 -0.00362
K2 -0.00273 -0.00193 0.00001
Rb1 -0.00103 0.00102 -0.00382
Rb2 0.00202 0.00126 0.00200
Ag1 -0.00281 0.00258 0.00165
Ag2 -0.00111 -0.00016 0.00295
Sn1 -0.00405 -0.00175 0.00090
Sn2 0.00024 -0.00032 -0.00074
Sn3 -0.01778 0.02362 0.02741
Sn4 0.00261 0.00216 -0.00126
Sn5 -0.00122 0.00052 -0.00288
Sn6 0.01345 -0.01921 0.01692

F11 moved by -0.00152 -0.00439 -0.01426
F1 0.00048 0.00017 -0.00079
F2 0.00416 -0.00382 0.00716
F3 0.00080 0.00020 0.00318
F4 -0.00739 0.00651 0.00338
F5 -0.00216 0.00451 0.00420
F6 -0.00159 -0.00132 -0.00287
F7 -0.00106 -0.00015 -0.00249
F8 0.00294 0.00048 -0.00352
F9 0.00232 0.00170 -0.00427
F10 -0.00159 -0.00004 0.00080
F11 -0.01303 0.01741 0.03692
F12 -0.00080 -0.00212 0.00279
F13 0.00254 -0.01262 0.00258
F14 0.00830 -0.00686 0.00291
F15 -0.00218 -0.00113 -0.00367
F16 0.00183 -0.00027 -0.00138
F17 -0.00282 -0.00102 -0.00330
F18 0.00095 0.00037 -0.00266
K1 -0.00107 0.00210 0.00330
K2 0.00232 0.00167 0.00034
Rb1 0.00098 -0.00161 0.00133
Rb2 -0.00140 -0.00160 -0.00054
Ag1 0.00233 -0.00196 0.00008
Ag2 0.00065 0.00012 -0.00246
Sn1 -0.00476 -0.00240 0.00109
Sn2 -0.00102 -0.00019 0.00692
Sn3 0.01696 -0.02272 -0.03203
Sn4 0.00494 0.00398 -0.00032
Sn5 -0.00007 0.00117 0.00590
Sn6 -0.01155 0.01944 -0.02258

F12 moved by 0.01500 0.00004 -0.00002
F1 0.00834 -0.00301 -0.00885
F2 0.00359 0.00364 -0.00116
F3 0.00251 0.00124 0.00264
F4 0.00104 0.00042 -0.00004
F5 0.00091 0.00054 -0.00058
F6 -0.00118 -0.00067 -0.00162
F7 -0.00148 0.00046 -0.00160
F8 0.00298 -0.00043 -0.00205
F9 0.00113 0.00072 -0.00233
F10 0.00203 -0.01244 0.00677
F11 0.00122 -0.00152 -0.00054
F12 -0.05835 -0.03696 0.06908
F13 0.00030 0.00075 0.00079
F14 -0.00042 -0.00010 0.00000
F15 -0.00036 -0.00029 -0.00080
F16 0.00240 -0.00134 -0.00021
F17 -0.00609 -0.00358 0.00017
F18 0.00025 0.00012 -0.00121
K1 0.00025 0.00032 0.00072
K2 -0.00053 0.00014 0.00053
Rb1 -0.00014 -0.00021 -0.00053
Rb2 0.00185 0.00022 0.00354
Ag1 -0.00356 0.00104 0.00022
Ag2 -0.00115 -0.00363 -0.00124
Sn1 -0.00875 0.00437 -0.00071
Sn2 0.00025 0.00031 0.00484
Sn3 -0.00721 0.00149 -0.00097
Sn4 0.05852 0.05291 -0.06512
Sn5 -0.00066 0.00060 0.00189
Sn6 0.00233 -0.00510 -0.00165

F12 moved by -0.01500 -0.00004 0.00002
F1 -0.00729 0.00444 0.00814
F2 -0.00322 -0.00200 0.00262
F3 0.00010 0.00176 0.00137
F4 -0.00047 0.00045 0.00046
F5 -0.00120 -0.00065 0.00170
F6 -0.00066 -0.00024 -0.00019
F7 -0.00014 -0.00048 -0.00012
F8 0.00272 0.00146 -0.00326
F9 0.00006 0.00014 0.00082
F10 -0.00493 0.01044 -0.00528
F11 -0.00015 -0.00152 0.00066
F12 0.05561 0.03414 -0.06698
F13 0.00084 0.00043 0.00052
F14 -0.00085 -0.00027 0.00182
F15 -0.00034 -0.00025 -0.00011
F16 0.00156 -0.00062 0.00006
F17 0.00181 0.00281 -0.00381
F18 -0.00019 -0.00027 0.00023
K1 -0.00003 0.00040 -0.00105
K2 0.00009 -0.00041 -0.00016
Rb1 0.00008 -0.00036 -0.00197
Rb2 -0.00120 -0.00054 -0.00203
Ag1 0.00307 -0.00043 0.00143
Ag2 0.00072 0.00354 0.00165
Sn1 -0.00007 -0.00855 0.00266
Sn2 -0.00101 -0.00079 0.00134
Sn3 0.00684 -0.00098 -0.00334
Sn4 -0.05073 -0.04803 0.06526
Sn5 -0.00063 0.00107 0.00111
Sn6 -0.00038 0.00530 -0.00358

F12 moved by 0.00548 0.01396 -0.00001
F1 -0.00420 0.00109 0.00382
F2 0.00428 0.00252 -0.00085
F3 0.00206 0.00246 0.00340
F4 0.00044 0.00027 0.00026
F5 -0.00034 -0.00020 0.00018
F6 -0.00117 -0.00067 -0.00177
F7 -0.00145 0.00017 -0.00191
F8 0.00212 0.00093 -0.00223
F9 0.00133 0.00085 -0.00278
F10 -0.00659 0.00766 -0.00379
F11 -0.00048 0.00082 -0.00059
F12 -0.05375 -0.09171 0.10001
F13 0.00124 0.00193 0.00014
F14 0.00092 0.00063 -0.00184
F15 -0.00067 -0.00040 -0.00132
F16 0.00229 -0.00097 -0.00026
F17 -0.00606 -0.00475 -0.00053
F18 0.00040 0.00023 -0.00175
K1 0.00014 0.00032 0.00139
K2 -0.00007 -0.00052 0.00094
Rb1 -0.00005 -0.00024 -0.00042
Rb2 0.00120 0.00174 0.00535
Ag1 -0.00299 0.00205 0.00043
Ag2 -0.00088 -0.00503 -0.00192
Sn1 -0.00238 -0.00722 -0.00134
Sn2 0.00002 0.00041 0.00497
Sn3 -0.00295 0.00288 -0.00295
Sn4 0.06883 0.09332 -0.09884
Sn5 -0.00017 0.00069 0.00297
Sn6 -0.00108 -0.00928 0.00120

F12 moved by -0.00548 -0.01396 0.00001
F1 0.00549 0.00012 -0.00492
F2 -0.00389 -0.00096 0.00232
F3 0.00056 0.00052 0.00061
F4 0.00012 0.00061 0.00019
F5 0.00005 0.00008 0.00098
F6 -0.00067 -0.00024 -0.00002
F7 -0.00017 -0.00019 0.00020
F8 0.00358 0.00008 -0.00308
F9 -0.00015 0.00001 0.00128
F10 0.00388 -0.00977 0.00541
F11 0.00147 -0.00375 0.00070
F12 0.05345 0.09063 -0.10214
F13 -0.00010 -0.00073 0.00114
F14 -0.00214 -0.00099 0.00359
F15 -0.00004 -0.00014 0.00041
F16 0.00165 -0.00098 0.00012
F17 0.00185 0.00399 -0.00312
F18 -0.00033 -0.00038 0.00077
K1 0.00008 0.00039 -0.00173
K2 -0.00038 0.00024 -0.00057
Rb1 -0.00001 -0.00032 -0.00209
Rb2 -0.00056 -0.00204 -0.00391
Ag1 0.00256 -0.00146 0.00123
Ag2 0.00044 0.00494 0.00233
Sn1 -0.00643 0.00313 0.00327
Sn2 -0.00078 -0.00088 0.00119
Sn3 0.00263 -0.00238 -0.00145
Sn4 -0.06401 -0.08991 0.10351
Sn5 -0.00112 0.00098 0.00004
Sn6 0.00298 0.00940 -0.00627

F12 moved by 0.00152 0.00439 0.01426
F1 -0.01104 0.00494 0.00507
F2 -0.00337 -0.00199 0.00062
F3 0.00071 0.00089 -0.00007
F4 -0.00195 0.00017 -0.00042
F5 0.00189 0.00015 0.00000
F6 -0.00069 -0.00029 0.00220
F7 -0.00045 0.00020 0.00047
F8 0.00299 0.00114 -0.00253
F9 0.00032 0.00049 0.00260
F10 0.00006 -0.00487 -0.00165
F11 0.00188 -0.00015 -0.00120
F12 0.04815 0.04924 -0.10753
F13 -0.00101 -0.00201 -0.00014
F14 0.00043 0.00169 -0.00013
F15 0.00014 -0.00002 0.00107
F16 0.00179 -0.00115 0.00088
F17 -0.00416 -0.00387 0.00411
F18 -0.00023 -0.00048 0.00115
K1 0.00032 0.00048 -0.00230
K2 -0.00036 -0.00006 -0.00055
Rb1 -0.00001 -0.00032 -0.00285
Rb2 0.00090 0.00090 0.00536
Ag1 0.00106 -0.00017 0.00148
Ag2 0.00009 0.00316 0.00108
Sn1 -0.00260 -0.00470 0.00390
Sn2 -0.00071 -0.00161 -0.00193
Sn3 0.00139 0.00000 0.00121
Sn4 -0.03599 -0.04655 0.08942
Sn5 -0.00176 0.00121 -0.00129
Sn6 0.00223 0.00357 0.00196

F12 moved by -0.00152 -0.00439 -0.01426
F1 0.01194 -0.00353 -0.00597
F2 0.00372 0.00358 0.00095
F3 0.00191 0.00210 0.00408
F4 0.00256 0.00071 0.00087
F5 -0.00223 -0.00028 0.00118
F6 -0.00115 -0.00062 -0.00405
F7 -0.00117 -0.00022 -0.00221
F8 0.00272 -0.00011 -0.00280
F9 0.00087 0.00038 -0.00417
F10 -0.00295 0.00297 0.00307
F11 -0.00087 -0.00287 0.00136
F12 -0.04833 -0.05013 0.10991
F13 0.00217 0.00323 0.00147
F14 -0.00172 -0.00210 0.00199
F15 -0.00085 -0.00053 -0.00199
F16 0.00216 -0.00080 -0.00104
F17 -0.00016 0.00295 -0.00751
F18 0.00031 0.00033 -0.00215
K1 -0.00009 0.00024 0.00197
K2 -0.00008 -0.00021 0.00092
Rb1 -0.00005 -0.00025 0.00037
Rb2 -0.00035 -0.00135 -0.00462
Ag1 -0.00152 0.00079 0.00017
Ag2 -0.00053 -0.00324 -0.00067
Sn1 -0.00622 0.00052 -0.00194
Sn2 -0.00006 0.00111 0.00820
Sn3 -0.00171 0.00046 -0.00569
Sn4 0.04151 0.04969 -0.08871
Sn5 0.00045 0.00046 0.00433
Sn6 -0.00029 -0.00329 -0.00734

F13 moved by 0.01500 0.00004 -0.00002
F1 0.00015 0.00173 -0.00069
F2 0.01707 -0.01062 0.00836
F3 0.00337 0.00086 -0.00058
F4 -0.00003 -0.00228 -0.00132
F5 0.00423 0.00315 -0.00164
F6 -0.00104 -0.00018 0.00035
F7 -0.00026 -0.00024 0.00014
F8 0.00263 0.00028 -0.00196
F9 0.00012 0.00058 0.00041
F10 -0.00113 -0.00059 0.00076
F11 -0.00301 -0.00063 -0.00192
F12 -0.00159 -0.00115 0.00018
F13 -0.12774 -0.02655 -0.08587
F14 0.01205 0.00639 0.00115
F15 0.00075 -0.00074 0.00370
F16 0.00153 -0.00032 0.00171
F17 -0.00121 0.00004 -0.00106
F18 0.00077 -0.00018 0.00142
K1 0.00457 0.00168 -0.00425
K2 0.01150 -0.00286 0.00290
Rb1 -0.00045 0.00009 -0.00214
Rb2 0.00188 -0.00345 0.00094
Ag1 0.00029 -0.00005 0.00071
Ag2 0.00130 -0.00186 -0.00323
Sn1 -0.00400 -0.00084 0.00371
Sn2 -0.00048 -0.00024 -0.00009
Sn3 -0.00541 0.00429 0.00182
Sn4 0.00255 0.00124 0.00035
Sn5 -0.00244 0.00083 -0.00267
Sn6 0.08405 0.03159 0.07884

F13 moved by -0.01500 -0.00004 0.00002
F1 0.00106 -0.00047 -0.00031
F2 -0.01624 0.01175 -0.00654
F3 -0.00079 0.00213 0.00463
F4 0.00061 0.00319 0.00178
F5 -0.00457 -0.00334 0.00281
F6 -0.00081 -0.00072 -0.00214
F7 -0.00136 0.00023 -0.00186
F8 0.00307 0.00074 -0.00336
F9 0.00106 0.00027 -0.00191
F10 -0.00174 -0.00137 0.00073
F11 0.00406 -0.00250 0.00200
F12 -0.00104 -0.00281 0.00398
F13 0.12613 0.02531 0.08222
F14 -0.01305 -0.00652 0.00076
F15 -0.00144 0.00020 -0.00463
F16 0.00243 -0.00165 -0.00187
F17 -0.00308 -0.00085 -0.00258
F18 -0.00071 0.00002 -0.00244
K1 -0.00430 -0.00091 0.00375
K2 -0.01330 0.00295 -0.00277
Rb1 0.00039 -0.00065 -0.00035
Rb2 -0.00128 0.00316 0.00054
Ag1 -0.00073 0.00065 0.00095
Ag2 -0.00174 0.00184 0.00365
Sn1 -0.00481 -0.00332 -0.00180
Sn2 -0.00029 -0.00027 0.00626
Sn3 0.00505 -0.00372 -0.00627
Sn4 0.00499 0.00492 -0.00201
Sn5 0.00114 0.00084 0.00572
Sn6 -0.07870 -0.02912 -0.07894

F13 moved by 0.00548 0.01396 -0.00001
F1 0.00053 0.00103 -0.00075
F2 -0.00566 -0.00015 -0.00283
F3 0.00308 0.00082 0.00083
F4 -0.00135 0.00071 -0.00079
F5 0.00335 0.00292 -0.00130
F6 -0.00089 0.00028 0.00202
F7 -0.00072 0.00024 -0.00009
F8 0.00260 0.00036 -0.00202
F9 0.00067 0.00088 0.00072
F10 -0.00145 -0.00033 0.00074
F11 0.00084 0.01505 0.00719
F12 -0.00128 -0.00042 -0.00155
F13 -0.07104 -0.06592 -0.06463
F14 0.01031 0.00539 0.00147
F15 -0.00038 -0.00077 0.00041
F16 0.00193 -0.00084 0.00137
F17 -0.00161 -0.00007 -0.00152
F18 0.00026 -0.00042 0.00040
K1 0.00277 0.00313 -0.00336
K2 -0.00093 0.00139 0.00052
Rb1 0.00006 -0.00080 -0.00187
Rb2 0.00032 0.00529 0.00187
Ag1 -0.00004 0.00013 0.00083
Ag2 0.00101 -0.00141 -0.00217
Sn1 -0.00421 -0.00110 0.00186
Sn2 -0.00087 -0.00096 -0.00051
Sn3 0.00220 -0.00562 0.00149
Sn4 0.00241 0.00088 0.00109
Sn5 -0.00111 0.00121 -0.00040
Sn6 0.05923 0.03907 0.06098

F13 moved by -0.00548 -0.01396 0.00001
F1 0.00066 0.00023 -0.00025
F2 0.00584 0.00181 0.00433
F3 -0.00048 0.00218 0.00318
F4 0.00195 0.00017 0.00124
F5 -0.00374 -0.00305 0.00247
F6 -0.00095 -0.00119 -0.00386
F7 -0.00090 -0.00027 -0.00164
F8 0.00311 0.00066 -0.00330
F9 0.00052 -0.00002 -0.00225
F10 -0.00141 -0.00165 0.00075
F11 0.00019 -0.01751 -0.00678
F12 -0.00136 -0.00357 0.00578
F13 0.06963 0.06727 0.06309
F14 -0.01130 -0.00574 0.00043
F15 -0.00032 0.00022 -0.00130
F16 0.00203 -0.00111 -0.00154
F17 -0.00267 -0.00074 -0.00212
F18 -0.00020 0.00027 -0.00138
K1 -0.00250 -0.00243 0.00292
K2 0.00058 -0.00170 -0.00014
Rb1 -0.00012 0.00024 -0.00061
Rb2 0.00029 -0.00642 -0.00050
Ag1 -0.00040 0.00048 0.00083
Ag2 -0.00146 0.00139 0.00261
Sn1 -0.00461 -0.00305 0.00009
Sn2 0.00009 0.00046 0.00674
Sn3 -0.00241 0.00603 -0.00592
Sn4 0.00515 0.00530 -0.00279
Sn5 -0.00019 0.00045 0.00340
Sn6 -0.05502 -0.03872 -0.06347

F13 moved by 0.00152 0.00439 0.01426
F1 -0.00011 0.00203 -0.00013
F2 0.00004 -0.00159 -0.00401
F3 0.00430 0.00079 0.00130
F4 -0.00122 -0.00076 -0.00241
F5 0.00289 0.00236 -0.00278
F6 0.00005 0.00313 0.00488
F7 -0.00025 -0.00015 0.00144
F8 0.00201 0.00009 -0.00052
F9 -0.00073 -0.00124 0.00269
F10 -0.00084 0.00009 0.00133
F11 -0.00024 0.00769 -0.00078
F12 -0.00117 -0.00204 0.00030
F13 -0.10390 -0.05560 -0.12683
F14 0.00184 0.00146 -0.00956
F15 0.00358 -0.00110 0.00558
F16 0.00173 -0.00008 0.00331
F17 -0.00030 0.00066 0.00174
F18 -0.00145 -0.00052 0.00226
K1 0.00155 0.00142 0.00024
K2 -0.00237 0.00072 0.00286
Rb1 -0.00007 -0.00019 -0.00249
Rb2 0.00029 -0.00083 0.00368
Ag1 0.00062 -0.00040 0.00057
Ag2 0.00260 -0.00187 -0.00428
Sn1 -0.00346 -0.00163 -0.00072
Sn2 -0.00105 -0.00129 -0.00582
Sn3 0.00061 -0.00113 0.00367
Sn4 0.00157 0.00043 -0.00173
Sn5 -0.00317 0.00092 -0.00602
Sn6 0.09664 0.04865 0.13224

F13 moved by -0.00152 -0.00439 -0.01426
F1 0.00130 -0.00074 -0.00088
F2 0.00009 0.00320 0.00547
F3 -0.00166 0.00219 0.00268
F4 0.00180 0.00163 0.00285
F5 -0.00319 -0.00247 0.00395
F6 -0.00188 -0.00408 -0.00673
F7 -0.00137 0.00013 -0.00316
F8 0.00370 0.00094 -0.00481
F9 0.00191 0.00210 -0.00419
F10 -0.00201 -0.00204 0.00015
F11 0.00128 -0.01056 0.00088
F12 -0.00146 -0.00189 0.00384
F13 0.09695 0.05352 0.12165
F14 -0.00318 -0.00187 0.01125
F15 -0.00432 0.00059 -0.00653
F16 0.00221 -0.00188 -0.00348
F17 -0.00398 -0.00147 -0.00539
F18 0.00153 0.00036 -0.00323
K1 -0.00118 -0.00062 -0.00092
K2 0.00198 -0.00101 -0.00250
Rb1 0.00001 -0.00038 -0.00003
Rb2 0.00033 0.00041 -0.00223
Ag1 -0.00105 0.00100 0.00110
Ag2 -0.00299 0.00185 0.00471
Sn1 -0.00536 -0.00251 0.00271
Sn2 0.00028 0.00082 0.01203
Sn3 -0.00090 0.00158 -0.00802
Sn4 0.00596 0.00568 0.00010
Sn5 0.00190 0.00075 0.00905
Sn6 -0.08668 -0.04524 -0.13036

F14 moved by 0.01500 0.00004 -0.00002
F1 0.00114 0.00010 -0.00035
F2 -0.00373 0.00133 0.00243
F3 0.00325 0.00057 0.00684
F4 0.00461 0.00405 0.00232
F5 -0.00057 -0.00240 0.00205
F6 -0.00131 -0.00024 -0.00197
F7 -0.00113 0.00049 -0.00267
F8 0.00349 0.00082 -0.00336
F9 0.00050 0.00055 -0.00181
F10 -0.00116 -0.00114 0.00169
F11 0.01524 -0.01269 -0.00719
F12 -0.00110 -0.00041 0.00272
F13 0.01298 0.00717 -0.00003
F14 -0.11566 -0.02975 0.07783
F15 0.00035 -0.00032 -0.00222
F16 0.00273 -0.00159 -0.00115
F17 -0.00284 -0.00059 -0.00244
F18 0.00078 -0.00053 -0.00448
K1 0.00453 0.00172 0.00365
K2 0.01443 -0.00392 -0.00250
Rb1 -0.00044 -0.00006 -0.00040
Rb2 0.00163 -0.00312 0.00044
Ag1 -0.00046 0.00059 0.00098
Ag2 -0.00172 0.00171 0.00317
Sn1 -0.00724 -0.00296 -0.00233
Sn2 0.00034 -0.00125 0.00602
Sn3 -0.00450 0.00338 -0.00666
Sn4 0.00519 0.00325 -0.00133
Sn5 -0.00184 0.00086 0.00558
Sn6 0.07252 0.03437 -0.07481

F14 moved by -0.01500 -0.00004 0.00002
F1 0.00007 0.00117 -0.00064
F2 0.00401 0.00037 -0.00094
F3 -0.00061 0.00241 -0.00278
F4 -0.00398 -0.00308 -0.00185
F5 0.00025 0.00225 -0.00089
F6 -0.00053 -0.00066 0.00017
F7 -0.00050 -0.00050 0.00094
F8 0.00223 0.00021 -0.00197
F9 0.00069 0.00030 0.00032
F10 -0.00169 -0.00083 -0.00019
F11 -0.01462 0.01006 0.00760
F12 -0.00153 -0.00354 0.00145
F13 -0.01211 -0.00623 0.00144
F14 0.11582 0.03204 -0.08011
F15 -0.00105 -0.00022 0.00127
F16 0.00123 -0.00038 0.00099
F17 -0.00144 -0.00021 -0.00120
F18 -0.00073 0.00037 0.00347
K1 -0.00434 -0.00106 -0.00413
K2 -0.01348 0.00321 0.00263
Rb1 0.00038 -0.00051 -0.00209
Rb2 -0.00099 0.00273 0.00104
Ag1 0.00002 0.00002 0.00068
Ag2 0.00127 -0.00174 -0.00273
Sn1 -0.00159 -0.00121 0.00422
Sn2 -0.00110 0.00075 0.00017
Sn3 0.00423 -0.00300 0.00223
Sn4 0.00235 0.00291 -0.00033
Sn5 0.00054 0.00081 -0.00252
Sn6 -0.07277 -0.03643 0.07376

F14 moved by 0.00548 0.01396 -0.00001
F1 0.00079 0.00045 -0.00042
F2 -0.00009 0.02128 -0.00756
F3 0.00173 0.00110 0.00345
F4 0.00413 0.00399 0.00217
F5 -0.00207 0.00025 0.00168
F6 -0.00086 -0.00005 -0.00272
F7 -0.00064 -0.00017 -0.00274
F8 0.00368 0.00082 -0.00360
F9 0.00065 0.00110 -0.00389
F10 -0.00082 -0.00162 0.00173
F11 -0.00562 -0.00241 0.00408
F12 -0.00116 -0.00062 0.00394
F13 0.01102 0.00623 0.00043
F14 -0.06986 -0.08416 0.07209
F15 -0.00023 -0.00061 -0.00149
F16 0.00219 -0.00096 -0.00114
F17 -0.00271 -0.00067 -0.00235
F18 -0.00004 -0.00051 -0.00143
K1 0.00302 0.00337 0.00341
K2 -0.00164 0.00171 0.00008
Rb1 0.00001 -0.00085 -0.00044
Rb2 0.00042 0.00820 -0.00098
Ag1 -0.00058 0.00074 0.00088
Ag2 -0.00159 0.00155 0.00345
Sn1 -0.00633 -0.00238 -0.00059
Sn2 -0.00039 -0.00172 0.00767
Sn3 0.00334 -0.00688 -0.00531
Sn4 0.00540 0.00339 -0.00302
Sn5 -0.00099 0.00150 0.00382
Sn6 0.05926 0.04793 -0.07122

F14 moved by -0.00548 -0.01396 0.00001
F1 0.00040 0.00083 -0.00058
F2 0.00043 -0.02054 0.00943
F3 0.00087 0.00190 0.00054
F4 -0.00347 -0.00310 -0.00171
F5 0.00175 -0.00036 -0.00053
F6 -0.00098 -0.00085 0.00088
F7 -0.00097 0.00015 0.00101
F8 0.00203 0.00020 -0.00173
F9 0.00052 -0.00025 0.00235
F10 -0.00203 -0.00036 -0.00024
F11 0.00676 -0.00071 -0.00400
F12 -0.00147 -0.00332 0.00027
F13 -0.01014 -0.00508 0.00096
F14 0.07169 0.08450 -0.07417
F15 -0.00047 0.00006 0.00059
F16 0.00175 -0.00100 0.00098
F17 -0.00157 -0.00014 -0.00128
F18 0.00010 0.00036 0.00047
K1 -0.00285 -0.00264 -0.00386
K2 0.00111 -0.00195 0.00031
Rb1 -0.00007 0.00028 -0.00205
Rb2 0.00022 -0.00760 0.00233
Ag1 0.00015 -0.00013 0.00077
Ag2 0.00115 -0.00157 -0.00302
Sn1 -0.00248 -0.00177 0.00253
Sn2 -0.00038 0.00121 -0.00144
Sn3 -0.00377 0.00741 0.00085
Sn4 0.00215 0.00277 0.00132
Sn5 -0.00030 0.00019 -0.00082
Sn6 -0.06012 -0.04852 0.06982

F14 moved by 0.00152 0.00439 0.01426
F1 0.00029 0.00029 -0.00001
F2 0.00043 0.00465 -0.00538
F3 0.00192 0.00054 0.00183
F4 -0.00053 -0.00020 -0.00197
F5 0.00033 0.00122 -0.00142
F6 0.00029 0.00159 0.00147
F7 -0.00087 -0.00064 0.00198
F8 0.00124 -0.00023 -0.00044
F9 -0.00044 -0.00246 0.00320
F10 -0.00221 0.00015 0.00126
F11 -0.00567 0.00218 -0.00131
F12 -0.00213 -0.00401 0.00243
F13 0.00390 0.00275 -0.01000
F14 0.05503 0.01998 -0.08586
F15 0.00146 -0.00018 0.00175
F16 0.00131 -0.00028 0.00193
F17 -0.00126 0.00007 0.00109
F18 -0.00371 0.00045 0.00543
K1 0.00072 0.00119 0.00247
K2 0.00058 -0.00009 0.00264
Rb1 0.00000 -0.00060 -0.00215
Rb2 0.00043 0.00489 0.00270
Ag1 0.00010 -0.00048 0.00047
Ag2 0.00079 -0.00209 -0.00378
Sn1 -0.00323 -0.00077 0.00048
Sn2 -0.00040 0.00136 -0.00389
Sn3 0.00133 -0.00213 0.00175
Sn4 0.00322 0.00159 -0.00408
Sn5 0.00113 0.00111 -0.00526
Sn6 -0.05401 -0.02984 0.09273

F14 moved by -0.00152 -0.00439 -0.01426
F1 0.00090 0.00098 -0.00099
F2 -0.00012 -0.00294 0.00689
F3 0.00071 0.00242 0.00217
F4 0.00108 0.00108 0.00241
F5 -0.00062 -0.00133 0.00257
F6 -0.00214 -0.00252 -0.00328
F7 -0.00074 0.00062 -0.00371
F8 0.00447 0.00125 -0.00489
F9 0.00163 0.00336 -0.00472
F10 -0.00065 -0.00211 0.00022
F11 0.00669 -0.00520 0.00138
F12 -0.00050 0.00005 0.00173
F13 -0.00274 -0.00154 0.01127
F14 -0.05325 -0.01832 0.08674
F15 -0.00219 -0.00037 -0.00266
F16 0.00264 -0.00168 -0.00209
F17 -0.00302 -0.00088 -0.00476
F18 0.00384 -0.00063 -0.00649
K1 -0.00076 -0.00061 -0.00332
K2 -0.00112 -0.00016 -0.00227
Rb1 -0.00006 0.00004 -0.00036
Rb2 0.00019 -0.00525 -0.00129
Ag1 -0.00053 0.00108 0.00120
Ag2 -0.00125 0.00205 0.00422
Sn1 -0.00557 -0.00338 0.00148
Sn2 -0.00037 -0.00187 0.01010
Sn3 -0.00162 0.00259 -0.00612
Sn4 0.00433 0.00456 0.00244
Sn5 -0.00246 0.00056 0.00831
Sn6 0.05334 0.02817 -0.09611

F15 moved by 0.01500 0.00004 -0.00002
F1 -0.00012 0.00090 -0.00141
F2 0.00073 0.00047 0.00172
F3 0.00183 0.00176 0.00253
F4 0.00015 0.00072 0.00142
F5 -0.00061 0.00015 0.00170
F6 -0.00121 -0.00326 -0.00261
F7 0.01454 -0.01093 0.00667
F8 0.00275 0.00075 -0.00369
F9 0.00513 0.00387 -0.00321
F10 -0.00086 -0.00039 0.00123
F11 0.00002 -0.00065 0.00178
F12 -0.00132 -0.00232 0.00271
F13 0.00166 0.00013 0.00484
F14 0.00008 -0.00034 0.00282
F15 -0.12894 -0.02859 -0.08434
F16 -0.00194 0.00072 -0.00161
F17 0.00069 -0.00101 -0.00347
F18 0.01358 0.00683 -0.00055
K1 0.01290 -0.00245 0.00283
K2 0.00416 0.00108 -0.00353
Rb1 0.00155 -0.00367 -0.00091
Rb2 -0.00014 0.00022 -0.00012
Ag1 0.00141 -0.00023 -0.00173
Ag2 -0.00012 0.00016 -0.00017
Sn1 -0.00459 -0.00354 0.00170
Sn2 -0.00530 0.00353 0.00690
Sn3 -0.00011 -0.00012 -0.00564
Sn4 0.00299 0.00403 0.00075
Sn5 0.08182 0.03194 0.08010
Sn6 -0.00075 0.00022 -0.00672

F15 moved by -0.01500 -0.00004 0.00002
F1 0.00131 0.00038 0.00041
F2 -0.00044 0.00108 -0.00015
F3 0.00079 0.00123 0.00147
F4 0.00043 0.00015 -0.00100
F5 0.00031 -0.00027 -0.00055
F6 -0.00064 0.00233 0.00079
F7 -0.01665 0.01131 -0.00864
F8 0.00296 0.00027 -0.00162
F9 -0.00391 -0.00293 0.00168
F10 -0.00199 -0.00157 0.00026
F11 0.00101 -0.00233 -0.00163
F12 -0.00131 -0.00165 0.00147
F13 -0.00053 0.00105 -0.00349
F14 -0.00133 -0.00004 -0.00095
F15 0.13109 0.03068 0.08854
F16 0.00590 -0.00256 0.00153
F17 -0.00492 0.00020 -0.00019
F18 -0.01381 -0.00725 -0.00049
K1 -0.01135 0.00283 -0.00292
K2 -0.00465 -0.00140 0.00406
Rb1 -0.00159 0.00305 -0.00159
Rb2 0.00076 -0.00056 0.00157
Ag1 -0.00182 0.00082 0.00338
Ag2 -0.00030 -0.00020 0.00059
Sn1 -0.00420 -0.00061 0.00025
Sn2 0.00457 -0.00410 -0.00066
Sn3 -0.00020 0.00061 0.00125
Sn4 0.00454 0.00212 -0.00239
Sn5 -0.08672 -0.03267 -0.08240
Sn6 0.00268 0.00005 0.00143

F15 moved by 0.00548 0.01396 -0.00001
F1 0.00024 0.00046 -0.00128
F2 0.00024 0.00104 0.00150
F3 0.00161 0.00170 0.00220
F4 0.00031 0.00131 0.00328
F5 0.00000 0.00051 0.00203
F6 -0.00254 -0.00014 -0.00188
F7 -0.00649 -0.00087 -0.00448
F8 0.00301 0.00113 -0.00492
F9 0.00426 0.00350 -0.00278
F10 -0.00120 -0.00024 0.00108
F11 0.00043 -0.00120 0.00153
F12 -0.00134 -0.00223 0.00261
F13 0.00053 0.00010 0.00149
F14 -0.00042 -0.00056 0.00180
F15 -0.07385 -0.06976 -0.06596
F16 0.00316 0.01474 0.00779
F17 0.00030 -0.00090 -0.00227
F18 0.01171 0.00564 -0.00017
K1 -0.00057 0.00195 0.00015
K2 0.00236 0.00264 -0.00273
Rb1 -0.00016 0.00589 -0.00028
Rb2 0.00044 -0.00078 0.00016
Ag1 0.00131 -0.00044 -0.00117
Ag2 -0.00017 -0.00009 0.00015
Sn1 -0.00523 -0.00353 0.00238
Sn2 0.00182 -0.00560 0.00664
Sn3 -0.00076 -0.00080 -0.00628
Sn4 0.00318 0.00373 -0.00078
Sn5 0.05725 0.04222 0.06459
Sn6 0.00054 0.00057 -0.00443

F15 moved by -0.00548 -0.01396 0.00001
F1 0.00095 0.00082 0.00027
F2 0.00004 0.00052 0.00007
F3 0.00100 0.00129 0.00180
F4 0.00026 -0.00043 -0.00281
F5 -0.00030 -0.00062 -0.00084
F6 0.00067 -0.00076 0.00007
F7 0.00496 0.00075 0.00283
F8 0.00270 -0.00010 -0.00044
F9 -0.00299 -0.00262 0.00126
F10 -0.00166 -0.00171 0.00041
F11 0.00060 -0.00180 -0.00138
F12 -0.00130 -0.00174 0.00157
F13 0.00060 0.00109 -0.00019
F14 -0.00085 0.00018 0.00003
F15 0.07598 0.06916 0.06821
F16 0.00077 -0.01721 -0.00824
F17 -0.00454 0.00009 -0.00136
F18 -0.01192 -0.00583 -0.00086
K1 0.00071 -0.00121 -0.00050
K2 -0.00284 -0.00290 0.00319
Rb1 0.00011 -0.00565 -0.00215
Rb2 0.00018 0.00044 0.00129
Ag1 -0.00173 0.00104 0.00281
Ag2 -0.00026 0.00005 0.00027
Sn1 -0.00358 -0.00063 -0.00039
Sn2 -0.00269 0.00516 -0.00043
Sn3 0.00045 0.00127 0.00183
Sn4 0.00434 0.00243 -0.00089
Sn5 -0.06108 -0.04077 -0.06460
Sn6 0.00141 -0.00030 -0.00083

F15 moved by 0.00152 0.00439 0.01426
F1 0.00007 0.00089 -0.00035
F2 0.00064 0.00067 0.00297
F3 0.00248 0.00195 0.00523
F4 0.00123 0.00422 0.00592
F5 -0.00133 -0.00154 0.00374
F6 -0.00234 -0.00161 -0.00354
F7 -0.00046 -0.00245 -0.00501
F8 0.00286 0.00045 -0.00394
F9 0.00345 0.00279 -0.00416
F10 -0.00077 0.00061 0.00223
F11 0.00024 -0.00023 0.00338
F12 -0.00165 -0.00281 0.00404
F13 0.00453 -0.00025 0.00673
F14 -0.00223 -0.00072 0.00366
F15 -0.10030 -0.05633 -0.12351
F16 0.00140 0.00861 -0.00015
F17 0.00289 -0.00087 -0.00157
F18 0.00275 0.00123 -0.01032
K1 -0.00184 0.00121 0.00252
K2 0.00102 0.00097 0.00095
Rb1 -0.00014 -0.00127 0.00171
Rb2 0.00031 -0.00011 -0.00029
Ag1 0.00323 -0.00021 -0.00274
Ag2 0.00021 -0.00053 -0.00041
Sn1 -0.00554 -0.00367 -0.00073
Sn2 0.00049 -0.00155 0.00840
Sn3 -0.00113 -0.00145 -0.01153
Sn4 0.00307 0.00283 -0.00363
Sn5 0.08821 0.04873 0.13035
Sn6 -0.00134 0.00041 -0.01000

F15 moved by -0.00152 -0.00439 -0.01426
F1 0.00112 0.00039 -0.00064
F2 -0.00036 0.00089 -0.00141
F3 0.00014 0.00104 -0.00121
F4 -0.00067 -0.00329 -0.00543
F5 0.00103 0.00142 -0.00260
F6 0.00050 0.00072 0.00174
F7 -0.00101 0.00237 0.00339
F8 0.00284 0.00056 -0.00136
F9 -0.00227 -0.00195 0.00265
F10 -0.00211 -0.00259 -0.00075
F11 0.00081 -0.00277 -0.00323
F12 -0.00099 -0.00116 0.00014
F13 -0.00335 0.00140 -0.00537
F14 0.00096 0.00034 -0.00185
F15 0.10788 0.05931 0.12906
F16 0.00254 -0.01072 0.00003
F17 -0.00721 0.00008 -0.00205
F18 -0.00260 -0.00134 0.00947
K1 0.00202 -0.00048 -0.00285
K2 -0.00161 -0.00133 -0.00024
Rb1 0.00009 0.00076 -0.00420
Rb2 0.00032 -0.00022 0.00178
Ag1 -0.00371 0.00078 0.00437
Ag2 -0.00065 0.00050 0.00081
Sn1 -0.00327 -0.00045 0.00264
Sn2 -0.00130 0.00108 -0.00227
Sn3 0.00081 0.00189 0.00710
Sn4 0.00449 0.00331 0.00194
Sn5 -0.09768 -0.05041 -0.13440
Sn6 0.00326 -0.00014 0.00472

F16 moved by 0.01500 0.00004 -0.00002
F1 -0.00168 0.00112 -0.00029
F2 0.00098 -0.00002 0.00053
F3 0.00174 0.00139 0.00218
F4 0.00076 0.00042 -0.00011
F5 -0.00048 0.00014 -0.00002
F6 0.01426 -0.00646 0.00260
F7 0.00996 -0.01398 0.00091
F8 0.00465 0.00007 -0.00126
F9 -0.00242 -0.00412 0.00148
F10 -0.00090 -0.00049 0.00090
F11 -0.00065 -0.00001 -0.00011
F12 -0.00089 -0.00180 0.00178
F13 0.00012 0.00071 0.00041
F14 0.00012 -0.00025 0.00015
F15 -0.00428 0.00250 -0.00149
F16 -0.04737 0.03148 0.00480
F17 -0.00096 -0.00215 -0.00200
F18 0.01463 -0.01258 -0.00588
K1 -0.00240 -0.00106 -0.00124
K2 0.00040 0.00027 0.00143
Rb1 0.00095 -0.00052 -0.00165
Rb2 0.00042 0.00032 -0.00056
Ag1 0.00064 -0.00285 -0.00086
Ag2 0.00122 -0.00294 0.00071
Sn1 -0.00352 -0.00261 -0.00105
Sn2 0.00436 0.00657 -0.00844
Sn3 -0.00045 0.00056 -0.00256
Sn4 0.00324 0.00195 -0.00029
Sn5 0.00732 0.00408 0.01154
Sn6 0.00023 0.00024 -0.00162

F16 moved by -0.01500 -0.00004 0.00002
F1 0.00287 0.00016 -0.00072
F2 -0.00069 0.00157 0.00104
F3 0.00087 0.00159 0.00182
F4 -0.00018 0.00047 0.00057
F5 0.00019 -0.00026 0.00117
F6 -0.01554 0.00533 -0.00420
F7 -0.01152 0.01384 -0.00267
F8 0.00105 0.00093 -0.00408
F9 0.00350 0.00507 -0.00297
F10 -0.00194 -0.00147 0.00059
F11 0.00168 -0.00298 0.00025
F12 -0.00173 -0.00216 0.00238
F13 0.00102 0.00047 0.00090
F14 -0.00139 -0.00013 0.00168
F15 0.00356 -0.00320 0.00059
F16 0.05097 -0.03320 -0.00506
F17 -0.00328 0.00133 -0.00163
F18 -0.01500 0.01284 0.00523
K1 0.00265 0.00174 0.00089
K2 -0.00086 -0.00053 -0.00105
Rb1 -0.00126 -0.00018 -0.00074
Rb2 0.00023 -0.00066 0.00203
Ag1 -0.00103 0.00343 0.00251
Ag2 -0.00167 0.00288 -0.00031
Sn1 -0.00529 -0.00153 0.00304
Sn2 -0.00423 -0.00801 0.01422
Sn3 0.00012 -0.00008 -0.00185
Sn4 0.00429 0.00420 -0.00137
Sn5 -0.00907 -0.00149 -0.00864
Sn6 0.00171 0.00002 -0.00363

F16 moved by 0.00548 0.01396 -0.00001
F1 0.00181 0.00145 -0.00083
F2 -0.00028 0.00131 0.00057
F3 0.00194 0.00223 0.00269
F4 -0.00006 0.00062 -0.00108
F5 0.00037 -0.00006 -0.00103
F6 -0.00020 -0.00434 -0.00183
F7 -0.00986 0.01512 0.00064
F8 0.00194 0.00168 -0.00080
F9 -0.00584 0.01841 -0.00485
F10 -0.00114 -0.00296 0.00005
F11 0.00157 -0.00271 -0.00031
F12 -0.00149 -0.00177 0.00179
F13 0.00103 0.00052 0.00142
F14 -0.00092 0.00003 0.00131
F15 -0.00029 0.01644 0.00386
F16 0.01486 -0.06824 0.00979
F17 -0.00503 0.00068 -0.00246
F18 -0.00519 -0.00193 0.00197
K1 -0.00200 -0.00122 -0.00121
K2 0.00029 -0.00001 -0.00122
Rb1 -0.00016 0.00028 -0.00132
Rb2 0.00090 0.00010 0.00210
Ag1 -0.00330 0.00358 0.00217
Ag2 -0.00230 0.00137 -0.00082
Sn1 -0.00601 -0.00221 -0.00187
Sn2 0.01398 -0.00321 0.00899
Sn3 -0.00002 -0.00039 0.00042
Sn4 0.00411 0.00370 0.00072
Sn5 0.00049 0.02179 -0.01534
Sn6 0.00081 -0.00028 -0.00353

F16 moved by -0.00548 -0.01396 0.00001
F1 -0.00061 -0.00017 -0.00017
F2 0.00056 0.00025 0.00099
F3 0.00067 0.00076 0.00130
F4 0.00063 0.00027 0.00154
F5 -0.00066 -0.00005 0.00217
F6 -0.00177 0.00348 0.00003
F7 0.00820 -0.01509 -0.00241
F8 0.00376 -0.00066 -0.00453
F9 0.00725 -0.01815 0.00363
F10 -0.00172 0.00099 0.00143
F11 -0.00053 -0.00030 0.00045
F12 -0.00113 -0.00218 0.00237
F13 0.00011 0.00066 -0.00010
F14 -0.00035 -0.00041 0.00052
F15 -0.00041 -0.01639 -0.00452
F16 -0.00980 0.06480 -0.00992
F17 0.00074 -0.00146 -0.00118
F18 0.00533 0.00163 -0.00295
K1 0.00220 0.00197 0.00086
K2 -0.00072 -0.00025 0.00160
Rb1 -0.00010 -0.00104 -0.00107
Rb2 -0.00027 -0.00045 -0.00062
Ag1 0.00284 -0.00299 -0.00052
Ag2 0.00186 -0.00138 0.00124
Sn1 -0.00281 -0.00194 0.00386
Sn2 -0.01447 0.00223 -0.00288
Sn3 -0.00030 0.00086 -0.00481
Sn4 0.00343 0.00246 -0.00239
Sn5 -0.00304 -0.01799 0.01778
Sn6 0.00113 0.00055 -0.00173

F16 moved by 0.00152 0.00439 0.01426
F1 0.00086 0.00130 -0.00076
F2 -0.00006 0.00151 0.00241
F3 0.00228 0.00228 0.00370
F4 0.00083 0.00116 0.00195
F5 -0.00167 -0.00126 0.00380
F6 0.00544 -0.00600 -0.00432
F7 -0.00444 0.00406 -0.00715
F8 0.00195 0.00052 -0.00316
F9 0.00250 -0.00261 -0.00480
F10 -0.00102 -0.00197 0.00069
F11 0.00070 -0.00217 0.00136
F12 -0.00150 -0.00206 0.00302
F13 0.00243 0.00139 0.00386
F14 -0.00175 -0.00080 0.00337
F15 -0.00177 0.01379 -0.00175
F16 0.01091 -0.01403 -0.03452
F17 -0.00217 0.00052 -0.00311
F18 -0.01039 0.00720 -0.00127
K1 -0.00215 -0.00124 -0.00047
K2 0.00078 -0.00169 -0.00332
Rb1 0.00147 0.00100 0.00027
Rb2 -0.00069 0.00113 -0.00163
Ag1 -0.00047 -0.00079 0.00258
Ag2 -0.00188 0.00058 0.00236
Sn1 -0.00659 -0.00274 0.00023
Sn2 -0.01039 0.01443 0.02817
Sn3 0.00059 0.00043 -0.00575
Sn4 0.00452 0.00391 -0.00068
Sn5 0.01150 -0.01781 0.02175
Sn6 0.00018 -0.00005 -0.00687

F16 moved by -0.00152 -0.00439 -0.01426
F1 0.00032 -0.00005 -0.00022
F2 0.00036 0.00003 -0.00085
F3 0.00030 0.00068 0.00028
F4 -0.00025 -0.00027 -0.00150
F5 0.00135 0.00112 -0.00263
F6 -0.00727 0.00509 0.00249
F7 0.00289 -0.00420 0.00538
F8 0.00375 0.00049 -0.00214
F9 -0.00135 0.00355 0.00327
F10 -0.00185 0.00004 0.00081
F11 0.00034 -0.00082 -0.00121
F12 -0.00113 -0.00190 0.00115
F13 -0.00128 -0.00020 -0.00253
F14 0.00048 0.00043 -0.00156
F15 0.00111 -0.01403 0.00085
F16 -0.00740 0.01224 0.03416
F17 -0.00207 -0.00131 -0.00051
F18 0.01029 -0.00732 0.00026
K1 0.00235 0.00194 0.00014
K2 -0.00120 0.00139 0.00366
Rb1 -0.00152 -0.00155 -0.00277
Rb2 0.00130 -0.00144 0.00309
Ag1 0.00006 0.00138 -0.00097
Ag2 0.00150 -0.00060 -0.00206
Sn1 -0.00220 -0.00141 0.00163
Sn2 0.00999 -0.01525 -0.02191
Sn3 -0.00090 0.00006 0.00133
Sn4 0.00301 0.00223 -0.00102
Sn5 -0.01272 0.01938 -0.01826
Sn6 0.00176 0.00030 0.00162

F17 moved by 0.01500 0.00004 -0.00002
F1 0.00914 -0.00402 0.00506
F2 -0.00046 0.00147 0.00190
F3 0.00114 0.00062 0.00169
F4 0.00055 0.00093 0.00123
F5 -0.00033 -0.00032 0.00132
F6 -0.00093 -0.00023 -0.00044
F7 0.00145 0.00351 0.00035
F8 0.00402 0.00031 -0.00387
F9 0.00038 0.00029 -0.00139
F10 -0.00109 -0.00647 -0.00514
F11 0.00146 -0.00181 0.00079
F12 -0.00526 -0.00467 0.00123
F13 0.00151 0.00079 0.00243
F14 -0.00134 -0.00052 0.00201
F15 0.00248 0.00125 0.00415
F16 0.00316 -0.00458 0.00086
F17 -0.07503 -0.02621 -0.07651
F18 0.00210 -0.00058 0.00115
K1 0.00204 0.00043 -0.00214
K2 -0.00034 -0.00009 -0.00099
Rb1 -0.00040 -0.00001 -0.00189
Rb2 0.00041 -0.00021 -0.00041
Ag1 -0.00370 0.00171 0.00140
Ag2 -0.00117 -0.00478 0.00149
Sn1 -0.00818 0.00323 0.00198
Sn2 0.00181 -0.00481 0.00401
Sn3 0.00004 -0.00001 -0.00269
Sn4 0.07456 0.04074 0.07339
Sn5 -0.00979 0.00333 -0.00614
Sn6 0.00176 0.00072 -0.00485

F17 moved by -0.01500 -0.00004 0.00002
F1 -0.00811 0.00550 -0.00628
F2 0.00074 0.00008 -0.00033
F3 0.00146 0.00237 0.00230
F4 0.00002 -0.00005 -0.00078
F5 0.00003 0.00020 -0.00016
F6 -0.00092 -0.00066 -0.00138
F7 -0.00299 -0.00343 -0.00199
F8 0.00168 0.00073 -0.00145
F9 0.00080 0.00054 -0.00012
F10 -0.00179 0.00453 0.00664
F11 -0.00041 -0.00120 -0.00065
F12 0.00265 0.00075 0.00297
F13 -0.00037 0.00039 -0.00111
F14 0.00006 0.00015 -0.00019
F15 -0.00314 -0.00175 -0.00494
F16 0.00082 0.00253 -0.00098
F17 0.07195 0.02678 0.07667
F18 -0.00202 0.00039 -0.00207
K1 -0.00182 0.00028 0.00185
K2 -0.00010 -0.00019 0.00135
Rb1 0.00034 -0.00056 -0.00062
Rb2 0.00021 -0.00012 0.00187
Ag1 0.00326 -0.00109 0.00026
Ag2 0.00072 0.00470 -0.00109
Sn1 -0.00061 -0.00742 -0.00002
Sn2 -0.00254 0.00432 0.00220
Sn3 -0.00034 0.00047 -0.00169
Sn4 -0.06817 -0.03622 -0.07877
Sn5 0.00840 -0.00160 0.00892
Sn6 0.00019 -0.00044 -0.00040

F17 moved by 0.00548 0.01396 -0.00001
F1 -0.00454 0.00226 -0.00461
F2 -0.00004 0.00105 0.00186
F3 0.00075 0.00153 0.00146
F4 0.00066 0.00088 0.00141
F5 -0.00054 -0.00031 0.00150
F6 0.00094 0.00122 0.00177
F7 0.00316 0.00252 0.00056
F8 0.00359 0.00152 -0.00351
F9 0.00100 0.00243 -0.00016
F10 -0.00318 0.00209 0.00405
F11 0.00107 -0.00129 0.00083
F12 -0.00570 -0.00616 -0.00026
F13 0.00133 0.00084 0.00225
F14 -0.00107 -0.00051 0.00185
F15 0.00011 0.00000 0.00088
F16 0.00075 -0.00054 0.00082
F17 -0.05274 -0.05147 -0.07711
F18 -0.00012 -0.00071 -0.00059
K1 0.00102 0.00214 -0.00235
K2 -0.00025 -0.00009 -0.00065
Rb1 0.00013 -0.00082 -0.00174
Rb2 0.00032 -0.00021 -0.00060
Ag1 -0.00307 0.00199 0.00108
Ag2 -0.00043 -0.00478 0.00248
Sn1 -0.00307 -0.00554 0.00280
Sn2 -0.00165 -0.01064 -0.00069
Sn3 0.00022 0.00030 -0.00358
Sn4 0.06564 0.05695 0.07464
Sn5 -0.00559 0.00496 -0.00015
Sn6 0.00132 0.00041 -0.00424

F17 moved by -0.00548 -0.01396 0.00001
F1 0.00578 -0.00104 0.00367
F2 0.00032 0.00051 -0.00030
F3 0.00186 0.00144 0.00253
F4 -0.00008 0.00001 -0.00096
F5 0.00023 0.00019 -0.00034
F6 -0.00275 -0.00210 -0.00349
F7 -0.00463 -0.00246 -0.00217
F8 0.00213 -0.00050 -0.00182
F9 0.00017 -0.00155 -0.00131
F10 0.00035 -0.00405 -0.00266
F11 -0.00003 -0.00170 -0.00070
F12 0.00312 0.00223 0.00444
F13 -0.00019 0.00035 -0.00093
F14 -0.00021 0.00013 -0.00003
F15 -0.00082 -0.00055 -0.00180
F16 0.00314 -0.00136 -0.00094
F17 0.05011 0.05090 0.07691
F18 0.00016 0.00055 -0.00039
K1 -0.00079 -0.00141 0.00203
K2 -0.00019 -0.00018 0.00103
Rb1 -0.00019 0.00025 -0.00076
Rb2 0.00030 -0.00012 0.00205
Ag1 0.00265 -0.00139 0.00058
Ag2 -0.00002 0.00469 -0.00206
Sn1 -0.00573 0.00142 -0.00084
Sn2 0.00089 0.01000 0.00670
Sn3 -0.00053 0.00017 -0.00082
Sn4 -0.05994 -0.05107 -0.07978
Sn5 0.00426 -0.00322 0.00316
Sn6 0.00062 -0.00012 -0.00100

F17 moved by 0.00152 0.00439 0.01426
F1 0.00440 -0.00127 -0.00203
F2 -0.00012 0.00083 0.00291
F3 0.00063 0.00134 0.00190
F4 0.00091 0.00132 0.00262
F5 -0.00083 -0.00070 0.00286
F6 -0.00150 -0.00217 -0.00027
F7 0.00445 0.00417 -0.00066
F8 0.00438 0.00099 -0.00539
F9 0.00209 0.00570 -0.00088
F10 -0.00483 0.00708 0.00476
F11 0.00106 -0.00114 0.00167
F12 -0.00077 -0.00267 0.00668
F13 0.00153 0.00070 0.00463
F14 -0.00135 -0.00060 0.00429
F15 -0.00182 -0.00007 0.00023
F16 0.00140 -0.00138 -0.00092
F17 -0.08619 -0.06384 -0.15305
F18 0.00588 -0.00093 0.00074
K1 0.00145 0.00122 -0.00359
K2 -0.00041 -0.00011 -0.00207
Rb1 -0.00011 -0.00021 -0.00228
Rb2 0.00024 -0.00038 -0.00243
Ag1 -0.00309 0.00232 0.00187
Ag2 -0.00083 -0.00670 0.00194
Sn1 -0.00440 -0.00370 0.00435
Sn2 -0.00091 -0.01109 0.00732
Sn3 0.00047 0.00005 -0.00583
Sn4 0.09042 0.06586 0.13510
Sn5 -0.01367 0.00410 0.00362
Sn6 0.00153 0.00128 -0.00811

F17 moved by -0.00152 -0.00439 -0.01426
F1 -0.00321 0.00258 0.00110
F2 0.00040 0.00073 -0.00133
F3 0.00198 0.00164 0.00210
F4 -0.00033 -0.00043 -0.00216
F5 0.00052 0.00058 -0.00170
F6 -0.00034 0.00127 -0.00157
F7 -0.00585 -0.00403 -0.00097
F8 0.00131 0.00004 0.00007
F9 -0.00092 -0.00472 -0.00057
F10 0.00212 -0.00935 -0.00346
F11 -0.00002 -0.00186 -0.00152
F12 -0.00190 -0.00127 -0.00273
F13 -0.00038 0.00049 -0.00328
F14 0.00007 0.00021 -0.00244
F15 0.00109 -0.00050 -0.00119
F16 0.00254 -0.00056 0.00075
F17 0.09013 0.06811 0.15992
F18 -0.00571 0.00071 -0.00165
K1 -0.00127 -0.00051 0.00352
K2 -0.00004 -0.00017 0.00243
Rb1 0.00005 -0.00036 -0.00022
Rb2 0.00039 0.00005 0.00389
Ag1 0.00268 -0.00173 -0.00021
Ag2 0.00039 0.00665 -0.00154
Sn1 -0.00444 -0.00040 -0.00243
Sn2 0.00011 0.01038 -0.00106
Sn3 -0.00078 0.00042 0.00141
Sn4 -0.09117 -0.06464 -0.14752
Sn5 0.01218 -0.00236 -0.00047
Sn6 0.00041 -0.00099 0.00282

F18 moved by 0.01500 0.00004 -0.00002
F1 0.00186 0.00048 -0.00060
F2 -0.00015 0.00128 -0.00102
F3 0.00083 0.00139 0.00156
F4 -0.00011 0.00071 -0.00073
F5 -0.00040 0.00000 -0.00030
F6 0.00313 0.00298 0.00136
F7 -0.00451 0.00075 0.00072
F8 0.00269 0.00159 -0.00166
F9 0.00022 -0.00192 0.00080
F10 -0.00178 -0.00128 0.00071
F11 0.00129 -0.00214 -0.00078
F12 -0.00110 -0.00167 0.00168
F13 0.00130 0.00055 -0.00096
F14 0.00013 -0.00056 -0.00301
F15 0.01349 0.00720 -0.00138
F16 0.01698 -0.01264 -0.00913
F17 -0.00008 -0.00136 0.00431
F18 -0.12508 -0.03290 0.08825
K1 0.01428 -0.00337 -0.00263
K2 0.00457 0.00146 0.00465
Rb1 0.00131 -0.00308 -0.00167
Rb2 -0.00014 0.00012 0.00144
Ag1 -0.00107 0.00173 0.00331
Ag2 -0.00027 -0.00015 0.00052
Sn1 -0.00367 -0.00211 0.00060
Sn2 -0.00449 0.00265 -0.00098
Sn3 0.00054 -0.00075 0.00100
Sn4 0.00155 0.00244 -0.00373
Sn5 0.07887 0.03851 -0.08354
Sn6 -0.00019 0.00007 0.00118

F18 moved by -0.01500 -0.00004 0.00002
F1 -0.00068 0.00080 -0.00040
F2 0.00044 0.00027 0.00260
F3 0.00178 0.00160 0.00244
F4 0.00069 0.00017 0.00118
F5 0.00009 -0.00011 0.00144
F6 -0.00503 -0.00396 -0.00319
F7 0.00289 -0.00091 -0.00237
F8 0.00302 -0.00057 -0.00365
F9 0.00098 0.00280 -0.00232
F10 -0.00108 -0.00068 0.00078
F11 -0.00026 -0.00085 0.00093
F12 -0.00154 -0.00229 0.00249
F13 -0.00017 0.00064 0.00232
F14 -0.00138 0.00019 0.00487
F15 -0.01390 -0.00748 0.00038
F16 -0.01264 0.01032 0.00868
F17 -0.00422 0.00056 -0.00802
F18 0.12364 0.03001 -0.08466
K1 -0.01551 0.00454 0.00252
K2 -0.00497 -0.00169 -0.00412
Rb1 -0.00138 0.00257 -0.00083
Rb2 0.00077 -0.00045 0.00002
Ag1 0.00065 -0.00114 -0.00166
Ag2 -0.00017 0.00011 -0.00011
Sn1 -0.00512 -0.00204 0.00134
Sn2 0.00366 -0.00305 0.00720
Sn3 -0.00086 0.00122 -0.00540
Sn4 0.00600 0.00372 0.00210
Sn5 -0.07783 -0.03452 0.08189
Sn6 0.00212 0.00019 -0.00648

F18 moved by 0.00548 0.01396 -0.00001
F1 0.00134 0.00088 -0.00063
F2 0.00036 0.00060 -0.00103
F3 0.00091 0.00131 0.00161
F4 0.00039 0.00097 -0.00128
F5 -0.00022 0.00081 -0.00272
F6 0.00259 0.00291 0.00115
F7 -0.00122 0.01998 -0.00974
F8 0.00266 0.00164 -0.00052
F9 -0.00126 0.00071 0.00031
F10 -0.00152 -0.00156 0.00067
F11 0.00072 -0.00141 -0.00076
F12 -0.00106 -0.00163 0.00145
F13 0.00075 0.00027 -0.00026
F14 -0.00077 -0.00060 0.00012
F15 0.01133 0.00559 -0.00122
F16 -0.00448 -0.00225 0.00419
F17 -0.00183 -0.00121 -0.00017
F18 -0.07590 -0.08241 0.07808
K1 -0.00096 0.00190 -0.00033
K2 0.00301 0.00296 0.00421
Rb1 -0.00010 0.00690 -0.00218
Rb2 0.00039 -0.00078 0.00135
Ag1 -0.00077 0.00117 0.00324
Ag2 -0.00007 -0.00022 0.00050
Sn1 -0.00325 -0.00220 -0.00074
Sn2 0.00316 -0.00692 0.00060
Sn3 -0.00034 -0.00123 0.00247
Sn4 0.00258 0.00309 -0.00184
Sn5 0.06297 0.04997 -0.07606
Sn6 0.00059 0.00076 -0.00050

F18 moved by -0.00548 -0.01396 0.00001
F1 -0.00016 0.00038 -0.00037
F2 -0.00008 0.00096 0.00261
F3 0.00170 0.00168 0.00239
F4 0.00018 -0.00009 0.00176
F5 -0.00007 -0.00092 0.00390
F6 -0.00452 -0.00383 -0.00298
F7 -0.00044 -0.01929 0.00771
F8 0.00306 -0.00063 -0.00484
F9 0.00246 0.00014 -0.00182
F10 -0.00135 -0.00039 0.00081
F11 0.00032 -0.00159 0.00091
F12 -0.00157 -0.00233 0.00273
F13 0.00039 0.00092 0.00158
F14 -0.00049 0.00022 0.00168
F15 -0.01175 -0.00610 0.00025
F16 0.00833 0.00041 -0.00427
F17 -0.00243 0.00040 -0.00344
F18 0.07299 0.08192 -0.07517
K1 0.00129 -0.00122 -0.00003
K2 -0.00340 -0.00325 -0.00373
Rb1 0.00002 -0.00839 -0.00027
Rb2 0.00024 0.00046 0.00010
Ag1 0.00035 -0.00059 -0.00160
Ag2 -0.00037 0.00018 -0.00008
Sn1 -0.00556 -0.00195 0.00272
Sn2 -0.00382 0.00637 0.00564
Sn3 0.00002 0.00172 -0.00692
Sn4 0.00495 0.00305 0.00017
Sn5 -0.06162 -0.04773 0.07526
Sn6 0.00134 -0.00050 -0.00475

F18 moved by 0.00152 0.00439 0.01426
F1 -0.00072 0.00002 0.00049
F2 -0.00003 0.00023 0.00364
F3 0.00210 0.00170 0.00504
F4 0.00152 0.00245 0.00237
F5 -0.00100 -0.00320 0.00456
F6 -0.00160 -0.00107 -0.00309
F7 -0.00049 0.00258 -0.00657
F8 0.00234 -0.00020 -0.00233
F9 0.00102 0.00175 -0.00280
F10 -0.00183 -0.00012 0.00161
F11 -0.00016 -0.00080 0.00187
F12 -0.00192 -0.00290 0.00393
F13 0.00247 0.00068 0.00288
F14 -0.00449 0.00021 0.00697
F15 0.00303 0.00181 -0.01065
F16 -0.00550 0.00335 -0.00020
F17 -0.00056 -0.00132 -0.00016
F18 0.05844 0.01942 -0.09952
K1 0.00108 0.00037 0.00217
K2 0.00137 0.00127 0.00454
Rb1 0.00011 0.00525 0.00117
Rb2 0.00037 -0.00057 0.00009
Ag1 -0.00015 -0.00169 -0.00270
Ag2 0.00000 -0.00037 -0.00040
Sn1 -0.00460 -0.00226 -0.00199
Sn2 0.00107 -0.00252 0.00674
Sn3 -0.00003 0.00191 -0.00950
Sn4 0.00397 0.00277 -0.00303
Sn5 -0.05859 -0.02944 0.10416
Sn6 0.00274 0.00067 -0.00939

F18 moved by -0.00152 -0.00439 -0.01426
F1 0.00192 0.00126 -0.00149
F2 0.00031 0.00132 -0.00206
F3 0.00052 0.00129 -0.00100
F4 -0.00094 -0.00154 -0.00193
F5 0.00070 0.00304 -0.00339
F6 -0.00023 0.00017 0.00129
F7 -0.00114 -0.00274 0.00492
F8 0.00336 0.00122 -0.00297
F9 0.00015 -0.00089 0.00130
F10 -0.00102 -0.00183 -0.00012
F11 0.00120 -0.00220 -0.00172
F12 -0.00072 -0.00107 0.00026
F13 -0.00130 0.00050 -0.00157
F14 0.00316 -0.00056 -0.00506
F15 -0.00377 -0.00239 0.00979
F16 0.00952 -0.00531 0.00012
F17 -0.00376 0.00056 -0.00352
F18 -0.06196 -0.02182 0.09990
K1 -0.00075 0.00032 -0.00251
K2 -0.00149 -0.00139 -0.00360
Rb1 -0.00017 -0.00583 -0.00360
Rb2 0.00025 0.00024 0.00139
Ag1 -0.00025 0.00230 0.00434
Ag2 -0.00044 0.00035 0.00080
Sn1 -0.00422 -0.00189 0.00392
Sn2 -0.00187 0.00204 -0.00059
Sn3 -0.00028 -0.00141 0.00507
Sn4 0.00356 0.00338 0.00136
Sn5 0.06038 0.03326 -0.10349
Sn6 -0.00077 -0.00039 0.00409

K1 moved by 0.01500 0.00004 -0.00002
F1 0.00068 0.00052 -0.00075
F2 0.00067 0.00128 -0.00038
F3 0.00118 0.00155 0.00193
F4 -0.00026 0.00084 0.00049
F5 -0.00072 0.00026 0.00049
F6 0.00028 0.00111 -0.00110
F7 -0.00333 -0.00191 0.00135
F8 0.00261 0.00076 -0.00258
F9 0.00173 0.00199 -0.00090
F10 -0.00150 -0.00088 0.00087
F11 0.00103 -0.00104 0.00110
F12 -0.00118 -0.00200 0.00230
F13 0.00498 0.00168 0.00136
F14 0.00384 0.00125 0.00087
F15 0.01102 -0.00551 -0.00221
F16 -0.00056 -0.00222 -0.00177
F17 -0.00019 -0.00018 -0.00068
F18 0.01573 -0.00738 0.00094
K1 -0.05439 0.00531 0.00017
K2 0.00588 -0.00005 0.00019
Rb1 0.00191 -0.00515 -0.00120
Rb2 -0.00008 0.00250 0.00066
Ag1 -0.00047 0.00023 0.00068
Ag2 -0.00021 0.00002 0.00020
Sn1 -0.00401 -0.00239 0.00096
Sn2 -0.00203 0.00617 0.00309
Sn3 0.00072 -0.00109 -0.00233
Sn4 0.00210 0.00287 -0.00164
Sn5 0.02021 0.00270 0.00051
Sn6 -0.00566 -0.00124 -0.00263

K1 moved by -0.01500 -0.00004 0.00002
F1 0.00050 0.00076 -0.00025
F2 -0.00036 0.00026 0.00195
F3 0.00144 0.00144 0.00206
F4 0.00084 0.00003 -0.00006
F5 0.00042 -0.00037 0.00064
F6 -0.00209 -0.00197 -0.00072
F7 0.00173 0.00183 -0.00303
F8 0.00309 0.00026 -0.00273
F9 -0.00056 -0.00120 -0.00061
F10 -0.00136 -0.00108 0.00062
F11 0.00000 -0.00195 -0.00096
F12 -0.00145 -0.00196 0.00187
F13 -0.00391 -0.00053 0.00011
F14 -0.00502 -0.00158 0.00115
F15 -0.01322 0.00536 0.00108
F16 0.00450 0.00032 0.00165
F17 -0.00406 -0.00063 -0.00301
F18 -0.01409 0.00672 -0.00214
K1 0.05446 -0.00446 -0.00021
K2 -0.00632 -0.00023 0.00026
Rb1 -0.00197 0.00458 -0.00130
Rb2 0.00070 -0.00283 0.00079
Ag1 0.00004 0.00036 0.00097
Ag2 -0.00022 -0.00005 0.00021
Sn1 -0.00479 -0.00176 0.00099
Sn2 0.00123 -0.00666 0.00312
Sn3 -0.00103 0.00157 -0.00204
Sn4 0.00545 0.00329 0.00001
Sn5 -0.02150 -0.00103 0.00231
Sn6 0.00760 0.00151 -0.00270

K1 moved by 0.00548 0.01396 -0.00001
F1 0.00076 0.00053 -0.00013
F2 0.00100 0.00075 0.00243
F3 0.00127 0.00152 0.00201
F4 0.00035 -0.00004 0.00017
F5 -0.00007 -0.00064 0.00062
F6 -0.00168 0.01226 -0.00194
F7 -0.00348 -0.00171 0.00141
F8 0.00298 0.00016 -0.00281
F9 -0.00066 0.01766 -0.00033
F10 -0.00149 -0.00080 0.00078
F11 0.00121 -0.00151 -0.00123
F12 -0.00130 -0.00201 0.00228
F13 0.00337 0.00330 0.00112
F14 0.00230 0.00284 0.00091
F15 0.00164 0.00029 -0.00076
F16 -0.00023 -0.00253 -0.00177
F17 -0.00137 0.00143 -0.00111
F18 0.00176 0.00036 -0.00044
K1 -0.01505 -0.05047 0.00047
K2 0.00209 -0.00140 0.00011
Rb1 -0.00382 0.00326 -0.00127
Rb2 0.00257 0.00545 0.00075
Ag1 -0.00027 0.00028 0.00078
Ag2 -0.00039 -0.00006 -0.00001
Sn1 -0.00455 -0.00176 0.00087
Sn2 0.00867 0.01711 0.00214
Sn3 -0.00128 0.00177 -0.00232
Sn4 0.00312 0.00196 -0.00109
Sn5 0.00529 -0.00330 0.00149
Sn6 -0.00271 -0.00469 -0.00312

K1 moved by -0.00548 -0.01396 0.00001
F1 0.00043 0.00075 -0.00088
F2 -0.00071 0.00078 -0.00087
F3 0.00135 0.00147 0.00200
F4 0.00021 0.00093 0.00026
F5 -0.00022 0.00051 0.00052
F6 -0.00031 -0.01467 -0.00016
F7 0.00181 0.00173 -0.00309
F8 0.00272 0.00087 -0.00250
F9 0.00193 -0.01518 -0.00148
F10 -0.00137 -0.00117 0.00070
F11 -0.00016 -0.00146 0.00137
F12 -0.00133 -0.00196 0.00188
F13 -0.00227 -0.00213 0.00033
F14 -0.00350 -0.00319 0.00107
F15 -0.00229 -0.00082 -0.00016
F16 0.00422 0.00055 0.00165
F17 -0.00291 -0.00223 -0.00256
F18 -0.00176 -0.00050 -0.00055
K1 0.01535 0.05102 -0.00031
K2 -0.00253 0.00113 0.00026
Rb1 0.00376 -0.00383 -0.00123
Rb2 -0.00194 -0.00578 0.00079
Ag1 -0.00016 0.00032 0.00088
Ag2 -0.00005 0.00003 0.00041
Sn1 -0.00425 -0.00239 0.00106
Sn2 -0.00944 -0.01760 0.00385
Sn3 0.00097 -0.00130 -0.00205
Sn4 0.00443 0.00420 -0.00052
Sn5 -0.00659 0.00496 0.00157
Sn6 0.00465 0.00496 -0.00222

K1 moved by 0.00152 0.00439 0.01426
F1 -0.00005 0.00128 -0.00178
F2 -0.00113 0.00279 -0.00195
F3 0.00030 0.00116 0.00013
F4 -0.00018 -0.00035 -0.00043
F5 0.00045 0.00020 0.00003
F6 -0.00090 0.00690 0.00139
F7 -0.00062 0.00019 0.00006
F8 0.00370 0.00056 -0.00379
F9 0.00010 0.00216 0.00175
F10 -0.00071 -0.00183 -0.00034
F11 0.00207 -0.00364 -0.00332
F12 -0.00048 -0.00073 -0.00047
F13 -0.00249 -0.00034 0.00246
F14 0.00414 0.00311 0.00306
F15 0.00283 -0.00076 0.00211
F16 0.00031 -0.00211 -0.00059
F17 -0.00377 -0.00131 -0.00465
F18 -0.00210 0.00098 0.00187
K1 -0.00386 -0.01517 -0.02924
K2 0.00040 -0.00062 -0.00031
Rb1 -0.00129 0.00089 -0.00366
Rb2 0.00108 0.00162 0.00057
Ag1 -0.00001 0.00021 0.00147
Ag2 -0.00067 0.00073 0.00142
Sn1 -0.00432 -0.00237 0.00364
Sn2 0.00210 0.00379 0.00360
Sn3 -0.00035 0.00069 0.00107
Sn4 0.00550 0.00451 0.00895
Sn5 -0.00049 -0.00027 0.00132
Sn6 0.00051 -0.00225 0.01568

K1 moved by -0.00152 -0.00439 -0.01426
F1 0.00126 -0.00001 0.00078
F2 0.00141 -0.00121 0.00351
F3 0.00231 0.00183 0.00386
F4 0.00076 0.00124 0.00088
F5 -0.00075 -0.00032 0.00113
F6 -0.00098 -0.00814 -0.00317
F7 -0.00099 -0.00019 -0.00181
F8 0.00201 0.00047 -0.00154
F9 0.00109 -0.00137 -0.00329
F10 -0.00216 -0.00013 0.00182
F11 -0.00100 0.00061 0.00343
F12 -0.00215 -0.00324 0.00464
F13 0.00345 0.00142 -0.00079
F14 -0.00498 -0.00327 -0.00049
F15 -0.00353 0.00021 -0.00299
F16 0.00366 0.00015 0.00042
F17 -0.00040 0.00054 0.00070
F18 0.00209 -0.00109 -0.00283
K1 0.00394 0.01622 0.02802
K2 -0.00083 0.00034 0.00065
Rb1 0.00123 -0.00147 0.00116
Rb2 -0.00044 -0.00192 0.00087
Ag1 -0.00043 0.00039 0.00019
Ag2 0.00024 -0.00077 -0.00099
Sn1 -0.00448 -0.00178 -0.00168
Sn2 -0.00290 -0.00436 0.00266
Sn3 0.00003 -0.00020 -0.00546
Sn4 0.00204 0.00164 -0.01068
Sn5 -0.00081 0.00197 0.00179
Sn6 0.00141 0.00246 -0.02067

K2 moved by 0.01500 0.00004 -0.00002
F1 0.00079 0.00052 -0.00042
F2 -0.00255 -0.00107 0.00305
F3 0.00345 0.00167 0.00217
F4 0.00138 0.00200 -0.00003
F5 0.00094 0.00157 0.00062
F6 -0.00143 -0.00008 -0.00065
F7 -0.00036 0.00053 -0.00193
F8 0.00297 0.00051 -0.00253
F9 0.00008 0.00067 -0.00082
F10 -0.00147 -0.00073 0.00114
F11 -0.00188 -0.00323 -0.00183
F12 -0.00163 -0.00169 0.00188
F13 0.01372 -0.00529 -0.00109
F14 0.01258 -0.00690 0.00257
F15 0.00409 0.00082 0.00006
F16 0.00261 -0.00068 0.00081
F17 -0.00226 -0.00039 -0.00200
F18 0.00475 0.00147 -0.00010
K1 0.00621 0.00045 -0.00024
K2 -0.05342 0.00437 0.00002
Rb1 -0.00038 0.00212 -0.00132
Rb2 0.00229 -0.00508 0.00076
Ag1 -0.00012 0.00029 0.00084
Ag2 -0.00039 -0.00022 0.00001
Sn1 -0.00595 -0.00224 0.00061
Sn2 0.00031 -0.00133 0.00296
Sn3 -0.00209 0.00754 -0.00227
Sn4 0.00416 0.00271 -0.00083
Sn5 -0.00748 -0.00053 0.00179
Sn6 0.02110 0.00220 -0.00327

K2 moved by -0.01500 -0.00004 0.00002
F1 0.00041 0.00075 -0.00058
F2 0.00282 0.00268 -0.00152
F3 -0.00083 0.00132 0.00188
F4 -0.00084 -0.00117 0.00048
F5 -0.00122 -0.00161 0.00055
F6 -0.00041 -0.00081 -0.00114
F7 -0.00127 -0.00054 0.00021
F8 0.00274 0.00052 -0.00278
F9 0.00110 0.00017 -0.00067
F10 -0.00139 -0.00123 0.00035
F11 0.00294 0.00017 0.00194
F12 -0.00100 -0.00226 0.00228
F13 -0.01110 0.00607 0.00263
F14 -0.01536 0.00701 -0.00052
F15 -0.00473 -0.00133 -0.00111
F16 0.00135 -0.00128 -0.00096
F17 -0.00202 -0.00042 -0.00164
F18 -0.00477 -0.00168 -0.00110
K1 -0.00598 0.00027 -0.00018
K2 0.05305 -0.00473 0.00008
Rb1 0.00032 -0.00269 -0.00117
Rb2 -0.00166 0.00475 0.00071
Ag1 -0.00032 0.00031 0.00082
Ag2 -0.00005 0.00019 0.00041
Sn1 -0.00288 -0.00192 0.00129
Sn2 -0.00108 0.00083 0.00320
Sn3 0.00179 -0.00707 -0.00217
Sn4 0.00337 0.00344 -0.00083
Sn5 0.00618 0.00220 0.00130
Sn6 -0.01917 -0.00194 -0.00180

K2 moved by 0.00548 0.01396 -0.00001
F1 0.00070 0.00052 -0.00032
F2 -0.00262 -0.00095 0.00302
F3 0.00241 0.00341 0.00241
F4 -0.00052 0.01580 -0.00110
F5 -0.00133 0.01615 0.00250
F6 -0.00085 -0.00089 -0.00095
F7 -0.00004 0.00003 0.00071
F8 0.00287 0.00052 -0.00244
F9 0.00063 -0.00007 -0.00067
F10 -0.00151 -0.00080 0.00047
F11 -0.00185 -0.00352 -0.00180
F12 -0.00117 -0.00236 0.00220
F13 0.00236 0.00112 0.00031
F14 0.00118 0.00040 0.00091
F15 0.00243 0.00245 -0.00001
F16 0.00257 -0.00090 -0.00129
F17 -0.00214 -0.00037 -0.00187
F18 0.00320 0.00302 -0.00003
K1 0.00242 -0.00091 -0.00026
K2 -0.01531 -0.05355 0.00018
Rb1 0.00204 0.00474 -0.00136
Rb2 -0.00352 0.00346 0.00072
Ag1 -0.00030 0.00018 0.00073
Ag2 -0.00027 -0.00005 0.00012
Sn1 -0.00527 -0.00360 0.00012
Sn2 -0.00135 0.00105 0.00286
Sn3 0.00934 0.01961 -0.00310
Sn4 0.00365 0.00347 -0.00081
Sn5 -0.00444 -0.00397 0.00138
Sn6 0.00666 -0.00401 -0.00269

K2 moved by -0.00548 -0.01396 0.00001
F1 0.00049 0.00076 -0.00068
F2 0.00295 0.00246 -0.00150
F3 0.00021 -0.00044 0.00165
F4 0.00124 -0.01334 0.00177
F5 0.00092 -0.01796 -0.00116
F6 -0.00098 -0.00002 -0.00085
F7 -0.00158 -0.00003 -0.00242
F8 0.00283 0.00050 -0.00286
F9 0.00054 0.00094 -0.00082
F10 -0.00135 -0.00115 0.00101
F11 0.00284 0.00055 0.00191
F12 -0.00146 -0.00161 0.00196
F13 -0.00128 0.00005 0.00102
F14 -0.00238 -0.00079 0.00093
F15 -0.00309 -0.00298 -0.00101
F16 0.00137 -0.00107 0.00114
F17 -0.00214 -0.00044 -0.00177
F18 -0.00320 -0.00320 -0.00112
K1 -0.00220 0.00162 -0.00008
K2 0.01484 0.05343 -0.00015
Rb1 -0.00210 -0.00531 -0.00121
Rb2 0.00415 -0.00379 0.00074
Ag1 -0.00013 0.00042 0.00094
Ag2 -0.00017 0.00001 0.00029
Sn1 -0.00354 -0.00056 0.00178
Sn2 0.00057 -0.00155 0.00329
Sn3 -0.00966 -0.01914 -0.00110
Sn4 0.00389 0.00268 -0.00084
Sn5 0.00314 0.00563 0.00172
Sn6 -0.00472 0.00429 -0.00261

K2 moved by 0.00152 0.00439 0.01426
F1 0.00030 0.00167 -0.00159
F2 0.00030 0.00095 0.00193
F3 -0.00118 0.00023 0.00199
F4 0.00028 0.00790 0.00219
F5 -0.00071 0.00316 0.00345
F6 -0.00144 -0.00135 -0.00183
F7 -0.00223 0.00219 -0.00363
F8 0.00412 0.00100 -0.00519
F9 0.00131 0.00084 -0.00159
F10 -0.00101 -0.00214 -0.00088
F11 -0.00115 -0.00301 -0.00027
F12 -0.00094 -0.00146 0.00116
F13 0.00367 0.00012 0.00318
F14 -0.00267 0.00091 0.00333
F15 -0.00306 -0.00099 0.00099
F16 0.00332 -0.00285 -0.00348
F17 -0.00325 -0.00081 -0.00383
F18 0.00491 0.00319 0.00215
K1 0.00071 -0.00010 -0.00064
K2 -0.00419 -0.01691 -0.03135
Rb1 0.00067 0.00122 -0.00110
Rb2 -0.00097 0.00106 -0.00170
Ag1 -0.00052 0.00074 0.00179
Ag2 0.00023 -0.00039 0.00097
Sn1 -0.00238 -0.00135 0.01118
Sn2 -0.00056 -0.00013 0.00667
Sn3 0.00261 0.00485 -0.00300
Sn4 0.00349 0.00370 0.00198
Sn5 -0.00085 -0.00109 0.01983
Sn6 0.00112 -0.00117 -0.00285

K2 moved by -0.00152 -0.00439 -0.01426
F1 0.00089 -0.00038 0.00059
F2 -0.00002 0.00059 -0.00033
F3 0.00369 0.00265 0.00245
F4 0.00032 -0.00675 -0.00180
F5 0.00039 -0.00323 -0.00224
F6 -0.00041 0.00045 0.00002
F7 0.00062 -0.00224 0.00191
F8 0.00159 0.00003 -0.00013
F9 -0.00012 0.00002 0.00008
F10 -0.00185 0.00017 0.00236
F11 0.00218 0.00001 0.00043
F12 -0.00169 -0.00251 0.00302
F13 -0.00254 0.00107 -0.00188
F14 0.00146 -0.00133 -0.00153
F15 0.00253 0.00055 -0.00226
F16 0.00060 0.00092 0.00337
F17 -0.00102 0.00001 0.00020
F18 -0.00531 -0.00357 -0.00394
K1 -0.00051 0.00082 0.00032
K2 0.00398 0.01651 0.03256
Rb1 -0.00075 -0.00182 -0.00138
Rb2 0.00159 -0.00138 0.00318
Ag1 0.00009 -0.00014 -0.00015
Ag2 -0.00065 0.00035 -0.00057
Sn1 -0.00643 -0.00282 -0.00915
Sn2 -0.00021 -0.00037 -0.00049
Sn3 -0.00290 -0.00431 -0.00149
Sn4 0.00404 0.00246 -0.00365
Sn5 -0.00044 0.00281 -0.01709
Sn6 0.00082 0.00142 -0.00252

Rb1 moved by 0.01500 0.00004 -0.00002
F1 0.00080 0.00050 -0.00016
F2 0.00053 0.00132 0.00206
F3 0.00143 0.00142 0.00178
F4 0.00332 0.00206 -0.00031
F5 0.00328 0.00175 0.00128
F6 0.00380 -0.00509 -0.00327
F7 0.00044 0.00027 -0.00259
F8 0.00492 0.00072 -0.00168
F9 0.00856 -0.00510 0.00179
F10 -0.00148 -0.00072 0.00055
F11 0.00073 -0.00094 -0.00117
F12 -0.00142 -0.00196 0.00211
F13 0.00015 0.00085 0.00057
F14 -0.00105 0.00002 0.00092
F15 0.00120 -0.00100 -0.00053
F16 0.00321 -0.00138 0.00147
F17 -0.00251 -0.00008 -0.00195
F18 0.00138 -0.00066 -0.00031
K1 0.00205 -0.00447 -0.00021
K2 -0.00057 0.00224 0.00024
Rb1 -0.04632 -0.00064 -0.00375
Rb2 0.00560 -0.00005 0.00059
Ag1 -0.00010 0.00019 0.00091
Ag2 -0.00039 -0.00015 0.00016
Sn1 -0.00611 -0.00188 0.00100
Sn2 0.02203 0.00102 0.00342
Sn3 -0.00534 -0.00124 -0.00149
Sn4 0.00425 0.00253 -0.00059
Sn5 -0.00413 0.01157 0.00177
Sn6 0.00175 -0.00109 -0.00260

Rb1 moved by -0.01500 -0.00004 0.00002
F1 0.00041 0.00076 -0.00084
F2 -0.00026 0.00025 -0.00049
F3 0.00118 0.00157 0.00223
F4 -0.00276 -0.00120 0.00087
F5 -0.00355 -0.00183 0.00000
F6 -0.00647 0.00450 0.00139
F7 -0.00235 -0.00044 0.00078
F8 0.00080 0.00031 -0.00367
F9 -0.00639 0.00560 -0.00338
F10 -0.00139 -0.00124 0.00093
F11 0.00033 -0.00206 0.00131
F12 -0.00121 -0.00200 0.00206
F13 0.00099 0.00032 0.00073
F14 -0.00022 -0.00038 0.00089
F15 -0.00192 0.00048 -0.00040
F16 0.00099 -0.00046 -0.00172
F17 -0.00177 -0.00071 -0.00168
F18 -0.00130 0.00047 -0.00069
K1 -0.00182 0.00518 -0.00013
K2 0.00013 -0.00251 0.00013
Rb1 0.04614 0.00016 0.00162
Rb2 -0.00498 -0.00028 0.00095
Ag1 -0.00033 0.00041 0.00075
Ag2 -0.00005 0.00012 0.00024
Sn1 -0.00273 -0.00228 0.00100
Sn2 -0.02281 -0.00153 0.00254
Sn3 0.00502 0.00171 -0.00298
Sn4 0.00329 0.00362 -0.00107
Sn5 0.00284 -0.00991 0.00127
Sn6 0.00020 0.00135 -0.00264

Rb1 moved by 0.00548 0.01396 -0.00001
F1 0.00070 0.00046 -0.00098
F2 0.00073 0.00102 -0.00033
F3 0.00134 0.00147 0.00178
F4 0.00275 0.00365 -0.00017
F5 0.00277 0.00316 0.00146
F6 -0.00103 0.00132 -0.00090
F7 -0.00007 0.00107 -0.00267
F8 0.00377 0.00174 -0.00212
F9 0.00063 0.00188 -0.00067
F10 -0.00150 -0.00086 0.00074
F11 0.00097 -0.00106 0.00079
F12 -0.00129 -0.00196 0.00205
F13 0.00076 0.00004 0.00088
F14 -0.00057 -0.00077 0.00077
F15 -0.00294 0.00599 -0.00330
F16 0.00233 -0.00032 0.00150
F17 -0.00201 -0.00092 -0.00162
F18 -0.00210 0.00891 0.00260
K1 -0.00372 0.00392 -0.00019
K2 0.00188 0.00488 0.00022
Rb1 -0.01716 -0.04480 -0.00264
Rb2 0.00240 -0.00139 0.00068
Ag1 -0.00024 0.00016 0.00084
Ag2 -0.00019 -0.00005 0.00031
Sn1 -0.00490 -0.00306 0.00089
Sn2 0.00769 -0.00686 0.00365
Sn3 -0.00340 -0.00481 -0.00157
Sn4 0.00337 0.00349 -0.00090
Sn5 0.00885 0.02261 0.00141
Sn6 0.00021 0.00112 -0.00251

Rb1 moved by -0.00548 -0.01396 0.00001
F1 0.00050 0.00081 -0.00003
F2 -0.00045 0.00055 0.00190
F3 0.00127 0.00152 0.00220
F4 -0.00222 -0.00280 0.00076
F5 -0.00302 -0.00325 -0.00014
F6 -0.00079 -0.00225 -0.00092
F7 -0.00178 -0.00131 0.00086
F8 0.00195 -0.00070 -0.00321
F9 0.00052 -0.00099 -0.00085
F10 -0.00136 -0.00109 0.00075
F11 0.00007 -0.00194 -0.00065
F12 -0.00134 -0.00200 0.00213
F13 0.00037 0.00116 0.00042
F14 -0.00068 0.00038 0.00103
F15 0.00221 -0.00745 0.00236
F16 0.00183 -0.00143 -0.00175
F17 -0.00225 0.00012 -0.00201
F18 0.00221 -0.00804 -0.00360
K1 0.00394 -0.00321 -0.00015
K2 -0.00232 -0.00515 0.00023
Rb1 0.01714 0.04412 0.00031
Rb2 -0.00177 0.00106 0.00078
Ag1 -0.00019 0.00044 0.00081
Ag2 -0.00025 0.00002 0.00010
Sn1 -0.00393 -0.00110 0.00112
Sn2 -0.00847 0.00638 0.00256
Sn3 0.00308 0.00528 -0.00290
Sn4 0.00416 0.00266 -0.00077
Sn5 -0.01016 -0.02093 0.00137
Sn6 0.00174 -0.00086 -0.00272

Rb1 moved by 0.00152 0.00439 0.01426
F1 0.00122 -0.00069 -0.00224
F2 0.00158 -0.00150 -0.00301
F3 0.00020 0.00030 -0.00099
F4 -0.00217 -0.00170 0.00248
F5 0.00486 0.00402 0.00382
F6 -0.00009 0.00006 0.00173
F7 -0.00028 0.00045 0.00008
F8 0.00786 0.00203 0.00248
F9 -0.00105 0.00111 0.00186
F10 -0.00168 0.00024 -0.00053
F11 -0.00051 0.00042 -0.00270
F12 -0.00062 -0.00139 0.00021
F13 -0.00022 0.00010 -0.00031
F14 0.00019 0.00013 -0.00027
F15 -0.00087 0.00263 0.00133
F16 0.00162 -0.00074 0.00195
F17 -0.00270 -0.00084 -0.00265
F18 -0.00105 0.00179 0.00314
K1 -0.00108 0.00151 -0.00259
K2 0.00038 0.00138 0.00033
Rb1 -0.00732 -0.01473 -0.04094
Rb2 0.00077 -0.00052 0.00092
Ag1 0.00010 -0.00013 0.00179
Ag2 -0.00081 0.00023 0.00103
Sn1 -0.00750 -0.00348 0.01186
Sn2 0.00301 -0.00206 0.00209
Sn3 -0.00095 -0.00039 0.01585
Sn4 0.00374 0.00320 0.00185
Sn5 0.00266 0.00767 -0.00006
Sn6 0.00073 0.00089 0.00146

Rb1 moved by -0.00152 -0.00439 -0.01426
F1 -0.00003 0.00198 0.00125
F2 -0.00127 0.00303 0.00455
F3 0.00241 0.00268 0.00498
F4 0.00260 0.00245 -0.00169
F5 -0.00481 -0.00388 -0.00200
F6 -0.00173 -0.00100 -0.00354
F7 -0.00146 -0.00055 -0.00185
F8 -0.00238 -0.00102 -0.00868
F9 0.00221 -0.00022 -0.00337
F10 -0.00117 -0.00221 0.00201
F11 0.00153 -0.00339 0.00282
F12 -0.00200 -0.00257 0.00396
F13 0.00136 0.00108 0.00164
F14 -0.00146 -0.00052 0.00210
F15 0.00015 -0.00327 -0.00222
F16 0.00235 -0.00118 -0.00214
F17 -0.00159 0.00003 -0.00101
F18 0.00113 -0.00192 -0.00417
K1 0.00130 -0.00079 0.00223
K2 -0.00080 -0.00161 0.00002
Rb1 0.00743 0.01425 0.03814
Rb2 -0.00013 0.00018 0.00052
Ag1 -0.00053 0.00073 -0.00012
Ag2 0.00038 -0.00027 -0.00061
Sn1 -0.00127 -0.00064 -0.01001
Sn2 -0.00385 0.00160 0.00420
Sn3 0.00062 0.00082 -0.01998
Sn4 0.00380 0.00294 -0.00349
Sn5 -0.00399 -0.00612 0.00316
Sn6 0.00120 -0.00061 -0.00670

Rb2 moved by 0.01500 0.00004 -0.00002
F1 0.00064 0.00053 -0.00055
F2 0.00077 0.00056 -0.00120
F3 0.00089 0.00182 0.00221
F4 0.00704 -0.00500 -0.00189
F5 0.00777 -0.00547 0.00319
F6 0.00204 0.00119 -0.00145
F7 -0.00041 0.00056 0.00054
F8 0.00278 0.00055 -0.00260
F9 0.00372 0.00184 -0.00084
F10 -0.00156 -0.00086 0.00030
F11 0.00029 -0.00211 0.00210
F12 0.00020 -0.00164 0.00247
F13 0.00215 -0.00001 0.00066
F14 0.00067 -0.00055 0.00104
F15 -0.00080 0.00005 -0.00050
F16 0.00206 -0.00038 -0.00130
F17 -0.00203 -0.00043 -0.00189
F18 -0.00042 0.00017 -0.00045
K1 -0.00027 0.00295 -0.00012
K2 0.00176 -0.00502 0.00014
Rb1 0.00526 -0.00013 -0.00143
Rb2 -0.04604 0.00191 -0.00005
Ag1 -0.00047 0.00030 0.00080
Ag2 -0.00019 0.00005 0.00033
Sn1 -0.00405 -0.00260 0.00094
Sn2 -0.00533 -0.00167 0.00343
Sn3 0.02282 0.00136 -0.00231
Sn4 0.00265 0.00305 -0.00092
Sn5 0.00027 -0.00060 0.00147
Sn6 -0.00218 0.00958 -0.00211

Rb2 moved by -0.01500 -0.00004 0.00002
F1 0.00054 0.00076 -0.00045
F2 -0.00024 0.00110 0.00284
F3 0.00172 0.00116 0.00178
F4 -0.00557 0.00554 0.00242
F5 -0.00911 0.00573 -0.00197
F6 -0.00387 -0.00207 -0.00047
F7 -0.00119 -0.00059 -0.00226
F8 0.00293 0.00047 -0.00271
F9 -0.00256 -0.00101 -0.00078
F10 -0.00130 -0.00110 0.00118
F11 0.00054 -0.00097 -0.00188
F12 -0.00285 -0.00234 0.00171
F13 -0.00100 0.00116 0.00068
F14 -0.00195 0.00021 0.00080
F15 0.00009 -0.00058 -0.00039
F16 0.00187 -0.00157 0.00115
F17 -0.00224 -0.00038 -0.00174
F18 0.00049 -0.00034 -0.00052
K1 0.00050 -0.00224 -0.00022
K2 -0.00220 0.00475 0.00023
Rb1 -0.00532 -0.00044 -0.00114
Rb2 0.04679 -0.00232 0.00121
Ag1 0.00005 0.00030 0.00087
Ag2 -0.00024 -0.00009 0.00009
Sn1 -0.00474 -0.00154 0.00102
Sn2 0.00456 0.00118 0.00283
Sn3 -0.02313 -0.00087 -0.00186
Sn4 0.00491 0.00312 -0.00079
Sn5 -0.00158 0.00227 0.00153
Sn6 0.00410 -0.00930 -0.00317

Rb2 moved by 0.00548 0.01396 -0.00001
F1 0.00078 0.00053 -0.00072
F2 0.00017 0.00145 -0.00116
F3 0.00147 0.00107 0.00186
F4 0.00030 0.00206 0.00024
F5 0.00001 0.00125 0.00068
F6 0.00156 0.00292 -0.00155
F7 -0.00021 0.00023 -0.00204
F8 0.00285 0.00053 -0.00265
F9 0.00303 0.00325 -0.00097
F10 -0.00149 -0.00079 0.00105
F11 -0.00039 -0.00101 0.00207
F12 -0.00041 -0.00011 0.00277
F13 -0.00194 0.00790 -0.00175
F14 -0.00291 0.00812 0.00349
F15 -0.00014 -0.00091 -0.00022
F16 0.00246 -0.00066 0.00065
F17 -0.00215 -0.00044 -0.00204
F18 0.00013 -0.00071 -0.00067
K1 0.00244 0.00594 -0.00015
K2 -0.00408 0.00350 0.00018
Rb1 0.00201 -0.00150 -0.00126
Rb2 -0.01459 -0.04298 -0.00057
Ag1 -0.00032 0.00037 0.00087
Ag2 -0.00033 -0.00011 0.00027
Sn1 -0.00469 -0.00155 0.00121
Sn2 -0.00350 -0.00513 0.00367
Sn3 0.00800 -0.00674 -0.00205
Sn4 0.00335 0.00165 -0.00088
Sn5 -0.00151 0.00193 0.00160
Sn6 0.01014 0.01994 -0.00196

Rb2 moved by -0.00548 -0.01396 0.00001
F1 0.00041 0.00075 -0.00028
F2 0.00030 0.00029 0.00280
F3 0.00114 0.00193 0.00213
F4 0.00024 -0.00115 0.00022
F5 -0.00027 -0.00140 0.00050
F6 -0.00336 -0.00379 -0.00042
F7 -0.00141 -0.00027 0.00032
F8 0.00286 0.00050 -0.00268
F9 -0.00189 -0.00243 -0.00066
F10 -0.00137 -0.00119 0.00044
F11 0.00128 -0.00216 -0.00186
F12 -0.00223 -0.00387 0.00145
F13 0.00310 -0.00580 0.00315
F14 0.00162 -0.00954 -0.00157
F15 -0.00055 0.00036 -0.00067
F16 0.00148 -0.00128 -0.00081
F17 -0.00214 -0.00037 -0.00159
F18 -0.00007 0.00056 -0.00029
K1 -0.00222 -0.00523 -0.00027
K2 0.00365 -0.00378 0.00019
Rb1 -0.00207 0.00093 -0.00123
Rb2 0.01516 0.04277 0.00176
Ag1 -0.00011 0.00024 0.00078
Ag2 -0.00010 0.00008 0.00016
Sn1 -0.00411 -0.00260 0.00075
Sn2 0.00273 0.00464 0.00258
Sn3 -0.00831 0.00721 -0.00238
Sn4 0.00420 0.00453 -0.00083
Sn5 0.00021 -0.00026 0.00138
Sn6 -0.00818 -0.01967 -0.00307

Rb2 moved by 0.00152 0.00439 0.01426
F1 0.00140 -0.00001 -0.00180
F2 0.00014 0.00094 0.00151
F3 0.00084 0.00080 0.00099
F4 0.00142 0.00081 0.00274
F5 -0.00156 0.00051 0.00310
F6 -0.00329 -0.00262 0.00095
F7 0.00044 -0.00204 -0.00464
F8 0.00388 0.00081 -0.00455
F9 0.00452 0.00362 -0.00009
F10 -0.00240 0.00030 -0.00063
F11 0.00045 -0.00126 0.00191
F12 0.00165 0.00238 0.00627
F13 -0.00005 0.00395 0.00247
F14 -0.00165 0.00101 0.00424
F15 -0.00109 -0.00074 -0.00126
F16 0.00089 0.00097 -0.00263
F17 -0.00323 -0.00134 -0.00464
F18 0.00074 0.00010 -0.00139
K1 0.00078 0.00206 -0.00029
K2 -0.00144 0.00105 -0.00224
Rb1 0.00036 -0.00065 -0.00102
Rb2 -0.00443 -0.01481 -0.03453
Ag1 -0.00036 0.00049 0.00146
Ag2 -0.00008 -0.00098 0.00140
Sn1 -0.00427 -0.00186 0.00377
Sn2 -0.00132 -0.00081 0.02047
Sn3 0.00242 -0.00164 -0.00344
Sn4 0.00157 0.00011 0.00978
Sn5 -0.00080 0.00151 0.00525
Sn6 0.00445 0.00733 -0.00320

Rb2 moved by -0.00152 -0.00439 -0.01426
F1 -0.00020 0.00128 0.00079
F2 0.00024 0.00069 0.00010
F3 0.00179 0.00219 0.00303
F4 -0.00088 0.00010 -0.00230
F5 0.00129 -0.00066 -0.00195
F6 0.00159 0.00186 -0.00310
F7 -0.00208 0.00204 0.00295
F8 0.00181 0.00021 -0.00076
F9 -0.00362 -0.00298 -0.00197
F10 -0.00047 -0.00225 0.00211
F11 0.00057 -0.00175 -0.00173
F12 -0.00417 -0.00618 -0.00127
F13 0.00120 -0.00264 -0.00116
F14 0.00036 -0.00140 -0.00237
F15 0.00038 0.00020 0.00034
F16 0.00307 -0.00295 0.00249
F17 -0.00105 0.00054 0.00101
F18 -0.00067 -0.00024 0.00040
K1 -0.00057 -0.00138 -0.00003
K2 0.00100 -0.00133 0.00262
Rb1 -0.00043 0.00008 -0.00145
Rb2 0.00496 0.01415 0.03624
Ag1 -0.00007 0.00011 0.00019
Ag2 -0.00035 0.00094 -0.00101
Sn1 -0.00454 -0.00228 -0.00183
Sn2 0.00057 0.00036 -0.01454
Sn3 -0.00268 0.00208 -0.00107
Sn4 0.00595 0.00600 -0.01134
Sn5 -0.00049 0.00015 -0.00224
Sn6 -0.00247 -0.00694 -0.00214

Ag1 moved by 0.01500 0.00004 -0.00002
F1 0.00191 0.00254 0.00091
F2 -0.00062 0.00120 0.00152
F3 0.00173 0.00135 0.00279
F4 -0.00008 0.00052 0.00082
F5 0.00068 0.00090 -0.00185
F6 -0.00106 -0.00056 -0.00134
F7 -0.00219 0.00136 -0.00117
F8 0.00336 -0.00030 -0.00295
F9 0.00095 0.00047 -0.00157
F10 -0.00403 -0.00083 0.00256
F11 0.00255 -0.00532 -0.00167
F12 -0.00460 -0.00367 0.00434
F13 0.00108 0.00059 0.00150
F14 -0.00088 -0.00048 0.00136
F15 0.00129 0.00074 0.00274
F16 0.00283 -0.00462 0.00066
F17 -0.00563 -0.00212 -0.00399
F18 -0.00085 -0.00036 -0.00022
K1 -0.00014 0.00040 0.00006
K2 -0.00012 -0.00027 -0.00012
Rb1 0.00009 -0.00036 -0.00091
Rb2 0.00005 -0.00018 0.00060
Ag1 -0.01396 0.00546 0.00851
Ag2 0.00259 -0.00924 0.00010
Sn1 -0.00713 0.00991 -0.00059
Sn2 -0.00001 -0.00011 0.00541
Sn3 -0.00190 0.00008 0.00178
Sn4 0.02305 0.00187 -0.00287
Sn5 -0.00032 0.00028 -0.01186
Sn6 0.00137 0.00077 -0.00459

Ag1 moved by -0.01500 -0.00004 0.00002
F1 -0.00052 -0.00102 -0.00186
F2 0.00084 0.00043 0.00002
F3 0.00087 0.00166 0.00122
F4 0.00061 0.00032 -0.00044
F5 -0.00095 -0.00100 0.00295
F6 -0.00079 -0.00034 -0.00048
F7 0.00052 -0.00129 -0.00053
F8 0.00232 0.00134 -0.00238
F9 0.00024 0.00039 0.00005
F10 0.00094 -0.00109 -0.00111
F11 -0.00147 0.00227 0.00181
F12 0.00201 -0.00032 -0.00011
F13 0.00007 0.00060 -0.00016
F14 -0.00040 0.00010 0.00048
F15 -0.00195 -0.00127 -0.00361
F16 0.00115 0.00261 -0.00082
F17 0.00132 0.00129 0.00027
F18 0.00087 0.00018 -0.00068
K1 0.00037 0.00032 -0.00040
K2 -0.00032 -0.00001 0.00047
Rb1 -0.00015 -0.00021 -0.00158
Rb2 0.00057 -0.00015 0.00085
Ag1 0.01292 -0.00450 -0.00699
Ag2 -0.00289 0.00876 0.00031
Sn1 -0.00155 -0.01423 0.00255
Sn2 -0.00075 -0.00038 0.00081
Sn3 0.00164 0.00034 -0.00567
Sn4 -0.01530 0.00432 0.00123
Sn5 -0.00077 0.00137 0.01450
Sn6 0.00058 -0.00051 -0.00072

Ag1 moved by 0.00548 0.01396 -0.00001
F1 0.00003 -0.00055 0.00151
F2 0.00060 -0.00055 0.00041
F3 -0.00146 -0.00110 0.00020
F4 0.00175 0.00144 0.00313
F5 -0.00052 -0.00050 0.00039
F6 -0.00074 -0.00013 -0.00026
F7 -0.00098 -0.00032 -0.00004
F8 0.00007 -0.00228 -0.00068
F9 0.00022 0.00037 -0.00042
F10 -0.00035 -0.00075 0.00191
F11 -0.00234 0.00040 0.00102
F12 -0.00185 -0.00109 0.00190
F13 0.00043 0.00054 0.00033
F14 -0.00046 0.00003 0.00020
F15 -0.00022 -0.00044 0.00048
F16 -0.00062 0.00209 -0.00192
F17 -0.00211 0.00017 -0.00112
F18 0.00103 0.00017 -0.00258
K1 -0.00004 0.00038 -0.00017
K2 -0.00019 -0.00030 0.00053
Rb1 -0.00009 -0.00041 -0.00149
Rb2 0.00022 -0.00010 0.00085
Ag1 -0.00061 -0.01281 0.00853
Ag2 -0.00720 0.00598 0.00021
Sn1 0.00121 0.01560 -0.00119
Sn2 0.00034 0.00000 0.00149
Sn3 -0.00089 -0.00036 -0.01241
Sn4 0.01460 -0.00473 -0.00244
Sn5 -0.00098 -0.00121 0.00222
Sn6 0.00116 0.00046 -0.00060

Ag1 moved by -0.00548 -0.01396 0.00001
F1 0.00125 0.00212 -0.00247
F2 -0.00038 0.00219 0.00113
F3 0.00412 0.00410 0.00390
F4 -0.00121 -0.00059 -0.00274
F5 0.00027 0.00041 0.00067
F6 -0.00111 -0.00078 -0.00157
F7 -0.00070 0.00040 -0.00166
F8 0.00565 0.00325 -0.00470
F9 0.00096 0.00049 -0.00110
F10 -0.00273 -0.00129 -0.00047
F11 0.00343 -0.00345 -0.00088
F12 -0.00079 -0.00284 0.00228
F13 0.00071 0.00065 0.00100
F14 -0.00081 -0.00041 0.00165
F15 -0.00043 -0.00009 -0.00131
F16 0.00463 -0.00411 0.00177
F17 -0.00217 -0.00094 -0.00252
F18 -0.00100 -0.00035 0.00166
K1 0.00026 0.00034 -0.00017
K2 -0.00025 0.00002 -0.00018
Rb1 0.00003 -0.00016 -0.00098
Rb2 0.00041 -0.00023 0.00062
Ag1 -0.00015 0.01396 -0.00679
Ag2 0.00714 -0.00632 0.00020
Sn1 -0.01013 -0.01984 0.00312
Sn2 -0.00111 -0.00050 0.00475
Sn3 0.00055 0.00065 0.00846
Sn4 -0.00694 0.01068 0.00077
Sn5 -0.00026 0.00285 0.00026
Sn6 0.00077 -0.00020 -0.00472

Ag1 moved by 0.00152 0.00439 0.01426
F1 0.00060 0.00035 -0.00057
F2 -0.00250 0.00375 -0.00024
F3 0.00067 0.00113 0.00235
F4 -0.00123 -0.00125 -0.00204
F5 0.00198 0.00153 -0.00364
F6 -0.00091 -0.00038 -0.00096
F7 0.00114 -0.00389 -0.00145
F8 0.00160 -0.00081 -0.00134
F9 0.00058 0.00043 -0.00097
F10 -0.00087 -0.00072 0.00062
F11 0.00100 -0.00313 0.00168
F12 -0.00202 -0.00188 0.00279
F13 0.00041 0.00062 0.00029
F14 -0.00044 -0.00012 0.00031
F15 -0.00275 -0.00141 -0.00313
F16 -0.00043 0.00198 0.00069
F17 -0.00157 -0.00017 -0.00063
F18 0.00270 0.00155 -0.00538
K1 -0.00007 0.00036 0.00048
K2 -0.00020 -0.00030 0.00130
Rb1 0.00003 -0.00034 -0.00037
Rb2 0.00025 -0.00009 0.00139
Ag1 0.00751 0.00051 -0.11884
Ag2 -0.00265 0.00205 -0.00093
Sn1 -0.00273 0.00484 -0.00160
Sn2 -0.00034 0.00014 0.00201
Sn3 0.00188 -0.00919 0.06186
Sn4 0.00830 -0.00002 -0.00327
Sn5 -0.01117 0.00452 0.07216
Sn6 0.00125 -0.00005 -0.00258

Ag1 moved by -0.00152 -0.00439 -0.01426
F1 0.00053 0.00093 -0.00050
F2 0.00273 -0.00212 0.00179
F3 0.00199 0.00190 0.00173
F4 0.00177 0.00212 0.00239
F5 -0.00226 -0.00163 0.00474
F6 -0.00095 -0.00054 -0.00088
F7 -0.00284 0.00399 -0.00024
F8 0.00414 0.00184 -0.00404
F9 0.00062 0.00044 -0.00056
F10 -0.00198 -0.00120 0.00092
F11 0.00017 0.00001 -0.00162
F12 -0.00063 -0.00210 0.00143
F13 0.00074 0.00057 0.00106
F14 -0.00084 -0.00027 0.00154
F15 0.00209 0.00088 0.00233
F16 0.00445 -0.00408 -0.00079
F17 -0.00278 -0.00065 -0.00307
F18 -0.00266 -0.00172 0.00446
K1 0.00029 0.00035 -0.00082
K2 -0.00024 0.00003 -0.00095
Rb1 -0.00009 -0.00023 -0.00211
Rb2 0.00037 -0.00024 0.00007
Ag1 -0.00710 -0.00078 0.12016
Ag2 0.00223 -0.00207 0.00138
Sn1 -0.00614 -0.00903 0.00355
Sn2 -0.00043 -0.00065 0.00427
Sn3 -0.00225 0.01051 -0.06976
Sn4 -0.00068 0.00619 0.00161
Sn5 0.00907 -0.00277 -0.06536
Sn6 0.00069 0.00031 -0.00277

Ag2 moved by 0.01500 0.00004 -0.00002
F1 0.00347 -0.00693 0.00016
F2 -0.00113 0.00240 0.00141
F3 -0.00325 -0.00187 -0.00339
F4 0.00023 0.00073 -0.00002
F5 -0.00025 -0.00024 0.00046
F6 -0.00181 -0.00130 -0.00124
F7 -0.00197 0.00080 -0.00104
F8 -0.00226 -0.00161 0.00211
F9 0.00161 0.00119 -0.00267
F10 -0.00489 0.00468 0.00026
F11 0.00109 -0.00413 -0.00010
F12 -0.00225 -0.00231 0.00262
F13 0.00210 0.00133 0.00323
F14 -0.00213 -0.00108 0.00241
F15 -0.00026 -0.00026 -0.00001
F16 0.00344 -0.00379 -0.00116
F17 -0.00308 -0.00024 -0.00241
F18 -0.00001 0.00011 -0.00031
K1 0.00012 0.00017 -0.00059
K2 -0.00039 -0.00012 0.00067
Rb1 -0.00020 -0.00019 -0.00189
Rb2 0.00034 -0.00030 0.00091
Ag1 0.00243 -0.00827 0.00067
Ag2 -0.04973 -0.01016 0.00484
Sn1 0.03503 0.01245 0.00135
Sn2 0.00024 -0.00029 0.00942
Sn3 0.00053 -0.00022 -0.00008
Sn4 0.01875 0.02144 -0.00026
Sn5 0.00008 -0.00002 -0.00054
Sn6 0.00416 -0.00197 -0.01483

Ag2 moved by -0.01500 -0.00004 0.00002
F1 -0.00226 0.00810 -0.00114
F2 0.00142 -0.00086 0.00015
F3 0.00578 0.00481 0.00735
F4 0.00035 0.00016 0.00046
F5 -0.00006 0.00012 0.00069
F6 -0.00004 0.00039 -0.00055
F7 0.00035 -0.00083 -0.00067
F8 0.00785 0.00260 -0.00739
F9 -0.00041 -0.00032 0.00114
F10 0.00201 -0.00661 0.00121
F11 -0.00005 0.00109 0.00027
F12 -0.00037 -0.00162 0.00154
F13 -0.00094 -0.00013 -0.00189
F14 0.00086 0.00070 -0.00060
F15 -0.00044 -0.00029 -0.00089
F16 0.00055 0.00181 0.00098
F17 -0.00116 -0.00052 -0.00120
F18 0.00009 -0.00026 -0.00068
K1 0.00011 0.00054 0.00025
K2 -0.00005 -0.00015 -0.00028
Rb1 0.00014 -0.00038 -0.00062
Rb2 0.00029 -0.00003 0.00056
Ag1 -0.00305 0.00925 0.00098
Ag2 0.05177 0.00964 -0.00425
Sn1 -0.04627 -0.01719 0.00051
Sn2 -0.00107 -0.00018 -0.00330
Sn3 -0.00084 0.00071 -0.00429
Sn4 -0.01089 -0.01448 -0.00138
Sn5 -0.00138 0.00171 0.00353
Sn6 -0.00226 0.00222 0.00949

Ag2 moved by 0.00548 0.01396 -0.00001
F1 0.00457 -0.00459 -0.00098
F2 0.00054 -0.00059 0.00062
F3 0.00103 0.00055 0.00134
F4 0.00037 0.00042 0.00068
F5 -0.00002 -0.00011 0.00081
F6 0.00034 0.00071 0.00172
F7 0.00031 -0.00179 -0.00023
F8 0.00209 -0.00024 -0.00210
F9 -0.00082 -0.00061 0.00088
F10 -0.00724 0.00429 0.00138
F11 -0.00162 0.00069 -0.00085
F12 -0.00494 -0.00574 0.00688
F13 -0.00059 0.00014 0.00017
F14 0.00041 0.00041 -0.00101
F15 -0.00015 -0.00041 -0.00077
F16 -0.00019 0.00044 -0.00037
F17 -0.00686 -0.00333 -0.00715
F18 -0.00010 -0.00016 -0.00071
K1 0.00015 0.00023 0.00041
K2 -0.00047 -0.00009 0.00001
Rb1 -0.00022 -0.00023 -0.00123
Rb2 0.00039 -0.00033 -0.00011
Ag1 -0.00776 0.00671 0.00078
Ag2 -0.02809 -0.04549 0.00454
Sn1 0.01718 0.00496 0.00160
Sn2 -0.00119 0.00365 -0.00947
Sn3 -0.00073 0.00126 -0.00433
Sn4 0.03332 0.03662 -0.00040
Sn5 -0.00082 0.00162 0.00372
Sn6 0.00113 0.00101 0.00417

Ag2 moved by -0.00548 -0.01396 0.00001
F1 -0.00340 0.00590 -0.00001
F2 -0.00025 0.00214 0.00094
F3 0.00154 0.00242 0.00264
F4 0.00020 0.00046 -0.00025
F5 -0.00028 -0.00001 0.00034
F6 -0.00220 -0.00162 -0.00355
F7 -0.00192 0.00177 -0.00148
F8 0.00358 0.00126 -0.00320
F9 0.00201 0.00148 -0.00237
F10 0.00447 -0.00631 0.00010
F11 0.00267 -0.00373 0.00102
F12 0.00238 0.00187 -0.00275
F13 0.00174 0.00105 0.00113
F14 -0.00170 -0.00079 0.00285
F15 -0.00056 -0.00014 -0.00013
F16 0.00418 -0.00240 0.00018
F17 0.00266 0.00258 0.00356
F18 0.00018 0.00000 -0.00026
K1 0.00008 0.00049 -0.00077
K2 0.00003 -0.00019 0.00037
Rb1 0.00016 -0.00034 -0.00127
Rb2 0.00024 0.00000 0.00159
Ag1 0.00703 -0.00576 0.00089
Ag2 0.02719 0.04293 -0.00433
Sn1 -0.02685 -0.00912 0.00033
Sn2 0.00045 -0.00412 0.01574
Sn3 0.00040 -0.00078 -0.00005
Sn4 -0.02433 -0.02840 -0.00117
Sn5 -0.00049 0.00005 -0.00073
Sn6 0.00081 -0.00069 -0.00938

Ag2 moved by 0.00152 0.00439 0.01426
F1 0.00199 -0.00244 -0.00088
F2 0.00334 -0.00513 -0.00181
F3 0.00340 0.00173 0.00296
F4 0.00018 0.00017 -0.00018
F5 0.00023 -0.00001 0.00004
F6 -0.00273 -0.00290 -0.00375
F7 -0.00435 0.00416 -0.00321
F8 0.00072 -0.00040 -0.00099
F9 0.00315 0.00211 -0.00526
F10 -0.00464 0.00131 0.00071
F11 -0.00107 0.00023 0.00227
F12 -0.00383 -0.00483 0.00513
F13 -0.00311 -0.00073 -0.00337
F14 0.00252 0.00222 -0.00472
F15 -0.00066 -0.00024 -0.00117
F16 0.00170 -0.00168 0.00243
F17 -0.00238 0.00052 -0.00245
F18 0.00030 0.00008 -0.00126
K1 0.00012 0.00010 0.00130
K2 -0.00049 -0.00014 0.00092
Rb1 -0.00013 -0.00015 -0.00045
Rb2 0.00045 -0.00020 0.00165
Ag1 -0.00268 0.00242 -0.00036
Ag2 -0.00461 -0.01024 -0.06834
Sn1 0.00197 0.00035 0.00023
Sn2 0.00696 -0.01274 0.04244
Sn3 -0.00087 0.00106 -0.00324
Sn4 0.01308 0.01301 -0.00158
Sn5 -0.00052 0.00044 0.00201
Sn6 -0.00804 0.01192 0.04091

Ag2 moved by -0.00152 -0.00439 -0.01426
F1 -0.00078 0.00375 -0.00013
F2 -0.00299 0.00660 0.00337
F3 -0.00078 0.00126 0.00107
F4 0.00040 0.00073 0.00064
F5 -0.00055 -0.00012 0.00113
F6 0.00091 0.00200 0.00201
F7 0.00276 -0.00423 0.00147
F8 0.00499 0.00142 -0.00434
F9 -0.00197 -0.00126 0.00378
F10 0.00176 -0.00328 0.00077
F11 0.00205 -0.00305 -0.00220
F12 0.00118 0.00082 -0.00092
F13 0.00422 0.00189 0.00458
F14 -0.00376 -0.00259 0.00648
F15 -0.00006 -0.00031 0.00023
F16 0.00213 -0.00017 -0.00251
F17 -0.00186 -0.00130 -0.00119
F18 -0.00021 -0.00022 0.00026
K1 0.00010 0.00061 -0.00163
K2 0.00005 -0.00014 -0.00054
Rb1 0.00006 -0.00042 -0.00205
Rb2 0.00018 -0.00013 -0.00019
Ag1 0.00225 -0.00182 0.00198
Ag2 0.00293 0.01164 0.06959
Sn1 -0.01077 -0.00450 0.00176
Sn2 -0.00735 0.01132 -0.03457
Sn3 0.00054 -0.00056 -0.00122
Sn4 -0.00544 -0.00672 -0.00016
Sn5 -0.00080 0.00125 0.00107
Sn6 0.01083 -0.01248 -0.04858

Sn1 moved by 0.01500 0.00004 -0.00002
F1 0.00809 0.01141 -0.00087
F2 -0.00163 0.00226 0.00250
F3 0.07445 0.03873 0.07549
F4 0.00062 0.00099 0.00008
F5 -0.00035 -0.00136 0.00094
F6 -0.00367 -0.00183 -0.00330
F7 -0.00373 0.00068 -0.00261
F8 0.11326 0.03023 -0.09697
F9 0.00160 0.00086 -0.00250
F10 0.02085 -0.00855 0.00678
F11 0.00142 -0.00341 0.00094
F12 -0.00565 0.00190 0.00324
F13 0.00101 0.00066 0.00164
F14 -0.00347 -0.00116 0.00276
F15 -0.00055 -0.00109 -0.00136
F16 0.00291 -0.00308 -0.00184
F17 -0.00592 0.00250 -0.00229
F18 0.00075 0.00088 -0.00105
K1 0.00050 0.00004 -0.00005
K2 -0.00175 -0.00047 0.00259
Rb1 -0.00172 -0.00014 -0.00443
Rb2 0.00065 -0.00061 0.00098
Ag1 -0.00303 0.00749 0.00071
Ag2 0.04154 0.00800 0.00023
Sn1 -0.28894 -0.07200 0.01969
Sn2 0.00978 -0.00153 0.01070
Sn3 -0.00078 0.00604 -0.00289
Sn4 0.03558 -0.02043 -0.00498
Sn5 -0.00305 0.00356 0.00319
Sn6 0.01123 -0.00056 -0.00736

Sn1 moved by -0.01500 -0.00004 0.00002
F1 -0.00664 -0.01035 -0.00014
F2 0.00182 -0.00063 -0.00093
F3 -0.07298 -0.03748 -0.07522
F4 -0.00006 -0.00010 0.00034
F5 0.00006 0.00122 0.00017
F6 0.00179 0.00090 0.00144
F7 0.00202 -0.00061 0.00089
F8 -0.11159 -0.03093 0.09833
F9 -0.00037 0.00003 0.00092
F10 -0.02531 0.00858 -0.00556
F11 -0.00030 0.00032 -0.00078
F12 0.00301 -0.00583 0.00092
F13 0.00020 0.00054 -0.00025
F14 0.00216 0.00077 -0.00090
F15 -0.00014 0.00054 0.00049
F16 0.00113 0.00105 0.00169
F17 0.00164 -0.00330 -0.00133
F18 -0.00069 -0.00104 0.00009
K1 -0.00028 0.00068 -0.00031
K2 0.00131 0.00019 -0.00217
Rb1 0.00167 -0.00043 0.00189
Rb2 -0.00003 0.00028 0.00050
Ag1 0.00252 -0.00698 0.00094
Ag2 -0.03978 -0.00745 0.00022
Sn1 0.28439 0.06873 -0.02049
Sn2 -0.01051 0.00101 -0.00430
Sn3 0.00048 -0.00551 -0.00140
Sn4 -0.02808 0.02687 0.00334
Sn5 0.00177 -0.00190 -0.00027
Sn6 -0.00922 0.00080 0.00188

Sn1 moved by 0.00548 0.01396 -0.00001
F1 0.01096 0.02086 -0.00924
F2 -0.00131 0.00206 0.00213
F3 0.06350 0.05359 0.07561
F4 -0.00039 -0.00019 0.00003
F5 -0.00126 -0.00193 0.00145
F6 -0.00240 -0.00128 -0.00251
F7 -0.00229 0.00036 -0.00261
F8 0.07134 0.03479 -0.06478
F9 0.00233 0.00132 -0.00159
F10 0.00733 0.00125 -0.00450
F11 0.00091 -0.00232 0.00076
F12 0.00312 -0.00809 0.00163
F13 0.00188 0.00114 0.00114
F14 -0.00248 -0.00052 0.00292
F15 -0.00180 -0.00150 -0.00197
F16 0.00178 -0.00162 -0.00134
F17 0.00146 -0.00475 -0.00244
F18 0.00028 0.00017 -0.00087
K1 -0.00003 0.00067 -0.00051
K2 -0.00092 -0.00172 0.00227
Rb1 -0.00046 -0.00128 -0.00352
Rb2 -0.00006 0.00039 0.00086
Ag1 0.01000 0.01632 0.00229
Ag2 0.02873 0.00436 0.00062
Sn1 -0.17290 -0.16979 -0.00426
Sn2 0.00175 -0.00367 0.00596
Sn3 0.00277 0.01004 -0.00362
Sn4 -0.02627 0.04850 0.00648
Sn5 -0.00029 0.00654 0.00585
Sn6 0.00473 -0.00370 -0.00624

Sn1 moved by -0.00548 -0.01396 0.00001
F1 -0.00885 -0.02388 0.00909
F2 0.00162 -0.00058 -0.00056
F3 -0.06297 -0.05115 -0.07550
F4 0.00099 0.00111 0.00047
F5 0.00093 0.00177 -0.00026
F6 0.00055 0.00038 0.00073
F7 0.00070 -0.00047 0.00089
F8 -0.06704 -0.03317 0.06158
F9 -0.00114 -0.00046 0.00010
F10 -0.01106 -0.00230 0.00587
F11 0.00009 -0.00060 -0.00060
F12 -0.00577 0.00416 0.00253
F13 -0.00072 0.00005 0.00016
F14 0.00120 0.00015 -0.00113
F15 0.00107 0.00093 0.00101
F16 0.00214 -0.00024 0.00118
F17 -0.00571 0.00397 -0.00116
F18 -0.00018 -0.00030 -0.00017
K1 0.00026 0.00004 0.00018
K2 0.00048 0.00144 -0.00184
Rb1 0.00040 0.00072 0.00096
Rb2 0.00068 -0.00072 0.00061
Ag1 -0.01036 -0.01559 -0.00062
Ag2 -0.02850 -0.00454 -0.00020
Sn1 0.16662 0.16903 0.00727
Sn2 -0.00251 0.00319 0.00014
Sn3 -0.00309 -0.00947 -0.00095
Sn4 0.03400 -0.04261 -0.00818
Sn5 -0.00106 -0.00484 -0.00266
Sn6 -0.00277 0.00396 0.00105

Sn1 moved by 0.00152 0.00439 0.01426
F1 0.00173 0.00556 0.01019
F2 -0.00255 0.00131 0.00143
F3 0.09007 0.06410 0.13679
F4 0.00034 0.00216 -0.00343
F5 -0.00164 -0.00343 -0.00192
F6 0.00030 -0.00029 -0.00225
F7 0.00111 0.00101 -0.00158
F8 -0.07592 -0.01992 0.09788
F9 -0.00087 0.00109 -0.00282
F10 -0.00048 -0.00015 0.01229
F11 0.00194 -0.00152 -0.00004
F12 -0.00145 -0.00567 0.00552
F13 0.00357 0.00064 -0.00117
F14 -0.00427 -0.00065 0.00145
F15 -0.00012 0.00050 -0.00301
F16 -0.00005 -0.00334 -0.00025
F17 0.00000 -0.00033 0.00084
F18 -0.00026 -0.00166 -0.00300
K1 0.00005 0.00037 0.00240
K2 -0.00073 -0.00134 0.01118
Rb1 -0.00014 -0.00073 0.00908
Rb2 0.00016 0.00027 0.00350
Ag1 0.00153 0.00363 -0.00063
Ag2 0.00865 0.00174 -0.00067
Sn1 -0.02881 -0.06430 -0.27797
Sn2 0.00092 -0.00210 0.00752
Sn3 0.00251 0.01000 0.00233
Sn4 0.00077 0.01088 -0.00725
Sn5 -0.00104 0.00467 0.00591
Sn6 0.00470 -0.00251 -0.00237

Sn1 moved by -0.00152 -0.00439 -0.01426
F1 -0.00051 -0.00411 -0.01124
F2 0.00284 0.00021 0.00009
F3 -0.09598 -0.06658 -0.14375
F4 0.00023 -0.00129 0.00386
F5 0.00136 0.00333 0.00304
F6 -0.00214 -0.00060 0.00046
F7 -0.00273 -0.00105 -0.00012
F8 0.07697 0.01914 -0.09973
F9 0.00202 -0.00023 0.00134
F10 -0.00224 -0.00196 -0.01075
F11 -0.00090 -0.00146 0.00015
F12 -0.00119 0.00173 -0.00141
F13 -0.00247 0.00054 0.00247
F14 0.00303 0.00028 0.00033
F15 -0.00058 -0.00105 0.00212
F16 0.00397 0.00137 0.00015
F17 -0.00426 -0.00048 -0.00442
F18 0.00032 0.00148 0.00204
K1 0.00018 0.00035 -0.00276
K2 0.00028 0.00107 -0.01088
Rb1 0.00005 0.00014 -0.01154
Rb2 0.00047 -0.00060 -0.00202
Ag1 -0.00197 -0.00297 0.00229
Ag2 -0.00903 -0.00182 0.00100
Sn1 0.03291 0.06734 0.28746
Sn2 -0.00158 0.00153 -0.00141
Sn3 -0.00285 -0.00956 -0.00665
Sn4 0.00681 -0.00467 0.00559
Sn5 -0.00028 -0.00286 -0.00293
Sn6 -0.00274 0.00277 -0.00278

Sn2 moved by 0.01500 0.00004 -0.00002
F1 -0.00094 0.00222 -0.00178
F2 0.00031 0.00025 0.00003
F3 0.00159 0.00222 0.00310
F4 -0.00062 0.00019 -0.00100
F5 -0.00122 0.00001 0.00197
F6 0.05608 0.04116 0.06205
F7 0.02094 -0.00587 0.02308
F8 -0.00637 -0.00047 0.00403
F9 0.06629 0.03796 -0.06891
F10 0.00008 -0.00302 0.00136
F11 0.00006 -0.00145 0.00078
F12 -0.00069 -0.00180 0.00163
F13 0.00048 0.00012 0.00014
F14 0.00008 -0.00049 0.00094
F15 -0.00528 0.00407 -0.00033
F16 0.00572 0.01313 -0.01522
F17 0.00001 -0.00268 -0.00196
F18 -0.00404 0.00524 -0.00016
K1 -0.00152 0.01077 -0.00058
K2 0.00047 -0.00144 0.00033
Rb1 0.02240 -0.00043 0.00009
Rb2 -0.00463 -0.00159 0.00064
Ag1 0.00016 0.00093 0.00064
Ag2 0.00048 -0.00113 0.00797
Sn1 0.00577 -0.00374 0.00159
Sn2 -0.18666 -0.05223 -0.01264
Sn3 0.00149 0.00019 -0.00250
Sn4 0.00158 0.00743 -0.00124
Sn5 0.02733 -0.05080 -0.00175
Sn6 0.00065 0.00122 -0.00229

Sn2 moved by -0.01500 -0.00004 0.00002
F1 0.00209 -0.00090 0.00080
F2 -0.00001 0.00129 0.00154
F3 0.00101 0.00076 0.00092
F4 0.00121 0.00070 0.00143
F5 0.00091 -0.00013 -0.00083
F6 -0.05695 -0.03997 -0.06094
F7 -0.02103 0.00372 -0.02373
F8 0.01198 0.00145 -0.00911
F9 -0.06700 -0.03941 0.07143
F10 -0.00294 0.00103 0.00014
F11 0.00098 -0.00155 -0.00063
F12 -0.00194 -0.00216 0.00255
F13 0.00066 0.00108 0.00120
F14 -0.00135 0.00011 0.00091
F15 0.00460 -0.00461 -0.00057
F16 -0.00283 -0.01400 0.01549
F17 -0.00433 0.00180 -0.00172
F18 0.00411 -0.00544 -0.00081
K1 0.00175 -0.01006 0.00022
K2 -0.00091 0.00116 0.00004
Rb1 -0.02245 -0.00015 -0.00244
Rb2 0.00526 0.00126 0.00075
Ag1 -0.00058 -0.00035 0.00102
Ag2 -0.00084 0.00107 -0.00743
Sn1 -0.01450 -0.00034 0.00008
Sn2 0.18640 0.05300 0.01014
Sn3 -0.00181 0.00028 -0.00188
Sn4 0.00597 -0.00128 -0.00038
Sn5 -0.02872 0.05259 0.00476
Sn6 0.00128 -0.00096 -0.00297

Sn2 moved by 0.00548 0.01396 -0.00001
F1 -0.00112 0.00280 -0.00225
F2 -0.00062 0.00159 -0.00007
F3 0.00164 0.00214 0.00252
F4 0.00002 0.00086 -0.00014
F5 -0.00024 0.00051 0.00052
F6 0.05827 0.06780 0.08009
F7 -0.00484 0.01584 -0.01745
F8 0.00084 0.00272 -0.00070
F9 0.05969 0.05584 -0.07482
F10 -0.00039 -0.00311 0.00060
F11 0.00046 -0.00197 0.00041
F12 -0.00057 -0.00146 0.00040
F13 0.00056 -0.00029 -0.00034
F14 -0.00130 -0.00140 0.00294
F15 0.00144 -0.00547 0.00001
F16 0.01020 -0.00118 0.00979
F17 -0.00556 -0.00985 -0.00912
F18 0.00119 -0.00581 -0.00052
K1 0.00544 0.01917 -0.00152
K2 -0.00098 0.00108 -0.00006
Rb1 0.00937 -0.00743 -0.00053
Rb2 -0.00281 -0.00505 0.00158
Ag1 0.00004 0.00074 0.00107
Ag2 -0.00010 0.00347 -0.00998
Sn1 -0.00187 -0.00566 0.00054
Sn2 -0.11750 -0.17788 0.01724
Sn3 0.00059 -0.00063 -0.00161
Sn4 0.00748 0.01264 0.00219
Sn5 -0.02095 0.03834 0.00224
Sn6 0.00165 0.00164 -0.00306

Sn2 moved by -0.00548 -0.01396 0.00001
F1 0.00232 -0.00153 0.00126
F2 0.00090 -0.00003 0.00165
F3 0.00097 0.00085 0.00148
F4 0.00056 0.00002 0.00061
F5 -0.00007 -0.00063 0.00065
F6 -0.05668 -0.06602 -0.07638
F7 0.00409 -0.01655 0.01611
F8 0.00491 -0.00167 -0.00466
F9 -0.06158 -0.05636 0.07794
F10 -0.00249 0.00116 0.00090
F11 0.00059 -0.00105 -0.00025
F12 -0.00204 -0.00249 0.00378
F13 0.00059 0.00149 0.00167
F14 0.00002 0.00102 -0.00111
F15 -0.00208 0.00490 -0.00092
F16 -0.00657 -0.00032 -0.00988
F17 0.00133 0.00909 0.00573
F18 -0.00118 0.00565 -0.00046
K1 -0.00522 -0.01846 0.00131
K2 0.00054 -0.00136 0.00042
Rb1 -0.00942 0.00685 -0.00198
Rb2 0.00343 0.00472 -0.00020
Ag1 -0.00047 -0.00014 0.00059
Ag2 -0.00041 -0.00355 0.01032
Sn1 -0.00691 0.00151 0.00147
Sn2 0.11583 0.17625 -0.02174
Sn3 -0.00090 0.00110 -0.00281
Sn4 -0.00004 -0.00649 -0.00414
Sn5 0.01969 -0.03661 0.00082
Sn6 0.00030 -0.00137 -0.00220

Sn2 moved by 0.00152 0.00439 0.01426
F1 -0.00252 0.00160 -0.00145
F2 0.00010 -0.00155 -0.00482
F3 -0.00018 -0.00005 -0.00182
F4 -0.00269 -0.00063 -0.00592
F5 0.00309 0.00079 -0.00582
F6 0.07854 0.08186 0.13706
F7 0.01415 -0.01062 0.02798
F8 0.00574 0.00082 0.00135
F9 -0.04970 -0.03440 0.09211
F10 -0.00100 0.00020 0.00007
F11 0.00061 0.00010 -0.00421
F12 0.00057 -0.00053 -0.00408
F13 -0.00245 -0.00221 -0.00747
F14 0.00190 0.00300 -0.00682
F15 0.00389 0.00023 0.00398
F16 -0.00648 0.00927 0.02625
F17 -0.00239 -0.00743 0.00117
F18 -0.00344 -0.00302 0.00392
K1 0.00181 0.00531 0.00010
K2 -0.00058 0.00009 0.00373
Rb1 0.00305 -0.00215 -0.00230
Rb2 -0.00029 -0.00124 0.01843
Ag1 0.00204 -0.00209 0.00033
Ag2 0.00584 -0.01376 0.03877
Sn1 0.00332 -0.00300 0.00452
Sn2 -0.04792 -0.03408 -0.32843
Sn3 -0.00026 0.00092 0.00885
Sn4 0.00130 0.00254 0.00241
Sn5 -0.00689 0.00896 -0.01288
Sn6 0.00084 0.00107 0.01497

Sn2 moved by -0.00152 -0.00439 -0.01426
F1 0.00377 -0.00033 0.00044
F2 0.00016 0.00313 0.00640
F3 0.00279 0.00304 0.00582
F4 0.00324 0.00152 0.00638
F5 -0.00337 -0.00091 0.00698
F6 -0.07331 -0.07601 -0.13055
F7 -0.01563 0.01028 -0.03001
F8 0.00004 0.00021 -0.00681
F9 0.04838 0.03316 -0.09169
F10 -0.00187 -0.00216 0.00140
F11 0.00045 -0.00311 0.00436
F12 -0.00318 -0.00341 0.00824
F13 0.00360 0.00338 0.00881
F14 -0.00318 -0.00337 0.00868
F15 -0.00455 -0.00079 -0.00486
F16 0.00989 -0.01069 -0.02639
F17 -0.00192 0.00670 -0.00490
F18 0.00346 0.00284 -0.00486
K1 -0.00156 -0.00450 -0.00050
K2 0.00013 -0.00036 -0.00340
Rb1 -0.00307 0.00155 -0.00028
Rb2 0.00091 0.00089 -0.01681
Ag1 -0.00250 0.00272 0.00135
Ag2 -0.00654 0.01453 -0.03974
Sn1 -0.01226 -0.00114 -0.00247
Sn2 0.04326 0.02777 0.32598
Sn3 -0.00005 -0.00045 -0.01325
Sn4 0.00624 0.00353 -0.00400
Sn5 0.00556 -0.00719 0.01602
Sn6 0.00112 -0.00081 -0.02035

Sn3 moved by 0.01500 0.00004 -0.00002
F1 0.00139 0.00246 -0.00013
F2 0.01844 -0.00215 0.02446
F3 0.00322 -0.00059 -0.00038
F4 0.06315 0.04284 0.06474
F5 0.06915 0.04151 -0.07688
F6 -0.00193 -0.00069 -0.00215
F7 -0.00091 -0.00028 -0.00165
F8 0.00290 0.00022 -0.00263
F9 -0.00040 0.00049 0.00065
F10 0.00115 -0.00104 0.00182
F11 0.01971 -0.00410 -0.01997
F12 -0.00831 -0.00219 0.00444
F13 -0.00468 0.00509 0.00060
F14 -0.00499 0.00535 0.00121
F15 -0.00030 -0.00095 -0.00127
F16 0.00170 -0.00072 0.00066
F17 -0.00195 -0.00007 -0.00129
F18 0.00072 -0.00055 -0.00028
K1 0.00099 -0.00119 0.00001
K2 -0.00217 0.01088 -0.00009
Rb1 -0.00521 -0.00174 -0.00106
Rb2 0.02329 -0.00044 0.00098
Ag1 -0.00199 0.00026 0.00289
Ag2 0.00046 -0.00089 -0.00034
Sn1 -0.00503 0.00135 0.00280
Sn2 0.00126 -0.00010 0.00274
Sn3 -0.20645 -0.04673 0.00403
Sn4 0.00941 0.00264 0.00055
Sn5 -0.00153 0.00185 0.00188
Sn6 0.02894 -0.05051 -0.00639

Sn3 moved by -0.01500 -0.00004 0.00002
F1 -0.00016 -0.00120 -0.00088
F2 -0.01969 0.00580 -0.02384
F3 -0.00054 0.00365 0.00446
F4 -0.06401 -0.04441 -0.06772
F5 -0.06780 -0.03938 0.07396
F6 0.00008 -0.00021 0.00036
F7 -0.00072 0.00027 -0.00008
F8 0.00280 0.00081 -0.00270
F9 0.00160 0.00037 -0.00214
F10 -0.00403 -0.00089 -0.00034
F11 -0.01707 -0.00096 0.01951
F12 0.00573 -0.00173 -0.00044
F13 0.00579 -0.00393 0.00070
F14 0.00373 -0.00568 0.00060
F15 -0.00040 0.00039 0.00035
F16 0.00226 -0.00123 -0.00083
F17 -0.00233 -0.00073 -0.00237
F18 -0.00066 0.00040 -0.00072
K1 -0.00077 0.00191 -0.00036
K2 0.00173 -0.01117 0.00046
Rb1 0.00515 0.00118 -0.00136
Rb2 -0.02267 0.00011 0.00034
Ag1 0.00155 0.00038 -0.00161
Ag2 -0.00090 0.00085 0.00075
Sn1 -0.00379 -0.00550 -0.00090
Sn2 -0.00203 -0.00040 0.00343
Sn3 0.20582 0.04725 0.00110
Sn4 -0.00191 0.00342 -0.00200
Sn5 0.00024 -0.00019 0.00111
Sn6 -0.02699 0.05081 0.00114

Sn3 moved by 0.00548 0.01396 -0.00001
F1 0.00126 0.00314 -0.00107
F2 -0.00312 0.01464 -0.01523
F3 -0.00359 -0.00639 -0.00964
F4 0.06060 0.06748 0.07638
F5 0.06361 0.05982 -0.08354
F6 -0.00118 -0.00004 -0.00136
F7 -0.00128 0.00022 -0.00202
F8 0.00330 0.00033 -0.00399
F9 0.00052 0.00096 -0.00085
F10 0.00094 -0.00188 0.00126
F11 0.00254 0.00736 0.01295
F12 -0.00275 0.00011 0.00198
F13 0.00237 -0.00504 0.00116
F14 0.00080 -0.00649 0.00095
F15 -0.00067 -0.00142 -0.00207
F16 0.00217 -0.00162 0.00056
F17 -0.00229 -0.00013 -0.00183
F18 -0.00062 -0.00136 0.00166
K1 -0.00081 0.00181 -0.00016
K2 0.00582 0.02060 -0.00138
Rb1 -0.00328 -0.00532 -0.00021
Rb2 0.00976 -0.00764 0.00120
Ag1 -0.00098 -0.00012 -0.00797
Ag2 -0.00039 0.00085 0.00047
Sn1 0.00081 0.00686 0.00846
Sn2 0.00017 -0.00104 0.00392
Sn3 -0.11831 -0.18709 0.02352
Sn4 0.00436 0.00037 -0.00154
Sn5 0.00021 0.00219 0.00033
Sn6 -0.01996 0.03884 -0.00196

Sn3 moved by -0.00548 -0.01396 0.00001
F1 -0.00010 -0.00185 0.00005
F2 0.00259 -0.01241 0.01652
F3 0.00611 0.00936 0.01332
F4 -0.06384 -0.06928 -0.08157
F5 -0.06089 -0.05855 0.07985
F6 -0.00067 -0.00087 -0.00047
F7 -0.00034 -0.00025 0.00029
F8 0.00240 0.00070 -0.00137
F9 0.00068 -0.00010 -0.00068
F10 -0.00380 -0.00013 0.00021
F11 -0.00071 -0.01115 -0.01298
F12 0.00009 -0.00408 0.00223
F13 -0.00130 0.00625 0.00016
F14 -0.00200 0.00610 0.00087
F15 -0.00004 0.00087 0.00116
F16 0.00177 -0.00032 -0.00073
F17 -0.00198 -0.00068 -0.00181
F18 0.00069 0.00122 -0.00263
K1 0.00103 -0.00110 -0.00018
K2 -0.00625 -0.02086 0.00159
Rb1 0.00323 0.00476 -0.00219
Rb2 -0.00914 0.00732 0.00028
Ag1 0.00058 0.00083 0.00935
Ag2 -0.00002 -0.00090 -0.00007
Sn1 -0.00945 -0.01094 -0.00618
Sn2 -0.00095 0.00055 0.00230
Sn3 0.11883 0.18880 -0.01647
Sn4 0.00314 0.00580 -0.00017
Sn5 -0.00151 -0.00052 0.00265
Sn6 0.02184 -0.03856 -0.00336

Sn3 moved by 0.00152 0.00439 0.01426
F1 -0.00055 0.00275 -0.00210
F2 0.01567 -0.01099 0.02813
F3 -0.00170 -0.00771 0.00113
F4 0.07874 0.07682 0.13012
F5 -0.05250 -0.03680 0.10051
F6 -0.00384 -0.00158 -0.00718
F7 -0.00100 -0.00235 -0.00630
F8 0.00437 0.00035 -0.00782
F9 0.00400 0.00142 -0.00731
F10 -0.00087 0.00030 0.00035
F11 -0.01450 0.01808 0.03065
F12 -0.00056 -0.00255 0.00577
F13 0.00504 0.00105 0.00554
F14 -0.00433 -0.00372 0.00575
F15 -0.00374 -0.00347 -0.00905
F16 0.00168 0.00163 -0.00425
F17 -0.00266 -0.00154 -0.00502
F18 0.00285 0.00313 -0.00856
K1 -0.00031 0.00075 0.00316
K2 0.00164 0.00518 -0.00069
Rb1 -0.00025 -0.00143 0.01669
Rb2 0.00273 -0.00226 -0.00033
Ag1 0.00327 -0.01236 0.06878
Ag2 0.00173 -0.00271 -0.00004
Sn1 -0.00345 -0.00036 0.00815
Sn2 -0.00052 0.00023 0.01421
Sn3 -0.03185 -0.03568 -0.36773
Sn4 0.00770 0.00239 0.00105
Sn5 -0.00155 0.00169 0.02349
Sn6 -0.00523 0.00976 -0.01711

Sn3 moved by -0.00152 -0.00439 -0.01426
F1 0.00172 -0.00144 0.00111
F2 -0.01542 0.01276 -0.02617
F3 0.00430 0.01057 0.00291
F4 -0.08571 -0.08251 -0.13772
F5 0.05502 0.03912 -0.10168
F6 0.00202 0.00067 0.00536
F7 -0.00058 0.00231 0.00457
F8 0.00132 0.00066 0.00253
F9 -0.00285 -0.00056 0.00580
F10 -0.00200 -0.00226 0.00119
F11 0.01619 -0.02171 -0.03038
F12 -0.00212 -0.00145 -0.00149
F13 -0.00394 0.00016 -0.00425
F14 0.00311 0.00337 -0.00395
F15 0.00303 0.00295 0.00812
F16 0.00225 -0.00356 0.00409
F17 -0.00160 0.00074 0.00139
F18 -0.00277 -0.00329 0.00754
K1 0.00055 -0.00004 -0.00345
K2 -0.00212 -0.00555 0.00112
Rb1 0.00019 0.00089 -0.01935
Rb2 -0.00215 0.00195 0.00188
Ag1 -0.00364 0.01205 -0.06399
Ag2 -0.00215 0.00266 0.00040
Sn1 -0.00530 -0.00369 -0.00621
Sn2 -0.00026 -0.00072 -0.00803
Sn3 0.03562 0.04174 0.36997
Sn4 -0.00008 0.00375 -0.00282
Sn5 0.00020 0.00000 -0.02024
Sn6 0.00718 -0.00955 0.01171

Sn4 moved by 0.01500 0.00004 -0.00002
F1 0.00469 0.00875 -0.00554
F2 0.00005 -0.00068 -0.00100
F3 -0.00148 0.00642 0.00140
F4 -0.00156 -0.00060 -0.00095
F5 0.00014 0.00017 0.00048
F6 0.00004 0.00047 -0.00015
F7 -0.00013 -0.00173 0.00049
F8 -0.00125 0.00692 -0.00315
F9 -0.00031 -0.00115 0.00153
F10 0.02747 -0.00193 -0.00930
F11 -0.00012 -0.00145 -0.00109
F12 0.05324 0.04896 -0.06119
F13 -0.00066 -0.00040 -0.00123
F14 0.00079 0.00100 -0.00019
F15 -0.00115 -0.00060 -0.00104
F16 0.00142 -0.00037 0.00059
F17 0.06984 0.04000 0.07570
F18 -0.00216 -0.00048 0.00007
K1 -0.00155 0.00031 0.00181
K2 0.00017 -0.00043 -0.00006
Rb1 0.00045 -0.00089 -0.00116
Rb2 -0.00082 -0.00018 -0.00144
Ag1 0.01884 0.00432 0.00226
Ag2 0.01453 0.02488 0.00062
Sn1 0.02758 -0.04699 0.00824
Sn2 -0.00259 0.00466 -0.00082
Sn3 0.00550 -0.00131 0.00168
Sn4 -0.21908 -0.09096 -0.00799
Sn5 0.00956 -0.00001 0.00082
Sn6 -0.00143 0.00328 0.00059

Sn4 moved by -0.01500 -0.00004 0.00002
F1 -0.00402 -0.00635 0.00465
F2 0.00032 0.00218 0.00257
F3 0.00406 -0.00344 0.00257
F4 0.00216 0.00149 0.00144
F5 -0.00048 -0.00031 0.00072
F6 -0.00189 -0.00140 -0.00165
F7 -0.00142 0.00166 -0.00222
F8 0.00693 -0.00587 -0.00215
F9 0.00148 0.00203 -0.00300
F10 -0.02649 -0.00257 0.00989
F11 0.00108 -0.00147 0.00124
F12 -0.05601 -0.05155 0.06341
F13 0.00179 0.00160 0.00252
F14 -0.00205 -0.00139 0.00201
F15 0.00040 0.00004 0.00008
F16 0.00248 -0.00151 -0.00076
F17 -0.07287 -0.03909 -0.07546
F18 0.00228 0.00033 -0.00108
K1 0.00179 0.00040 -0.00220
K2 -0.00061 0.00015 0.00043
Rb1 -0.00051 0.00032 -0.00135
Rb2 0.00144 -0.00014 0.00296
Ag1 -0.01949 -0.00374 -0.00062
Ag2 -0.01507 -0.02559 -0.00022
Sn1 -0.03622 0.04255 -0.00625
Sn2 0.00182 -0.00518 0.00694
Sn3 -0.00583 0.00183 -0.00625
Sn4 0.22254 0.09633 0.00517
Sn5 -0.01095 0.00172 0.00236
Sn6 0.00335 -0.00303 -0.00578

Sn4 moved by 0.00548 0.01396 -0.00001
F1 0.00111 0.02635 0.00578
F2 -0.00037 -0.00188 -0.00095
F3 0.00257 -0.00300 0.00143
F4 -0.00065 0.00038 -0.00051
F5 0.00107 0.00038 0.00027
F6 -0.00084 -0.00030 0.00044
F7 -0.00023 -0.00182 0.00083
F8 0.00485 -0.00494 -0.00145
F9 -0.00124 -0.00171 0.00144
F10 0.01072 0.00223 0.00048
F11 -0.00092 -0.00015 -0.00154
F12 0.06672 0.09102 -0.09855
F13 -0.00157 -0.00130 -0.00191
F14 0.00001 0.00049 -0.00100
F15 0.00025 -0.00009 -0.00106
F16 0.00076 0.00021 0.00078
F17 0.06066 0.05419 0.07526
F18 -0.00137 0.00002 -0.00056
K1 -0.00068 -0.00071 0.00227
K2 -0.00042 0.00029 0.00057
Rb1 -0.00037 0.00011 -0.00122
Rb2 -0.00013 -0.00160 -0.00249
Ag1 0.00573 -0.00547 0.00068
Ag2 0.02116 0.03422 0.00023
Sn1 -0.01502 0.03584 -0.00312
Sn2 0.00283 0.00949 -0.00159
Sn3 0.00155 -0.00291 -0.00054
Sn4 -0.16449 -0.23743 0.02004
Sn5 0.00478 -0.00175 0.00128
Sn6 0.00353 0.00982 0.00472

Sn4 moved by -0.00548 -0.01396 0.00001
F1 -0.00118 -0.02287 -0.00650
F2 0.00061 0.00354 0.00252
F3 0.00004 0.00600 0.00256
F4 0.00123 0.00049 0.00091
F5 -0.00137 -0.00050 0.00086
F6 -0.00105 -0.00065 -0.00232
F7 -0.00143 0.00192 -0.00255
F8 0.00083 0.00598 -0.00386
F9 0.00245 0.00261 -0.00299
F10 -0.01348 -0.00450 0.00102
F11 0.00199 -0.00296 0.00169
F12 -0.06653 -0.09205 0.09621
F13 0.00275 0.00251 0.00328
F14 -0.00133 -0.00089 0.00290
F15 -0.00096 -0.00045 0.00018
F16 0.00325 -0.00227 -0.00095
F17 -0.06293 -0.05460 -0.07520
F18 0.00145 -0.00019 -0.00036
K1 0.00091 0.00142 -0.00268
K2 -0.00002 -0.00057 -0.00020
Rb1 0.00031 -0.00068 -0.00128
Rb2 0.00076 0.00127 0.00400
Ag1 -0.00603 0.00610 0.00099
Ag2 -0.02295 -0.03610 0.00013
Sn1 0.00596 -0.03984 0.00504
Sn2 -0.00361 -0.01005 0.00799
Sn3 -0.00187 0.00337 -0.00376
Sn4 0.16995 0.24015 -0.01909
Sn5 -0.00615 0.00342 0.00162
Sn6 -0.00158 -0.00961 -0.01019

Sn4 moved by 0.00152 0.00439 0.01426
F1 0.00047 0.00695 0.01485
F2 0.00162 0.00201 0.00005
F3 0.00350 0.00038 0.00464
F4 0.00140 0.00056 -0.00139
F5 -0.00140 0.00048 -0.00120
F6 0.00014 0.00230 -0.00338
F7 -0.00111 -0.00298 -0.00011
F8 0.00134 -0.00221 0.00136
F9 -0.00166 -0.00326 -0.00101
F10 -0.00094 -0.00093 0.01478
F11 -0.00236 -0.00215 -0.00031
F12 -0.04164 -0.05135 0.09109
F13 0.00102 0.00156 -0.00166
F14 -0.00091 -0.00200 -0.00228
F15 0.00135 -0.00074 -0.00342
F16 0.00210 0.00078 -0.00011
F17 0.09311 0.06939 0.14434
F18 -0.00317 0.00002 -0.00243
K1 -0.00088 0.00004 0.01051
K2 -0.00028 0.00001 0.00312
Rb1 0.00009 -0.00031 0.00145
Rb2 0.00015 -0.00060 0.01029
Ag1 -0.00058 -0.00243 -0.00119
Ag2 0.00699 0.01079 -0.00055
Sn1 -0.01217 0.01950 -0.00919
Sn2 0.00026 0.00618 0.00380
Sn3 0.00149 -0.00187 0.00046
Sn4 -0.05788 -0.05263 -0.28239
Sn5 0.00857 -0.00085 0.00581
Sn6 0.00138 0.00336 0.00402

Sn4 moved by -0.00152 -0.00439 -0.01426
F1 0.00051 -0.00531 -0.01593
F2 -0.00132 -0.00046 0.00148
F3 -0.00090 0.00260 -0.00068
F4 -0.00084 0.00032 0.00182
F5 0.00112 -0.00060 0.00233
F6 -0.00198 -0.00319 0.00159
F7 -0.00050 0.00298 -0.00158
F8 0.00435 0.00323 -0.00663
F9 0.00282 0.00409 -0.00048
F10 -0.00183 -0.00115 -0.01320
F11 0.00343 -0.00084 0.00041
F12 0.04123 0.05054 -0.08935
F13 0.00012 -0.00036 0.00295
F14 -0.00034 0.00166 0.00408
F15 -0.00203 0.00020 0.00252
F16 0.00185 -0.00276 -0.00001
F17 -0.08880 -0.06501 -0.13704
F18 0.00321 -0.00018 0.00148
K1 0.00111 0.00067 -0.01078
K2 -0.00016 -0.00030 -0.00274
Rb1 -0.00015 -0.00025 -0.00396
Rb2 0.00050 0.00030 -0.00887
Ag1 0.00015 0.00307 0.00287
Ag2 -0.00752 -0.01100 0.00107
Sn1 0.00329 -0.02364 0.01114
Sn2 -0.00100 -0.00663 0.00230
Sn3 -0.00187 0.00241 -0.00478
Sn4 0.05490 0.05038 0.27212
Sn5 -0.00988 0.00250 -0.00290
Sn6 0.00054 -0.00329 -0.00926

Sn5 moved by 0.01500 0.00004 -0.00002
F1 0.00066 0.00333 -0.00020
F2 0.00031 0.00015 0.00132
F3 0.00159 0.00122 0.00189
F4 0.00102 -0.00017 -0.00043
F5 0.00010 -0.00081 0.00141
F6 -0.00549 0.00323 -0.00037
F7 0.01046 -0.00712 -0.01614
F8 0.00427 -0.00141 -0.00280
F9 -0.00476 0.00396 -0.00072
F10 0.00109 -0.00142 0.00010
F11 -0.00027 -0.00104 -0.00057
F12 -0.00134 -0.00146 0.00079
F13 -0.00120 0.00080 -0.00187
F14 -0.00184 -0.00009 0.00291
F15 0.08577 0.03150 0.08158
F16 0.01039 -0.00266 0.01214
F17 -0.01121 -0.00209 -0.01376
F18 0.07719 0.03514 -0.08041
K1 0.02097 -0.00146 -0.00159
K2 -0.00705 -0.00154 0.00105
Rb1 -0.00352 0.01136 -0.00095
Rb2 0.00124 -0.00145 0.00086
Ag1 -0.00006 -0.00020 -0.00965
Ag2 0.00051 -0.00050 0.00042
Sn1 -0.00681 -0.00069 0.00043
Sn2 0.02760 -0.03292 0.00371
Sn3 -0.00105 0.00151 -0.00345
Sn4 0.01396 0.00486 0.00704
Sn5 -0.21582 -0.04020 0.01924
Sn6 0.00329 0.00015 -0.00198

Sn5 moved by -0.01500 -0.00004 0.00002
F1 0.00058 -0.00207 -0.00078
F2 -0.00003 0.00140 0.00025
F3 0.00103 0.00176 0.00212
F4 -0.00044 0.00107 0.00091
F5 -0.00041 0.00067 -0.00023
F6 0.00366 -0.00406 -0.00144
F7 -0.01238 0.00804 0.01467
F8 0.00145 0.00245 -0.00256
F9 0.00593 -0.00317 -0.00078
F10 -0.00396 -0.00051 0.00139
F11 0.00132 -0.00195 0.00073
F12 -0.00129 -0.00250 0.00342
F13 0.00236 0.00039 0.00319
F14 0.00055 -0.00028 -0.00108
F15 -0.08278 -0.02968 -0.07692
F16 -0.00603 -0.00023 -0.01217
F17 0.00697 0.00136 0.01044
F18 -0.07951 -0.03758 0.08430
K1 -0.02077 0.00218 0.00140
K2 0.00661 0.00126 -0.00077
Rb1 0.00346 -0.01192 -0.00156
Rb2 -0.00061 0.00112 0.00059
Ag1 -0.00052 0.00079 0.01154
Ag2 -0.00095 0.00043 0.00000
Sn1 -0.00199 -0.00342 0.00156
Sn2 -0.02837 0.03249 0.00253
Sn3 0.00074 -0.00104 -0.00095
Sn4 -0.00655 0.00117 -0.00902
Sn5 0.21331 0.04169 -0.02751
Sn6 -0.00135 0.00012 -0.00329

Sn5 moved by 0.00548 0.01396 -0.00001
F1 0.00160 0.00306 0.00042
F2 -0.00015 0.00062 0.00142
F3 0.00162 0.00153 0.00251
F4 -0.00039 -0.00082 -0.00181
F5 -0.00047 -0.00118 0.00232
F6 0.00131 -0.00688 -0.00092
F7 0.00230 0.01940 0.02349
F8 0.00017 -0.00559 -0.00033
F9 0.00426 -0.00560 -0.00033
F10 0.00044 -0.00095 0.00103
F11 0.00058 -0.00192 -0.00034
F12 -0.00154 -0.00185 0.00202
F13 -0.00008 0.00105 -0.00028
F14 -0.00106 0.00049 0.00173
F15 0.06166 0.04074 0.06617
F16 0.00815 0.01627 -0.01961
F17 -0.00322 0.00214 -0.00434
F18 0.06116 0.04839 -0.07380
K1 0.00949 -0.00512 -0.00053
K2 -0.00397 -0.00495 0.00002
Rb1 0.00864 0.02182 -0.00087
Rb2 -0.00069 0.00098 0.00109
Ag1 -0.00065 -0.00171 0.00131
Ag2 -0.00075 0.00091 -0.00037
Sn1 -0.00270 0.00312 0.00263
Sn2 -0.03841 0.04416 -0.00102
Sn3 0.00047 0.00168 -0.00221
Sn4 0.00672 0.00149 0.00128
Sn5 -0.11652 -0.17107 0.00227
Sn6 0.00205 -0.00021 -0.00295

Sn5 moved by -0.00548 -0.01396 0.00001
F1 -0.00042 -0.00175 -0.00141
F2 0.00043 0.00093 0.00015
F3 0.00100 0.00147 0.00152
F4 0.00097 0.00172 0.00224
F5 0.00016 0.00105 -0.00119
F6 -0.00312 0.00598 -0.00087
F7 -0.00529 -0.01718 -0.02427
F8 0.00548 0.00658 -0.00482
F9 -0.00312 0.00647 -0.00116
F10 -0.00330 -0.00104 0.00046
F11 0.00046 -0.00107 0.00048
F12 -0.00109 -0.00211 0.00216
F13 0.00123 0.00013 0.00162
F14 -0.00023 -0.00087 0.00013
F15 -0.05987 -0.04100 -0.06388
F16 -0.00284 -0.02059 0.02005
F17 -0.00116 -0.00297 0.00063
F18 -0.06372 -0.04920 0.07681
K1 -0.00925 0.00583 0.00017
K2 0.00353 0.00468 0.00026
Rb1 -0.00869 -0.02238 -0.00147
Rb2 0.00131 -0.00131 0.00038
Ag1 0.00016 0.00231 0.00072
Ag2 0.00033 -0.00094 0.00078
Sn1 -0.00600 -0.00726 -0.00089
Sn2 0.03760 -0.04466 0.00719
Sn3 -0.00078 -0.00122 -0.00212
Sn4 0.00083 0.00468 -0.00288
Sn5 0.11551 0.17326 -0.00846
Sn6 -0.00012 0.00048 -0.00234

Sn5 moved by 0.00152 0.00439 0.01426
F1 0.00212 0.00109 -0.00069
F2 -0.00127 0.00230 -0.00391
F3 0.00012 0.00165 -0.00231
F4 -0.00291 -0.00448 -0.00882
F5 0.00285 0.00371 -0.00773
F6 0.00341 0.00050 0.00394
F7 -0.00889 0.02782 0.03919
F8 0.00146 0.00010 0.00137
F9 -0.00109 -0.00523 0.00444
F10 0.00030 -0.00293 -0.00075
F11 0.00202 -0.00366 -0.00397
F12 -0.00102 -0.00059 -0.00118
F13 -0.00362 0.00036 -0.00660
F14 0.00310 0.00088 -0.00632
F15 0.09920 0.04966 0.13583
F16 0.01327 -0.01586 0.01870
F17 -0.00950 0.00150 -0.00005
F18 -0.06139 -0.03282 0.10477
K1 0.00193 -0.00105 -0.00053
K2 -0.00105 -0.00192 0.01874
Rb1 0.00300 0.00648 -0.00281
Rb2 -0.00004 0.00034 0.00453
Ag1 -0.01238 0.00558 0.06759
Ag2 -0.00233 0.00331 -0.00021
Sn1 -0.00223 0.00318 0.00469
Sn2 -0.01588 0.01616 -0.01288
Sn3 0.00045 -0.00062 0.01990
Sn4 0.00383 0.00269 0.00416
Sn5 -0.01505 -0.05754 -0.37798
Sn6 0.00160 -0.00061 0.00884

Sn5 moved by -0.00152 -0.00439 -0.01426
F1 -0.00095 0.00019 -0.00037
F2 0.00158 -0.00077 0.00550
F3 0.00249 0.00132 0.00628
F4 0.00348 0.00534 0.00928
F5 -0.00317 -0.00382 0.00893
F6 -0.00523 -0.00139 -0.00573
F7 0.00629 -0.02615 -0.04066
F8 0.00431 0.00099 -0.00680
F9 0.00226 0.00605 -0.00592
F10 -0.00318 0.00098 0.00222
F11 -0.00101 0.00070 0.00411
F12 -0.00160 -0.00337 0.00535
F13 0.00474 0.00083 0.00792
F14 -0.00435 -0.00125 0.00815
F15 -0.09151 -0.04677 -0.12924
F16 -0.00934 0.01390 -0.01919
F17 0.00522 -0.00239 -0.00374
F18 0.05818 0.03037 -0.10310
K1 -0.00167 0.00175 0.00011
K2 0.00060 0.00159 -0.01819
Rb1 -0.00301 -0.00695 0.00023
Rb2 0.00066 -0.00067 -0.00311
Ag1 0.01281 -0.00506 -0.06941
Ag2 0.00192 -0.00336 0.00067
Sn1 -0.00661 -0.00746 -0.00265
Sn2 0.01504 -0.01657 0.01916
Sn3 -0.00077 0.00115 -0.02457
Sn4 0.00370 0.00352 -0.00573
Sn5 0.00879 0.05641 0.37458
Sn6 0.00034 0.00087 -0.01410

Sn6 moved by 0.01500 0.00004 -0.00002
F1 -0.00101 0.00239 -0.00061
F2 0.01398 -0.01022 -0.01664
F3 -0.00877 0.00162 -0.00536
F4 -0.00397 0.00395 0.00060
F5 -0.00510 0.00329 0.00052
F6 -0.00019 -0.00086 -0.00117
F7 -0.00030 -0.00096 -0.00021
F8 0.00358 0.00102 -0.00422
F9 0.00060 -0.00010 0.00006
F10 -0.00001 -0.00339 -0.00091
F11 0.00301 0.00669 0.01037
F12 0.00001 -0.00473 0.00413
F13 0.08021 0.02903 0.07650
F14 0.07312 0.03676 -0.07676
F15 -0.00207 -0.00007 -0.00274
F16 0.00124 -0.00086 -0.00086
F17 -0.00135 -0.00033 -0.00132
F18 -0.00112 -0.00003 0.00148
K1 -0.00651 -0.00100 0.00048
K2 0.01993 -0.00193 -0.00132
Rb1 0.00074 -0.00141 -0.00123
Rb2 -0.00282 0.01096 0.00130
Ag1 0.00018 0.00035 0.00106
Ag2 0.00303 -0.00109 -0.00972
Sn1 0.00585 -0.00202 0.00393
Sn2 -0.00070 0.00060 0.00270
Sn3 0.02773 -0.03307 -0.00141
Sn4 0.00137 0.00677 -0.00130
Sn5 0.00167 0.00109 0.00183
Sn6 -0.20232 -0.04246 0.02082

Sn6 moved by -0.01500 -0.00004 0.00002
F1 0.00220 -0.00110 -0.00040
F2 -0.01334 0.01065 0.01780
F3 0.01131 0.00134 0.00912
F4 0.00454 -0.00313 -0.00015
F5 0.00483 -0.00336 0.00062
F6 -0.00167 -0.00006 -0.00067
F7 -0.00131 0.00094 -0.00152
F8 0.00211 0.00000 -0.00110
F9 0.00059 0.00097 -0.00159
F10 -0.00284 0.00142 0.00238
F11 -0.00229 -0.00919 -0.01031
F12 -0.00269 0.00074 0.00008
F13 -0.08254 -0.03001 -0.08056
F14 -0.07216 -0.03483 0.07411
F15 0.00135 -0.00048 0.00184
F16 0.00272 -0.00110 0.00070
F17 -0.00293 -0.00047 -0.00232
F18 0.00120 -0.00013 -0.00246
K1 0.00674 0.00172 -0.00074
K2 -0.02036 0.00166 0.00155
Rb1 -0.00081 0.00084 -0.00126
Rb2 0.00346 -0.01130 0.00018
Ag1 -0.00062 0.00025 0.00059
Ag2 -0.00339 0.00111 0.01018
Sn1 -0.01462 -0.00204 -0.00169
Sn2 -0.00008 -0.00110 0.00351
Sn3 -0.02812 0.03354 -0.00303
Sn4 0.00617 -0.00063 -0.00041
Sn5 -0.00297 0.00058 0.00119
Sn6 0.20552 0.04318 -0.01563

Sn6 moved by 0.00548 0.01396 -0.00001
F1 -0.00075 0.00280 0.00015
F2 0.00318 0.02143 0.02377
F3 0.00003 0.00429 0.00190
F4 0.00248 -0.00588 0.00028
F5 0.00331 -0.00585 0.00079
F6 -0.00151 -0.00165 -0.00270
F7 -0.00130 0.00025 -0.00035
F8 0.00329 0.00103 -0.00322
F9 0.00050 -0.00035 0.00037
F10 -0.00046 -0.00302 -0.00045
F11 0.01391 -0.00179 -0.01544
F12 -0.00560 -0.01038 0.00886
F13 0.05734 0.03911 0.06214
F14 0.06007 0.04866 -0.07142
F15 -0.00091 0.00021 -0.00117
F16 0.00181 -0.00140 -0.00041
F17 -0.00130 -0.00032 -0.00061
F18 -0.00044 0.00059 0.00054
K1 -0.00357 -0.00447 -0.00075
K2 0.00907 -0.00570 -0.00030
Rb1 -0.00089 0.00074 -0.00084
Rb2 0.00790 0.02025 0.00187
Ag1 0.00053 0.00041 0.00065
Ag2 -0.00098 0.00116 0.00813
Sn1 -0.00129 -0.00566 0.00056
Sn2 0.00051 0.00118 0.00340
Sn3 -0.03725 0.04533 -0.00504
Sn4 0.00577 0.01297 -0.00054
Sn5 0.00021 0.00058 0.00102
Sn6 -0.11367 -0.15450 -0.01122

Sn6 moved by -0.00548 -0.01396 0.00001
F1 0.00196 -0.00152 -0.00116
F2 -0.00145 -0.02203 -0.02325
F3 0.00267 -0.00129 0.00215
F4 -0.00193 0.00675 0.00016
F5 -0.00356 0.00571 0.00036
F6 -0.00034 0.00073 0.00090
F7 -0.00032 -0.00026 -0.00137
F8 0.00240 0.00000 -0.00209
F9 0.00069 0.00123 -0.00187
F10 -0.00243 0.00111 0.00192
F11 -0.01350 0.00012 0.01518
F12 0.00304 0.00649 -0.00493
F13 -0.05845 -0.03808 -0.06379
F14 -0.05857 -0.04808 0.06920
F15 0.00019 -0.00076 0.00024
F16 0.00214 -0.00057 0.00025
F17 -0.00297 -0.00048 -0.00305
F18 0.00052 -0.00075 -0.00155
K1 0.00380 0.00518 0.00049
K2 -0.00951 0.00542 0.00068
Rb1 0.00082 -0.00131 -0.00167
Rb2 -0.00728 -0.02059 -0.00056
Ag1 -0.00096 0.00018 0.00101
Ag2 0.00054 -0.00127 -0.00784
Sn1 -0.00751 0.00150 0.00134
Sn2 -0.00128 -0.00166 0.00276
Sn3 0.03687 -0.04474 0.00064
Sn4 0.00169 -0.00686 -0.00083
Sn5 -0.00151 0.00109 0.00203
Sn6 0.11424 0.15475 0.01466

Sn6 moved by 0.00152 0.00439 0.01426
F1 0.00183 0.00101 -0.00090
F2 -0.00772 0.02802 0.04285
F3 -0.00233 0.00468 0.00770
F4 0.00452 0.00099 0.00452
F5 -0.00152 -0.00520 0.00505
F6 -0.00367 -0.00519 -0.00972
F7 -0.00262 0.00193 -0.00586
F8 0.00476 0.00175 -0.00695
F9 0.00369 0.00392 -0.00899
F10 -0.00159 -0.00435 0.00007
F11 0.01067 -0.01533 0.01854
F12 -0.00182 -0.00121 0.00780
F13 0.08871 0.04494 0.12840
F14 -0.05194 -0.02876 0.09433
F15 -0.00438 -0.00044 -0.00750
F16 0.00290 -0.00242 -0.00412
F17 -0.00401 -0.00120 -0.00642
F18 0.00352 0.00087 -0.00755
K1 -0.00089 -0.00159 0.01786
K2 0.00171 -0.00162 -0.00007
Rb1 -0.00028 0.00016 0.00295
Rb2 0.00322 0.00642 0.00045
Ag1 -0.00186 0.00319 0.00018
Ag2 -0.01244 0.01220 0.04636
Sn1 -0.00797 -0.00524 0.00203
Sn2 0.00026 -0.00039 0.02108
Sn3 -0.01577 0.01694 -0.01783
Sn4 0.00751 0.01268 0.00350
Sn5 0.00023 0.00020 0.01293
Sn6 -0.01268 -0.06692 -0.34068

Sn6 moved by -0.00152 -0.00439 -0.01426
F1 -0.00062 0.00027 -0.00008
F2 0.00921 -0.02847 -0.04176
F3 0.00502 -0.00162 -0.00353
F4 -0.00397 -0.00013 -0.00411
F5 0.00124 0.00512 -0.00395
F6 0.00183 0.00431 0.00790
F7 0.00097 -0.00190 0.00411
F8 0.00094 -0.00072 0.00163
F9 -0.00249 -0.00306 0.00743
F10 -0.00127 0.00235 0.00144
F11 -0.00972 0.01255 -0.01814
F12 -0.00089 -0.00289 -0.00346
F13 -0.09579 -0.04699 -0.13468
F14 0.05344 0.03046 -0.09468
F15 0.00370 -0.00011 0.00658
F16 0.00108 0.00044 0.00396
F17 -0.00028 0.00040 0.00280
F18 -0.00347 -0.00103 0.00655
K1 0.00112 0.00235 -0.01837
K2 -0.00218 0.00137 0.00052
Rb1 0.00023 -0.00073 -0.00540
Rb2 -0.00264 -0.00685 0.00109
Ag1 0.00139 -0.00254 0.00146
Ag2 0.01121 -0.01158 -0.04382
Sn1 -0.00088 0.00101 -0.00023
Sn2 -0.00102 -0.00014 -0.01474
Sn3 0.01552 -0.01655 0.01334
Sn4 0.00013 -0.00632 -0.00528
Sn5 -0.00153 0.00147 -0.00990
Sn6 0.01974 0.06954 0.34328
```

### The modes' shifts

Each relaxed mode's eigenvector was applied to the two cells' dynamical matrices, which gives its frequency in each to first order and keeps the modes paired. The bulk modulus from the two cells is 0.7659/0.02400 = 31.9 GPa. For the highest mode the slope is (549.46 − 543.93)/0.7659 = 7.22 cm⁻¹ per GPa, and its Grüneisen parameter, the modulus times the slope over the frequency, is 31.9 × 7.22/546.7 = 0.42. An error bar is half the difference between the slopes from squeezing and from stretching, so it holds both the noise and the curvature.

| cm⁻¹ | Symmetry | Squeezed | Stretched | Slope (cm⁻¹ per GPa) | Grüneisen parameter | Kinetic energy and motion |
| --- | --- | --- | --- | --- | --- | --- |
| 20.03 | A | 20.10 | 20.04 | 0.08 ± 0.10 | 0.13 | Ag 55%, Sn 23% |
| 22.88 | A | 22.53 | 23.24 | -0.92 ± 0.02 | -1.29 | Sn 53%, F 17% |
| 30.67 | A | 30.38 | 31.09 | -0.92 ± 0.19 | -0.96 | Ag 70%, Sn 18% |
| 31.79 | A | 32.65 | 31.31 | 1.74 ± 0.47 | 1.75 | Sn 52%, F 37% |
| 38.92 | A | 38.95 | 38.91 | 0.05 ± 0.04 | 0.04 | Sn 56%, F 26% |
| 45.60 | A | 46.62 | 44.66 | 2.57 ± 0.05 | 1.80 | Ag 48%, Sn 28%, F 17% |
| 50.94 | A | 51.33 | 50.79 | 0.70 ± 0.30 | 0.44 | Sn 30%, F 28%, Rb 24% |
| 55.15 | A | 55.97 | 54.58 | 1.81 ± 0.31 | 1.05 | Sn 45%, F 44% |
| 57.08 | A | 61.36 | 53.70 | 10.00 ± 1.00 | 5.59 | F 72%, Sn 17% |
| 65.17 | A | 65.39 | 65.01 | 0.49 ± 0.09 | 0.24 | Sn 43%, Rb 25%, F 21% |
| 66.94 | A | 66.96 | 66.98 | -0.03 ± 0.10 | -0.01 | Sn 50%, Rb 23%, F 17% |
| 71.21 | A | 71.67 | 70.86 | 1.05 ± 0.14 | 0.47 | Sn 31%, F 26%, Rb 22% |
| 72.71 | A | 72.76 | 73.01 | -0.33 ± 0.47 | -0.14 | F 56%, Sn 21% |
| 78.21 | A | 79.02 | 77.47 | 2.02 ± 0.06 | 0.83 | Ag 31%, F 27%, Rb 21% |
| 81.86 | A | 82.45 | 81.38 | 1.40 ± 0.13 | 0.54 | Sn 41%, F 30% |
| 82.08 | A | 82.81 | 81.37 | 1.87 ± 0.02 | 0.73 | F 33%, Sn 23%, K 16% |
| 84.34 | A | 85.68 | 83.20 | 3.24 ± 0.20 | 1.22 | F 51%, Rb 22%, Sn 18% |
| 85.12 | A | 86.52 | 83.88 | 3.45 ± 0.15 | 1.29 | F 36%, Rb 25%, Sn 19% |
| 86.58 | A | 86.96 | 86.32 | 0.84 ± 0.16 | 0.31 | F 54%, Sn 24% |
| 88.12 | A | 89.33 | 87.01 | 3.03 ± 0.09 | 1.10 | Sn 36%, F 31%, Rb 20% |
| 92.95 | A | 94.21 | 91.74 | 3.23 ± 0.01 | 1.11 | Sn 35%, Rb 28%, F 24% |
| 93.94 | A | 95.10 | 92.82 | 2.98 ± 0.01 | 1.01 | Sn 40%, Rb 29%, F 24% |
| 97.71 | A | 99.08 | 96.36 | 3.55 ± 0.04 | 1.16 | Rb 36%, Sn 29%, F 27% |
| 99.78 | A | 100.92 | 98.66 | 2.94 ± 0.02 | 0.94 | F 40%, Sn 20%, Rb 18% |
| 100.81 | A | 101.96 | 99.72 | 2.92 ± 0.04 | 0.92 | F 47%, Sn 32% |
| 106.00 | A | 106.93 | 105.17 | 2.31 ± 0.08 | 0.69 | F 67%, Sn 26% |
| 107.04 | A | 108.51 | 105.64 | 3.75 ± 0.01 | 1.12 | F 61%, Sn 15% |
| 110.07 | A | 111.86 | 108.35 | 4.59 ± 0.01 | 1.33 | F 48%, Sn 28%, Ag 17% |
| 111.07 | A | 111.58 | 110.55 | 1.34 ± 0.06 | 0.39 | F 36%, Ag 29%, Sn 25% |
| 114.05 | A | 117.38 | 110.86 | 8.51 ± 0.01 | 2.38 | F 56%, Sn 25%, Rb 15% |
| 119.51 | A | 122.58 | 116.61 | 7.79 ± 0.09 | 2.08 | K 42%, F 28%, Ag 18% |
| 121.42 | A | 123.28 | 119.65 | 4.74 ± 0.03 | 1.24 | F 63%, Sn 20% |
| 124.24 | A | 126.70 | 121.90 | 6.27 ± 0.04 | 1.61 | F 60%, Sn 21% |
| 124.67 | A | 127.17 | 122.25 | 6.43 ± 0.01 | 1.64 | F 61%, Sn 19% |
| 128.90 | A | 131.55 | 126.48 | 6.61 ± 0.17 | 1.64 | F 68% |
| 130.97 | A | 132.41 | 129.74 | 3.49 ± 0.19 | 0.85 | F 62%, Sn 19% |
| 133.82 | A | 135.34 | 132.46 | 3.76 ± 0.13 | 0.90 | F 49%, Sn 23% |
| 139.22 | A | 142.83 | 135.73 | 9.27 ± 0.02 | 2.13 | F 35%, Sn 21%, Ag 21% |
| 141.16 | A | 144.84 | 137.59 | 9.47 ± 0.05 | 2.14 | F 35%, K 22%, Sn 21% |
| 143.41 | A | 147.28 | 139.66 | 9.95 ± 0.04 | 2.21 | F 43%, K 24%, Sn 21% |
| 148.42 | A | 152.75 | 144.21 | 11.15 ± 0.05 | 2.40 | F 40%, K 24%, Sn 18% |
| 158.13 | A | 162.23 | 154.12 | 10.59 ± 0.10 | 2.14 | F 54%, Rb 20% |
| 160.56 | A | 164.52 | 156.71 | 10.20 ± 0.04 | 2.03 | F 58%, Rb 19% |
| 169.29 | A | 171.68 | 167.06 | 6.03 ± 0.08 | 1.14 | F 67%, Ag 24% |
| 175.46 | A | 178.16 | 172.93 | 6.82 ± 0.08 | 1.24 | F 56%, Ag 25% |
| 179.70 | A | 180.90 | 178.06 | 3.71 ± 0.66 | 0.66 | F 80%, Sn 18% |
| 187.71 | A | 188.94 | 186.55 | 3.12 ± 0.01 | 0.53 | F 82% |
| 188.17 | A | 189.95 | 186.37 | 4.67 ± 0.13 | 0.79 | F 79% |
| 196.32 | A | 199.87 | 192.87 | 9.14 ± 0.04 | 1.49 | F 64%, K 22% |
| 196.73 | A | 199.26 | 194.28 | 6.50 ± 0.03 | 1.05 | F 71%, Sn 15% |
| 199.23 | A | 201.89 | 196.68 | 6.80 ± 0.02 | 1.09 | F 80% |
| 201.30 | A | 204.34 | 198.33 | 7.84 ± 0.06 | 1.24 | F 57%, K 28% |
| 204.57 | A | 209.09 | 200.19 | 11.62 ± 0.05 | 1.81 | F 68%, K 21% |
| 206.21 | A | 210.78 | 201.76 | 11.77 ± 0.07 | 1.82 | F 59%, K 22%, Sn 17% |
| 211.55 | A | 216.41 | 206.81 | 12.54 ± 0.10 | 1.89 | F 65%, K 24% |
| 213.41 | A | 219.31 | 207.65 | 15.22 ± 0.13 | 2.28 | F 56%, K 34% |
| 219.63 | A | 222.14 | 217.21 | 6.43 ± 0.01 | 0.93 | F 85% |
| 221.51 | A | 222.94 | 220.14 | 3.65 ± 0.02 | 0.53 | F 65%, Sn 31% |
| 223.24 | A | 225.39 | 221.16 | 5.52 ± 0.01 | 0.79 | F 68%, Sn 28% |
| 226.67 | A | 228.07 | 225.12 | 3.86 ± 0.29 | 0.54 | F 77%, Sn 22% |
| 229.75 | A | 231.49 | 227.98 | 4.57 ± 0.12 | 0.64 | F 95% |
| 236.25 | A | 239.24 | 233.35 | 7.69 ± 0.03 | 1.04 | F 91% |
| 238.23 | A | 241.74 | 234.87 | 8.98 ± 0.02 | 1.20 | F 92% |
| 261.80 | A | 264.16 | 259.49 | 6.10 ± 0.04 | 0.74 | F 80%, Sn 18% |
| 266.20 | A | 268.80 | 263.67 | 6.69 ± 0.05 | 0.80 | F 90% |
| 291.03 | A | 294.86 | 287.31 | 9.85 ± 0.06 | 1.08 | F 94% |
| 294.27 | A | 297.18 | 291.38 | 7.57 ± 0.13 | 0.82 | F 95% |
| 300.49 | A | 299.32 | 300.88 | -2.04 ± 0.99 | -0.22 | F 99%; stretches Sn–F |
| 301.99 | A | 304.99 | 299.04 | 7.76 ± 0.08 | 0.82 | F 79%, Sn 20% |
| 304.84 | A | 308.33 | 301.43 | 9.00 ± 0.06 | 0.94 | F 79%, Sn 20% |
| 333.02 | A | 337.80 | 328.25 | 12.47 ± 0.22 | 1.20 | F 97%; stretches Sn–F |
| 338.10 | A | 343.24 | 332.98 | 13.40 ± 0.24 | 1.26 | F 97%; stretches Sn–F |
| 349.79 | A | 348.24 | 350.28 | -2.66 ± 1.35 | -0.24 | F 100%; stretches Sn–F |
| 389.50 | A | 393.63 | 385.31 | 10.87 ± 0.29 | 0.89 | F 98%; stretches Sn–F |
| 393.12 | A | 397.55 | 388.66 | 11.61 ± 0.28 | 0.94 | F 98%; stretches Sn–F |
| 465.20 | A | 467.92 | 462.47 | 7.11 ± 0.17 | 0.49 | F 88%; stretches Sn–F |
| 471.99 | A | 474.48 | 469.47 | 6.54 ± 0.18 | 0.44 | F 88%; stretches Sn–F |
| 480.18 | A | 481.03 | 479.00 | 2.65 ± 0.48 | 0.18 | F 87%; stretches Sn–F |
| 482.24 | A | 484.31 | 480.05 | 5.55 ± 0.27 | 0.37 | F 88%; stretches Sn–F |
| 488.35 | A | 490.24 | 486.29 | 5.15 ± 0.32 | 0.34 | F 87%; stretches Sn–F |
| 489.56 | A | 490.08 | 488.63 | 1.89 ± 0.58 | 0.12 | F 86%; stretches Sn–F |
| 496.29 | A | 499.07 | 493.46 | 7.31 ± 0.20 | 0.47 | F 87%; stretches Sn–F |
| 507.04 | A | 507.19 | 506.21 | 1.29 ± 0.91 | 0.08 | F 86%; stretches Sn–F |
| 512.31 | A | 514.43 | 510.02 | 5.76 ± 0.34 | 0.36 | F 86%; stretches Sn–F |
| 513.07 | A | 515.88 | 510.14 | 7.49 ± 0.31 | 0.47 | F 87%; stretches Sn–F |
| 515.43 | A | 515.12 | 515.03 | 0.11 ± 0.94 | 0.01 | F 86%; stretches Sn–F |
| 546.71 | A | 549.46 | 543.93 | 7.22 ± 0.19 | 0.42 | F 85%, Sn 15%; stretches Sn–F |

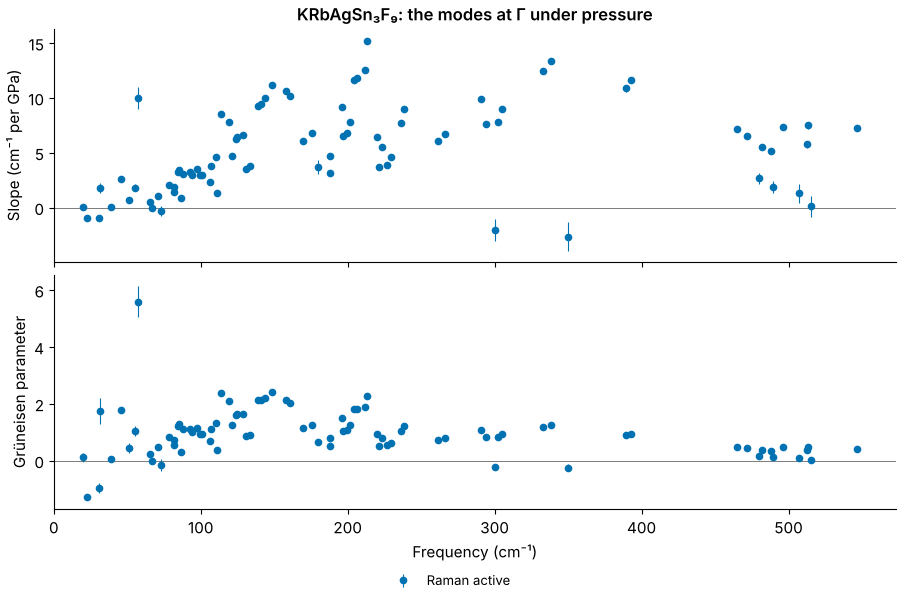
The slope with pressure (top) and the Grüneisen parameter (bottom) of each mode at Γ of ordering F1-1 (P1). An error bar is half the difference between the slopes from squeezing and from stretching.

The error bars are numerical, and rounded up. They leave out the functional's own error, which is usually the larger, and all effects of temperature.

```
Our DFT code, r²SCAN+rVV10, the forces in the squeezed cell: 30 atoms (P1 at rest), 4×4×2 k-points, 500 eV, 4 s (median of 181 runs) on one NVIDIA H100 GPU
Our DFT code, r²SCAN+rVV10, the forces in the stretched cell: 30 atoms (P1 at rest), 4×4×2 k-points, 500 eV, 4 s (median of 181 runs) on one NVIDIA H100 GPU
```

## Thermal expansion and heat capacity of polymorph F1

The phonons here are calculated in the learned interatomic potential that was used for the structure search.

A harmonic crystal doesn't expand. A real one does because its frequencies change with strain, so that straining it can lower the phonons' free energy at the cost of some elastic energy. Two routes are taken. The first expands to first order about the static structure, which gives every direction. The second finds the least of the free energy over several volumes, which also gives the bulk modulus against temperature, but it keeps the static shape of the cell at each volume. Neither includes the change of frequency that the phonons' own amplitudes bring.

Polymorph F1 is an ensemble of orderings. The values are for ordering F1-1 (P1, 30 atoms) and ordering F1-4 (P1, 30 atoms), which stand for 66% and 13% of its weight at 300 K, each for itself and for any uncalculated orderings that are assigned to it. Its values are their averages with those weights, scaled to add up to one, at every temperature, and a spread is their weighted standard deviation. Each is a periodic ordering, so disorder within a crystal isn't included.

### Ordering F1-1

The ordering (P1, 30 atoms) was taken from DFT and relaxed again in the learned potential, since phonons need a structure at rest in the forces that are used. Its volume went from 18.293 to 18.277 Å³ per atom, a change of −0.1%, and the furthest that an atom moved within the cell was 0.083 Å. The conventional cell is then a = 7.440, b = 7.441 and c = 11.209 Å, with α = 71.8°, β = 84.1° and γ = 68.5°.

The force constants come from moving each of the 30 atoms of the primitive cell by ±0.02 Å along three axes, in a supercell of 2250 atoms whose shortest repeat is 36.6 Å. On a mesh of 10×10×6 wave vectors, which avoids Γ, the frequencies reach 17.16 THz and average 6.17 THz. The lowest is 0.13 THz, so none is imaginary.

The mesh's modes are spread as follows, per atom of the crystal. Each mode is divided among the elements by their shares of its kinetic energy.

| Frequency (THz) | All | F | K | Rb | Ag | Sn |
| --- | --- | --- | --- | --- | --- | --- |
| 0.00 to 0.57 | 0.0078 | 0.0017 | 0.0003 | 0.0007 | 0.0017 | 0.0033 |
| 0.57 to 1.14 | 0.1404 | 0.0327 | 0.0026 | 0.0087 | 0.0554 | 0.0410 |
| 1.14 to 1.72 | 0.1826 | 0.0544 | 0.0052 | 0.0169 | 0.0263 | 0.0798 |
| 1.72 to 2.29 | 0.1973 | 0.0499 | 0.0109 | 0.0338 | 0.0377 | 0.0649 |
| 2.29 to 2.86 | 0.2584 | 0.0881 | 0.0211 | 0.0613 | 0.0115 | 0.0764 |
| 2.86 to 3.43 | 0.2469 | 0.1050 | 0.0217 | 0.0401 | 0.0126 | 0.0674 |
| 3.43 to 4.01 | 0.2578 | 0.1320 | 0.0276 | 0.0210 | 0.0238 | 0.0534 |
| 4.01 to 4.58 | 0.1866 | 0.1055 | 0.0334 | 0.0089 | 0.0064 | 0.0323 |
| 4.58 to 5.15 | 0.1020 | 0.0569 | 0.0243 | 0.0038 | 0.0037 | 0.0133 |
| 5.15 to 5.72 | 0.1507 | 0.0935 | 0.0230 | 0.0015 | 0.0154 | 0.0172 |
| 5.72 to 6.29 | 0.1670 | 0.1230 | 0.0169 | 0.0009 | 0.0014 | 0.0247 |
| 6.29 to 6.87 | 0.1050 | 0.0797 | 0.0037 | 0.0004 | 0.0013 | 0.0198 |
| 6.87 to 7.44 | 0.1247 | 0.1051 | 0.0028 | 0.0005 | 0.0015 | 0.0149 |
| 7.44 to 8.01 | 0.0987 | 0.0859 | 0.0024 | 0.0005 | 0.0003 | 0.0095 |
| 8.01 to 8.58 | 0.0533 | 0.0478 | 0.0006 | 0.0003 | 0.0001 | 0.0045 |
| 8.58 to 9.16 | 0.0753 | 0.0626 | 0.0018 | 0.0001 | 0.0002 | 0.0107 |
| 9.16 to 9.73 | 0.0679 | 0.0587 | 0.0011 | 0.0001 | 0.0001 | 0.0079 |
| 9.73 to 10.30 | 0.0410 | 0.0395 | 0.0002 | 0.0000 | 0.0000 | 0.0012 |
| 10.30 to 10.87 | 0.0476 | 0.0464 | 0.0001 | 0.0000 | 0.0001 | 0.0010 |
| 10.87 to 11.44 | 0.0224 | 0.0221 | 0.0000 | 0.0000 | 0.0000 | 0.0003 |
| 11.44 to 12.02 | 0.0402 | 0.0392 | 0.0000 | 0.0000 | 0.0000 | 0.0009 |
| 12.02 to 12.59 | 0.0247 | 0.0237 | 0.0000 | 0.0000 | 0.0000 | 0.0009 |
| 12.59 to 13.16 | 0.0017 | 0.0016 | 0.0000 | 0.0000 | 0.0000 | 0.0001 |
| 13.16 to 13.73 | 0.0001 | 0.0001 | 0.0000 | 0.0000 | 0.0000 | 0.0000 |
| 13.73 to 14.31 | 0.0042 | 0.0037 | 0.0000 | 0.0000 | 0.0000 | 0.0005 |
| 14.31 to 14.88 | 0.0897 | 0.0784 | 0.0000 | 0.0000 | 0.0000 | 0.0112 |
| 14.88 to 15.45 | 0.1164 | 0.1006 | 0.0000 | 0.0000 | 0.0001 | 0.0157 |
| 15.45 to 16.02 | 0.1121 | 0.0962 | 0.0000 | 0.0000 | 0.0001 | 0.0158 |
| 16.02 to 16.59 | 0.0403 | 0.0345 | 0.0000 | 0.0000 | 0.0000 | 0.0058 |
| 16.59 to 17.17 | 0.0372 | 0.0317 | 0.0000 | 0.0000 | 0.0000 | 0.0055 |

#### Heat capacity and entropy

With x = hν/kT, a mode adds k·x²eˣ/(eˣ − 1)² to the heat capacity, k[x/(eˣ − 1) − ln(1 − e⁻ˣ)] to the entropy, and hν/2 + kT ln(1 − e⁻ˣ) to the free energy. These are averaged over the mesh, and given per atom. The mean square frequency is 58.29 THz², which corresponds to a Debye temperature of (h/k)·√(5⟨ν²⟩/3) = 473 K.

| T (K) | Free energy (meV) | Energy (meV) | Entropy (k) | Cv (k) | Cv (J/(g K)) |
| --- | --- | --- | --- | --- | --- |
| 0 | 38.29 | 38.29 | 0.0000 | 0.0000 | 0.0000 |
| 30 | 38.08 | 38.74 | 0.2581 | 0.4905 | 0.0805 |
| 40 | 37.78 | 39.27 | 0.4328 | 0.7336 | 0.1204 |
| 50 | 37.33 | 40.00 | 0.6210 | 0.9573 | 0.1572 |
| 75 | 35.47 | 42.58 | 1.0997 | 1.4101 | 0.2315 |
| 100 | 32.61 | 45.99 | 1.5526 | 1.7374 | 0.2853 |
| 125 | 28.81 | 50.00 | 1.9677 | 1.9802 | 0.3252 |
| 150 | 24.16 | 54.48 | 2.3458 | 2.1657 | 0.3556 |
| 200 | 12.58 | 64.41 | 3.0071 | 2.4232 | 0.3979 |
| 250 | −1.61 | 75.22 | 3.5665 | 2.5851 | 0.4245 |
| 300 | −18.04 | 86.60 | 4.0479 | 2.6907 | 0.4418 |
| 350 | −36.41 | 98.36 | 4.4683 | 2.7621 | 0.4535 |
| 400 | −56.48 | 110.38 | 4.8406 | 2.8121 | 0.4617 |
| 450 | −78.06 | 122.57 | 5.1740 | 2.8482 | 0.4677 |
| 500 | −101.02 | 134.91 | 5.4756 | 2.8751 | 0.4721 |
| 600 | −150.54 | 159.85 | 6.0032 | 2.9114 | 0.4780 |
| 700 | −204.26 | 185.04 | 6.4539 | 2.9340 | 0.4818 |
| 800 | −261.60 | 210.40 | 6.8467 | 2.9490 | 0.4842 |
| 900 | −322.13 | 235.86 | 7.1947 | 2.9595 | 0.4859 |
| 1000 | −385.50 | 261.39 | 7.5069 | 2.9671 | 0.4872 |

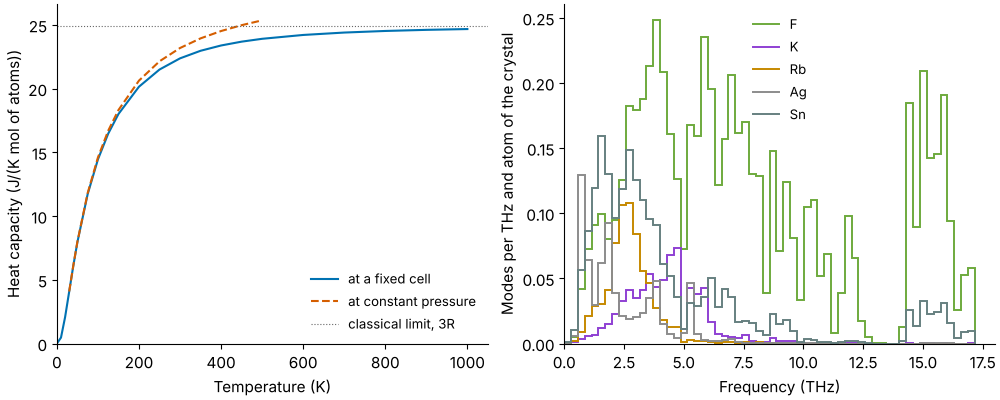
The lattice's heat capacity in ordering F1-1 (left), and the density of the phonons from which it comes, divided among the elements by their shares of each mode's kinetic energy (right). The curve at constant pressure ends before the strain from warming passes 1.7% in the mean or 3% in one direction.

#### Stiffness

The cell was strained by ±0.6% in each of the six Voigt directions, with shears as engineering strains, and its atoms were relaxed each time. x, y and z are the Cartesian axes in which the conventional cell's unit vectors are a = (1.000, 0.000, 0.000), b = (0.367, 0.930, 0.000), c = (0.104, 0.294, 0.950). Stresses are in GPa, and positive in tension.

| Strain | xx | yy | zz | yz | xz | xy | Energy (meV/atom) | Largest shift (Å) |
| --- | --- | --- | --- | --- | --- | --- | --- | --- |
| +xx | 0.359 | 0.101 | 0.079 | −0.002 | −0.005 | −0.049 | 0.126 | 0.048 |
| −xx | −0.381 | −0.108 | −0.084 | 0.002 | 0.006 | 0.057 | 0.129 | 0.042 |
| +yy | 0.103 | 0.412 | 0.075 | −0.008 | −0.008 | −0.016 | 0.144 | 0.076 |
| −yy | −0.108 | −0.440 | −0.078 | 0.008 | 0.010 | 0.018 | 0.151 | 0.061 |
| +zz | 0.079 | 0.072 | 0.350 | −0.002 | 0.002 | 0.008 | 0.121 | 0.027 |
| −zz | −0.083 | −0.079 | −0.362 | 0.001 | −0.001 | −0.006 | 0.125 | 0.027 |
| +yz | −0.003 | −0.008 | −0.001 | 0.040 | 0.008 | 0.005 | 0.016 | 0.010 |
| −yz | 0.002 | 0.007 | 0.002 | −0.040 | −0.008 | −0.004 | 0.014 | 0.010 |
| +xz | −0.006 | −0.010 | 0.002 | 0.009 | 0.045 | 0.008 | 0.015 | 0.011 |
| −xz | 0.005 | 0.008 | −0.001 | −0.008 | −0.045 | −0.008 | 0.018 | 0.010 |
| +xy | −0.054 | −0.020 | 0.010 | 0.005 | 0.008 | 0.111 | 0.040 | 0.028 |
| −xy | 0.052 | 0.016 | −0.006 | −0.004 | −0.008 | −0.108 | 0.037 | 0.030 |

Each column of the stiffness is the difference between two such stresses over 0.012. So C₁₁ = (0.359 − (−0.381))/0.012 = 61.7 GPa. Making the matrix symmetric and giving it the relaxed structure's symmetry changes no entry by more than 0.1 GPa.

| C (GPa) | xx | yy | zz | yz | xz | xy |
| --- | --- | --- | --- | --- | --- | --- |
| xx | 61.7 | 17.5 | 13.5 | −0.4 | −0.9 | −8.8 |
| yy | 17.5 | 71.0 | 12.7 | −1.3 | −1.5 | −2.9 |
| zz | 13.5 | 12.7 | 59.4 | −0.2 | 0.2 | 1.3 |
| yz | −0.4 | −1.3 | −0.2 | 6.7 | 1.4 | 0.7 |
| xz | −0.9 | −1.5 | 0.2 | 1.4 | 7.5 | 1.3 |
| xy | −8.8 | −2.9 | 1.3 | 0.7 | 1.3 | 18.3 |

Its least eigenvalue is 5.7 GPa, so it resists every strain. Its inverse is the compliance S, and one over the sum of S's upper left nine entries is the static bulk modulus under even pressure, 30.1 GPa.

#### Grüneisen parameters

The force constants were calculated again in each of the twelve strained cells. A mode with eigenvector e and angular frequency ω then has γᵢ = −⟨e|∂D/∂εᵢ|e⟩/(2ω²) = −∂ln ω/∂εᵢ, where D is the dynamical matrix, and its volume parameter is the mean of γ along x, y and z. The optical modes at Γ are these. Modes within 0.005 THz share their mean. No separate long-range electric term is added to the phonons, so the splitting of longitudinal from transverse optical modes is missing at Γ and rough near it.

| Mode | THz | Mostly | γ xx | γ yy | γ zz | γ volume |
| --- | --- | --- | --- | --- | --- | --- |
| 4 | 0.71 | Sn 62% | 1.75 | 3.78 | −6.56 | −0.34 |
| 5 | 0.77 | Ag 62% | 7.39 | 6.97 | −10.04 | 1.44 |
| 6 | 0.78 | Ag 68% | −5.47 | 7.93 | 10.38 | 4.28 |
| 7 | 0.91 | F 55% | 11.75 | 18.45 | 6.36 | 12.19 |
| 8 | 1.19 | Sn 55% | 0.21 | 3.89 | −1.45 | 0.88 |
| 9 | 1.29 | F 68% | 11.18 | 17.62 | 5.62 | 11.47 |
| 10 | 1.54 | Ag 51% | −0.74 | 0.56 | 4.37 | 1.40 |
| 11 | 1.61 | Sn 37% | 0.07 | 1.26 | −0.05 | 0.43 |
| 12 | 1.77 | Sn 45% | −1.06 | 0.40 | 1.47 | 0.27 |
| 13 | 1.91 | Ag 59% | 3.54 | 4.68 | 0.24 | 2.82 |
| 14 | 2.02 | Sn 34% | 1.14 | 1.79 | 0.39 | 1.11 |
| 15 | 2.07 | Sn 47% | −0.49 | 1.73 | −0.98 | 0.09 |
| 16 | 2.18 | F 27% | 1.76 | 1.77 | 1.38 | 1.63 |
| 17 | 2.32 | F 43% | 0.29 | 1.10 | 0.59 | 0.66 |
| 18 | 2.44 | F 37% | 0.43 | 3.68 | −0.15 | 1.32 |
| 19 | 2.50 | Sn 37% | 0.10 | 1.29 | 0.39 | 0.59 |
| 20 | 2.52 | F 38% | 0.89 | 3.22 | −0.13 | 1.32 |
| 21 | 2.56 | F 38% | 1.24 | 1.72 | 1.36 | 1.44 |
| 22 | 2.63 | F 61% | −0.34 | 2.33 | −0.38 | 0.54 |
| 23 | 2.66 | F 47% | 0.07 | 0.17 | 0.42 | 0.22 |
| 24 | 2.73 | Rb 33% | 1.54 | 2.52 | 0.62 | 1.56 |
| 25 | 2.85 | Sn 43% | 0.85 | 0.32 | 0.38 | 0.52 |
| 26 | 2.95 | Rb 33% | 0.41 | 1.04 | 1.91 | 1.12 |
| 27 | 3.04 | F 36% | −0.04 | −0.01 | 2.47 | 0.81 |
| 28 | 3.08 | F 57% | 0.37 | −0.24 | 1.66 | 0.59 |
| 29 | 3.24 | F 58% | 1.27 | 0.76 | 1.19 | 1.07 |
| 30 | 3.25 | F 50% | 1.42 | 1.86 | 3.28 | 2.19 |
| 31 | 3.27 | F 58% | 0.70 | 0.75 | 1.81 | 1.08 |
| 32 | 3.34 | F 59% | 0.87 | 0.52 | 1.38 | 0.92 |
| 33 | 3.51 | F 35% | 1.18 | 0.67 | 3.63 | 1.83 |
| 34 | 3.53 | Ag 42% | 0.54 | −0.34 | 0.46 | 0.22 |
| 35 | 3.67 | F 57% | 0.80 | 0.88 | 3.51 | 1.73 |
| 36 | 3.72 | F 60% | 0.58 | 0.71 | 3.51 | 1.60 |
| 37 | 3.76 | F 63% | 1.23 | 1.28 | 2.80 | 1.77 |
| 38 | 3.87 | F 66% | 0.68 | 1.39 | 2.94 | 1.67 |
| 39 | 3.90 | F 62% | 0.60 | 0.71 | 3.15 | 1.49 |
| 40 | 4.03 | F 41% | 1.55 | 1.79 | 3.76 | 2.37 |
| 41 | 4.10 | F 37% | 2.17 | 3.37 | 0.97 | 2.17 |
| 42 | 4.18 | F 47% | 1.54 | 1.39 | 3.63 | 2.19 |
| 43 | 4.27 | F 47% | 1.82 | 2.43 | 2.55 | 2.27 |
| 44 | 4.47 | F 56% | −1.73 | −2.41 | −0.48 | −1.54 |
| 45 | 4.60 | F 50% | 2.43 | 2.94 | 1.34 | 2.24 |
| 46 | 4.67 | F 54% | 2.65 | 2.71 | 1.33 | 2.23 |
| 47 | 5.17 | F 62% | 0.44 | 0.76 | 2.18 | 1.13 |
| 48 | 5.40 | F 64% | 0.35 | 0.73 | 1.81 | 0.96 |
| 49 | 5.47 | F 85% | 1.04 | 2.35 | 1.08 | 1.49 |
| 50 | 5.60 | F 62% | 2.54 | 2.63 | 0.65 | 1.94 |
| 51 | 5.73 | F 87% | 1.18 | 2.17 | 0.68 | 1.35 |
| 52 | 5.75 | F 44% | 2.75 | 3.22 | 1.09 | 2.35 |
| 53 | 5.90 | F 68% | 1.64 | 2.52 | 1.06 | 1.74 |
| 54 | 5.95 | F 68% | 1.95 | 2.17 | 0.92 | 1.68 |
| 55 | 6.01 | F 65% | 1.51 | 2.83 | 0.94 | 1.76 |
| 56 | 6.12 | F 80% | 1.54 | 1.58 | 1.02 | 1.38 |
| 57 | 6.15 | F 62% | 0.97 | 1.74 | 1.22 | 1.31 |
| 58 | 6.27 | F 77% | 0.85 | 1.45 | 0.99 | 1.10 |
| 59 | 6.28 | F 71% | 2.13 | 1.57 | 1.29 | 1.66 |
| 60 | 6.66 | F 89% | 1.22 | 0.98 | 0.81 | 1.00 |
| 61 | 6.77 | F 84% | 1.10 | 0.93 | 0.89 | 0.97 |
| 62 | 6.79 | F 53% | 0.94 | 1.81 | 0.19 | 0.98 |
| 63 | 7.00 | F 88% | 0.93 | 1.45 | 0.35 | 0.91 |
| 64 | 7.09 | F 81% | 0.43 | 0.82 | 0.73 | 0.66 |
| 65 | 7.17 | F 81% | 0.64 | 0.96 | 0.72 | 0.77 |
| 66 | 7.25 | F 96% | 0.63 | 1.10 | 0.11 | 0.62 |
| 67 | 8.03 | F 81% | 0.89 | 0.87 | 0.51 | 0.76 |
| 68 | 8.13 | F 90% | 0.92 | 1.13 | 0.47 | 0.84 |
| 69 | 8.77 | F 93% | 1.29 | 1.81 | 0.45 | 1.19 |
| 70 | 8.89 | F 94% | 1.25 | 1.86 | 0.19 | 1.10 |
| 71 | 9.17 | F 79% | 1.14 | 1.50 | 0.22 | 0.95 |
| 72 | 9.24 | F 83% | 0.97 | 1.64 | 0.24 | 0.95 |
| 73 | 9.33 | F 96% | 0.05 | 0.70 | −0.48 | 0.09 |
| 74 | 10.03 | F 96% | 0.95 | 2.45 | 1.06 | 1.49 |
| 75 | 10.16 | F 96% | 1.53 | 2.34 | 1.08 | 1.65 |
| 76 | 10.98 | F 100% | −0.01 | 0.21 | −0.42 | −0.07 |
| 77 | 11.82 | F 98% | 0.95 | 1.50 | 0.76 | 1.07 |
| 78 | 11.93 | F 98% | 0.94 | 1.43 | 0.79 | 1.05 |
| 79 | 14.23 | F 87% | 0.44 | 0.41 | 0.66 | 0.50 |
| 80 | 14.45 | F 88% | 0.41 | 0.39 | 0.64 | 0.48 |
| 81 | 14.91 | F 87% | 0.12 | −0.24 | 0.55 | 0.14 |
| 82 | 14.93 | F 87% | 0.08 | 0.04 | 0.74 | 0.29 |
| 83 | 15.13 | F 86% | 0.43 | 0.33 | 0.41 | 0.39 |
| 84 | 15.13 | F 86% | 0.11 | −0.07 | 0.60 | 0.21 |
| 85 | 15.27 | F 86% | 0.09 | −0.14 | 0.29 | 0.08 |
| 86 | 15.61 | F 86% | 0.42 | 0.28 | 0.34 | 0.35 |
| 87 | 15.82 | F 86% | 0.35 | 0.33 | 0.63 | 0.44 |
| 88 | 15.86 | F 86% | 0.03 | −0.09 | 0.23 | 0.06 |
| 89 | 15.97 | F 85% | 0.04 | −0.15 | 0.07 | −0.02 |
| 90 | 16.89 | F 85% | 0.35 | 0.25 | 0.50 | 0.37 |

Over the whole mesh, with the branches numbered by frequency at each wave vector:

| Branch | Range (THz) | Mean γ | Its standard deviation | Heat capacity at 300 K (k) | Mostly |
| --- | --- | --- | --- | --- | --- |
| 1 | 0.13 to 0.82 | −0.82 | 1.12 | 0.999 | Ag 65% |
| 2 | 0.20 to 0.95 | 0.78 | 2.24 | 0.999 | Ag 42% |
| 3 | 0.31 to 1.13 | 1.01 | 1.90 | 0.998 | Sn 36% |
| 4 | 0.69 to 1.21 | 1.19 | 1.64 | 0.998 | Sn 33% |
| 5 | 0.76 to 1.37 | 1.78 | 2.29 | 0.997 | Sn 38% |
| 6 | 0.79 to 1.47 | 1.33 | 1.77 | 0.997 | Sn 45% |
| 7 | 0.92 to 1.55 | 2.01 | 2.13 | 0.996 | Sn 44% |
| 8 | 1.16 to 1.62 | 1.46 | 1.20 | 0.995 | Sn 45% |
| 9 | 1.29 to 1.78 | 1.84 | 2.55 | 0.995 | Sn 45% |
| 10 | 1.49 to 1.87 | 1.60 | 1.07 | 0.994 | Sn 41% |
| 11 | 1.59 to 1.96 | 1.81 | 0.77 | 0.993 | Sn 38% |
| 12 | 1.69 to 2.01 | 1.55 | 0.81 | 0.993 | Sn 39% |
| 13 | 1.83 to 2.14 | 1.67 | 0.63 | 0.992 | Sn 31% |
| 14 | 1.88 to 2.23 | 1.40 | 0.48 | 0.991 | Sn 30% |
| 15 | 1.92 to 2.34 | 1.41 | 0.58 | 0.990 | Sn 33% |
| 16 | 2.06 to 2.40 | 1.47 | 0.53 | 0.989 | Sn 29% |
| 17 | 2.22 to 2.48 | 1.27 | 0.44 | 0.988 | F 30% |
| 18 | 2.30 to 2.57 | 1.26 | 0.27 | 0.987 | F 31% |
| 19 | 2.36 to 2.64 | 1.19 | 0.36 | 0.987 | F 34% |
| 20 | 2.46 to 2.70 | 1.05 | 0.29 | 0.986 | F 34% |
| 21 | 2.54 to 2.76 | 1.20 | 0.32 | 0.985 | F 36% |
| 22 | 2.60 to 2.82 | 1.15 | 0.29 | 0.984 | F 37% |
| 23 | 2.66 to 2.91 | 1.14 | 0.28 | 0.984 | F 37% |
| 24 | 2.72 to 2.98 | 1.24 | 0.33 | 0.983 | F 37% |
| 25 | 2.79 to 3.04 | 1.11 | 0.32 | 0.982 | F 40% |
| 26 | 2.84 to 3.11 | 1.08 | 0.32 | 0.981 | F 40% |
| 27 | 2.89 to 3.19 | 1.03 | 0.34 | 0.980 | F 39% |
| 28 | 3.00 to 3.29 | 1.01 | 0.34 | 0.979 | F 42% |
| 29 | 3.11 to 3.36 | 1.10 | 0.31 | 0.978 | F 45% |
| 30 | 3.17 to 3.44 | 1.08 | 0.28 | 0.977 | F 46% |
| 31 | 3.24 to 3.51 | 1.22 | 0.25 | 0.976 | F 44% |
| 32 | 3.33 to 3.57 | 1.31 | 0.23 | 0.975 | F 45% |
| 33 | 3.45 to 3.63 | 1.41 | 0.29 | 0.974 | F 47% |
| 34 | 3.53 to 3.71 | 1.32 | 0.38 | 0.973 | F 49% |
| 35 | 3.60 to 3.79 | 1.37 | 0.32 | 0.971 | F 55% |
| 36 | 3.69 to 3.83 | 1.55 | 0.28 | 0.970 | F 61% |
| 37 | 3.75 to 3.91 | 1.36 | 0.39 | 0.969 | F 53% |
| 38 | 3.82 to 3.98 | 1.88 | 0.46 | 0.968 | F 50% |
| 39 | 3.90 to 4.05 | 1.84 | 0.35 | 0.967 | F 51% |
| 40 | 3.98 to 4.21 | 1.60 | 0.40 | 0.965 | F 60% |
| 41 | 4.05 to 4.34 | 1.53 | 0.46 | 0.964 | F 63% |
| 42 | 4.14 to 4.49 | 1.28 | 0.65 | 0.962 | F 57% |
| 43 | 4.21 to 4.53 | 1.15 | 0.70 | 0.960 | F 55% |
| 44 | 4.33 to 4.59 | 1.14 | 0.85 | 0.959 | F 51% |
| 45 | 4.45 to 4.73 | 1.65 | 0.33 | 0.956 | F 50% |
| 46 | 4.57 to 4.84 | 1.81 | 0.22 | 0.954 | F 47% |
| 47 | 4.64 to 5.25 | 1.55 | 0.37 | 0.951 | F 68% |
| 48 | 4.95 to 5.40 | 1.69 | 0.25 | 0.944 | F 50% |
| 49 | 5.08 to 5.64 | 1.75 | 0.26 | 0.942 | F 60% |
| 50 | 5.21 to 5.74 | 1.77 | 0.24 | 0.940 | F 60% |
| 51 | 5.32 to 5.80 | 1.65 | 0.20 | 0.938 | F 69% |
| 52 | 5.42 to 5.89 | 1.68 | 0.19 | 0.936 | F 70% |
| 53 | 5.50 to 5.92 | 1.71 | 0.23 | 0.931 | F 72% |
| 54 | 5.77 to 6.00 | 1.64 | 0.30 | 0.929 | F 74% |
| 55 | 5.85 to 6.11 | 1.09 | 0.46 | 0.927 | F 73% |
| 56 | 5.92 to 6.27 | 0.82 | 0.50 | 0.923 | F 74% |
| 57 | 6.02 to 6.58 | 0.93 | 0.35 | 0.920 | F 77% |
| 58 | 6.14 to 6.64 | 1.01 | 0.48 | 0.917 | F 78% |
| 59 | 6.28 to 6.88 | 0.90 | 0.26 | 0.914 | F 76% |
| 60 | 6.56 to 6.94 | 0.84 | 0.11 | 0.908 | F 74% |
| 61 | 6.73 to 7.09 | 0.91 | 0.08 | 0.903 | F 79% |
| 62 | 6.80 to 7.19 | 0.86 | 0.09 | 0.901 | F 81% |
| 63 | 7.01 to 7.40 | 0.85 | 0.10 | 0.896 | F 90% |
| 64 | 7.10 to 7.56 | 1.09 | 0.11 | 0.891 | F 88% |
| 65 | 7.17 to 7.70 | 1.11 | 0.19 | 0.888 | F 88% |
| 66 | 7.26 to 7.92 | 0.89 | 0.14 | 0.883 | F 84% |
| 67 | 7.87 to 8.15 | 0.92 | 0.09 | 0.875 | F 88% |
| 68 | 8.07 to 8.32 | 1.01 | 0.09 | 0.870 | F 92% |
| 69 | 8.41 to 8.91 | 1.15 | 0.05 | 0.855 | F 86% |
| 70 | 8.59 to 8.97 | 1.12 | 0.05 | 0.851 | F 83% |
| 71 | 8.84 to 9.29 | 0.91 | 0.35 | 0.841 | F 82% |
| 72 | 9.20 to 9.56 | 0.78 | 0.41 | 0.832 | F 85% |
| 73 | 9.33 to 10.04 | 0.51 | 0.38 | 0.823 | F 91% |
| 74 | 10.03 to 10.41 | 1.12 | 0.48 | 0.804 | F 97% |
| 75 | 10.16 to 10.79 | 1.11 | 0.47 | 0.798 | F 97% |
| 76 | 10.71 to 11.25 | 0.41 | 0.35 | 0.779 | F 98% |
| 77 | 11.60 to 11.94 | 1.21 | 0.11 | 0.750 | F 98% |
| 78 | 11.93 to 13.18 | 0.98 | 0.08 | 0.736 | F 96% |
| 79 | 14.25 to 14.49 | 0.48 | 0.02 | 0.655 | F 88% |
| 80 | 14.44 to 14.62 | 0.47 | 0.02 | 0.650 | F 88% |
| 81 | 14.73 to 14.93 | 0.22 | 0.04 | 0.638 | F 87% |
| 82 | 14.89 to 15.13 | 0.17 | 0.08 | 0.632 | F 86% |
| 83 | 15.02 to 15.23 | 0.28 | 0.06 | 0.628 | F 86% |
| 84 | 15.17 to 15.39 | 0.25 | 0.08 | 0.622 | F 86% |
| 85 | 15.28 to 15.66 | 0.27 | 0.11 | 0.614 | F 86% |
| 86 | 15.51 to 15.85 | 0.24 | 0.06 | 0.607 | F 86% |
| 87 | 15.77 to 15.95 | 0.14 | 0.13 | 0.601 | F 86% |
| 88 | 15.87 to 16.11 | 0.25 | 0.10 | 0.595 | F 86% |
| 89 | 15.97 to 16.97 | 0.32 | 0.06 | 0.584 | F 85% |
| 90 | 16.72 to 17.16 | 0.27 | 0.07 | 0.561 | F 85% |

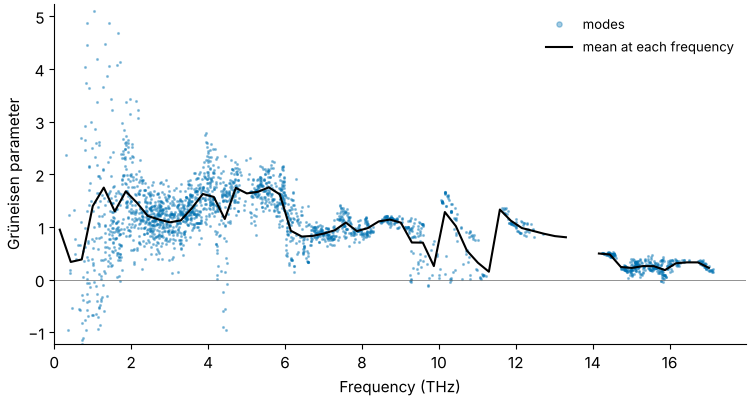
The volume Grüneisen parameters of 2,500 modes of ordering F1-1 picked at random from the mesh, of which 35 lie outside the plot. A positive one softens as the crystal swells. Modes with a negative one hold 3.6% of the heat capacity at 300 K.

#### Expansion to first order

Warming at a fixed cell builds up a thermal pressure, positive in compression, whose slope with temperature is Σ c·γᵢ/V over the modes, where c is a mode's heat capacity. Letting the cell yield turns that into α = S·Σ c·γ/V. At 300 K, Cv = 2.6907 k per atom and V = 18.277 Å³ per atom, so Cv/V = 2.0325 MPa/K.

| Direction | γ, weighted by heat capacity | Thermal pressure's slope (MPa/K) | α (10⁻⁶/K) |
| --- | --- | --- | --- |
| xx | 0.937 | 1.904 | 8.49 |
| yy | 1.613 | 3.277 | 39.31 |
| zz | 0.935 | 1.900 | 22.73 |
| yz | 0.100 | 0.203 | 39.50 |
| xz | 0.053 | 0.107 | 24.09 |
| xy | −0.480 | −0.975 | −47.99 |

The first three add up to a volume coefficient of 70.5×10⁻⁶/K, and the shears are engineering strains. The tensor's principal values are −15.6, 29.0, 57.2×10⁻⁶/K. Zero-point motion alone swells the static cell by 0.90% in volume. The heat capacity at constant pressure adds T·V·α·C·α, which is 0.0975 k per atom at 300 K.

| T (K) | γ = αBV/Cv | α along a (10⁻⁶/K) | along b | along c | α volume | Volume over the static one (%) | Cp (J/(K mol of atoms)) |
| --- | --- | --- | --- | --- | --- | --- | --- |
| 30 | 0.977 | −1.64 | 3.62 | 7.59 | 12.03 | 0.908 | 4.087 |
| 40 | 1.065 | −0.86 | 5.76 | 12.10 | 19.60 | 0.924 | 6.118 |
| 50 | 1.112 | 0.11 | 7.66 | 16.17 | 26.69 | 0.947 | 7.991 |
| 75 | 1.149 | 2.44 | 11.29 | 23.46 | 40.63 | 1.032 | 11.807 |
| 100 | 1.144 | 4.19 | 13.65 | 27.71 | 49.86 | 1.146 | 14.597 |
| 125 | 1.128 | 5.42 | 15.20 | 30.31 | 56.04 | 1.279 | 16.694 |
| 150 | 1.111 | 6.30 | 16.27 | 32.02 | 60.33 | 1.425 | 18.318 |
| 200 | 1.080 | 7.42 | 17.58 | 34.09 | 65.66 | 1.741 | 20.627 |
| 250 | 1.059 | 8.08 | 18.31 | 35.26 | 68.68 | 2.078 | 22.140 |
| 300 | 1.045 | 8.49 | 18.76 | 35.97 | 70.53 | 2.426 | 23.183 |
| 350 | 1.035 | 8.75 | 19.05 | 36.44 | 71.73 | 2.782 | 23.938 |
| 400 | 1.029 | 8.94 | 19.25 | 36.76 | 72.55 | 3.143 | 24.514 |
| 450 | 1.024 | 9.07 | 19.39 | 36.98 | 73.13 | 3.507 | 24.973 |
| 500 | 1.020 | 9.17 | 19.50 | 37.15 | 73.56 | 3.874 | 25.354 |

Under 30 K the mesh is too coarse for the few modes that count. By 600 K the strain from warming has passed 1.7% in the mean or 3% in one direction, and a theory of first order gives no value.

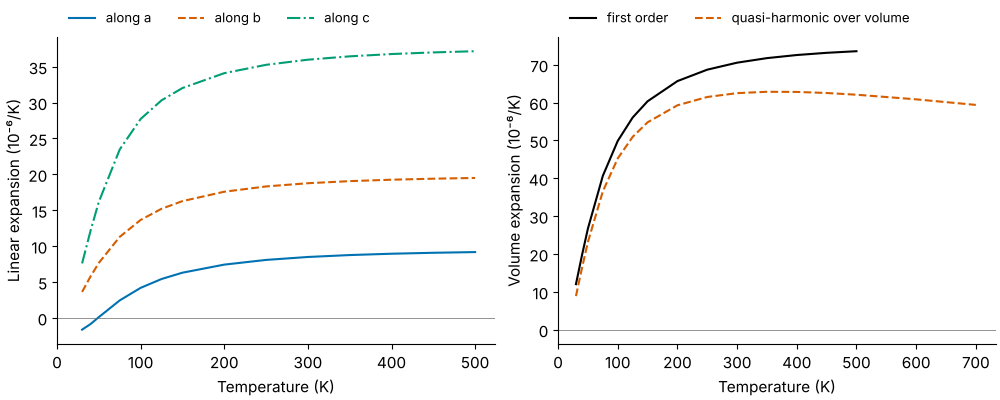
The coefficients of thermal expansion of ordering F1-1, along the conventional cell's axes to first order (left) and of its volume (right). The first-order curves end before the strain from warming passes 1.7% in the mean or 3% in one direction. The quasi-harmonic curve ends where its least free energy leaves the volumes in the fit, or at 1,000 K.

#### The quasi-harmonic approximation over volume

At each of these volumes the cell's shape and the atoms were relaxed in the static potential, and the phonons were calculated again. Energies are in meV per atom, the static one being measured from the static minimum.

| Change (%) | Volume (Å³/atom) | Static energy | Static pressure (GPa) | Lowest mode (THz) | Mean (THz) | Phonons' free energy at 0 K | 300 K | 600 K | 900 K | In the fit |
| --- | --- | --- | --- | --- | --- | --- | --- | --- | --- | --- |
| −3.5 | 17.638 | 2.29 | 1.198 | 0.15 | 6.361 | 39.46 | −14.91 | −144.61 | −313.32 | yes |
| −2.0 | 17.912 | 0.72 | 0.647 | 0.14 | 6.278 | 38.95 | −16.23 | −147.09 | −317.02 | yes |
| −1.0 | 18.095 | 0.18 | 0.312 | 0.14 | 6.224 | 38.61 | −17.14 | −148.83 | −319.59 | yes |
| 0.0 | 18.277 | 0.00 | 0.000 | 0.13 | 6.172 | 38.29 | −18.04 | −150.54 | −322.13 | yes |
| 1.0 | 18.460 | 0.17 | −0.292 | 0.13 | 6.126 | 38.00 | −18.78 | −151.94 | −324.21 | yes |
| 2.0 | 18.643 | 0.66 | −0.571 | 0.12 | 6.084 | 37.74 | −19.43 | −153.17 | −326.04 | yes |
| 3.5 | 18.917 | 1.99 | −0.982 | 0.12 | 6.015 | 37.31 | −20.53 | −155.25 | −329.12 | yes |
| 5.0 | 19.191 | 4.01 | −1.371 | 0.10 | 5.941 | 36.85 | −21.74 | −157.56 | −332.56 | yes |
| 7.0 | 19.557 | 7.66 | −1.815 | 0.09 | 5.834 | 36.19 | −23.96 | −161.84 | −338.92 | no |
| 9.5 | 20.014 | 13.52 | −2.282 | 0.08 | 5.722 | 35.50 | −26.25 | −166.26 | −345.51 | no |

Modes that are imaginary or under 0.1 THz are left out of the sums, and take their entropy with them. So the fit uses the longest run of volumes round the static one in which a real lowest mode keeps a third of its frequency, the share that is left out changes by under 0.05%, the cell relaxed, and the results lie on smooth curves.

The static energy is fitted by a third-order Birch–Murnaghan curve, which gives the calculated pressures within 0.03 GPa, and the phonons' free energy by a parabola, which misses it at 300 K by at most 0.098 meV per atom. Their sum F is least at the equilibrium volume. There B = V·∂²F/∂V², α = (∂s/∂V)/B with s the entropy, and Cp = Cv + T·V·B·α².

| T (K) | Volume (Å³/atom) | B (GPa) | α volume (10⁻⁶/K) | The same to first order | Cp (J/(K mol of atoms)) |
| --- | --- | --- | --- | --- | --- |
| 0 | 18.4409 | 30.4 | 0.0 | 0.0 | 0.000 |
| 50 | 18.4479 | 30.5 | 23.1 | 26.7 | 8.054 |
| 75 | 18.4619 | 30.5 | 36.5 | 40.6 | 11.857 |
| 100 | 18.4809 | 30.5 | 45.2 | 49.9 | 14.614 |
| 125 | 18.5035 | 30.5 | 50.9 | 56.0 | 16.671 |
| 150 | 18.5279 | 30.5 | 54.8 | 60.3 | 18.251 |
| 200 | 18.5811 | 30.5 | 59.3 | 65.7 | 20.468 |
| 250 | 18.6371 | 30.5 | 61.5 | 68.7 | 21.888 |
| 300 | 18.6953 | 30.5 | 62.5 | 70.5 | 22.836 |
| 350 | 18.7540 | 30.5 | 62.8 | 71.7 | 23.497 |
| 400 | 18.8130 | 30.5 | 62.8 | 72.6 | 23.976 |
| 450 | 18.8721 | 30.5 | 62.5 | 73.1 | 24.337 |
| 500 | 18.9307 | 30.6 | 62.1 | 73.6 | 24.617 |
| 600 | 19.0476 | 30.7 | 60.8 | none | 25.022 |
| 700 | 19.1626 | 30.8 | 59.4 | none | 25.302 |

By 800 K the least free energy has left the volumes in the fit, and no value is given.

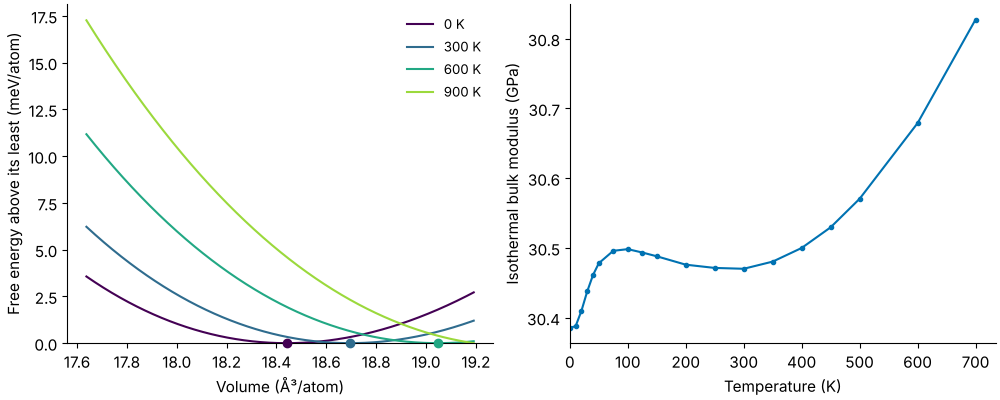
The fitted quasi-harmonic free energy of ordering F1-1 against volume, each curve measured from its own lowest value, with a dot on each minimum that lies inside the range (left). The bulk modulus is the curvature at the minimum (right).

#### Error bars

The first-order calculation was repeated with a supercell of 990 atoms, a mesh of 6×8×4 and strains of ±1.0%. Its lowest mode is 0.30i THz. At 300 K the two runs give the following.

| Run | α along a (10⁻⁶/K) | along b | along c | α volume | γ = αBV/Cv | Static B (GPa) | Cp (J/(K mol of atoms)) | Entropy (J/(K mol of atoms)) |
| --- | --- | --- | --- | --- | --- | --- | --- | --- |
| Main | 8.49 | 18.76 | 35.97 | 70.53 | 1.04 | 30.11 | 23.18 | 33.66 |
| Repeated | 10.91 | 18.53 | 36.91 | 70.01 | 1.04 | 30.25 | 23.04 | 33.65 |

The fit over volume was repeated without an outer volume.

| Fit | B (GPa) | α volume (10⁻⁶/K) |
| --- | --- | --- |
| All volumes | 30.47 | 62.48 |
| Without the smallest | 30.25 | 62.99 |
| Without the largest | 31.54 | 56.58 |

The potential was tested against r²SCAN+rVV10 in a cell of 30 atoms of ordering F1-1, at rest and with every atom moved at random by about 0.06 Å along each axis, one way and then the opposite way. The part of the forces that changes sign is harmonic, and the part that keeps its sign is anharmonic.

| Part | DFT's rms force (eV/Å) | The potential's over DFT's, by least squares | Rms miss |
| --- | --- | --- | --- |
| Harmonic | 0.7962 | 0.98 | 4% |
| Anharmonic | 0.3035 | 0.99 | 2% |

Scaling each set of constants to match DFT gives a further row. The expansion goes as the cubic constants over the square of the harmonic ones, γ as their plain ratio, B as the harmonic ones, and the entropy as −1.5R times their logarithm.

| Value | Source | Arithmetic | Change |
| --- | --- | --- | --- |
| Volume expansion, first order (10⁻⁶/K) | supercell, mesh and strain | 70.01 − 70.53 | −0.52 |
| Volume expansion, first order (10⁻⁶/K) | the two theories | 62.48 − 70.53 | −8.05 |
| Volume expansion, first order (10⁻⁶/K) | the potential against DFT | 70.53 × (0.98²/0.99 − 1) | −2.11 |
| Volume expansion, quasi-harmonic over volume (10⁻⁶/K) | the two theories | 70.53 − 62.48 | 8.05 |
| Volume expansion, quasi-harmonic over volume (10⁻⁶/K) | the fit's range | 56.58 − 62.48 | −5.90 |
| Volume expansion, quasi-harmonic over volume (10⁻⁶/K) | the potential against DFT | 62.48 × (0.98²/0.99 − 1) | −1.87 |
| Grüneisen parameter, αBV/Cv | supercell, mesh and strain | 1.04 − 1.04 | 0.00 |
| Grüneisen parameter, αBV/Cv | the two theories | −8.05 × 0.0148, which is BV/Cv in 10⁶ K | −0.12 |
| Grüneisen parameter, αBV/Cv | the potential against DFT | 1.04 × (0.98/0.99 − 1) | −0.01 |
| Cp (J/(K mol of atoms)) | supercell, mesh and strain | 23.04 − 23.18 | −0.14 |
| Cp (J/(K mol of atoms)) | the expansion's bar | 2 × 8.34/101.82 × 0.81, which is Cp − Cv; 101.82 is the sum of the principal expansions without their signs | 0.13 |
| Vibrational entropy (J/(K mol of atoms)) | supercell, mesh and strain | 33.65 − 33.66 | −0.01 |
| Vibrational entropy (J/(K mol of atoms)) | the potential against DFT | 1.5R × ln 0.98 | −0.25 |
| Static bulk modulus (GPa) | supercell, mesh and strain | 30.25 − 30.11 | 0.14 |
| Static bulk modulus (GPa) | the potential against DFT | 30.11 × (1/0.98 − 1) | 0.61 |
| Bulk modulus, quasi-harmonic over volume (GPa) | the fit's range | 31.54 − 30.47 | 1.07 |
| Bulk modulus, quasi-harmonic over volume (GPa) | the potential against DFT | 30.47 × (1/0.98 − 1) | 0.62 |

A value's bar is the root of the sum of the squares of its changes, and at least one in the last place that is printed.

### Ordering F1-4

The ordering (P1, 30 atoms) was taken from DFT and relaxed again in the learned potential, since phonons need a structure at rest in the forces that are used. Its volume went from 18.279 to 18.316 Å³ per atom, a change of 0.2%, and the furthest that an atom moved within the cell was 0.236 Å. The conventional cell is then a = 7.432, b = 7.455 and c = 11.284 Å, with α = 82.9°, β = 70.9° and γ = 68.5°.

The force constants come from moving each of the 30 atoms of the primitive cell by ±0.02 Å along three axes, in a supercell of 2430 atoms whose shortest repeat is 37.0 Å. On a mesh of 10×10×6 wave vectors, which avoids Γ, the frequencies reach 17.20 THz and average 6.15 THz. The lowest is 0.18 THz, so none is imaginary.

The mesh's modes are spread as follows, per atom of the crystal. Each mode is divided among the elements by their shares of its kinetic energy.

| Frequency (THz) | All | F | K | Rb | Ag | Sn |
| --- | --- | --- | --- | --- | --- | --- |
| 0.00 to 0.57 | 0.0147 | 0.0029 | 0.0004 | 0.0009 | 0.0061 | 0.0043 |
| 0.57 to 1.15 | 0.1446 | 0.0395 | 0.0026 | 0.0081 | 0.0535 | 0.0408 |
| 1.15 to 1.72 | 0.1859 | 0.0506 | 0.0063 | 0.0167 | 0.0305 | 0.0817 |
| 1.72 to 2.29 | 0.1903 | 0.0511 | 0.0127 | 0.0314 | 0.0310 | 0.0642 |
| 2.29 to 2.87 | 0.2734 | 0.0935 | 0.0237 | 0.0674 | 0.0114 | 0.0774 |
| 2.87 to 3.44 | 0.2243 | 0.0908 | 0.0248 | 0.0318 | 0.0137 | 0.0632 |
| 3.44 to 4.01 | 0.2709 | 0.1381 | 0.0272 | 0.0239 | 0.0243 | 0.0574 |
| 4.01 to 4.59 | 0.1842 | 0.1082 | 0.0304 | 0.0105 | 0.0051 | 0.0300 |
| 4.59 to 5.16 | 0.0999 | 0.0556 | 0.0225 | 0.0040 | 0.0048 | 0.0129 |
| 5.16 to 5.74 | 0.1506 | 0.0959 | 0.0218 | 0.0019 | 0.0143 | 0.0166 |
| 5.74 to 6.31 | 0.1468 | 0.1092 | 0.0155 | 0.0010 | 0.0012 | 0.0199 |
| 6.31 to 6.88 | 0.1221 | 0.0930 | 0.0032 | 0.0007 | 0.0016 | 0.0237 |
| 6.88 to 7.46 | 0.1277 | 0.1065 | 0.0030 | 0.0005 | 0.0014 | 0.0163 |
| 7.46 to 8.03 | 0.1000 | 0.0875 | 0.0020 | 0.0006 | 0.0003 | 0.0096 |
| 8.03 to 8.60 | 0.0522 | 0.0458 | 0.0007 | 0.0002 | 0.0001 | 0.0053 |
| 8.60 to 9.18 | 0.0686 | 0.0570 | 0.0015 | 0.0001 | 0.0001 | 0.0098 |
| 9.18 to 9.75 | 0.0653 | 0.0564 | 0.0011 | 0.0001 | 0.0001 | 0.0076 |
| 9.75 to 10.32 | 0.0450 | 0.0434 | 0.0002 | 0.0000 | 0.0000 | 0.0013 |
| 10.32 to 10.90 | 0.0366 | 0.0356 | 0.0001 | 0.0000 | 0.0001 | 0.0008 |
| 10.90 to 11.47 | 0.0303 | 0.0298 | 0.0000 | 0.0000 | 0.0001 | 0.0005 |
| 11.47 to 12.04 | 0.0458 | 0.0446 | 0.0001 | 0.0000 | 0.0000 | 0.0011 |
| 12.04 to 12.62 | 0.0194 | 0.0186 | 0.0000 | 0.0000 | 0.0000 | 0.0008 |
| 12.62 to 13.19 | 0.0013 | 0.0012 | 0.0000 | 0.0000 | 0.0000 | 0.0001 |
| 13.19 to 13.76 | 0.0001 | 0.0001 | 0.0000 | 0.0000 | 0.0000 | 0.0000 |
| 13.76 to 14.34 | 0.0142 | 0.0124 | 0.0000 | 0.0000 | 0.0000 | 0.0018 |
| 14.34 to 14.91 | 0.0854 | 0.0746 | 0.0000 | 0.0000 | 0.0000 | 0.0107 |
| 14.91 to 15.48 | 0.1233 | 0.1064 | 0.0000 | 0.0000 | 0.0001 | 0.0168 |
| 15.48 to 16.06 | 0.1120 | 0.0961 | 0.0000 | 0.0000 | 0.0001 | 0.0158 |
| 16.06 to 16.63 | 0.0298 | 0.0254 | 0.0000 | 0.0000 | 0.0000 | 0.0043 |
| 16.63 to 17.21 | 0.0352 | 0.0300 | 0.0000 | 0.0000 | 0.0000 | 0.0051 |

#### Heat capacity and entropy

With x = hν/kT, a mode adds k·x²eˣ/(eˣ − 1)² to the heat capacity, k[x/(eˣ − 1) − ln(1 − e⁻ˣ)] to the entropy, and hν/2 + kT ln(1 − e⁻ˣ) to the free energy. These are averaged over the mesh, and given per atom. The mean square frequency is 58.11 THz², which corresponds to a Debye temperature of (h/k)·√(5⟨ν²⟩/3) = 472 K.

| T (K) | Free energy (meV) | Energy (meV) | Entropy (k) | Cv (k) | Cv (J/(g K)) |
| --- | --- | --- | --- | --- | --- |
| 0 | 38.17 | 38.17 | 0.0000 | 0.0000 | 0.0000 |
| 30 | 37.93 | 38.64 | 0.2744 | 0.5010 | 0.0823 |
| 40 | 37.62 | 39.18 | 0.4519 | 0.7427 | 0.1219 |
| 50 | 37.15 | 39.92 | 0.6420 | 0.9651 | 0.1585 |
| 75 | 35.25 | 42.51 | 1.1234 | 1.4156 | 0.2324 |
| 100 | 32.33 | 45.93 | 1.5777 | 1.7414 | 0.2859 |
| 125 | 28.48 | 49.95 | 1.9935 | 1.9832 | 0.3256 |
| 150 | 23.77 | 54.43 | 2.3722 | 2.1680 | 0.3560 |
| 200 | 12.08 | 64.37 | 3.0340 | 2.4248 | 0.3982 |
| 250 | −2.23 | 75.19 | 3.5938 | 2.5863 | 0.4247 |
| 300 | −18.78 | 86.58 | 4.0753 | 2.6916 | 0.4420 |
| 350 | −37.26 | 98.34 | 4.4959 | 2.7628 | 0.4536 |
| 400 | −57.45 | 110.36 | 4.8682 | 2.8126 | 0.4618 |
| 450 | −79.16 | 122.56 | 5.2017 | 2.8487 | 0.4677 |
| 500 | −102.23 | 134.89 | 5.5033 | 2.8754 | 0.4721 |
| 600 | −151.99 | 159.84 | 6.0310 | 2.9116 | 0.4781 |
| 700 | −205.95 | 185.03 | 6.4817 | 2.9342 | 0.4818 |
| 800 | −263.53 | 210.39 | 6.8745 | 2.9492 | 0.4843 |
| 900 | −324.30 | 235.85 | 7.2225 | 2.9596 | 0.4860 |
| 1000 | −387.91 | 261.39 | 7.5347 | 2.9672 | 0.4872 |

#### Stiffness

The cell was strained by ±0.6% in each of the six Voigt directions, with shears as engineering strains, and its atoms were relaxed each time. x, y and z are the Cartesian axes in which the conventional cell's unit vectors are a = (1.000, 0.001, 0.000), b = (0.366, 0.931, 0.000), c = (0.328, 0.004, 0.945). Stresses are in GPa, and positive in tension.

| Strain | xx | yy | zz | yz | xz | xy | Energy (meV/atom) | Largest shift (Å) |
| --- | --- | --- | --- | --- | --- | --- | --- | --- |
| +xx | 0.364 | 0.105 | 0.084 | 0.007 | −0.003 | −0.051 | 0.126 | 0.058 |
| −xx | −0.385 | −0.108 | −0.090 | −0.004 | 0.002 | 0.057 | 0.131 | 0.045 |
| +yy | 0.104 | 0.394 | 0.086 | 0.012 | −0.006 | −0.022 | 0.138 | 0.112 |
| −yy | −0.109 | −0.431 | −0.076 | −0.006 | 0.005 | 0.026 | 0.148 | 0.072 |
| +zz | 0.083 | 0.073 | 0.332 | 0.009 | −0.001 | 0.017 | 0.114 | 0.056 |
| −zz | −0.091 | −0.085 | −0.338 | −0.008 | −0.003 | −0.018 | 0.116 | 0.051 |
| +yz | 0.005 | 0.009 | 0.009 | 0.036 | 0.007 | −0.004 | 0.012 | 0.019 |
| −yz | −0.005 | −0.009 | −0.008 | −0.034 | −0.008 | 0.006 | 0.012 | 0.022 |
| +xz | −0.003 | −0.005 | 0.001 | 0.008 | 0.044 | 0.001 | 0.017 | 0.010 |
| −xz | 0.002 | 0.006 | −0.001 | −0.007 | −0.044 | −0.001 | 0.017 | 0.010 |
| +xy | −0.055 | −0.025 | 0.019 | −0.004 | 0.001 | 0.105 | 0.039 | 0.040 |
| −xy | 0.053 | 0.022 | −0.017 | 0.005 | −0.002 | −0.109 | 0.039 | 0.049 |

Each column of the stiffness is the difference between two such stresses over 0.012. So C₁₁ = (0.364 − (−0.385))/0.012 = 62.4 GPa. Making the matrix symmetric and giving it the relaxed structure's symmetry changes no entry by more than 0.2 GPa.

| C (GPa) | xx | yy | zz | yz | xz | xy |
| --- | --- | --- | --- | --- | --- | --- |
| xx | 62.4 | 17.7 | 14.5 | 0.9 | −0.4 | −9.0 |
| yy | 17.7 | 68.8 | 13.3 | 1.5 | −0.9 | −4.0 |
| zz | 14.5 | 13.3 | 55.8 | 1.5 | 0.2 | 2.9 |
| yz | 0.9 | 1.5 | 1.5 | 5.8 | 1.3 | −0.8 |
| xz | −0.4 | −0.9 | 0.2 | 1.3 | 7.3 | 0.2 |
| xy | −9.0 | −4.0 | 2.9 | −0.8 | 0.2 | 17.9 |

Its least eigenvalue is 5.0 GPa, so it resists every strain. Its inverse is the compliance S, and one over the sum of S's upper left nine entries is the static bulk modulus under even pressure, 29.8 GPa.

#### Grüneisen parameters

The force constants were calculated again in each of the twelve strained cells. A mode with eigenvector e and angular frequency ω then has γᵢ = −⟨e|∂D/∂εᵢ|e⟩/(2ω²) = −∂ln ω/∂εᵢ, where D is the dynamical matrix, and its volume parameter is the mean of γ along x, y and z. The optical modes at Γ are these. Modes within 0.005 THz share their mean. No separate long-range electric term is added to the phonons, so the splitting of longitudinal from transverse optical modes is missing at Γ and rough near it.

| Mode | THz | Mostly | γ xx | γ yy | γ zz | γ volume |
| --- | --- | --- | --- | --- | --- | --- |
| 4 | 0.57 | Ag 73% | 4.97 | 14.83 | −8.79 | 3.67 |
| 5 | 0.63 | F 57% | 23.29 | 30.64 | 18.88 | 24.27 |
| 6 | 0.73 | Sn 42% | 5.42 | 8.70 | 0.38 | 4.83 |
| 7 | 0.91 | F 38% | 12.38 | 18.49 | 13.35 | 14.74 |
| 8 | 1.06 | Sn 56% | 3.21 | 2.08 | 0.15 | 1.81 |
| 9 | 1.19 | Sn 55% | 4.64 | 4.77 | 3.27 | 4.23 |
| 10 | 1.50 | Ag 52% | 2.32 | −0.47 | 4.71 | 2.19 |
| 11 | 1.58 | Sn 31% | −0.77 | −0.80 | 1.64 | 0.03 |
| 12 | 1.70 | Sn 53% | −1.31 | −0.75 | 1.95 | −0.04 |
| 13 | 1.79 | Ag 69% | 3.37 | 8.88 | −2.73 | 3.18 |
| 14 | 2.00 | Rb 39% | 1.50 | 1.02 | 0.39 | 0.97 |
| 15 | 2.09 | Sn 51% | −0.13 | 1.49 | −0.18 | 0.39 |
| 16 | 2.17 | F 37% | 2.98 | 4.59 | 1.35 | 2.97 |
| 17 | 2.34 | F 51% | 0.31 | −0.77 | −0.08 | −0.18 |
| 18 | 2.40 | F 34% | 2.32 | 4.42 | −0.71 | 2.01 |
| 19 | 2.44 | Sn 40% | 0.27 | 0.18 | 1.38 | 0.61 |
| 20 | 2.51 | F 53% | 1.31 | 3.50 | 2.47 | 2.43 |
| 21 | 2.55 | Rb 34% | 1.57 | 1.97 | 1.20 | 1.58 |
| 22 | 2.61 | F 44% | 1.45 | 2.71 | 4.41 | 2.86 |
| 23 | 2.66 | Rb 39% | 1.79 | 1.64 | 1.91 | 1.78 |
| 24 | 2.72 | F 34% | 1.24 | 1.83 | 0.85 | 1.31 |
| 25 | 2.82 | F 32% | 1.59 | 2.40 | 1.09 | 1.69 |
| 26 | 2.93 | F 44% | 0.79 | −0.03 | 0.70 | 0.49 |
| 27 | 2.97 | F 39% | 1.76 | 1.83 | 1.65 | 1.75 |
| 28 | 3.08 | Sn 31% | 1.14 | 1.14 | 1.74 | 1.34 |
| 29 | 3.18 | F 54% | 0.49 | −0.35 | 0.21 | 0.12 |
| 30 | 3.23 | F 55% | 1.38 | 1.18 | 0.89 | 1.15 |
| 31 | 3.26 | F 45% | 1.42 | 0.88 | 3.49 | 1.93 |
| 32 | 3.43 | F 49% | 1.38 | 1.05 | 2.17 | 1.53 |
| 33 | 3.52 | F 52% | 2.41 | 1.69 | 3.43 | 2.51 |
| 34 | 3.61 | Ag 36% | 1.58 | −0.06 | −0.04 | 0.50 |
| 35 | 3.66 | F 49% | −0.16 | −0.76 | 4.15 | 1.08 |
| 36 | 3.69 | F 65% | 2.12 | 1.44 | 3.24 | 2.27 |
| 37 | 3.74 | F 65% | 1.12 | 0.36 | 2.70 | 1.39 |
| 38 | 3.88 | F 61% | 1.10 | 0.58 | 2.33 | 1.34 |
| 39 | 3.92 | F 56% | 1.13 | 0.59 | 2.93 | 1.55 |
| 40 | 4.00 | F 36% | 2.05 | 1.55 | 3.26 | 2.29 |
| 41 | 4.04 | F 45% | 1.64 | 1.86 | 3.82 | 2.44 |
| 42 | 4.16 | F 43% | 3.30 | 3.37 | 1.91 | 2.86 |
| 43 | 4.24 | F 57% | 2.81 | 2.13 | 3.41 | 2.78 |
| 44 | 4.47 | F 62% | −0.52 | −2.52 | −1.12 | −1.39 |
| 45 | 4.60 | F 52% | 2.64 | 2.72 | 1.09 | 2.15 |
| 46 | 4.68 | F 51% | 2.73 | 2.65 | 0.86 | 2.08 |
| 47 | 5.13 | F 64% | 0.53 | 1.04 | 1.45 | 1.01 |
| 48 | 5.36 | F 62% | 0.63 | 0.33 | 1.47 | 0.81 |
| 49 | 5.47 | F 88% | 0.92 | 1.03 | −0.64 | 0.44 |
| 50 | 5.55 | F 63% | 0.87 | 3.51 | 0.66 | 1.68 |
| 51 | 5.61 | F 56% | 1.08 | 5.36 | 1.02 | 2.49 |
| 52 | 5.69 | F 75% | 1.69 | 4.06 | 1.40 | 2.39 |
| 53 | 5.85 | F 68% | 2.96 | 1.60 | 0.60 | 1.72 |
| 54 | 5.92 | F 69% | 2.17 | 3.00 | 1.56 | 2.24 |
| 55 | 6.00 | F 74% | 2.21 | 1.74 | 1.12 | 1.69 |
| 56 | 6.08 | F 58% | 3.60 | 1.72 | 0.82 | 2.05 |
| 57 | 6.14 | F 62% | 1.34 | 2.09 | 1.51 | 1.65 |
| 58 | 6.26 | F 84% | 0.92 | 1.10 | 1.30 | 1.10 |
| 59 | 6.30 | F 73% | 0.80 | 0.68 | 1.40 | 0.96 |
| 60 | 6.68 | F 88% | 1.19 | 1.51 | 0.58 | 1.09 |
| 61 | 6.71 | F 87% | 0.96 | 1.17 | 0.38 | 0.84 |
| 62 | 6.84 | F 57% | 0.74 | 1.54 | 0.61 | 0.96 |
| 63 | 7.02 | F 80% | 0.33 | 0.12 | 0.44 | 0.30 |
| 64 | 7.05 | F 80% | 1.18 | 0.91 | 0.70 | 0.93 |
| 65 | 7.14 | F 80% | 0.92 | 0.62 | 0.78 | 0.77 |
| 66 | 7.34 | F 98% | 0.46 | 1.48 | 0.18 | 0.71 |
| 67 | 8.04 | F 80% | 0.77 | 1.23 | 0.46 | 0.82 |
| 68 | 8.08 | F 90% | 0.99 | 1.63 | −0.08 | 0.85 |
| 69 | 8.71 | F 92% | 1.32 | 1.74 | 0.48 | 1.18 |
| 70 | 8.93 | F 94% | 1.18 | 1.78 | 0.53 | 1.16 |
| 71 | 9.18 | F 80% | 0.85 | 1.81 | 0.07 | 0.91 |
| 72 | 9.20 | F 84% | 0.99 | 1.59 | −0.02 | 0.85 |
| 73 | 9.35 | F 95% | 0.35 | 0.85 | −0.85 | 0.11 |
| 74 | 10.00 | F 97% | 1.52 | 1.66 | 1.00 | 1.39 |
| 75 | 10.12 | F 96% | 1.63 | 1.94 | 1.01 | 1.53 |
| 76 | 11.20 | F 99% | 0.25 | 0.42 | −0.33 | 0.11 |
| 77 | 11.79 | F 98% | 0.96 | 1.53 | 0.59 | 1.03 |
| 78 | 11.87 | F 98% | 0.83 | 1.25 | 0.70 | 0.93 |
| 79 | 14.17 | F 87% | 0.47 | 0.37 | 0.59 | 0.48 |
| 80 | 14.47 | F 88% | 0.41 | 0.34 | 0.58 | 0.44 |
| 81 | 14.88 | F 87% | 0.05 | 0.15 | 0.50 | 0.23 |
| 82 | 14.92 | F 88% | 0.14 | 0.44 | 0.67 | 0.42 |
| 83 | 15.11 | F 86% | 0.49 | 0.45 | 0.41 | 0.45 |
| 84 | 15.21 | F 87% | 0.03 | 0.05 | 0.24 | 0.10 |
| 85 | 15.25 | F 84% | 0.01 | 0.10 | 0.06 | 0.06 |
| 86 | 15.63 | F 86% | 0.21 | 0.21 | 0.23 | 0.22 |
| 87 | 15.68 | F 86% | 0.27 | 0.42 | 0.23 | 0.31 |
| 88 | 15.85 | F 86% | 0.13 | 0.28 | 0.15 | 0.19 |
| 89 | 15.95 | F 86% | 0.02 | 0.04 | 0.22 | 0.09 |
| 90 | 16.83 | F 85% | 0.29 | 0.37 | 0.35 | 0.34 |

Over the whole mesh, with the branches numbered by frequency at each wave vector:

| Branch | Range (THz) | Mean γ | Its standard deviation | Heat capacity at 300 K (k) | Mostly |
| --- | --- | --- | --- | --- | --- |
| 1 | 0.18 to 0.70 | 2.33 | 7.07 | 0.999 | Ag 63% |
| 2 | 0.25 to 0.91 | 1.96 | 5.40 | 0.999 | Ag 47% |
| 3 | 0.30 to 1.05 | 2.98 | 4.58 | 0.998 | Sn 32% |
| 4 | 0.59 to 1.17 | 2.45 | 2.82 | 0.998 | Sn 36% |
| 5 | 0.64 to 1.38 | 3.29 | 2.75 | 0.997 | Sn 39% |
| 6 | 0.75 to 1.46 | 2.58 | 2.06 | 0.997 | Sn 47% |
| 7 | 0.90 to 1.54 | 2.30 | 2.22 | 0.996 | Sn 46% |
| 8 | 1.08 to 1.58 | 2.33 | 1.35 | 0.996 | Sn 45% |
| 9 | 1.20 to 1.75 | 2.15 | 1.34 | 0.995 | Sn 45% |
| 10 | 1.46 to 1.79 | 2.43 | 1.23 | 0.994 | Sn 35% |
| 11 | 1.57 to 1.95 | 1.98 | 0.87 | 0.994 | Sn 39% |
| 12 | 1.64 to 2.02 | 1.60 | 0.75 | 0.993 | Sn 41% |
| 13 | 1.77 to 2.14 | 1.80 | 0.74 | 0.992 | Sn 34% |
| 14 | 1.83 to 2.23 | 1.98 | 0.97 | 0.991 | F 31% |
| 15 | 1.88 to 2.28 | 1.81 | 0.86 | 0.990 | Sn 35% |
| 16 | 2.07 to 2.36 | 1.78 | 0.60 | 0.989 | F 30% |
| 17 | 2.17 to 2.44 | 1.58 | 0.62 | 0.988 | F 32% |
| 18 | 2.28 to 2.52 | 1.36 | 0.48 | 0.988 | F 37% |
| 19 | 2.36 to 2.58 | 1.40 | 0.44 | 0.987 | F 40% |
| 20 | 2.42 to 2.66 | 1.47 | 0.39 | 0.986 | F 36% |
| 21 | 2.49 to 2.73 | 1.54 | 0.47 | 0.986 | F 35% |
| 22 | 2.54 to 2.81 | 1.62 | 0.50 | 0.985 | F 34% |
| 23 | 2.60 to 2.86 | 1.54 | 0.44 | 0.984 | F 31% |
| 24 | 2.65 to 2.93 | 1.39 | 0.55 | 0.983 | F 31% |
| 25 | 2.73 to 3.03 | 1.52 | 0.49 | 0.982 | Sn 32% |
| 26 | 2.79 to 3.11 | 1.40 | 0.39 | 0.981 | F 38% |
| 27 | 2.88 to 3.18 | 1.21 | 0.40 | 0.980 | F 40% |
| 28 | 2.98 to 3.29 | 1.22 | 0.43 | 0.979 | F 42% |
| 29 | 3.11 to 3.36 | 1.25 | 0.38 | 0.978 | F 43% |
| 30 | 3.16 to 3.42 | 1.64 | 0.37 | 0.977 | F 41% |
| 31 | 3.26 to 3.48 | 1.62 | 0.35 | 0.976 | F 41% |
| 32 | 3.38 to 3.54 | 1.43 | 0.43 | 0.975 | F 49% |
| 33 | 3.48 to 3.61 | 1.39 | 0.45 | 0.974 | F 53% |
| 34 | 3.56 to 3.71 | 1.44 | 0.42 | 0.973 | F 56% |
| 35 | 3.61 to 3.79 | 1.56 | 0.36 | 0.972 | F 56% |
| 36 | 3.66 to 3.84 | 1.72 | 0.38 | 0.970 | F 60% |
| 37 | 3.72 to 3.92 | 1.75 | 0.57 | 0.969 | F 46% |
| 38 | 3.84 to 3.97 | 1.78 | 0.55 | 0.968 | F 45% |
| 39 | 3.90 to 4.03 | 1.85 | 0.45 | 0.967 | F 45% |
| 40 | 3.97 to 4.29 | 1.58 | 0.41 | 0.965 | F 61% |
| 41 | 4.04 to 4.37 | 1.48 | 0.41 | 0.964 | F 63% |
| 42 | 4.14 to 4.48 | 1.38 | 0.68 | 0.961 | F 59% |
| 43 | 4.21 to 4.53 | 1.57 | 0.66 | 0.960 | F 56% |
| 44 | 4.28 to 4.57 | 0.86 | 1.14 | 0.959 | F 56% |
| 45 | 4.41 to 4.73 | 1.64 | 0.33 | 0.956 | F 53% |
| 46 | 4.53 to 4.84 | 1.77 | 0.22 | 0.955 | F 48% |
| 47 | 4.60 to 5.19 | 1.71 | 0.38 | 0.952 | F 63% |
| 48 | 4.87 to 5.39 | 1.73 | 0.29 | 0.945 | F 50% |
| 49 | 5.03 to 5.56 | 1.82 | 0.40 | 0.942 | F 60% |
| 50 | 5.19 to 5.60 | 2.01 | 0.32 | 0.941 | F 56% |
| 51 | 5.29 to 5.76 | 1.56 | 0.34 | 0.938 | F 77% |
| 52 | 5.33 to 5.83 | 1.63 | 0.22 | 0.937 | F 70% |
| 53 | 5.47 to 5.90 | 1.63 | 0.28 | 0.932 | F 73% |
| 54 | 5.67 to 5.96 | 1.66 | 0.43 | 0.930 | F 73% |
| 55 | 5.82 to 6.07 | 1.23 | 0.53 | 0.928 | F 73% |
| 56 | 5.87 to 6.44 | 1.03 | 0.60 | 0.922 | F 75% |
| 57 | 6.01 to 6.63 | 1.03 | 0.36 | 0.919 | F 78% |
| 58 | 6.10 to 6.75 | 1.05 | 0.38 | 0.917 | F 79% |
| 59 | 6.31 to 6.87 | 0.84 | 0.30 | 0.913 | F 76% |
| 60 | 6.64 to 6.96 | 0.81 | 0.16 | 0.908 | F 74% |
| 61 | 6.71 to 7.00 | 0.83 | 0.18 | 0.904 | F 80% |
| 62 | 6.84 to 7.14 | 0.72 | 0.27 | 0.901 | F 78% |
| 63 | 7.04 to 7.38 | 0.87 | 0.19 | 0.895 | F 89% |
| 64 | 7.07 to 7.58 | 1.12 | 0.30 | 0.891 | F 88% |
| 65 | 7.12 to 7.64 | 1.10 | 0.29 | 0.889 | F 88% |
| 66 | 7.33 to 7.88 | 0.83 | 0.17 | 0.884 | F 84% |
| 67 | 7.93 to 8.08 | 0.97 | 0.13 | 0.874 | F 89% |
| 68 | 7.96 to 8.31 | 0.98 | 0.10 | 0.871 | F 90% |
| 69 | 8.39 to 8.93 | 1.19 | 0.07 | 0.856 | F 86% |
| 70 | 8.44 to 8.98 | 1.11 | 0.08 | 0.851 | F 84% |
| 71 | 8.81 to 9.30 | 0.85 | 0.33 | 0.841 | F 82% |
| 72 | 9.14 to 9.56 | 0.86 | 0.33 | 0.833 | F 84% |
| 73 | 9.35 to 10.10 | 0.46 | 0.33 | 0.822 | F 92% |
| 74 | 10.00 to 10.43 | 1.20 | 0.18 | 0.804 | F 97% |
| 75 | 10.10 to 10.98 | 1.01 | 0.40 | 0.797 | F 97% |
| 76 | 10.75 to 11.40 | 0.41 | 0.19 | 0.774 | F 98% |
| 77 | 11.55 to 11.89 | 1.15 | 0.10 | 0.752 | F 98% |
| 78 | 11.86 to 13.24 | 0.87 | 0.10 | 0.736 | F 96% |
| 79 | 14.18 to 14.49 | 0.42 | 0.04 | 0.656 | F 88% |
| 80 | 14.43 to 14.60 | 0.45 | 0.04 | 0.650 | F 88% |
| 81 | 14.72 to 14.93 | 0.28 | 0.05 | 0.638 | F 87% |
| 82 | 14.89 to 15.05 | 0.31 | 0.03 | 0.633 | F 87% |
| 83 | 15.07 to 15.25 | 0.29 | 0.09 | 0.626 | F 86% |
| 84 | 15.19 to 15.42 | 0.19 | 0.09 | 0.621 | F 86% |
| 85 | 15.27 to 15.56 | 0.21 | 0.11 | 0.615 | F 86% |
| 86 | 15.53 to 15.76 | 0.19 | 0.10 | 0.608 | F 86% |
| 87 | 15.64 to 15.88 | 0.16 | 0.10 | 0.603 | F 86% |
| 88 | 15.84 to 16.12 | 0.30 | 0.07 | 0.597 | F 86% |
| 89 | 15.97 to 16.92 | 0.29 | 0.04 | 0.586 | F 85% |
| 90 | 16.67 to 17.20 | 0.26 | 0.05 | 0.562 | F 85% |

#### Expansion to first order

Warming at a fixed cell builds up a thermal pressure, positive in compression, whose slope with temperature is Σ c·γᵢ/V over the modes, where c is a mode's heat capacity. Letting the cell yield turns that into α = S·Σ c·γ/V. At 300 K, Cv = 2.6916 k per atom and V = 18.316 Å³ per atom, so Cv/V = 2.0289 MPa/K.

| Direction | γ, weighted by heat capacity | Thermal pressure's slope (MPa/K) | α (10⁻⁶/K) |
| --- | --- | --- | --- |
| xx | 1.466 | 2.974 | 34.50 |
| yy | 1.709 | 3.468 | 39.83 |
| zz | 1.054 | 2.139 | 19.92 |
| yz | −0.011 | −0.022 | −34.13 |
| xz | 0.147 | 0.298 | 52.61 |
| xy | −0.065 | −0.131 | 13.44 |

The first three add up to a volume coefficient of 94.2×10⁻⁶/K, and the shears are engineering strains. The tensor's principal values are −6.8, 44.4, 56.7×10⁻⁶/K. Zero-point motion alone swells the static cell by 0.99% in volume. The heat capacity at constant pressure adds T·V·α·C·α, which is 0.1186 k per atom at 300 K.

| T (K) | γ = αBV/Cv | α along a (10⁻⁶/K) | along b | along c | α volume | Volume over the static one (%) | Cp (J/(K mol of atoms)) |
| --- | --- | --- | --- | --- | --- | --- | --- |
| 30 | 2.064 | 12.09 | 14.66 | 11.33 | 26.13 | 1.026 | 4.177 |
| 40 | 1.939 | 16.01 | 20.17 | 15.72 | 36.39 | 1.057 | 6.200 |
| 50 | 1.857 | 19.16 | 24.45 | 19.57 | 45.28 | 1.098 | 8.069 |
| 75 | 1.725 | 24.59 | 31.48 | 26.36 | 61.70 | 1.233 | 11.883 |
| 100 | 1.638 | 27.85 | 35.52 | 30.27 | 72.07 | 1.401 | 14.677 |
| 125 | 1.573 | 29.93 | 38.05 | 32.65 | 78.84 | 1.591 | 16.782 |
| 150 | 1.523 | 31.33 | 39.73 | 34.19 | 83.46 | 1.794 | 18.417 |
| 200 | 1.455 | 33.01 | 41.80 | 36.03 | 89.14 | 2.227 | 20.752 |
| 250 | 1.412 | 33.95 | 42.97 | 37.05 | 92.31 | 2.681 | 22.293 |
| 300 | 1.386 | 34.51 | 43.69 | 37.66 | 94.25 | 3.148 | 23.365 |
| 350 | 1.368 | 34.87 | 44.17 | 38.06 | 95.50 | 3.622 | 24.151 |
| 400 | 1.355 | 35.12 | 44.49 | 38.34 | 96.35 | 4.102 | 24.757 |
| 450 | 1.347 | 35.29 | 44.72 | 38.53 | 96.95 | 4.586 | 25.247 |
| 500 | 1.340 | 35.42 | 44.89 | 38.67 | 97.39 | 5.071 | 25.658 |

Under 30 K the mesh is too coarse for the few modes that count. By 600 K the strain from warming has passed 1.7% in the mean or 3% in one direction, and a theory of first order gives no value.

#### The quasi-harmonic approximation over volume

At each of these volumes the cell's shape and the atoms were relaxed in the static potential, and the phonons were calculated again. Energies are in meV per atom, the static one being measured from the static minimum.

| Change (%) | Volume (Å³/atom) | Static energy | Static pressure (GPa) | Lowest mode (THz) | Mean (THz) | Phonons' free energy at 0 K | 300 K | 600 K | 900 K | In the fit |
| --- | --- | --- | --- | --- | --- | --- | --- | --- | --- | --- |
| −3.5 | 17.675 | 2.28 | 1.193 | 0.18 | 6.340 | 39.33 | −15.55 | −145.85 | −315.18 | no |
| −2.0 | 17.950 | 0.72 | 0.644 | 0.19 | 6.259 | 38.83 | −16.84 | −148.29 | −318.81 | no |
| −1.0 | 18.133 | 0.17 | 0.310 | 0.18 | 6.205 | 38.49 | −17.79 | −150.10 | −321.49 | no |
| 0.0 | 18.316 | 0.00 | 0.000 | 0.18 | 6.152 | 38.17 | −18.78 | −151.99 | −324.30 | no |
| 1.0 | 18.499 | 0.17 | −0.286 | 0.01i | 6.097 | 37.82 | −20.03 | −154.39 | −327.86 | no |
| 2.0 | 18.682 | 0.67 | −0.587 | 0.18 | 6.055 | 37.56 | −20.41 | −155.10 | −328.92 | no |
| 3.5 | 18.957 | 2.04 | −1.006 | 0.18 | 5.980 | 37.10 | −21.60 | −157.36 | −332.27 | no |
| 5.0 | 19.232 | 4.09 | −1.385 | 0.17 | 5.907 | 36.64 | −22.93 | −159.90 | −336.05 | no |
| 7.0 | 19.598 | 7.78 | −1.830 | 0.17 | 5.812 | 36.05 | −24.84 | −163.58 | −341.53 | no |
| 9.5 | 20.056 | 13.70 | −2.296 | 0.16 | 5.706 | 35.40 | −26.87 | −167.49 | −347.35 | no |

Modes that are imaginary or under 0.1 THz are left out of the sums, and take their entropy with them. So the fit uses the longest run of volumes round the static one in which a real lowest mode keeps a third of its frequency, the share that is left out changes by under 0.05%, the cell relaxed, and the results lie on smooth curves.

Fewer than five volumes remain, or the least free energy lies outside them even at 0 K, so this route gives no value.

#### Error bars

The first-order calculation was repeated with a supercell of 1110 atoms, a mesh of 8×6×4 and strains of ±1.0%. Its lowest mode is 0.54i THz. At 300 K the two runs give the following.

| Run | α along a (10⁻⁶/K) | along b | along c | α volume | γ = αBV/Cv | Static B (GPa) | Cp (J/(K mol of atoms)) | Entropy (J/(K mol of atoms)) |
| --- | --- | --- | --- | --- | --- | --- | --- | --- |
| Main | 34.51 | 43.69 | 37.66 | 94.25 | 1.39 | 29.83 | 23.36 | 33.88 |
| Repeated | 30.89 | 19.20 | 41.13 | 80.52 | 1.20 | 30.14 | 23.11 | 33.85 |

The potential was tested against r²SCAN+rVV10 in a cell of 30 atoms of ordering F1-4, at rest and with every atom moved at random by about 0.06 Å along each axis, one way and then the opposite way. The part of the forces that changes sign is harmonic, and the part that keeps its sign is anharmonic.

| Part | DFT's rms force (eV/Å) | The potential's over DFT's, by least squares | Rms miss |
| --- | --- | --- | --- |
| Harmonic | 0.7969 | 0.98 | 3% |
| Anharmonic | 0.2919 | 0.99 | 2% |

Scaling each set of constants to match DFT gives a further row. The expansion goes as the cubic constants over the square of the harmonic ones, γ as their plain ratio, B as the harmonic ones, and the entropy as −1.5R times their logarithm.

| Value | Source | Arithmetic | Change |
| --- | --- | --- | --- |
| Volume expansion, first order (10⁻⁶/K) | supercell, mesh and strain | 80.52 − 94.25 | −13.73 |
| Volume expansion, first order (10⁻⁶/K) | the potential against DFT | 94.25 × (0.98²/0.99 − 1) | −2.82 |
| Grüneisen parameter, αBV/Cv | supercell, mesh and strain | 1.20 − 1.39 | −0.19 |
| Grüneisen parameter, αBV/Cv | the potential against DFT | 1.39 × (0.98/0.99 − 1) | −0.01 |
| Cp (J/(K mol of atoms)) | supercell, mesh and strain | 23.11 − 23.36 | −0.25 |
| Cp (J/(K mol of atoms)) | the expansion's bar | 2 × 14.02/107.89 × 0.99, which is Cp − Cv; 107.89 is the sum of the principal expansions without their signs | 0.26 |
| Vibrational entropy (J/(K mol of atoms)) | supercell, mesh and strain | 33.85 − 33.88 | −0.03 |
| Vibrational entropy (J/(K mol of atoms)) | the potential against DFT | 1.5R × ln 0.98 | −0.25 |
| Static bulk modulus (GPa) | supercell, mesh and strain | 30.14 − 29.83 | 0.31 |
| Static bulk modulus (GPa) | the potential against DFT | 29.83 × (1/0.98 − 1) | 0.61 |

A value's bar is the root of the sum of the squares of its changes, and at least one in the last place that is printed.

### The polymorph's values

| At 300 K | Value | Error bar | The bar covers | Spread among orderings |
| --- | --- | --- | --- | --- |
| Volume expansion, first order (10⁻⁶/K) | 74.5 | ±9.3 | supercell, mesh and strain; the two theories (for some orderings); the potential against DFT | 8.9 |
| Grüneisen parameter, αBV/Cv | 1.10 | ±0.13 | supercell, mesh and strain; the two theories (for some orderings); the potential against DFT | 0.13 |
| Cp (J/(K mol of atoms)) | 23.21 | ±0.22 | supercell, mesh and strain; the expansion's bar | 0.07 |
| Vibrational entropy (J/(K mol of atoms)) | 33.69 | ±0.25 | supercell, mesh and strain; the potential against DFT | 0.09 |
| Static bulk modulus (GPa) | 30.1 | ±0.6 | supercell, mesh and strain; the potential against DFT | 0.1 |
| Cp (J/(g K)) | 0.458 | ±0.004 | supercell, mesh and strain; the expansion's bar | 0.001 |
| Debye temperature of the hot limit, from the mean square frequency (K) | 473 | not calculated | nothing | 0 |

The linear expansion of ordering F1-1 at 300 K, to first order and in 10⁻⁶/K, is:

| Run | Along a | Along b | Along c | Least principal value | Middle | Greatest |
| --- | --- | --- | --- | --- | --- | --- |
| Main | 8.5 | 18.8 | 36.0 | −15.6 | 29.0 | 57.2 |
| Repeated with other settings | 10.9 | 18.5 | 36.9 | −10.2 | 33.8 | 46.3 |

As a test, six supercells were drawn from the harmonic phonons' own distribution of displacements, with zero-point motion. This is the rms force that the harmonic constants miss in them, as a share of the whole, at the first of 100, 300 and 600 K where it passes 40%. The test's supercell is smaller than the phonons', and has harmonic constants of its own. A large share need not shift an element's mean frequency much.

| T (K) | All atoms of ordering F1-1 | F | K | Rb | Ag | Sn |
| --- | --- | --- | --- | --- | --- | --- |
| 300 | 37% | 37% | 46% | 36% | 40% | 35% |
| 600 | 53% | 52% | 56% | 58% | 67% | 52% |

| T (K) | All atoms of ordering F1-4 | F | K | Rb | Ag | Sn |
| --- | --- | --- | --- | --- | --- | --- |
| 100 | 23% | 22% | 24% | 27% | 41% | 23% |
| 300 | 45% | 45% | 39% | 47% | 61% | 44% |

Ordering F1-3's thermal expansion couldn't be calculated. To first order, warming to 300 K would strain it by 0.7% in the mean and 6.6% along one direction, and that theory is used only up to 1.7% and 3%. Each error bar is the weighted mean of the orderings' own. No bar covers anharmonicity beyond the quasi-harmonic level or the functional's error. The test against DFT enters only as overall ratios of the forces in a fixed cell, and strains nothing, so the potential's error can be far over these bars, most of all in the bulk modulus. For ordering F1-4 the route over volume gave too little to compare with, so the expansion's bar lacks the two theories' difference, which may be its largest part. In ordering F1-1 53% of the rms force at 600 K isn't harmonic, so its values at that temperature and above are rough. For K in ordering F1-1 46% of the rms force isn't harmonic at 300 K, so that element's motion is rough from there. In ordering F1-4 45% of the rms force at 300 K isn't harmonic, so its values at that temperature and above are rough. For Ag in ordering F1-4 41% of the rms force isn't harmonic at 100 K, so that element's motion is rough from there. No separate long-range electric term is added to the phonons, so the splitting of longitudinal from transverse optical modes is missing at Γ and rough near it. Values above room temperature assume that the phase survives.

## Thermal conductivity of the lattice of polymorph F1

The phonons here are calculated in the learned interatomic potential that was used for the structure search.

Phonons carry heat in two ways. Each mode travels as a particle until it is scattered, which gives κ = Σ c·v·v·τ/V from its heat capacity c, group velocity v and lifetime τ. Where branches lie closer together than their widths, heat also passes between them like a wave. That second part, the coherence, comes from the terms of the Green–Kubo formula that join two different branches at one wave vector, each weighted by a Lorentzian of their difference in frequency with the sum of their widths. It is negligible in simple crystals, but its share grows with temperature, and it can dominate in large or soft cells. Both need the modes' widths, and so the cubic part of the energy.

Polymorph F1 is an ensemble of orderings. The values are for ordering F1-1 (P1, 30 atoms), ordering F1-3 (P1, 30 atoms) and ordering F1-4 (P1, 30 atoms), which stand for 66%, 20% and 13% of its weight at 300 K, each for itself and for any uncalculated orderings that are assigned to it. Its values are their averages with those weights, scaled to add up to one, at every temperature, and a spread is their weighted standard deviation. Each is a periodic ordering, so disorder within a crystal isn't included.

### Ordering F1-1

The structure (30 atoms in the primitive cell) is at rest in the potential, and its harmonic constants come from a supercell of 2250 atoms.

#### How anharmonic it is

Six supercells were drawn at each temperature from the harmonic phonons' own distribution of displacements, with zero-point motion and without modes under 0.3 THz. The measure is the rms of the force that the harmonic constants miss, over the rms of the whole force. The test's supercell is smaller than the phonons', and has harmonic constants of its own. Perturbation theory is taken here to be rough where that passes 0.4.

| T (K) | All atoms | F | K | Rb | Ag | Sn |
| --- | --- | --- | --- | --- | --- | --- |
| 100 | 0.214 | 0.215 | 0.275 | 0.264 | 0.263 | 0.206 |
| 300 | 0.365 | 0.369 | 0.464 | 0.360 | 0.401 | 0.352 |
| 600 | 0.532 | 0.525 | 0.559 | 0.575 | 0.668 | 0.520 |

#### Third-order force constants

Each atom of the primitive cell was moved by ±0.03 Å along each axis, together with each atom within 5.72 Å of it, in a supercell of 90 atoms. That took 46,584 supercells. From the force F on a third atom, Φ = −[F(+,+) − F(+,−) − F(−,+) + F(−,−)]/(4h²), where h is the step. The constants were kept for the 30,450 ordered sets of three atoms, the first in the primitive cell, that all lie within that range of one another. They should not depend on the order of the three, and averaging over the orders changed them by 1.34%. They should also sum to zero over any one atom, since moving the whole crystal costs nothing. The cut-off breaks that rule slightly, and restoring it changed them by 0.86%.

#### Widths

A mode decays into two others, or merges with one, at a rate given by the golden rule, and its width is that rate over 2π. The sum runs over a mesh of 196 wave vectors, of which 99 are distinct, with tetrahedra for the conservation of energy. Natural isotopes add a width that doesn't depend on temperature. Widths here are full widths in THz, and a lifetime is τ = 1/(2π × width). These are the optical modes at Γ. The rule fails for a mode that is wider than its frequency, and overstates the isotopes' width in a flat branch. No separate long-range electric term is added to the phonons, so the splitting of longitudinal from transverse optical modes is missing at Γ and rough near it.

| Mode | THz | Width at 100 K | 300 K | 600 K | From isotopes | Lifetime at 300 K (ps) |
| --- | --- | --- | --- | --- | --- | --- |
| 4 | 0.71 | 0.0155 | 0.0516 | 0.1047 | 0.0000 | 3.08 |
| 5 | 0.77 | 0.0606 | 0.1962 | 0.3957 | 0.0001 | 0.811 |
| 6 | 0.78 | 0.0816 | 0.2609 | 0.5255 | 0.0001 | 0.610 |
| 7 | 0.91 | 0.1115 | 0.3546 | 0.7139 | 0.0000 | 0.449 |
| 8 | 1.19 | 0.0472 | 0.1569 | 0.3176 | 0.0001 | 1.01 |
| 9 | 1.29 | 0.1103 | 0.3488 | 0.7017 | 0.0000 | 0.456 |
| 10 | 1.54 | 0.1774 | 0.5535 | 1.1121 | 0.0003 | 0.287 |
| 11 | 1.61 | 0.0525 | 0.1698 | 0.3426 | 0.0002 | 0.937 |
| 12 | 1.77 | 0.1071 | 0.3411 | 0.6870 | 0.0004 | 0.466 |
| 13 | 1.91 | 0.1151 | 0.3536 | 0.7094 | 0.0007 | 0.449 |
| 14 | 2.02 | 0.0633 | 0.2059 | 0.4164 | 0.0006 | 0.771 |
| 15 | 2.07 | 0.0516 | 0.1698 | 0.3441 | 0.0004 | 0.935 |
| 16 | 2.18 | 0.1046 | 0.3365 | 0.6791 | 0.0003 | 0.473 |
| 17 | 2.32 | 0.2096 | 0.6603 | 1.3299 | 0.0004 | 0.241 |
| 18 | 2.44 | 0.1803 | 0.5651 | 1.1373 | 0.0002 | 0.282 |
| 19 | 2.50 | 0.0609 | 0.2023 | 0.4100 | 0.0005 | 0.785 |
| 20 | 2.52 | 0.1362 | 0.4242 | 0.8527 | 0.0004 | 0.375 |
| 21 | 2.56 | 0.0818 | 0.2654 | 0.5364 | 0.0006 | 0.598 |
| 22 | 2.63 | 0.1361 | 0.4354 | 0.8783 | 0.0003 | 0.365 |
| 23 | 2.66 | 0.1163 | 0.3880 | 0.7890 | 0.0005 | 0.410 |
| 24 | 2.73 | 0.0682 | 0.2540 | 0.5260 | 0.0006 | 0.625 |
| 25 | 2.85 | 0.0562 | 0.1936 | 0.3950 | 0.0007 | 0.819 |
| 26 | 2.95 | 0.0616 | 0.2137 | 0.4360 | 0.0008 | 0.742 |
| 27 | 3.04 | 0.0811 | 0.2688 | 0.5443 | 0.0008 | 0.590 |
| 28 | 3.08 | 0.1346 | 0.4357 | 0.8797 | 0.0003 | 0.365 |
| 29 | 3.24 | 0.0955 | 0.3134 | 0.6340 | 0.0006 | 0.507 |
| 30 | 3.25 | 0.1388 | 0.4495 | 0.9079 | 0.0003 | 0.354 |
| 31 | 3.27 | 0.1117 | 0.3607 | 0.7284 | 0.0003 | 0.441 |
| 32 | 3.34 | 0.1688 | 0.5222 | 1.0493 | 0.0002 | 0.305 |
| 33 | 3.51 | 0.1120 | 0.3602 | 0.7267 | 0.0012 | 0.440 |
| 34 | 3.53 | 0.1066 | 0.3329 | 0.6694 | 0.0007 | 0.477 |
| 35 | 3.67 | 0.1130 | 0.3567 | 0.7186 | 0.0004 | 0.446 |
| 36 | 3.72 | 0.0799 | 0.2605 | 0.5268 | 0.0004 | 0.610 |
| 37 | 3.76 | 0.1114 | 0.3516 | 0.7087 | 0.0004 | 0.452 |
| 38 | 3.87 | 0.1402 | 0.4438 | 0.8948 | 0.0003 | 0.358 |
| 39 | 3.90 | 0.0805 | 0.2605 | 0.5267 | 0.0002 | 0.610 |
| 40 | 4.03 | 0.1153 | 0.3598 | 0.7237 | 0.0010 | 0.441 |
| 41 | 4.10 | 0.1630 | 0.5116 | 1.0308 | 0.0005 | 0.311 |
| 42 | 4.18 | 0.1304 | 0.4134 | 0.8337 | 0.0008 | 0.384 |
| 43 | 4.27 | 0.1246 | 0.3993 | 0.8070 | 0.0004 | 0.398 |
| 44 | 4.47 | 0.2306 | 0.7034 | 1.4132 | 0.0013 | 0.226 |
| 45 | 4.60 | 0.1498 | 0.4917 | 0.9971 | 0.0020 | 0.322 |
| 46 | 4.67 | 0.1661 | 0.5389 | 1.0908 | 0.0011 | 0.295 |
| 47 | 5.17 | 0.1014 | 0.3161 | 0.6374 | 0.0017 | 0.501 |
| 48 | 5.40 | 0.1367 | 0.4079 | 0.8174 | 0.0008 | 0.389 |
| 49 | 5.47 | 0.4227 | 1.2931 | 2.6009 | 0.0002 | 0.123 |
| 50 | 5.60 | 0.1824 | 0.5780 | 1.1689 | 0.0009 | 0.275 |
| 51 | 5.73 | 0.1945 | 0.5837 | 1.1719 | 0.0001 | 0.273 |
| 52 | 5.75 | 0.1765 | 0.5589 | 1.1324 | 0.0005 | 0.284 |
| 53 | 5.90 | 0.1624 | 0.5247 | 1.0672 | 0.0011 | 0.303 |
| 54 | 5.95 | 0.1518 | 0.4743 | 0.9598 | 0.0011 | 0.335 |
| 55 | 6.01 | 0.1462 | 0.4675 | 0.9486 | 0.0004 | 0.340 |
| 56 | 6.12 | 0.1750 | 0.5312 | 1.0704 | 0.0003 | 0.299 |
| 57 | 6.15 | 0.1985 | 0.5975 | 1.2026 | 0.0004 | 0.266 |
| 58 | 6.27 | 0.2320 | 0.6782 | 1.3592 | 0.0003 | 0.235 |
| 59 | 6.28 | 0.1969 | 0.6116 | 1.2383 | 0.0003 | 0.260 |
| 60 | 6.66 | 0.1942 | 0.5682 | 1.1390 | 0.0003 | 0.280 |
| 61 | 6.77 | 0.1827 | 0.5231 | 1.0451 | 0.0003 | 0.304 |
| 62 | 6.79 | 0.2103 | 0.6350 | 1.2755 | 0.0011 | 0.250 |
| 63 | 7.00 | 0.1457 | 0.4210 | 0.8436 | 0.0005 | 0.378 |
| 64 | 7.09 | 0.1852 | 0.5190 | 1.0343 | 0.0005 | 0.306 |
| 65 | 7.17 | 0.1372 | 0.3821 | 0.7622 | 0.0002 | 0.416 |
| 66 | 7.25 | 0.1227 | 0.3680 | 0.7409 | 0.0001 | 0.432 |
| 67 | 8.03 | 0.1739 | 0.4777 | 0.9499 | 0.0005 | 0.333 |
| 68 | 8.13 | 0.1482 | 0.4114 | 0.8197 | 0.0003 | 0.387 |
| 69 | 8.77 | 0.1655 | 0.4675 | 0.9354 | 0.0003 | 0.340 |
| 70 | 8.89 | 0.1457 | 0.4104 | 0.8218 | 0.0002 | 0.388 |
| 71 | 9.17 | 0.1685 | 0.5135 | 1.0377 | 0.0009 | 0.309 |
| 72 | 9.24 | 0.1980 | 0.5904 | 1.1889 | 0.0014 | 0.269 |
| 73 | 9.33 | 0.2929 | 0.8022 | 1.5947 | 0.0002 | 0.198 |
| 74 | 10.03 | 0.3383 | 0.8622 | 1.6992 | 0.0000 | 0.185 |
| 75 | 10.16 | 0.4326 | 1.1280 | 2.2272 | 0.0000 | 0.141 |
| 76 | 10.98 | 0.3838 | 0.9099 | 1.7705 | 0.0000 | 0.175 |
| 77 | 11.82 | 0.4299 | 0.9666 | 1.8653 | 0.0001 | 0.165 |
| 78 | 11.93 | 0.4379 | 0.9901 | 1.9122 | 0.0000 | 0.161 |
| 79 | 14.23 | 0.1030 | 0.2252 | 0.4325 | 0.0000 | 0.707 |
| 80 | 14.45 | 0.1021 | 0.2268 | 0.4371 | 0.0045 | 0.688 |
| 81 | 14.91 | 0.0647 | 0.1574 | 0.3078 | 0.0010 | 1.00 |
| 82 | 14.93 | 0.0868 | 0.2053 | 0.3997 | 0.0006 | 0.773 |
| 83 | 15.13 | 0.0911 | 0.1986 | 0.3806 | 0.0033 | 0.788 |
| 84 | 15.13 | 0.0561 | 0.1306 | 0.2533 | 0.0031 | 1.19 |
| 85 | 15.27 | 0.0416 | 0.0923 | 0.1773 | 0.0037 | 1.66 |
| 86 | 15.61 | 0.0583 | 0.1289 | 0.2467 | 0.0028 | 1.21 |
| 87 | 15.82 | 0.0779 | 0.1653 | 0.3144 | 0.0046 | 0.937 |
| 88 | 15.86 | 0.0688 | 0.1576 | 0.3032 | 0.0045 | 0.982 |
| 89 | 15.97 | 0.0352 | 0.0822 | 0.1591 | 0.0042 | 1.84 |
| 90 | 16.89 | 0.1375 | 0.3089 | 0.5911 | 0.0018 | 0.512 |

Over the whole mesh at 300 K, with the branches numbered by frequency and the means weighted by heat capacity:

| Branch | Mean THz | Heat capacity (kJ/(m³ K)) | Mean speed (km/s) | Mean width (THz) | Particle conductivity (mW/(m K)) |
| --- | --- | --- | --- | --- | --- |
| 1 | 0.67 | 25.0 | 0.506 | 0.1186 | 25.1 |
| 2 | 0.77 | 25.0 | 0.690 | 0.1541 | 13.7 |
| 3 | 0.92 | 25.0 | 0.771 | 0.1834 | 8.1 |
| 4 | 1.04 | 25.1 | 0.683 | 0.2177 | 4.8 |
| 5 | 1.15 | 25.1 | 0.754 | 0.2344 | 6.1 |
| 6 | 1.27 | 25.1 | 0.819 | 0.1974 | 8.0 |
| 7 | 1.39 | 25.1 | 0.667 | 0.2351 | 5.0 |
| 8 | 1.47 | 25.1 | 0.563 | 0.2563 | 3.1 |
| 9 | 1.58 | 25.0 | 0.709 | 0.2407 | 3.5 |
| 10 | 1.68 | 25.0 | 0.601 | 0.2873 | 2.4 |
| 11 | 1.77 | 25.0 | 0.525 | 0.2860 | 1.9 |
| 12 | 1.85 | 25.0 | 0.551 | 0.2571 | 2.2 |
| 13 | 1.95 | 25.0 | 0.524 | 0.3332 | 1.8 |
| 14 | 2.05 | 25.0 | 0.580 | 0.3179 | 2.4 |
| 15 | 2.14 | 24.9 | 0.666 | 0.3783 | 2.5 |
| 16 | 2.25 | 24.9 | 0.581 | 0.3666 | 1.7 |
| 17 | 2.35 | 24.9 | 0.559 | 0.3347 | 1.7 |
| 18 | 2.45 | 24.9 | 0.478 | 0.3311 | 1.2 |
| 19 | 2.52 | 24.8 | 0.461 | 0.3915 | 0.9 |
| 20 | 2.59 | 24.8 | 0.431 | 0.3910 | 0.9 |
| 21 | 2.65 | 24.8 | 0.423 | 0.3600 | 0.8 |
| 22 | 2.72 | 24.8 | 0.403 | 0.3101 | 0.9 |
| 23 | 2.79 | 24.8 | 0.468 | 0.2991 | 1.2 |
| 24 | 2.86 | 24.7 | 0.499 | 0.2937 | 1.3 |
| 25 | 2.92 | 24.7 | 0.583 | 0.3128 | 1.7 |
| 26 | 3.00 | 24.7 | 0.522 | 0.3086 | 1.4 |
| 27 | 3.07 | 24.7 | 0.469 | 0.3249 | 1.1 |
| 28 | 3.15 | 24.7 | 0.457 | 0.3673 | 0.9 |
| 29 | 3.23 | 24.6 | 0.442 | 0.3655 | 0.9 |
| 30 | 3.31 | 24.6 | 0.494 | 0.3757 | 1.0 |
| 31 | 3.39 | 24.6 | 0.500 | 0.4000 | 1.0 |
| 32 | 3.46 | 24.5 | 0.412 | 0.3888 | 0.7 |
| 33 | 3.54 | 24.5 | 0.353 | 0.3487 | 0.6 |
| 34 | 3.62 | 24.5 | 0.388 | 0.3521 | 0.7 |
| 35 | 3.70 | 24.5 | 0.370 | 0.3592 | 0.6 |
| 36 | 3.76 | 24.4 | 0.277 | 0.3313 | 0.4 |
| 37 | 3.83 | 24.4 | 0.361 | 0.3806 | 0.6 |
| 38 | 3.91 | 24.4 | 0.353 | 0.3510 | 0.6 |
| 39 | 3.98 | 24.3 | 0.330 | 0.3323 | 0.5 |
| 40 | 4.08 | 24.3 | 0.325 | 0.3479 | 0.5 |
| 41 | 4.17 | 24.3 | 0.464 | 0.3763 | 1.0 |
| 42 | 4.28 | 24.2 | 0.619 | 0.4673 | 1.3 |
| 43 | 4.38 | 24.2 | 0.490 | 0.4551 | 0.9 |
| 44 | 4.47 | 24.1 | 0.459 | 0.4983 | 0.7 |
| 45 | 4.60 | 24.1 | 0.471 | 0.4803 | 0.7 |
| 46 | 4.70 | 24.0 | 0.485 | 0.4372 | 0.8 |
| 47 | 4.89 | 23.9 | 0.924 | 0.5224 | 2.5 |
| 48 | 5.20 | 23.8 | 0.525 | 0.3880 | 1.0 |
| 49 | 5.33 | 23.7 | 0.666 | 0.5325 | 1.4 |
| 50 | 5.41 | 23.7 | 0.699 | 0.4793 | 1.7 |
| 51 | 5.49 | 23.6 | 0.677 | 0.5650 | 1.4 |
| 52 | 5.59 | 23.6 | 0.642 | 0.5389 | 1.4 |
| 53 | 5.81 | 23.4 | 0.496 | 0.5761 | 0.9 |
| 54 | 5.91 | 23.4 | 0.259 | 0.5499 | 0.2 |
| 55 | 6.00 | 23.3 | 0.438 | 0.5358 | 0.6 |
| 56 | 6.14 | 23.2 | 0.770 | 0.5275 | 1.7 |
| 57 | 6.30 | 23.2 | 0.927 | 0.5917 | 2.5 |
| 58 | 6.39 | 23.1 | 0.675 | 0.5702 | 1.6 |
| 59 | 6.54 | 23.0 | 0.962 | 0.6350 | 2.7 |
| 60 | 6.75 | 22.9 | 0.606 | 0.4893 | 1.5 |
| 61 | 6.94 | 22.7 | 0.503 | 0.5344 | 0.8 |
| 62 | 7.04 | 22.7 | 0.584 | 0.5295 | 1.6 |
| 63 | 7.20 | 22.6 | 0.422 | 0.5023 | 0.5 |
| 64 | 7.41 | 22.4 | 0.540 | 0.5079 | 0.9 |
| 65 | 7.51 | 22.4 | 0.588 | 0.4869 | 1.0 |
| 66 | 7.68 | 22.2 | 0.938 | 0.4945 | 3.7 |
| 67 | 7.97 | 22.0 | 0.417 | 0.4840 | 0.5 |
| 68 | 8.15 | 21.9 | 0.398 | 0.4749 | 0.6 |
| 69 | 8.64 | 21.5 | 0.590 | 0.4803 | 1.0 |
| 70 | 8.76 | 21.4 | 0.510 | 0.4941 | 0.7 |
| 71 | 9.08 | 21.2 | 0.712 | 0.6144 | 1.2 |
| 72 | 9.37 | 21.0 | 0.612 | 0.7625 | 0.6 |
| 73 | 9.65 | 20.7 | 1.158 | 0.9000 | 1.9 |
| 74 | 10.21 | 20.3 | 1.128 | 0.9891 | 1.6 |
| 75 | 10.42 | 20.1 | 1.087 | 0.9188 | 2.4 |
| 76 | 10.95 | 19.6 | 1.069 | 1.0888 | 1.3 |
| 77 | 11.77 | 18.9 | 0.467 | 0.9328 | 0.3 |
| 78 | 12.18 | 18.5 | 1.199 | 0.9851 | 2.4 |
| 79 | 14.39 | 16.5 | 0.384 | 0.2388 | 0.8 |
| 80 | 14.53 | 16.4 | 0.306 | 0.2356 | 0.5 |
| 81 | 14.83 | 16.1 | 0.306 | 0.1935 | 0.5 |
| 82 | 15.00 | 15.9 | 0.330 | 0.1565 | 0.7 |
| 83 | 15.11 | 15.8 | 0.338 | 0.1647 | 0.7 |
| 84 | 15.26 | 15.7 | 0.508 | 0.1523 | 1.6 |
| 85 | 15.49 | 15.5 | 0.515 | 0.1506 | 1.9 |
| 86 | 15.68 | 15.3 | 0.406 | 0.1376 | 1.2 |
| 87 | 15.85 | 15.1 | 0.341 | 0.1220 | 1.1 |
| 88 | 16.00 | 15.0 | 0.368 | 0.1703 | 0.8 |
| 89 | 16.31 | 14.7 | 1.144 | 0.2189 | 8.7 |
| 90 | 16.93 | 14.1 | 0.692 | 0.2260 | 2.1 |

The heat capacity comes to 2.03 MJ/(m³ K), and the last column to 0.184 W/(m K). The mean mode moves at 0.57 km/s and has a width of 0.41 THz, against a mean spacing between branches of 17.16/90 = 0.19 THz. Weighted by the particle conductivity, the median speed is 1.16 km/s, the median lifetime 0.71 ps and the median mean free path 0.65 nm.

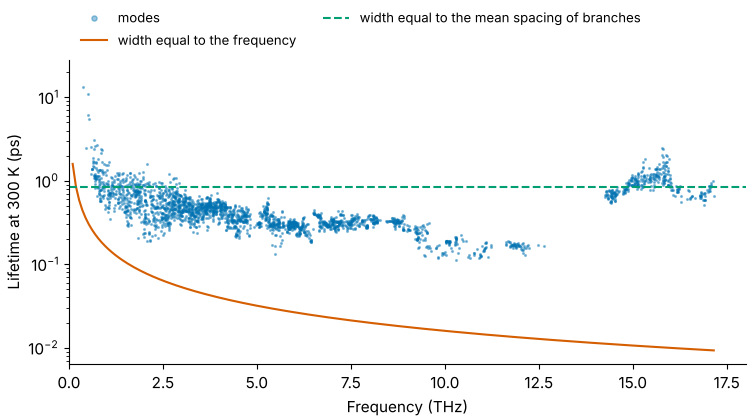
The lifetimes at 300 K of 2,500 modes of ordering F1-1, picked at random from the mesh's distinct wave vectors. Modes below the dashed line overlap their neighbours, as do some above it where branches crowd. Below the solid line a mode would hardly oscillate, and none of those drawn lies there.

#### The conductivity

Conductivities are in W/(m K). x, y and z are the Cartesian axes in which the conventional cell's unit vectors are a = (1.000, 0.000, 0.000), b = (0.367, 0.930, 0.000), c = (0.104, 0.294, 0.950).

| T (K) | xx | yy | zz | yz | xz | xy | Mean as particles | Mean between branches | Mean in total | Width ÷ frequency, capped at 100%, mean by heat capacity |
| --- | --- | --- | --- | --- | --- | --- | --- | --- | --- | --- |
| 50 | 0.923 | 1.171 | 0.641 | −0.051 | −0.013 | −0.247 | 0.777 | 0.135 | 0.912 | 2.0% |
| 100 | 0.736 | 0.983 | 0.445 | −0.024 | −0.004 | −0.289 | 0.427 | 0.294 | 0.721 | 3.9% |
| 150 | 0.701 | 0.943 | 0.421 | −0.017 | −0.002 | −0.293 | 0.314 | 0.375 | 0.688 | 5.6% |
| 200 | 0.684 | 0.916 | 0.420 | −0.014 | −0.002 | −0.285 | 0.253 | 0.420 | 0.673 | 7.2% |
| 300 | 0.658 | 0.871 | 0.422 | −0.011 | −0.002 | −0.265 | 0.184 | 0.466 | 0.651 | 10.4% |
| 400 | 0.638 | 0.835 | 0.421 | −0.009 | −0.002 | −0.247 | 0.145 | 0.487 | 0.631 | 13.6% |
| 500 | 0.620 | 0.805 | 0.419 | −0.008 | −0.003 | −0.232 | 0.118 | 0.497 | 0.615 | 16.8% |
| 600 | 0.606 | 0.780 | 0.418 | −0.007 | −0.003 | −0.220 | 0.100 | 0.501 | 0.601 | 20.0% |
| 750 | 0.588 | 0.748 | 0.415 | −0.006 | −0.003 | −0.203 | 0.081 | 0.503 | 0.584 | 24.9% |
| 900 | 0.572 | 0.722 | 0.414 | −0.005 | −0.003 | −0.189 | 0.068 | 0.501 | 0.569 | 29.7% |

At 300 K the principal values are 0.421, 0.481 and 1.05, and the terms between branches give 72% of the mean. From 300 to 600 K the mean goes as T to the power −0.11, where particles with a classical heat capacity would give −1. The value at 50 K hangs on few modes, and is the least sure.

With the heat capacity C, the mean conductivity gives the diffusivity κ/C, which sets how fast a change of temperature spreads, and the effusivity √(κC), which sets how much heat a surface takes up.

| T (K) | κ (W/(m K)) | C (MJ/(m³ K)) | Diffusivity (mm²/s) | Effusivity (W √s/(m² K)) |
| --- | --- | --- | --- | --- |
| 100 | 0.721 | 1.31 | 0.550 | 970 |
| 300 | 0.651 | 2.03 | 0.320 | 1150 |
| 600 | 0.601 | 2.20 | 0.273 | 1150 |

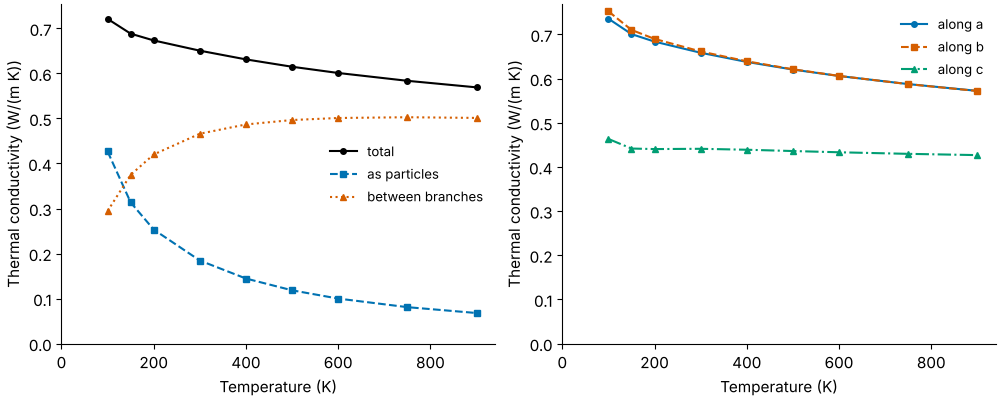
The lattice's thermal conductivity of ordering F1-1, from the first run (on a mesh, with Lorentzian lines), as the mean over directions with its two parts (left), and in total along the conventional cell's axes (right).

#### Which phonons carry it

| Frequency (THz) | Particle conductivity at 300 K (mW/(m K)) |
| --- | --- |
| 0.00 to 0.86 | 42.9 |
| 0.86 to 1.72 | 36.2 |
| 1.72 to 2.57 | 17.3 |
| 2.57 to 3.43 | 12.8 |
| 3.43 to 4.29 | 7.3 |
| 4.29 to 5.15 | 6.4 |
| 5.15 to 6.01 | 8.0 |
| 6.01 to 6.87 | 10.1 |
| 6.87 to 7.72 | 7.3 |
| 7.72 to 8.58 | 2.5 |
| 8.58 to 9.44 | 3.0 |
| 9.44 to 10.30 | 3.3 |
| 10.30 to 11.16 | 4.1 |
| 11.16 to 12.02 | 0.3 |
| 12.02 to 12.87 | 2.1 |
| 12.87 to 13.73 | 0.2 |
| 13.73 to 14.59 | 1.3 |
| 14.59 to 15.45 | 4.3 |
| 15.45 to 16.31 | 7.2 |
| 16.31 to 17.17 | 7.8 |

| Mean free path up to (nm) | Share of the particle conductivity |
| --- | --- |
| 0.12 | 1.8% |
| 0.24 | 13.6% |
| 0.48 | 39.8% |
| 0.96 | 59.1% |
| 1.9 | 72.6% |
| 3.9 | 81.4% |
| 7.7 | 84.7% |
| 15 | 92.5% |
| 31 | 96.9% |

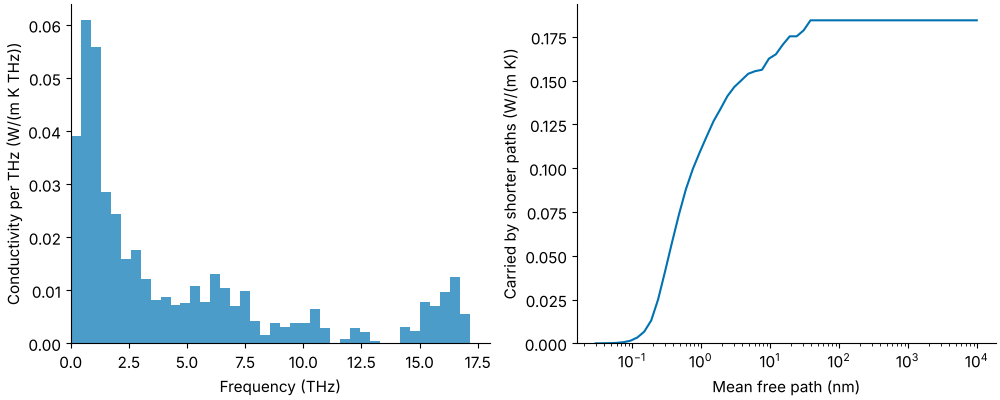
Which phonons of ordering F1-1 carry the particle part of the conductivity at 300 K, by frequency (left) and accumulated over mean free path (right). Half of it comes from under 2.3 THz, and half from paths shorter than 0.65 nm.

Walls a distance L apart add a rate of about v/L to each mode. This is the mean conductivity with them, taking the terms between branches as unchanged, beside that of an isotopically pure crystal.

| T (K) | Large crystal | L = 10 nm | L = 30 nm | L = 100 nm | L = 1,000 nm | No isotopes |
| --- | --- | --- | --- | --- | --- | --- |
| 100 | 0.721 | 0.573 | 0.631 | 0.677 | 0.715 | 0.722 |
| 300 | 0.651 | 0.621 | 0.636 | 0.645 | 0.650 | 0.651 |
| 600 | 0.601 | 0.591 | 0.596 | 0.599 | 0.601 | 0.601 |

#### Convergence

At 300 K, as means over directions in W/(m K):

| Run | Wave vectors | Range of the constants (Å) | As particles | Between branches | Total |
| --- | --- | --- | --- | --- | --- |
| Main | 196 | 5.72 | 0.184 | 0.466 | 0.651 |
| Coarser mesh | 75 | 5.72 | 0.170 | 0.463 | 0.633 |
| Coarser mesh and shorter range | 75 | 4.69 | 0.170 | 0.462 | 0.632 |

The bar below also uses the test against r²SCAN+rVV10 that was made for the thermal expansion, in which the potential's harmonic forces were 0.98 times DFT's, and its anharmonic ones 0.99 times.

The runs' differences give an error bar on the mean at 300 K. Where the finer mesh gives more, what a mesh misses is taken to go as its spacing. The particle part goes as the harmonic constants to the power 3.5, over the square of the cubic ones, and the coherence roughly as the root of the harmonic ones. Scaling each set to match DFT's forces gives the last two rows.

| Source | Arithmetic | Change (W/(m K)) |
| --- | --- | --- |
| Mesh, carried on to an endless one | (0.651 − 0.633)/(∛(196/75) − 1) | 0.048 |
| Range of the constants | 0.632 − 0.633 | −0.001 |
| The potential against DFT, in the particle part | 0.184 × (0.99²/0.98^3.5 − 1) | 0.010 |
| The potential against DFT, in the coherence | 0.466 × (1/√0.98 − 1) | 0.005 |

The root of the sum of their squares is 0.049 W/(m K).

A finite mesh misses the longest sound waves, and relaxation times treat collisions that keep the crystal momentum as if they resisted the flow. Both tend to make the value too low, and leaving out four-phonon scattering and defects makes it too high.

### Ordering F1-3

The structure (30 atoms in the primitive cell) is at rest in the potential, and its harmonic constants come from a supercell of 2250 atoms.

#### How anharmonic it is

Six supercells were drawn at each temperature from the harmonic phonons' own distribution of displacements, with zero-point motion and without modes under 0.3 THz. The measure is the rms of the force that the harmonic constants miss, over the rms of the whole force. The test's supercell is smaller than the phonons', and has harmonic constants of its own. Perturbation theory is taken here to be rough where that passes 0.4.

| T (K) | All atoms | F | K | Rb | Ag | Sn |
| --- | --- | --- | --- | --- | --- | --- |
| 100 | 0.237 | 0.232 | 0.228 | 0.277 | 0.354 | 0.236 |
| 300 | 0.451 | 0.448 | 0.420 | 0.414 | 0.721 | 0.427 |
| 600 | 0.628 | 0.632 | 0.551 | 0.614 | 0.905 | 0.532 |

#### Third-order force constants

Each atom of the primitive cell was moved by ±0.03 Å along each axis, together with each atom within 5.68 Å of it, in a supercell of 90 atoms. That took 45,504 supercells. From the force F on a third atom, Φ = −[F(+,+) − F(+,−) − F(−,+) + F(−,−)]/(4h²), where h is the step. The constants were kept for the 28,830 ordered sets of three atoms, the first in the primitive cell, that all lie within that range of one another. They should not depend on the order of the three, and averaging over the orders changed them by 0.58%. They should also sum to zero over any one atom, since moving the whole crystal costs nothing. The cut-off breaks that rule slightly, and restoring it changed them by 0.82%.

#### Widths

A mode decays into two others, or merges with one, at a rate given by the golden rule, and its width is that rate over 2π. The sum runs over a mesh of 196 wave vectors, of which 99 are distinct, with tetrahedra for the conservation of energy. Natural isotopes add a width that doesn't depend on temperature. Widths here are full widths in THz, and a lifetime is τ = 1/(2π × width). These are the optical modes at Γ. The rule fails for a mode that is wider than its frequency, and overstates the isotopes' width in a flat branch. No separate long-range electric term is added to the phonons, so the splitting of longitudinal from transverse optical modes is missing at Γ and rough near it.

| Mode | THz | Width at 100 K | 300 K | 600 K | From isotopes | Lifetime at 300 K (ps) |
| --- | --- | --- | --- | --- | --- | --- |
| 4 | 0.17 | overdamped | overdamped | overdamped | 0.0000 | overdamped |
| 5 | 0.60 | overdamped | overdamped | overdamped | 0.0001 | overdamped |
| 6 | 0.72 | 0.1318 | 0.4018 | overdamped | 0.0000 | 0.396 |
| 7 | 0.79 | 0.4600 | overdamped | overdamped | 0.0001 | overdamped |
| 8 | 1.08 | 0.1680 | 0.5165 | 1.0358 | 0.0001 | 0.308 |
| 9 | 1.17 | 0.0458 | 0.1494 | 0.3019 | 0.0001 | 1.06 |
| 10 | 1.46 | 1.3690 | overdamped | overdamped | 0.0002 | overdamped |
| 11 | 1.59 | 0.0376 | 0.1237 | 0.2501 | 0.0003 | 1.28 |
| 12 | 1.78 | 0.0439 | 0.1446 | 0.2923 | 0.0003 | 1.10 |
| 13 | 1.83 | 0.3198 | 0.9641 | overdamped | 0.0008 | 0.165 |
| 14 | 2.02 | 0.0935 | 0.2973 | 0.5994 | 0.0003 | 0.535 |
| 15 | 2.08 | 0.0298 | 0.1044 | 0.2134 | 0.0004 | 1.52 |
| 16 | 2.16 | 0.0793 | 0.2551 | 0.5145 | 0.0003 | 0.623 |
| 17 | 2.29 | 0.2824 | 0.8861 | 1.7836 | 0.0006 | 0.180 |
| 18 | 2.40 | 0.0834 | 0.2769 | 0.5622 | 0.0003 | 0.574 |
| 19 | 2.47 | 0.2356 | 0.7347 | 1.4765 | 0.0005 | 0.216 |
| 20 | 2.51 | 0.1136 | 0.3605 | 0.7262 | 0.0003 | 0.441 |
| 21 | 2.52 | 0.0509 | 0.1680 | 0.3399 | 0.0005 | 0.944 |
| 22 | 2.59 | 0.2198 | 0.6848 | 1.3767 | 0.0003 | 0.232 |
| 23 | 2.63 | 0.1337 | 0.4401 | 0.8916 | 0.0004 | 0.361 |
| 24 | 2.80 | 0.1857 | 0.6031 | 1.2209 | 0.0006 | 0.264 |
| 25 | 2.92 | 0.0982 | 0.3335 | 0.6790 | 0.0004 | 0.477 |
| 26 | 2.96 | 0.1370 | 0.4342 | 0.8750 | 0.0008 | 0.366 |
| 27 | 2.98 | 0.1078 | 0.3460 | 0.6989 | 0.0005 | 0.459 |
| 28 | 3.17 | 0.1220 | 0.3884 | 0.7825 | 0.0004 | 0.409 |
| 29 | 3.24 | 0.2162 | 0.6840 | 1.3771 | 0.0006 | 0.232 |
| 30 | 3.26 | 0.1285 | 0.4080 | 0.8225 | 0.0012 | 0.389 |
| 31 | 3.31 | 0.1485 | 0.4613 | 0.9271 | 0.0005 | 0.345 |
| 32 | 3.40 | 0.1297 | 0.4131 | 0.8327 | 0.0003 | 0.385 |
| 33 | 3.45 | 0.1292 | 0.4279 | 0.8658 | 0.0007 | 0.371 |
| 34 | 3.60 | 0.1624 | 0.5113 | 1.0288 | 0.0012 | 0.311 |
| 35 | 3.64 | 0.4089 | 1.2222 | 2.4451 | 0.0006 | 0.130 |
| 36 | 3.72 | 0.1813 | 0.5558 | 1.1155 | 0.0007 | 0.286 |
| 37 | 3.77 | 0.1122 | 0.3531 | 0.7110 | 0.0005 | 0.450 |
| 38 | 3.83 | 0.1602 | 0.4987 | 1.0029 | 0.0001 | 0.319 |
| 39 | 3.91 | 0.1370 | 0.4296 | 0.8645 | 0.0017 | 0.369 |
| 40 | 3.96 | 0.1556 | 0.4842 | 0.9735 | 0.0010 | 0.328 |
| 41 | 3.99 | 0.2072 | 0.6337 | 1.2712 | 0.0013 | 0.251 |
| 42 | 4.11 | 0.1305 | 0.4151 | 0.8377 | 0.0003 | 0.383 |
| 43 | 4.22 | 0.1601 | 0.5115 | 1.0325 | 0.0003 | 0.311 |
| 44 | 4.59 | 0.3461 | 1.0873 | 2.1924 | 0.0022 | 0.146 |
| 45 | 4.67 | 0.1614 | 0.5259 | 1.0653 | 0.0016 | 0.302 |
| 46 | 4.71 | 0.2037 | 0.6534 | 1.3207 | 0.0009 | 0.243 |
| 47 | 5.08 | 0.3054 | 0.9162 | 1.8343 | 0.0029 | 0.173 |
| 48 | 5.34 | 0.2161 | 0.6594 | 1.3238 | 0.0005 | 0.241 |
| 49 | 5.42 | 0.2053 | 0.6102 | 1.2222 | 0.0016 | 0.260 |
| 50 | 5.47 | 0.2935 | 0.8824 | 1.7698 | 0.0001 | 0.180 |
| 51 | 5.54 | 0.9020 | 2.7301 | 5.4798 | 0.0001 | 0.0583 |
| 52 | 5.68 | 0.1929 | 0.5977 | 1.2052 | 0.0006 | 0.266 |
| 53 | 5.87 | 0.1734 | 0.5477 | 1.1085 | 0.0005 | 0.290 |
| 54 | 5.92 | 0.1619 | 0.4933 | 0.9941 | 0.0004 | 0.322 |
| 55 | 5.99 | 0.1455 | 0.4524 | 0.9120 | 0.0001 | 0.352 |
| 56 | 6.05 | 0.1852 | 0.6108 | 1.2467 | 0.0008 | 0.260 |
| 57 | 6.13 | 0.2243 | 0.6963 | 1.4084 | 0.0005 | 0.228 |
| 58 | 6.28 | 0.2668 | 0.7838 | 1.5717 | 0.0008 | 0.203 |
| 59 | 6.30 | 0.3029 | 0.9062 | 1.8211 | 0.0004 | 0.176 |
| 60 | 6.72 | 0.1815 | 0.5349 | 1.0729 | 0.0014 | 0.297 |
| 61 | 6.75 | 0.1873 | 0.5431 | 1.0870 | 0.0003 | 0.293 |
| 62 | 6.80 | 0.2249 | 0.6714 | 1.3485 | 0.0011 | 0.237 |
| 63 | 7.02 | 0.3668 | 0.9859 | 1.9502 | 0.0014 | 0.161 |
| 64 | 7.04 | 0.1572 | 0.4550 | 0.9118 | 0.0003 | 0.350 |
| 65 | 7.11 | 0.1755 | 0.5160 | 1.0370 | 0.0001 | 0.308 |
| 66 | 7.30 | 0.0995 | 0.3152 | 0.6372 | 0.0000 | 0.505 |
| 67 | 8.03 | 0.1564 | 0.4274 | 0.8492 | 0.0010 | 0.372 |
| 68 | 8.21 | 0.1529 | 0.4345 | 0.8687 | 0.0004 | 0.366 |
| 69 | 8.71 | 0.1952 | 0.5600 | 1.1217 | 0.0005 | 0.284 |
| 70 | 8.81 | 0.1472 | 0.4195 | 0.8400 | 0.0001 | 0.379 |
| 71 | 9.17 | 0.1822 | 0.5343 | 1.0737 | 0.0008 | 0.297 |
| 72 | 9.22 | 0.2116 | 0.6526 | 1.3187 | 0.0012 | 0.243 |
| 73 | 9.38 | 0.3248 | 0.9162 | 1.8275 | 0.0002 | 0.174 |
| 74 | 10.07 | 0.3777 | 0.9693 | 1.9109 | 0.0000 | 0.164 |
| 75 | 10.15 | 0.3821 | 0.9963 | 1.9689 | 0.0000 | 0.160 |
| 76 | 11.23 | 0.4524 | 1.0864 | 2.1170 | 0.0000 | 0.147 |
| 77 | 11.84 | 0.5171 | 1.2233 | 2.3783 | 0.0001 | 0.130 |
| 78 | 11.94 | 0.4279 | 0.9649 | 1.8629 | 0.0000 | 0.165 |
| 79 | 14.27 | 0.1099 | 0.2380 | 0.4563 | 0.0000 | 0.669 |
| 80 | 14.41 | 0.1002 | 0.2187 | 0.4201 | 0.0053 | 0.710 |
| 81 | 14.90 | 0.1079 | 0.2662 | 0.5213 | 0.0031 | 0.591 |
| 82 | 15.04 | 0.0895 | 0.2196 | 0.4294 | 0.0029 | 0.716 |
| 83 | 15.14 | 0.1346 | 0.2865 | 0.5464 | 0.0027 | 0.550 |
| 84 | 15.23 | 0.0698 | 0.1562 | 0.3004 | 0.0025 | 1.00 |
| 85 | 15.28 | 0.0419 | 0.1048 | 0.2050 | 0.0086 | 1.40 |
| 86 | 15.60 | 0.0885 | 0.2097 | 0.4059 | 0.0014 | 0.754 |
| 87 | 15.71 | 0.0775 | 0.1824 | 0.3530 | 0.0014 | 0.866 |
| 88 | 15.85 | 0.0690 | 0.1617 | 0.3126 | 0.0025 | 0.969 |
| 89 | 15.96 | 0.0672 | 0.1532 | 0.2949 | 0.0024 | 1.02 |
| 90 | 16.89 | 0.1329 | 0.2904 | 0.5532 | 0.0018 | 0.545 |

Over the whole mesh at 300 K, with the branches numbered by frequency and the means weighted by heat capacity:

| Branch | Mean THz | Heat capacity (kJ/(m³ K)) | Mean speed (km/s) | Mean width (THz) | Particle conductivity (mW/(m K)) |
| --- | --- | --- | --- | --- | --- |
| 1 | 0.55 | 25.0 | 0.878 | overdamped | 2.3 |
| 2 | 0.72 | 25.0 | 0.672 | 0.6286 | 3.3 |
| 3 | 0.84 | 25.0 | 0.905 | 0.6864 | 4.1 |
| 4 | 0.96 | 25.1 | 0.883 | 0.6778 | 2.7 |
| 5 | 1.09 | 25.1 | 0.867 | 0.8315 | 2.5 |
| 6 | 1.22 | 25.1 | 0.891 | 0.5506 | 3.3 |
| 7 | 1.33 | 25.1 | 0.796 | 0.8437 | 2.8 |
| 8 | 1.42 | 25.0 | 0.616 | 0.7923 | 1.4 |
| 9 | 1.53 | 25.0 | 0.798 | 0.4615 | 2.6 |
| 10 | 1.64 | 25.0 | 0.596 | 0.7508 | 1.2 |
| 11 | 1.71 | 25.0 | 0.624 | 0.6900 | 1.7 |
| 12 | 1.80 | 25.0 | 0.619 | 0.5494 | 1.8 |
| 13 | 1.89 | 25.0 | 0.540 | 0.6104 | 1.1 |
| 14 | 2.01 | 24.9 | 0.540 | 0.4823 | 1.5 |
| 15 | 2.10 | 24.9 | 0.814 | 0.7188 | 2.9 |
| 16 | 2.21 | 24.9 | 0.669 | 0.6307 | 1.5 |
| 17 | 2.33 | 24.9 | 0.568 | 0.4672 | 1.5 |
| 18 | 2.43 | 24.8 | 0.469 | 0.4926 | 0.9 |
| 19 | 2.51 | 24.8 | 0.549 | 0.5694 | 1.4 |
| 20 | 2.58 | 24.8 | 0.475 | 0.5311 | 0.9 |
| 21 | 2.65 | 24.8 | 0.431 | 0.4874 | 0.7 |
| 22 | 2.71 | 24.8 | 0.432 | 0.4114 | 0.7 |
| 23 | 2.78 | 24.7 | 0.474 | 0.4709 | 0.9 |
| 24 | 2.85 | 24.7 | 0.529 | 0.5065 | 0.9 |
| 25 | 2.93 | 24.7 | 0.575 | 0.5322 | 1.0 |
| 26 | 2.99 | 24.7 | 0.518 | 0.5505 | 0.8 |
| 27 | 3.07 | 24.6 | 0.462 | 0.5114 | 0.7 |
| 28 | 3.16 | 24.6 | 0.548 | 0.6414 | 0.8 |
| 29 | 3.25 | 24.6 | 0.437 | 0.5162 | 0.6 |
| 30 | 3.31 | 24.6 | 0.406 | 0.4705 | 0.6 |
| 31 | 3.39 | 24.5 | 0.417 | 0.5597 | 0.5 |
| 32 | 3.47 | 24.5 | 0.327 | 0.5110 | 0.3 |
| 33 | 3.54 | 24.5 | 0.402 | 0.6145 | 0.5 |
| 34 | 3.61 | 24.5 | 0.331 | 0.6025 | 0.3 |
| 35 | 3.70 | 24.4 | 0.379 | 0.6190 | 0.4 |
| 36 | 3.75 | 24.4 | 0.303 | 0.5015 | 0.3 |
| 37 | 3.85 | 24.4 | 0.371 | 0.5289 | 0.4 |
| 38 | 3.91 | 24.3 | 0.357 | 0.5453 | 0.4 |
| 39 | 3.97 | 24.3 | 0.401 | 0.5766 | 0.4 |
| 40 | 4.05 | 24.3 | 0.432 | 0.5286 | 0.6 |
| 41 | 4.11 | 24.3 | 0.430 | 0.5466 | 0.5 |
| 42 | 4.28 | 24.2 | 0.913 | 1.0863 | 1.2 |
| 43 | 4.38 | 24.1 | 0.585 | 0.6822 | 0.8 |
| 44 | 4.49 | 24.1 | 0.665 | 1.2994 | 0.8 |
| 45 | 4.58 | 24.1 | 0.412 | 1.4549 | 0.2 |
| 46 | 4.67 | 24.0 | 0.450 | 0.7267 | 0.7 |
| 47 | 4.79 | 24.0 | 1.031 | 1.1975 | 1.4 |
| 48 | 5.12 | 23.8 | 0.457 | 0.4718 | 0.7 |
| 49 | 5.26 | 23.7 | 0.665 | 0.6423 | 1.2 |
| 50 | 5.33 | 23.7 | 0.604 | 0.5762 | 1.1 |
| 51 | 5.46 | 23.6 | 0.785 | 0.8227 | 1.7 |
| 52 | 5.52 | 23.6 | 0.722 | 0.5908 | 1.8 |
| 53 | 5.76 | 23.4 | 0.382 | 0.7007 | 0.3 |
| 54 | 5.83 | 23.4 | 0.318 | 0.6082 | 0.3 |
| 55 | 5.95 | 23.3 | 0.608 | 0.7859 | 1.1 |
| 56 | 6.15 | 23.2 | 0.859 | 0.8403 | 1.5 |
| 57 | 6.28 | 23.1 | 0.933 | 0.7740 | 1.7 |
| 58 | 6.39 | 23.1 | 0.962 | 0.9458 | 1.8 |
| 59 | 6.53 | 23.0 | 0.874 | 0.8147 | 1.7 |
| 60 | 6.76 | 22.8 | 0.505 | 0.7568 | 0.6 |
| 61 | 6.90 | 22.7 | 0.429 | 0.6468 | 0.5 |
| 62 | 7.00 | 22.7 | 0.474 | 0.6788 | 0.6 |
| 63 | 7.23 | 22.5 | 0.480 | 0.5584 | 0.6 |
| 64 | 7.43 | 22.4 | 0.658 | 0.5931 | 1.1 |
| 65 | 7.49 | 22.3 | 0.608 | 0.5498 | 1.0 |
| 66 | 7.63 | 22.2 | 0.871 | 0.6147 | 2.7 |
| 67 | 8.04 | 21.9 | 0.420 | 0.4758 | 0.6 |
| 68 | 8.16 | 21.9 | 0.390 | 0.4685 | 0.4 |
| 69 | 8.59 | 21.5 | 0.483 | 0.5162 | 0.6 |
| 70 | 8.69 | 21.5 | 0.548 | 0.5013 | 0.9 |
| 71 | 9.04 | 21.2 | 1.014 | 0.6410 | 2.2 |
| 72 | 9.37 | 20.9 | 0.746 | 0.7053 | 1.0 |
| 73 | 9.70 | 20.7 | 1.276 | 1.2559 | 1.6 |
| 74 | 10.26 | 20.2 | 0.624 | 1.0640 | 0.5 |
| 75 | 10.47 | 20.0 | 1.466 | 1.3094 | 2.4 |
| 76 | 11.13 | 19.4 | 1.032 | 1.1087 | 1.2 |
| 77 | 11.79 | 18.9 | 0.483 | 1.1009 | 0.3 |
| 78 | 12.20 | 18.5 | 1.245 | 1.1104 | 2.3 |
| 79 | 14.41 | 16.4 | 0.319 | 0.2711 | 0.5 |
| 80 | 14.53 | 16.3 | 0.394 | 0.3046 | 0.8 |
| 81 | 14.87 | 16.0 | 0.366 | 0.2748 | 0.5 |
| 82 | 15.01 | 15.9 | 0.301 | 0.2311 | 0.4 |
| 83 | 15.18 | 15.7 | 0.318 | 0.1882 | 0.5 |
| 84 | 15.32 | 15.6 | 0.283 | 0.1763 | 0.5 |
| 85 | 15.45 | 15.5 | 0.320 | 0.1713 | 0.6 |
| 86 | 15.66 | 15.3 | 0.401 | 0.1893 | 0.9 |
| 87 | 15.81 | 15.1 | 0.294 | 0.1681 | 0.6 |
| 88 | 15.98 | 15.0 | 0.487 | 0.2241 | 1.1 |
| 89 | 16.31 | 14.7 | 1.163 | 0.2415 | 7.3 |
| 90 | 16.94 | 14.1 | 0.678 | 0.2377 | 1.8 |

The heat capacity comes to 2.03 MJ/(m³ K), and the last column to 0.111 W/(m K). The mean mode moves at 0.60 km/s. Weighted by the particle conductivity, the median speed is 1.12 km/s, the median lifetime 0.34 ps and the median mean free path 0.33 nm.

#### The conductivity

Conductivities are in W/(m K). x, y and z are the Cartesian axes in which the conventional cell's unit vectors are a = (1.000, −0.001, −0.001), b = (0.364, 0.931, 0.001), c = (0.122, 0.306, 0.944).

| T (K) | xx | yy | zz | yz | xz | xy | Mean as particles | Mean between branches | Mean in total | Width ÷ frequency, capped at 100%, mean by heat capacity |
| --- | --- | --- | --- | --- | --- | --- | --- | --- | --- | --- |
| 50 | 0.465 | 0.649 | 0.289 | −0.001 | 0.001 | −0.228 | 0.299 | 0.169 | 0.468 | 6.0% |
| 100 | 0.530 | 0.745 | 0.318 | −0.001 | 0.000 | −0.260 | 0.214 | 0.317 | 0.531 | 9.3% |
| 150 | 0.558 | 0.776 | 0.349 | 0.000 | 0.000 | −0.263 | 0.173 | 0.389 | 0.561 | 12.2% |
| 200 | 0.571 | 0.782 | 0.374 | 0.000 | 0.000 | −0.255 | 0.146 | 0.430 | 0.576 | 14.9% |
| 300 | 0.577 | 0.770 | 0.406 | 0.000 | −0.001 | −0.234 | 0.111 | 0.474 | 0.585 | 19.7% |
| 400 | 0.574 | 0.751 | 0.425 | 0.000 | −0.001 | −0.216 | 0.088 | 0.495 | 0.583 | 24.2% |
| 500 | 0.569 | 0.732 | 0.438 | −0.001 | −0.001 | −0.201 | 0.073 | 0.507 | 0.580 | 28.4% |
| 600 | 0.563 | 0.714 | 0.448 | −0.001 | −0.001 | −0.188 | 0.062 | 0.514 | 0.575 | 32.4% |
| 750 | 0.554 | 0.690 | 0.460 | −0.001 | −0.002 | −0.171 | 0.050 | 0.518 | 0.568 | 37.9% |
| 900 | 0.545 | 0.667 | 0.470 | −0.001 | −0.002 | −0.155 | 0.042 | 0.519 | 0.561 | 43.1% |

At 300 K the principal values are 0.406, 0.421 and 0.927, and the terms between branches give 81% of the mean. From 300 to 600 K the mean goes as T to the power −0.02, where particles with a classical heat capacity would give −1. The value at 50 K hangs on few modes, and is the least sure.

With the heat capacity C, the mean conductivity gives the diffusivity κ/C, which sets how fast a change of temperature spreads, and the effusivity √(κC), which sets how much heat a surface takes up.

| T (K) | κ (W/(m K)) | C (MJ/(m³ K)) | Diffusivity (mm²/s) | Effusivity (W √s/(m² K)) |
| --- | --- | --- | --- | --- |
| 100 | 0.531 | 1.31 | 0.404 | 840 |
| 300 | 0.585 | 2.03 | 0.288 | 1090 |
| 600 | 0.575 | 2.20 | 0.262 | 1120 |

#### Which phonons carry it

| Frequency (THz) | Particle conductivity at 300 K (mW/(m K)) |
| --- | --- |
| 0.00 to 0.86 | 9.0 |
| 0.86 to 1.72 | 17.8 |
| 1.72 to 2.58 | 14.1 |
| 2.58 to 3.44 | 8.6 |
| 3.44 to 4.30 | 5.1 |
| 4.30 to 5.16 | 5.3 |
| 5.16 to 6.02 | 7.5 |
| 6.02 to 6.88 | 7.2 |
| 6.88 to 7.74 | 6.1 |
| 7.74 to 8.60 | 1.9 |
| 8.60 to 9.46 | 4.1 |
| 9.46 to 10.32 | 2.3 |
| 10.32 to 11.18 | 2.9 |
| 11.18 to 12.04 | 0.9 |
| 12.04 to 12.90 | 2.1 |
| 12.90 to 13.76 | 0.2 |
| 13.76 to 14.62 | 1.3 |
| 14.62 to 15.48 | 2.4 |
| 15.48 to 16.34 | 5.3 |
| 16.34 to 17.20 | 6.5 |

| Mean free path up to (nm) | Share of the particle conductivity |
| --- | --- |
| 0.060 | 0.7% |
| 0.12 | 6.6% |
| 0.24 | 32.3% |
| 0.48 | 67.0% |
| 0.96 | 85.0% |
| 1.9 | 93.7% |
| 3.9 | 99.4% |

Walls a distance L apart add a rate of about v/L to each mode. This is the mean conductivity with them, taking the terms between branches as unchanged, beside that of an isotopically pure crystal.

| T (K) | Large crystal | L = 10 nm | L = 30 nm | L = 100 nm | L = 1,000 nm | No isotopes |
| --- | --- | --- | --- | --- | --- | --- |
| 100 | 0.531 | 0.503 | 0.520 | 0.527 | 0.531 | 0.532 |
| 300 | 0.585 | 0.579 | 0.583 | 0.584 | 0.585 | 0.585 |
| 600 | 0.575 | 0.573 | 0.575 | 0.575 | 0.575 | 0.575 |

#### Convergence

At 300 K, as means over directions in W/(m K):

| Run | Wave vectors | Range of the constants (Å) | As particles | Between branches | Total |
| --- | --- | --- | --- | --- | --- |
| Main | 196 | 5.68 | 0.111 | 0.474 | 0.585 |
| Coarser mesh | 75 | 5.68 | 0.101 | 0.472 | 0.573 |
| Coarser mesh and shorter range | 75 | 4.66 | 0.096 | 0.472 | 0.568 |

The potential was tested against r²SCAN+rVV10 in a cell of 30 atoms of ordering F1-3, at rest and with every atom moved at random by about 0.06 Å along each axis, one way and then the opposite way. The part of the forces that changes sign is harmonic, and the part that keeps its sign is anharmonic.

| Part | DFT's rms force (eV/Å) | The potential's over DFT's, by least squares | Rms miss |
| --- | --- | --- | --- |
| Harmonic | 0.8630 | 0.98 | 3% |
| Anharmonic | 0.3360 | 0.99 | 2% |

The runs' differences give an error bar on the mean at 300 K. Where the finer mesh gives more, what a mesh misses is taken to go as its spacing. The particle part goes as the harmonic constants to the power 3.5, over the square of the cubic ones, and the coherence roughly as the root of the harmonic ones. Scaling each set to match DFT's forces gives the last two rows.

| Source | Arithmetic | Change (W/(m K)) |
| --- | --- | --- |
| Mesh, carried on to an endless one | (0.585 − 0.573)/(∛(196/75) − 1) | 0.032 |
| Range of the constants | 0.568 − 0.573 | −0.005 |
| The potential against DFT, in the particle part | 0.111 × (0.99²/0.98^3.5 − 1) | 0.006 |
| The potential against DFT, in the coherence | 0.474 × (1/√0.98 − 1) | 0.005 |

The root of the sum of their squares is 0.033 W/(m K).

A finite mesh misses the longest sound waves, and relaxation times treat collisions that keep the crystal momentum as if they resisted the flow. Both tend to make the value too low, and leaving out four-phonon scattering and defects makes it too high.

### Ordering F1-4

The structure (30 atoms in the primitive cell) is at rest in the potential, and its harmonic constants come from a supercell of 2430 atoms.

#### How anharmonic it is

Six supercells were drawn at each temperature from the harmonic phonons' own distribution of displacements, with zero-point motion and without modes under 0.3 THz. The measure is the rms of the force that the harmonic constants miss, over the rms of the whole force. The test's supercell is smaller than the phonons', and has harmonic constants of its own. Perturbation theory is taken here to be rough where that passes 0.4.

| T (K) | All atoms | F | K | Rb | Ag | Sn |
| --- | --- | --- | --- | --- | --- | --- |
| 100 | 0.229 | 0.221 | 0.238 | 0.265 | 0.410 | 0.227 |
| 300 | 0.450 | 0.450 | 0.393 | 0.475 | 0.611 | 0.436 |
| 600 | 0.619 | 0.544 | 0.667 | 0.534 | 0.912 | 0.532 |

#### Third-order force constants

Each atom of the primitive cell was moved by ±0.03 Å along each axis, together with each atom within 5.69 Å of it, in a supercell of 90 atoms. That took 45,648 supercells. From the force F on a third atom, Φ = −[F(+,+) − F(+,−) − F(−,+) + F(−,−)]/(4h²), where h is the step. The constants were kept for the 29,046 ordered sets of three atoms, the first in the primitive cell, that all lie within that range of one another. They should not depend on the order of the three, and averaging over the orders changed them by 0.57%. They should also sum to zero over any one atom, since moving the whole crystal costs nothing. The cut-off breaks that rule slightly, and restoring it changed them by 0.82%.

#### Widths

A mode decays into two others, or merges with one, at a rate given by the golden rule, and its width is that rate over 2π. The sum runs over a mesh of 196 wave vectors, of which 99 are distinct, with tetrahedra for the conservation of energy. Natural isotopes add a width that doesn't depend on temperature. Widths here are full widths in THz, and a lifetime is τ = 1/(2π × width). These are the optical modes at Γ. The rule fails for a mode that is wider than its frequency, and overstates the isotopes' width in a flat branch. No separate long-range electric term is added to the phonons, so the splitting of longitudinal from transverse optical modes is missing at Γ and rough near it.

| Mode | THz | Width at 100 K | 300 K | 600 K | From isotopes | Lifetime at 300 K (ps) |
| --- | --- | --- | --- | --- | --- | --- |
| 4 | 0.57 | 0.0865 | 0.2759 | 0.5554 | 0.0001 | 0.577 |
| 5 | 0.63 | 0.2440 | overdamped | overdamped | 0.0000 | overdamped |
| 6 | 0.73 | 0.0921 | 0.2875 | 0.5778 | 0.0000 | 0.553 |
| 7 | 0.91 | 0.1772 | 0.5487 | overdamped | 0.0001 | 0.290 |
| 8 | 1.06 | 0.1547 | 0.4784 | 0.9598 | 0.0000 | 0.333 |
| 9 | 1.19 | 0.0965 | 0.3150 | 0.6357 | 0.0001 | 0.505 |
| 10 | 1.50 | 0.1339 | 0.4215 | 0.8479 | 0.0002 | 0.377 |
| 11 | 1.58 | 0.0465 | 0.1528 | 0.3087 | 0.0001 | 1.04 |
| 12 | 1.70 | 0.0803 | 0.2593 | 0.5227 | 0.0004 | 0.613 |
| 13 | 1.79 | 0.1999 | 0.6067 | 1.2152 | 0.0009 | 0.262 |
| 14 | 2.00 | 0.0486 | 0.1650 | 0.3356 | 0.0005 | 0.962 |
| 15 | 2.09 | 0.0296 | 0.1027 | 0.2096 | 0.0004 | 1.54 |
| 16 | 2.17 | 0.2716 | 0.8567 | 1.7235 | 0.0002 | 0.186 |
| 17 | 2.34 | 0.1716 | 0.5548 | 1.1206 | 0.0002 | 0.287 |
| 18 | 2.40 | 0.1475 | 0.4853 | 0.9841 | 0.0003 | 0.328 |
| 19 | 2.44 | 0.0575 | 0.1899 | 0.3846 | 0.0005 | 0.836 |
| 20 | 2.51 | 0.2519 | 0.7916 | 1.5932 | 0.0002 | 0.201 |
| 21 | 2.55 | 0.1277 | 0.4045 | 0.8153 | 0.0006 | 0.393 |
| 22 | 2.61 | 0.1627 | 0.5183 | 1.0443 | 0.0004 | 0.307 |
| 23 | 2.66 | 0.2269 | 0.6994 | 1.4041 | 0.0005 | 0.227 |
| 24 | 2.72 | 0.0924 | 0.3143 | 0.6398 | 0.0005 | 0.506 |
| 25 | 2.82 | 0.0998 | 0.3397 | 0.6934 | 0.0007 | 0.468 |
| 26 | 2.93 | 0.1106 | 0.3561 | 0.7191 | 0.0006 | 0.446 |
| 27 | 2.97 | 0.1223 | 0.3830 | 0.7705 | 0.0004 | 0.415 |
| 28 | 3.08 | 0.0794 | 0.2585 | 0.5229 | 0.0008 | 0.614 |
| 29 | 3.18 | 0.1377 | 0.4335 | 0.8726 | 0.0005 | 0.367 |
| 30 | 3.23 | 0.1092 | 0.3506 | 0.7076 | 0.0006 | 0.453 |
| 31 | 3.26 | 0.1461 | 0.4651 | 0.9374 | 0.0004 | 0.342 |
| 32 | 3.43 | 0.1013 | 0.3237 | 0.6527 | 0.0006 | 0.491 |
| 33 | 3.52 | 0.1190 | 0.3804 | 0.7676 | 0.0004 | 0.418 |
| 34 | 3.61 | 0.1441 | 0.4423 | 0.8880 | 0.0012 | 0.359 |
| 35 | 3.66 | 0.1104 | 0.3593 | 0.7264 | 0.0008 | 0.442 |
| 36 | 3.69 | 0.0889 | 0.2911 | 0.5888 | 0.0002 | 0.546 |
| 37 | 3.74 | 0.1319 | 0.4232 | 0.8539 | 0.0004 | 0.376 |
| 38 | 3.88 | 0.1412 | 0.4421 | 0.8901 | 0.0005 | 0.360 |
| 39 | 3.92 | 0.0909 | 0.2850 | 0.5739 | 0.0006 | 0.557 |
| 40 | 4.00 | 0.1246 | 0.3939 | 0.7940 | 0.0013 | 0.403 |
| 41 | 4.04 | 0.1085 | 0.3482 | 0.7030 | 0.0005 | 0.456 |
| 42 | 4.16 | 0.2567 | 0.7676 | 1.5379 | 0.0002 | 0.207 |
| 43 | 4.24 | 0.2295 | 0.6958 | 1.3959 | 0.0005 | 0.229 |
| 44 | 4.47 | 0.2346 | 0.7282 | 1.4663 | 0.0013 | 0.218 |
| 45 | 4.60 | 0.1516 | 0.4948 | 1.0028 | 0.0013 | 0.321 |
| 46 | 4.68 | 0.1475 | 0.4855 | 0.9852 | 0.0011 | 0.327 |
| 47 | 5.13 | 0.1416 | 0.4432 | 0.8935 | 0.0017 | 0.358 |
| 48 | 5.36 | 0.1243 | 0.3774 | 0.7582 | 0.0006 | 0.421 |
| 49 | 5.47 | 0.3013 | 0.9597 | 1.9426 | 0.0001 | 0.166 |
| 50 | 5.55 | 0.1665 | 0.5062 | 1.0179 | 0.0007 | 0.314 |
| 51 | 5.61 | 0.1949 | 0.6047 | 1.2196 | 0.0005 | 0.263 |
| 52 | 5.69 | 0.3608 | 1.0970 | 2.2060 | 0.0002 | 0.145 |
| 53 | 5.85 | 0.1952 | 0.6314 | 1.2844 | 0.0011 | 0.252 |
| 54 | 5.92 | 0.2055 | 0.6496 | 1.3165 | 0.0008 | 0.245 |
| 55 | 6.00 | 0.1994 | 0.6190 | 1.2484 | 0.0003 | 0.257 |
| 56 | 6.08 | 0.1855 | 0.5946 | 1.2071 | 0.0009 | 0.267 |
| 57 | 6.14 | 0.1742 | 0.5539 | 1.1242 | 0.0005 | 0.287 |
| 58 | 6.26 | 0.2259 | 0.6671 | 1.3383 | 0.0002 | 0.239 |
| 59 | 6.30 | 0.2031 | 0.5957 | 1.1943 | 0.0007 | 0.267 |
| 60 | 6.68 | 0.1854 | 0.5359 | 1.0717 | 0.0004 | 0.297 |
| 61 | 6.71 | 0.1817 | 0.5215 | 1.0420 | 0.0007 | 0.305 |
| 62 | 6.84 | 0.2661 | 0.8040 | 1.6164 | 0.0008 | 0.198 |
| 63 | 7.02 | 0.1632 | 0.4479 | 0.8903 | 0.0013 | 0.354 |
| 64 | 7.05 | 0.2000 | 0.5473 | 1.0881 | 0.0007 | 0.290 |
| 65 | 7.14 | 0.1859 | 0.5144 | 1.0244 | 0.0002 | 0.309 |
| 66 | 7.34 | 0.1098 | 0.3366 | 0.6781 | 0.0000 | 0.473 |
| 67 | 8.04 | 0.2048 | 0.5610 | 1.1143 | 0.0016 | 0.283 |
| 68 | 8.08 | 0.1904 | 0.5251 | 1.0444 | 0.0003 | 0.303 |
| 69 | 8.71 | 0.1853 | 0.5242 | 1.0495 | 0.0004 | 0.303 |
| 70 | 8.93 | 0.1518 | 0.4219 | 0.8428 | 0.0001 | 0.377 |
| 71 | 9.18 | 0.1838 | 0.5586 | 1.1278 | 0.0015 | 0.284 |
| 72 | 9.20 | 0.1934 | 0.5671 | 1.1393 | 0.0014 | 0.280 |
| 73 | 9.35 | 0.3687 | 1.0188 | 2.0268 | 0.0002 | 0.156 |
| 74 | 10.00 | 0.3347 | 0.8520 | 1.6788 | 0.0000 | 0.187 |
| 75 | 10.12 | 0.4391 | 1.1378 | 2.2447 | 0.0000 | 0.140 |
| 76 | 11.20 | 0.5064 | 1.1846 | 2.3012 | 0.0000 | 0.134 |
| 77 | 11.79 | 0.4120 | 0.9255 | 1.7864 | 0.0001 | 0.172 |
| 78 | 11.87 | 0.3726 | 0.8506 | 1.6451 | 0.0000 | 0.187 |
| 79 | 14.17 | 0.1045 | 0.2336 | 0.4504 | 0.0000 | 0.681 |
| 80 | 14.47 | 0.0817 | 0.1862 | 0.3602 | 0.0038 | 0.837 |
| 81 | 14.88 | 0.0939 | 0.2216 | 0.4312 | 0.0073 | 0.695 |
| 82 | 14.92 | 0.0879 | 0.2114 | 0.4124 | 0.0015 | 0.748 |
| 83 | 15.11 | 0.0954 | 0.2091 | 0.4007 | 0.0021 | 0.754 |
| 84 | 15.21 | 0.0617 | 0.1325 | 0.2534 | 0.0016 | 1.19 |
| 85 | 15.25 | 0.0368 | 0.0913 | 0.1784 | 0.0068 | 1.62 |
| 86 | 15.63 | 0.0785 | 0.1795 | 0.3457 | 0.0022 | 0.876 |
| 87 | 15.68 | 0.0666 | 0.1495 | 0.2871 | 0.0052 | 1.03 |
| 88 | 15.85 | 0.0616 | 0.1410 | 0.2716 | 0.0004 | 1.13 |
| 89 | 15.95 | 0.0656 | 0.1460 | 0.2800 | 0.0033 | 1.07 |
| 90 | 16.83 | 0.1310 | 0.2859 | 0.5444 | 0.0026 | 0.552 |

Over the whole mesh at 300 K, with the branches numbered by frequency and the means weighted by heat capacity:

| Branch | Mean THz | Heat capacity (kJ/(m³ K)) | Mean speed (km/s) | Mean width (THz) | Particle conductivity (mW/(m K)) |
| --- | --- | --- | --- | --- | --- |
| 1 | 0.59 | 25.0 | 0.549 | 0.2244 | 12.1 |
| 2 | 0.73 | 25.0 | 0.656 | 0.2175 | 9.5 |
| 3 | 0.85 | 25.0 | 0.760 | 0.2307 | 5.8 |
| 4 | 0.97 | 25.1 | 0.770 | 0.2414 | 4.6 |
| 5 | 1.11 | 25.1 | 0.890 | 0.3575 | 5.5 |
| 6 | 1.24 | 25.0 | 0.919 | 0.3165 | 5.8 |
| 7 | 1.35 | 25.0 | 0.770 | 0.3635 | 4.0 |
| 8 | 1.44 | 25.0 | 0.578 | 0.3495 | 1.8 |
| 9 | 1.55 | 25.0 | 0.731 | 0.4763 | 2.2 |
| 10 | 1.65 | 25.0 | 0.452 | 0.3994 | 1.0 |
| 11 | 1.73 | 25.0 | 0.645 | 0.3376 | 2.5 |
| 12 | 1.80 | 25.0 | 0.569 | 0.3259 | 2.1 |
| 13 | 1.91 | 24.9 | 0.569 | 0.4033 | 1.9 |
| 14 | 2.03 | 24.9 | 0.639 | 0.4294 | 1.9 |
| 15 | 2.12 | 24.9 | 0.712 | 0.4049 | 3.2 |
| 16 | 2.23 | 24.9 | 0.661 | 0.3851 | 1.9 |
| 17 | 2.33 | 24.8 | 0.534 | 0.4042 | 1.3 |
| 18 | 2.42 | 24.8 | 0.407 | 0.3824 | 0.7 |
| 19 | 2.48 | 24.8 | 0.422 | 0.3880 | 0.9 |
| 20 | 2.54 | 24.8 | 0.406 | 0.3950 | 0.7 |
| 21 | 2.60 | 24.8 | 0.482 | 0.3659 | 1.1 |
| 22 | 2.67 | 24.7 | 0.537 | 0.3778 | 1.3 |
| 23 | 2.75 | 24.7 | 0.554 | 0.3751 | 1.3 |
| 24 | 2.82 | 24.7 | 0.518 | 0.3693 | 1.2 |
| 25 | 2.89 | 24.7 | 0.530 | 0.3972 | 1.1 |
| 26 | 2.97 | 24.7 | 0.533 | 0.4259 | 1.1 |
| 27 | 3.05 | 24.6 | 0.504 | 0.4921 | 0.9 |
| 28 | 3.15 | 24.6 | 0.494 | 0.5717 | 0.7 |
| 29 | 3.23 | 24.6 | 0.450 | 0.5437 | 0.6 |
| 30 | 3.30 | 24.5 | 0.421 | 0.5412 | 0.6 |
| 31 | 3.38 | 24.5 | 0.389 | 0.4897 | 0.5 |
| 32 | 3.48 | 24.5 | 0.344 | 0.4456 | 0.4 |
| 33 | 3.55 | 24.5 | 0.332 | 0.4239 | 0.5 |
| 34 | 3.62 | 24.4 | 0.279 | 0.4024 | 0.3 |
| 35 | 3.68 | 24.4 | 0.285 | 0.3880 | 0.3 |
| 36 | 3.76 | 24.4 | 0.318 | 0.3977 | 0.4 |
| 37 | 3.84 | 24.4 | 0.346 | 0.4196 | 0.5 |
| 38 | 3.91 | 24.3 | 0.304 | 0.4069 | 0.4 |
| 39 | 3.97 | 24.3 | 0.312 | 0.4026 | 0.4 |
| 40 | 4.09 | 24.3 | 0.467 | 0.3995 | 1.0 |
| 41 | 4.16 | 24.2 | 0.428 | 0.3623 | 0.9 |
| 42 | 4.30 | 24.2 | 0.605 | 0.5286 | 1.1 |
| 43 | 4.37 | 24.1 | 0.571 | 0.5305 | 1.0 |
| 44 | 4.45 | 24.1 | 0.501 | 0.5268 | 0.8 |
| 45 | 4.58 | 24.0 | 0.511 | 0.5057 | 0.8 |
| 46 | 4.66 | 24.0 | 0.510 | 0.4355 | 0.9 |
| 47 | 4.82 | 23.9 | 0.854 | 0.5351 | 2.3 |
| 48 | 5.16 | 23.7 | 0.532 | 0.4110 | 1.0 |
| 49 | 5.29 | 23.7 | 0.686 | 0.5330 | 1.3 |
| 50 | 5.35 | 23.6 | 0.537 | 0.4649 | 1.0 |
| 51 | 5.48 | 23.6 | 0.746 | 0.5916 | 1.5 |
| 52 | 5.55 | 23.5 | 0.724 | 0.5382 | 1.7 |
| 53 | 5.77 | 23.4 | 0.473 | 0.5738 | 0.7 |
| 54 | 5.86 | 23.4 | 0.302 | 0.6123 | 0.3 |
| 55 | 5.94 | 23.3 | 0.427 | 0.5745 | 0.6 |
| 56 | 6.18 | 23.2 | 0.853 | 0.5888 | 2.4 |
| 57 | 6.31 | 23.1 | 1.008 | 0.5840 | 2.8 |
| 58 | 6.41 | 23.0 | 0.983 | 0.6376 | 2.8 |
| 59 | 6.56 | 22.9 | 0.869 | 0.6209 | 2.3 |
| 60 | 6.77 | 22.8 | 0.428 | 0.5708 | 0.6 |
| 61 | 6.90 | 22.7 | 0.478 | 0.5272 | 0.7 |
| 62 | 7.01 | 22.7 | 0.465 | 0.5903 | 0.7 |
| 63 | 7.23 | 22.5 | 0.381 | 0.4828 | 0.5 |
| 64 | 7.40 | 22.4 | 0.576 | 0.5765 | 0.9 |
| 65 | 7.47 | 22.3 | 0.555 | 0.5427 | 0.9 |
| 66 | 7.65 | 22.2 | 0.754 | 0.5027 | 2.3 |
| 67 | 8.00 | 22.0 | 0.259 | 0.5470 | 0.2 |
| 68 | 8.09 | 21.9 | 0.456 | 0.5499 | 0.6 |
| 69 | 8.60 | 21.5 | 0.624 | 0.5013 | 1.1 |
| 70 | 8.75 | 21.4 | 0.691 | 0.5241 | 1.3 |
| 71 | 9.10 | 21.1 | 0.808 | 0.6430 | 1.6 |
| 72 | 9.35 | 20.9 | 0.764 | 0.7339 | 1.0 |
| 73 | 9.66 | 20.7 | 1.104 | 1.1133 | 1.4 |
| 74 | 10.21 | 20.2 | 0.629 | 0.8464 | 0.7 |
| 75 | 10.43 | 20.0 | 1.372 | 1.0543 | 2.7 |
| 76 | 11.09 | 19.5 | 1.012 | 1.0774 | 1.2 |
| 77 | 11.73 | 18.9 | 0.472 | 0.9506 | 0.3 |
| 78 | 12.16 | 18.5 | 1.319 | 1.0194 | 2.6 |
| 79 | 14.34 | 16.5 | 0.477 | 0.2403 | 1.3 |
| 80 | 14.51 | 16.3 | 0.273 | 0.2445 | 0.3 |
| 81 | 14.85 | 16.0 | 0.283 | 0.2259 | 0.3 |
| 82 | 14.98 | 15.9 | 0.258 | 0.2118 | 0.3 |
| 83 | 15.16 | 15.7 | 0.279 | 0.1761 | 0.5 |
| 84 | 15.30 | 15.6 | 0.362 | 0.1381 | 0.9 |
| 85 | 15.45 | 15.5 | 0.410 | 0.1491 | 1.1 |
| 86 | 15.65 | 15.3 | 0.398 | 0.1557 | 1.0 |
| 87 | 15.78 | 15.2 | 0.371 | 0.1523 | 1.1 |
| 88 | 15.96 | 15.0 | 0.446 | 0.2062 | 1.0 |
| 89 | 16.24 | 14.7 | 1.147 | 0.2294 | 7.0 |
| 90 | 16.91 | 14.1 | 0.721 | 0.2314 | 2.2 |

The heat capacity comes to 2.03 MJ/(m³ K), and the last column to 0.149 W/(m K). The mean mode moves at 0.57 km/s and has a width of 0.46 THz, against a mean spacing between branches of 17.20/90 = 0.19 THz. Weighted by the particle conductivity, the median speed is 1.13 km/s, the median lifetime 0.50 ps and the median mean free path 0.49 nm.

#### The conductivity

Conductivities are in W/(m K). x, y and z are the Cartesian axes in which the conventional cell's unit vectors are a = (1.000, 0.001, 0.000), b = (0.366, 0.931, 0.000), c = (0.328, 0.004, 0.945).

| T (K) | xx | yy | zz | yz | xz | xy | Mean as particles | Mean between branches | Mean in total | Width ÷ frequency, capped at 100%, mean by heat capacity |
| --- | --- | --- | --- | --- | --- | --- | --- | --- | --- | --- |
| 50 | 0.692 | 0.858 | 0.487 | 0.025 | −0.029 | −0.317 | 0.530 | 0.149 | 0.679 | 2.8% |
| 100 | 0.625 | 0.846 | 0.404 | 0.013 | −0.014 | −0.309 | 0.324 | 0.301 | 0.625 | 5.0% |
| 150 | 0.620 | 0.851 | 0.400 | 0.009 | −0.011 | −0.302 | 0.246 | 0.378 | 0.624 | 7.0% |
| 200 | 0.617 | 0.845 | 0.406 | 0.008 | −0.009 | −0.289 | 0.202 | 0.421 | 0.622 | 9.0% |
| 300 | 0.607 | 0.819 | 0.413 | 0.006 | −0.007 | −0.264 | 0.149 | 0.465 | 0.613 | 12.8% |
| 400 | 0.596 | 0.791 | 0.415 | 0.005 | −0.006 | −0.243 | 0.117 | 0.484 | 0.601 | 16.6% |
| 500 | 0.586 | 0.766 | 0.416 | 0.004 | −0.005 | −0.227 | 0.096 | 0.493 | 0.589 | 20.3% |
| 600 | 0.576 | 0.744 | 0.417 | 0.004 | −0.004 | −0.213 | 0.081 | 0.498 | 0.579 | 24.1% |
| 750 | 0.563 | 0.715 | 0.417 | 0.003 | −0.003 | −0.195 | 0.066 | 0.500 | 0.565 | 29.6% |
| 900 | 0.552 | 0.690 | 0.418 | 0.003 | −0.003 | −0.180 | 0.055 | 0.498 | 0.554 | 35.0% |

At 300 K the principal values are 0.413, 0.430 and 0.998, and the terms between branches give 76% of the mean. From 300 to 600 K the mean goes as T to the power −0.08, where particles with a classical heat capacity would give −1. The value at 50 K hangs on few modes, and is the least sure.

With the heat capacity C, the mean conductivity gives the diffusivity κ/C, which sets how fast a change of temperature spreads, and the effusivity √(κC), which sets how much heat a surface takes up.

| T (K) | κ (W/(m K)) | C (MJ/(m³ K)) | Diffusivity (mm²/s) | Effusivity (W √s/(m² K)) |
| --- | --- | --- | --- | --- |
| 100 | 0.625 | 1.31 | 0.476 | 910 |
| 300 | 0.613 | 2.03 | 0.302 | 1120 |
| 600 | 0.579 | 2.19 | 0.264 | 1130 |

#### Which phonons carry it

| Frequency (THz) | Particle conductivity at 300 K (mW/(m K)) |
| --- | --- |
| 0.00 to 0.86 | 28.2 |
| 0.86 to 1.72 | 25.0 |
| 1.72 to 2.58 | 16.3 |
| 2.58 to 3.44 | 10.2 |
| 3.44 to 4.30 | 5.8 |
| 4.30 to 5.16 | 7.2 |
| 5.16 to 6.02 | 7.6 |
| 6.02 to 6.88 | 10.7 |
| 6.88 to 7.74 | 5.6 |
| 7.74 to 8.60 | 1.6 |
| 8.60 to 9.46 | 4.2 |
| 9.46 to 10.31 | 2.5 |
| 10.31 to 11.17 | 3.1 |
| 11.17 to 12.03 | 0.9 |
| 12.03 to 12.89 | 2.3 |
| 12.89 to 13.75 | 0.1 |
| 13.75 to 14.61 | 1.6 |
| 14.61 to 15.47 | 3.0 |
| 15.47 to 16.33 | 5.8 |
| 16.33 to 17.19 | 6.8 |

| Mean free path up to (nm) | Share of the particle conductivity |
| --- | --- |
| 0.060 | 0.3% |
| 0.12 | 2.8% |
| 0.24 | 19.3% |
| 0.48 | 49.4% |
| 0.96 | 70.2% |
| 1.9 | 83.1% |
| 3.9 | 90.8% |
| 7.7 | 94.7% |

Walls a distance L apart add a rate of about v/L to each mode. This is the mean conductivity with them, taking the terms between branches as unchanged, beside that of an isotopically pure crystal.

| T (K) | Large crystal | L = 10 nm | L = 30 nm | L = 100 nm | L = 1,000 nm | No isotopes |
| --- | --- | --- | --- | --- | --- | --- |
| 100 | 0.625 | 0.545 | 0.584 | 0.609 | 0.623 | 0.626 |
| 300 | 0.613 | 0.598 | 0.607 | 0.611 | 0.613 | 0.614 |
| 600 | 0.579 | 0.574 | 0.577 | 0.578 | 0.579 | 0.579 |

#### Convergence

At 300 K, as means over directions in W/(m K):

| Run | Wave vectors | Range of the constants (Å) | As particles | Between branches | Total |
| --- | --- | --- | --- | --- | --- |
| Main | 196 | 5.69 | 0.149 | 0.465 | 0.613 |
| Coarser mesh | 75 | 5.69 | 0.143 | 0.462 | 0.605 |
| Coarser mesh and shorter range | 75 | 4.67 | 0.137 | 0.462 | 0.599 |

The bar below also uses the test against r²SCAN+rVV10 that was made for the thermal expansion, in which the potential's harmonic forces were 0.98 times DFT's, and its anharmonic ones 0.99 times.

The runs' differences give an error bar on the mean at 300 K. Where the finer mesh gives more, what a mesh misses is taken to go as its spacing. The particle part goes as the harmonic constants to the power 3.5, over the square of the cubic ones, and the coherence roughly as the root of the harmonic ones. Scaling each set to match DFT's forces gives the last two rows.

| Source | Arithmetic | Change (W/(m K)) |
| --- | --- | --- |
| Mesh, carried on to an endless one | (0.613 − 0.605)/(∛(196/75) − 1) | 0.021 |
| Range of the constants | 0.599 − 0.605 | −0.006 |
| The potential against DFT, in the particle part | 0.149 × (0.99²/0.98^3.5 − 1) | 0.008 |
| The potential against DFT, in the coherence | 0.465 × (1/√0.98 − 1) | 0.005 |

The root of the sum of their squares is 0.024 W/(m K).

A finite mesh misses the longest sound waves, and relaxation times treat collisions that keep the crystal momentum as if they resisted the flow. Both tend to make the value too low, and leaving out four-phonon scattering and defects makes it too high.

### The polymorph's values

| T (K) | Mean over directions (W/(m K)) | Share from coherence between branches | Spread among orderings |
| --- | --- | --- | --- |
| 100 | 0.670 | 45% | 0.077 |
| 200 | 0.647 | 65% | 0.039 |
| 300 | 0.632 | 74% | 0.027 |
| 600 | 0.593 | 85% | 0.012 |
| 900 | 0.565 | 89% | 0.0057 |

At 300 K the mean is 0.63 ± 0.04 W/(m K). That bar is the mean's alone, and covers the mesh and the range of the third-order constants, and the potential's difference from DFT. It doesn't cover the harmonic supercell's size, four-phonon scattering, the shift of frequencies with temperature or defects, which may matter more.

At 300 K ordering F1-1 conducts 0.659, 0.661 and 0.441 W/(m K) along its conventional axes a, b and c. Half of its particle part comes from mean free paths under 0.65 nm, and grains of 30 nm would bring the average over the orderings down to 0.621 W/(m K).

The error bar is the weighted mean of the orderings' own, which are 0.049 for ordering F1-1, 0.033 for ordering F1-3 and 0.024 for ordering F1-4. In ordering F1-1 the modes' widths at 300 K average 10% of their frequencies, counting none as over 100%, and modes wider than their frequency hold 0.0% of the heat capacity. The theory takes the widths to be small, so the value is far rougher than its bar. In ordering F1-3 the modes' widths at 300 K average 20% of their frequencies, counting none as over 100%, and modes wider than their frequency hold 3.6% of the heat capacity. The theory takes the widths to be small, so the value is far rougher than its bar. In ordering F1-4 the modes' widths at 300 K average 13% of their frequencies, counting none as over 100%, and modes wider than their frequency hold 0.2% of the heat capacity. The theory takes the widths to be small, so the value is far rougher than its bar. In ordering F1-1 53% of the rms force at 600 K isn't harmonic, so its values at that temperature and above are rough. For K in ordering F1-1 46% of the rms force isn't harmonic at 300 K, so that element's motion is rough from there. In ordering F1-3 45% of the rms force at 300 K isn't harmonic, so its values at that temperature and above are rough. In ordering F1-4 45% of the rms force at 300 K isn't harmonic, so its values at that temperature and above are rough. For Ag in ordering F1-4 41% of the rms force isn't harmonic at 100 K, so that element's motion is rough from there. No separate long-range electric term is added to the phonons, so the splitting of longitudinal from transverse optical modes is missing at Γ and rough near it. The values are for a perfect crystal, and assume that the phase survives at each temperature.

The terms between branches here have Lorentzian lines, which overstate the pairs of modes that lie far apart in frequency. A rough test took the modes as damped oscillators instead, with 16 wave vectors, a small supercell and the widths found before. At 300 K it lowers the mean conductivity of ordering F1-1 by 5%, or 7% in the worst direction; and the mean conductivity of ordering F1-3 by 12%, or 18% in the worst direction; and the mean conductivity of ordering F1-4 by 6%, or 9% in the worst direction. So the values with Lorentzians are probably too high by about that much, which their bars don't cover.

Further known sources of error: the Lorentzian lines, which overstate the terms between branches.

## Powder patterns and thermal motion of polymorph F1

DFT here is VASP in r²SCAN+rVV10.

The phonons here are calculated in the learned interatomic potential that was used for the structure search.

A powder pattern is how a laboratory would recognise the phase. The lines' places follow from the cell by Bragg's law, λ = 2d sin θ, and their strengths from the structure factor F = Σ f·exp(−2π² g·U·g)·exp(2πi g·r), summed over the atoms. Here g is the reciprocal vector of length 1/d, r an atom's place, U its tensor of mean square displacements, and f its scattering strength. For X-rays f starts at the atomic number and falls with sin θ/λ, and for neutrons it's a fixed length, which doesn't grow with the atomic number. Both come from standard tables for neutral, natural atoms. The wavelength is set to λ = 1.5406 Å (copper Kα₁) throughout.

Polymorph F1 is an ensemble of orderings. Patterns were simulated for ordering F1-1 (P1, 30 atoms), ordering F1-3 (P1, 30 atoms) and ordering F1-4 (P1, 30 atoms), which stand for 66%, 20% and 13% of its weight at 300 K, each for itself and for any uncalculated orderings that are assigned to it. The drawn pattern is their sum with those weights. Each is a periodic ordering, so disorder within a crystal isn't included.

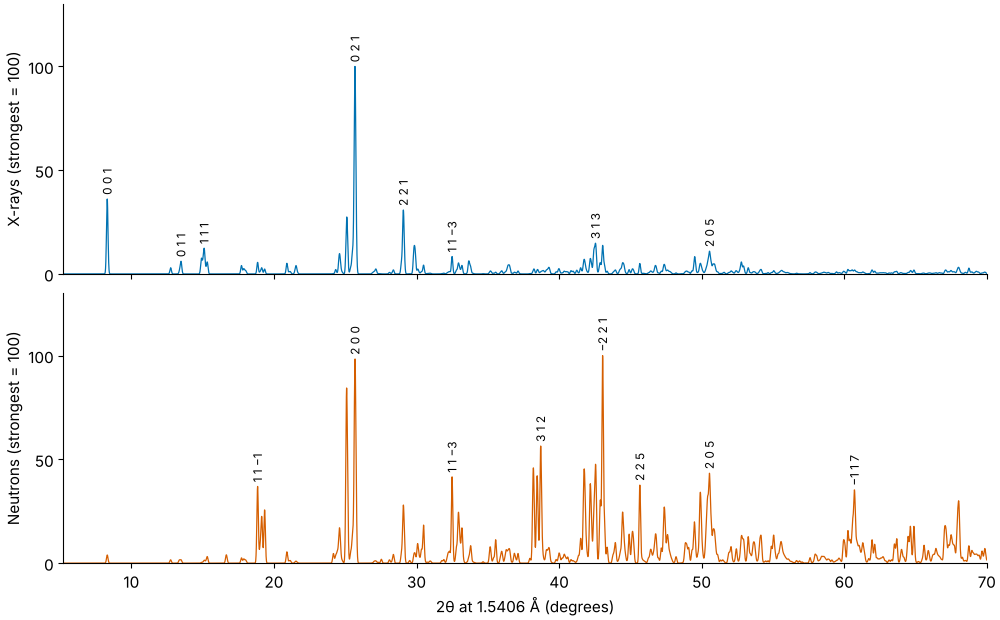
The calculated powder pattern of ordering F1-1, ordering F1-3 and ordering F1-4, added by their weights as separate crystallites, for X-rays (top) and neutrons (bottom). Lines are given a full width of 0.12°, and some strong peaks are labelled, in the conventional cell of ordering F1-1, by the reflection that adds the most at their top. Every ordering is drawn in its static cell, since not all have an expansion.

### Ordering F1-1

DFT's static cell, in P1, has a = 7.438, b = 7.440 and c = 11.196 Å, with α = 71.9°, β = 84.2° and γ = 68.7°. The thermal strain comes from the learned potential's phonons in twelve strained cells. To first order it is the elastic compliance times Σ E·γ/V, where E is a mode's energy with its zero-point part, γ its Grüneisen tensor and V the volume. At 300 K that gives 0.33%, 0.64% and 1.20% along a, b and c. The cell then has a = 7.463, b = 7.488 and c = 11.331 Å, with α = 71.2°, β = 84.1° and γ = 69.7°, which is 2.4% larger in volume. The fractional coordinates are left as DFT's.

#### Thermal motion

An atom of mass m has U = Σ E·e·e*/(m·ω²), averaged over the mesh's wave vectors and summed over the branches, where E is a mode's energy with its zero-point part and e the atom's part of its eigenvector. These come from the learned potential's harmonic phonons, on a mesh of 10×10×6. A finite mesh misses a little of the longest waves' motion. At 300 K the distinct sites have the following, in Å², with B = 8π²U for the mean.

| Element and Wyckoff letter | x | y | z | Least U | Middle | Greatest | Mean U | B |
| --- | --- | --- | --- | --- | --- | --- | --- | --- |
| F a | 0.3897 | 0.4582 | 0.8315 | 0.0171 | 0.0343 | 0.0826 | 0.0447 | 3.53 |
| F a | 0.8932 | 0.6484 | 0.4972 | 0.0108 | 0.0220 | 0.0280 | 0.0203 | 1.60 |
| F a | 0.1115 | 0.7520 | 0.6497 | 0.0158 | 0.0392 | 0.0485 | 0.0345 | 2.72 |
| F a | 0.0620 | 0.3096 | 0.4335 | 0.0134 | 0.0243 | 0.0274 | 0.0217 | 1.71 |
| F a | 0.2608 | 0.5801 | 0.4253 | 0.0136 | 0.0184 | 0.0244 | 0.0188 | 1.49 |
| F a | 0.7402 | 0.7106 | 0.1706 | 0.0138 | 0.0254 | 0.0287 | 0.0226 | 1.79 |
| F a | 0.9139 | 0.3678 | 0.1125 | 0.0111 | 0.0210 | 0.0273 | 0.0198 | 1.56 |
| F a | 0.0658 | 0.6563 | 0.9358 | 0.0163 | 0.0420 | 0.0626 | 0.0403 | 3.18 |
| F a | 0.5448 | 0.4372 | 0.1728 | 0.0144 | 0.0185 | 0.0279 | 0.0203 | 1.60 |
| F a | 0.9415 | 0.0375 | 0.7779 | 0.0171 | 0.0348 | 0.0826 | 0.0448 | 3.54 |
| F a | 0.4330 | 0.1828 | 0.5199 | 0.0118 | 0.0307 | 0.0604 | 0.0343 | 2.71 |
| F a | 0.6898 | 0.4103 | 0.6709 | 0.0173 | 0.0451 | 0.0617 | 0.0414 | 3.27 |
| F a | 0.5233 | 0.8494 | 0.4366 | 0.0134 | 0.0236 | 0.0286 | 0.0219 | 1.73 |
| F a | 0.7889 | 0.0482 | 0.4337 | 0.0144 | 0.0181 | 0.0273 | 0.0200 | 1.58 |
| F a | 0.2826 | 0.1591 | 0.1798 | 0.0131 | 0.0260 | 0.0274 | 0.0222 | 1.75 |
| F a | 0.3645 | 0.8352 | 0.0877 | 0.0121 | 0.0288 | 0.0685 | 0.0364 | 2.88 |
| F a | 0.7377 | 0.2236 | 0.9597 | 0.0164 | 0.0440 | 0.0480 | 0.0361 | 2.85 |
| F a | 0.0160 | 0.9636 | 0.1854 | 0.0133 | 0.0180 | 0.0247 | 0.0187 | 1.47 |
| K a | 0.6499 | 0.0535 | 0.2155 | 0.0150 | 0.0185 | 0.0249 | 0.0195 | 1.54 |
| K a | 0.1555 | 0.9585 | 0.4013 | 0.0149 | 0.0179 | 0.0213 | 0.0180 | 1.42 |
| Rb a | 0.1462 | 0.5571 | 0.1961 | 0.0161 | 0.0184 | 0.0195 | 0.0180 | 1.42 |
| Rb a | 0.6591 | 0.4596 | 0.4071 | 0.0167 | 0.0176 | 0.0211 | 0.0185 | 1.46 |
| Ag a | 0.1895 | 0.2283 | 0.8055 | 0.0124 | 0.0574 | 0.0897 | 0.0532 | 4.20 |
| Ag a | 0.5384 | 0.8746 | 0.8042 | 0.0151 | 0.0175 | 0.0324 | 0.0216 | 1.71 |
| Sn a | 0.2141 | 0.7787 | 0.7987 | 0.0128 | 0.0143 | 0.0187 | 0.0153 | 1.20 |
| Sn a | 0.6548 | 0.6209 | 0.0412 | 0.0106 | 0.0166 | 0.0170 | 0.0147 | 1.16 |
| Sn a | 0.1586 | 0.3954 | 0.5594 | 0.0104 | 0.0128 | 0.0166 | 0.0133 | 1.05 |
| Sn a | 0.6378 | 0.1952 | 0.8103 | 0.0129 | 0.0142 | 0.0196 | 0.0156 | 1.23 |
| Sn a | 0.1348 | 0.1309 | 0.0509 | 0.0106 | 0.0128 | 0.0167 | 0.0134 | 1.06 |
| Sn a | 0.6735 | 0.8720 | 0.5672 | 0.0107 | 0.0162 | 0.0168 | 0.0146 | 1.15 |

| T (K) | Mean U of F | Mean U of K | Mean U of Rb | Mean U of Ag | Mean U of Sn |
| --- | --- | --- | --- | --- | --- |
| 0 | 0.0056 | 0.0037 | 0.0025 | 0.0031 | 0.0017 |
| 100 | 0.0111 | 0.0071 | 0.0065 | 0.0128 | 0.0051 |
| 200 | 0.0197 | 0.0128 | 0.0123 | 0.0250 | 0.0097 |
| 300 | 0.0288 | 0.0187 | 0.0182 | 0.0374 | 0.0145 |
| 400 | 0.0380 | 0.0248 | 0.0242 | 0.0498 | 0.0192 |
| 600 | 0.0566 | 0.0370 | 0.0362 | 0.0746 | 0.0288 |
| 900 | 0.0846 | 0.0553 | 0.0543 | 0.1119 | 0.0431 |

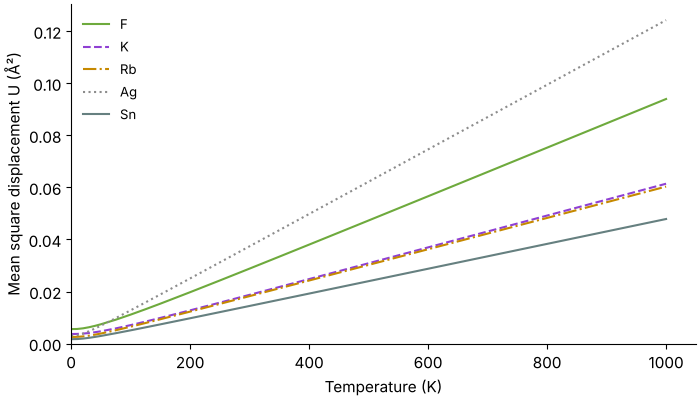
The harmonic mean square displacement along one direction in ordering F1-1, averaged over directions and over each element's atoms. What remains at 0 K is zero-point motion.

#### The strongest X-ray line, worked through

For 0 2 1, d = 3.5110 Å, so 2θ = 25.35° and sin θ/λ = 0.1424 per Å. Each element's sum is over its atoms in the calculated cell of 30, and holds their phases and thermal factors.

| Element | f (electrons) | Sum, real part | Imaginary part |
| --- | --- | --- | --- |
| F | 7.68 | 0.660 | −2.056 |
| K | 15.47 | −0.834 | 1.761 |
| Rb | 32.01 | −0.808 | 1.767 |
| Ag | 41.60 | −0.971 | 0.565 |
| Sn | 43.77 | −1.822 | 5.251 |

Adding f times each sum gives |F| = 356.2 electrons. The line's strength is |F|² times the number of equivalent reflections, 2, times the Lorentz and polarisation factor (1 + cos²2θ)/(sin²θ·cos θ) = 38.7. Neutrons have the same form without the factor 1 + cos²2θ.

#### Lines

From 2θ = 3.1° to 70°, 297 distinct reflections reach 1% of the strongest for X-rays or for neutrons. These are the 150 strongest. Reflections that overlap are listed apart.

| h k l | d (Å) | 2θ (°) | Equivalents | X-ray F (electrons) | X-ray strength (strongest = 100) | Neutron F (fm) | Neutron strength (strongest = 100) |
| --- | --- | --- | --- | --- | --- | --- | --- |
| 0 0 1 | 10.7268 | 8.24 | 2 | 93.6 | 68.7 | 4.4 | 2.6 |
| 1 0 0 | 6.9981 | 12.64 | 2 | 38.5 | 4.9 | 3.2 | 0.6 |
| 0 1 1 | 6.6639 | 13.28 | 2 | 70.7 | 15.0 | 5.4 | 1.5 |
| 1 1 0 | 5.9186 | 14.96 | 2 | 78.6 | 14.5 | 2.0 | 0.2 |
| 1 1 1 | 5.8786 | 15.06 | 2 | 106.3 | 26.1 | 5.4 | 1.2 |
| 1 0 1 | 5.8351 | 15.17 | 2 | 75.0 | 12.8 | 8.2 | 2.6 |
| 0 1 −1 | 5.0226 | 17.64 | 2 | 81.4 | 11.1 | 9.3 | 2.5 |
| 0 1 2 | 4.9981 | 17.73 | 2 | 47.3 | 3.7 | 6.5 | 1.2 |
| 1 1 −1 | 4.6861 | 18.92 | 2 | 102.3 | 15.1 | 37.8 | 35.9 |
| 1 1 2 | 4.6270 | 19.17 | 2 | 68.4 | 6.6 | 32.3 | 25.6 |
| 1 0 −2 | 4.2772 | 20.75 | 2 | 105.4 | 13.3 | 15.6 | 5.1 |
| −1 1 1 | 4.1908 | 21.18 | 2 | 63.1 | 4.6 | 4.0 | 0.3 |
| 1 −1 0 | 4.1860 | 21.21 | 2 | 63.8 | 4.7 | 4.1 | 0.3 |
| −1 1 2 | 3.6714 | 24.22 | 2 | 109.9 | 10.5 | 18.7 | 5.4 |
| 0 1 −2 | 3.6693 | 24.24 | 2 | 81.9 | 5.8 | 14.5 | 3.3 |
| 1 −1 1 | 3.6617 | 24.29 | 2 | 106.6 | 9.8 | 18.7 | 5.4 |
| 2 1 0 | 3.6383 | 24.45 | 2 | 22.7 | 0.4 | 16.0 | 3.9 |
| 0 0 3 | 3.5756 | 24.88 | 2 | 220.9 | 40.0 | 64.1 | 60.6 |
| 1 1 −2 | 3.5375 | 25.15 | 2 | 194.3 | 30.2 | 28.5 | 11.7 |
| 0 2 1 | 3.5110 | 25.35 | 2 | 356.2 | 100.0 | 48.7 | 33.8 |
| 2 0 0 | 3.4991 | 25.44 | 2 | 354.7 | 98.4 | 48.6 | 33.5 |
| 1 1 3 | 3.4951 | 25.46 | 2 | 236.2 | 43.6 | 40.9 | 23.6 |
| 2 0 1 | 3.3170 | 26.86 | 2 | 68.5 | 3.3 | 5.1 | 0.3 |
| 1 0 3 | 3.1715 | 28.11 | 2 | 82.3 | 4.3 | 16.6 | 3.2 |
| 2 2 1 | 3.0675 | 29.09 | 2 | 347.6 | 71.1 | 45.2 | 22.4 |
| −1 1 3 | 3.0314 | 29.44 | 2 | 184.1 | 19.4 | 17.1 | 3.1 |
| 1 −1 2 | 3.0223 | 29.53 | 2 | 187.7 | 20.1 | 16.0 | 2.7 |
| 2 2 0 | 2.9593 | 30.18 | 2 | 53.8 | 1.6 | 26.8 | 7.3 |
| 2 2 2 | 2.9393 | 30.39 | 2 | 145.5 | 11.4 | 42.0 | 17.8 |
| 0 1 4 | 2.8039 | 31.89 | 2 | 76.9 | 2.9 | 22.6 | 4.7 |
| 2 1 3 | 2.7774 | 32.20 | 2 | 24.0 | 0.3 | 20.3 | 3.7 |
| 1 1 −3 | 2.7559 | 32.46 | 2 | 221.2 | 22.7 | 64.5 | 37.1 |
| −2 1 1 | 2.7504 | 32.53 | 2 | 85.2 | 3.4 | 28.4 | 7.2 |
| 1 1 4 | 2.7278 | 32.81 | 2 | 156.6 | 11.1 | 43.3 | 16.4 |
| 1 −2 0 | 2.6871 | 33.32 | 2 | 84.0 | 3.1 | 25.0 | 5.3 |
| 0 0 4 | 2.6817 | 33.39 | 2 | 183.7 | 14.8 | 15.0 | 1.9 |
| −2 1 2 | 2.5890 | 34.62 | 2 | 69.0 | 1.9 | 20.8 | 3.4 |
| 1 2 4 | 2.5561 | 35.08 | 2 | 78.4 | 2.4 | 38.3 | 11.3 |
| 1 0 4 | 2.4960 | 35.95 | 2 | 47.8 | 0.8 | 21.5 | 3.4 |
| −1 1 4 | 2.4935 | 35.99 | 2 | 113.2 | 4.8 | 17.3 | 2.2 |
| 1 −1 3 | 2.4864 | 36.09 | 2 | 108.3 | 4.3 | 17.5 | 2.2 |
| −1 2 3 | 2.4651 | 36.42 | 2 | 106.1 | 4.1 | 25.6 | 4.7 |
| 1 −2 1 | 2.4651 | 36.42 | 2 | 66.5 | 1.6 | 24.1 | 4.2 |
| 1 3 0 | 2.3627 | 38.06 | 2 | 43.6 | 0.6 | 56.5 | 21.3 |
| 3 1 −1 | 2.3580 | 38.13 | 2 | 40.7 | 0.5 | 55.5 | 20.5 |
| 1 3 3 | 2.3500 | 38.27 | 2 | 64.4 | 1.3 | 66.1 | 28.8 |
| 2 3 1 | 2.3496 | 38.28 | 2 | 27.8 | 0.3 | 24.2 | 3.9 |
| 2 3 2 | 2.3437 | 38.38 | 2 | 105.0 | 3.6 | 13.2 | 1.1 |
| 2 2 −2 | 2.3430 | 38.39 | 2 | 121.7 | 4.8 | 12.6 | 1.0 |
| 2 1 4 | 2.3412 | 38.42 | 2 | 70.6 | 1.6 | 32.9 | 7.1 |
| 3 1 2 | 2.3403 | 38.43 | 2 | 67.7 | 1.5 | 67.2 | 29.6 |
| 3 2 2 | 2.2951 | 39.22 | 2 | 128.9 | 5.1 | 27.7 | 4.8 |
| 2 3 0 | 2.2495 | 40.05 | 2 | 120.2 | 4.2 | 20.7 | 2.6 |
| 0 3 0 | 2.2277 | 40.46 | 2 | 115.1 | 3.8 | 16.3 | 1.6 |
| 1 −2 2 | 2.1925 | 41.14 | 2 | 95.1 | 2.5 | 25.2 | 3.7 |
| 1 2 −3 | 2.1809 | 41.37 | 2 | 61.0 | 1.0 | 24.2 | 3.4 |
| 3 2 −1 | 2.1678 | 41.63 | 2 | 150.6 | 6.1 | 39.1 | 8.7 |
| 1 3 −1 | 2.1655 | 41.67 | 2 | 212.4 | 12.1 | 70.0 | 27.7 |
| 3 1 −2 | 2.1632 | 41.72 | 2 | 208.9 | 11.7 | 70.4 | 28.0 |
| 1 3 4 | 2.1492 | 42.01 | 2 | 244.8 | 15.8 | 64.8 | 23.5 |
| 3 0 −2 | 2.1468 | 42.05 | 2 | 128.0 | 4.3 | 15.5 | 1.3 |
| 0 0 5 | 2.1454 | 42.08 | 2 | 259.9 | 17.7 | 57.4 | 18.3 |
| 3 1 3 | 2.1405 | 42.18 | 2 | 245.3 | 15.7 | 64.4 | 23.0 |
| 2 0 −4 | 2.1386 | 42.22 | 2 | 143.0 | 5.3 | 5.5 | 0.2 |
| 0 2 −3 | 2.1362 | 42.27 | 2 | 139.9 | 5.1 | 6.3 | 0.2 |
| −2 2 1 | 2.1353 | 42.29 | 2 | 359.0 | 33.5 | 134.7 | 100.0 |
| 3 0 2 | 2.1315 | 42.37 | 2 | 96.2 | 2.4 | 28.5 | 4.5 |
| 0 2 5 | 2.1261 | 42.48 | 2 | 138.3 | 4.9 | 9.1 | 0.4 |
| 2 0 4 | 2.1185 | 42.64 | 2 | 133.8 | 4.6 | 10.9 | 0.6 |
| −2 2 2 | 2.0954 | 43.14 | 2 | 58.1 | 0.8 | 25.3 | 3.4 |
| 2 3 −1 | 2.0785 | 43.50 | 2 | 120.4 | 3.5 | 37.7 | 7.4 |
| 0 3 4 | 2.0506 | 44.13 | 2 | 119.5 | 3.4 | 40.5 | 8.4 |
| 3 3 2 | 2.0333 | 44.52 | 2 | 153.5 | 5.5 | 28.9 | 4.2 |
| 2 2 −3 | 2.0319 | 44.56 | 2 | 220.8 | 11.3 | 64.2 | 20.7 |
| 2 1 −4 | 2.0131 | 45.00 | 2 | 76.1 | 1.3 | 28.1 | 3.9 |
| 2 2 5 | 2.0062 | 45.16 | 2 | 233.3 | 12.2 | 80.7 | 32.0 |
| 2 −2 1 | 1.9818 | 45.75 | 2 | 95.7 | 2.0 | 26.2 | 3.3 |
| 3 2 −2 | 1.9795 | 45.80 | 2 | 90.6 | 1.8 | 32.1 | 5.0 |
| 3 0 3 | 1.9450 | 46.66 | 2 | 128.3 | 3.4 | 37.1 | 6.4 |
| 1 −3 0 | 1.9437 | 46.70 | 2 | 138.8 | 4.0 | 45.4 | 9.6 |
| 1 3 −2 | 1.9435 | 46.70 | 2 | 166.1 | 5.7 | 39.6 | 7.3 |
| 3 1 −3 | 1.9428 | 46.72 | 2 | 172.1 | 6.1 | 42.4 | 8.3 |
| −3 1 2 | 1.9425 | 46.73 | 2 | 148.1 | 4.6 | 47.5 | 10.4 |
| −1 3 3 | 1.9423 | 46.73 | 2 | 119.9 | 3.0 | 40.7 | 7.7 |
| 3 −1 1 | 1.9354 | 46.91 | 2 | 111.9 | 2.6 | 38.8 | 6.9 |
| 1 1 −5 | 1.8656 | 48.77 | 2 | 103.4 | 2.0 | 34.1 | 5.0 |
| 0 3 −2 | 1.8646 | 48.80 | 2 | 80.7 | 1.2 | 31.7 | 4.3 |
| 2 3 5 | 1.8599 | 48.93 | 2 | 121.7 | 2.8 | 35.5 | 5.4 |
| 3 3 −1 | 1.8553 | 49.06 | 2 | 99.2 | 1.8 | 37.0 | 5.8 |
| 1 1 6 | 1.8518 | 49.16 | 2 | 89.2 | 1.5 | 28.0 | 3.3 |
| 4 1 0 | 1.8504 | 49.20 | 2 | 64.1 | 0.8 | 27.9 | 3.3 |
| 2 4 2 | 1.8470 | 49.30 | 2 | 184.4 | 6.2 | 5.3 | 0.1 |
| 4 2 1 | 1.8418 | 49.45 | 2 | 182.1 | 6.0 | 5.1 | 0.1 |
| 2 0 −5 | 1.8370 | 49.58 | 2 | 178.3 | 5.8 | 50.6 | 10.8 |
| 3 3 4 | 1.8369 | 49.59 | 2 | 182.1 | 6.0 | 65.1 | 17.8 |
| −2 2 4 | 1.8357 | 49.62 | 2 | 92.2 | 1.5 | 46.8 | 9.2 |
| 0 2 −4 | 1.8346 | 49.65 | 2 | 182.1 | 6.0 | 51.6 | 11.2 |
| 2 −2 2 | 1.8309 | 49.76 | 2 | 88.8 | 1.4 | 47.5 | 9.4 |
| −3 1 3 | 1.8284 | 49.83 | 2 | 214.7 | 8.3 | 40.5 | 6.8 |
| 1 −3 1 | 1.8278 | 49.85 | 2 | 221.5 | 8.8 | 42.9 | 7.6 |
| 0 2 6 | 1.8267 | 49.88 | 2 | 215.6 | 8.3 | 54.7 | 12.4 |
| −1 3 4 | 1.8258 | 49.91 | 2 | 244.2 | 10.6 | 50.7 | 10.6 |
| 2 0 5 | 1.8210 | 50.05 | 2 | 216.6 | 8.3 | 54.4 | 12.2 |
| 3 −1 2 | 1.8185 | 50.12 | 2 | 251.2 | 11.2 | 53.5 | 11.8 |
| 3 2 5 | 1.7587 | 51.95 | 2 | 101.6 | 1.7 | 38.9 | 5.9 |
| 0 4 2 | 1.7555 | 52.05 | 2 | 201.8 | 6.6 | 33.9 | 4.5 |
| 4 0 0 | 1.7495 | 52.24 | 2 | 196.1 | 6.2 | 32.5 | 4.1 |
| 2 2 6 | 1.7476 | 52.31 | 2 | 208.5 | 7.0 | 26.7 | 2.7 |
| 3 1 −4 | 1.7315 | 52.83 | 2 | 95.4 | 1.4 | 38.0 | 5.5 |
| 1 3 −3 | 1.7313 | 52.84 | 2 | 100.9 | 1.6 | 40.2 | 6.1 |
| 1 3 6 | 1.7163 | 53.33 | 2 | 121.2 | 2.3 | 42.6 | 6.7 |
| 3 3 −2 | 1.7112 | 53.51 | 2 | 223.0 | 7.6 | 54.8 | 11.1 |
| 3 1 5 | 1.7106 | 53.53 | 2 | 123.3 | 2.3 | 43.8 | 7.1 |
| −3 1 4 | 1.6888 | 54.27 | 2 | 104.6 | 1.6 | 44.4 | 7.1 |
| 2 3 −3 | 1.6871 | 54.33 | 2 | 115.5 | 2.0 | 31.3 | 3.5 |
| 1 −3 2 | 1.6871 | 54.33 | 2 | 96.4 | 1.4 | 42.2 | 6.4 |
| 1 4 −1 | 1.6569 | 55.41 | 2 | 84.9 | 1.0 | 30.7 | 3.3 |
| 3 1 −5 | 1.5439 | 59.86 | 2 | 114.8 | 1.6 | 45.2 | 6.3 |
| 1 3 −4 | 1.5433 | 59.89 | 2 | 115.0 | 1.6 | 44.9 | 6.2 |
| −1 1 7 | 1.5409 | 59.99 | 2 | 138.0 | 2.2 | 68.0 | 14.3 |
| 1 −1 6 | 1.5378 | 60.12 | 2 | 140.6 | 2.3 | 67.1 | 13.9 |
| 4 4 2 | 1.5337 | 60.30 | 2 | 208.1 | 5.0 | 68.4 | 14.3 |
| 1 3 7 | 1.5303 | 60.45 | 2 | 94.8 | 1.0 | 37.2 | 4.2 |
| 3 1 6 | 1.5258 | 60.64 | 2 | 92.5 | 1.0 | 37.2 | 4.2 |
| 4 4 1 | 1.5210 | 60.85 | 2 | 114.9 | 1.5 | 65.4 | 12.9 |
| −2 2 6 | 1.5157 | 61.09 | 2 | 137.2 | 2.1 | 40.0 | 4.8 |
| 2 −2 4 | 1.5112 | 61.29 | 2 | 140.9 | 2.2 | 39.5 | 4.7 |
| 0 4 −2 | 1.4721 | 63.10 | 2 | 108.0 | 1.2 | 43.7 | 5.5 |
| 4 0 −4 | 1.4719 | 63.11 | 2 | 107.3 | 1.2 | 43.6 | 5.5 |
| 0 4 6 | 1.4655 | 63.42 | 2 | 119.8 | 1.5 | 58.6 | 9.8 |
| 4 0 4 | 1.4588 | 63.75 | 2 | 114.7 | 1.4 | 57.5 | 9.3 |
| −1 4 5 | 1.4427 | 64.54 | 2 | 81.8 | 0.7 | 40.0 | 4.4 |
| 3 5 3 | 1.4408 | 64.64 | 2 | 140.0 | 2.0 | 49.4 | 6.8 |
| 5 3 2 | 1.4373 | 64.81 | 2 | 138.1 | 1.9 | 49.8 | 6.8 |
| 4 4 −1 | 1.4161 | 65.91 | 2 | 91.2 | 0.8 | 53.9 | 7.8 |
| −3 1 6 | 1.4061 | 66.43 | 2 | 137.9 | 1.8 | 41.2 | 4.5 |
| 1 −3 4 | 1.4037 | 66.57 | 2 | 137.4 | 1.8 | 42.7 | 4.9 |
| 4 4 5 | 1.4030 | 66.60 | 2 | 31.5 | 0.1 | 54.8 | 8.0 |
| 1 5 0 | 1.4019 | 66.66 | 2 | 135.8 | 1.7 | 45.0 | 5.4 |
| −1 3 7 | 1.4017 | 66.67 | 2 | 129.3 | 1.6 | 39.9 | 4.2 |
| 5 1 −2 | 1.3991 | 66.81 | 2 | 131.9 | 1.6 | 43.6 | 5.0 |
| 3 −1 5 | 1.3963 | 66.96 | 2 | 128.0 | 1.5 | 40.2 | 4.3 |
| 4 −1 3 | 1.3960 | 66.98 | 2 | 89.0 | 0.7 | 41.1 | 4.4 |
| 1 5 5 | 1.3957 | 67.00 | 2 | 193.2 | 3.5 | 65.5 | 11.3 |
| 5 1 3 | 1.3894 | 67.34 | 2 | 197.8 | 3.6 | 66.3 | 11.5 |
| −2 4 2 | 1.3878 | 67.43 | 2 | 190.9 | 3.3 | 29.0 | 2.2 |
| 2 2 −6 | 1.3779 | 67.98 | 2 | 101.2 | 0.9 | 60.4 | 9.4 |
| 5 2 4 | 1.3695 | 68.45 | 2 | 119.6 | 1.3 | 42.6 | 4.6 |
| 2 2 8 | 1.3639 | 68.77 | 2 | 55.1 | 0.3 | 39.2 | 3.9 |
| 5 0 −2 | 1.3575 | 69.14 | 2 | 105.6 | 1.0 | 41.1 | 4.3 |

### Ordering F1-3

DFT's static cell, in P1, has a = 7.431, b = 7.440 and c = 11.240 Å, with α = 70.7°, β = 83.1° and γ = 69.0°. No thermal expansion could be calculated for it, so that cell is used, and a warm sample's lines would shift.

#### Thermal motion

An atom of mass m has U = Σ E·e·e*/(m·ω²), averaged over the mesh's wave vectors and summed over the branches, where E is a mode's energy with its zero-point part and e the atom's part of its eigenvector. These come from the learned potential's harmonic phonons, on a mesh of 10×10×6. A finite mesh misses a little of the longest waves' motion. At 300 K the distinct sites have the following, in Å², with B = 8π²U for the mean.

| Element and Wyckoff letter | x | y | z | Least U | Middle | Greatest | Mean U | B |
| --- | --- | --- | --- | --- | --- | --- | --- | --- |
| F a | 0.6173 | 0.7227 | 0.8250 | 0.0143 | 0.0363 | 0.3718 | 0.1408 | 11.12 |
| F a | 0.1092 | 0.8533 | 0.4944 | 0.0111 | 0.0234 | 0.0269 | 0.0204 | 1.61 |
| F a | 0.8961 | 0.6001 | 0.6557 | 0.0199 | 0.0447 | 0.1759 | 0.0801 | 6.33 |
| F a | 0.9418 | 0.2561 | 0.4261 | 0.0136 | 0.0248 | 0.0274 | 0.0220 | 1.73 |
| F a | 0.7410 | 0.9961 | 0.4244 | 0.0140 | 0.0191 | 0.0294 | 0.0209 | 1.65 |
| F a | 0.2169 | 0.1421 | 0.1720 | 0.0149 | 0.0189 | 0.0282 | 0.0207 | 1.63 |
| F a | 0.1106 | 0.5410 | 0.1141 | 0.0109 | 0.0235 | 0.0265 | 0.0203 | 1.60 |
| F a | 0.9265 | 0.4190 | 0.9510 | 0.0197 | 0.0443 | 0.1599 | 0.0746 | 5.89 |
| F a | 0.4830 | 0.3505 | 0.1681 | 0.0139 | 0.0250 | 0.0294 | 0.0228 | 1.80 |
| F a | 0.0632 | 0.1995 | 0.7842 | 0.0144 | 0.0368 | 0.3518 | 0.1344 | 10.61 |
| F a | 0.5749 | 0.3008 | 0.5208 | 0.0123 | 0.0325 | 0.0675 | 0.0374 | 2.96 |
| F a | 0.3047 | 0.9326 | 0.6644 | 0.0171 | 0.0420 | 0.1756 | 0.0782 | 6.18 |
| F a | 0.4811 | 0.7154 | 0.4395 | 0.0141 | 0.0250 | 0.0291 | 0.0227 | 1.80 |
| F a | 0.2135 | 0.5106 | 0.4390 | 0.0149 | 0.0195 | 0.0288 | 0.0211 | 1.66 |
| F a | 0.7425 | 0.6157 | 0.1818 | 0.0142 | 0.0189 | 0.0301 | 0.0211 | 1.67 |
| F a | 0.5776 | 0.0164 | 0.0877 | 0.0119 | 0.0326 | 0.0686 | 0.0377 | 2.98 |
| F a | 0.2681 | 0.8257 | 0.9460 | 0.0173 | 0.0421 | 0.1930 | 0.0841 | 6.64 |
| F a | 0.9435 | 0.8762 | 0.1836 | 0.0136 | 0.0247 | 0.0271 | 0.0218 | 1.72 |
| K a | 0.8498 | 0.2355 | 0.2049 | 0.0154 | 0.0191 | 0.0232 | 0.0193 | 1.52 |
| K a | 0.8473 | 0.6373 | 0.4033 | 0.0157 | 0.0190 | 0.0234 | 0.0194 | 1.53 |
| Rb a | 0.3442 | 0.1340 | 0.4037 | 0.0172 | 0.0183 | 0.0210 | 0.0188 | 1.49 |
| Rb a | 0.3458 | 0.7311 | 0.2055 | 0.0172 | 0.0179 | 0.0212 | 0.0188 | 1.48 |
| Ag a | 0.8437 | 0.9850 | 0.8041 | 0.0134 | 0.0735 | 0.1109 | 0.0660 | 5.21 |
| Ag a | 0.4752 | 0.3245 | 0.8039 | 0.0157 | 0.0170 | 0.0303 | 0.0210 | 1.66 |
| Sn a | 0.7908 | 0.4322 | 0.8044 | 0.0118 | 0.0152 | 0.0208 | 0.0159 | 1.26 |
| Sn a | 0.3326 | 0.3270 | 0.0400 | 0.0110 | 0.0171 | 0.0181 | 0.0154 | 1.22 |
| Sn a | 0.8479 | 0.0514 | 0.5574 | 0.0114 | 0.0134 | 0.0175 | 0.0141 | 1.11 |
| Sn a | 0.3719 | 0.0040 | 0.8042 | 0.0127 | 0.0159 | 0.0173 | 0.0153 | 1.21 |
| Sn a | 0.8526 | 0.8046 | 0.0507 | 0.0110 | 0.0135 | 0.0175 | 0.0140 | 1.11 |
| Sn a | 0.3302 | 0.5664 | 0.5692 | 0.0108 | 0.0172 | 0.0185 | 0.0155 | 1.22 |

| T (K) | Mean U of F | Mean U of K | Mean U of Rb | Mean U of Ag | Mean U of Sn |
| --- | --- | --- | --- | --- | --- |
| 0 | 0.0060 | 0.0037 | 0.0026 | 0.0033 | 0.0017 |
| 100 | 0.0178 | 0.0073 | 0.0067 | 0.0148 | 0.0053 |
| 200 | 0.0332 | 0.0132 | 0.0127 | 0.0291 | 0.0101 |
| 300 | 0.0490 | 0.0193 | 0.0188 | 0.0435 | 0.0150 |
| 400 | 0.0649 | 0.0256 | 0.0250 | 0.0579 | 0.0200 |
| 600 | 0.0969 | 0.0381 | 0.0374 | 0.0868 | 0.0299 |
| 900 | 0.1450 | 0.0571 | 0.0560 | 0.1301 | 0.0448 |

#### The strongest X-ray line, worked through

For 0 2 1, d = 3.4736 Å, so 2θ = 25.62° and sin θ/λ = 0.1439 per Å. Each element's sum is over its atoms in the calculated cell of 30, and holds their phases and thermal factors.

| Element | f (electrons) | Sum, real part | Imaginary part |
| --- | --- | --- | --- |
| F | 7.66 | 1.028 | 2.316 |
| K | 15.43 | −0.863 | −1.744 |
| Rb | 31.94 | −0.939 | −1.699 |
| Ag | 41.51 | −0.783 | −0.589 |
| Sn | 43.68 | −1.776 | −5.250 |

Adding f times each sum gives |F| = 348.9 electrons. The line's strength is |F|² times the number of equivalent reflections, 2, times the Lorentz and polarisation factor (1 + cos²2θ)/(sin²θ·cos θ) = 37.8. Neutrons have the same form without the factor 1 + cos²2θ.

#### Lines

From 2θ = 3.1° to 70°, 297 distinct reflections reach 1% of the strongest for X-rays or for neutrons. These are the 150 strongest. Reflections that overlap are listed apart.

| h k l | d (Å) | 2θ (°) | Equivalents | X-ray F (electrons) | X-ray strength (strongest = 100) | Neutron F (fm) | Neutron strength (strongest = 100) |
| --- | --- | --- | --- | --- | --- | --- | --- |
| 0 0 1 | 10.6064 | 8.33 | 2 | 92.3 | 69.6 | 5.1 | 3.6 |
| 1 0 0 | 6.9393 | 12.75 | 2 | 39.0 | 5.3 | 3.3 | 0.6 |
| 0 1 0 | 6.6043 | 13.40 | 2 | 46.9 | 6.9 | 4.6 | 1.1 |
| 0 1 1 | 6.6001 | 13.40 | 2 | 46.3 | 6.7 | 4.1 | 0.9 |
| 1 1 1 | 5.8886 | 15.03 | 2 | 91.9 | 20.9 | 3.2 | 0.5 |
| 1 1 0 | 5.8836 | 15.05 | 2 | 92.8 | 21.3 | 3.2 | 0.5 |
| 1 0 1 | 5.8146 | 15.23 | 2 | 58.1 | 8.1 | 6.1 | 1.6 |
| 1 0 −1 | 5.7992 | 15.27 | 2 | 59.1 | 8.4 | 6.4 | 1.7 |
| 0 0 2 | 5.3032 | 16.70 | 2 | 3.8 | 0.0 | 10.3 | 3.8 |
| 0 1 −1 | 4.9582 | 17.88 | 2 | 71.8 | 8.9 | 8.6 | 2.3 |
| 0 1 2 | 4.9530 | 17.89 | 2 | 73.2 | 9.3 | 9.2 | 2.6 |
| 1 1 2 | 4.6340 | 19.14 | 2 | 87.9 | 11.7 | 34.3 | 32.0 |
| 1 1 −1 | 4.6267 | 19.17 | 2 | 87.5 | 11.5 | 34.7 | 32.6 |
| 1 0 2 | 4.2195 | 21.04 | 2 | 62.4 | 4.8 | 9.2 | 1.9 |
| 1 0 −2 | 4.2078 | 21.10 | 2 | 63.8 | 5.0 | 9.3 | 2.0 |
| 1 −1 0 | 4.1345 | 21.48 | 2 | 66.9 | 5.3 | 5.6 | 0.7 |
| −1 1 1 | 4.1307 | 21.50 | 2 | 68.8 | 5.6 | 5.9 | 0.8 |
| 1 2 1 | 3.6772 | 24.18 | 2 | 22.0 | 0.4 | 15.8 | 4.3 |
| 1 −1 1 | 3.6233 | 24.55 | 2 | 116.2 | 12.1 | 20.5 | 7.0 |
| 0 1 −2 | 3.6225 | 24.55 | 2 | 78.6 | 5.5 | 13.2 | 2.9 |
| 0 1 3 | 3.6191 | 24.58 | 2 | 81.8 | 6.0 | 14.1 | 3.4 |
| −1 1 2 | 3.6157 | 24.60 | 2 | 111.1 | 11.0 | 19.6 | 6.4 |
| 0 0 3 | 3.5355 | 25.17 | 2 | 211.6 | 38.2 | 60.1 | 57.9 |
| 1 1 3 | 3.4906 | 25.50 | 2 | 215.2 | 38.4 | 32.9 | 16.9 |
| 1 1 −2 | 3.4853 | 25.54 | 2 | 218.1 | 39.4 | 34.3 | 18.3 |
| 0 2 1 | 3.4736 | 25.62 | 2 | 348.9 | 100.0 | 46.0 | 32.7 |
| 2 0 0 | 3.4696 | 25.65 | 2 | 347.1 | 98.7 | 45.5 | 32.0 |
| 2 2 1 | 3.0634 | 29.13 | 2 | 344.4 | 74.2 | 45.1 | 24.7 |
| 1 −1 2 | 2.9931 | 29.83 | 2 | 191.6 | 21.8 | 13.2 | 2.0 |
| −1 1 3 | 2.9860 | 29.90 | 2 | 194.5 | 22.4 | 13.3 | 2.1 |
| 2 2 2 | 2.9443 | 30.33 | 2 | 94.9 | 5.2 | 31.9 | 11.4 |
| 2 2 0 | 2.9418 | 30.36 | 2 | 98.9 | 5.6 | 33.2 | 12.3 |
| 2 1 3 | 2.7806 | 32.17 | 2 | 61.8 | 1.9 | 19.7 | 3.9 |
| 2 1 −2 | 2.7738 | 32.25 | 2 | 62.8 | 2.0 | 21.6 | 4.7 |
| 1 1 4 | 2.7180 | 32.93 | 2 | 194.2 | 18.1 | 58.3 | 32.8 |
| 2 −1 0 | 2.7156 | 32.96 | 2 | 78.9 | 3.0 | 19.5 | 3.7 |
| 1 1 −3 | 2.7146 | 32.97 | 2 | 190.4 | 17.4 | 56.2 | 30.3 |
| 0 0 4 | 2.6516 | 33.78 | 2 | 179.4 | 14.6 | 18.6 | 3.2 |
| −1 2 2 | 2.6504 | 33.79 | 2 | 88.4 | 3.6 | 23.0 | 4.8 |
| 1 2 4 | 2.5491 | 35.18 | 2 | 40.1 | 0.7 | 23.2 | 4.6 |
| 1 2 −2 | 2.5481 | 35.19 | 2 | 40.8 | 0.7 | 23.9 | 4.9 |
| 1 −1 3 | 2.4630 | 36.45 | 2 | 109.7 | 4.6 | 13.6 | 1.5 |
| −1 1 4 | 2.4574 | 36.54 | 2 | 105.5 | 4.3 | 13.9 | 1.5 |
| −1 2 3 | 2.4313 | 36.94 | 2 | 80.8 | 2.4 | 20.7 | 3.3 |
| 2 1 4 | 2.3406 | 38.43 | 2 | 55.0 | 1.0 | 24.7 | 4.4 |
| 1 3 0 | 2.3396 | 38.45 | 2 | 39.1 | 0.5 | 60.5 | 26.5 |
| 1 3 3 | 2.3394 | 38.45 | 2 | 47.2 | 0.8 | 61.8 | 27.7 |
| 3 1 2 | 2.3391 | 38.46 | 2 | 55.3 | 1.0 | 58.9 | 25.1 |
| 3 1 −1 | 2.3351 | 38.52 | 2 | 51.0 | 0.9 | 61.7 | 27.5 |
| 2 1 −3 | 2.3348 | 38.53 | 2 | 57.5 | 1.1 | 24.6 | 4.4 |
| 2 −1 2 | 2.3028 | 39.08 | 2 | 116.8 | 4.5 | 33.7 | 8.0 |
| −2 1 3 | 2.2972 | 39.18 | 2 | 105.4 | 3.6 | 23.4 | 3.8 |
| 2 3 3 | 2.2340 | 40.34 | 2 | 136.5 | 5.7 | 26.8 | 4.8 |
| 2 3 0 | 2.2329 | 40.36 | 2 | 134.6 | 5.6 | 28.2 | 5.3 |
| 3 1 3 | 2.1411 | 42.17 | 2 | 246.8 | 17.0 | 73.5 | 33.2 |
| 1 3 −1 | 2.1406 | 42.18 | 2 | 233.1 | 15.1 | 70.8 | 30.8 |
| 1 3 4 | 2.1404 | 42.19 | 2 | 234.6 | 15.3 | 70.8 | 30.8 |
| 3 1 −2 | 2.1361 | 42.28 | 2 | 246.2 | 16.8 | 69.9 | 29.9 |
| 0 0 5 | 2.1213 | 42.59 | 2 | 257.0 | 18.0 | 54.0 | 17.6 |
| 2 0 4 | 2.1097 | 42.83 | 2 | 143.8 | 5.6 | 5.5 | 0.2 |
| 0 2 −3 | 2.1088 | 42.85 | 2 | 144.8 | 5.6 | 5.5 | 0.2 |
| −2 2 1 | 2.1067 | 42.90 | 2 | 350.3 | 32.9 | 129.5 | 100.0 |
| 0 2 5 | 2.1066 | 42.90 | 2 | 141.5 | 5.4 | 3.9 | 0.1 |
| 2 0 −4 | 2.1039 | 42.95 | 2 | 138.5 | 5.1 | 5.4 | 0.2 |
| 2 −2 0 | 2.0672 | 43.75 | 2 | 66.0 | 1.1 | 30.5 | 5.3 |
| −2 2 2 | 2.0653 | 43.80 | 2 | 61.9 | 1.0 | 26.8 | 4.1 |
| 2 3 4 | 2.0591 | 43.94 | 2 | 109.3 | 3.0 | 26.2 | 3.9 |
| 0 3 −1 | 2.0336 | 44.52 | 2 | 116.2 | 3.3 | 27.3 | 4.2 |
| 3 3 2 | 2.0331 | 44.53 | 2 | 127.6 | 4.0 | 28.0 | 4.4 |
| 3 3 1 | 2.0325 | 44.54 | 2 | 128.7 | 4.1 | 27.2 | 4.1 |
| 0 3 4 | 2.0317 | 44.56 | 2 | 114.6 | 3.2 | 26.0 | 3.8 |
| 2 2 5 | 2.0064 | 45.15 | 2 | 221.2 | 11.7 | 69.0 | 26.0 |
| 2 2 −3 | 2.0033 | 45.23 | 2 | 223.2 | 11.9 | 71.4 | 27.7 |
| −2 2 3 | 1.9562 | 46.38 | 2 | 90.8 | 1.9 | 25.5 | 3.4 |
| 3 0 3 | 1.9382 | 46.84 | 2 | 98.0 | 2.1 | 28.7 | 4.2 |
| 3 0 −3 | 1.9331 | 46.97 | 2 | 100.8 | 2.2 | 33.0 | 5.6 |
| 3 1 4 | 1.9200 | 47.31 | 2 | 121.2 | 3.2 | 26.1 | 3.4 |
| 1 −3 0 | 1.9191 | 47.33 | 2 | 133.2 | 3.8 | 42.7 | 9.2 |
| 1 3 −2 | 1.9189 | 47.33 | 2 | 127.4 | 3.5 | 27.8 | 3.9 |
| 3 −1 1 | 1.9183 | 47.35 | 2 | 132.2 | 3.7 | 42.3 | 9.0 |
| −1 3 3 | 1.9173 | 47.38 | 2 | 124.0 | 3.3 | 39.6 | 7.9 |
| −3 1 2 | 1.9155 | 47.43 | 2 | 121.8 | 3.2 | 40.5 | 8.2 |
| 2 3 5 | 1.8598 | 48.94 | 2 | 107.9 | 2.3 | 32.5 | 5.0 |
| 2 3 −2 | 1.8582 | 48.98 | 2 | 110.5 | 2.4 | 30.8 | 4.5 |
| 3 3 4 | 1.8413 | 49.46 | 2 | 160.1 | 5.0 | 52.1 | 12.7 |
| 1 1 6 | 1.8403 | 49.49 | 2 | 89.1 | 1.5 | 27.2 | 3.5 |
| 3 3 −1 | 1.8390 | 49.53 | 2 | 166.1 | 5.3 | 56.0 | 14.6 |
| 1 1 −5 | 1.8386 | 49.54 | 2 | 89.0 | 1.5 | 27.7 | 3.6 |
| 2 4 2 | 1.8386 | 49.54 | 2 | 186.1 | 6.7 | 6.9 | 0.2 |
| 4 2 1 | 1.8368 | 49.59 | 2 | 172.8 | 5.8 | 4.9 | 0.1 |
| 2 0 5 | 1.8122 | 50.31 | 2 | 198.8 | 7.4 | 57.2 | 14.8 |
| 2 −2 2 | 1.8116 | 50.33 | 2 | 91.6 | 1.6 | 49.4 | 11.1 |
| 0 2 −4 | 1.8113 | 50.34 | 2 | 197.3 | 7.3 | 54.1 | 13.3 |
| 0 2 6 | 1.8095 | 50.39 | 2 | 199.8 | 7.4 | 55.2 | 13.8 |
| −2 2 4 | 1.8078 | 50.44 | 2 | 85.5 | 1.4 | 48.5 | 10.6 |
| 2 0 −5 | 1.8075 | 50.45 | 2 | 202.1 | 7.6 | 57.4 | 14.9 |
| 1 −3 1 | 1.8050 | 50.52 | 2 | 230.6 | 9.8 | 47.5 | 10.2 |
| 3 −1 2 | 1.8046 | 50.53 | 2 | 226.6 | 9.5 | 45.0 | 9.1 |
| −1 3 4 | 1.8026 | 50.60 | 2 | 233.7 | 10.1 | 47.7 | 10.2 |
| −3 1 3 | 1.8008 | 50.65 | 2 | 233.7 | 10.1 | 47.8 | 10.2 |
| 3 2 5 | 1.7617 | 51.86 | 2 | 95.3 | 1.6 | 32.2 | 4.5 |
| 3 2 −3 | 1.7578 | 51.98 | 2 | 93.3 | 1.5 | 31.3 | 4.2 |
| 2 2 6 | 1.7453 | 52.38 | 2 | 153.7 | 4.0 | 9.2 | 0.4 |
| 2 2 −4 | 1.7427 | 52.47 | 2 | 157.1 | 4.2 | 10.3 | 0.4 |
| 0 4 2 | 1.7368 | 52.66 | 2 | 190.4 | 6.1 | 30.9 | 4.0 |
| 4 0 0 | 1.7348 | 52.72 | 2 | 202.4 | 6.9 | 34.8 | 5.1 |
| 3 1 5 | 1.7096 | 53.56 | 2 | 93.3 | 1.4 | 35.5 | 5.2 |
| 1 3 −3 | 1.7083 | 53.61 | 2 | 105.7 | 1.8 | 39.4 | 6.3 |
| 1 3 6 | 1.7081 | 53.61 | 2 | 103.6 | 1.7 | 36.9 | 5.6 |
| 3 1 −4 | 1.7049 | 53.72 | 2 | 99.9 | 1.6 | 38.5 | 6.0 |
| 3 3 5 | 1.6948 | 54.07 | 2 | 160.1 | 4.1 | 38.1 | 5.9 |
| 3 3 −2 | 1.6923 | 54.15 | 2 | 154.2 | 3.8 | 34.6 | 4.8 |
| 1 −3 2 | 1.6665 | 55.06 | 2 | 88.6 | 1.2 | 38.1 | 5.7 |
| 3 −1 3 | 1.6664 | 55.07 | 2 | 84.8 | 1.1 | 36.0 | 5.1 |
| 2 3 6 | 1.6663 | 55.07 | 2 | 100.8 | 1.5 | 33.1 | 4.3 |
| 2 3 −3 | 1.6648 | 55.12 | 2 | 99.6 | 1.5 | 32.4 | 4.1 |
| −1 3 5 | 1.6638 | 55.16 | 2 | 82.9 | 1.0 | 38.2 | 5.7 |
| −3 1 4 | 1.6621 | 55.22 | 2 | 74.1 | 0.8 | 33.0 | 4.3 |
| 4 4 2 | 1.5317 | 60.39 | 2 | 212.1 | 5.6 | 74.0 | 18.6 |
| 3 1 6 | 1.5235 | 60.74 | 2 | 111.7 | 1.5 | 43.2 | 6.3 |
| 1 −1 6 | 1.5229 | 60.77 | 2 | 142.1 | 2.5 | 68.7 | 15.9 |
| 1 3 −4 | 1.5222 | 60.80 | 2 | 100.8 | 1.2 | 41.3 | 5.7 |
| 1 3 7 | 1.5221 | 60.81 | 2 | 100.7 | 1.2 | 42.3 | 6.0 |
| −1 1 7 | 1.5204 | 60.88 | 2 | 142.8 | 2.5 | 68.6 | 15.8 |
| 3 1 −5 | 1.5195 | 60.92 | 2 | 108.5 | 1.4 | 41.8 | 5.8 |
| 4 4 3 | 1.5163 | 61.06 | 2 | 64.1 | 0.5 | 48.3 | 7.8 |
| 4 4 1 | 1.5156 | 61.09 | 2 | 57.5 | 0.4 | 44.5 | 6.6 |
| 2 −2 4 | 1.4966 | 61.96 | 2 | 134.5 | 2.1 | 37.0 | 4.5 |
| −2 2 6 | 1.4930 | 62.12 | 2 | 140.2 | 2.3 | 36.9 | 4.4 |
| 4 0 4 | 1.4536 | 64.00 | 2 | 115.4 | 1.4 | 50.0 | 7.8 |
| 0 4 −2 | 1.4536 | 64.00 | 2 | 109.2 | 1.3 | 48.7 | 7.4 |
| 0 4 6 | 1.4522 | 64.07 | 2 | 104.0 | 1.2 | 47.1 | 6.9 |
| 4 0 −4 | 1.4498 | 64.19 | 2 | 113.1 | 1.4 | 51.3 | 8.2 |
| 3 5 3 | 1.4368 | 64.84 | 2 | 104.7 | 1.2 | 36.4 | 4.1 |
| 3 5 2 | 1.4367 | 64.85 | 2 | 106.5 | 1.2 | 37.5 | 4.3 |
| 5 3 2 | 1.4359 | 64.89 | 2 | 98.5 | 1.0 | 34.6 | 3.7 |
| 5 3 1 | 1.4354 | 64.91 | 2 | 103.7 | 1.1 | 36.9 | 4.2 |
| 4 4 5 | 1.4063 | 66.43 | 2 | 50.4 | 0.3 | 51.7 | 7.9 |
| 4 4 −1 | 1.4046 | 66.51 | 2 | 49.7 | 0.2 | 54.8 | 8.8 |
| 2 4 7 | 1.3896 | 67.33 | 2 | 110.7 | 1.2 | 35.3 | 3.6 |
| 3 −1 5 | 1.3873 | 67.46 | 2 | 125.4 | 1.5 | 35.6 | 3.7 |
| 1 5 0 | 1.3869 | 67.48 | 2 | 174.4 | 3.0 | 54.7 | 8.6 |
| 1 5 5 | 1.3864 | 67.50 | 2 | 174.2 | 2.9 | 52.6 | 8.0 |
| 5 1 3 | 1.3863 | 67.51 | 2 | 162.3 | 2.6 | 52.3 | 7.9 |
| −1 3 7 | 1.3846 | 67.60 | 2 | 120.1 | 1.4 | 33.9 | 3.3 |
| 5 1 −2 | 1.3839 | 67.64 | 2 | 170.0 | 2.8 | 55.9 | 9.0 |
| −3 1 6 | 1.3834 | 67.67 | 2 | 120.4 | 1.4 | 35.9 | 3.7 |
| −4 2 1 | 1.3686 | 68.51 | 2 | 191.7 | 3.5 | 26.9 | 2.1 |
| 2 2 8 | 1.3590 | 69.06 | 2 | 79.9 | 0.6 | 48.9 | 6.7 |
| 2 2 −6 | 1.3573 | 69.16 | 2 | 76.6 | 0.5 | 47.3 | 6.3 |

### Ordering F1-4

DFT's static cell, in P1, has a = 7.439, b = 7.464 and c = 11.252 Å, with α = 82.5°, β = 70.8° and γ = 68.4°. The thermal strain comes from the learned potential's phonons in twelve strained cells. To first order it is the elastic compliance times Σ E·γ/V, where E is a mode's energy with its zero-point part, γ its Grüneisen tensor and V the volume. At 300 K that gives 1.13%, 1.44% and 1.23% along a, b and c. The cell then has a = 7.524, b = 7.571 and c = 11.391 Å, with α = 82.6°, β = 69.9° and γ = 68.2°, which is 3.2% larger in volume. The fractional coordinates are left as DFT's.

#### Thermal motion

An atom of mass m has U = Σ E·e·e*/(m·ω²), averaged over the mesh's wave vectors and summed over the branches, where E is a mode's energy with its zero-point part and e the atom's part of its eigenvector. These come from the learned potential's harmonic phonons, on a mesh of 10×10×6. A finite mesh misses a little of the longest waves' motion. At 300 K the distinct sites have the following, in Å², with B = 8π²U for the mean.

| Element and Wyckoff letter | x | y | z | Least U | Middle | Greatest | Mean U | B |
| --- | --- | --- | --- | --- | --- | --- | --- | --- |
| F a | 0.5441 | 0.5858 | 0.1570 | 0.0165 | 0.0373 | 0.1211 | 0.0583 | 4.60 |
| F a | 0.3211 | 0.0851 | 0.5047 | 0.0106 | 0.0232 | 0.0269 | 0.0202 | 1.60 |
| F a | 0.2742 | 0.8648 | 0.3322 | 0.0165 | 0.0408 | 0.0864 | 0.0479 | 3.78 |
| F a | 0.6608 | 0.9879 | 0.5652 | 0.0143 | 0.0186 | 0.0284 | 0.0204 | 1.61 |
| F a | 0.4660 | 0.7152 | 0.5704 | 0.0135 | 0.0253 | 0.0259 | 0.0215 | 1.70 |
| F a | 0.2905 | 0.2596 | 0.8275 | 0.0141 | 0.0240 | 0.0294 | 0.0225 | 1.78 |
| F a | 0.6333 | 0.0839 | 0.8857 | 0.0107 | 0.0229 | 0.0277 | 0.0205 | 1.62 |
| F a | 0.3369 | 0.9320 | 0.0578 | 0.0161 | 0.0404 | 0.0749 | 0.0438 | 3.46 |
| F a | 0.5588 | 0.4532 | 0.8270 | 0.0148 | 0.0181 | 0.0301 | 0.0210 | 1.66 |
| F a | 0.9553 | 0.0474 | 0.2353 | 0.0161 | 0.0368 | 0.1356 | 0.0628 | 4.96 |
| F a | 0.8786 | 0.6361 | 0.4763 | 0.0118 | 0.0307 | 0.0650 | 0.0358 | 2.83 |
| F a | 0.5790 | 0.3009 | 0.3415 | 0.0200 | 0.0512 | 0.0629 | 0.0447 | 3.53 |
| F a | 0.1859 | 0.4534 | 0.5688 | 0.0146 | 0.0176 | 0.0285 | 0.0202 | 1.60 |
| F a | 0.9204 | 0.2618 | 0.5650 | 0.0144 | 0.0240 | 0.0302 | 0.0229 | 1.80 |
| F a | 0.8387 | 0.7146 | 0.8222 | 0.0135 | 0.0253 | 0.0264 | 0.0217 | 1.72 |
| F a | 0.1603 | 0.6304 | 0.9142 | 0.0118 | 0.0316 | 0.0639 | 0.0358 | 2.82 |
| F a | 0.7818 | 0.2379 | 0.0487 | 0.0203 | 0.0533 | 0.0733 | 0.0490 | 3.87 |
| F a | 0.0360 | 0.9822 | 0.8197 | 0.0141 | 0.0184 | 0.0266 | 0.0197 | 1.55 |
| K a | 0.5338 | 0.3508 | 0.6062 | 0.0148 | 0.0184 | 0.0273 | 0.0202 | 1.59 |
| K a | 0.9436 | 0.3487 | 0.7880 | 0.0147 | 0.0184 | 0.0270 | 0.0201 | 1.58 |
| Rb a | 0.4447 | 0.8528 | 0.8007 | 0.0169 | 0.0180 | 0.0196 | 0.0182 | 1.43 |
| Rb a | 0.0493 | 0.8535 | 0.5879 | 0.0169 | 0.0181 | 0.0198 | 0.0182 | 1.44 |
| Ag a | 0.7394 | 0.7914 | 0.1953 | 0.0131 | 0.0651 | 0.1236 | 0.0673 | 5.31 |
| Ag a | 0.1132 | 0.4543 | 0.1956 | 0.0163 | 0.0177 | 0.0317 | 0.0219 | 1.73 |
| Sn a | 0.2168 | 0.7753 | 0.1948 | 0.0132 | 0.0155 | 0.0187 | 0.0158 | 1.25 |
| Sn a | 0.3750 | 0.3372 | 0.9593 | 0.0110 | 0.0169 | 0.0173 | 0.0151 | 1.19 |
| Sn a | 0.6152 | 0.8605 | 0.4380 | 0.0111 | 0.0130 | 0.0173 | 0.0138 | 1.09 |
| Sn a | 0.7986 | 0.3459 | 0.1959 | 0.0129 | 0.0152 | 0.0230 | 0.0170 | 1.35 |
| Sn a | 0.8639 | 0.8578 | 0.9512 | 0.0110 | 0.0130 | 0.0171 | 0.0137 | 1.08 |
| Sn a | 0.1359 | 0.3446 | 0.4342 | 0.0110 | 0.0166 | 0.0177 | 0.0151 | 1.19 |

| T (K) | Mean U of F | Mean U of K | Mean U of Rb | Mean U of Ag | Mean U of Sn |
| --- | --- | --- | --- | --- | --- |
| 0 | 0.0057 | 0.0038 | 0.0025 | 0.0033 | 0.0017 |
| 100 | 0.0124 | 0.0076 | 0.0065 | 0.0152 | 0.0053 |
| 200 | 0.0223 | 0.0137 | 0.0123 | 0.0298 | 0.0101 |
| 300 | 0.0327 | 0.0201 | 0.0182 | 0.0446 | 0.0151 |
| 400 | 0.0432 | 0.0266 | 0.0242 | 0.0594 | 0.0200 |
| 600 | 0.0644 | 0.0397 | 0.0362 | 0.0890 | 0.0300 |
| 900 | 0.0963 | 0.0594 | 0.0542 | 0.1334 | 0.0449 |

#### The strongest X-ray line, worked through

For 0 2 0, d = 3.5152 Å, so 2θ = 25.32° and sin θ/λ = 0.1422 per Å. Each element's sum is over its atoms in the calculated cell of 30, and holds their phases and thermal factors.

| Element | f (electrons) | Sum, real part | Imaginary part |
| --- | --- | --- | --- |
| F | 7.69 | 0.731 | 2.143 |
| K | 15.48 | −0.609 | −1.853 |
| Rb | 32.01 | −0.527 | −1.872 |
| Ag | 41.61 | 0.041 | −0.956 |
| Sn | 43.78 | −2.473 | −4.909 |

Adding f times each sum gives |F| = 350.8 electrons. The line's strength is |F|² times the number of equivalent reflections, 2, times the Lorentz and polarisation factor (1 + cos²2θ)/(sin²θ·cos θ) = 38.8. Neutrons have the same form without the factor 1 + cos²2θ.

#### Lines

From 2θ = 3.1° to 70°, 328 distinct reflections reach 1% of the strongest for X-rays or for neutrons. These are the 150 strongest. Reflections that overlap are listed apart.

| h k l | d (Å) | 2θ (°) | Equivalents | X-ray F (electrons) | X-ray strength (strongest = 100) | Neutron F (fm) | Neutron strength (strongest = 100) |
| --- | --- | --- | --- | --- | --- | --- | --- |
| 0 0 1 | 10.6961 | 8.26 | 2 | 95.1 | 72.5 | 4.1 | 2.4 |
| 0 1 0 | 7.0304 | 12.58 | 2 | 54.9 | 10.3 | 8.9 | 4.9 |
| 1 0 1 | 6.6667 | 13.27 | 2 | 37.8 | 4.4 | 0.2 | 0.0 |
| 1 0 0 | 6.6152 | 13.37 | 2 | 38.5 | 4.5 | 0.7 | 0.0 |
| 1 1 1 | 6.0180 | 14.71 | 2 | 90.3 | 20.4 | 3.8 | 0.7 |
| 1 1 0 | 5.9773 | 14.81 | 2 | 92.3 | 21.0 | 4.1 | 0.8 |
| 0 1 1 | 5.8775 | 15.06 | 2 | 60.2 | 8.6 | 4.3 | 0.8 |
| 0 1 −1 | 5.8724 | 15.07 | 2 | 62.7 | 9.3 | 5.5 | 1.3 |
| 1 0 2 | 5.0233 | 17.64 | 2 | 70.9 | 8.6 | 10.1 | 3.3 |
| 1 0 −1 | 4.9578 | 17.88 | 2 | 68.5 | 7.9 | 9.7 | 2.9 |
| 1 1 2 | 4.7289 | 18.75 | 2 | 90.8 | 12.5 | 36.4 | 37.7 |
| 1 1 −1 | 4.6703 | 18.99 | 2 | 87.0 | 11.2 | 34.4 | 32.9 |
| 0 1 2 | 4.2584 | 20.84 | 2 | 67.7 | 5.6 | 9.1 | 1.9 |
| 0 1 −2 | 4.2545 | 20.86 | 2 | 72.3 | 6.4 | 11.0 | 2.8 |
| 1 −1 1 | 4.1576 | 21.35 | 2 | 74.3 | 6.4 | 6.7 | 1.0 |
| 1 −1 0 | 4.1459 | 21.42 | 2 | 70.6 | 5.7 | 6.4 | 0.9 |
| 1 2 0 | 3.6863 | 24.12 | 2 | 11.4 | 0.1 | 14.5 | 3.7 |
| 1 −1 2 | 3.6513 | 24.36 | 2 | 107.1 | 10.1 | 18.6 | 5.9 |
| −1 1 1 | 3.6277 | 24.52 | 2 | 115.1 | 11.5 | 20.6 | 7.2 |
| 0 0 3 | 3.5654 | 24.95 | 2 | 215.5 | 38.9 | 62.0 | 63.0 |
| 1 1 3 | 3.5510 | 25.06 | 2 | 221.1 | 40.6 | 35.4 | 20.4 |
| 0 2 0 | 3.5152 | 25.32 | 2 | 350.8 | 100.0 | 47.3 | 35.7 |
| 1 1 −2 | 3.5096 | 25.36 | 2 | 220.0 | 39.2 | 34.3 | 18.7 |
| 2 0 1 | 3.4930 | 25.48 | 2 | 348.9 | 97.6 | 46.9 | 34.7 |
| 2 2 1 | 3.1241 | 28.55 | 2 | 340.9 | 73.2 | 44.1 | 24.6 |
| 1 −1 3 | 3.0200 | 29.55 | 2 | 191.9 | 21.6 | 14.3 | 2.4 |
| 2 2 2 | 3.0090 | 29.67 | 2 | 100.9 | 5.9 | 33.9 | 13.5 |
| −1 1 2 | 2.9978 | 29.78 | 2 | 190.1 | 20.8 | 13.2 | 2.0 |
| 2 2 0 | 2.9887 | 29.87 | 2 | 100.3 | 5.8 | 31.8 | 11.7 |
| 1 2 −2 | 2.8078 | 31.85 | 2 | 28.2 | 0.4 | 21.2 | 4.6 |
| 1 1 4 | 2.7590 | 32.42 | 2 | 185.1 | 16.4 | 53.3 | 28.3 |
| 2 −1 1 | 2.7482 | 32.56 | 2 | 108.1 | 5.6 | 29.6 | 8.7 |
| 1 1 −3 | 2.7317 | 32.76 | 2 | 186.3 | 16.3 | 56.3 | 31.1 |
| 0 0 4 | 2.6740 | 33.48 | 2 | 178.8 | 14.3 | 18.5 | 3.2 |
| 2 1 4 | 2.5953 | 34.53 | 2 | 65.0 | 1.8 | 26.1 | 6.0 |
| 1 −2 2 | 2.5747 | 34.82 | 2 | 114.8 | 5.4 | 39.5 | 13.6 |
| 2 1 −2 | 2.5580 | 35.05 | 2 | 58.5 | 1.4 | 24.3 | 5.1 |
| 0 1 4 | 2.5001 | 35.89 | 2 | 68.8 | 1.8 | 21.1 | 3.7 |
| 0 1 −4 | 2.4985 | 35.91 | 2 | 60.5 | 1.4 | 22.9 | 4.3 |
| 1 −1 4 | 2.4863 | 36.10 | 2 | 106.0 | 4.3 | 15.3 | 1.9 |
| −1 1 3 | 2.4690 | 36.36 | 2 | 109.6 | 4.5 | 13.8 | 1.5 |
| −2 1 1 | 2.4345 | 36.89 | 2 | 86.4 | 2.7 | 25.9 | 5.2 |
| 2 3 1 | 2.4014 | 37.42 | 2 | 61.3 | 1.3 | 23.6 | 4.2 |
| 1 3 2 | 2.3817 | 37.74 | 2 | 32.2 | 0.4 | 58.0 | 25.4 |
| 1 2 4 | 2.3778 | 37.80 | 2 | 62.0 | 1.3 | 30.1 | 6.8 |
| 3 1 3 | 2.3744 | 37.86 | 2 | 46.4 | 0.7 | 62.0 | 28.8 |
| 1 3 −1 | 2.3731 | 37.88 | 2 | 53.4 | 1.0 | 62.6 | 29.4 |
| 1 2 −3 | 2.3591 | 38.12 | 2 | 62.3 | 1.3 | 29.1 | 6.3 |
| 3 1 0 | 2.3530 | 38.22 | 2 | 57.8 | 1.1 | 57.4 | 24.3 |
| 2 3 2 | 2.3481 | 38.30 | 2 | 121.4 | 4.9 | 16.2 | 1.9 |
| 2 3 0 | 2.3381 | 38.47 | 2 | 126.3 | 5.3 | 15.5 | 1.8 |
| 3 2 3 | 2.2780 | 39.53 | 2 | 110.9 | 3.8 | 28.6 | 5.7 |
| 3 2 0 | 2.2586 | 39.88 | 2 | 106.5 | 3.5 | 31.9 | 6.9 |
| 2 3 3 | 2.1989 | 41.01 | 2 | 128.7 | 4.7 | 32.1 | 6.7 |
| 2 3 −1 | 2.1826 | 41.33 | 2 | 127.5 | 4.6 | 28.8 | 5.3 |
| 1 3 3 | 2.1779 | 41.43 | 2 | 230.3 | 14.8 | 70.3 | 31.5 |
| 3 1 4 | 2.1757 | 41.47 | 2 | 247.1 | 17.0 | 67.1 | 28.6 |
| 1 3 −2 | 2.1670 | 41.64 | 2 | 235.1 | 15.3 | 69.8 | 30.7 |
| −2 1 2 | 2.1662 | 41.66 | 2 | 105.7 | 3.1 | 36.1 | 8.2 |
| 2 1 −3 | 2.1579 | 41.83 | 2 | 62.5 | 1.1 | 27.1 | 4.6 |
| 3 1 −1 | 2.1484 | 42.02 | 2 | 254.8 | 17.6 | 75.7 | 35.6 |
| 0 3 2 | 2.1472 | 42.05 | 2 | 114.3 | 3.5 | 24.4 | 3.7 |
| 0 0 5 | 2.1392 | 42.21 | 2 | 258.6 | 17.9 | 53.5 | 17.6 |
| 2 0 5 | 2.1369 | 42.26 | 2 | 132.8 | 4.7 | 10.3 | 0.7 |
| 0 2 4 | 2.1292 | 42.42 | 2 | 139.0 | 5.1 | 8.3 | 0.4 |
| 0 2 −4 | 2.1273 | 42.46 | 2 | 139.5 | 5.2 | 4.6 | 0.1 |
| 2 −2 1 | 2.1161 | 42.69 | 2 | 347.1 | 31.5 | 128.6 | 100.0 |
| 2 0 −3 | 2.1099 | 42.83 | 2 | 142.7 | 5.3 | 9.1 | 0.5 |
| 2 −2 2 | 2.0788 | 43.50 | 2 | 63.7 | 1.0 | 26.2 | 4.0 |
| 2 −2 0 | 2.0730 | 43.63 | 2 | 70.4 | 1.2 | 30.5 | 5.4 |
| 3 3 1 | 2.0704 | 43.68 | 2 | 123.4 | 3.8 | 25.3 | 3.7 |
| 3 0 4 | 2.0567 | 43.99 | 2 | 99.2 | 2.4 | 28.8 | 4.8 |
| 2 2 5 | 2.0442 | 44.27 | 2 | 222.6 | 11.9 | 72.5 | 29.8 |
| 2 2 −3 | 2.0189 | 44.86 | 2 | 216.0 | 10.9 | 66.8 | 24.8 |
| 2 3 −2 | 1.9826 | 45.73 | 2 | 104.3 | 2.4 | 31.5 | 5.3 |
| 2 −2 3 | 1.9727 | 45.97 | 2 | 101.5 | 2.3 | 28.4 | 4.3 |
| 0 3 3 | 1.9592 | 46.30 | 2 | 102.5 | 2.3 | 31.8 | 5.3 |
| 0 3 −3 | 1.9575 | 46.35 | 2 | 99.3 | 2.1 | 32.8 | 5.6 |
| 3 1 5 | 1.9514 | 46.50 | 2 | 114.6 | 2.8 | 28.1 | 4.1 |
| 1 3 4 | 1.9506 | 46.52 | 2 | 132.3 | 3.8 | 30.6 | 4.9 |
| 1 −3 2 | 1.9347 | 46.92 | 2 | 118.8 | 3.0 | 37.5 | 7.2 |
| −1 3 1 | 1.9317 | 47.00 | 2 | 134.1 | 3.8 | 44.2 | 10.0 |
| 3 −1 3 | 1.9313 | 47.01 | 2 | 121.1 | 3.1 | 41.6 | 8.9 |
| 3 −1 0 | 1.9203 | 47.30 | 2 | 133.5 | 3.7 | 44.4 | 10.0 |
| 3 3 4 | 1.8820 | 48.32 | 2 | 178.2 | 6.3 | 60.3 | 17.8 |
| 2 4 1 | 1.8738 | 48.55 | 2 | 186.7 | 6.8 | 8.9 | 0.4 |
| 4 1 2 | 1.8645 | 48.80 | 2 | 109.2 | 2.3 | 29.7 | 4.2 |
| 3 0 5 | 1.8640 | 48.82 | 2 | 90.6 | 1.6 | 29.9 | 4.3 |
| 4 2 2 | 1.8637 | 48.83 | 2 | 167.1 | 5.4 | 4.8 | 0.1 |
| 1 1 6 | 1.8635 | 48.83 | 2 | 93.2 | 1.7 | 27.6 | 3.7 |
| 3 3 −1 | 1.8634 | 48.84 | 2 | 173.2 | 5.8 | 53.5 | 13.7 |
| 2 0 6 | 1.8350 | 49.64 | 2 | 202.0 | 7.6 | 54.7 | 13.9 |
| 0 2 5 | 1.8282 | 49.84 | 2 | 193.5 | 6.9 | 51.3 | 12.2 |
| 0 2 −5 | 1.8267 | 49.88 | 2 | 204.4 | 7.7 | 56.0 | 14.5 |
| 2 −2 4 | 1.8257 | 49.91 | 2 | 79.9 | 1.2 | 44.9 | 9.3 |
| 1 −3 3 | 1.8202 | 50.07 | 2 | 234.0 | 10.0 | 46.4 | 9.9 |
| 3 −1 4 | 1.8196 | 50.09 | 2 | 236.2 | 10.2 | 48.4 | 10.8 |
| −1 3 2 | 1.8160 | 50.20 | 2 | 229.2 | 9.5 | 48.2 | 10.6 |
| −2 2 2 | 1.8139 | 50.26 | 2 | 92.5 | 1.5 | 48.7 | 10.8 |
| 2 0 −4 | 1.8137 | 50.26 | 2 | 198.0 | 7.1 | 55.9 | 14.3 |
| −3 1 1 | 1.8043 | 50.54 | 2 | 227.0 | 9.2 | 45.6 | 9.4 |
| 2 3 5 | 1.7956 | 50.81 | 2 | 126.5 | 2.8 | 35.6 | 5.7 |
| 2 3 −3 | 1.7779 | 51.35 | 2 | 119.1 | 2.4 | 36.1 | 5.8 |
| 2 2 6 | 1.7755 | 51.42 | 2 | 157.5 | 4.3 | 14.5 | 0.9 |
| 0 4 0 | 1.7576 | 51.99 | 2 | 184.7 | 5.7 | 30.1 | 3.9 |
| 2 2 −4 | 1.7548 | 52.08 | 2 | 155.0 | 4.0 | 10.7 | 0.5 |
| 4 0 2 | 1.7465 | 52.34 | 2 | 202.3 | 6.7 | 35.0 | 5.2 |
| 3 1 6 | 1.7369 | 52.65 | 2 | 108.7 | 1.9 | 42.3 | 7.6 |
| 1 3 5 | 1.7347 | 52.73 | 2 | 118.5 | 2.3 | 44.5 | 8.4 |
| 3 3 5 | 1.7312 | 52.84 | 2 | 147.4 | 3.5 | 30.7 | 4.0 |
| 1 3 −4 | 1.7247 | 53.06 | 2 | 112.9 | 2.0 | 36.4 | 5.6 |
| 3 1 −3 | 1.7120 | 53.48 | 2 | 95.8 | 1.4 | 34.4 | 4.9 |
| 3 3 −2 | 1.7110 | 53.51 | 2 | 147.6 | 3.4 | 35.4 | 5.2 |
| 3 −1 5 | 1.6821 | 54.51 | 2 | 73.0 | 0.8 | 33.2 | 4.4 |
| 1 −3 4 | 1.6807 | 54.56 | 2 | 84.8 | 1.1 | 37.9 | 5.7 |
| −1 3 3 | 1.6762 | 54.72 | 2 | 92.7 | 1.3 | 36.4 | 5.3 |
| 0 4 −2 | 1.6693 | 54.96 | 2 | 125.3 | 2.3 | 36.1 | 5.2 |
| −3 1 2 | 1.6652 | 55.11 | 2 | 85.7 | 1.1 | 37.4 | 5.5 |
| 4 4 2 | 1.5620 | 59.09 | 2 | 206.4 | 5.3 | 70.6 | 17.6 |
| 4 4 3 | 1.5484 | 59.67 | 2 | 68.5 | 0.6 | 44.1 | 6.8 |
| 3 1 7 | 1.5471 | 59.72 | 2 | 115.8 | 1.6 | 43.0 | 6.4 |
| 1 3 6 | 1.5443 | 59.84 | 2 | 104.8 | 1.3 | 40.7 | 5.7 |
| 4 4 1 | 1.5429 | 59.90 | 2 | 66.2 | 0.5 | 47.1 | 7.7 |
| 1 −1 7 | 1.5375 | 60.13 | 2 | 144.7 | 2.5 | 69.6 | 16.6 |
| 1 3 −5 | 1.5357 | 60.21 | 2 | 101.6 | 1.2 | 45.9 | 7.2 |
| −1 1 6 | 1.5299 | 60.46 | 2 | 142.0 | 2.4 | 68.4 | 15.9 |
| 2 4 −3 | 1.5287 | 60.51 | 2 | 102.9 | 1.3 | 32.8 | 3.7 |
| 3 1 −4 | 1.5256 | 60.65 | 2 | 120.5 | 1.7 | 48.1 | 7.9 |
| 2 −2 6 | 1.5100 | 61.35 | 2 | 140.2 | 2.3 | 36.5 | 4.4 |
| −2 2 4 | 1.4989 | 61.85 | 2 | 129.6 | 1.9 | 34.5 | 3.9 |
| 4 0 6 | 1.4711 | 63.15 | 2 | 113.2 | 1.4 | 53.5 | 9.1 |
| 0 4 4 | 1.4694 | 63.23 | 2 | 102.6 | 1.1 | 46.4 | 6.9 |
| 0 4 −4 | 1.4681 | 63.29 | 2 | 94.5 | 1.0 | 44.2 | 6.2 |
| 3 5 2 | 1.4662 | 63.39 | 2 | 99.8 | 1.1 | 36.8 | 4.3 |
| 3 5 1 | 1.4643 | 63.48 | 2 | 107.1 | 1.2 | 38.8 | 4.8 |
| 5 3 3 | 1.4602 | 63.68 | 2 | 99.1 | 1.0 | 37.3 | 4.4 |
| 5 3 2 | 1.4573 | 63.82 | 2 | 98.6 | 1.0 | 37.3 | 4.4 |
| 4 0 −2 | 1.4535 | 64.00 | 2 | 111.6 | 1.3 | 47.6 | 7.1 |
| 4 4 5 | 1.4374 | 64.81 | 2 | 51.6 | 0.3 | 54.5 | 9.1 |
| 4 4 −1 | 1.4242 | 65.49 | 2 | 41.5 | 0.2 | 46.0 | 6.4 |
| 1 5 3 | 1.4083 | 66.32 | 2 | 179.0 | 3.1 | 58.5 | 10.2 |
| 1 5 −2 | 1.4050 | 66.49 | 2 | 179.1 | 3.1 | 51.6 | 7.9 |
| 5 1 5 | 1.4042 | 66.54 | 2 | 175.3 | 3.0 | 59.9 | 10.7 |
| 2 4 −4 | 1.4039 | 66.55 | 2 | 115.6 | 1.3 | 36.9 | 4.0 |
| 3 −1 7 | 1.4020 | 66.65 | 2 | 123.2 | 1.5 | 37.4 | 4.1 |
| 1 −3 6 | 1.3992 | 66.81 | 2 | 119.5 | 1.4 | 35.5 | 3.7 |
| 5 1 0 | 1.3921 | 67.20 | 2 | 165.1 | 2.6 | 53.4 | 8.3 |
| 2 2 8 | 1.3795 | 67.89 | 2 | 70.5 | 0.5 | 46.6 | 6.3 |
| 5 0 1 | 1.3677 | 68.55 | 2 | 64.8 | 0.4 | 37.4 | 4.0 |
| 2 2 −6 | 1.3658 | 68.66 | 2 | 67.7 | 0.4 | 43.2 | 5.3 |

### Limits

As a test, six supercells were drawn from the harmonic phonons' own distribution of displacements, with zero-point motion. This is the rms force that the harmonic constants miss in them, as a share of the whole, at the first of 100, 300 and 600 K where it passes 40%. The test's supercell is smaller than the phonons', and has harmonic constants of its own. A large share need not shift an element's mean frequency much.

| T (K) | All atoms of ordering F1-1 | F | K | Rb | Ag | Sn |
| --- | --- | --- | --- | --- | --- | --- |
| 300 | 37% | 37% | 46% | 36% | 40% | 35% |
| 600 | 53% | 52% | 56% | 58% | 67% | 52% |

| T (K) | All atoms of ordering F1-3 | F | K | Rb | Ag | Sn |
| --- | --- | --- | --- | --- | --- | --- |
| 300 | 45% | 45% | 42% | 41% | 72% | 43% |

| T (K) | All atoms of ordering F1-4 | F | K | Rb | Ag | Sn |
| --- | --- | --- | --- | --- | --- | --- |
| 100 | 23% | 22% | 24% | 27% | 41% | 23% |
| 300 | 45% | 45% | 39% | 47% | 61% | 44% |

Texture, absorption, anomalous scattering and diffuse scattering are left out. No thermal expansion could be calculated for ordering F1-3, so its cell is the static one, and a warm sample's lines would shift. Each ordering is periodic, so lines that come only from its order would be weaker, broader or absent in a disordered sample. In ordering F1-1 53% of the rms force at 600 K isn't harmonic, so its values at that temperature and above are rough. For K in ordering F1-1 46% of the rms force isn't harmonic at 300 K, so that element's motion is rough from there. In ordering F1-3 45% of the rms force at 300 K isn't harmonic, so its values at that temperature and above are rough. In ordering F1-4 45% of the rms force at 300 K isn't harmonic, so its values at that temperature and above are rough. For Ag in ordering F1-4 41% of the rms force isn't harmonic at 100 K, so that element's motion is rough from there. No separate long-range electric term is added to the phonons, so the splitting of longitudinal from transverse optical modes is missing at Γ and rough near it.

## Local structure and the atoms' vibrations of polymorph F1

The phonons here are calculated in the learned interatomic potential that was used for the structure search.

Total scattering and X-ray absorption fine structure see distances between atoms, blurred by vibration. Neighbours tend to move together, so the blur is less than their separate motions would give. For two atoms joined by the unit vector d, the mean square relative displacement is σ² = d·U₁·d + d·U₂·d − 2⟨(d·u₁)(d·u₂)⟩, where U is an atom's own mean square displacement and the last term is summed over all the phonons with their phases.

Polymorph F1 is an ensemble of orderings. This covers ordering F1-1 (P1, 30 atoms), ordering F1-3 (P1, 30 atoms) and ordering F1-4 (P1, 30 atoms), which stand for 66%, 20% and 13% of its weight at 300 K, each for itself and for any uncalculated orderings that are assigned to it.

### Ordering F1-1

The phonons are the learned potential's, from a supercell of 2250 atoms and a mesh of 10×10×6 wave vectors. Distances are those of its static structure, with no thermal expansion.

#### Near contacts

Each row is a set of contacts that symmetry makes equal, in the first shell of its two elements. Two elements are listed if their shortest distance is within 1.25 times the larger of their nearest-neighbour distances. A shell ends at the widest gap in their distances that begins within 1.35 times the shortest. σ² is in Å². The last column is the share of the two atoms' separate motion at 300 K that their moving together removes.

| Pair | Length (Å) | In the primitive cell | σ² at 20 K | σ² at 100 K | σ² at 200 K | σ² at 300 K | σ² at 450 K | σ² at 600 K | Correlation |
| --- | --- | --- | --- | --- | --- | --- | --- | --- | --- |
| K–F | 2.571 | 1 | 0.0055 | 0.0064 | 0.0092 | 0.0126 | 0.0181 | 0.0238 | 62% |
| K–F | 2.575 | 1 | 0.0055 | 0.0064 | 0.0093 | 0.0128 | 0.0184 | 0.0241 | 61% |
| K–F | 2.579 | 1 | 0.0056 | 0.0066 | 0.0095 | 0.0131 | 0.0188 | 0.0247 | 61% |
| K–F | 2.587 | 1 | 0.0055 | 0.0065 | 0.0095 | 0.0130 | 0.0187 | 0.0245 | 59% |
| K–F | 2.589 | 1 | 0.0057 | 0.0067 | 0.0098 | 0.0135 | 0.0194 | 0.0255 | 59% |
| K–F | 2.595 | 1 | 0.0056 | 0.0066 | 0.0097 | 0.0134 | 0.0193 | 0.0254 | 57% |
| K–F | 2.598 | 1 | 0.0056 | 0.0068 | 0.0100 | 0.0138 | 0.0198 | 0.0261 | 58% |
| K–F | 2.599 | 1 | 0.0056 | 0.0068 | 0.0100 | 0.0138 | 0.0198 | 0.0261 | 56% |
| K–F | 2.727 | 1 | 0.0082 | 0.0107 | 0.0173 | 0.0247 | 0.0362 | 0.0478 | 45% |
| K–F | 2.745 | 1 | 0.0088 | 0.0119 | 0.0195 | 0.0280 | 0.0412 | 0.0545 | 45% |
| K–F | 2.762 | 1 | 0.0090 | 0.0124 | 0.0206 | 0.0296 | 0.0435 | 0.0576 | 43% |
| K–F | 2.766 | 1 | 0.0089 | 0.0122 | 0.0203 | 0.0291 | 0.0428 | 0.0567 | 39% |
| K–F | 2.793 | 1 | 0.0091 | 0.0139 | 0.0238 | 0.0344 | 0.0508 | 0.0673 | 31% |
| K–F | 2.875 | 1 | 0.0106 | 0.0185 | 0.0328 | 0.0480 | 0.0712 | 0.0945 | 18% |
| Rb–F | 2.778 | 1 | 0.0055 | 0.0073 | 0.0115 | 0.0162 | 0.0237 | 0.0312 | 54% |
| Rb–F | 2.785 | 1 | 0.0056 | 0.0075 | 0.0120 | 0.0170 | 0.0247 | 0.0327 | 53% |
| Rb–F | 2.785 | 1 | 0.0055 | 0.0074 | 0.0118 | 0.0167 | 0.0244 | 0.0322 | 52% |
| Rb–F | 2.795 | 1 | 0.0057 | 0.0076 | 0.0121 | 0.0171 | 0.0250 | 0.0330 | 52% |
| Rb–F | 2.811 | 1 | 0.0060 | 0.0085 | 0.0137 | 0.0196 | 0.0287 | 0.0380 | 53% |
| Rb–F | 2.823 | 1 | 0.0062 | 0.0087 | 0.0141 | 0.0202 | 0.0296 | 0.0391 | 51% |
| Rb–F | 2.826 | 1 | 0.0063 | 0.0090 | 0.0148 | 0.0211 | 0.0310 | 0.0410 | 52% |
| Rb–F | 2.830 | 1 | 0.0069 | 0.0102 | 0.0172 | 0.0249 | 0.0366 | 0.0485 | 49% |
| Rb–F | 2.831 | 1 | 0.0063 | 0.0091 | 0.0149 | 0.0213 | 0.0312 | 0.0413 | 51% |
| Rb–F | 2.863 | 1 | 0.0074 | 0.0115 | 0.0199 | 0.0289 | 0.0426 | 0.0565 | 46% |
| Rb–F | 2.870 | 1 | 0.0072 | 0.0100 | 0.0166 | 0.0239 | 0.0351 | 0.0465 | 44% |
| Rb–F | 2.888 | 1 | 0.0076 | 0.0109 | 0.0182 | 0.0263 | 0.0388 | 0.0513 | 43% |
| Rb–F | 2.889 | 1 | 0.0077 | 0.0110 | 0.0186 | 0.0269 | 0.0396 | 0.0524 | 45% |
| Rb–F | 2.901 | 1 | 0.0078 | 0.0114 | 0.0193 | 0.0278 | 0.0410 | 0.0544 | 42% |
| Rb–F | 2.978 | 1 | 0.0074 | 0.0115 | 0.0196 | 0.0283 | 0.0418 | 0.0554 | 26% |
| Rb–F | 2.985 | 1 | 0.0094 | 0.0175 | 0.0314 | 0.0461 | 0.0684 | 0.0909 | 24% |
| Rb–F | 3.020 | 1 | 0.0078 | 0.0126 | 0.0219 | 0.0317 | 0.0469 | 0.0622 | 21% |
| Rb–F | 3.038 | 1 | 0.0100 | 0.0192 | 0.0349 | 0.0513 | 0.0762 | 0.1013 | 17% |
| Ag–F | 2.765 | 1 | 0.0088 | 0.0172 | 0.0311 | 0.0456 | 0.0677 | 0.0899 | 51% |
| Ag–F | 2.786 | 1 | 0.0096 | 0.0200 | 0.0368 | 0.0541 | 0.0805 | 0.1070 | 42% |
| Sn–F | 1.963 | 1 | 0.0020 | 0.0020 | 0.0021 | 0.0024 | 0.0030 | 0.0037 | 93% |
| Sn–F | 1.963 | 1 | 0.0020 | 0.0020 | 0.0021 | 0.0024 | 0.0030 | 0.0037 | 93% |
| Sn–F | 1.973 | 1 | 0.0020 | 0.0020 | 0.0021 | 0.0024 | 0.0030 | 0.0038 | 91% |
| Sn–F | 1.973 | 1 | 0.0020 | 0.0020 | 0.0021 | 0.0024 | 0.0030 | 0.0038 | 91% |
| Sn–F | 1.977 | 1 | 0.0021 | 0.0021 | 0.0022 | 0.0026 | 0.0032 | 0.0040 | 92% |
| Sn–F | 1.977 | 1 | 0.0021 | 0.0021 | 0.0022 | 0.0026 | 0.0033 | 0.0040 | 92% |
| Sn–F | 1.983 | 1 | 0.0020 | 0.0021 | 0.0022 | 0.0025 | 0.0032 | 0.0039 | 92% |
| Sn–F | 1.983 | 1 | 0.0020 | 0.0021 | 0.0022 | 0.0025 | 0.0032 | 0.0040 | 92% |
| Sn–F | 1.989 | 1 | 0.0021 | 0.0021 | 0.0023 | 0.0026 | 0.0033 | 0.0041 | 91% |
| Sn–F | 1.990 | 1 | 0.0021 | 0.0021 | 0.0023 | 0.0026 | 0.0033 | 0.0041 | 91% |
| Sn–F | 1.994 | 1 | 0.0021 | 0.0021 | 0.0023 | 0.0026 | 0.0034 | 0.0042 | 92% |
| Sn–F | 1.995 | 1 | 0.0021 | 0.0021 | 0.0023 | 0.0027 | 0.0034 | 0.0042 | 92% |
| Sn–F | 2.128 | 1 | 0.0032 | 0.0036 | 0.0047 | 0.0062 | 0.0086 | 0.0112 | 75% |
| Sn–F | 2.129 | 1 | 0.0032 | 0.0036 | 0.0047 | 0.0062 | 0.0087 | 0.0113 | 75% |
| Sn–F | 2.152 | 1 | 0.0036 | 0.0043 | 0.0060 | 0.0081 | 0.0114 | 0.0149 | 69% |
| Sn–F | 2.154 | 1 | 0.0036 | 0.0044 | 0.0061 | 0.0082 | 0.0117 | 0.0153 | 69% |
| Sn–F | 2.157 | 1 | 0.0033 | 0.0037 | 0.0048 | 0.0063 | 0.0089 | 0.0115 | 74% |
| Sn–F | 2.161 | 1 | 0.0033 | 0.0037 | 0.0049 | 0.0065 | 0.0091 | 0.0119 | 74% |
| Sn–F | 2.182 | 1 | 0.0039 | 0.0048 | 0.0068 | 0.0093 | 0.0134 | 0.0175 | 73% |
| Sn–F | 2.182 | 1 | 0.0039 | 0.0046 | 0.0065 | 0.0088 | 0.0126 | 0.0165 | 75% |
| Sn–F | 2.183 | 1 | 0.0039 | 0.0048 | 0.0068 | 0.0093 | 0.0134 | 0.0175 | 73% |
| Sn–F | 2.187 | 1 | 0.0039 | 0.0047 | 0.0067 | 0.0091 | 0.0130 | 0.0170 | 74% |
| Sn–F | 2.305 | 1 | 0.0048 | 0.0069 | 0.0111 | 0.0157 | 0.0229 | 0.0302 | 44% |
| Sn–F | 2.309 | 1 | 0.0049 | 0.0072 | 0.0115 | 0.0163 | 0.0239 | 0.0315 | 43% |
| Ag–Ag | 3.026 | 1 | 0.0064 | 0.0182 | 0.0353 | 0.0527 | 0.0788 | 0.1050 | 57% |
| Ag–Sn | 2.630 | 1 | 0.0017 | 0.0022 | 0.0034 | 0.0049 | 0.0071 | 0.0094 | 80% |
| Ag–Sn | 2.631 | 1 | 0.0017 | 0.0022 | 0.0034 | 0.0049 | 0.0071 | 0.0094 | 80% |
| Ag–Sn | 2.747 | 1 | 0.0023 | 0.0037 | 0.0065 | 0.0095 | 0.0140 | 0.0186 | 67% |
| Ag–Sn | 2.747 | 1 | 0.0023 | 0.0038 | 0.0066 | 0.0095 | 0.0141 | 0.0187 | 67% |
| Ag–Sn | 2.756 | 1 | 0.0024 | 0.0039 | 0.0068 | 0.0099 | 0.0147 | 0.0195 | 69% |
| Ag–Sn | 2.759 | 1 | 0.0024 | 0.0039 | 0.0069 | 0.0100 | 0.0148 | 0.0197 | 69% |
| Ag–Sn | 3.312 | 1 | 0.0076 | 0.0259 | 0.0508 | 0.0759 | 0.1137 | 0.1515 | 14% |
| Ag–Sn | 3.330 | 1 | 0.0076 | 0.0258 | 0.0506 | 0.0757 | 0.1133 | 0.1510 | 14% |

Where a shell is narrow, a measurement sees its thermal σ² and the static variance of its lengths added together. By kind, and split at any gap of over 0.2 Å, these are:

| Pair | Contacts in the primitive cell | Mean length (Å) | Static variance (Å²) | Thermal σ² at 20 K (Å²) | At 300 K | Range of lengths (Å) | Range of σ² at 300 K |
| --- | --- | --- | --- | --- | --- | --- | --- |
| K–F | 14 | 2.669 | 0.0100 | 0.0071 | 0.0214 | 2.571 to 2.875 | 0.0126 to 0.0480 |
| Rb–F | 18 | 2.872 | 0.0065 | 0.0070 | 0.0259 | 2.778 to 3.038 | 0.0162 to 0.0513 |
| Ag–F | 2 | 2.776 | 0.0001 | 0.0092 | 0.0499 | 2.765 to 2.786 | 0.0456 to 0.0541 |
| Sn–F | 24 | 2.083 | 0.0123 | 0.0029 | 0.0059 | 1.963 to 2.309 | 0.0024 to 0.0163 |
| Ag–Ag | 1 | 3.026 | 0.0000 | 0.0064 | 0.0527 | 3.026 to 3.026 | 0.0527 to 0.0527 |
| Ag–Sn from 2.63 Å | 6 | 2.712 | 0.0033 | 0.0021 | 0.0081 | 2.630 to 2.759 | 0.0049 to 0.0100 |
| Ag–Sn from 3.31 Å | 2 | 3.321 | 0.0001 | 0.0076 | 0.0758 | 3.312 to 3.330 | 0.0757 to 0.0759 |

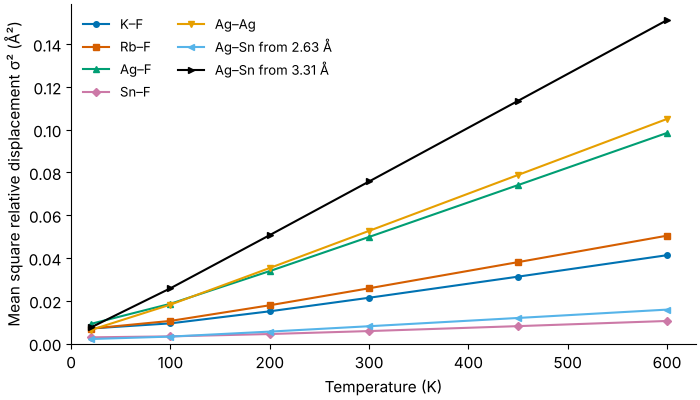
The mean σ² of each kind of near contact in ordering F1-1. A stiff bond has a small value that rises slowly.

#### Pair distribution

Every pair within 13.5 Å adds a Gaussian of variance σ² at its distance. With ρᵢⱼ(r) the pairs of two elements per Å and per atom, each counted from both of its atoms, ρ the atoms per Å³ and w an element's weight, G(r) = Σ wᵢ·wⱼ·ρᵢⱼ(r)/(⟨w⟩²·r) − 4πr·ρ. Here ρ = 1/18.277. For X-rays w is taken as the atomic number, and for neutrons it is the natural element's scattering length in pymatgen's table. At 300 K, in 1/Å²:

| r (Å) | X-rays | neutrons |
| --- | --- | --- |
| 1.20 | −0.83 | −0.83 |
| 1.30 | −0.89 | −0.89 |
| 1.40 | −0.96 | −0.96 |
| 1.50 | −1.03 | −1.03 |
| 1.60 | −1.10 | −1.10 |
| 1.70 | −1.17 | −1.17 |
| 1.80 | −1.23 | −1.23 |
| 1.90 | −0.40 | −0.25 |
| 2.00 | 1.51 | 2.01 |
| 2.10 | −0.18 | 0.04 |
| 2.20 | −0.30 | −0.08 |
| 2.30 | −1.03 | −0.92 |
| 2.40 | −1.33 | −1.13 |
| 2.50 | −0.88 | −0.35 |
| 2.60 | 1.00 | 1.32 |
| 2.70 | 1.87 | 2.23 |
| 2.80 | 1.16 | 1.80 |
| 2.90 | −0.09 | 0.77 |
| 3.00 | −0.82 | −0.10 |
| 3.10 | −1.08 | −0.58 |
| 3.20 | −1.20 | −0.79 |
| 3.30 | −1.31 | −0.87 |
| 3.40 | −1.40 | −0.93 |
| 3.50 | −1.47 | −0.98 |
| 3.60 | −1.45 | −0.97 |
| 3.70 | −1.25 | −0.87 |
| 3.80 | −0.70 | −0.65 |
| 3.90 | 0.56 | −0.24 |
| 4.00 | 2.30 | 0.31 |
| 4.10 | 3.30 | 0.75 |
| 4.20 | 3.46 | 1.00 |
| 4.30 | 3.04 | 0.93 |
| 4.40 | 1.72 | 0.54 |
| 4.50 | 0.47 | 0.19 |
| 4.60 | 0.09 | 0.19 |
| 4.70 | 0.27 | 0.48 |
| 4.80 | 0.48 | 0.80 |
| 4.90 | 0.45 | 0.89 |
| 5.00 | 0.14 | 0.69 |
| 5.10 | −0.35 | 0.26 |
| 5.20 | −0.79 | −0.22 |
| 5.30 | −1.26 | −0.59 |
| 5.40 | −1.50 | −0.73 |
| 5.50 | −1.34 | −0.64 |
| 5.60 | −1.07 | −0.49 |
| 5.70 | −0.87 | −0.35 |
| 5.80 | −0.80 | −0.28 |
| 5.90 | −0.77 | −0.25 |
| 6.00 | −0.67 | −0.17 |
| 6.10 | −0.53 | −0.05 |
| 6.20 | −0.47 | 0.05 |
| 6.30 | −0.45 | 0.09 |
| 6.40 | −0.32 | 0.08 |
| 6.50 | −0.06 | 0.06 |
| 6.60 | 0.10 | 0.05 |
| 6.70 | −0.13 | −0.07 |
| 6.80 | −0.63 | −0.32 |
| 6.90 | −0.82 | −0.48 |
| 7.00 | −0.28 | −0.37 |
| 7.10 | 0.69 | −0.04 |
| 7.20 | 1.51 | 0.34 |
| 7.30 | 1.99 | 0.64 |
| 7.40 | 2.11 | 0.85 |
| 7.50 | 1.79 | 0.88 |
| 7.60 | 1.19 | 0.70 |
| 7.70 | 0.64 | 0.42 |
| 7.80 | 0.25 | 0.12 |
| 7.90 | −0.12 | −0.19 |
| 8.00 | −0.49 | −0.48 |

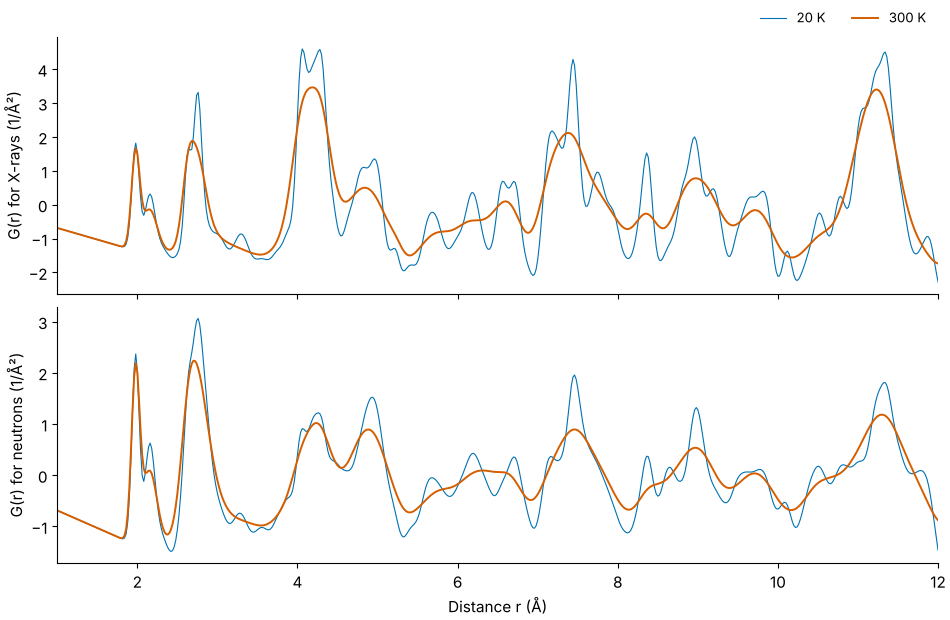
The reduced pair distribution function of ordering F1-1 at 20 and 300 K, weighted for X-rays and for neutrons. The peaks' widths come from harmonic vibration alone, with no instrument's blur.

#### Kinetic energies and isotopes

An atom's kinetic energy K is half of its share of every mode's energy, and its mean force constant is its mass times its mean square angular frequency. K exceeds the classical 3kT/2 by an amount that, when hot, goes as the force constant over the mass, so among one element's sites the stiffest draws the heavy isotopes most. Modes too soft to count elsewhere are given their classical energy here. For a nominal isotope one unit heavier than the element's mean mass m, whether or not it has one, ln β = (K/kT − 3/2)/(m + 1), to first order in the mass. For the first site below at 300 K that is (42.980/25.852 − 1.5)/(19.00 + 1) = 8.13×10⁻³. Between two phases at equilibrium the difference of their 1000 ln β is the vibrational part of the fractionation, per thousand. In the heaviest elements the nucleus's size matters more.

| Element | Atoms | Nearest neighbour (Å) | K at 20 K (meV) | K at 300 K | K at 600 K | Force constant (N/m) | 1000 ln β at 300 K | At 600 K |
| --- | --- | --- | --- | --- | --- | --- | --- | --- |
| F | 1 | 2.182 | 20.164 | 42.980 | 79.716 | 66 | 8.13 | 2.09 |
| F | 1 | 2.128 | 23.939 | 44.507 | 80.525 | 91 | 11.08 | 2.87 |
| F | 1 | 1.977 | 22.996 | 45.045 | 80.869 | 102 | 12.12 | 3.20 |
| F | 1 | 1.983 | 26.171 | 46.032 | 81.383 | 118 | 14.03 | 3.70 |
| F | 1 | 1.973 | 27.179 | 46.464 | 81.617 | 125 | 14.87 | 3.93 |
| F | 1 | 1.995 | 25.357 | 45.601 | 81.144 | 110 | 13.20 | 3.47 |
| F | 1 | 2.129 | 23.985 | 44.492 | 80.515 | 90 | 11.05 | 2.86 |
| F | 1 | 1.963 | 23.893 | 45.598 | 81.179 | 112 | 13.19 | 3.50 |
| F | 1 | 1.989 | 26.094 | 45.910 | 81.309 | 115 | 13.79 | 3.63 |
| F | 1 | 2.182 | 20.068 | 42.965 | 79.709 | 65 | 8.10 | 2.08 |
| F | 1 | 2.152 | 20.099 | 42.993 | 79.724 | 66 | 8.15 | 2.10 |
| F | 1 | 1.963 | 23.699 | 45.533 | 81.144 | 110 | 13.07 | 3.47 |
| F | 1 | 1.994 | 25.584 | 45.709 | 81.203 | 112 | 13.41 | 3.53 |
| F | 1 | 1.990 | 26.221 | 45.949 | 81.329 | 116 | 13.87 | 3.65 |
| F | 1 | 1.983 | 26.077 | 46.014 | 81.375 | 117 | 14.00 | 3.69 |
| F | 1 | 2.154 | 19.965 | 42.946 | 79.700 | 65 | 8.06 | 2.07 |
| F | 1 | 1.977 | 22.773 | 44.985 | 80.837 | 101 | 12.01 | 3.17 |
| F | 1 | 1.973 | 27.214 | 46.489 | 81.631 | 125 | 14.91 | 3.94 |
| K | 1 | 2.575 | 12.938 | 40.398 | 78.374 | 51 | 1.56 | 0.39 |
| K | 1 | 2.571 | 13.305 | 40.472 | 78.412 | 53 | 1.63 | 0.41 |
| Rb | 1 | 2.785 | 8.678 | 39.501 | 77.919 | 49 | 0.32 | 0.08 |
| Rb | 1 | 2.778 | 8.534 | 39.479 | 77.908 | 48 | 0.31 | 0.08 |
| Ag | 1 | 2.630 | 7.319 | 39.487 | 77.914 | 61 | 0.25 | 0.06 |
| Ag | 1 | 2.747 | 8.269 | 39.474 | 77.907 | 60 | 0.25 | 0.06 |
| Sn | 1 | 1.963 | 14.298 | 41.672 | 79.073 | 291 | 0.94 | 0.25 |
| Sn | 1 | 1.989 | 13.687 | 41.485 | 78.971 | 271 | 0.87 | 0.23 |
| Sn | 1 | 1.973 | 14.936 | 41.861 | 79.169 | 309 | 1.00 | 0.26 |
| Sn | 1 | 1.963 | 14.322 | 41.680 | 79.077 | 291 | 0.94 | 0.25 |
| Sn | 1 | 1.973 | 14.892 | 41.852 | 79.165 | 308 | 0.99 | 0.26 |
| Sn | 1 | 1.990 | 13.682 | 41.492 | 78.974 | 271 | 0.88 | 0.23 |

### Ordering F1-3

The phonons are the learned potential's, from a supercell of 2250 atoms and a mesh of 10×10×6 wave vectors. Distances are those of its static structure, with no thermal expansion.

#### Near contacts

Each row is a set of contacts that symmetry makes equal, in the first shell of its two elements. Two elements are listed if their shortest distance is within 1.25 times the larger of their nearest-neighbour distances. A shell ends at the widest gap in their distances that begins within 1.35 times the shortest. σ² is in Å². The last column is the share of the two atoms' separate motion at 300 K that their moving together removes.

| Pair | Length (Å) | In the primitive cell | σ² at 20 K | σ² at 100 K | σ² at 200 K | σ² at 300 K | σ² at 450 K | σ² at 600 K | Correlation |
| --- | --- | --- | --- | --- | --- | --- | --- | --- | --- |
| K–F | 2.587 | 1 | 0.0057 | 0.0068 | 0.0099 | 0.0137 | 0.0197 | 0.0259 | 61% |
| K–F | 2.587 | 1 | 0.0057 | 0.0067 | 0.0098 | 0.0135 | 0.0194 | 0.0254 | 61% |
| K–F | 2.587 | 1 | 0.0057 | 0.0068 | 0.0099 | 0.0137 | 0.0198 | 0.0259 | 61% |
| K–F | 2.588 | 1 | 0.0057 | 0.0067 | 0.0098 | 0.0135 | 0.0194 | 0.0255 | 61% |
| K–F | 2.596 | 1 | 0.0056 | 0.0068 | 0.0100 | 0.0138 | 0.0199 | 0.0262 | 57% |
| K–F | 2.599 | 1 | 0.0057 | 0.0068 | 0.0101 | 0.0140 | 0.0201 | 0.0264 | 56% |
| K–F | 2.606 | 1 | 0.0057 | 0.0069 | 0.0102 | 0.0141 | 0.0203 | 0.0266 | 57% |
| K–F | 2.607 | 1 | 0.0058 | 0.0069 | 0.0102 | 0.0141 | 0.0204 | 0.0268 | 57% |
| K–F | 2.744 | 1 | 0.0086 | 0.0116 | 0.0190 | 0.0273 | 0.0401 | 0.0531 | 44% |
| K–F | 2.750 | 1 | 0.0087 | 0.0118 | 0.0194 | 0.0279 | 0.0409 | 0.0542 | 43% |
| K–F | 2.772 | 1 | 0.0090 | 0.0127 | 0.0212 | 0.0306 | 0.0450 | 0.0596 | 40% |
| K–F | 2.779 | 1 | 0.0092 | 0.0131 | 0.0219 | 0.0317 | 0.0466 | 0.0618 | 39% |
| K–F | 2.816 | 1 | 0.0098 | 0.0159 | 0.0279 | 0.0406 | 0.0600 | 0.0796 | 30% |
| K–F | 2.820 | 1 | 0.0099 | 0.0163 | 0.0286 | 0.0417 | 0.0616 | 0.0818 | 29% |
| Rb–F | 2.772 | 1 | 0.0055 | 0.0072 | 0.0113 | 0.0160 | 0.0232 | 0.0307 | 54% |
| Rb–F | 2.773 | 1 | 0.0055 | 0.0072 | 0.0113 | 0.0160 | 0.0233 | 0.0307 | 54% |
| Rb–F | 2.773 | 1 | 0.0054 | 0.0072 | 0.0114 | 0.0162 | 0.0236 | 0.0311 | 54% |
| Rb–F | 2.774 | 1 | 0.0054 | 0.0073 | 0.0115 | 0.0163 | 0.0238 | 0.0314 | 55% |
| Rb–F | 2.808 | 1 | 0.0060 | 0.0085 | 0.0138 | 0.0197 | 0.0289 | 0.0382 | 53% |
| Rb–F | 2.809 | 1 | 0.0060 | 0.0085 | 0.0138 | 0.0197 | 0.0288 | 0.0381 | 53% |
| Rb–F | 2.813 | 1 | 0.0061 | 0.0086 | 0.0141 | 0.0201 | 0.0295 | 0.0390 | 53% |
| Rb–F | 2.816 | 1 | 0.0061 | 0.0087 | 0.0141 | 0.0202 | 0.0296 | 0.0392 | 53% |
| Rb–F | 2.835 | 1 | 0.0069 | 0.0103 | 0.0174 | 0.0251 | 0.0369 | 0.0489 | 51% |
| Rb–F | 2.836 | 1 | 0.0069 | 0.0103 | 0.0175 | 0.0252 | 0.0372 | 0.0492 | 51% |
| Rb–F | 2.865 | 1 | 0.0074 | 0.0104 | 0.0173 | 0.0249 | 0.0366 | 0.0484 | 48% |
| Rb–F | 2.871 | 1 | 0.0075 | 0.0106 | 0.0177 | 0.0255 | 0.0376 | 0.0498 | 48% |
| Rb–F | 2.892 | 1 | 0.0077 | 0.0111 | 0.0188 | 0.0271 | 0.0400 | 0.0530 | 45% |
| Rb–F | 2.896 | 1 | 0.0078 | 0.0113 | 0.0191 | 0.0276 | 0.0406 | 0.0539 | 44% |
| Rb–F | 3.056 | 1 | 0.0083 | 0.0140 | 0.0246 | 0.0359 | 0.0531 | 0.0705 | 16% |
| Rb–F | 3.060 | 1 | 0.0083 | 0.0141 | 0.0248 | 0.0362 | 0.0536 | 0.0711 | 16% |
| Rb–F | 3.069 | 1 | 0.0107 | 0.0218 | 0.0401 | 0.0591 | 0.0879 | 0.1169 | 12% |
| Rb–F | 3.075 | 1 | 0.0109 | 0.0223 | 0.0411 | 0.0606 | 0.0902 | 0.1199 | 12% |
| Ag–F | 2.676 | 1 | 0.0110 | 0.0259 | 0.0485 | 0.0717 | 0.1069 | 0.1422 | 41% |
| Ag–F | 2.857 | 1 | 0.0122 | 0.0316 | 0.0597 | 0.0886 | 0.1322 | 0.1760 | 26% |
| Sn–F | 1.965 | 1 | 0.0020 | 0.0020 | 0.0021 | 0.0024 | 0.0030 | 0.0037 | 93% |
| Sn–F | 1.965 | 1 | 0.0020 | 0.0020 | 0.0021 | 0.0024 | 0.0030 | 0.0037 | 93% |
| Sn–F | 1.974 | 1 | 0.0021 | 0.0021 | 0.0022 | 0.0025 | 0.0032 | 0.0040 | 93% |
| Sn–F | 1.974 | 1 | 0.0020 | 0.0020 | 0.0022 | 0.0024 | 0.0031 | 0.0038 | 91% |
| Sn–F | 1.974 | 1 | 0.0020 | 0.0021 | 0.0022 | 0.0025 | 0.0032 | 0.0040 | 93% |
| Sn–F | 1.975 | 1 | 0.0020 | 0.0020 | 0.0022 | 0.0025 | 0.0031 | 0.0038 | 92% |
| Sn–F | 1.981 | 1 | 0.0020 | 0.0021 | 0.0022 | 0.0025 | 0.0032 | 0.0039 | 92% |
| Sn–F | 1.982 | 1 | 0.0020 | 0.0021 | 0.0022 | 0.0025 | 0.0032 | 0.0040 | 92% |
| Sn–F | 1.989 | 1 | 0.0021 | 0.0021 | 0.0023 | 0.0026 | 0.0033 | 0.0041 | 92% |
| Sn–F | 1.990 | 1 | 0.0021 | 0.0021 | 0.0023 | 0.0026 | 0.0033 | 0.0041 | 92% |
| Sn–F | 1.994 | 1 | 0.0021 | 0.0021 | 0.0023 | 0.0027 | 0.0034 | 0.0042 | 92% |
| Sn–F | 1.994 | 1 | 0.0021 | 0.0021 | 0.0023 | 0.0026 | 0.0034 | 0.0042 | 92% |
| Sn–F | 2.122 | 1 | 0.0032 | 0.0036 | 0.0047 | 0.0062 | 0.0087 | 0.0113 | 75% |
| Sn–F | 2.124 | 1 | 0.0032 | 0.0036 | 0.0048 | 0.0063 | 0.0088 | 0.0114 | 75% |
| Sn–F | 2.147 | 1 | 0.0036 | 0.0044 | 0.0061 | 0.0083 | 0.0118 | 0.0155 | 69% |
| Sn–F | 2.149 | 1 | 0.0036 | 0.0045 | 0.0063 | 0.0085 | 0.0121 | 0.0159 | 67% |
| Sn–F | 2.156 | 1 | 0.0035 | 0.0041 | 0.0056 | 0.0075 | 0.0107 | 0.0139 | 75% |
| Sn–F | 2.161 | 1 | 0.0037 | 0.0044 | 0.0062 | 0.0084 | 0.0119 | 0.0155 | 71% |
| Sn–F | 2.167 | 1 | 0.0034 | 0.0038 | 0.0052 | 0.0069 | 0.0097 | 0.0126 | 71% |
| Sn–F | 2.168 | 1 | 0.0034 | 0.0038 | 0.0052 | 0.0069 | 0.0096 | 0.0125 | 72% |
| Sn–F | 2.181 | 1 | 0.0038 | 0.0046 | 0.0066 | 0.0089 | 0.0128 | 0.0167 | 70% |
| Sn–F | 2.216 | 1 | 0.0041 | 0.0052 | 0.0078 | 0.0107 | 0.0154 | 0.0203 | 65% |
| Sn–F | 2.319 | 1 | 0.0050 | 0.0077 | 0.0127 | 0.0181 | 0.0264 | 0.0350 | 37% |
| Sn–F | 2.325 | 1 | 0.0051 | 0.0078 | 0.0128 | 0.0183 | 0.0268 | 0.0354 | 38% |
| Ag–Ag | 3.060 | 1 | 0.0075 | 0.0233 | 0.0455 | 0.0679 | 0.1016 | 0.1354 | 48% |
| Ag–Sn | 2.635 | 1 | 0.0017 | 0.0022 | 0.0035 | 0.0050 | 0.0074 | 0.0097 | 81% |
| Ag–Sn | 2.636 | 1 | 0.0017 | 0.0022 | 0.0036 | 0.0051 | 0.0074 | 0.0098 | 81% |
| Ag–Sn | 2.732 | 1 | 0.0022 | 0.0034 | 0.0059 | 0.0086 | 0.0127 | 0.0169 | 72% |
| Ag–Sn | 2.745 | 1 | 0.0023 | 0.0037 | 0.0065 | 0.0094 | 0.0139 | 0.0185 | 68% |
| Ag–Sn | 2.745 | 1 | 0.0023 | 0.0037 | 0.0065 | 0.0094 | 0.0140 | 0.0185 | 67% |
| Ag–Sn | 2.756 | 1 | 0.0024 | 0.0037 | 0.0065 | 0.0095 | 0.0141 | 0.0187 | 70% |
| Ag–Sn | 3.288 | 1 | 0.0073 | 0.0248 | 0.0486 | 0.0726 | 0.1087 | 0.1449 | 19% |
| Ag–Sn | 3.424 | 1 | 0.0098 | 0.0368 | 0.0726 | 0.1086 | 0.1627 | 0.2169 | 12% |

Where a shell is narrow, a measurement sees its thermal σ² and the static variance of its lengths added together. By kind, and split at any gap of over 0.2 Å, these are:

| Pair | Contacts in the primitive cell | Mean length (Å) | Static variance (Å²) | Thermal σ² at 20 K (Å²) | At 300 K | Range of lengths (Å) | Range of σ² at 300 K |
| --- | --- | --- | --- | --- | --- | --- | --- |
| K–F | 14 | 2.674 | 0.0088 | 0.0072 | 0.0221 | 2.587 to 2.820 | 0.0135 to 0.0417 |
| Rb–F | 18 | 2.877 | 0.0115 | 0.0071 | 0.0273 | 2.772 to 3.075 | 0.0160 to 0.0606 |
| Ag–F | 2 | 2.767 | 0.0082 | 0.0116 | 0.0802 | 2.676 to 2.857 | 0.0717 to 0.0886 |
| Sn–F | 24 | 2.083 | 0.0128 | 0.0029 | 0.0061 | 1.965 to 2.325 | 0.0024 to 0.0183 |
| Ag–Ag | 1 | 3.060 | 0.0000 | 0.0075 | 0.0679 | 3.060 to 3.060 | 0.0679 to 0.0679 |
| Ag–Sn from 2.63 Å | 6 | 2.708 | 0.0027 | 0.0021 | 0.0078 | 2.635 to 2.756 | 0.0050 to 0.0095 |
| Ag–Sn from 3.29 Å | 2 | 3.356 | 0.0046 | 0.0086 | 0.0906 | 3.288 to 3.424 | 0.0726 to 0.1086 |

#### Pair distribution

Every pair within 13.5 Å adds a Gaussian of variance σ² at its distance. With ρᵢⱼ(r) the pairs of two elements per Å and per atom, each counted from both of its atoms, ρ the atoms per Å³ and w an element's weight, G(r) = Σ wᵢ·wⱼ·ρᵢⱼ(r)/(⟨w⟩²·r) − 4πr·ρ. Here ρ = 1/18.300. For X-rays w is taken as the atomic number, and for neutrons it is the natural element's scattering length in pymatgen's table. At 300 K, in 1/Å²:

| r (Å) | X-rays | neutrons |
| --- | --- | --- |
| 1.20 | −0.82 | −0.82 |
| 1.30 | −0.89 | −0.89 |
| 1.40 | −0.96 | −0.96 |
| 1.50 | −1.03 | −1.03 |
| 1.60 | −1.10 | −1.10 |
| 1.70 | −1.17 | −1.17 |
| 1.80 | −1.23 | −1.23 |
| 1.90 | −0.40 | −0.24 |
| 2.00 | 1.54 | 2.04 |
| 2.10 | −0.17 | 0.05 |
| 2.20 | −0.33 | −0.12 |
| 2.30 | −1.04 | −0.93 |
| 2.40 | −1.31 | −1.10 |
| 2.50 | −0.87 | −0.33 |
| 2.60 | 1.03 | 1.37 |
| 2.70 | 2.07 | 2.36 |
| 2.80 | 1.14 | 1.83 |
| 2.90 | −0.23 | 0.70 |
| 3.00 | −0.90 | −0.17 |
| 3.10 | −1.10 | −0.58 |
| 3.20 | −1.19 | −0.72 |
| 3.30 | −1.27 | −0.79 |
| 3.40 | −1.36 | −0.87 |
| 3.50 | −1.43 | −0.94 |
| 3.60 | −1.41 | −0.95 |
| 3.70 | −1.21 | −0.87 |
| 3.80 | −0.67 | −0.66 |
| 3.90 | 0.53 | −0.27 |
| 4.00 | 2.23 | 0.31 |
| 4.10 | 3.27 | 0.81 |
| 4.20 | 3.39 | 1.03 |
| 4.30 | 2.92 | 0.88 |
| 4.40 | 1.63 | 0.42 |
| 4.50 | 0.35 | 0.05 |
| 4.60 | −0.04 | 0.05 |
| 4.70 | 0.29 | 0.37 |
| 4.80 | 0.70 | 0.73 |
| 4.90 | 0.71 | 0.88 |
| 5.00 | 0.27 | 0.75 |
| 5.10 | −0.32 | 0.40 |
| 5.20 | −0.80 | −0.01 |
| 5.30 | −1.25 | −0.39 |
| 5.40 | −1.51 | −0.61 |
| 5.50 | −1.41 | −0.65 |
| 5.60 | −1.17 | −0.57 |
| 5.70 | −0.96 | −0.46 |
| 5.80 | −0.85 | −0.37 |
| 5.90 | −0.77 | −0.30 |
| 6.00 | −0.62 | −0.20 |
| 6.10 | −0.45 | −0.07 |
| 6.20 | −0.38 | 0.06 |
| 6.30 | −0.37 | 0.16 |
| 6.40 | −0.25 | 0.22 |
| 6.50 | −0.02 | 0.21 |
| 6.60 | 0.12 | 0.15 |
| 6.70 | −0.12 | −0.05 |
| 6.80 | −0.64 | −0.36 |
| 6.90 | −0.86 | −0.56 |
| 7.00 | −0.35 | −0.45 |
| 7.10 | 0.62 | −0.09 |
| 7.20 | 1.43 | 0.28 |
| 7.30 | 1.83 | 0.54 |
| 7.40 | 1.87 | 0.68 |
| 7.50 | 1.56 | 0.70 |
| 7.60 | 1.07 | 0.63 |
| 7.70 | 0.73 | 0.54 |
| 7.80 | 0.57 | 0.39 |
| 7.90 | 0.32 | 0.12 |
| 8.00 | −0.14 | −0.26 |

#### Kinetic energies and isotopes

An atom's kinetic energy K is half of its share of every mode's energy, and its mean force constant is its mass times its mean square angular frequency. K exceeds the classical 3kT/2 by an amount that, when hot, goes as the force constant over the mass, so among one element's sites the stiffest draws the heavy isotopes most. Modes too soft to count elsewhere are given their classical energy here. For a nominal isotope one unit heavier than the element's mean mass m, whether or not it has one, ln β = (K/kT − 3/2)/(m + 1), to first order in the mass. For the first site below at 300 K that is (43.124/25.852 − 1.5)/(19.00 + 1) = 8.41×10⁻³. Between two phases at equilibrium the difference of their 1000 ln β is the vibrational part of the fractionation, per thousand. In the heaviest elements the nucleus's size matters more.

| Element | Atoms | Nearest neighbour (Å) | K at 20 K (meV) | K at 300 K | K at 600 K | Force constant (N/m) | 1000 ln β at 300 K | At 600 K |
| --- | --- | --- | --- | --- | --- | --- | --- | --- |
| F | 1 | 2.156 | 20.213 | 43.124 | 79.795 | 68 | 8.41 | 2.17 |
| F | 1 | 2.122 | 23.905 | 44.481 | 80.511 | 90 | 11.03 | 2.86 |
| F | 1 | 1.974 | 23.117 | 45.155 | 80.929 | 104 | 12.33 | 3.26 |
| F | 1 | 1.982 | 26.263 | 46.069 | 81.403 | 118 | 14.10 | 3.72 |
| F | 1 | 1.974 | 26.956 | 46.410 | 81.589 | 124 | 14.76 | 3.90 |
| F | 1 | 1.989 | 26.249 | 45.943 | 81.325 | 116 | 13.86 | 3.65 |
| F | 1 | 2.124 | 23.874 | 44.467 | 80.503 | 90 | 11.00 | 2.85 |
| F | 1 | 1.974 | 23.129 | 45.157 | 80.931 | 104 | 12.34 | 3.26 |
| F | 1 | 1.994 | 25.437 | 45.641 | 81.166 | 111 | 13.27 | 3.49 |
| F | 1 | 2.161 | 19.792 | 42.898 | 79.675 | 64 | 7.97 | 2.05 |
| F | 1 | 2.147 | 19.885 | 42.926 | 79.690 | 65 | 8.02 | 2.06 |
| F | 1 | 1.965 | 23.595 | 45.469 | 81.109 | 109 | 12.94 | 3.44 |
| F | 1 | 1.994 | 25.495 | 45.665 | 81.179 | 111 | 13.32 | 3.50 |
| F | 1 | 1.990 | 26.166 | 45.911 | 81.308 | 115 | 13.80 | 3.63 |
| F | 1 | 1.975 | 26.875 | 46.382 | 81.574 | 123 | 14.71 | 3.89 |
| F | 1 | 2.149 | 19.845 | 42.911 | 79.682 | 65 | 8.00 | 2.06 |
| F | 1 | 1.965 | 23.602 | 45.478 | 81.115 | 110 | 12.96 | 3.44 |
| F | 1 | 1.981 | 26.323 | 46.092 | 81.416 | 119 | 14.15 | 3.73 |
| K | 1 | 2.587 | 13.003 | 40.399 | 78.375 | 51 | 1.56 | 0.39 |
| K | 1 | 2.587 | 13.003 | 40.401 | 78.376 | 51 | 1.57 | 0.40 |
| Rb | 1 | 2.773 | 8.616 | 39.497 | 77.917 | 49 | 0.32 | 0.08 |
| Rb | 1 | 2.772 | 8.611 | 39.496 | 77.917 | 49 | 0.32 | 0.08 |
| Ag | 1 | 2.635 | 7.034 | 39.446 | 77.894 | 58 | 0.24 | 0.06 |
| Ag | 1 | 2.732 | 8.380 | 39.496 | 77.918 | 62 | 0.26 | 0.06 |
| Sn | 1 | 1.974 | 14.588 | 41.740 | 79.105 | 296 | 0.96 | 0.25 |
| Sn | 1 | 1.989 | 13.673 | 41.492 | 78.974 | 271 | 0.88 | 0.23 |
| Sn | 1 | 1.974 | 14.850 | 41.845 | 79.161 | 307 | 0.99 | 0.26 |
| Sn | 1 | 1.965 | 14.241 | 41.675 | 79.077 | 291 | 0.94 | 0.25 |
| Sn | 1 | 1.975 | 14.840 | 41.841 | 79.159 | 307 | 0.99 | 0.26 |
| Sn | 1 | 1.990 | 13.658 | 41.490 | 78.973 | 271 | 0.88 | 0.23 |

### Ordering F1-4

The phonons are the learned potential's, from a supercell of 2430 atoms and a mesh of 10×10×6 wave vectors. Distances are those of its static structure, with no thermal expansion.

#### Near contacts

Each row is a set of contacts that symmetry makes equal, in the first shell of its two elements. Two elements are listed if their shortest distance is within 1.25 times the larger of their nearest-neighbour distances. A shell ends at the widest gap in their distances that begins within 1.35 times the shortest. σ² is in Å². The last column is the share of the two atoms' separate motion at 300 K that their moving together removes.

| Pair | Length (Å) | In the primitive cell | σ² at 20 K | σ² at 100 K | σ² at 200 K | σ² at 300 K | σ² at 450 K | σ² at 600 K | Correlation |
| --- | --- | --- | --- | --- | --- | --- | --- | --- | --- |
| K–F | 2.576 | 1 | 0.0055 | 0.0065 | 0.0094 | 0.0129 | 0.0184 | 0.0242 | 61% |
| K–F | 2.578 | 1 | 0.0055 | 0.0065 | 0.0094 | 0.0130 | 0.0186 | 0.0244 | 61% |
| K–F | 2.585 | 1 | 0.0056 | 0.0067 | 0.0097 | 0.0133 | 0.0192 | 0.0252 | 60% |
| K–F | 2.588 | 1 | 0.0057 | 0.0067 | 0.0097 | 0.0134 | 0.0193 | 0.0253 | 60% |
| K–F | 2.593 | 1 | 0.0056 | 0.0066 | 0.0097 | 0.0134 | 0.0192 | 0.0252 | 58% |
| K–F | 2.597 | 1 | 0.0056 | 0.0067 | 0.0098 | 0.0135 | 0.0195 | 0.0256 | 57% |
| K–F | 2.603 | 1 | 0.0057 | 0.0069 | 0.0102 | 0.0141 | 0.0202 | 0.0266 | 56% |
| K–F | 2.605 | 1 | 0.0057 | 0.0069 | 0.0102 | 0.0141 | 0.0203 | 0.0267 | 56% |
| K–F | 2.753 | 1 | 0.0089 | 0.0122 | 0.0203 | 0.0291 | 0.0428 | 0.0567 | 46% |
| K–F | 2.761 | 1 | 0.0090 | 0.0125 | 0.0208 | 0.0299 | 0.0440 | 0.0583 | 44% |
| K–F | 2.765 | 1 | 0.0092 | 0.0128 | 0.0214 | 0.0308 | 0.0454 | 0.0601 | 44% |
| K–F | 2.779 | 1 | 0.0095 | 0.0135 | 0.0227 | 0.0327 | 0.0482 | 0.0639 | 41% |
| K–F | 2.903 | 1 | 0.0117 | 0.0224 | 0.0407 | 0.0598 | 0.0889 | 0.1181 | 15% |
| K–F | 2.904 | 1 | 0.0117 | 0.0222 | 0.0403 | 0.0592 | 0.0879 | 0.1168 | 14% |
| Rb–F | 2.776 | 1 | 0.0055 | 0.0072 | 0.0114 | 0.0161 | 0.0234 | 0.0309 | 56% |
| Rb–F | 2.777 | 1 | 0.0055 | 0.0073 | 0.0115 | 0.0162 | 0.0236 | 0.0311 | 55% |
| Rb–F | 2.787 | 1 | 0.0056 | 0.0075 | 0.0119 | 0.0169 | 0.0247 | 0.0326 | 51% |
| Rb–F | 2.790 | 1 | 0.0056 | 0.0076 | 0.0121 | 0.0172 | 0.0251 | 0.0332 | 51% |
| Rb–F | 2.801 | 1 | 0.0065 | 0.0092 | 0.0152 | 0.0218 | 0.0320 | 0.0424 | 55% |
| Rb–F | 2.802 | 1 | 0.0064 | 0.0091 | 0.0151 | 0.0217 | 0.0319 | 0.0422 | 54% |
| Rb–F | 2.811 | 1 | 0.0061 | 0.0085 | 0.0139 | 0.0198 | 0.0290 | 0.0384 | 54% |
| Rb–F | 2.817 | 1 | 0.0062 | 0.0087 | 0.0142 | 0.0203 | 0.0298 | 0.0394 | 54% |
| Rb–F | 2.836 | 1 | 0.0064 | 0.0091 | 0.0149 | 0.0214 | 0.0314 | 0.0415 | 48% |
| Rb–F | 2.839 | 1 | 0.0064 | 0.0091 | 0.0150 | 0.0214 | 0.0314 | 0.0416 | 48% |
| Rb–F | 2.861 | 1 | 0.0072 | 0.0100 | 0.0165 | 0.0238 | 0.0349 | 0.0462 | 48% |
| Rb–F | 2.862 | 1 | 0.0071 | 0.0099 | 0.0163 | 0.0234 | 0.0344 | 0.0455 | 47% |
| Rb–F | 2.877 | 1 | 0.0074 | 0.0104 | 0.0173 | 0.0249 | 0.0366 | 0.0485 | 45% |
| Rb–F | 2.879 | 1 | 0.0075 | 0.0106 | 0.0178 | 0.0257 | 0.0378 | 0.0501 | 46% |
| Rb–F | 3.011 | 1 | 0.0078 | 0.0125 | 0.0216 | 0.0314 | 0.0464 | 0.0616 | 23% |
| Rb–F | 3.014 | 1 | 0.0078 | 0.0126 | 0.0218 | 0.0317 | 0.0468 | 0.0621 | 23% |
| Rb–F | 3.016 | 1 | 0.0096 | 0.0179 | 0.0323 | 0.0474 | 0.0703 | 0.0934 | 22% |
| Rb–F | 3.022 | 1 | 0.0097 | 0.0184 | 0.0333 | 0.0488 | 0.0725 | 0.0964 | 20% |
| Ag–F | 2.638 | 1 | 0.0102 | 0.0228 | 0.0422 | 0.0622 | 0.0927 | 0.1232 | 45% |
| Ag–F | 2.923 | 1 | 0.0118 | 0.0295 | 0.0557 | 0.0826 | 0.1231 | 0.1639 | 27% |
| Sn–F | 1.966 | 1 | 0.0020 | 0.0020 | 0.0021 | 0.0024 | 0.0030 | 0.0037 | 93% |
| Sn–F | 1.966 | 1 | 0.0020 | 0.0020 | 0.0021 | 0.0024 | 0.0030 | 0.0037 | 92% |
| Sn–F | 1.974 | 1 | 0.0021 | 0.0021 | 0.0022 | 0.0025 | 0.0032 | 0.0040 | 93% |
| Sn–F | 1.974 | 1 | 0.0021 | 0.0021 | 0.0022 | 0.0025 | 0.0032 | 0.0040 | 93% |
| Sn–F | 1.974 | 1 | 0.0020 | 0.0020 | 0.0021 | 0.0024 | 0.0031 | 0.0038 | 91% |
| Sn–F | 1.976 | 1 | 0.0020 | 0.0020 | 0.0022 | 0.0025 | 0.0031 | 0.0038 | 91% |
| Sn–F | 1.983 | 1 | 0.0020 | 0.0021 | 0.0022 | 0.0025 | 0.0032 | 0.0040 | 92% |
| Sn–F | 1.985 | 1 | 0.0021 | 0.0021 | 0.0022 | 0.0025 | 0.0032 | 0.0040 | 92% |
| Sn–F | 1.988 | 1 | 0.0021 | 0.0021 | 0.0023 | 0.0026 | 0.0033 | 0.0041 | 91% |
| Sn–F | 1.991 | 1 | 0.0021 | 0.0021 | 0.0023 | 0.0026 | 0.0033 | 0.0042 | 91% |
| Sn–F | 1.995 | 1 | 0.0021 | 0.0021 | 0.0023 | 0.0027 | 0.0034 | 0.0042 | 92% |
| Sn–F | 1.997 | 1 | 0.0021 | 0.0022 | 0.0023 | 0.0027 | 0.0034 | 0.0043 | 92% |
| Sn–F | 2.129 | 1 | 0.0032 | 0.0036 | 0.0048 | 0.0063 | 0.0088 | 0.0115 | 74% |
| Sn–F | 2.130 | 1 | 0.0032 | 0.0036 | 0.0048 | 0.0063 | 0.0089 | 0.0115 | 74% |
| Sn–F | 2.150 | 1 | 0.0036 | 0.0043 | 0.0060 | 0.0081 | 0.0116 | 0.0151 | 69% |
| Sn–F | 2.153 | 1 | 0.0035 | 0.0041 | 0.0056 | 0.0074 | 0.0105 | 0.0137 | 78% |
| Sn–F | 2.155 | 1 | 0.0037 | 0.0045 | 0.0063 | 0.0086 | 0.0122 | 0.0159 | 67% |
| Sn–F | 2.160 | 1 | 0.0033 | 0.0038 | 0.0051 | 0.0067 | 0.0094 | 0.0122 | 72% |
| Sn–F | 2.162 | 1 | 0.0037 | 0.0044 | 0.0062 | 0.0084 | 0.0120 | 0.0157 | 75% |
| Sn–F | 2.162 | 1 | 0.0033 | 0.0038 | 0.0050 | 0.0067 | 0.0094 | 0.0122 | 72% |
| Sn–F | 2.180 | 1 | 0.0038 | 0.0045 | 0.0065 | 0.0088 | 0.0125 | 0.0164 | 74% |
| Sn–F | 2.226 | 1 | 0.0042 | 0.0054 | 0.0081 | 0.0113 | 0.0162 | 0.0213 | 68% |
| Sn–F | 2.306 | 1 | 0.0049 | 0.0072 | 0.0116 | 0.0165 | 0.0241 | 0.0319 | 41% |
| Sn–F | 2.313 | 1 | 0.0049 | 0.0073 | 0.0119 | 0.0168 | 0.0246 | 0.0325 | 40% |
| Ag–Ag | 3.068 | 1 | 0.0082 | 0.0266 | 0.0520 | 0.0778 | 0.1164 | 0.1551 | 47% |
| Ag–Sn | 2.629 | 1 | 0.0017 | 0.0022 | 0.0034 | 0.0049 | 0.0071 | 0.0094 | 81% |
| Ag–Sn | 2.630 | 1 | 0.0017 | 0.0022 | 0.0035 | 0.0049 | 0.0072 | 0.0095 | 81% |
| Ag–Sn | 2.733 | 1 | 0.0023 | 0.0035 | 0.0060 | 0.0088 | 0.0129 | 0.0172 | 73% |
| Ag–Sn | 2.756 | 1 | 0.0024 | 0.0039 | 0.0068 | 0.0100 | 0.0147 | 0.0196 | 67% |
| Ag–Sn | 2.759 | 1 | 0.0024 | 0.0040 | 0.0070 | 0.0102 | 0.0151 | 0.0200 | 67% |
| Ag–Sn | 2.764 | 1 | 0.0024 | 0.0039 | 0.0068 | 0.0100 | 0.0147 | 0.0196 | 70% |
| Ag–Sn | 3.264 | 1 | 0.0072 | 0.0245 | 0.0479 | 0.0716 | 0.1072 | 0.1428 | 17% |
| Ag–Sn | 3.463 | 1 | 0.0103 | 0.0390 | 0.0769 | 0.1151 | 0.1725 | 0.2299 | 10% |

Where a shell is narrow, a measurement sees its thermal σ² and the static variance of its lengths added together. By kind, and split at any gap of over 0.2 Å, these are:

| Pair | Contacts in the primitive cell | Mean length (Å) | Static variance (Å²) | Thermal σ² at 20 K (Å²) | At 300 K | Range of lengths (Å) | Range of σ² at 300 K |
| --- | --- | --- | --- | --- | --- | --- | --- |
| K–F | 14 | 2.685 | 0.0138 | 0.0075 | 0.0249 | 2.576 to 2.904 | 0.0129 to 0.0598 |
| Rb–F | 18 | 2.865 | 0.0074 | 0.0069 | 0.0250 | 2.776 to 3.022 | 0.0161 to 0.0488 |
| Ag–F from 2.64 Å | 1 | 2.638 | 0.0000 | 0.0102 | 0.0622 | 2.638 to 2.638 | 0.0622 to 0.0622 |
| Ag–F from 2.92 Å | 1 | 2.923 | 0.0000 | 0.0118 | 0.0826 | 2.923 to 2.923 | 0.0826 to 0.0826 |
| Sn–F | 24 | 2.083 | 0.0124 | 0.0029 | 0.0059 | 1.966 to 2.313 | 0.0024 to 0.0168 |
| Ag–Ag | 1 | 3.068 | 0.0000 | 0.0082 | 0.0778 | 3.068 to 3.068 | 0.0778 to 0.0778 |
| Ag–Sn from 2.63 Å | 6 | 2.712 | 0.0035 | 0.0021 | 0.0081 | 2.629 to 2.764 | 0.0049 to 0.0102 |
| Ag–Sn from 3.26 Å | 2 | 3.364 | 0.0099 | 0.0088 | 0.0933 | 3.264 to 3.463 | 0.0716 to 0.1151 |

#### Pair distribution

Every pair within 13.5 Å adds a Gaussian of variance σ² at its distance. With ρᵢⱼ(r) the pairs of two elements per Å and per atom, each counted from both of its atoms, ρ the atoms per Å³ and w an element's weight, G(r) = Σ wᵢ·wⱼ·ρᵢⱼ(r)/(⟨w⟩²·r) − 4πr·ρ. Here ρ = 1/18.316. For X-rays w is taken as the atomic number, and for neutrons it is the natural element's scattering length in pymatgen's table. At 300 K, in 1/Å²:

| r (Å) | X-rays | neutrons |
| --- | --- | --- |
| 1.20 | −0.82 | −0.82 |
| 1.30 | −0.89 | −0.89 |
| 1.40 | −0.96 | −0.96 |
| 1.50 | −1.03 | −1.03 |
| 1.60 | −1.10 | −1.10 |
| 1.70 | −1.17 | −1.17 |
| 1.80 | −1.23 | −1.23 |
| 1.90 | −0.41 | −0.26 |
| 2.00 | 1.53 | 2.04 |
| 2.10 | −0.16 | 0.06 |
| 2.20 | −0.31 | −0.10 |
| 2.30 | −1.03 | −0.92 |
| 2.40 | −1.31 | −1.11 |
| 2.50 | −0.85 | −0.35 |
| 2.60 | 1.02 | 1.33 |
| 2.70 | 1.87 | 2.27 |
| 2.80 | 1.14 | 1.82 |
| 2.90 | −0.13 | 0.74 |
| 3.00 | −0.88 | −0.18 |
| 3.10 | −1.11 | −0.63 |
| 3.20 | −1.20 | −0.76 |
| 3.30 | −1.27 | −0.79 |
| 3.40 | −1.36 | −0.84 |
| 3.50 | −1.43 | −0.91 |
| 3.60 | −1.42 | −0.94 |
| 3.70 | −1.21 | −0.89 |
| 3.80 | −0.62 | −0.69 |
| 3.90 | 0.60 | −0.29 |
| 4.00 | 2.27 | 0.28 |
| 4.10 | 3.25 | 0.76 |
| 4.20 | 3.35 | 0.97 |
| 4.30 | 2.86 | 0.86 |
| 4.40 | 1.60 | 0.47 |
| 4.50 | 0.41 | 0.12 |
| 4.60 | 0.00 | 0.08 |
| 4.70 | 0.23 | 0.39 |
| 4.80 | 0.59 | 0.78 |
| 4.90 | 0.65 | 0.98 |
| 5.00 | 0.31 | 0.84 |
| 5.10 | −0.19 | 0.42 |
| 5.20 | −0.72 | −0.08 |
| 5.30 | −1.25 | −0.48 |
| 5.40 | −1.49 | −0.65 |
| 5.50 | −1.39 | −0.65 |
| 5.60 | −1.18 | −0.58 |
| 5.70 | −0.99 | −0.48 |
| 5.80 | −0.88 | −0.40 |
| 5.90 | −0.79 | −0.33 |
| 6.00 | −0.63 | −0.21 |
| 6.10 | −0.44 | −0.04 |
| 6.20 | −0.36 | 0.11 |
| 6.30 | −0.38 | 0.16 |
| 6.40 | −0.33 | 0.13 |
| 6.50 | −0.11 | 0.10 |
| 6.60 | 0.09 | 0.09 |
| 6.70 | −0.09 | −0.03 |
| 6.80 | −0.60 | −0.32 |
| 6.90 | −0.83 | −0.53 |
| 7.00 | −0.36 | −0.44 |
| 7.10 | 0.55 | −0.09 |
| 7.20 | 1.39 | 0.31 |
| 7.30 | 1.92 | 0.65 |
| 7.40 | 2.09 | 0.87 |
| 7.50 | 1.78 | 0.87 |
| 7.60 | 1.15 | 0.67 |
| 7.70 | 0.59 | 0.37 |
| 7.80 | 0.23 | 0.08 |
| 7.90 | −0.01 | −0.16 |
| 8.00 | −0.25 | −0.37 |

#### Kinetic energies and isotopes

An atom's kinetic energy K is half of its share of every mode's energy, and its mean force constant is its mass times its mean square angular frequency. K exceeds the classical 3kT/2 by an amount that, when hot, goes as the force constant over the mass, so among one element's sites the stiffest draws the heavy isotopes most. Modes too soft to count elsewhere are given their classical energy here. For a nominal isotope one unit heavier than the element's mean mass m, whether or not it has one, ln β = (K/kT − 3/2)/(m + 1), to first order in the mass. For the first site below at 300 K that is (42.887/25.852 − 1.5)/(19.00 + 1) = 7.95×10⁻³. Between two phases at equilibrium the difference of their 1000 ln β is the vibrational part of the fractionation, per thousand. In the heaviest elements the nucleus's size matters more.

| Element | Atoms | Nearest neighbour (Å) | K at 20 K (meV) | K at 300 K | K at 600 K | Force constant (N/m) | 1000 ln β at 300 K | At 600 K |
| --- | --- | --- | --- | --- | --- | --- | --- | --- |
| F | 1 | 2.162 | 19.867 | 42.887 | 79.668 | 64 | 7.95 | 2.04 |
| F | 1 | 2.130 | 23.896 | 44.464 | 80.501 | 90 | 11.00 | 2.85 |
| F | 1 | 1.966 | 23.775 | 45.531 | 81.142 | 110 | 13.06 | 3.47 |
| F | 1 | 1.976 | 26.871 | 46.343 | 81.551 | 123 | 14.63 | 3.86 |
| F | 1 | 1.983 | 26.257 | 46.037 | 81.385 | 118 | 14.04 | 3.70 |
| F | 1 | 1.995 | 25.426 | 45.638 | 81.165 | 111 | 13.27 | 3.49 |
| F | 1 | 2.129 | 23.881 | 44.459 | 80.498 | 90 | 10.99 | 2.85 |
| F | 1 | 1.966 | 23.709 | 45.490 | 81.120 | 110 | 12.98 | 3.45 |
| F | 1 | 1.991 | 26.011 | 45.891 | 81.299 | 115 | 13.76 | 3.62 |
| F | 1 | 2.153 | 20.369 | 43.171 | 79.820 | 69 | 8.50 | 2.19 |
| F | 1 | 2.155 | 19.965 | 42.930 | 79.691 | 65 | 8.03 | 2.06 |
| F | 1 | 1.974 | 22.882 | 45.087 | 80.894 | 103 | 12.20 | 3.23 |
| F | 1 | 1.988 | 26.237 | 45.972 | 81.343 | 116 | 13.92 | 3.66 |
| F | 1 | 1.997 | 25.251 | 45.566 | 81.125 | 109 | 13.13 | 3.45 |
| F | 1 | 1.985 | 26.105 | 45.976 | 81.352 | 117 | 13.92 | 3.67 |
| F | 1 | 2.150 | 20.027 | 42.965 | 79.710 | 66 | 8.10 | 2.08 |
| F | 1 | 1.974 | 22.905 | 45.100 | 80.900 | 103 | 12.23 | 3.23 |
| F | 1 | 1.974 | 27.104 | 46.427 | 81.596 | 124 | 14.79 | 3.91 |
| K | 1 | 2.578 | 12.790 | 40.364 | 78.357 | 50 | 1.53 | 0.39 |
| K | 1 | 2.576 | 12.819 | 40.371 | 78.360 | 50 | 1.54 | 0.39 |
| Rb | 1 | 2.777 | 8.735 | 39.514 | 77.926 | 50 | 0.33 | 0.08 |
| Rb | 1 | 2.776 | 8.743 | 39.516 | 77.927 | 50 | 0.33 | 0.08 |
| Ag | 1 | 2.629 | 7.159 | 39.469 | 77.905 | 60 | 0.25 | 0.06 |
| Ag | 1 | 2.733 | 8.220 | 39.469 | 77.904 | 60 | 0.25 | 0.06 |
| Sn | 1 | 1.966 | 14.166 | 41.656 | 79.068 | 290 | 0.93 | 0.24 |
| Sn | 1 | 1.991 | 13.596 | 41.469 | 78.962 | 269 | 0.87 | 0.23 |
| Sn | 1 | 1.976 | 14.882 | 41.837 | 79.156 | 306 | 0.99 | 0.26 |
| Sn | 1 | 1.974 | 14.568 | 41.745 | 79.108 | 297 | 0.96 | 0.25 |
| Sn | 1 | 1.974 | 14.903 | 41.845 | 79.160 | 307 | 0.99 | 0.26 |
| Sn | 1 | 1.988 | 13.642 | 41.479 | 78.967 | 270 | 0.87 | 0.23 |

### Limits

As a test, six supercells were drawn from the harmonic phonons' own distribution of displacements, with zero-point motion. This is the rms force that the harmonic constants miss in them, as a share of the whole, at the first of 100, 300 and 600 K where it passes 40%. The test's supercell is smaller than the phonons', and has harmonic constants of its own. A large share need not shift an element's mean frequency much.

| T (K) | All atoms of ordering F1-1 | F | K | Rb | Ag | Sn |
| --- | --- | --- | --- | --- | --- | --- |
| 300 | 37% | 37% | 46% | 36% | 40% | 35% |
| 600 | 53% | 52% | 56% | 58% | 67% | 52% |

| T (K) | All atoms of ordering F1-3 | F | K | Rb | Ag | Sn |
| --- | --- | --- | --- | --- | --- | --- |
| 300 | 45% | 45% | 42% | 41% | 72% | 43% |

| T (K) | All atoms of ordering F1-4 | F | K | Rb | Ag | Sn |
| --- | --- | --- | --- | --- | --- | --- |
| 100 | 23% | 22% | 24% | 27% | 41% | 23% |
| 300 | 45% | 45% | 39% | 47% | 61% | 44% |

The motion is harmonic, so the peaks are symmetric. These values have no error bar of their own. In ordering F1-1 53% of the rms force at 600 K isn't harmonic, so its values at that temperature and above are rough. For K in ordering F1-1 46% of the rms force isn't harmonic at 300 K, so that element's motion is rough from there. In ordering F1-3 45% of the rms force at 300 K isn't harmonic, so its values at that temperature and above are rough. In ordering F1-4 45% of the rms force at 300 K isn't harmonic, so its values at that temperature and above are rough. For Ag in ordering F1-4 41% of the rms force isn't harmonic at 100 K, so that element's motion is rough from there. No separate long-range electric term is added to the phonons, so the splitting of longitudinal from transverse optical modes is missing at Γ and rough near it. A shell ends at the widest gap in its distances that begins within 1.35 times the shortest. For loose contacts a small change of structure can move that end far, so their counts and means can't be compared between polymorphs. The Ag–F contacts stop at 2.786 Å, and the next is at 3.248 Å.
